# Simulated properties of Fe5Ni4O2F14, polymorph F1 (part 2 of 4)

The nominal charges in Fe5Ni4O2F14 are Fe +2, Ni +2, O -2 and F -1. A structure search gave the polymorphs and their orderings their names. “The learned potential” is the interatomic potential of that search. PET-MAD and PET-OMat are open learned potentials, and are named wherever they're used. Our DFT code, like VASP, is a plane-wave DFT code. These logs supplement a report on the compound, whose other calculations supply the inputs that aren't derived here.

F1-420, an ordering of polymorph F1, as relaxed in r²SCAN+rVV10 with no U, in fractional coordinates:
P1; a 5.854, b 5.854, c 18.373, α 91.1, β 94.1, γ 115.4
Fe 0.637 0.675 0.633
Fe 0.717 0.732 0.878
Fe 0.288 0.279 0.122
Fe 0.327 0.804 0.243
Fe 0.353 0.326 0.372
Fe 0.679 0.206 0.754
Fe 0.256 0.464 0.483
Fe 0.215 0.233 0.878
Fe 0.858 0.814 0.364
Fe 0.750 0.258 0.002
Ni 0.746 0.981 0.496
Ni 0.236 0.988 0.508
Ni 0.253 0.756 0.001
Ni 0.135 0.177 0.633
Ni 0.788 0.780 0.122
Ni 0.825 0.303 0.243
Ni 0.741 0.495 0.510
Ni 0.179 0.707 0.754
O 0.415 0.334 0.562
O 0.581 0.647 0.437
O 0.924 0.842 0.566
O 0.049 0.113 0.435
F 0.687 0.990 0.299
F 0.475 0.639 0.177
F 0.551 0.152 0.444
F 0.825 0.036 0.690
F 0.882 0.091 0.931
F 0.601 0.921 0.055
F 0.193 0.982 0.310
F 0.316 0.026 0.699
F 0.547 0.372 0.824
F 0.104 0.920 0.070
F 0.480 0.143 0.189
F 0.438 0.827 0.558
F 0.527 0.865 0.808
F 0.382 0.080 0.948
F 0.170 0.468 0.299
F 0.957 0.124 0.175
F 0.050 0.643 0.446
F 0.318 0.526 0.687
F 0.391 0.588 0.932
F 0.119 0.434 0.054
F 0.682 0.473 0.312
F 0.839 0.537 0.700
F 0.043 0.878 0.823
F 0.621 0.441 0.068
F 0.962 0.626 0.191
F 0.936 0.317 0.559
F 0.047 0.388 0.809
F 0.907 0.596 0.947
Fe has 6 O/F at 1.98–2.30 Å; Ni has 6 O/F at 1.98–2.13 Å; Fe–Fe contacts of 2.37 Å.
By those neighbours, the Fe polyhedra share corners and edges with one another and form a three-dimensional network; the Ni polyhedra share corners and edges with one another and form sheets. All the bonds between cations and anions together form a three-dimensional network.

F1-718, an ordering of polymorph F1, as relaxed in r²SCAN+rVV10 with no U, in fractional coordinates:
P1; a 5.830, b 5.867, c 18.307, α 95.3, β 90.9, γ 114.4
Fe 0.019 0.232 0.523
Fe 0.729 0.708 0.877
Fe 0.204 0.664 0.752
Fe 0.954 0.746 0.473
Fe 0.800 0.352 0.245
Fe 0.257 0.755 0.001
Fe 0.783 0.802 0.122
Fe 0.227 0.209 0.877
Fe 0.167 0.122 0.627
Fe 0.308 0.841 0.247
Ni 0.319 0.378 0.368
Ni 0.279 0.299 0.122
Ni 0.682 0.616 0.634
Ni 0.496 0.731 0.508
Ni 0.834 0.906 0.367
Ni 0.700 0.163 0.754
Ni 0.484 0.237 0.496
Ni 0.754 0.255 0.000
O 0.611 0.522 0.439
O 0.360 0.436 0.569
O 0.146 0.081 0.436
O 0.838 0.886 0.562
F 0.017 0.296 0.700
F 0.369 0.537 0.824
F 0.815 0.411 0.562
F 0.980 0.227 0.312
F 0.938 0.127 0.069
F 0.074 0.385 0.946
F 0.030 0.799 0.686
F 0.973 0.716 0.299
F 0.619 0.474 0.176
F 0.089 0.881 0.930
F 0.863 0.515 0.807
F 0.156 0.554 0.445
F 0.135 0.484 0.190
F 0.914 0.606 0.053
F 0.541 0.815 0.700
F 0.873 0.031 0.823
F 0.335 0.936 0.558
F 0.479 0.703 0.317
F 0.419 0.611 0.069
F 0.599 0.902 0.948
F 0.521 0.301 0.687
F 0.471 0.201 0.300
F 0.147 0.985 0.174
F 0.582 0.386 0.931
F 0.381 0.033 0.808
F 0.656 0.036 0.445
F 0.641 0.981 0.191
F 0.434 0.121 0.053
Fe has 4 or 6 O/F at 1.94–2.13 Å; Ni has 5 or 6 O/F at 1.94–2.14 Å; Fe–Fe contacts of 2.34 Å.
By those neighbours, the Fe polyhedra share corners and edges with one another and form sheets; the Ni polyhedra share corners and edges with one another and form chains and sheets. All the bonds between cations and anions together form a three-dimensional network.

A calculation below may use another cell or other axes, or relax the structure again.

## The vibrations under pressure: polymorph F1 of Fe5Ni4O2F14

### Ordering F1-420 (P1)

It stands for 56% of the polymorph at 300 K. Its modes are its own, so what follows isn't averaged with other orderings.

The modes are from r²SCAN+rVV10 with a Hubbard U of 2.67 eV on Fe and 3.56 eV on Ni, in our DFT code. The log of the vibrations tells of the spins and the U.

Pressure shortens bonds and usually raises their frequencies, and a mode that falls instead may point to a coming distortion. The elastic constants and the atoms' shifts under strain, from strained cells, gave the cell and the atoms for a small pressure of each sign. Each of those cells then had its force constants calculated as the relaxed one had, by displacements of 0.015 Å in r²SCAN+rVV10 with a Hubbard U of 2.67 eV on Fe and 3.56 eV on Ni, in our DFT code.

### The squeezed cell

Its vectors, as rows in Å, are:

```
 5.8659  -0.0200  -0.0155
-2.5358   5.2785  -0.0032
-1.3725  -1.0411  18.3742
```

It returned this stress in GPa, positive in tension:

```
-1.1991   0.0002  -0.0028
 0.0002  -1.1968  -0.0017
-0.0028  -0.0017  -1.1888
```

So its pressure is +1.1962 GPa from the relaxed cell's -0.0013, at a volume -1.20% from it. The largest force left on an atom is 4.4 meV/Å. Its displaced cells returned these forces in eV/Å, with the shifts in Å:

```
at rest
F1 -0.00084 0.00038 0.00065
F2 -0.00014 -0.00008 -0.00015
F3 0.00051 -0.00104 0.00032
F4 -0.00098 0.00106 0.00001
F5 0.00068 0.00004 0.00113
F6 -0.00046 -0.00006 -0.00087
F7 0.00166 0.00196 -0.00017
F8 0.00120 -0.00063 0.00034
F9 -0.00002 0.00018 -0.00082
F10 -0.00044 0.00032 -0.00011
F11 0.00023 -0.00011 0.00013
F12 -0.00005 -0.00076 0.00077
F13 -0.00077 0.00070 0.00042
F14 0.00085 -0.00029 -0.00020
F15 -0.00221 0.00011 0.00007
F16 0.00022 -0.00033 -0.00004
F17 0.00087 -0.00006 0.00174
F18 0.00030 0.00016 0.00012
F19 -0.00007 -0.00037 -0.00039
F20 0.00006 0.00032 0.00009
F21 0.00068 -0.00007 0.00054
F22 0.00084 -0.00078 0.00053
F23 -0.00001 0.00009 0.00048
F24 0.00002 -0.00048 0.00028
F25 -0.00013 -0.00080 0.00039
F26 0.00045 0.00082 -0.00060
F27 -0.00077 0.00075 -0.00028
F28 0.00030 -0.00056 0.00024
Ni1 -0.00049 0.00156 -0.00071
Ni2 0.00196 0.00003 -0.00251
Ni3 0.00007 0.00019 -0.00009
Ni4 -0.00112 0.00049 0.00053
Ni5 0.00000 -0.00009 0.00021
Ni6 0.00038 -0.00009 -0.00017
Ni7 0.00085 -0.00019 -0.00214
Ni8 -0.00059 0.00004 -0.00021
Fe1 0.00012 0.00086 -0.00043
Fe2 0.00020 -0.00017 0.00026
Fe3 0.00016 0.00006 -0.00035
Fe4 -0.00024 0.00085 -0.00074
Fe5 0.00147 -0.00174 -0.00055
Fe6 0.00028 0.00008 0.00005
Fe7 -0.00155 -0.00031 -0.00133
Fe8 0.00004 -0.00005 0.00036
Fe9 0.00296 0.00055 -0.00326
Fe10 -0.00035 0.00005 0.00019
O1 -0.00002 -0.00058 0.00133
O2 -0.00209 -0.00179 0.00069
O3 -0.00108 -0.00015 0.00216
O4 -0.00293 -0.00004 0.00209

F1 moved by 0.01500 -0.00005 -0.00004
F1 -0.10259 0.00143 -0.05559
F2 -0.00457 0.00276 0.00424
F3 0.00095 -0.00133 -0.00196
F4 -0.00133 0.00126 0.00082
F5 0.00038 0.00022 0.00195
F6 -0.00051 -0.00031 -0.00019
F7 0.02571 0.00011 -0.00925
F8 0.00147 -0.00082 0.00113
F9 -0.00032 0.00037 0.00000
F10 -0.00014 0.00051 0.00061
F11 0.00424 -0.00869 0.00990
F12 0.00017 -0.00077 0.00123
F13 -0.00048 0.00053 0.00122
F14 0.00115 -0.00047 0.00062
F15 0.00088 0.01035 -0.00355
F16 0.00384 0.00202 -0.00744
F17 0.00063 -0.00109 0.00336
F18 -0.00005 0.00031 0.00092
F19 -0.00033 -0.00020 0.00038
F20 0.00047 0.00033 0.00073
F21 0.00325 -0.01302 -0.00340
F22 0.00113 -0.00096 0.00134
F23 -0.00027 0.00025 0.00132
F24 -0.00052 -0.00061 0.00149
F25 0.00040 0.00208 0.00041
F26 0.00028 0.00072 0.00001
F27 -0.00048 0.00057 0.00054
F28 0.00058 -0.00074 0.00106
Ni1 0.00104 0.00170 -0.00139
Ni2 0.00058 0.00037 -0.00341
Ni3 0.00018 0.00007 -0.00170
Ni4 -0.00114 0.00053 -0.00096
Ni5 0.00040 0.00211 0.00060
Ni6 0.01159 0.00209 0.00252
Ni7 0.00104 0.00030 -0.00212
Ni8 -0.00047 -0.00005 -0.00175
Fe1 0.00017 0.00087 -0.00195
Fe2 0.00000 -0.00005 -0.00140
Fe3 -0.00327 0.00003 -0.00233
Fe4 0.03030 0.01852 0.02349
Fe5 -0.00184 -0.00051 0.00463
Fe6 0.00052 -0.00006 -0.00156
Fe7 -0.00191 -0.00136 -0.00241
Fe8 -0.00016 0.00008 -0.00130
Fe9 0.03140 -0.01936 0.02355
Fe10 0.00008 -0.00016 -0.00145
O1 0.00044 -0.00032 0.00261
O2 -0.00283 -0.00331 0.00126
O3 -0.00140 -0.00030 0.00321
O4 0.00138 0.00399 0.00995

F1 moved by -0.01500 0.00005 0.00004
F1 0.10199 0.00289 0.05689
F2 0.00429 -0.00294 -0.00455
F3 0.00008 -0.00075 0.00261
F4 -0.00063 0.00086 -0.00081
F5 0.00097 -0.00015 0.00032
F6 -0.00041 0.00018 -0.00156
F7 -0.02254 0.00390 0.00904
F8 0.00092 -0.00045 -0.00045
F9 0.00029 -0.00001 -0.00163
F10 -0.00073 0.00012 -0.00083
F11 -0.00373 0.00862 -0.00980
F12 -0.00027 -0.00075 0.00032
F13 -0.00106 0.00088 -0.00039
F14 0.00057 -0.00014 -0.00101
F15 -0.00531 -0.01014 0.00362
F16 -0.00347 -0.00261 0.00728
F17 0.00110 0.00094 0.00015
F18 0.00065 -0.00002 -0.00067
F19 0.00019 -0.00054 -0.00119
F20 -0.00034 0.00032 -0.00054
F21 -0.00182 0.01282 0.00442
F22 0.00055 -0.00061 -0.00027
F23 0.00026 -0.00009 -0.00032
F24 0.00057 -0.00035 -0.00092
F25 -0.00067 -0.00375 0.00031
F26 0.00062 0.00093 -0.00121
F27 -0.00106 0.00095 -0.00108
F28 0.00003 -0.00038 -0.00058
Ni1 -0.00200 0.00142 -0.00001
Ni2 0.00332 -0.00031 -0.00163
Ni3 -0.00004 0.00032 0.00152
Ni4 -0.00111 0.00045 0.00202
Ni5 -0.00038 -0.00229 -0.00018
Ni6 -0.01091 -0.00265 -0.00258
Ni7 0.00068 -0.00068 -0.00214
Ni8 -0.00070 0.00012 0.00130
Fe1 0.00008 0.00084 0.00108
Fe2 0.00040 -0.00028 0.00192
Fe3 0.00359 0.00007 0.00162
Fe4 -0.03306 -0.01858 -0.02688
Fe5 0.00477 -0.00308 -0.00580
Fe6 0.00004 0.00022 0.00167
Fe7 -0.00121 0.00073 -0.00024
Fe8 0.00024 -0.00018 0.00202
Fe9 -0.02409 0.01897 -0.02829
Fe10 -0.00078 0.00026 0.00181
O1 -0.00048 -0.00080 0.00005
O2 -0.00132 -0.00027 0.00010
O3 -0.00076 0.00004 0.00109
O4 -0.00728 -0.00403 -0.00563

F1 moved by -0.00650 0.01352 -0.00001
F1 0.04122 -0.11186 0.06913
F2 -0.00089 0.00369 0.00665
F3 -0.00006 -0.00105 0.00229
F4 -0.00063 0.00087 -0.00078
F5 0.00095 -0.00014 0.00032
F6 -0.00066 -0.00024 -0.00151
F7 -0.00800 -0.00109 0.00406
F8 0.00091 -0.00044 -0.00044
F9 0.00027 -0.00001 -0.00163
F10 -0.00033 -0.00017 -0.00129
F11 -0.01035 -0.00057 -0.01009
F12 -0.00013 -0.00088 0.00027
F13 -0.00105 0.00088 -0.00038
F14 0.00058 -0.00010 -0.00100
F15 0.00630 0.00733 0.00333
F16 0.00412 -0.00419 -0.00319
F17 -0.00024 0.00090 0.00046
F18 0.00063 -0.00003 -0.00067
F19 0.00019 -0.00054 -0.00118
F20 -0.00008 0.00071 -0.00050
F21 -0.01099 0.02545 0.00950
F22 0.00055 -0.00061 -0.00024
F23 0.00026 -0.00009 -0.00031
F24 0.00011 -0.00018 -0.00038
F25 0.00204 0.00178 -0.00050
F26 0.00047 0.00098 -0.00117
F27 -0.00105 0.00093 -0.00108
F28 0.00001 -0.00041 -0.00057
Ni1 -0.00122 0.00238 0.00021
Ni2 0.00259 0.00001 -0.00217
Ni3 -0.00019 0.00039 0.00137
Ni4 -0.00112 0.00044 0.00197
Ni5 0.00226 0.00120 -0.00011
Ni6 -0.00086 0.05241 -0.03298
Ni7 0.00134 -0.00094 -0.00156
Ni8 -0.00070 0.00012 0.00129
Fe1 0.00010 0.00084 0.00111
Fe2 0.00041 -0.00028 0.00190
Fe3 0.00155 -0.00323 0.00156
Fe4 0.00333 0.00979 -0.00406
Fe5 0.00306 -0.00270 -0.00603
Fe6 0.00005 0.00022 0.00165
Fe7 -0.00195 -0.00053 -0.00046
Fe8 0.00024 -0.00019 0.00200
Fe9 -0.02564 0.02112 -0.03367
Fe10 -0.00062 0.00018 0.00192
O1 -0.00022 -0.00031 0.00004
O2 -0.00044 0.00208 -0.00247
O3 -0.00101 -0.00026 0.00117
O4 -0.00508 -0.00365 -0.00178

F1 moved by 0.00650 -0.01352 0.00001
F1 -0.04576 0.10934 -0.06738
F2 0.00057 -0.00385 -0.00704
F3 0.00110 -0.00105 -0.00166
F4 -0.00134 0.00127 0.00080
F5 0.00040 0.00021 0.00195
F6 -0.00024 0.00010 -0.00025
F7 0.01139 0.00505 -0.00444
F8 0.00147 -0.00083 0.00114
F9 -0.00031 0.00037 0.00000
F10 -0.00054 0.00079 0.00110
F11 0.01066 0.00027 0.01016
F12 0.00001 -0.00063 0.00129
F13 -0.00047 0.00051 0.00122
F14 0.00111 -0.00049 0.00063
F15 -0.01065 -0.00705 -0.00322
F16 -0.00374 0.00345 0.00316
F17 0.00199 -0.00102 0.00306
F18 -0.00004 0.00035 0.00089
F19 -0.00035 -0.00020 0.00039
F20 0.00022 -0.00007 0.00068
F21 0.01224 -0.02551 -0.00845
F22 0.00112 -0.00097 0.00130
F23 -0.00026 0.00025 0.00129
F24 -0.00005 -0.00079 0.00097
F25 -0.00225 -0.00327 0.00123
F26 0.00044 0.00066 -0.00005
F27 -0.00046 0.00057 0.00053
F28 0.00059 -0.00070 0.00107
Ni1 0.00022 0.00073 -0.00163
Ni2 0.00134 0.00007 -0.00283
Ni3 0.00034 -0.00001 -0.00156
Ni4 -0.00112 0.00055 -0.00091
Ni5 -0.00224 -0.00140 0.00051
Ni6 0.00209 -0.04844 0.02980
Ni7 0.00036 0.00055 -0.00273
Ni8 -0.00048 -0.00004 -0.00172
Fe1 0.00014 0.00087 -0.00198
Fe2 -0.00001 -0.00006 -0.00139
Fe3 -0.00123 0.00337 -0.00227
Fe4 -0.00359 -0.00786 0.00283
Fe5 -0.00003 -0.00071 0.00487
Fe6 0.00051 -0.00005 -0.00154
Fe7 -0.00117 -0.00005 -0.00221
Fe8 -0.00015 0.00008 -0.00129
Fe9 0.03380 -0.02116 0.02949
Fe10 -0.00008 -0.00007 -0.00156
O1 0.00020 -0.00086 0.00260
O2 -0.00381 -0.00569 0.00398
O3 -0.00115 -0.00005 0.00315
O4 -0.00075 0.00345 0.00602

F1 moved by -0.00112 -0.00085 0.01493
F1 -0.04968 0.05514 -0.10567
F2 -0.00142 0.00617 0.00585
F3 -0.00098 -0.00024 0.00250
F4 -0.00199 0.00164 0.00231
F5 -0.00015 0.00058 0.00347
F6 0.00022 -0.00043 0.00131
F7 0.00737 0.00057 -0.01020
F8 0.00202 -0.00118 0.00256
F9 -0.00086 0.00072 0.00150
F10 -0.00112 0.00126 0.00213
F11 0.01043 -0.00524 0.00900
F12 0.00023 -0.00106 0.00224
F13 0.00007 0.00019 0.00272
F14 0.00167 -0.00083 0.00210
F15 -0.00658 0.00130 -0.00884
F16 -0.00740 -0.00287 0.00908
F17 0.00261 -0.00064 0.00205
F18 -0.00065 0.00070 0.00240
F19 -0.00084 0.00010 0.00192
F20 0.00114 -0.00040 0.00246
F21 0.00607 -0.00687 -0.01040
F22 0.00167 -0.00130 0.00274
F23 -0.00078 0.00058 0.00274
F24 -0.00111 -0.00027 0.00241
F25 -0.00032 -0.00154 -0.00403
F26 0.00068 0.00075 0.00097
F27 0.00006 0.00023 0.00204
F28 0.00115 -0.00105 0.00255
Ni1 0.00003 0.00200 -0.00453
Ni2 0.00136 0.00113 -0.00501
Ni3 0.00040 0.00000 -0.00447
Ni4 -0.00118 0.00064 -0.00363
Ni5 0.00126 -0.00139 -0.00349
Ni6 -0.00292 -0.03562 0.04319
Ni7 0.00036 -0.00045 -0.00434
Ni8 -0.00028 -0.00019 -0.00452
Fe1 0.00019 0.00093 -0.00479
Fe2 -0.00038 0.00014 -0.00444
Fe3 -0.00046 0.00093 -0.00417
Fe4 0.01653 0.00978 0.02722
Fe5 0.00289 -0.00262 0.00996
Fe6 0.00095 -0.00031 -0.00452
Fe7 -0.00149 -0.00119 -0.00362
Fe8 -0.00050 0.00032 -0.00435
Fe9 0.02335 -0.01763 0.02698
Fe10 0.00023 -0.00033 -0.00443
O1 0.00005 -0.00036 0.00473
O2 -0.00387 -0.00620 0.00286
O3 -0.00143 -0.00020 0.00498
O4 0.00344 0.00463 0.01048

F1 moved by 0.00112 0.00085 -0.01493
F1 0.04715 -0.05563 0.10770
F2 0.00116 -0.00648 -0.00626
F3 0.00195 -0.00181 -0.00179
F4 0.00003 0.00049 -0.00228
F5 0.00151 -0.00051 -0.00120
F6 -0.00115 0.00031 -0.00302
F7 -0.00404 0.00328 0.00979
F8 0.00038 -0.00010 -0.00190
F9 0.00082 -0.00035 -0.00314
F10 0.00023 -0.00063 -0.00237
F11 -0.01028 0.00518 -0.00901
F12 -0.00034 -0.00046 -0.00068
F13 -0.00161 0.00121 -0.00188
F14 0.00004 0.00023 -0.00249
F15 0.00209 -0.00107 0.00896
F16 0.00806 0.00232 -0.00939
F17 -0.00086 0.00051 0.00139
F18 0.00126 -0.00039 -0.00213
F19 0.00070 -0.00085 -0.00268
F20 -0.00102 0.00106 -0.00227
F21 -0.00462 0.00667 0.01142
F22 0.00001 -0.00028 -0.00169
F23 0.00076 -0.00041 -0.00178
F24 0.00116 -0.00068 -0.00184
F25 0.00011 -0.00002 0.00490
F26 0.00022 0.00090 -0.00217
F27 -0.00159 0.00129 -0.00259
F28 -0.00054 -0.00006 -0.00207
Ni1 -0.00099 0.00113 0.00311
Ni2 0.00255 -0.00105 -0.00004
Ni3 -0.00026 0.00038 0.00428
Ni4 -0.00107 0.00034 0.00469
Ni5 -0.00129 0.00123 0.00389
Ni6 0.00374 0.03795 -0.04458
Ni7 0.00135 0.00005 0.00006
Ni8 -0.00090 0.00027 0.00409
Fe1 0.00006 0.00078 0.00392
Fe2 0.00077 -0.00047 0.00496
Fe3 0.00076 -0.00080 0.00347
Fe4 -0.01763 -0.00838 -0.02877
Fe5 0.00007 -0.00086 -0.01090
Fe6 -0.00039 0.00047 0.00462
Fe7 -0.00160 0.00054 0.00098
Fe8 0.00059 -0.00042 0.00507
Fe9 -0.01602 0.01760 -0.03279
Fe10 -0.00093 0.00043 0.00478
O1 -0.00010 -0.00078 -0.00206
O2 -0.00032 0.00254 -0.00148
O3 -0.00074 -0.00008 -0.00067
O4 -0.00921 -0.00457 -0.00616

F2 moved by 0.01500 -0.00005 -0.00004
F1 -0.00531 -0.00266 -0.00125
F2 -0.12447 -0.00186 0.07152
F3 0.00039 -0.00105 -0.00019
F4 -0.00057 0.00082 -0.00088
F5 0.00115 0.00000 0.00040
F6 -0.00569 0.00226 -0.00446
F7 0.00338 -0.00009 -0.00274
F8 0.00088 -0.00044 -0.00052
F9 0.00030 0.00001 -0.00172
F10 0.00139 0.00295 -0.00060
F11 0.00309 -0.01277 0.00497
F12 -0.00015 -0.00068 0.00020
F13 -0.00108 0.00089 -0.00046
F14 0.00029 -0.00039 -0.00148
F15 0.00150 0.00700 -0.00587
F16 0.00264 0.01012 0.00360
F17 0.00092 -0.00003 0.00125
F18 0.00066 -0.00009 -0.00072
F19 -0.00009 -0.00064 -0.00118
F20 0.00327 0.00175 0.00637
F21 0.00128 -0.00083 0.00365
F22 0.00052 -0.00060 -0.00030
F23 0.00027 -0.00012 -0.00036
F24 0.00424 -0.00973 -0.00918
F25 0.02742 -0.00088 0.00952
F26 0.00035 0.00089 -0.00123
F27 -0.00109 0.00097 -0.00115
F28 0.00051 -0.00030 -0.00052
Ni1 -0.00058 0.00154 0.00025
Ni2 0.00204 0.00001 -0.00153
Ni3 0.00040 0.00264 -0.00029
Ni4 -0.00107 0.00045 0.00212
Ni5 0.04361 0.01877 -0.02936
Ni6 -0.00189 0.00026 -0.00524
Ni7 0.00086 -0.00023 -0.00124
Ni8 -0.00070 0.00013 0.00142
Fe1 0.00010 0.00078 0.00124
Fe2 0.00041 -0.00032 0.00216
Fe3 0.00569 0.00663 -0.00517
Fe4 0.03996 -0.01986 -0.03688
Fe5 0.00338 -0.00155 0.00144
Fe6 0.00001 0.00023 0.00181
Fe7 -0.00137 -0.00035 -0.00027
Fe8 0.00043 -0.00027 0.00213
Fe9 0.00277 -0.00072 -0.00311
Fe10 -0.00380 -0.00011 0.00222
O1 0.00001 -0.00055 0.00020
O2 -0.00237 -0.00182 -0.00025
O3 -0.00102 -0.00014 0.00099
O4 -0.00282 -0.00002 0.00074

F2 moved by -0.01500 0.00005 0.00004
F1 0.00363 0.00335 0.00244
F2 0.12293 -0.00237 -0.07201
F3 0.00063 -0.00103 0.00084
F4 -0.00137 0.00128 0.00091
F5 0.00020 0.00006 0.00187
F6 0.00470 -0.00246 0.00279
F7 -0.00018 0.00401 0.00244
F8 0.00151 -0.00084 0.00120
F9 -0.00035 0.00037 0.00008
F10 -0.00223 -0.00221 0.00032
F11 -0.00265 0.01264 -0.00479
F12 0.00005 -0.00083 0.00136
F13 -0.00047 0.00052 0.00130
F14 0.00143 -0.00023 0.00109
F15 -0.00591 -0.00689 0.00613
F16 -0.00217 -0.01068 -0.00372
F17 0.00079 -0.00008 0.00220
F18 -0.00006 0.00035 0.00100
F19 -0.00005 -0.00009 0.00037
F20 -0.00311 -0.00116 -0.00621
F21 0.00005 0.00066 -0.00253
F22 0.00115 -0.00098 0.00139
F23 -0.00028 0.00028 0.00138
F24 -0.00420 0.00858 0.00954
F25 -0.02760 -0.00075 -0.00864
F26 0.00056 0.00076 0.00004
F27 -0.00045 0.00055 0.00061
F28 0.00012 -0.00082 0.00101
Ni1 -0.00040 0.00158 -0.00168
Ni2 0.00187 0.00004 -0.00350
Ni3 -0.00030 -0.00224 0.00011
Ni4 -0.00118 0.00053 -0.00107
Ni5 -0.04006 -0.01693 0.02706
Ni6 0.00268 -0.00031 0.00488
Ni7 0.00086 -0.00016 -0.00303
Ni8 -0.00046 -0.00006 -0.00189
Fe1 0.00016 0.00092 -0.00212
Fe2 -0.00001 -0.00001 -0.00164
Fe3 -0.00526 -0.00624 0.00466
Fe4 -0.04283 0.02344 0.03824
Fe5 -0.00043 -0.00200 -0.00254
Fe6 0.00055 -0.00008 -0.00172
Fe7 -0.00172 -0.00029 -0.00239
Fe8 -0.00035 0.00016 -0.00141
Fe9 0.00321 0.00182 -0.00340
Fe10 0.00310 0.00023 -0.00186
O1 -0.00008 -0.00055 0.00250
O2 -0.00178 -0.00173 0.00162
O3 -0.00116 -0.00009 0.00330
O4 -0.00303 -0.00003 0.00343

F2 moved by -0.00650 0.01352 -0.00001
F1 0.00372 0.00669 0.00769
F2 0.05467 -0.09423 -0.06089
F3 0.00056 -0.00098 0.00091
F4 -0.00135 0.00126 0.00088
F5 0.00047 0.00043 0.00183
F6 0.00060 0.00399 -0.00810
F7 -0.00096 0.00318 0.00243
F8 0.00150 -0.00083 0.00118
F9 -0.00032 0.00039 0.00006
F10 0.00124 0.00193 -0.00030
F11 -0.01265 0.02454 -0.00948
F12 0.00004 -0.00084 0.00134
F13 -0.00048 0.00051 0.00127
F14 0.00100 -0.00002 0.00060
F15 -0.00286 -0.00401 0.00150
F16 0.00809 0.00588 -0.00419
F17 0.00088 -0.00015 0.00217
F18 -0.00005 0.00033 0.00097
F19 -0.00028 -0.00051 0.00032
F20 0.00471 -0.00238 0.00476
F21 -0.00045 -0.00001 -0.00259
F22 0.00114 -0.00097 0.00137
F23 -0.00029 0.00024 0.00138
F24 -0.00911 -0.00016 0.00930
F25 -0.01331 -0.00377 -0.00367
F26 0.00056 0.00077 0.00002
F27 -0.00048 0.00058 0.00059
F28 0.00046 -0.00113 0.00146
Ni1 -0.00044 0.00164 -0.00178
Ni2 0.00189 0.00012 -0.00349
Ni3 0.00168 0.00160 0.00030
Ni4 -0.00118 0.00054 -0.00102
Ni5 -0.00252 0.01040 0.00381
Ni6 0.00202 -0.00309 0.00430
Ni7 0.00083 -0.00023 -0.00300
Ni8 -0.00046 -0.00005 -0.00185
Fe1 0.00015 0.00091 -0.00207
Fe2 -0.00014 0.00008 -0.00148
Fe3 0.00240 0.02919 0.02122
Fe4 -0.03763 0.02413 0.03459
Fe5 0.00068 -0.00304 -0.00107
Fe6 0.00054 -0.00008 -0.00167
Fe7 -0.00172 -0.00032 -0.00229
Fe8 -0.00020 0.00006 -0.00149
Fe9 0.00208 0.00277 -0.00484
Fe10 0.00098 -0.00297 -0.00177
O1 -0.00006 -0.00053 0.00248
O2 -0.00199 -0.00194 0.00147
O3 -0.00116 -0.00010 0.00326
O4 -0.00277 0.00019 0.00359

F2 moved by 0.00650 -0.01352 0.00001
F1 -0.00533 -0.00589 -0.00625
F2 -0.05189 0.09605 0.05971
F3 0.00047 -0.00110 -0.00027
F4 -0.00061 0.00086 -0.00086
F5 0.00088 -0.00036 0.00044
F6 -0.00144 -0.00415 0.00631
F7 0.00424 0.00080 -0.00272
F8 0.00089 -0.00044 -0.00050
F9 0.00028 -0.00003 -0.00170
F10 -0.00216 -0.00134 0.00005
F11 0.01317 -0.02478 0.00988
F12 -0.00015 -0.00068 0.00021
F13 -0.00107 0.00089 -0.00044
F14 0.00071 -0.00059 -0.00099
F15 -0.00150 0.00427 -0.00144
F16 -0.00767 -0.00660 0.00405
F17 0.00085 0.00002 0.00131
F18 0.00065 -0.00004 -0.00072
F19 0.00013 -0.00023 -0.00112
F20 -0.00458 0.00306 -0.00456
F21 0.00182 -0.00012 0.00371
F22 0.00054 -0.00059 -0.00030
F23 0.00028 -0.00007 -0.00039
F24 0.00928 -0.00071 -0.00890
F25 0.01300 0.00219 0.00438
F26 0.00035 0.00088 -0.00122
F27 -0.00105 0.00093 -0.00114
F28 0.00015 0.00002 -0.00098
Ni1 -0.00054 0.00148 0.00036
Ni2 0.00202 -0.00006 -0.00155
Ni3 -0.00157 -0.00120 -0.00048
Ni4 -0.00107 0.00045 0.00208
Ni5 0.00226 -0.01081 -0.00317
Ni6 -0.00136 0.00284 -0.00468
Ni7 0.00089 -0.00016 -0.00128
Ni8 -0.00072 0.00013 0.00140
Fe1 0.00010 0.00080 0.00120
Fe2 0.00054 -0.00042 0.00200
Fe3 -0.00251 -0.03179 -0.02365
Fe4 0.03465 -0.02156 -0.03358
Fe5 0.00228 -0.00047 -0.00003
Fe6 0.00002 0.00024 0.00177
Fe7 -0.00138 -0.00029 -0.00038
Fe8 0.00029 -0.00016 0.00221
Fe9 0.00386 -0.00167 -0.00169
Fe10 -0.00170 0.00309 0.00214
O1 0.00002 -0.00061 0.00018
O2 -0.00219 -0.00165 -0.00009
O3 -0.00101 -0.00017 0.00105
O4 -0.00310 -0.00027 0.00062

F2 moved by -0.00112 -0.00085 0.01493
F1 0.00376 0.01008 0.00740
F2 0.08014 -0.02759 -0.11645
F3 0.00063 -0.00110 0.00183
F4 -0.00204 0.00165 0.00245
F5 -0.00049 0.00075 0.00372
F6 0.00060 -0.00871 0.00902
F7 -0.00116 0.00390 0.00046
F8 0.00206 -0.00119 0.00269
F9 -0.00091 0.00074 0.00161
F10 -0.00126 -0.00019 -0.00433
F11 -0.00452 0.00778 -0.01009
F12 0.00021 -0.00095 0.00241
F13 0.00011 0.00017 0.00284
F14 0.00211 -0.00055 0.00228
F15 -0.00837 -0.00792 0.00620
F16 0.00346 -0.00418 -0.00908
F17 0.00095 -0.00008 0.00323
F18 -0.00068 0.00072 0.00250
F19 -0.00075 0.00011 0.00196
F20 0.00616 0.00207 0.00649
F21 0.00363 -0.00185 0.00331
F22 0.00169 -0.00131 0.00287
F23 -0.00081 0.00062 0.00289
F24 -0.00875 0.00632 0.00897
F25 -0.01053 0.00101 -0.01064
F26 0.00078 0.00063 0.00113
F27 0.00010 0.00019 0.00216
F28 0.00100 -0.00154 0.00251
Ni1 -0.00051 0.00153 -0.00343
Ni2 0.00190 0.00004 -0.00513
Ni3 -0.00173 0.00073 -0.00395
Ni4 -0.00127 0.00061 -0.00382
Ni5 -0.02753 -0.01554 0.03973
Ni6 -0.00025 0.00015 0.01140
Ni7 0.00080 -0.00014 -0.00481
Ni8 -0.00026 -0.00020 -0.00476
Fe1 0.00021 0.00103 -0.00503
Fe2 -0.00032 0.00011 -0.00464
Fe3 0.00015 0.01558 0.02559
Fe4 -0.03373 0.01941 0.03972
Fe5 0.00078 -0.00110 -0.00481
Fe6 0.00099 -0.00034 -0.00477
Fe7 -0.00197 -0.00006 -0.00415
Fe8 -0.00052 0.00032 -0.00458
Fe9 0.00155 0.00049 -0.00764
Fe10 0.00083 -0.00010 -0.00391
O1 -0.00019 -0.00058 0.00451
O2 -0.00199 -0.00174 0.00369
O3 -0.00128 0.00002 0.00527
O4 -0.00275 0.00021 0.00519

F2 moved by 0.00112 0.00085 -0.01493
F1 -0.00541 -0.00909 -0.00597
F2 -0.08028 0.02554 0.11614
F3 0.00040 -0.00098 -0.00120
F4 0.00009 0.00046 -0.00242
F5 0.00185 -0.00069 -0.00145
F6 -0.00151 0.00886 -0.01102
F7 0.00445 0.00004 -0.00080
F8 0.00034 -0.00008 -0.00202
F9 0.00086 -0.00036 -0.00326
F10 0.00040 0.00088 0.00422
F11 0.00495 -0.00800 0.01029
F12 -0.00031 -0.00058 -0.00085
F13 -0.00165 0.00123 -0.00200
F14 -0.00040 -0.00006 -0.00267
F15 0.00375 0.00799 -0.00589
F16 -0.00301 0.00348 0.00897
F17 0.00078 -0.00004 0.00024
F18 0.00129 -0.00043 -0.00223
F19 0.00060 -0.00085 -0.00275
F20 -0.00617 -0.00149 -0.00640
F21 -0.00219 0.00165 -0.00217
F22 -0.00001 -0.00026 -0.00180
F23 0.00079 -0.00045 -0.00190
F24 0.00908 -0.00750 -0.00868
F25 0.01020 -0.00261 0.01135
F26 0.00013 0.00102 -0.00233
F27 -0.00164 0.00132 -0.00270
F28 -0.00037 0.00043 -0.00202
Ni1 -0.00047 0.00158 0.00201
Ni2 0.00201 0.00002 0.00009
Ni3 0.00190 -0.00035 0.00375
Ni4 -0.00097 0.00037 0.00487
Ni5 0.02978 0.01642 -0.04038
Ni6 0.00105 -0.00033 -0.01158
Ni7 0.00091 -0.00024 0.00053
Ni8 -0.00091 0.00028 0.00431
Fe1 0.00005 0.00068 0.00416
Fe2 0.00072 -0.00045 0.00516
Fe3 0.00016 -0.01614 -0.02642
Fe4 0.03080 -0.01623 -0.03980
Fe5 0.00216 -0.00239 0.00370
Fe6 -0.00043 0.00049 0.00487
Fe7 -0.00113 -0.00056 0.00149
Fe8 0.00060 -0.00043 0.00530
Fe9 0.00436 0.00060 0.00110
Fe10 -0.00153 0.00020 0.00428
O1 0.00013 -0.00055 -0.00183
O2 -0.00218 -0.00183 -0.00231
O3 -0.00088 -0.00029 -0.00097
O4 -0.00310 -0.00027 -0.00100

F3 moved by 0.01500 -0.00005 -0.00004
F1 -0.00042 -0.00005 -0.00083
F2 -0.00024 -0.00009 -0.00005
F3 -0.11360 0.03074 -0.02020
F4 -0.00121 0.00089 0.00047
F5 0.00061 0.00008 0.00131
F6 -0.00041 -0.00009 -0.00069
F7 0.00342 0.00506 0.00337
F8 0.00137 -0.00058 0.00048
F9 -0.00010 0.00023 -0.00064
F10 -0.00051 0.00035 0.00005
F11 0.00013 -0.00022 0.00027
F12 -0.00690 -0.00213 0.00176
F13 -0.00073 0.00063 0.00060
F14 0.00092 -0.00034 -0.00002
F15 -0.00268 -0.00069 0.00195
F16 0.00029 -0.00030 0.00010
F17 0.00404 0.00583 0.00240
F18 0.00112 0.00036 -0.00018
F19 -0.00012 -0.00034 -0.00021
F20 0.00012 0.00029 0.00027
F21 -0.00048 -0.00078 0.00054
F22 0.00054 -0.00077 0.00062
F23 -0.00005 0.00012 0.00066
F24 -0.00004 -0.00043 0.00046
F25 0.00003 -0.00069 0.00066
F26 0.00745 0.00552 0.00779
F27 -0.00069 0.00075 -0.00010
F28 0.00037 -0.00060 0.00041
Ni1 0.03514 -0.01617 0.02417
Ni2 0.01925 0.00470 -0.01117
Ni3 0.00010 0.00018 -0.00043
Ni4 -0.00438 -0.00002 -0.00031
Ni5 -0.00009 -0.00006 -0.00012
Ni6 0.00014 -0.00072 0.00020
Ni7 0.01061 -0.00275 -0.00346
Ni8 -0.00071 0.00006 -0.00061
Fe1 0.00131 0.00271 -0.00061
Fe2 0.00016 -0.00014 -0.00010
Fe3 0.00012 0.00012 -0.00073
Fe4 0.00106 0.00079 -0.00123
Fe5 0.01374 -0.00484 0.00864
Fe6 0.00049 0.00003 -0.00042
Fe7 -0.00341 -0.00038 -0.00118
Fe8 0.00000 -0.00003 0.00000
Fe9 0.00095 -0.00013 -0.00197
Fe10 -0.00030 0.00002 -0.00018
O1 0.00352 -0.00756 -0.00726
O2 -0.00089 -0.01906 -0.00711
O3 0.00282 -0.00075 0.00370
O4 0.02818 0.00126 -0.00107

F3 moved by -0.01500 0.00005 0.00004
F1 -0.00128 0.00081 0.00211
F2 -0.00002 -0.00008 -0.00025
F3 0.11414 -0.03016 0.01802
F4 -0.00074 0.00122 -0.00044
F5 0.00075 -0.00001 0.00095
F6 -0.00053 -0.00003 -0.00104
F7 -0.00010 -0.00117 -0.00378
F8 0.00103 -0.00070 0.00018
F9 0.00006 0.00014 -0.00101
F10 -0.00037 0.00029 -0.00029
F11 0.00033 0.00000 0.00000
F12 0.00675 0.00070 -0.00030
F13 -0.00082 0.00077 0.00024
F14 0.00079 -0.00026 -0.00038
F15 -0.00171 0.00092 -0.00185
F16 0.00015 -0.00037 -0.00018
F17 -0.00233 -0.00595 0.00106
F18 -0.00051 -0.00007 0.00044
F19 -0.00001 -0.00041 -0.00058
F20 0.00000 0.00037 -0.00008
F21 0.00183 0.00063 0.00053
F22 0.00114 -0.00080 0.00044
F23 0.00004 0.00005 0.00031
F24 0.00008 -0.00053 0.00010
F25 -0.00029 -0.00091 0.00010
F26 -0.00652 -0.00373 -0.00881
F27 -0.00085 0.00077 -0.00044
F28 0.00024 -0.00052 0.00006
Ni1 -0.03302 0.01715 -0.02350
Ni2 -0.01708 -0.00560 0.00744
Ni3 0.00004 0.00021 0.00026
Ni4 0.00212 0.00099 0.00137
Ni5 0.00010 -0.00012 0.00054
Ni6 0.00064 0.00053 -0.00053
Ni7 -0.00881 0.00230 -0.00084
Ni8 -0.00046 0.00001 0.00017
Fe1 -0.00105 -0.00099 -0.00024
Fe2 0.00024 -0.00020 0.00063
Fe3 0.00020 0.00000 0.00003
Fe4 -0.00155 0.00092 -0.00026
Fe5 -0.01147 0.00183 -0.01042
Fe6 0.00007 0.00013 0.00053
Fe7 0.00021 -0.00030 -0.00149
Fe8 0.00009 -0.00008 0.00073
Fe9 0.00499 0.00129 -0.00451
Fe10 -0.00040 0.00009 0.00055
O1 -0.00348 0.00652 0.01003
O2 -0.00322 0.01539 0.00848
O3 -0.00503 0.00033 0.00070
O4 -0.03435 -0.00137 0.00523

F3 moved by -0.00650 0.01352 -0.00001
F1 -0.00129 0.00045 0.00196
F2 -0.00009 -0.00003 -0.00025
F3 0.07574 -0.09661 0.01785
F4 -0.00116 0.00057 -0.00034
F5 0.00074 -0.00001 0.00096
F6 -0.00052 -0.00003 -0.00103
F7 0.00140 -0.00084 -0.00094
F8 0.00134 -0.00096 0.00024
F9 0.00005 0.00014 -0.00100
F10 -0.00038 0.00029 -0.00027
F11 0.00019 -0.00019 0.00001
F12 0.00177 0.00823 -0.00809
F13 -0.00081 0.00077 0.00027
F14 0.00080 -0.00027 -0.00036
F15 -0.00252 0.00060 -0.00135
F16 0.00025 -0.00044 -0.00015
F17 0.00470 0.00529 0.00096
F18 0.00005 0.00075 0.00045
F19 -0.00001 -0.00041 -0.00057
F20 0.00001 0.00036 -0.00007
F21 0.00208 0.00173 -0.00094
F22 0.00081 -0.00061 0.00034
F23 0.00004 0.00006 0.00033
F24 0.00007 -0.00053 0.00012
F25 -0.00015 -0.00068 0.00011
F26 0.00181 -0.00561 -0.00176
F27 -0.00085 0.00077 -0.00044
F28 0.00025 -0.00052 0.00007
Ni1 -0.02857 0.02356 -0.02365
Ni2 -0.00473 0.00762 -0.00078
Ni3 0.00004 0.00021 0.00024
Ni4 -0.00021 0.00171 -0.00015
Ni5 0.00007 -0.00016 0.00052
Ni6 0.00005 0.00088 0.00024
Ni7 -0.00196 0.02267 0.00927
Ni8 -0.00050 -0.00002 0.00016
Fe1 0.00099 -0.00199 0.00025
Fe2 0.00023 -0.00019 0.00060
Fe3 0.00022 0.00005 -0.00002
Fe4 -0.00078 0.00039 -0.00112
Fe5 -0.00894 0.00698 -0.01311
Fe6 0.00013 0.00019 0.00047
Fe7 -0.00020 -0.00140 -0.00186
Fe8 0.00009 -0.00007 0.00070
Fe9 0.00281 -0.00236 -0.00472
Fe10 -0.00040 0.00009 0.00052
O1 -0.00830 -0.00142 0.01002
O2 -0.01523 0.03208 0.00632
O3 -0.00245 0.00419 0.00156
O4 -0.01662 -0.00528 0.00845

F3 moved by 0.00650 -0.01352 0.00001
F1 -0.00040 0.00033 -0.00067
F2 -0.00017 -0.00014 -0.00005
F3 -0.07726 0.09354 -0.02012
F4 -0.00080 0.00154 0.00037
F5 0.00062 0.00007 0.00130
F6 -0.00041 -0.00010 -0.00070
F7 0.00192 0.00477 0.00062
F8 0.00106 -0.00031 0.00043
F9 -0.00009 0.00023 -0.00065
F10 -0.00050 0.00034 0.00004
F11 0.00028 -0.00003 0.00025
F12 -0.00200 -0.00985 0.00985
F13 -0.00074 0.00064 0.00057
F14 0.00092 -0.00034 -0.00003
F15 -0.00186 -0.00041 0.00149
F16 0.00019 -0.00023 0.00007
F17 -0.00298 -0.00539 0.00250
F18 0.00056 -0.00047 -0.00019
F19 -0.00012 -0.00034 -0.00023
F20 0.00012 0.00030 0.00026
F21 -0.00069 -0.00187 0.00196
F22 0.00086 -0.00096 0.00072
F23 -0.00005 0.00011 0.00066
F24 -0.00003 -0.00043 0.00045
F25 -0.00011 -0.00092 0.00065
F26 -0.00100 0.00728 0.00047
F27 -0.00069 0.00075 -0.00010
F28 0.00037 -0.00059 0.00040
Ni1 0.03090 -0.02240 0.02436
Ni2 0.00870 -0.00764 -0.00426
Ni3 0.00009 0.00018 -0.00040
Ni4 -0.00203 -0.00075 0.00123
Ni5 -0.00006 -0.00003 -0.00010
Ni6 0.00070 -0.00105 -0.00057
Ni7 0.00386 -0.02096 -0.01209
Ni8 -0.00067 0.00009 -0.00060
Fe1 -0.00073 0.00373 -0.00113
Fe2 0.00016 -0.00014 -0.00007
Fe3 0.00010 0.00007 -0.00068
Fe4 0.00031 0.00131 -0.00036
Fe5 0.01102 -0.00993 0.01106
Fe6 0.00042 -0.00003 -0.00037
Fe7 -0.00289 0.00088 -0.00082
Fe8 0.00000 -0.00003 0.00002
Fe9 0.00306 0.00339 -0.00177
Fe10 -0.00030 0.00002 -0.00015
O1 0.00822 0.00019 -0.00726
O2 0.01094 -0.03526 -0.00493
O3 0.00040 -0.00435 0.00285
O4 0.01086 0.00522 -0.00426

F3 moved by -0.00112 -0.00085 0.01493
F1 -0.00309 0.00150 0.00271
F2 -0.00064 0.00032 0.00133
F3 -0.01151 0.01346 -0.10141
F4 -0.00149 0.00131 0.00137
F5 0.00012 0.00040 0.00269
F6 0.00007 -0.00038 0.00060
F7 0.00625 0.00605 0.00489
F8 0.00169 -0.00104 0.00174
F9 -0.00057 0.00053 0.00072
F10 -0.00095 0.00064 0.00138
F11 0.00072 -0.00052 0.00165
F12 0.00120 -0.01032 0.00752
F13 -0.00020 0.00039 0.00196
F14 0.00140 -0.00064 0.00135
F15 -0.00075 -0.00004 0.00011
F16 -0.00025 -0.00010 0.00143
F17 0.00116 -0.00145 -0.00455
F18 -0.00062 0.00061 0.00221
F19 -0.00059 -0.00005 0.00113
F20 0.00063 -0.00005 0.00161
F21 -0.00029 -0.00384 0.00158
F22 0.00140 -0.00104 0.00191
F23 -0.00052 0.00042 0.00200
F24 -0.00051 -0.00012 0.00182
F25 0.00033 -0.00096 0.00191
F26 0.00751 0.00330 0.00415
F27 -0.00024 0.00037 0.00127
F28 0.00085 -0.00089 0.00179
Ni1 0.02336 -0.01406 0.03178
Ni2 -0.01195 -0.00815 0.02611
Ni3 0.00030 0.00005 -0.00300
Ni4 -0.00094 0.00190 -0.00222
Ni5 -0.00024 0.00003 -0.00273
Ni6 0.00107 0.00019 -0.00297
Ni7 0.00178 0.01501 0.02623
Ni8 -0.00023 -0.00020 -0.00313
Fe1 -0.00101 0.00024 -0.00325
Fe2 -0.00019 0.00004 -0.00289
Fe3 -0.00031 0.00037 -0.00346
Fe4 0.00051 -0.00056 -0.00450
Fe5 -0.00053 -0.00126 0.01229
Fe6 0.00069 -0.00018 -0.00293
Fe7 -0.00090 -0.00064 0.00935
Fe8 -0.00032 0.00020 -0.00278
Fe9 0.00308 0.00118 0.00441
Fe10 0.00009 -0.00024 -0.00294
O1 -0.01128 0.00644 0.00968
O2 -0.00306 -0.00993 -0.01489
O3 0.00055 -0.00161 -0.00223
O4 -0.00153 0.00332 -0.01281

F3 moved by 0.00112 0.00085 -0.01493
F1 0.00148 -0.00077 -0.00149
F2 0.00036 -0.00048 -0.00166
F3 0.01345 -0.01562 0.10056
F4 -0.00048 0.00082 -0.00137
F5 0.00124 -0.00033 -0.00044
F6 -0.00099 0.00025 -0.00237
F7 -0.00306 -0.00222 -0.00537
F8 0.00069 -0.00022 -0.00107
F9 0.00053 -0.00017 -0.00238
F10 0.00010 -0.00002 -0.00160
F11 -0.00027 0.00031 -0.00138
F12 -0.00127 0.00850 -0.00574
F13 -0.00133 0.00101 -0.00114
F14 0.00029 0.00007 -0.00175
F15 -0.00368 0.00024 0.00006
F16 0.00068 -0.00056 -0.00155
F17 0.00059 0.00130 0.00805
F18 0.00123 -0.00029 -0.00198
F19 0.00044 -0.00070 -0.00193
F20 -0.00049 0.00069 -0.00145
F21 0.00169 0.00380 -0.00053
F22 0.00027 -0.00051 -0.00087
F23 0.00052 -0.00025 -0.00105
F24 0.00057 -0.00085 -0.00125
F25 -0.00061 -0.00064 -0.00113
F26 -0.00643 -0.00159 -0.00523
F27 -0.00129 0.00113 -0.00184
F28 -0.00027 -0.00022 -0.00131
Ni1 -0.02341 0.01661 -0.03305
Ni2 0.01459 0.00752 -0.03025
Ni3 -0.00016 0.00033 0.00285
Ni4 -0.00130 -0.00089 0.00330
Ni5 0.00025 -0.00021 0.00318
Ni6 -0.00032 -0.00037 0.00265
Ni7 0.00000 -0.01437 -0.02995
Ni8 -0.00095 0.00028 0.00273
Fe1 0.00122 0.00146 0.00242
Fe2 0.00060 -0.00037 0.00344
Fe3 0.00063 -0.00025 0.00279
Fe4 -0.00100 0.00229 0.00304
Fe5 0.00293 -0.00180 -0.01402
Fe6 -0.00014 0.00034 0.00306
Fe7 -0.00221 0.00003 -0.01199
Fe8 0.00042 -0.00031 0.00354
Fe9 0.00286 -0.00011 -0.01111
Fe10 -0.00079 0.00035 0.00333
O1 0.01096 -0.00741 -0.00675
O2 -0.00109 0.00635 0.01642
O3 -0.00268 0.00127 0.00644
O4 -0.00433 -0.00341 0.01714

F4 moved by 0.01500 -0.00005 -0.00004
F1 -0.00120 0.00060 -0.00038
F2 0.00026 -0.00032 -0.00120
F3 0.00027 -0.00136 -0.00023
F4 -0.12383 0.00177 0.07522
F5 0.00075 -0.00031 0.00011
F6 -0.00083 0.00014 -0.00190
F7 0.00209 0.00159 -0.00129
F8 0.02845 -0.00085 0.00908
F9 0.00205 -0.00176 -0.00329
F10 -0.00007 0.00010 -0.00114
F11 -0.00017 0.00013 -0.00093
F12 0.00126 -0.00013 0.00431
F13 0.00311 0.00859 -0.00681
F14 0.00066 0.00000 -0.00114
F15 -0.00260 0.00034 -0.00102
F16 0.00058 -0.00057 -0.00108
F17 0.00155 0.00008 0.00087
F18 0.00324 0.01035 0.00493
F19 0.00045 -0.00028 -0.00176
F20 -0.00031 0.00058 -0.00097
F21 0.00111 -0.00039 -0.00055
F22 0.00250 -0.01416 0.00553
F23 0.00053 -0.00103 0.00386
F24 0.00038 -0.00073 -0.00077
F25 -0.00049 -0.00056 -0.00065
F26 -0.00252 0.00174 -0.00231
F27 -0.00545 -0.00146 -0.00157
F28 -0.00008 -0.00045 -0.00066
Ni1 0.00147 0.00164 -0.00015
Ni2 -0.00037 0.00002 -0.00172
Ni3 -0.00025 0.00032 0.00192
Ni4 0.04183 0.02051 -0.03228
Ni5 0.00017 -0.00019 0.00223
Ni6 0.00024 0.00004 0.00184
Ni7 0.00110 0.00113 -0.00100
Ni8 -0.00299 0.00033 -0.00522
Fe1 0.00449 0.00444 -0.00173
Fe2 0.00291 -0.00033 0.00279
Fe3 0.00047 -0.00013 0.00182
Fe4 -0.00055 0.00103 0.00138
Fe5 0.00153 -0.00156 0.00151
Fe6 0.04171 -0.02147 -0.03630
Fe7 -0.00201 -0.00143 -0.00114
Fe8 -0.00007 -0.00159 0.00094
Fe9 0.00300 0.00061 -0.00116
Fe10 -0.00065 0.00034 0.00240
O1 0.00234 0.00469 0.00006
O2 -0.00267 -0.00188 -0.00102
O3 -0.00068 -0.00826 -0.01018
O4 -0.00269 0.00010 0.00077

F4 moved by -0.01500 0.00005 0.00004
F1 -0.00048 0.00017 0.00169
F2 -0.00054 0.00015 0.00090
F3 0.00076 -0.00073 0.00087
F4 0.12080 -0.00380 -0.07535
F5 0.00061 0.00040 0.00216
F6 -0.00009 -0.00027 0.00017
F7 0.00121 0.00232 0.00096
F8 -0.02599 -0.00047 -0.00837
F9 -0.00216 0.00212 0.00169
F10 -0.00080 0.00054 0.00093
F11 0.00063 -0.00035 0.00121
F12 -0.00134 -0.00144 -0.00276
F13 -0.00464 -0.00730 0.00781
F14 0.00104 -0.00058 0.00075
F15 -0.00181 -0.00013 0.00116
F16 -0.00015 -0.00009 0.00099
F17 0.00018 -0.00019 0.00260
F18 -0.00259 -0.00989 -0.00470
F19 -0.00059 -0.00047 0.00100
F20 0.00044 0.00006 0.00117
F21 0.00024 0.00024 0.00164
F22 -0.00085 0.01269 -0.00462
F23 -0.00056 0.00119 -0.00287
F24 -0.00034 -0.00023 0.00135
F25 0.00023 -0.00104 0.00142
F26 0.00336 -0.00011 0.00115
F27 0.00391 0.00290 0.00094
F28 0.00068 -0.00066 0.00114
Ni1 -0.00245 0.00147 -0.00129
Ni2 0.00429 0.00009 -0.00329
Ni3 0.00039 0.00007 -0.00211
Ni4 -0.04057 -0.01753 0.03052
Ni5 -0.00017 0.00001 -0.00183
Ni6 0.00052 -0.00022 -0.00219
Ni7 0.00058 -0.00154 -0.00333
Ni8 0.00184 -0.00011 0.00478
Fe1 -0.00403 -0.00246 0.00110
Fe2 -0.00253 -0.00002 -0.00228
Fe3 -0.00016 0.00026 -0.00253
Fe4 0.00006 0.00067 -0.00288
Fe5 0.00141 -0.00193 -0.00261
Fe6 -0.04365 0.02360 0.03926
Fe7 -0.00104 0.00079 -0.00150
Fe8 0.00020 0.00149 -0.00021
Fe9 0.00292 0.00048 -0.00538
Fe10 -0.00004 -0.00024 -0.00204
O1 -0.00243 -0.00581 0.00250
O2 -0.00149 -0.00168 0.00240
O3 -0.00162 0.00780 0.01445
O4 -0.00316 -0.00017 0.00342

F4 moved by -0.00650 0.01352 -0.00001
F1 -0.00052 0.00020 0.00164
F2 -0.00052 0.00013 0.00082
F3 0.00047 -0.00146 0.00073
F4 0.05567 -0.08967 -0.06269
F5 0.00035 -0.00002 0.00208
F6 -0.00013 -0.00024 0.00011
F7 0.00126 0.00231 0.00089
F8 -0.01164 -0.00379 -0.00382
F9 -0.00277 0.00137 0.00193
F10 -0.00078 0.00054 0.00084
F11 0.00060 -0.00033 0.00113
F12 0.00178 -0.00229 0.00234
F13 -0.00052 -0.00395 0.00131
F14 0.00112 -0.00058 0.00066
F15 -0.00185 -0.00012 0.00109
F16 -0.00011 -0.00012 0.00093
F17 0.00044 0.00066 0.00257
F18 0.00998 0.00956 -0.00514
F19 -0.00019 0.00009 0.00093
F20 0.00042 0.00007 0.00109
F21 0.00028 0.00022 0.00154
F22 -0.00928 0.02287 -0.00789
F23 -0.00118 0.00038 -0.00286
F24 -0.00033 -0.00026 0.00127
F25 0.00022 -0.00103 0.00132
F26 0.00067 0.00300 -0.00676
F27 0.00423 0.00715 0.00721
F28 0.00057 -0.00055 0.00112
Ni1 -0.00183 0.00368 -0.00151
Ni2 0.00358 0.00188 -0.00327
Ni3 0.00031 -0.00002 -0.00197
Ni4 -0.00376 0.00933 0.00607
Ni5 -0.00015 0.00000 -0.00168
Ni6 0.00051 -0.00020 -0.00205
Ni7 0.00137 -0.00367 -0.00335
Ni8 -0.00031 -0.00297 0.00416
Fe1 0.00371 0.03099 0.01953
Fe2 -0.00093 -0.00112 -0.00027
Fe3 -0.00014 0.00024 -0.00236
Fe4 0.00004 0.00068 -0.00272
Fe5 0.00147 -0.00184 -0.00237
Fe6 -0.03886 0.02522 0.03585
Fe7 -0.00181 -0.00119 -0.00073
Fe8 -0.00119 0.00231 -0.00192
Fe9 0.00288 0.00038 -0.00532
Fe10 0.00000 -0.00010 -0.00187
O1 0.00262 -0.00192 -0.00177
O2 -0.00174 -0.00124 0.00202
O3 -0.01111 -0.00378 0.01752
O4 -0.00283 -0.00077 0.00361

F4 moved by 0.00650 -0.01352 0.00001
F1 -0.00118 0.00058 -0.00032
F2 0.00024 -0.00029 -0.00113
F3 0.00056 -0.00062 -0.00009
F4 -0.05426 0.09307 0.06136
F5 0.00101 0.00009 0.00020
F6 -0.00080 0.00012 -0.00183
F7 0.00208 0.00161 -0.00121
F8 0.01401 0.00255 0.00442
F9 0.00272 -0.00096 -0.00355
F10 -0.00011 0.00011 -0.00108
F11 -0.00014 0.00011 -0.00085
F12 -0.00187 0.00079 -0.00076
F13 -0.00095 0.00539 -0.00054
F14 0.00057 0.00000 -0.00104
F15 -0.00258 0.00035 -0.00094
F16 0.00055 -0.00056 -0.00100
F17 0.00130 -0.00078 0.00089
F18 -0.00954 -0.00957 0.00547
F19 0.00006 -0.00085 -0.00166
F20 -0.00029 0.00057 -0.00090
F21 0.00109 -0.00036 -0.00048
F22 0.01089 -0.02438 0.00902
F23 0.00117 -0.00018 0.00382
F24 0.00037 -0.00070 -0.00070
F25 -0.00047 -0.00058 -0.00057
F26 0.00028 -0.00136 0.00555
F27 -0.00568 -0.00564 -0.00762
F28 0.00001 -0.00055 -0.00064
Ni1 0.00090 -0.00059 0.00009
Ni2 0.00028 -0.00188 -0.00178
Ni3 -0.00016 0.00040 0.00178
Ni4 0.00127 -0.00857 -0.00477
Ni5 0.00016 -0.00018 0.00210
Ni6 0.00026 0.00002 0.00170
Ni7 0.00038 0.00336 -0.00086
Ni8 -0.00091 0.00296 -0.00467
Fe1 -0.00391 -0.03186 -0.02184
Fe2 0.00133 0.00075 0.00081
Fe3 0.00045 -0.00012 0.00166
Fe4 -0.00052 0.00102 0.00122
Fe5 0.00150 -0.00166 0.00125
Fe6 0.03666 -0.02403 -0.03311
Fe7 -0.00135 0.00058 -0.00200
Fe8 0.00129 -0.00240 0.00265
Fe9 0.00305 0.00070 -0.00123
Fe10 -0.00069 0.00020 0.00223
O1 -0.00272 0.00103 0.00461
O2 -0.00247 -0.00235 -0.00064
O3 0.00922 0.00391 -0.01359
O4 -0.00303 0.00073 0.00058

F4 moved by -0.00112 -0.00085 0.01493
F1 -0.00003 -0.00011 0.00304
F2 -0.00105 0.00046 0.00228
F3 0.00099 -0.00116 0.00174
F4 0.08235 -0.02720 -0.11881
F5 -0.00001 0.00053 0.00359
F6 0.00037 -0.00057 0.00152
F7 0.00065 0.00281 0.00244
F8 -0.00882 0.00105 -0.01117
F9 -0.00269 0.00218 -0.00029
F10 -0.00127 0.00084 0.00227
F11 0.00116 -0.00066 0.00260
F12 0.00183 0.00001 0.00258
F13 -0.00762 -0.00847 0.00795
F14 0.00165 -0.00073 0.00215
F15 -0.00132 -0.00044 0.00257
F16 -0.00060 0.00021 0.00235
F17 0.00025 -0.00002 0.00382
F18 0.00508 -0.00165 -0.01006
F19 -0.00072 -0.00001 0.00224
F20 0.00096 -0.00026 0.00255
F21 -0.00030 0.00065 0.00304
F22 -0.00310 0.00758 -0.01023
F23 0.00343 -0.00206 0.00332
F24 -0.00085 0.00010 0.00274
F25 0.00071 -0.00135 0.00276
F26 0.00085 -0.00352 0.00593
F27 0.00392 0.01048 0.00694
F28 0.00102 -0.00107 0.00258
Ni1 -0.00179 0.00186 -0.00454
Ni2 0.00365 0.00203 -0.00441
Ni3 0.00048 -0.00005 -0.00480
Ni4 -0.03155 -0.01670 0.04399
Ni5 -0.00038 0.00013 -0.00448
Ni6 0.00071 -0.00038 -0.00481
Ni7 -0.00052 -0.00240 -0.00504
Ni8 -0.00153 0.00065 0.01194
Fe1 0.00562 0.01896 0.02631
Fe2 -0.00124 0.00137 -0.00453
Fe3 -0.00057 0.00050 -0.00535
Fe4 0.00047 0.00042 -0.00566
Fe5 0.00134 -0.00202 -0.00527
Fe6 -0.03227 0.01801 0.03860
Fe7 -0.00026 -0.00052 -0.00217
Fe8 -0.00188 0.00049 -0.00436
Fe9 0.00278 0.00033 -0.00813
Fe10 0.00043 -0.00048 -0.00493
O1 -0.00349 -0.00325 -0.00335
O2 -0.00147 -0.00121 0.00387
O3 -0.01203 0.00501 0.01951
O4 -0.00332 -0.00039 0.00519

F4 moved by 0.00112 0.00085 -0.01493
F1 -0.00165 0.00088 -0.00174
F2 0.00077 -0.00062 -0.00259
F3 0.00002 -0.00092 -0.00110
F4 -0.08456 0.02735 0.11892
F5 0.00137 -0.00045 -0.00132
F6 -0.00129 0.00044 -0.00326
F7 0.00266 0.00110 -0.00277
F8 0.01114 -0.00231 0.01181
F9 0.00261 -0.00182 -0.00135
F10 0.00040 -0.00021 -0.00248
F11 -0.00069 0.00044 -0.00232
F12 -0.00196 -0.00158 -0.00105
F13 0.00586 0.00970 -0.00691
F14 0.00005 0.00014 -0.00254
F15 -0.00309 0.00065 -0.00244
F16 0.00103 -0.00087 -0.00244
F17 0.00150 -0.00010 -0.00036
F18 -0.00458 0.00180 0.01039
F19 0.00058 -0.00074 -0.00302
F20 -0.00083 0.00090 -0.00236
F21 0.00165 -0.00080 -0.00194
F22 0.00473 -0.00918 0.01120
F23 -0.00334 0.00217 -0.00229
F24 0.00089 -0.00107 -0.00216
F25 -0.00098 -0.00025 -0.00198
F26 0.00006 0.00532 -0.00732
F27 -0.00540 -0.00875 -0.00736
F28 -0.00043 -0.00004 -0.00210
Ni1 0.00085 0.00124 0.00315
Ni2 0.00023 -0.00203 -0.00063
Ni3 -0.00034 0.00043 0.00462
Ni4 0.03182 0.01888 -0.04419
Ni5 0.00039 -0.00031 0.00489
Ni6 0.00005 0.00020 0.00447
Ni7 0.00230 0.00207 0.00077
Ni8 0.00044 -0.00059 -0.01224
Fe1 -0.00548 -0.01800 -0.02715
Fe2 0.00161 -0.00169 0.00505
Fe3 0.00088 -0.00038 0.00464
Fe4 -0.00095 0.00128 0.00417
Fe5 0.00161 -0.00147 0.00417
Fe6 0.03046 -0.01639 -0.03719
Fe7 -0.00290 -0.00009 -0.00056
Fe8 0.00196 -0.00059 0.00509
Fe9 0.00315 0.00076 0.00160
Fe10 -0.00112 0.00058 0.00530
O1 0.00351 0.00234 0.00619
O2 -0.00272 -0.00237 -0.00249
O3 0.01028 -0.00539 -0.01576
O4 -0.00252 0.00035 -0.00101

F5 moved by 0.01500 -0.00005 -0.00004
F1 -0.00113 0.00054 -0.00022
F2 0.00034 -0.00008 -0.00129
F3 0.00044 -0.00101 -0.00025
F4 -0.00089 0.00070 -0.00072
F5 -0.10883 0.00184 0.07082
F6 0.00284 0.00675 -0.00738
F7 0.00201 0.00165 -0.00110
F8 0.00136 -0.00030 -0.00040
F9 0.00226 0.00117 -0.00063
F10 -0.00027 -0.00027 0.00215
F11 0.00008 0.00013 -0.00067
F12 -0.00014 -0.00069 0.00018
F13 0.00162 0.00215 0.00554
F14 0.02854 -0.00114 0.00966
F15 -0.00250 0.00031 -0.00083
F16 0.00023 -0.00064 -0.00081
F17 0.00081 -0.00004 0.00118
F18 0.00086 0.00009 -0.00062
F19 0.00168 0.00915 0.00342
F20 -0.00405 -0.00164 -0.00096
F21 0.00102 -0.00033 -0.00035
F22 0.00025 -0.00082 -0.00063
F23 0.00277 -0.00735 -0.00577
F24 0.00197 -0.00214 -0.00240
F25 -0.00059 -0.00068 -0.00038
F26 0.00035 0.00089 -0.00123
F27 -0.00461 0.00491 -0.00555
F28 0.00380 -0.01362 0.00601
Ni1 -0.00048 0.00157 0.00027
Ni2 0.00198 0.00002 -0.00156
Ni3 -0.00258 0.00003 -0.00451
Ni4 -0.00109 0.00043 0.00220
Ni5 0.00228 0.00013 0.00204
Ni6 0.00028 0.00004 0.00148
Ni7 0.00088 -0.00020 -0.00114
Ni8 -0.00374 -0.00066 0.00176
Fe1 0.00025 0.00073 0.00113
Fe2 0.00368 0.00277 -0.00714
Fe3 -0.00007 -0.00127 0.00007
Fe4 -0.00064 0.00103 0.00101
Fe5 0.00152 -0.00167 0.00121
Fe6 0.00059 0.00209 -0.00002
Fe7 -0.00141 -0.00039 -0.00033
Fe8 0.03545 0.01841 -0.02718
Fe9 0.00301 0.00065 -0.00155
Fe10 0.03587 -0.02059 -0.03620
O1 0.00001 -0.00053 0.00020
O2 -0.00205 -0.00183 -0.00046
O3 -0.00101 -0.00012 0.00099
O4 -0.00291 -0.00014 0.00093

F5 moved by -0.01500 0.00005 0.00004
F1 -0.00055 0.00023 0.00152
F2 -0.00061 -0.00008 0.00099
F3 0.00058 -0.00108 0.00089
F4 -0.00106 0.00141 0.00073
F5 0.10914 -0.00555 -0.06924
F6 -0.00374 -0.00696 0.00575
F7 0.00131 0.00227 0.00077
F8 0.00104 -0.00098 0.00107
F9 -0.00229 -0.00070 -0.00107
F10 -0.00063 0.00089 -0.00236
F11 0.00039 -0.00035 0.00094
F12 0.00004 -0.00082 0.00137
F13 -0.00314 -0.00080 -0.00473
F14 -0.02687 0.00044 -0.00990
F15 -0.00192 -0.00008 0.00097
F16 0.00021 -0.00003 0.00073
F17 0.00091 -0.00008 0.00229
F18 -0.00025 0.00018 0.00090
F19 -0.00176 -0.00981 -0.00427
F20 0.00416 0.00224 0.00108
F21 0.00035 0.00019 0.00142
F22 0.00143 -0.00077 0.00170
F23 -0.00281 0.00734 0.00662
F24 -0.00196 0.00120 0.00300
F25 0.00033 -0.00092 0.00115
F26 0.00056 0.00076 0.00004
F27 0.00306 -0.00337 0.00500
F28 -0.00317 0.01258 -0.00557
Ni1 -0.00049 0.00156 -0.00169
Ni2 0.00194 0.00004 -0.00348
Ni3 0.00272 0.00050 0.00430
Ni4 -0.00116 0.00056 -0.00114
Ni5 -0.00229 -0.00033 -0.00162
Ni6 0.00048 -0.00022 -0.00183
Ni7 0.00084 -0.00018 -0.00313
Ni8 0.00256 0.00074 -0.00221
Fe1 0.00001 0.00098 -0.00200
Fe2 -0.00325 -0.00269 0.00789
Fe3 0.00042 0.00139 -0.00077
Fe4 0.00016 0.00067 -0.00251
Fe5 0.00145 -0.00183 -0.00233
Fe6 -0.00005 -0.00194 0.00013
Fe7 -0.00170 -0.00023 -0.00232
Fe8 -0.03246 -0.01682 0.02577
Fe9 0.00291 0.00044 -0.00500
Fe10 -0.03845 0.02243 0.03925
O1 -0.00006 -0.00058 0.00248
O2 -0.00214 -0.00175 0.00184
O3 -0.00117 -0.00012 0.00330
O4 -0.00296 0.00007 0.00328

F5 moved by -0.00650 0.01352 -0.00001
F1 -0.00055 0.00022 0.00153
F2 -0.00036 0.00031 0.00101
F3 0.00058 -0.00108 0.00090
F4 -0.00133 0.00100 0.00072
F5 0.05211 -0.09809 -0.06890
F6 -0.00080 -0.00489 0.00061
F7 0.00130 0.00228 0.00078
F8 0.00142 -0.00114 0.00151
F9 -0.00035 0.00231 -0.00092
F10 -0.00100 0.00043 -0.00241
F11 0.00053 -0.00044 0.00092
F12 0.00004 -0.00082 0.00139
F13 0.00424 -0.00083 0.00561
F14 -0.01229 -0.00244 -0.00553
F15 -0.00190 -0.00010 0.00098
F16 -0.00002 -0.00039 0.00076
F17 0.00091 -0.00008 0.00230
F18 0.00004 0.00064 0.00088
F19 0.00794 0.00526 -0.00442
F20 0.00514 0.00590 0.00635
F21 0.00034 0.00019 0.00144
F22 0.00108 -0.00048 0.00123
F23 -0.00790 -0.00080 0.00656
F24 -0.00244 0.00048 0.00304
F25 0.00016 -0.00082 0.00123
F26 0.00057 0.00075 0.00004
F27 -0.00037 0.00364 -0.00576
F28 -0.01205 0.02464 -0.00978
Ni1 -0.00048 0.00155 -0.00169
Ni2 0.00192 0.00004 -0.00350
Ni3 0.00085 -0.00211 0.00441
Ni4 -0.00128 0.00064 -0.00102
Ni5 -0.00108 -0.00105 -0.00031
Ni6 0.00054 -0.00015 -0.00185
Ni7 0.00084 -0.00017 -0.00313
Ni8 0.00011 -0.00313 -0.00210
Fe1 0.00013 0.00087 -0.00219
Fe2 0.00149 0.03761 0.02632
Fe3 -0.00102 0.00221 -0.00230
Fe4 0.00011 0.00056 -0.00254
Fe5 0.00144 -0.00182 -0.00233
Fe6 0.00193 0.00121 0.00010
Fe7 -0.00171 -0.00022 -0.00235
Fe8 0.00132 0.00477 0.00738
Fe9 0.00291 0.00043 -0.00501
Fe10 -0.03674 0.02551 0.03916
O1 -0.00007 -0.00060 0.00251
O2 -0.00213 -0.00175 0.00185
O3 -0.00113 -0.00008 0.00330
O4 -0.00295 0.00007 0.00328

F5 moved by 0.00650 -0.01352 0.00001
F1 -0.00113 0.00054 -0.00023
F2 0.00010 -0.00045 -0.00131
F3 0.00044 -0.00101 -0.00026
F4 -0.00062 0.00111 -0.00071
F5 -0.04781 0.10069 0.07053
F6 -0.00008 0.00483 -0.00243
F7 0.00201 0.00164 -0.00111
F8 0.00097 -0.00013 -0.00084
F9 0.00023 -0.00198 -0.00077
F10 0.00012 0.00022 0.00221
F11 -0.00006 0.00022 -0.00064
F12 -0.00014 -0.00070 0.00017
F13 -0.00580 0.00224 -0.00479
F14 0.01395 0.00178 0.00510
F15 -0.00251 0.00032 -0.00084
F16 0.00045 -0.00028 -0.00085
F17 0.00081 -0.00004 0.00117
F18 0.00057 -0.00037 -0.00060
F19 -0.00815 -0.00609 0.00357
F20 -0.00492 -0.00523 -0.00605
F21 0.00103 -0.00033 -0.00036
F22 0.00059 -0.00110 -0.00015
F23 0.00804 0.00108 -0.00571
F24 0.00244 -0.00136 -0.00242
F25 -0.00043 -0.00077 -0.00045
F26 0.00034 0.00090 -0.00124
F27 -0.00110 -0.00211 0.00518
F28 0.01271 -0.02564 0.01043
Ni1 -0.00049 0.00157 0.00027
Ni2 0.00199 0.00002 -0.00154
Ni3 -0.00084 0.00243 -0.00462
Ni4 -0.00096 0.00034 0.00209
Ni5 0.00111 0.00083 0.00074
Ni6 0.00023 -0.00003 0.00150
Ni7 0.00088 -0.00021 -0.00114
Ni8 -0.00129 0.00322 0.00166
Fe1 0.00013 0.00084 0.00132
Fe2 -0.00135 -0.04138 -0.02800
Fe3 0.00135 -0.00206 0.00159
Fe4 -0.00059 0.00113 0.00104
Fe5 0.00153 -0.00167 0.00122
Fe6 -0.00138 -0.00104 0.00001
Fe7 -0.00141 -0.00040 -0.00031
Fe8 -0.00159 -0.00510 -0.00642
Fe9 0.00301 0.00065 -0.00154
Fe10 0.03367 -0.02445 -0.03609
O1 0.00002 -0.00051 0.00017
O2 -0.00206 -0.00183 -0.00047
O3 -0.00106 -0.00016 0.00098
O4 -0.00292 -0.00014 0.00093

F5 moved by -0.00112 -0.00085 0.01493
F1 -0.00002 -0.00013 0.00305
F2 -0.00088 0.00032 0.00246
F3 0.00070 -0.00114 0.00192
F4 -0.00197 0.00163 0.00244
F5 0.07844 -0.03865 -0.10697
F6 -0.00713 -0.00902 0.00701
F7 0.00062 0.00282 0.00243
F8 0.00199 -0.00157 0.00271
F9 -0.00012 -0.00017 -0.00561
F10 0.00208 -0.00111 0.00144
F11 0.00102 -0.00057 0.00245
F12 0.00022 -0.00094 0.00246
F13 0.00471 0.00237 0.00639
F14 -0.01135 0.00053 -0.01132
F15 -0.00132 -0.00044 0.00256
F16 -0.00035 0.00011 0.00229
F17 0.00100 -0.00011 0.00328
F18 -0.00091 0.00078 0.00272
F19 0.00301 -0.00398 -0.01005
F20 0.00557 0.00923 0.00692
F21 -0.00031 0.00066 0.00304
F22 0.00207 -0.00113 0.00299
F23 -0.00599 0.00460 0.00527
F24 -0.00257 0.00119 0.00115
F25 0.00064 -0.00126 0.00269
F26 0.00078 0.00063 0.00118
F27 0.00068 -0.00649 0.00762
F28 -0.00391 0.00826 -0.01033
Ni1 -0.00049 0.00155 -0.00345
Ni2 0.00189 0.00004 -0.00521
Ni3 -0.00027 0.00078 0.01112
Ni4 -0.00123 0.00058 -0.00396
Ni5 -0.00148 0.00102 -0.00420
Ni6 0.00077 -0.00041 -0.00491
Ni7 0.00082 -0.00014 -0.00486
Ni8 -0.00026 0.00028 -0.00422
Fe1 0.00025 0.00101 -0.00516
Fe2 -0.00141 0.01893 0.02808
Fe3 -0.00185 0.00082 -0.00483
Fe4 0.00052 0.00038 -0.00570
Fe5 0.00137 -0.00200 -0.00546
Fe6 -0.00105 0.00057 -0.00375
Fe7 -0.00198 -0.00009 -0.00415
Fe8 -0.02253 -0.01048 0.03099
Fe9 0.00284 0.00027 -0.00805
Fe10 -0.03591 0.02238 0.04635
O1 -0.00020 -0.00054 0.00463
O2 -0.00219 -0.00167 0.00388
O3 -0.00130 0.00005 0.00534
O4 -0.00296 0.00027 0.00535

F5 moved by 0.00112 0.00085 -0.01493
F1 -0.00168 0.00090 -0.00173
F2 0.00062 -0.00048 -0.00275
F3 0.00033 -0.00094 -0.00128
F4 0.00000 0.00049 -0.00241
F5 -0.07593 0.03709 0.10797
F6 0.00599 0.00872 -0.00853
F7 0.00269 0.00110 -0.00276
F8 0.00042 0.00030 -0.00205
F9 0.00003 0.00056 0.00414
F10 -0.00291 0.00171 -0.00166
F11 -0.00055 0.00035 -0.00218
F12 -0.00032 -0.00058 -0.00091
F13 -0.00635 -0.00103 -0.00565
F14 0.01305 -0.00108 0.01083
F15 -0.00310 0.00066 -0.00241
F16 0.00080 -0.00078 -0.00236
F17 0.00073 -0.00001 0.00019
F18 0.00153 -0.00048 -0.00246
F19 -0.00307 0.00321 0.00927
F20 -0.00538 -0.00837 -0.00660
F21 0.00167 -0.00080 -0.00197
F22 -0.00039 -0.00045 -0.00194
F23 0.00614 -0.00457 -0.00450
F24 0.00260 -0.00214 -0.00060
F25 -0.00089 -0.00035 -0.00193
F26 0.00012 0.00102 -0.00238
F27 -0.00224 0.00820 -0.00836
F28 0.00446 -0.00938 0.01071
Ni1 -0.00049 0.00157 0.00203
Ni2 0.00203 0.00002 0.00017
Ni3 0.00045 -0.00040 -0.01112
Ni4 -0.00101 0.00041 0.00501
Ni5 0.00147 -0.00119 0.00461
Ni6 0.00000 0.00023 0.00457
Ni7 0.00090 -0.00025 0.00058
Ni8 -0.00092 -0.00022 0.00379
Fe1 0.00000 0.00070 0.00429
Fe2 0.00192 -0.02003 -0.02769
Fe3 0.00215 -0.00069 0.00413
Fe4 -0.00100 0.00132 0.00420
Fe5 0.00158 -0.00150 0.00435
Fe6 0.00165 -0.00043 0.00380
Fe7 -0.00112 -0.00054 0.00150
Fe8 0.02410 0.01092 -0.03073
Fe9 0.00309 0.00082 0.00151
Fe10 0.03249 -0.02045 -0.04407
O1 0.00015 -0.00060 -0.00196
O2 -0.00200 -0.00190 -0.00250
O3 -0.00087 -0.00032 -0.00103
O4 -0.00291 -0.00034 -0.00115

F6 moved by 0.01500 -0.00005 -0.00004
F1 -0.00091 0.00013 0.00133
F2 -0.00534 -0.00142 0.00040
F3 0.00058 -0.00107 0.00085
F4 -0.00135 0.00126 0.00084
F5 0.00392 0.00125 -0.00514
F6 -0.11423 -0.00332 -0.06482
F7 0.00150 0.00232 0.00059
F8 0.00150 -0.00081 0.00113
F9 -0.00059 0.00017 0.00035
F10 0.02562 -0.00030 -0.00771
F11 0.00058 -0.00101 -0.00293
F12 0.00004 -0.00083 0.00134
F13 -0.00063 0.00037 0.00111
F14 0.00576 -0.00943 0.00966
F15 -0.00178 0.00009 0.00114
F16 0.00387 0.00652 0.00687
F17 0.00090 -0.00007 0.00225
F18 -0.00001 0.00034 0.00094
F19 -0.00514 0.00224 0.00354
F20 0.00220 0.01043 -0.00371
F21 0.00022 0.00003 0.00124
F22 0.00111 -0.00097 0.00133
F23 0.00024 0.00043 0.00121
F24 0.00298 -0.01257 -0.00468
F25 0.00168 -0.00317 0.00312
F26 0.00056 0.00076 0.00000
F27 -0.00031 0.00078 0.00041
F28 0.00185 0.00237 0.00063
Ni1 -0.00049 0.00155 -0.00162
Ni2 0.00193 0.00003 -0.00342
Ni3 0.04038 0.01645 0.02604
Ni4 -0.00118 0.00053 -0.00096
Ni5 0.03498 -0.01506 0.02816
Ni6 0.00275 0.00027 -0.00175
Ni7 0.00084 -0.00018 -0.00306
Ni8 -0.00049 -0.00009 -0.00183
Fe1 0.00015 0.00092 -0.00202
Fe2 0.00022 0.00210 0.00054
Fe3 -0.00203 -0.00008 0.00436
Fe4 -0.00046 -0.00059 -0.00078
Fe5 0.00133 -0.00182 -0.00214
Fe6 0.00070 -0.00011 -0.00153
Fe7 -0.00168 -0.00024 -0.00227
Fe8 -0.00341 -0.00027 -0.00175
Fe9 0.00295 0.00050 -0.00491
Fe10 0.00502 0.00393 0.00709
O1 -0.00009 -0.00058 0.00243
O2 -0.00211 -0.00174 0.00176
O3 -0.00114 -0.00009 0.00323
O4 -0.00294 0.00006 0.00317

F6 moved by -0.01500 0.00005 0.00004
F1 -0.00078 0.00064 -0.00002
F2 0.00505 0.00132 -0.00080
F3 0.00045 -0.00101 -0.00021
F4 -0.00063 0.00088 -0.00081
F5 -0.00261 -0.00112 0.00739
F6 0.11459 0.00709 0.06316
F7 0.00183 0.00160 -0.00092
F8 0.00090 -0.00047 -0.00046
F9 0.00054 0.00019 -0.00199
F10 -0.02650 0.00096 0.00756
F11 -0.00010 0.00081 0.00324
F12 -0.00014 -0.00070 0.00021
F13 -0.00090 0.00103 -0.00027
F14 -0.00406 0.00905 -0.01028
F15 -0.00264 0.00014 -0.00099
F16 -0.00346 -0.00711 -0.00684
F17 0.00083 -0.00005 0.00123
F18 0.00062 -0.00002 -0.00069
F19 0.00508 -0.00294 -0.00423
F20 -0.00211 -0.00987 0.00388
F21 0.00115 -0.00017 -0.00017
F22 0.00058 -0.00060 -0.00027
F23 -0.00026 -0.00025 -0.00025
F24 -0.00292 0.01151 0.00518
F25 -0.00197 0.00151 -0.00230
F26 0.00034 0.00089 -0.00120
F27 -0.00122 0.00072 -0.00096
F28 -0.00129 -0.00358 -0.00022
Ni1 -0.00049 0.00157 0.00021
Ni2 0.00198 0.00003 -0.00162
Ni3 -0.04374 -0.01809 -0.02880
Ni4 -0.00107 0.00045 0.00202
Ni5 -0.03261 0.01335 -0.02531
Ni6 -0.00197 -0.00043 0.00141
Ni7 0.00087 -0.00021 -0.00123
Ni8 -0.00070 0.00017 0.00140
Fe1 0.00010 0.00080 0.00116
Fe2 0.00021 -0.00243 -0.00002
Fe3 0.00233 0.00009 -0.00508
Fe4 -0.00005 0.00230 -0.00071
Fe5 0.00162 -0.00166 0.00102
Fe6 -0.00015 0.00027 0.00163
Fe7 -0.00141 -0.00038 -0.00039
Fe8 0.00351 0.00014 0.00247
Fe9 0.00298 0.00058 -0.00163
Fe10 -0.00578 -0.00421 -0.00649
O1 0.00004 -0.00059 0.00022
O2 -0.00208 -0.00184 -0.00036
O3 -0.00102 -0.00021 0.00109
O4 -0.00293 -0.00014 0.00104

F6 moved by -0.00650 0.01352 -0.00001
F1 -0.00104 0.00022 -0.00001
F2 0.00421 0.00560 -0.00786
F3 0.00045 -0.00101 -0.00020
F4 -0.00064 0.00088 -0.00079
F5 0.00543 -0.00239 -0.00383
F6 0.04275 -0.10469 0.05711
F7 0.00196 0.00150 -0.00090
F8 0.00093 -0.00045 -0.00046
F9 0.00017 0.00051 -0.00158
F10 -0.01216 -0.00277 0.00377
F11 -0.00074 0.00018 0.00331
F12 -0.00014 -0.00070 0.00023
F13 -0.00102 0.00064 -0.00018
F14 -0.00906 -0.00034 -0.00966
F15 -0.00235 0.00058 -0.00096
F16 0.00121 -0.00517 -0.00037
F17 0.00082 -0.00005 0.00123
F18 0.00063 -0.00004 -0.00066
F19 0.00101 0.00391 0.00696
F20 0.00800 0.00673 0.00404
F21 0.00092 -0.00005 -0.00020
F22 0.00057 -0.00063 -0.00027
F23 0.00002 -0.00050 -0.00072
F24 -0.01317 0.02395 0.00863
F25 -0.00283 -0.00010 -0.00227
F26 0.00035 0.00089 -0.00118
F27 -0.00090 0.00106 -0.00088
F28 0.00197 0.00095 0.00016
Ni1 -0.00049 0.00157 0.00018
Ni2 0.00198 0.00003 -0.00164
Ni3 -0.00329 0.01242 -0.00426
Ni4 -0.00107 0.00044 0.00198
Ni5 -0.02616 0.02385 -0.02479
Ni6 -0.00078 -0.00112 -0.00013
Ni7 0.00087 -0.00021 -0.00125
Ni8 -0.00083 0.00025 0.00125
Fe1 0.00011 0.00080 0.00111
Fe2 0.00208 0.00081 -0.00006
Fe3 0.00156 -0.00258 -0.00428
Fe4 -0.00145 0.00304 0.00102
Fe5 0.00159 -0.00174 0.00099
Fe6 -0.00003 0.00020 0.00174
Fe7 -0.00141 -0.00039 -0.00041
Fe8 0.00132 -0.00307 0.00243
Fe9 0.00302 0.00065 -0.00164
Fe10 0.00166 0.03908 -0.02679
O1 0.00003 -0.00057 0.00027
O2 -0.00207 -0.00184 -0.00035
O3 -0.00102 -0.00019 0.00111
O4 -0.00293 -0.00012 0.00105

F6 moved by 0.00650 -0.01352 0.00001
F1 -0.00064 0.00055 0.00132
F2 -0.00456 -0.00576 0.00767
F3 0.00058 -0.00107 0.00084
F4 -0.00133 0.00125 0.00082
F5 -0.00407 0.00244 0.00609
F6 -0.04659 0.10251 -0.05925
F7 0.00136 0.00242 0.00057
F8 0.00146 -0.00082 0.00114
F9 -0.00022 -0.00014 -0.00006
F10 0.01135 0.00339 -0.00406
F11 0.00120 -0.00042 -0.00299
F12 0.00003 -0.00082 0.00132
F13 -0.00052 0.00076 0.00102
F14 0.01062 -0.00036 0.00909
F15 -0.00207 -0.00036 0.00111
F16 -0.00083 0.00450 0.00021
F17 0.00091 -0.00008 0.00226
F18 -0.00003 0.00035 0.00090
F19 -0.00123 -0.00462 -0.00778
F20 -0.00787 -0.00602 -0.00390
F21 0.00044 -0.00009 0.00128
F22 0.00111 -0.00093 0.00132
F23 -0.00004 0.00067 0.00168
F24 0.01323 -0.02504 -0.00794
F25 0.00261 -0.00148 0.00310
F26 0.00056 0.00076 -0.00002
F27 -0.00063 0.00044 0.00033
F28 -0.00130 -0.00202 0.00029
Ni1 -0.00049 0.00155 -0.00160
Ni2 0.00193 0.00004 -0.00339
Ni3 0.00362 -0.01184 0.00431
Ni4 -0.00118 0.00054 -0.00093
Ni5 0.02849 -0.02519 0.02753
Ni6 0.00154 0.00096 -0.00021
Ni7 0.00084 -0.00018 -0.00303
Ni8 -0.00035 -0.00017 -0.00169
Fe1 0.00014 0.00092 -0.00198
Fe2 -0.00167 -0.00117 0.00058
Fe3 -0.00115 0.00277 0.00354
Fe4 0.00096 -0.00135 -0.00251
Fe5 0.00136 -0.00173 -0.00210
Fe6 0.00059 -0.00004 -0.00163
Fe7 -0.00169 -0.00023 -0.00226
Fe8 -0.00121 0.00295 -0.00170
Fe9 0.00290 0.00044 -0.00491
Fe10 -0.00189 -0.03589 0.02514
O1 -0.00007 -0.00058 0.00239
O2 -0.00211 -0.00176 0.00174
O3 -0.00114 -0.00010 0.00321
O4 -0.00294 0.00004 0.00315

F6 moved by -0.00112 -0.00085 0.01493
F1 -0.00013 0.00006 0.00280
F2 -0.00350 -0.01014 0.00961
F3 0.00068 -0.00113 0.00179
F4 -0.00199 0.00162 0.00232
F5 -0.00635 -0.00136 0.00918
F6 -0.05588 0.04048 -0.11168
F7 0.00069 0.00266 0.00216
F8 0.00201 -0.00116 0.00256
F9 -0.00114 0.00043 0.00143
F10 0.00503 -0.00020 -0.01030
F11 -0.00271 0.00205 0.00285
F12 0.00020 -0.00093 0.00233
F13 0.00012 0.00028 0.00267
F14 0.01026 -0.00497 0.00735
F15 -0.00160 -0.00039 0.00245
F16 0.00683 0.00676 0.00681
F17 0.00098 -0.00010 0.00315
F18 -0.00064 0.00068 0.00238
F19 0.00013 0.00666 0.00711
F20 -0.00488 0.00115 -0.00866
F21 -0.00009 0.00056 0.00280
F22 0.00165 -0.00129 0.00275
F23 -0.00069 0.00108 0.00260
F24 0.00475 -0.00889 -0.01026
F25 0.00254 -0.00232 0.00030
F26 0.00075 0.00064 0.00105
F27 0.00029 -0.00001 0.00216
F28 0.00040 -0.00051 -0.00394
Ni1 -0.00049 0.00154 -0.00323
Ni2 0.00189 0.00004 -0.00499
Ni3 0.01956 0.00995 0.03421
Ni4 -0.00126 0.00060 -0.00359
Ni5 0.01969 -0.01331 0.03576
Ni6 0.00109 -0.00132 -0.00410
Ni7 0.00081 -0.00014 -0.00466
Ni8 -0.00035 -0.00014 -0.00444
Fe1 0.00020 0.00102 -0.00479
Fe2 0.00148 -0.00138 -0.00358
Fe3 0.00192 -0.00066 0.01040
Fe4 0.00208 0.00040 -0.00558
Fe5 0.00136 -0.00196 -0.00509
Fe6 0.00090 -0.00027 -0.00453
Fe7 -0.00192 -0.00011 -0.00392
Fe8 -0.00030 0.00044 -0.00358
Fe9 0.00280 0.00031 -0.00769
Fe10 -0.00057 -0.02475 0.02951
O1 -0.00019 -0.00057 0.00435
O2 -0.00216 -0.00168 0.00361
O3 -0.00127 0.00002 0.00510
O4 -0.00294 0.00026 0.00507

F6 moved by 0.00112 0.00085 -0.01493
F1 -0.00156 0.00072 -0.00150
F2 0.00321 0.00967 -0.00964
F3 0.00034 -0.00095 -0.00115
F4 0.00003 0.00050 -0.00229
F5 0.00793 0.00149 -0.00713
F6 0.05419 -0.04055 0.10946
F7 0.00261 0.00125 -0.00250
F8 0.00039 -0.00012 -0.00189
F9 0.00109 -0.00006 -0.00308
F10 -0.00588 0.00084 0.01000
F11 0.00309 -0.00221 -0.00251
F12 -0.00029 -0.00059 -0.00078
F13 -0.00166 0.00112 -0.00183
F14 -0.00884 0.00451 -0.00796
F15 -0.00282 0.00061 -0.00231
F16 -0.00621 -0.00731 -0.00675
F17 0.00074 -0.00001 0.00031
F18 0.00124 -0.00037 -0.00211
F19 -0.00033 -0.00760 -0.00804
F20 0.00500 -0.00044 0.00882
F21 0.00143 -0.00070 -0.00171
F22 0.00003 -0.00027 -0.00169
F23 0.00067 -0.00092 -0.00163
F24 -0.00471 0.00799 0.01075
F25 -0.00277 0.00070 0.00042
F26 0.00015 0.00101 -0.00224
F27 -0.00183 0.00151 -0.00271
F28 0.00020 -0.00066 0.00453
Ni1 -0.00049 0.00157 0.00182
Ni2 0.00202 0.00002 -0.00004
Ni3 -0.02034 -0.00999 -0.03469
Ni4 -0.00098 0.00037 0.00465
Ni5 -0.01787 0.01211 -0.03414
Ni6 -0.00033 0.00113 0.00376
Ni7 0.00090 -0.00024 0.00037
Ni8 -0.00083 0.00021 0.00401
Fe1 0.00005 0.00070 0.00392
Fe2 -0.00111 0.00109 0.00408
Fe3 -0.00160 0.00080 -0.01095
Fe4 -0.00254 0.00131 0.00408
Fe5 0.00159 -0.00153 0.00400
Fe6 -0.00033 0.00042 0.00463
Fe7 -0.00117 -0.00051 0.00127
Fe8 0.00036 -0.00056 0.00431
Fe9 0.00313 0.00077 0.00116
Fe10 -0.00019 0.02626 -0.02945
O1 0.00013 -0.00058 -0.00169
O2 -0.00201 -0.00189 -0.00224
O3 -0.00089 -0.00029 -0.00080
O4 -0.00291 -0.00032 -0.00089

F7 moved by 0.01500 -0.00005 -0.00004
F1 0.02346 0.00128 0.00819
F2 0.00170 -0.00210 -0.00299
F3 0.00224 -0.00045 0.00512
F4 -0.00053 0.00080 -0.00102
F5 0.00105 -0.00020 0.00011
F6 -0.00062 0.00020 -0.00184
F7 -0.09438 0.01340 0.06151
F8 0.00084 -0.00040 -0.00065
F9 0.00035 -0.00005 -0.00185
F10 -0.00037 0.00004 -0.00102
F11 0.00330 0.00656 -0.00667
F12 -0.00031 -0.00088 0.00028
F13 -0.00115 0.00093 -0.00060
F14 0.00049 -0.00010 -0.00122
F15 0.00066 -0.01237 0.00474
F16 0.00095 -0.00099 0.00259
F17 0.00025 0.00047 0.00100
F18 0.00072 -0.00010 -0.00085
F19 0.00026 -0.00058 -0.00142
F20 -0.00041 0.00048 -0.00080
F21 0.00447 0.01138 0.00450
F22 0.00047 -0.00056 -0.00046
F23 0.00033 -0.00014 -0.00051
F24 0.00052 -0.00052 -0.00100
F25 -0.00418 -0.00286 -0.00104
F26 0.00089 0.00089 -0.00155
F27 -0.00114 0.00100 -0.00130
F28 -0.00003 -0.00033 -0.00078
Ni1 -0.00314 0.00143 0.00015
Ni2 0.00416 -0.00007 -0.00191
Ni3 -0.00006 0.00034 0.00185
Ni4 -0.00104 0.00047 0.00241
Ni5 -0.00046 -0.00149 0.00090
Ni6 -0.00245 -0.00094 -0.00370
Ni7 0.00047 -0.00131 -0.00248
Ni8 -0.00071 0.00014 0.00168
Fe1 0.00002 0.00079 0.00142
Fe2 0.00045 -0.00031 0.00235
Fe3 0.00278 -0.00011 0.00190
Fe4 0.03582 -0.02017 -0.03415
Fe5 0.00786 0.00136 -0.00571
Fe6 -0.00002 0.00025 0.00208
Fe7 -0.00196 0.00139 0.00003
Fe8 0.00029 -0.00022 0.00245
Fe9 0.02347 0.01178 -0.02125
Fe10 -0.00080 0.00027 0.00226
O1 -0.00058 -0.00080 -0.00029
O2 -0.00288 -0.00039 0.00062
O3 -0.00089 0.00021 0.00075
O4 -0.00015 -0.00738 -0.01185

F7 moved by -0.01500 0.00005 0.00004
F1 -0.02494 -0.00051 -0.00701
F2 -0.00187 0.00194 0.00263
F3 -0.00126 -0.00160 -0.00449
F4 -0.00142 0.00130 0.00102
F5 0.00031 0.00027 0.00215
F6 -0.00030 -0.00033 0.00008
F7 0.09771 -0.00608 -0.06070
F8 0.00155 -0.00087 0.00132
F9 -0.00039 0.00042 0.00020
F10 -0.00050 0.00059 0.00081
F11 -0.00286 -0.00670 0.00680
F12 0.00022 -0.00063 0.00126
F13 -0.00041 0.00048 0.00142
F14 0.00122 -0.00052 0.00082
F15 -0.00503 0.01256 -0.00452
F16 -0.00052 0.00035 -0.00273
F17 0.00150 -0.00060 0.00248
F18 -0.00012 0.00036 0.00111
F19 -0.00040 -0.00016 0.00058
F20 0.00053 0.00018 0.00097
F21 -0.00321 -0.01165 -0.00338
F22 0.00119 -0.00101 0.00154
F23 -0.00034 0.00030 0.00151
F24 -0.00046 -0.00044 0.00157
F25 0.00395 0.00134 0.00191
F26 0.00001 0.00076 0.00035
F27 -0.00041 0.00053 0.00074
F28 0.00066 -0.00079 0.00126
Ni1 0.00218 0.00167 -0.00160
Ni2 -0.00027 0.00013 -0.00309
Ni3 0.00019 0.00005 -0.00200
Ni4 -0.00121 0.00052 -0.00132
Ni5 0.00042 0.00131 -0.00048
Ni6 0.00318 0.00064 0.00340
Ni7 0.00124 0.00093 -0.00177
Ni8 -0.00045 -0.00007 -0.00212
Fe1 0.00024 0.00092 -0.00227
Fe2 -0.00005 -0.00003 -0.00180
Fe3 -0.00246 0.00027 -0.00259
Fe4 -0.03456 0.02015 0.03027
Fe5 -0.00501 -0.00532 0.00430
Fe6 0.00058 -0.00009 -0.00196
Fe7 -0.00115 -0.00201 -0.00268
Fe8 -0.00020 0.00011 -0.00171
Fe9 -0.01962 -0.01202 0.01614
Fe10 0.00010 -0.00016 -0.00187
O1 0.00053 -0.00032 0.00297
O2 -0.00123 -0.00320 0.00075
O3 -0.00130 -0.00045 0.00353
O4 -0.00554 0.00749 0.01624

F7 moved by -0.00650 0.01352 -0.00001
F1 -0.01298 -0.00388 -0.00415
F2 -0.00273 0.00108 0.00267
F3 0.00255 -0.00275 0.00208
F4 -0.00150 0.00136 0.00121
F5 0.00025 0.00032 0.00234
F6 -0.00007 -0.00048 0.00019
F7 0.05003 -0.09715 -0.07198
F8 0.00162 -0.00090 0.00149
F9 -0.00046 0.00046 0.00038
F10 -0.00081 0.00025 0.00095
F11 0.00022 -0.00512 0.00155
F12 -0.00016 -0.00104 0.00151
F13 -0.00034 0.00044 0.00161
F14 0.00128 -0.00055 0.00100
F15 -0.01425 0.02584 -0.00975
F16 -0.00066 -0.00050 -0.00246
F17 0.00043 0.00097 -0.00109
F18 -0.00017 0.00042 0.00129
F19 -0.00046 -0.00013 0.00078
F20 0.00044 0.00023 0.00117
F21 0.00910 0.00717 -0.00477
F22 0.00125 -0.00105 0.00170
F23 -0.00040 0.00034 0.00167
F24 -0.00027 0.00002 0.00174
F25 0.00465 0.00573 0.00711
F26 0.00040 0.00111 0.00032
F27 -0.00034 0.00048 0.00092
F28 0.00072 -0.00082 0.00143
Ni1 0.00079 0.00279 -0.00168
Ni2 0.00108 0.00149 -0.00318
Ni3 0.00027 0.00011 -0.00235
Ni4 -0.00124 0.00051 -0.00163
Ni5 -0.00094 0.00208 -0.00230
Ni6 0.00136 -0.00180 0.00455
Ni7 0.00039 -0.00074 -0.00219
Ni8 -0.00043 -0.00008 -0.00246
Fe1 0.00021 0.00100 -0.00266
Fe2 -0.00010 0.00000 -0.00217
Fe3 -0.00109 -0.00056 -0.00128
Fe4 -0.03060 0.02348 0.03048
Fe5 0.00343 0.04199 0.03032
Fe6 0.00063 -0.00012 -0.00232
Fe7 -0.00139 -0.00198 -0.00046
Fe8 -0.00024 0.00014 -0.00208
Fe9 0.00181 0.00581 0.00214
Fe10 0.00007 -0.00030 -0.00222
O1 0.00012 -0.00035 0.00290
O2 0.00019 0.00048 0.00049
O3 -0.00091 -0.00077 0.00390
O4 -0.01071 -0.00500 0.01330

F7 moved by 0.00650 -0.01352 0.00001
F1 0.01137 0.00465 0.00552
F2 0.00251 -0.00126 -0.00300
F3 -0.00153 0.00064 -0.00147
F4 -0.00045 0.00073 -0.00120
F5 0.00110 -0.00026 -0.00008
F6 -0.00085 0.00036 -0.00194
F7 -0.04963 0.09865 0.07177
F8 0.00077 -0.00037 -0.00082
F9 0.00043 -0.00009 -0.00203
F10 -0.00005 0.00038 -0.00117
F11 0.00020 0.00486 -0.00121
F12 0.00005 -0.00048 0.00004
F13 -0.00122 0.00097 -0.00077
F14 0.00044 -0.00008 -0.00140
F15 0.00975 -0.02565 0.00978
F16 0.00109 -0.00019 0.00234
F17 0.00127 -0.00108 0.00455
F18 0.00077 -0.00016 -0.00103
F19 0.00031 -0.00061 -0.00161
F20 -0.00032 0.00043 -0.00099
F21 -0.00767 -0.00723 0.00588
F22 0.00041 -0.00052 -0.00063
F23 0.00040 -0.00017 -0.00066
F24 0.00032 -0.00098 -0.00117
F25 -0.00502 -0.00734 -0.00645
F26 0.00051 0.00054 -0.00153
F27 -0.00121 0.00106 -0.00147
F28 -0.00010 -0.00029 -0.00096
Ni1 -0.00177 0.00030 0.00029
Ni2 0.00284 -0.00144 -0.00182
Ni3 -0.00014 0.00027 0.00220
Ni4 -0.00100 0.00047 0.00271
Ni5 0.00094 -0.00229 0.00272
Ni6 -0.00048 0.00171 -0.00485
Ni7 0.00131 0.00037 -0.00208
Ni8 -0.00073 0.00015 0.00202
Fe1 0.00005 0.00070 0.00180
Fe2 0.00050 -0.00033 0.00271
Fe3 0.00139 0.00072 0.00057
Fe4 0.03254 -0.02297 -0.03452
Fe5 -0.00018 -0.04204 -0.02885
Fe6 -0.00008 0.00028 0.00244
Fe7 -0.00169 0.00138 -0.00222
Fe8 0.00033 -0.00025 0.00281
Fe9 0.00424 -0.00453 -0.00882
Fe10 -0.00078 0.00041 0.00260
O1 -0.00019 -0.00076 -0.00023
O2 -0.00428 -0.00396 0.00095
O3 -0.00125 0.00054 0.00039
O4 0.00482 0.00478 -0.00911

F7 moved by -0.00112 -0.00085 0.01493
F1 -0.01166 0.00086 -0.01044
F2 -0.00271 0.00166 0.00049
F3 0.00381 -0.00010 0.00521
F4 -0.00210 0.00169 0.00258
F5 -0.00025 0.00064 0.00373
F6 0.00028 -0.00051 0.00153
F7 0.06821 -0.04299 -0.10830
F8 0.00210 -0.00122 0.00281
F9 -0.00096 0.00078 0.00176
F10 -0.00106 0.00076 0.00229
F11 -0.00625 -0.00864 0.00801
F12 0.00018 -0.00118 0.00227
F13 0.00015 0.00014 0.00298
F14 0.00177 -0.00089 0.00237
F15 -0.00674 0.00837 -0.01085
F16 0.00309 -0.00207 0.00229
F17 0.00109 -0.00120 0.00283
F18 -0.00073 0.00074 0.00263
F19 -0.00092 0.00016 0.00215
F20 0.00087 -0.00023 0.00248
F21 0.00345 -0.00529 -0.00942
F22 0.00174 -0.00134 0.00302
F23 -0.00085 0.00063 0.00303
F24 -0.00073 -0.00003 0.00294
F25 0.00453 0.00808 0.00670
F26 0.00039 0.00099 0.00162
F27 0.00015 0.00016 0.00230
F28 0.00123 -0.00111 0.00281
Ni1 0.00099 0.00362 -0.00332
Ni2 0.00112 0.00115 -0.00616
Ni3 0.00049 -0.00009 -0.00504
Ni4 -0.00138 0.00070 -0.00417
Ni5 -0.00143 0.00038 -0.00407
Ni6 0.00018 0.00074 0.01087
Ni7 0.00123 -0.00105 -0.00386
Ni8 -0.00024 -0.00023 -0.00503
Fe1 0.00019 0.00104 -0.00523
Fe2 -0.00044 0.00018 -0.00498
Fe3 -0.00155 0.00185 -0.00544
Fe4 -0.02569 0.01768 0.03514
Fe5 0.00282 0.02556 0.03385
Fe6 0.00104 -0.00036 -0.00505
Fe7 -0.00315 -0.00169 -0.00282
Fe8 -0.00057 0.00036 -0.00488
Fe9 -0.01304 -0.01087 0.02616
Fe10 0.00042 -0.00044 -0.00503
O1 0.00041 -0.00022 0.00441
O2 -0.00404 -0.00124 -0.00235
O3 -0.00127 -0.00072 0.00542
O4 -0.01414 0.00477 0.01974

F7 moved by 0.00112 0.00085 -0.01493
F1 0.00998 -0.00011 0.01183
F2 0.00247 -0.00182 -0.00079
F3 -0.00272 -0.00192 -0.00448
F4 0.00013 0.00044 -0.00257
F5 0.00161 -0.00057 -0.00147
F6 -0.00122 0.00039 -0.00326
F7 -0.06574 0.04747 0.10842
F8 0.00030 -0.00006 -0.00215
F9 0.00092 -0.00041 -0.00342
F10 0.00018 -0.00012 -0.00253
F11 0.00694 0.00859 -0.00797
F12 -0.00028 -0.00035 -0.00073
F13 -0.00169 0.00126 -0.00215
F14 -0.00007 0.00029 -0.00277
F15 0.00236 -0.00819 0.01108
F16 -0.00273 0.00145 -0.00241
F17 0.00063 0.00105 0.00066
F18 0.00135 -0.00043 -0.00238
F19 0.00079 -0.00091 -0.00292
F20 -0.00074 0.00088 -0.00230
F21 -0.00217 0.00510 0.01053
F22 -0.00006 -0.00022 -0.00197
F23 0.00084 -0.00046 -0.00208
F24 0.00077 -0.00093 -0.00238
F25 -0.00485 -0.00990 -0.00606
F26 0.00050 0.00067 -0.00282
F27 -0.00168 0.00134 -0.00286
F28 -0.00063 0.00000 -0.00234
Ni1 -0.00194 -0.00047 0.00190
Ni2 0.00278 -0.00107 0.00113
Ni3 -0.00035 0.00047 0.00488
Ni4 -0.00087 0.00028 0.00524
Ni5 0.00145 -0.00057 0.00450
Ni6 0.00054 -0.00091 -0.01138
Ni7 0.00050 0.00064 -0.00040
Ni8 -0.00094 0.00031 0.00461
Fe1 0.00006 0.00068 0.00439
Fe2 0.00084 -0.00051 0.00552
Fe3 0.00188 -0.00174 0.00475
Fe4 0.02737 -0.01753 -0.03803
Fe5 0.00012 -0.02760 -0.03454
Fe6 -0.00049 0.00052 0.00517
Fe7 0.00003 0.00104 0.00018
Fe8 0.00066 -0.00047 0.00562
Fe9 0.01779 0.01132 -0.03228
Fe10 -0.00112 0.00054 0.00541
O1 -0.00045 -0.00093 -0.00178
O2 -0.00009 -0.00231 0.00362
O3 -0.00089 0.00043 -0.00113
O4 0.00795 -0.00463 -0.01509

F8 moved by 0.01500 -0.00005 -0.00004
F1 -0.00056 0.00021 0.00147
F2 -0.00044 0.00010 0.00069
F3 0.00068 -0.00080 0.00084
F4 0.02615 -0.00012 -0.00807
F5 0.00086 0.00037 0.00195
F6 -0.00017 -0.00022 -0.00004
F7 0.00130 0.00225 0.00072
F8 -0.10990 -0.00164 -0.05620
F9 -0.00389 0.00328 0.00383
F10 -0.00073 0.00049 0.00070
F11 0.00055 -0.00030 0.00098
F12 0.00070 -0.00135 -0.00214
F13 0.00316 -0.00774 0.00951
F14 0.00094 -0.00055 0.00047
F15 -0.00189 -0.00008 0.00093
F16 -0.00006 -0.00015 0.00078
F17 0.00050 -0.00021 0.00230
F18 0.00221 -0.01166 -0.00373
F19 -0.00063 -0.00060 0.00087
F20 0.00034 0.00012 0.00095
F21 0.00033 0.00017 0.00140
F22 0.00349 0.00927 -0.00361
F23 0.00306 0.00255 -0.00614
F24 -0.00026 -0.00028 0.00112
F25 0.00016 -0.00099 0.00120
F26 0.00151 -0.00056 0.00130
F27 -0.00023 0.00282 -0.00020
F28 0.00060 -0.00056 0.00087
Ni1 -0.00183 0.00150 -0.00144
Ni2 0.00367 -0.00012 -0.00327
Ni3 0.00038 0.00006 -0.00167
Ni4 0.03637 -0.01558 0.02840
Ni5 -0.00013 -0.00001 -0.00140
Ni6 0.00050 -0.00019 -0.00176
Ni7 0.00075 -0.00091 -0.00313
Ni8 0.01209 0.00301 0.00331
Fe1 -0.00302 0.00136 0.00468
Fe2 -0.00295 -0.00027 -0.00184
Fe3 -0.00010 0.00022 -0.00208
Fe4 0.00000 0.00071 -0.00244
Fe5 0.00141 -0.00190 -0.00219
Fe6 0.02888 0.01610 0.02422
Fe7 -0.00156 0.00059 -0.00184
Fe8 0.00010 0.00193 0.00044
Fe9 0.00296 0.00048 -0.00492
Fe10 -0.00010 -0.00020 -0.00161
O1 -0.00369 -0.00319 0.00279
O2 -0.00156 -0.00168 0.00207
O3 0.00323 0.00435 0.00779
O4 -0.00313 -0.00009 0.00312

F8 moved by -0.01500 0.00005 0.00004
F1 -0.00112 0.00056 -0.00018
F2 0.00018 -0.00027 -0.00100
F3 0.00034 -0.00128 -0.00021
F4 -0.02819 0.00220 0.00800
F5 0.00050 -0.00030 0.00031
F6 -0.00076 0.00009 -0.00170
F7 0.00200 0.00166 -0.00107
F8 0.11243 -0.00318 0.05769
F9 0.00383 -0.00291 -0.00548
F10 -0.00014 0.00014 -0.00093
F11 -0.00009 0.00008 -0.00072
F12 -0.00081 -0.00019 0.00367
F13 -0.00475 0.00899 -0.00851
F14 0.00077 -0.00004 -0.00087
F15 -0.00252 0.00029 -0.00080
F16 0.00050 -0.00052 -0.00087
F17 0.00123 0.00010 0.00116
F18 -0.00165 0.01199 0.00405
F19 0.00050 -0.00015 -0.00165
F20 -0.00022 0.00053 -0.00077
F21 0.00102 -0.00032 -0.00032
F22 -0.00176 -0.01079 0.00472
F23 -0.00301 -0.00244 0.00715
F24 0.00030 -0.00068 -0.00056
F25 -0.00042 -0.00061 -0.00044
F26 -0.00062 0.00225 -0.00255
F27 -0.00130 -0.00123 -0.00032
F28 0.00000 -0.00055 -0.00040
Ni1 0.00087 0.00162 0.00004
Ni2 0.00023 0.00017 -0.00177
Ni3 -0.00024 0.00032 0.00151
Ni4 -0.04101 0.01837 -0.02992
Ni5 0.00014 -0.00017 0.00183
Ni6 0.00027 0.00001 0.00144
Ni7 0.00097 0.00053 -0.00114
Ni8 -0.01316 -0.00272 -0.00396
Fe1 0.00328 0.00047 -0.00551
Fe2 0.00333 -0.00006 0.00237
Fe3 0.00041 -0.00009 0.00139
Fe4 -0.00049 0.00100 0.00096
Fe5 0.00154 -0.00160 0.00111
Fe6 -0.02611 -0.01441 -0.02230
Fe7 -0.00154 -0.00121 -0.00081
Fe8 -0.00003 -0.00203 0.00029
Fe9 0.00297 0.00060 -0.00160
Fe10 -0.00060 0.00030 0.00199
O1 0.00367 0.00203 -0.00007
O2 -0.00261 -0.00189 -0.00070
O3 -0.00538 -0.00467 -0.00359
O4 -0.00272 0.00003 0.00105

F8 moved by -0.00650 0.01352 -0.00001
F1 -0.00113 0.00057 -0.00021
F2 0.00019 -0.00028 -0.00101
F3 0.00049 -0.00144 -0.00030
F4 -0.01297 -0.00171 0.00487
F5 0.00091 -0.00047 -0.00007
F6 -0.00075 0.00012 -0.00171
F7 0.00201 0.00166 -0.00108
F8 0.05149 -0.10206 0.06437
F9 -0.00030 0.00322 0.00478
F10 -0.00015 0.00014 -0.00095
F11 -0.00009 0.00008 -0.00074
F12 -0.00090 -0.00055 0.00367
F13 -0.01066 0.00083 -0.00898
F14 0.00050 -0.00031 -0.00093
F15 -0.00252 0.00029 -0.00081
F16 0.00051 -0.00052 -0.00089
F17 0.00105 0.00018 0.00123
F18 -0.01101 0.02241 0.00707
F19 0.00015 -0.00004 -0.00121
F20 -0.00025 0.00051 -0.00078
F21 0.00103 -0.00034 -0.00034
F22 0.00907 0.00592 0.00419
F23 0.00425 -0.00320 -0.00312
F24 0.00032 -0.00069 -0.00057
F25 -0.00043 -0.00061 -0.00045
F26 -0.00128 0.00092 -0.00246
F27 0.00123 0.00335 -0.00082
F28 0.00013 -0.00015 -0.00049
Ni1 0.00022 0.00226 -0.00042
Ni2 0.00100 0.00156 -0.00180
Ni3 -0.00011 0.00025 0.00164
Ni4 -0.03471 0.02723 -0.03021
Ni5 0.00014 -0.00017 0.00187
Ni6 0.00026 0.00001 0.00147
Ni7 0.00017 -0.00059 -0.00110
Ni8 -0.00315 0.03983 -0.02518
Fe1 0.00160 -0.00084 -0.00597
Fe2 0.00147 -0.00319 0.00241
Fe3 0.00042 -0.00009 0.00142
Fe4 -0.00049 0.00101 0.00100
Fe5 0.00154 -0.00159 0.00124
Fe6 0.00186 0.00699 -0.00570
Fe7 -0.00078 -0.00172 -0.00028
Fe8 0.00196 0.00083 0.00027
Fe9 0.00296 0.00060 -0.00162
Fe10 -0.00072 0.00036 0.00190
O1 0.00234 0.00561 -0.00475
O2 -0.00222 -0.00131 -0.00071
O3 -0.00161 -0.00449 0.00123
O4 -0.00299 -0.00038 0.00105

F8 moved by 0.00650 -0.01352 0.00001
F1 -0.00056 0.00020 0.00150
F2 -0.00045 0.00011 0.00071
F3 0.00053 -0.00064 0.00093
F4 0.01093 0.00380 -0.00476
F5 0.00046 0.00054 0.00234
F6 -0.00019 -0.00024 -0.00002
F7 0.00130 0.00225 0.00074
F8 -0.04587 0.10328 -0.06361
F9 0.00032 -0.00287 -0.00642
F10 -0.00073 0.00049 0.00071
F11 0.00056 -0.00030 0.00100
F12 0.00081 -0.00095 -0.00214
F13 0.00928 0.00066 0.01003
F14 0.00121 -0.00030 0.00053
F15 -0.00190 -0.00007 0.00095
F16 -0.00006 -0.00015 0.00081
F17 0.00067 -0.00029 0.00222
F18 0.01166 -0.02214 -0.00688
F19 -0.00028 -0.00070 0.00041
F20 0.00037 0.00014 0.00096
F21 0.00033 0.00019 0.00141
F22 -0.00747 -0.00757 -0.00312
F23 -0.00425 0.00345 0.00403
F24 -0.00028 -0.00027 0.00114
F25 0.00017 -0.00099 0.00122
F26 0.00217 0.00070 0.00121
F27 -0.00283 -0.00190 0.00034
F28 0.00049 -0.00096 0.00096
Ni1 -0.00120 0.00087 -0.00099
Ni2 0.00291 -0.00149 -0.00324
Ni3 0.00024 0.00013 -0.00180
Ni4 0.02979 -0.02479 0.02873
Ni5 -0.00013 -0.00001 -0.00144
Ni6 0.00050 -0.00019 -0.00180
Ni7 0.00155 0.00019 -0.00317
Ni8 0.00167 -0.04342 0.02723
Fe1 -0.00146 0.00248 0.00515
Fe2 -0.00109 0.00285 -0.00187
Fe3 -0.00010 0.00021 -0.00212
Fe4 0.00000 0.00070 -0.00247
Fe5 0.00142 -0.00191 -0.00232
Fe6 -0.00155 -0.00705 0.00559
Fe7 -0.00231 0.00108 -0.00235
Fe8 -0.00189 -0.00092 0.00047
Fe9 0.00297 0.00048 -0.00490
Fe10 0.00002 -0.00025 -0.00152
O1 -0.00235 -0.00672 0.00732
O2 -0.00196 -0.00225 0.00207
O3 -0.00051 0.00421 0.00312
O4 -0.00287 0.00032 0.00313

F8 moved by -0.00112 -0.00085 0.01493
F1 -0.00006 -0.00011 0.00288
F2 -0.00097 0.00043 0.00213
F3 0.00065 -0.00107 0.00172
F4 0.00568 0.00096 -0.01030
F5 -0.00008 0.00099 0.00350
F6 0.00033 -0.00055 0.00134
F7 0.00070 0.00276 0.00224
F8 -0.04680 0.04944 -0.10551
F9 -0.00103 0.00573 0.00495
F10 -0.00122 0.00080 0.00214
F11 0.00110 -0.00062 0.00244
F12 -0.00220 0.00056 0.00348
F13 0.00873 -0.00422 0.00836
F14 0.00167 -0.00085 0.00208
F15 -0.00136 -0.00041 0.00239
F16 -0.00056 0.00018 0.00218
F17 0.00094 -0.00014 0.00304
F18 0.00456 -0.00579 -0.01055
F19 -0.00119 -0.00017 0.00168
F20 0.00092 -0.00022 0.00239
F21 -0.00027 0.00062 0.00290
F22 -0.00351 0.00017 -0.00803
F23 -0.00723 -0.00260 0.00940
F24 -0.00080 0.00007 0.00259
F25 0.00064 -0.00130 0.00263
F26 0.00257 -0.00035 -0.00061
F27 -0.00124 -0.00020 -0.00409
F28 0.00142 -0.00125 0.00270
Ni1 -0.00047 0.00232 -0.00282
Ni2 0.00179 -0.00012 -0.00662
Ni3 0.00031 0.00003 -0.00443
Ni4 0.01934 -0.01366 0.03593
Ni5 -0.00034 0.00011 -0.00419
Ni6 0.00070 -0.00036 -0.00451
Ni7 0.00186 -0.00055 -0.00359
Ni8 -0.00278 -0.02985 0.03869
Fe1 0.00118 -0.00037 0.01097
Fe2 -0.00018 0.00054 -0.00377
Fe3 -0.00052 0.00047 -0.00503
Fe4 0.00041 0.00045 -0.00534
Fe5 0.00136 -0.00211 -0.00515
Fe6 0.01559 0.00701 0.02581
Fe7 -0.00269 -0.00009 -0.00357
Fe8 0.00119 -0.00115 -0.00353
Fe9 0.00294 0.00036 -0.00770
Fe10 0.00027 -0.00037 -0.00451
O1 -0.00071 -0.00803 0.00762
O2 -0.00219 -0.00176 0.00418
O3 0.00452 0.00402 0.00659
O4 -0.00294 0.00028 0.00488

F8 moved by 0.00112 0.00085 -0.01493
F1 -0.00163 0.00088 -0.00158
F2 0.00071 -0.00060 -0.00245
F3 0.00037 -0.00100 -0.00108
F4 -0.00761 0.00117 0.01040
F5 0.00145 -0.00091 -0.00123
F6 -0.00127 0.00042 -0.00308
F7 0.00262 0.00116 -0.00258
F8 0.05032 -0.04990 0.10605
F9 0.00099 -0.00523 -0.00650
F10 0.00034 -0.00017 -0.00237
F11 -0.00064 0.00040 -0.00218
F12 0.00218 -0.00213 -0.00202
F13 -0.01000 0.00547 -0.00729
F14 0.00003 0.00025 -0.00248
F15 -0.00306 0.00063 -0.00226
F16 0.00100 -0.00085 -0.00227
F17 0.00078 0.00002 0.00042
F18 -0.00395 0.00611 0.01088
F19 0.00104 -0.00058 -0.00248
F20 -0.00079 0.00088 -0.00221
F21 0.00163 -0.00076 -0.00183
F22 0.00522 -0.00174 0.00911
F23 0.00702 0.00265 -0.00820
F24 0.00085 -0.00104 -0.00202
F25 -0.00090 -0.00030 -0.00187
F26 -0.00171 0.00201 -0.00057
F27 -0.00033 0.00168 0.00344
F28 -0.00080 0.00014 -0.00222
Ni1 -0.00051 0.00079 0.00141
Ni2 0.00213 0.00018 0.00160
Ni3 -0.00018 0.00035 0.00427
Ni4 -0.02337 0.01577 -0.03597
Ni5 0.00035 -0.00030 0.00461
Ni6 0.00007 0.00018 0.00418
Ni7 -0.00016 0.00016 -0.00069
Ni8 0.00162 0.02782 -0.03818
Fe1 -0.00092 0.00207 -0.01197
Fe2 0.00058 -0.00087 0.00430
Fe3 0.00083 -0.00034 0.00433
Fe4 -0.00090 0.00126 0.00386
Fe5 0.00160 -0.00138 0.00406
Fe6 -0.01444 -0.00661 -0.02563
Fe7 -0.00039 -0.00053 0.00093
Fe8 -0.00107 0.00102 0.00428
Fe9 0.00299 0.00073 0.00117
Fe10 -0.00097 0.00047 0.00489
O1 0.00064 0.00706 -0.00509
O2 -0.00198 -0.00181 -0.00282
O3 -0.00681 -0.00433 -0.00235
O4 -0.00293 -0.00035 -0.00070

F9 moved by 0.01500 -0.00005 -0.00004
F1 -0.00115 0.00057 -0.00022
F2 0.00019 -0.00026 -0.00104
F3 0.00043 -0.00100 -0.00024
F4 0.00115 -0.00099 -0.00264
F5 0.00295 0.00075 0.00130
F6 -0.00104 -0.00011 -0.00203
F7 0.00203 0.00165 -0.00111
F8 -0.00268 -0.00286 -0.00110
F9 -0.11212 0.00647 0.07095
F10 0.00006 0.00034 -0.00084
F11 -0.00008 0.00008 -0.00076
F12 -0.00019 -0.00077 0.00029
F13 0.00300 -0.01242 0.00582
F14 -0.00276 0.00352 -0.00540
F15 -0.00253 0.00031 -0.00083
F16 0.00050 -0.00054 -0.00092
F17 0.00084 -0.00005 0.00117
F18 0.00057 -0.00051 0.00260
F19 0.00246 -0.00795 -0.00648
F20 0.00021 0.00068 -0.00069
F21 0.00104 -0.00034 -0.00037
F22 0.00420 0.00614 -0.00572
F23 0.00181 0.00976 0.00435
F24 0.00007 -0.00078 -0.00041
F25 -0.00043 -0.00061 -0.00048
F26 0.00044 0.00093 -0.00126
F27 0.02695 0.00019 0.00939
F28 0.00269 0.00095 0.00548
Ni1 -0.00039 0.00155 0.00033
Ni2 0.00186 -0.00004 -0.00157
Ni3 -0.00303 -0.00052 0.00184
Ni4 -0.00166 -0.00084 0.00089
Ni5 0.00028 -0.00022 0.00184
Ni6 0.00026 0.00002 0.00152
Ni7 0.00093 -0.00011 -0.00103
Ni8 -0.00311 -0.00017 -0.00488
Fe1 0.00223 0.00095 0.00120
Fe2 0.00383 0.00361 -0.00631
Fe3 0.00039 -0.00013 0.00153
Fe4 -0.00051 0.00101 0.00104
Fe5 0.00152 -0.00166 0.00122
Fe6 0.04061 -0.02338 -0.04060
Fe7 -0.00145 -0.00039 -0.00044
Fe8 0.03270 0.01686 -0.02557
Fe9 0.00301 0.00065 -0.00153
Fe10 -0.00001 0.00199 0.00018
O1 -0.00019 -0.00043 0.00049
O2 -0.00209 -0.00186 -0.00047
O3 -0.00084 0.00009 0.00062
O4 -0.00290 -0.00012 0.00091

F9 moved by -0.01500 0.00005 0.00004
F1 -0.00054 0.00020 0.00151
F2 -0.00045 0.00010 0.00074
F3 0.00060 -0.00108 0.00088
F4 -0.00303 0.00309 0.00260
F5 -0.00161 -0.00078 0.00101
F6 0.00010 -0.00001 0.00030
F7 0.00128 0.00227 0.00077
F8 0.00510 0.00164 0.00183
F9 0.11301 -0.00230 -0.07183
F10 -0.00094 0.00030 0.00060
F11 0.00055 -0.00030 0.00102
F12 0.00009 -0.00074 0.00125
F13 -0.00456 0.01378 -0.00493
F14 0.00449 -0.00413 0.00501
F15 -0.00189 -0.00009 0.00097
F16 -0.00005 -0.00014 0.00083
F17 0.00089 -0.00007 0.00230
F18 0.00006 0.00079 -0.00235
F19 -0.00256 0.00738 0.00583
F20 -0.00009 -0.00003 0.00087
F21 0.00033 0.00019 0.00143
F22 -0.00253 -0.00763 0.00667
F23 -0.00189 -0.00967 -0.00333
F24 -0.00003 -0.00018 0.00098
F25 0.00017 -0.00099 0.00124
F26 0.00046 0.00072 0.00005
F27 -0.02845 0.00142 -0.01008
F28 -0.00209 -0.00201 -0.00498
Ni1 -0.00058 0.00157 -0.00173
Ni2 0.00205 0.00010 -0.00345
Ni3 0.00317 0.00090 -0.00200
Ni4 -0.00063 0.00182 0.00017
Ni5 -0.00027 0.00004 -0.00141
Ni6 0.00051 -0.00020 -0.00185
Ni7 0.00079 -0.00028 -0.00323
Ni8 0.00193 0.00010 0.00447
Fe1 -0.00197 0.00079 -0.00206
Fe2 -0.00349 -0.00435 0.00661
Fe3 -0.00007 0.00026 -0.00222
Fe4 0.00002 0.00069 -0.00252
Fe5 0.00144 -0.00184 -0.00231
Fe6 -0.03808 0.02170 0.03791
Fe7 -0.00165 -0.00023 -0.00220
Fe8 -0.03552 -0.01864 0.02851
Fe9 0.00292 0.00044 -0.00499
Fe10 -0.00067 -0.00188 0.00019
O1 0.00013 -0.00069 0.00218
O2 -0.00210 -0.00173 0.00183
O3 -0.00133 -0.00034 0.00366
O4 -0.00297 0.00004 0.00328

F9 moved by -0.00650 0.01352 -0.00001
F1 -0.00054 0.00020 0.00150
F2 -0.00043 0.00012 0.00073
F3 0.00059 -0.00108 0.00087
F4 -0.00359 0.00223 0.00283
F5 0.00058 0.00227 0.00098
F6 -0.00023 0.00028 -0.00013
F7 0.00128 0.00227 0.00076
F8 0.00565 0.00472 0.00632
F9 0.05058 -0.09823 -0.07129
F10 -0.00068 0.00077 0.00066
F11 0.00056 -0.00031 0.00101
F12 0.00000 -0.00069 0.00131
F13 -0.01349 0.02552 -0.00966
F14 0.00105 0.00233 -0.00529
F15 -0.00189 -0.00009 0.00096
F16 -0.00007 -0.00016 0.00081
F17 0.00089 -0.00007 0.00230
F18 -0.00026 0.00015 -0.00229
F19 -0.00814 -0.00101 0.00609
F20 0.00030 -0.00021 0.00132
F21 0.00032 0.00019 0.00143
F22 0.00015 -0.00551 0.00208
F23 0.00784 0.00568 -0.00341
F24 -0.00027 -0.00054 0.00101
F25 0.00015 -0.00098 0.00124
F26 0.00058 0.00064 -0.00003
F27 -0.01376 -0.00159 -0.00568
F28 0.00546 -0.00213 0.00538
Ni1 -0.00054 0.00164 -0.00174
Ni2 0.00200 0.00011 -0.00358
Ni3 0.00086 -0.00295 -0.00209
Ni4 -0.00178 0.00253 -0.00115
Ni5 -0.00015 -0.00004 -0.00153
Ni6 0.00051 -0.00019 -0.00184
Ni7 0.00087 -0.00030 -0.00308
Ni8 0.00045 -0.00230 0.00433
Fe1 -0.00070 -0.00006 -0.00074
Fe2 0.00228 0.03921 0.02747
Fe3 -0.00021 0.00035 -0.00208
Fe4 0.00001 0.00069 -0.00251
Fe5 0.00144 -0.00184 -0.00229
Fe6 -0.03532 0.02490 0.03770
Fe7 -0.00169 -0.00026 -0.00220
Fe8 0.00141 0.00477 0.00749
Fe9 0.00292 0.00045 -0.00497
Fe10 0.00133 0.00116 0.00014
O1 -0.00004 -0.00094 0.00222
O2 -0.00210 -0.00172 0.00184
O3 -0.00119 0.00002 0.00360
O4 -0.00295 0.00004 0.00325

F9 moved by 0.00650 -0.01352 0.00001
F1 -0.00115 0.00057 -0.00020
F2 0.00017 -0.00029 -0.00103
F3 0.00044 -0.00100 -0.00024
F4 0.00167 -0.00016 -0.00284
F5 0.00086 -0.00217 0.00133
F6 -0.00071 -0.00040 -0.00160
F7 0.00204 0.00165 -0.00110
F8 -0.00333 -0.00600 -0.00576
F9 -0.05370 0.09615 0.07043
F10 -0.00020 -0.00013 -0.00090
F11 -0.00010 0.00009 -0.00074
F12 -0.00010 -0.00083 0.00023
F13 0.01188 -0.02418 0.01033
F14 0.00060 -0.00293 0.00491
F15 -0.00254 0.00031 -0.00082
F16 0.00051 -0.00051 -0.00090
F17 0.00084 -0.00005 0.00117
F18 0.00087 0.00012 0.00253
F19 0.00786 0.00017 -0.00671
F20 -0.00018 0.00087 -0.00113
F21 0.00104 -0.00033 -0.00037
F22 0.00148 0.00390 -0.00096
F23 -0.00781 -0.00543 0.00443
F24 0.00031 -0.00042 -0.00045
F25 -0.00041 -0.00062 -0.00048
F26 0.00032 0.00102 -0.00118
F27 0.01227 0.00314 0.00518
F28 -0.00483 0.00101 -0.00489
Ni1 -0.00044 0.00149 0.00034
Ni2 0.00191 -0.00006 -0.00144
Ni3 -0.00071 0.00332 0.00193
Ni4 -0.00048 -0.00157 0.00222
Ni5 0.00015 -0.00015 0.00196
Ni6 0.00026 0.00001 0.00151
Ni7 0.00085 -0.00009 -0.00118
Ni8 -0.00150 0.00245 -0.00473
Fe1 0.00094 0.00181 -0.00013
Fe2 -0.00156 -0.03627 -0.02484
Fe3 0.00053 -0.00022 0.00139
Fe4 -0.00050 0.00101 0.00103
Fe5 0.00151 -0.00165 0.00121
Fe6 0.03835 -0.02573 -0.04035
Fe7 -0.00142 -0.00036 -0.00045
Fe8 -0.00097 -0.00465 -0.00699
Fe9 0.00300 0.00063 -0.00155
Fe10 -0.00202 -0.00107 0.00023
O1 -0.00001 -0.00019 0.00044
O2 -0.00208 -0.00186 -0.00047
O3 -0.00097 -0.00030 0.00069
O4 -0.00292 -0.00012 0.00095

F9 moved by -0.00112 -0.00085 0.01493
F1 -0.00001 -0.00012 0.00304
F2 -0.00104 0.00046 0.00227
F3 0.00071 -0.00114 0.00190
F4 -0.00349 0.00305 0.00057
F5 0.00069 -0.00018 -0.00382
F6 0.00076 -0.00035 0.00153
F7 0.00063 0.00282 0.00243
F8 0.00596 0.00760 0.00661
F9 0.07815 -0.03769 -0.10760
F10 -0.00149 0.00090 0.00243
F11 0.00116 -0.00066 0.00260
F12 0.00013 -0.00088 0.00238
F13 -0.00536 0.00944 -0.00985
F14 0.00244 -0.00725 0.00780
F15 -0.00132 -0.00045 0.00254
F16 -0.00061 0.00022 0.00234
F17 0.00099 -0.00011 0.00326
F18 0.00259 -0.00141 0.00202
F19 -0.00620 0.00470 0.00474
F20 0.00082 -0.00063 0.00249
F21 -0.00032 0.00065 0.00304
F22 -0.00549 -0.00974 0.00749
F23 0.00301 -0.00368 -0.00910
F24 -0.00074 0.00009 0.00266
F25 0.00070 -0.00135 0.00277
F26 0.00070 0.00066 0.00113
F27 -0.01285 0.00145 -0.01138
F28 0.00605 0.00121 0.00608
Ni1 -0.00050 0.00154 -0.00342
Ni2 0.00189 0.00004 -0.00524
Ni3 0.00045 0.00049 -0.00407
Ni4 -0.00233 0.00096 -0.00331
Ni5 -0.00033 0.00012 -0.00446
Ni6 0.00072 -0.00037 -0.00480
Ni7 0.00080 -0.00013 -0.00492
Ni8 -0.00108 0.00066 0.01092
Fe1 -0.00077 0.00218 -0.00477
Fe2 -0.00070 0.01891 0.02800
Fe3 -0.00050 0.00045 -0.00535
Fe4 0.00046 0.00042 -0.00564
Fe5 0.00137 -0.00200 -0.00542
Fe6 -0.03406 0.02157 0.04519
Fe7 -0.00195 -0.00009 -0.00409
Fe8 -0.02481 -0.01088 0.03170
Fe9 0.00284 0.00026 -0.00801
Fe10 -0.00179 0.00048 -0.00363
O1 0.00001 -0.00070 0.00446
O2 -0.00217 -0.00166 0.00386
O3 -0.00114 -0.00014 0.00536
O4 -0.00296 0.00028 0.00531

F9 moved by 0.00112 0.00085 -0.01493
F1 -0.00167 0.00089 -0.00176
F2 0.00077 -0.00063 -0.00258
F3 0.00032 -0.00094 -0.00126
F4 0.00156 -0.00094 -0.00054
F5 0.00071 0.00022 0.00591
F6 -0.00167 0.00023 -0.00328
F7 0.00267 0.00110 -0.00278
F8 -0.00363 -0.00906 -0.00604
F9 -0.07936 0.03970 0.10714
F10 0.00062 -0.00027 -0.00264
F11 -0.00070 0.00044 -0.00233
F12 -0.00023 -0.00064 -0.00083
F13 0.00387 -0.00802 0.01079
F14 -0.00070 0.00646 -0.00800
F15 -0.00310 0.00066 -0.00242
F16 0.00104 -0.00089 -0.00245
F17 0.00073 -0.00001 0.00020
F18 -0.00206 0.00173 -0.00179
F19 0.00588 -0.00529 -0.00535
F20 -0.00071 0.00128 -0.00231
F21 0.00167 -0.00080 -0.00196
F22 0.00737 0.00832 -0.00661
F23 -0.00308 0.00387 0.01011
F24 0.00080 -0.00106 -0.00209
F25 -0.00098 -0.00025 -0.00199
F26 0.00021 0.00098 -0.00234
F27 0.01132 0.00001 0.01091
F28 -0.00535 -0.00226 -0.00553
Ni1 -0.00048 0.00158 0.00201
Ni2 0.00202 0.00002 0.00022
Ni3 -0.00030 -0.00009 0.00390
Ni4 0.00009 0.00002 0.00439
Ni5 0.00034 -0.00030 0.00489
Ni6 0.00005 0.00020 0.00447
Ni7 0.00092 -0.00025 0.00066
Ni8 -0.00013 -0.00058 -0.01152
Fe1 0.00103 -0.00049 0.00391
Fe2 0.00101 -0.01850 -0.02734
Fe3 0.00082 -0.00033 0.00466
Fe4 -0.00095 0.00129 0.00417
Fe5 0.00158 -0.00150 0.00434
Fe6 0.03740 -0.02327 -0.04697
Fe7 -0.00115 -0.00054 0.00144
Fe8 0.02334 0.01024 -0.03047
Fe9 0.00309 0.00083 0.00150
Fe10 0.00104 -0.00036 0.00406
O1 -0.00007 -0.00042 -0.00179
O2 -0.00199 -0.00191 -0.00249
O3 -0.00102 -0.00012 -0.00107
O4 -0.00289 -0.00035 -0.00114

F10 moved by 0.01500 -0.00005 -0.00004
F1 -0.00055 0.00065 -0.00001
F2 0.00166 0.00262 -0.00066
F3 0.00045 -0.00101 -0.00022
F4 -0.00061 0.00086 -0.00082
F5 0.00086 -0.00049 0.00360
F6 0.02566 -0.00054 0.00651
F7 0.00172 0.00157 -0.00082
F8 0.00089 -0.00046 -0.00047
F9 0.00048 0.00016 -0.00186
F10 -0.11408 -0.00437 0.06460
F11 0.00402 0.00145 0.00632
F12 -0.00014 -0.00070 0.00021
F13 -0.00098 0.00098 -0.00035
F14 0.00396 0.00655 -0.00728
F15 -0.00274 0.00004 -0.00117
F16 0.00481 -0.01006 -0.00999
F17 0.00083 -0.00005 0.00122
F18 0.00063 -0.00004 -0.00070
F19 0.00208 -0.00248 -0.00333
F20 0.00306 -0.01165 0.00501
F21 0.00120 -0.00010 -0.00013
F22 0.00056 -0.00059 -0.00027
F23 -0.00003 -0.00023 -0.00023
F24 0.00232 0.00993 0.00411
F25 -0.00494 0.00203 -0.00338
F26 0.00034 0.00089 -0.00121
F27 -0.00122 0.00084 -0.00104
F28 -0.00489 -0.00191 -0.00019
Ni1 -0.00048 0.00157 0.00021
Ni2 0.00198 0.00003 -0.00161
Ni3 0.03383 -0.01376 -0.02715
Ni4 -0.00107 0.00045 0.00204
Ni5 0.04084 0.01602 -0.02626
Ni6 -0.00324 -0.00044 0.00169
Ni7 0.00087 -0.00021 -0.00121
Ni8 -0.00067 0.00015 0.00139
Fe1 0.00010 0.00080 0.00117
Fe2 -0.00002 -0.00151 0.00042
Fe3 0.00548 0.00413 -0.00727
Fe4 -0.00019 0.00319 -0.00117
Fe5 0.00168 -0.00171 0.00102
Fe6 -0.00008 0.00024 0.00167
Fe7 -0.00141 -0.00039 -0.00038
Fe8 0.00228 -0.00008 0.00219
Fe9 0.00298 0.00058 -0.00158
Fe10 -0.00219 -0.00020 -0.00454
O1 0.00004 -0.00057 0.00022
O2 -0.00208 -0.00183 -0.00039
O3 -0.00102 -0.00020 0.00107
O4 -0.00293 -0.00012 0.00102

F10 moved by -0.01500 0.00005 0.00004
F1 -0.00115 0.00013 0.00131
F2 -0.00196 -0.00288 0.00040
F3 0.00058 -0.00107 0.00085
F4 -0.00135 0.00127 0.00084
F5 0.00052 0.00056 -0.00136
F6 -0.02657 0.00046 -0.00831
F7 0.00162 0.00235 0.00049
F8 0.00151 -0.00082 0.00112
F9 -0.00052 0.00021 0.00021
F10 0.11463 0.00882 -0.06506
F11 -0.00358 -0.00161 -0.00601
F12 0.00003 -0.00082 0.00134
F13 -0.00056 0.00041 0.00117
F14 -0.00230 -0.00707 0.00678
F15 -0.00169 0.00019 0.00131
F16 -0.00436 0.00960 0.01014
F17 0.00090 -0.00007 0.00225
F18 -0.00001 0.00035 0.00095
F19 -0.00223 0.00169 0.00249
F20 -0.00292 0.01222 -0.00476
F21 0.00018 -0.00004 0.00118
F22 0.00113 -0.00098 0.00131
F23 0.00002 0.00039 0.00119
F24 -0.00231 -0.01100 -0.00353
F25 0.00476 -0.00358 0.00408
F26 0.00056 0.00076 0.00000
F27 -0.00031 0.00067 0.00048
F28 0.00548 0.00087 0.00076
Ni1 -0.00050 0.00155 -0.00161
Ni2 0.00194 0.00003 -0.00342
Ni3 -0.03137 0.01268 0.02459
Ni4 -0.00118 0.00053 -0.00096
Ni5 -0.04448 -0.01821 0.02934
Ni6 0.00402 0.00025 -0.00202
Ni7 0.00084 -0.00018 -0.00306
Ni8 -0.00051 -0.00007 -0.00180
Fe1 0.00015 0.00092 -0.00201
Fe2 0.00039 0.00117 0.00011
Fe3 -0.00522 -0.00440 0.00634
Fe4 -0.00027 -0.00149 -0.00031
Fe5 0.00128 -0.00178 -0.00212
Fe6 0.00063 -0.00007 -0.00154
Fe7 -0.00169 -0.00024 -0.00227
Fe8 -0.00218 -0.00001 -0.00146
Fe9 0.00295 0.00050 -0.00495
Fe10 0.00148 0.00019 0.00494
O1 -0.00009 -0.00058 0.00242
O2 -0.00212 -0.00175 0.00176
O3 -0.00115 -0.00009 0.00323
O4 -0.00296 0.00004 0.00318

F10 moved by -0.00650 0.01352 -0.00001
F1 -0.00079 -0.00012 0.00176
F2 0.00146 0.00150 -0.00005
F3 0.00056 -0.00106 0.00084
F4 -0.00134 0.00126 0.00082
F5 0.00008 0.00011 -0.00128
F6 -0.01231 -0.00322 -0.00473
F7 0.00138 0.00194 0.00047
F8 0.00148 -0.00081 0.00113
F9 -0.00022 0.00065 0.00017
F10 0.04119 -0.10362 -0.05882
F11 0.00521 -0.00203 0.00464
F12 0.00004 -0.00083 0.00133
F13 -0.00050 0.00034 0.00116
F14 0.00203 -0.00493 -0.00003
F15 -0.00204 0.00059 0.00075
F16 -0.00999 0.00005 0.00997
F17 0.00090 -0.00008 0.00223
F18 -0.00002 0.00033 0.00093
F19 -0.00275 0.00005 0.00230
F20 -0.01288 0.02442 -0.00815
F21 0.00045 0.00043 0.00120
F22 0.00111 -0.00096 0.00132
F23 -0.00027 -0.00008 0.00122
F24 0.00795 0.00587 -0.00374
F25 0.00096 0.00371 -0.00666
F26 0.00056 0.00076 -0.00001
F27 -0.00047 0.00072 0.00046
F28 0.00468 0.00502 0.00796
Ni1 -0.00049 0.00155 -0.00161
Ni2 0.00193 0.00004 -0.00340
Ni3 -0.02472 0.02299 0.02377
Ni4 -0.00118 0.00053 -0.00094
Ni5 -0.00397 0.01172 0.00486
Ni6 0.00159 -0.00372 -0.00205
Ni7 0.00084 -0.00018 -0.00303
Ni8 -0.00045 -0.00002 -0.00178
Fe1 0.00015 0.00092 -0.00198
Fe2 -0.00093 0.00184 -0.00156
Fe3 0.00230 0.04007 0.02674
Fe4 0.00173 0.00179 -0.00023
Fe5 0.00141 -0.00185 -0.00224
Fe6 0.00058 -0.00016 -0.00152
Fe7 -0.00168 -0.00024 -0.00225
Fe8 -0.00094 -0.00083 0.00019
Fe9 0.00281 0.00057 -0.00474
Fe10 0.00085 -0.00267 0.00411
O1 -0.00009 -0.00057 0.00241
O2 -0.00211 -0.00178 0.00172
O3 -0.00115 -0.00008 0.00320
O4 -0.00293 0.00008 0.00316

F10 moved by 0.00650 -0.01352 0.00001
F1 -0.00089 0.00089 -0.00047
F2 -0.00166 -0.00163 -0.00023
F3 0.00046 -0.00102 -0.00021
F4 -0.00063 0.00086 -0.00081
F5 0.00128 -0.00005 0.00352
F6 0.01144 0.00307 0.00305
F7 0.00194 0.00198 -0.00081
F8 0.00090 -0.00046 -0.00046
F9 0.00018 -0.00029 -0.00182
F10 -0.04489 0.10203 0.05888
F11 -0.00474 0.00181 -0.00437
F12 -0.00014 -0.00070 0.00022
F13 -0.00105 0.00106 -0.00034
F14 -0.00038 0.00433 -0.00029
F15 -0.00237 -0.00037 -0.00062
F16 0.01028 -0.00081 -0.00987
F17 0.00083 -0.00005 0.00124
F18 0.00063 -0.00003 -0.00068
F19 0.00266 -0.00076 -0.00315
F20 0.01302 -0.02387 0.00820
F21 0.00092 -0.00058 -0.00012
F22 0.00056 -0.00060 -0.00026
F23 0.00027 0.00025 -0.00024
F24 -0.00791 -0.00678 0.00435
F25 -0.00132 -0.00528 0.00749
F26 0.00035 0.00089 -0.00120
F27 -0.00105 0.00078 -0.00102
F28 -0.00415 -0.00613 -0.00760
Ni1 -0.00049 0.00156 0.00021
Ni2 0.00198 0.00003 -0.00162
Ni3 0.02706 -0.02369 -0.02616
Ni4 -0.00107 0.00046 0.00201
Ni5 0.00418 -0.01170 -0.00467
Ni6 -0.00081 0.00353 0.00172
Ni7 0.00087 -0.00021 -0.00123
Ni8 -0.00072 0.00009 0.00136
Fe1 0.00010 0.00080 0.00113
Fe2 0.00132 -0.00219 0.00209
Fe3 -0.00149 -0.03678 -0.02542
Fe4 -0.00220 -0.00010 -0.00126
Fe5 0.00154 -0.00163 0.00115
Fe6 -0.00002 0.00032 0.00164
Fe7 -0.00142 -0.00038 -0.00041
Fe8 0.00101 0.00075 0.00054
Fe9 0.00311 0.00051 -0.00179
Fe10 -0.00145 0.00284 -0.00370
O1 0.00004 -0.00058 0.00024
O2 -0.00207 -0.00180 -0.00034
O3 -0.00102 -0.00020 0.00110
O4 -0.00295 -0.00016 0.00104

F10 moved by -0.00112 -0.00085 0.01493
F1 -0.00019 -0.00058 0.00293
F2 -0.00090 -0.00092 -0.00450
F3 0.00070 -0.00114 0.00184
F4 -0.00202 0.00165 0.00238
F5 0.00290 -0.00137 0.00265
F6 -0.00998 0.00087 -0.01201
F7 0.00081 0.00275 0.00225
F8 0.00204 -0.00118 0.00262
F9 -0.00076 0.00067 0.00173
F10 0.07252 -0.02601 -0.11453
F11 0.00607 0.00158 0.00537
F12 0.00019 -0.00093 0.00238
F13 0.00003 0.00023 0.00268
F14 -0.00602 -0.00820 0.00847
F15 -0.00095 -0.00012 0.00263
F16 -0.00945 0.00721 0.00897
F17 0.00099 -0.00011 0.00320
F18 -0.00064 0.00071 0.00245
F19 -0.00303 0.00151 -0.00010
F20 -0.00342 0.00792 -0.01015
F21 -0.00051 0.00075 0.00302
F22 0.00168 -0.00131 0.00279
F23 -0.00069 0.00051 0.00279
F24 0.00325 -0.00413 -0.00876
F25 0.00053 -0.00911 0.00909
F26 0.00076 0.00064 0.00109
F27 -0.00001 0.00024 0.00201
F28 0.00428 0.00900 0.00919
Ni1 -0.00049 0.00155 -0.00330
Ni2 0.00189 0.00005 -0.00508
Ni3 -0.02012 0.01130 0.03562
Ni4 -0.00127 0.00061 -0.00372
Ni5 -0.02919 -0.01510 0.04026
Ni6 0.00117 -0.00015 -0.00402
Ni7 0.00081 -0.00015 -0.00475
Ni8 -0.00022 -0.00023 -0.00467
Fe1 0.00020 0.00103 -0.00492
Fe2 -0.00179 0.00037 -0.00454
Fe3 -0.00102 0.02014 0.02729
Fe4 -0.00174 0.00128 -0.00420
Fe5 0.00138 -0.00199 -0.00523
Fe6 0.00102 -0.00036 -0.00467
Fe7 -0.00195 -0.00010 -0.00399
Fe8 -0.00127 0.00145 -0.00438
Fe9 0.00291 0.00024 -0.00777
Fe10 -0.00179 0.00097 0.01100
O1 -0.00019 -0.00059 0.00443
O2 -0.00221 -0.00168 0.00373
O3 -0.00128 -0.00001 0.00520
O4 -0.00299 0.00025 0.00519

F10 moved by 0.00112 0.00085 -0.01493
F1 -0.00152 0.00135 -0.00160
F2 0.00061 0.00070 0.00407
F3 0.00033 -0.00094 -0.00120
F4 0.00005 0.00049 -0.00236
F5 -0.00160 0.00148 -0.00042
F6 0.00908 -0.00097 0.01036
F7 0.00254 0.00118 -0.00258
F8 0.00036 -0.00010 -0.00197
F9 0.00073 -0.00030 -0.00338
F10 -0.07343 0.02817 0.11480
F11 -0.00548 -0.00175 -0.00502
F12 -0.00030 -0.00059 -0.00083
F13 -0.00156 0.00117 -0.00184
F14 0.00796 0.00779 -0.00913
F15 -0.00348 0.00036 -0.00248
F16 0.00959 -0.00765 -0.00875
F17 0.00074 -0.00002 0.00027
F18 0.00127 -0.00039 -0.00220
F19 0.00293 -0.00230 -0.00060
F20 0.00356 -0.00725 0.01044
F21 0.00187 -0.00088 -0.00197
F22 0.00002 -0.00026 -0.00177
F23 0.00067 -0.00033 -0.00186
F24 -0.00322 0.00322 0.00935
F25 -0.00081 0.00725 -0.00813
F26 0.00014 0.00101 -0.00230
F27 -0.00152 0.00126 -0.00256
F28 -0.00372 -0.01036 -0.00893
Ni1 -0.00049 0.00157 0.00190
Ni2 0.00202 0.00002 0.00005
Ni3 0.02244 -0.01219 -0.03739
Ni4 -0.00097 0.00037 0.00479
Ni5 0.02713 0.01397 -0.03889
Ni6 -0.00040 -0.00002 0.00368
Ni7 0.00090 -0.00024 0.00047
Ni8 -0.00097 0.00031 0.00426
Fe1 0.00005 0.00068 0.00407
Fe2 0.00220 -0.00071 0.00507
Fe3 0.00130 -0.01929 -0.02797
Fe4 0.00123 0.00044 0.00275
Fe5 0.00158 -0.00150 0.00413
Fe6 -0.00047 0.00053 0.00480
Fe7 -0.00115 -0.00052 0.00135
Fe8 0.00137 -0.00157 0.00512
Fe9 0.00301 0.00084 0.00124
Fe10 0.00109 -0.00088 -0.01078
O1 0.00014 -0.00057 -0.00179
O2 -0.00199 -0.00191 -0.00235
O3 -0.00089 -0.00030 -0.00089
O4 -0.00290 -0.00033 -0.00099

F11 moved by 0.01500 -0.00005 -0.00004
F1 0.00313 -0.00942 0.01088
F2 0.00270 -0.01305 -0.00539
F3 0.00041 -0.00113 0.00079
F4 -0.00137 0.00127 0.00091
F5 0.00053 0.00029 0.00191
F6 -0.00013 -0.00100 -0.00385
F7 0.00473 0.00342 -0.00645
F8 0.00151 -0.00084 0.00122
F9 -0.00033 0.00040 0.00009
F10 0.00340 0.00761 0.00631
F11 -0.12584 -0.00261 -0.07345
F12 0.00003 -0.00081 0.00139
F13 -0.00046 0.00051 0.00130
F14 0.00089 -0.00061 0.00062
F15 -0.00057 0.00312 0.00049
F16 0.02738 -0.00050 -0.00914
F17 0.00103 -0.00003 0.00229
F18 -0.00007 0.00035 0.00101
F19 -0.00052 -0.00028 0.00037
F20 0.00193 -0.00133 0.00260
F21 -0.00415 0.00268 0.00430
F22 0.00115 -0.00098 0.00141
F23 -0.00030 0.00025 0.00140
F24 -0.00463 -0.00273 0.00167
F25 0.00232 0.00956 -0.00350
F26 0.00058 0.00075 0.00002
F27 -0.00046 0.00056 0.00062
F28 0.00077 -0.00055 0.00142
Ni1 -0.00051 0.00146 -0.00180
Ni2 0.00193 0.00004 -0.00336
Ni3 0.00245 0.00037 -0.00193
Ni4 -0.00117 0.00054 -0.00108
Ni5 -0.00223 0.00011 0.00512
Ni6 0.04503 0.01903 0.02929
Ni7 0.00076 -0.00014 -0.00319
Ni8 -0.00045 -0.00005 -0.00191
Fe1 0.00015 0.00092 -0.00214
Fe2 -0.00017 -0.00001 -0.00157
Fe3 0.04098 -0.02070 0.03635
Fe4 0.00518 0.00731 0.00494
Fe5 0.00179 0.00019 -0.00003
Fe6 0.00054 -0.00008 -0.00174
Fe7 -0.00164 -0.00018 -0.00244
Fe8 -0.00016 0.00014 -0.00148
Fe9 0.00003 -0.00011 -0.00515
Fe10 -0.00038 -0.00142 -0.00014
O1 -0.00009 -0.00059 0.00252
O2 -0.00221 -0.00181 0.00218
O3 -0.00115 -0.00004 0.00330
O4 -0.00230 0.00018 0.00300

F11 moved by -0.01500 0.00005 0.00004
F1 -0.00484 0.01000 -0.00937
F2 -0.00299 0.01298 0.00516
F3 0.00061 -0.00094 -0.00016
F4 -0.00059 0.00085 -0.00090
F5 0.00083 -0.00022 0.00035
F6 -0.00082 0.00086 0.00209
F7 -0.00138 0.00044 0.00615
F8 0.00088 -0.00043 -0.00056
F9 0.00029 -0.00003 -0.00175
F10 -0.00426 -0.00708 -0.00667
F11 0.12494 -0.00168 0.07393
F12 -0.00013 -0.00071 0.00015
F13 -0.00109 0.00089 -0.00048
F14 0.00081 0.00002 -0.00102
F15 -0.00383 -0.00279 -0.00029
F16 -0.02686 -0.00022 0.00897
F17 0.00070 -0.00010 0.00117
F18 0.00068 -0.00005 -0.00076
F19 0.00039 -0.00046 -0.00116
F20 -0.00185 0.00200 -0.00245
F21 0.00544 -0.00288 -0.00330
F22 0.00053 -0.00058 -0.00035
F23 0.00029 -0.00008 -0.00044
F24 0.00466 0.00171 -0.00103
F25 -0.00254 -0.01105 0.00429
F26 0.00032 0.00090 -0.00123
F27 -0.00107 0.00095 -0.00118
F28 -0.00017 -0.00056 -0.00095
Ni1 -0.00047 0.00166 0.00040
Ni2 0.00198 0.00002 -0.00166
Ni3 -0.00233 -0.00001 0.00177
Ni4 -0.00107 0.00044 0.00216
Ni5 0.00227 -0.00016 -0.00468
Ni6 -0.04060 -0.01715 -0.02692
Ni7 0.00095 -0.00025 -0.00108
Ni8 -0.00072 0.00013 0.00149
Fe1 0.00010 0.00080 0.00130
Fe2 0.00057 -0.00032 0.00211
Fe3 -0.04308 0.02266 -0.03993
Fe4 -0.00556 -0.00534 -0.00661
Fe5 0.00115 -0.00367 -0.00105
Fe6 0.00001 0.00024 0.00186
Fe7 -0.00145 -0.00044 -0.00021
Fe8 0.00024 -0.00024 0.00222
Fe9 0.00589 0.00121 -0.00137
Fe10 -0.00027 0.00153 0.00051
O1 0.00003 -0.00055 0.00012
O2 -0.00197 -0.00178 -0.00082
O3 -0.00102 -0.00024 0.00100
O4 -0.00357 -0.00025 0.00119

F11 moved by -0.00650 0.01352 -0.00001
F1 -0.01035 0.00048 -0.00917
F2 -0.01272 0.02477 0.00945
F3 0.00046 -0.00113 -0.00028
F4 -0.00060 0.00085 -0.00087
F5 0.00096 -0.00031 0.00038
F6 -0.00142 0.00026 0.00226
F7 0.00631 -0.00080 -0.00491
F8 0.00090 -0.00044 -0.00053
F9 0.00029 -0.00003 -0.00171
F10 -0.00071 -0.00410 -0.00137
F11 0.05549 -0.09328 0.06257
F12 -0.00015 -0.00067 0.00020
F13 -0.00108 0.00090 -0.00045
F14 0.00059 -0.00038 -0.00101
F15 -0.00025 0.00177 0.00023
F16 -0.01276 -0.00321 0.00413
F17 0.00085 0.00005 0.00132
F18 0.00067 -0.00004 -0.00073
F19 0.00019 -0.00035 -0.00120
F20 -0.00244 0.00126 -0.00254
F21 0.00201 0.00401 0.00713
F22 0.00054 -0.00059 -0.00034
F23 0.00028 -0.00008 -0.00042
F24 0.00484 0.00546 -0.00691
F25 0.00778 0.00534 0.00457
F26 0.00035 0.00087 -0.00124
F27 -0.00107 0.00094 -0.00115
F28 0.00011 -0.00014 -0.00093
Ni1 -0.00055 0.00145 0.00043
Ni2 0.00202 -0.00009 -0.00151
Ni3 -0.00105 -0.00088 0.00028
Ni4 -0.00107 0.00044 0.00212
Ni5 0.00141 -0.00314 -0.00402
Ni6 -0.00242 0.01026 -0.00431
Ni7 0.00089 -0.00013 -0.00127
Ni8 -0.00072 0.00013 0.00145
Fe1 0.00010 0.00080 0.00124
Fe2 0.00051 -0.00041 0.00207
Fe3 -0.03741 0.02342 -0.03585
Fe4 0.00164 0.02973 -0.02219
Fe5 0.00270 -0.00017 -0.00064
Fe6 0.00001 0.00024 0.00181
Fe7 -0.00138 -0.00028 -0.00033
Fe8 0.00029 -0.00015 0.00218
Fe9 0.00406 -0.00238 -0.00172
Fe10 -0.00164 0.00242 0.00216
O1 0.00001 -0.00062 0.00015
O2 -0.00228 -0.00151 0.00003
O3 -0.00100 -0.00017 0.00103
O4 -0.00315 -0.00038 0.00044

F11 moved by 0.00650 -0.01352 0.00001
F1 0.00878 0.00039 0.01067
F2 0.01248 -0.02488 -0.00990
F3 0.00057 -0.00095 0.00092
F4 -0.00136 0.00127 0.00089
F5 0.00041 0.00037 0.00188
F6 0.00049 -0.00037 -0.00402
F7 -0.00298 0.00475 0.00457
F8 0.00150 -0.00084 0.00119
F9 -0.00033 0.00040 0.00006
F10 -0.00011 0.00480 0.00122
F11 -0.05202 0.09506 -0.06148
F12 0.00005 -0.00086 0.00134
F13 -0.00047 0.00050 0.00128
F14 0.00111 -0.00022 0.00061
F15 -0.00425 -0.00157 -0.00005
F16 0.01317 0.00255 -0.00414
F17 0.00088 -0.00017 0.00215
F18 -0.00006 0.00034 0.00099
F19 -0.00032 -0.00039 0.00042
F20 0.00253 -0.00054 0.00268
F21 -0.00057 -0.00418 -0.00603
F22 0.00114 -0.00098 0.00138
F23 -0.00029 0.00025 0.00137
F24 -0.00472 -0.00640 0.00733
F25 -0.00805 -0.00701 -0.00377
F26 0.00056 0.00078 0.00003
F27 -0.00047 0.00057 0.00060
F28 0.00049 -0.00096 0.00140
Ni1 -0.00043 0.00167 -0.00183
Ni2 0.00189 0.00015 -0.00352
Ni3 0.00121 0.00122 -0.00046
Ni4 -0.00118 0.00054 -0.00104
Ni5 -0.00152 0.00289 0.00448
Ni6 0.00291 -0.01068 0.00375
Ni7 0.00082 -0.00026 -0.00300
Ni8 -0.00046 -0.00005 -0.00186
Fe1 0.00015 0.00091 -0.00209
Fe2 -0.00011 0.00008 -0.00153
Fe3 0.03526 -0.02248 0.03268
Fe4 -0.00250 -0.03079 0.02246
Fe5 0.00024 -0.00331 -0.00045
Fe6 0.00054 -0.00008 -0.00169
Fe7 -0.00172 -0.00035 -0.00232
Fe8 -0.00020 0.00005 -0.00144
Fe9 0.00184 0.00348 -0.00481
Fe10 0.00096 -0.00230 -0.00178
O1 -0.00006 -0.00053 0.00250
O2 -0.00190 -0.00207 0.00134
O3 -0.00117 -0.00011 0.00327
O4 -0.00271 0.00030 0.00375

F11 moved by -0.00112 -0.00085 0.01493
F1 0.00933 -0.00516 0.00973
F2 0.00515 -0.00872 -0.01050
F3 0.00066 -0.00109 0.00182
F4 -0.00202 0.00164 0.00239
F5 -0.00011 0.00051 0.00338
F6 -0.00344 0.00199 0.00176
F7 -0.00576 0.00024 0.00827
F8 0.00203 -0.00118 0.00264
F9 -0.00089 0.00072 0.00156
F10 0.00530 0.00774 0.00537
F11 -0.06344 0.03882 -0.11033
F12 0.00020 -0.00095 0.00237
F13 0.00008 0.00018 0.00277
F14 0.00155 -0.00065 0.00212
F15 -0.00163 -0.00007 -0.00424
F16 0.00625 -0.00165 -0.00971
F17 0.00110 -0.00020 0.00322
F18 -0.00066 0.00070 0.00244
F19 -0.00073 0.00005 0.00188
F20 0.00261 -0.00114 0.00061
F21 0.00084 0.00726 0.00815
F22 0.00167 -0.00129 0.00282
F23 -0.00077 0.00059 0.00283
F24 -0.00445 -0.01002 0.00820
F25 -0.00488 0.00003 -0.00843
F26 0.00075 0.00065 0.00110
F27 0.00007 0.00021 0.00210
F28 0.00094 -0.00103 0.00270
Ni1 -0.00046 0.00158 -0.00337
Ni2 0.00187 0.00009 -0.00512
Ni3 0.00086 -0.00079 -0.00393
Ni4 -0.00127 0.00062 -0.00371
Ni5 0.00088 0.00010 0.01100
Ni6 0.02097 0.01075 0.03434
Ni7 0.00080 -0.00018 -0.00473
Ni8 -0.00027 -0.00020 -0.00465
Fe1 0.00019 0.00102 -0.00491
Fe2 -0.00040 0.00018 -0.00458
Fe3 0.02857 -0.01592 0.03629
Fe4 -0.00083 -0.02000 0.02700
Fe5 0.00303 -0.00334 -0.00462
Fe6 0.00098 -0.00033 -0.00465
Fe7 -0.00196 -0.00014 -0.00391
Fe8 -0.00059 0.00035 -0.00457
Fe9 0.00280 0.00039 -0.00692
Fe10 0.00193 -0.00062 -0.00460
O1 -0.00017 -0.00057 0.00444
O2 -0.00250 -0.00192 0.00359
O3 -0.00127 0.00000 0.00518
O4 -0.00290 0.00073 0.00540

F11 moved by 0.00112 0.00085 -0.01493
F1 -0.01070 0.00578 -0.00819
F2 -0.00544 0.00853 0.01025
F3 0.00036 -0.00099 -0.00119
F4 0.00006 0.00047 -0.00237
F5 0.00147 -0.00045 -0.00112
F6 0.00261 -0.00219 -0.00357
F7 0.00885 0.00358 -0.00840
F8 0.00036 -0.00009 -0.00197
F9 0.00084 -0.00036 -0.00322
F10 -0.00632 -0.00723 -0.00570
F11 0.06483 -0.03930 0.11084
F12 -0.00030 -0.00058 -0.00082
F13 -0.00163 0.00122 -0.00194
F14 0.00016 0.00004 -0.00251
F15 -0.00278 0.00032 0.00426
F16 -0.00585 0.00100 0.00968
F17 0.00063 0.00008 0.00024
F18 0.00127 -0.00042 -0.00218
F19 0.00058 -0.00079 -0.00268
F20 -0.00249 0.00180 -0.00041
F21 0.00057 -0.00722 -0.00691
F22 0.00000 -0.00027 -0.00175
F23 0.00077 -0.00042 -0.00185
F24 0.00453 0.00933 -0.00786
F25 0.00461 -0.00169 0.00922
F26 0.00015 0.00101 -0.00230
F27 -0.00161 0.00130 -0.00265
F28 -0.00032 -0.00009 -0.00223
Ni1 -0.00051 0.00154 0.00197
Ni2 0.00204 -0.00003 0.00009
Ni3 -0.00073 0.00118 0.00377
Ni4 -0.00098 0.00037 0.00479
Ni5 -0.00086 -0.00031 -0.01074
Ni6 -0.01922 -0.01049 -0.03436
Ni7 0.00091 -0.00021 0.00047
Ni8 -0.00091 0.00027 0.00422
Fe1 0.00006 0.00069 0.00406
Fe2 0.00080 -0.00052 0.00512
Fe3 -0.03032 0.01712 -0.03805
Fe4 0.00039 0.02047 -0.02813
Fe5 -0.00006 -0.00018 0.00355
Fe6 -0.00043 0.00049 0.00477
Fe7 -0.00114 -0.00048 0.00126
Fe8 0.00067 -0.00045 0.00530
Fe9 0.00314 0.00071 0.00040
Fe10 -0.00265 0.00073 0.00498
O1 0.00011 -0.00056 -0.00178
O2 -0.00167 -0.00165 -0.00223
O3 -0.00089 -0.00026 -0.00089
O4 -0.00296 -0.00079 -0.00123

F12 moved by 0.01500 -0.00005 -0.00004
F1 -0.00061 0.00040 0.00094
F2 -0.00023 -0.00002 0.00010
F3 -0.00629 -0.00228 0.00104
F4 0.00033 0.00372 0.00218
F5 0.00059 0.00008 0.00140
F6 -0.00037 -0.00012 -0.00064
F7 0.00138 0.00170 0.00003
F8 0.00195 -0.00122 -0.00184
F9 -0.00017 0.00017 -0.00066
F10 -0.00052 0.00037 0.00014
F11 0.00032 -0.00017 0.00038
F12 -0.12762 0.02712 -0.02066
F13 -0.00085 0.00064 0.00061
F14 0.00095 -0.00036 0.00006
F15 -0.00234 0.00001 0.00020
F16 0.00013 -0.00028 0.00019
F17 0.00725 0.00560 0.00802
F18 -0.00207 -0.00134 0.00044
F19 -0.00015 -0.00031 -0.00016
F20 0.00016 0.00026 0.00034
F21 0.00113 0.00004 0.00047
F22 0.00192 -0.00087 0.00227
F23 0.00004 0.00018 0.00073
F24 -0.00007 -0.00042 0.00054
F25 -0.00005 -0.00084 0.00062
F26 0.00326 0.00648 -0.00062
F27 -0.00060 0.00080 0.00012
F28 0.00040 -0.00061 0.00050
Ni1 0.02611 0.01173 -0.01487
Ni2 0.04009 -0.01907 0.02463
Ni3 0.00010 0.00017 -0.00056
Ni4 -0.00448 -0.00044 0.00232
Ni5 -0.00003 -0.00007 -0.00027
Ni6 0.00034 -0.00008 -0.00071
Ni7 -0.00090 0.00068 -0.00008
Ni8 -0.00090 -0.00090 0.00011
Fe1 0.01504 -0.00836 0.01553
Fe2 0.00015 -0.00011 -0.00028
Fe3 0.00009 0.00011 -0.00087
Fe4 -0.00014 0.00081 -0.00126
Fe5 0.00260 -0.00058 -0.00089
Fe6 0.00167 0.00016 -0.00051
Fe7 0.00371 -0.00013 -0.00377
Fe8 -0.00010 0.00001 -0.00015
Fe9 0.00081 0.00027 -0.00397
Fe10 -0.00028 0.00001 -0.00033
O1 0.00119 -0.01613 -0.00469
O2 -0.00125 -0.00906 -0.00572
O3 0.03590 0.00293 -0.00348
O4 0.00243 -0.00066 0.00310

F12 moved by -0.01500 0.00005 0.00004
F1 -0.00107 0.00037 0.00036
F2 -0.00004 -0.00014 -0.00041
F3 0.00736 0.00011 -0.00031
F4 -0.00229 -0.00157 -0.00212
F5 0.00077 -0.00001 0.00087
F6 -0.00056 -0.00001 -0.00110
F7 0.00194 0.00221 -0.00036
F8 0.00045 -0.00004 0.00253
F9 0.00012 0.00020 -0.00099
F10 -0.00036 0.00027 -0.00037
F11 0.00015 -0.00004 -0.00011
F12 0.12782 -0.03153 0.02547
F13 -0.00068 0.00076 0.00022
F14 0.00075 -0.00024 -0.00045
F15 -0.00207 0.00021 -0.00006
F16 0.00030 -0.00039 -0.00028
F17 -0.00554 -0.00589 -0.00471
F18 0.00270 0.00163 -0.00019
F19 0.00001 -0.00044 -0.00062
F20 -0.00003 0.00039 -0.00016
F21 0.00022 -0.00019 0.00062
F22 -0.00027 -0.00070 -0.00116
F23 -0.00005 -0.00001 0.00025
F24 0.00011 -0.00054 0.00003
F25 -0.00022 -0.00076 0.00014
F26 -0.00234 -0.00479 -0.00058
F27 -0.00093 0.00071 -0.00067
F28 0.00021 -0.00050 -0.00002
Ni1 -0.02498 -0.00748 0.01173
Ni2 -0.03985 0.02148 -0.03217
Ni3 0.00003 0.00022 0.00039
Ni4 0.00221 0.00135 -0.00128
Ni5 0.00004 -0.00011 0.00069
Ni6 0.00043 -0.00010 0.00038
Ni7 0.00271 -0.00101 -0.00415
Ni8 -0.00029 0.00099 -0.00055
Fe1 -0.01391 0.00937 -0.01535
Fe2 0.00025 -0.00022 0.00081
Fe3 0.00023 0.00002 0.00017
Fe4 -0.00035 0.00089 -0.00023
Fe5 0.00035 -0.00293 -0.00023
Fe6 -0.00111 0.00000 0.00062
Fe7 -0.00685 -0.00041 0.00121
Fe8 0.00019 -0.00011 0.00088
Fe9 0.00513 0.00083 -0.00254
Fe10 -0.00042 0.00010 0.00070
O1 -0.00129 0.01513 0.00734
O2 -0.00300 0.00540 0.00703
O3 -0.03770 -0.00318 0.00776
O4 -0.00827 0.00073 0.00096

F12 moved by -0.00650 0.01352 -0.00001
F1 -0.00096 0.00026 0.00025
F2 -0.00002 -0.00016 -0.00043
F3 0.00226 0.00795 -0.00820
F4 -0.00097 -0.00135 -0.00024
F5 0.00078 -0.00002 0.00085
F6 -0.00057 0.00000 -0.00111
F7 0.00167 0.00174 -0.00065
F8 0.00037 -0.00044 0.00245
F9 0.00003 0.00025 -0.00100
F10 -0.00036 0.00027 -0.00040
F11 0.00015 -0.00001 -0.00014
F12 0.08275 -0.09140 0.03153
F13 -0.00082 0.00054 0.00020
F14 0.00076 -0.00024 -0.00047
F15 -0.00220 0.00024 -0.00004
F16 0.00031 -0.00039 -0.00029
F17 0.00349 -0.00616 0.00197
F18 0.00283 0.00360 -0.00296
F19 0.00002 -0.00044 -0.00065
F20 -0.00004 0.00040 -0.00018
F21 0.00038 0.00027 0.00079
F22 -0.00019 -0.00152 -0.00152
F23 0.00004 -0.00008 0.00027
F24 0.00011 -0.00054 0.00001
F25 -0.00023 -0.00079 0.00011
F26 0.00475 0.00572 -0.00076
F27 -0.00079 0.00095 -0.00068
F28 0.00022 -0.00050 -0.00004
Ni1 -0.00781 0.00918 -0.00001
Ni2 -0.03366 0.02557 -0.03080
Ni3 0.00003 0.00022 0.00043
Ni4 -0.00047 -0.00155 -0.00197
Ni5 0.00004 -0.00011 0.00073
Ni6 0.00042 -0.00024 0.00037
Ni7 0.00254 -0.00316 -0.00323
Ni8 -0.00106 0.00137 0.00021
Fe1 -0.01267 0.01408 -0.01429
Fe2 0.00028 -0.00019 0.00087
Fe3 0.00024 0.00001 0.00020
Fe4 -0.00035 0.00106 -0.00010
Fe5 0.00242 -0.00450 -0.00061
Fe6 -0.00042 -0.00042 -0.00039
Fe7 -0.00125 0.01587 0.00974
Fe8 0.00016 -0.00016 0.00091
Fe9 0.00396 0.00213 -0.00296
Fe10 -0.00043 0.00010 0.00074
O1 -0.01279 0.02971 0.00408
O2 -0.00828 -0.00236 0.00723
O3 -0.01897 -0.00650 0.01005
O4 -0.00565 0.00173 0.00010

F12 moved by 0.00650 -0.01352 0.00001
F1 -0.00074 0.00052 0.00106
F2 -0.00024 0.00000 0.00012
F3 -0.00111 -0.00994 0.00864
F4 -0.00100 0.00347 0.00026
F5 0.00058 0.00009 0.00142
F6 -0.00037 -0.00012 -0.00060
F7 0.00165 0.00219 0.00032
F8 0.00203 -0.00086 -0.00177
F9 -0.00007 0.00012 -0.00065
F10 -0.00053 0.00038 0.00015
F11 0.00032 -0.00021 0.00041
F12 -0.08028 0.09035 -0.02759
F13 -0.00072 0.00086 0.00064
F14 0.00095 -0.00036 0.00008
F15 -0.00222 -0.00002 0.00019
F16 0.00014 -0.00029 0.00022
F17 -0.00171 0.00602 0.00153
F18 -0.00225 -0.00330 0.00329
F19 -0.00015 -0.00031 -0.00011
F20 0.00016 0.00026 0.00037
F21 0.00098 -0.00041 0.00027
F22 0.00189 -0.00002 0.00260
F23 -0.00006 0.00026 0.00068
F24 -0.00008 -0.00042 0.00056
F25 -0.00002 -0.00082 0.00064
F26 -0.00383 -0.00408 -0.00046
F27 -0.00075 0.00056 0.00014
F28 0.00039 -0.00061 0.00051
Ni1 0.00671 -0.00607 -0.00133
Ni2 0.03416 -0.02377 0.02355
Ni3 0.00011 0.00016 -0.00061
Ni4 -0.00171 0.00259 0.00301
Ni5 -0.00004 -0.00007 -0.00031
Ni6 0.00035 0.00005 -0.00071
Ni7 -0.00086 0.00268 -0.00102
Ni8 -0.00012 -0.00130 -0.00064
Fe1 0.01392 -0.01294 0.01442
Fe2 0.00012 -0.00015 -0.00034
Fe3 0.00007 0.00012 -0.00091
Fe4 -0.00013 0.00064 -0.00139
Fe5 0.00055 0.00098 -0.00048
Fe6 0.00097 0.00059 0.00050
Fe7 -0.00202 -0.01796 -0.01346
Fe8 -0.00007 0.00005 -0.00019
Fe9 0.00197 -0.00104 -0.00359
Fe10 -0.00027 0.00000 -0.00037
O1 0.01280 -0.03108 -0.00142
O2 0.00412 -0.00111 -0.00591
O3 0.01676 0.00624 -0.00576
O4 -0.00033 -0.00190 0.00404

F12 moved by -0.00112 -0.00085 0.01493
F1 -0.00039 0.00004 0.00211
F2 -0.00072 0.00028 0.00145
F3 0.00210 -0.01075 0.00682
F4 0.00246 0.00440 0.00211
F5 0.00009 0.00043 0.00280
F6 0.00011 -0.00040 0.00069
F7 0.00120 0.00258 0.00135
F8 -0.00176 0.00127 0.00312
F9 -0.00048 0.00055 0.00077
F10 -0.00099 0.00065 0.00148
F11 0.00084 -0.00043 0.00176
F12 -0.01595 0.02322 -0.09934
F13 -0.00024 0.00045 0.00201
F14 0.00143 -0.00068 0.00145
F15 -0.00156 -0.00029 0.00164
F16 -0.00034 0.00004 0.00151
F17 0.00757 0.00253 0.00511
F18 -0.00188 -0.00657 0.00423
F19 -0.00063 -0.00004 0.00121
F20 0.00066 -0.00007 0.00171
F21 -0.00014 0.00049 0.00257
F22 0.00230 -0.00193 -0.00018
F23 -0.00052 0.00036 0.00208
F24 -0.00055 -0.00009 0.00191
F25 0.00039 -0.00117 0.00198
F26 -0.00012 0.00012 -0.00761
F27 -0.00036 0.00042 0.00136
F28 0.00089 -0.00091 0.00189
Ni1 -0.01862 -0.01044 0.03150
Ni2 0.02948 -0.01721 0.03291
Ni3 0.00031 0.00005 -0.00318
Ni4 -0.00060 0.00085 0.00921
Ni5 -0.00024 0.00006 -0.00289
Ni6 0.00070 -0.00035 -0.00326
Ni7 0.00002 0.00069 0.00818
Ni8 0.00073 0.00006 -0.00358
Fe1 0.00101 -0.00062 0.01555
Fe2 -0.00026 0.00006 -0.00315
Fe3 -0.00032 0.00035 -0.00365
Fe4 0.00020 0.00059 -0.00393
Fe5 0.00040 -0.00233 -0.00355
Fe6 0.00061 -0.00112 -0.00321
Fe7 -0.00168 0.01226 0.02093
Fe8 -0.00032 0.00022 -0.00300
Fe9 0.00327 0.00110 -0.00620
Fe10 0.00012 -0.00026 -0.00313
O1 -0.00150 -0.00614 -0.01396
O2 -0.00876 0.00470 0.00645
O3 0.00355 0.00462 -0.01462
O4 -0.00146 -0.00157 -0.00144

F12 moved by 0.00112 0.00085 -0.01493
F1 -0.00127 0.00072 -0.00082
F2 0.00044 -0.00043 -0.00175
F3 -0.00110 0.00898 -0.00644
F4 -0.00435 -0.00220 -0.00203
F5 0.00126 -0.00035 -0.00052
F6 -0.00102 0.00027 -0.00244
F7 0.00211 0.00134 -0.00167
F8 0.00405 -0.00248 -0.00234
F9 0.00044 -0.00019 -0.00240
F10 0.00012 -0.00003 -0.00167
F11 -0.00038 0.00022 -0.00147
F12 0.01461 -0.02517 0.10216
F13 -0.00130 0.00095 -0.00117
F14 0.00027 0.00007 -0.00182
F15 -0.00284 0.00050 -0.00150
F16 0.00076 -0.00069 -0.00161
F17 -0.00598 -0.00273 -0.00171
F18 0.00244 0.00671 -0.00386
F19 0.00047 -0.00070 -0.00201
F20 -0.00052 0.00071 -0.00152
F21 0.00152 -0.00063 -0.00149
F22 -0.00061 0.00037 0.00116
F23 0.00052 -0.00020 -0.00107
F24 0.00060 -0.00087 -0.00132
F25 -0.00066 -0.00042 -0.00118
F26 0.00100 0.00151 0.00638
F27 -0.00117 0.00110 -0.00190
F28 -0.00028 -0.00020 -0.00139
Ni1 0.01931 0.01443 -0.03403
Ni2 -0.02670 0.01792 -0.03814
Ni3 -0.00017 0.00034 0.00299
Ni4 -0.00165 0.00016 -0.00798
Ni5 0.00025 -0.00024 0.00328
Ni6 0.00006 0.00017 0.00290
Ni7 0.00168 -0.00107 -0.01251
Ni8 -0.00188 0.00002 0.00312
Fe1 -0.00006 0.00191 -0.01575
Fe2 0.00065 -0.00040 0.00365
Fe3 0.00063 -0.00022 0.00292
Fe4 -0.00067 0.00111 0.00241
Fe5 0.00258 -0.00114 0.00241
Fe6 -0.00005 0.00126 0.00330
Fe7 -0.00139 -0.01351 -0.02383
Fe8 0.00041 -0.00032 0.00370
Fe9 0.00265 -0.00004 -0.00036
Fe10 -0.00081 0.00036 0.00348
O1 0.00146 0.00492 0.01648
O2 0.00477 -0.00846 -0.00528
O3 -0.00569 -0.00490 0.01885
O4 -0.00445 0.00153 0.00576

F13 moved by 0.01500 -0.00005 -0.00004
F1 -0.00053 0.00019 0.00147
F2 -0.00041 0.00014 0.00072
F3 0.00055 -0.00107 0.00089
F4 0.00294 0.00307 -0.00644
F5 0.00304 0.00672 0.00731
F6 -0.00032 -0.00029 0.00000
F7 0.00129 0.00225 0.00076
F8 0.00514 -0.00969 0.00940
F9 0.00380 -0.01213 -0.00592
F10 -0.00064 0.00051 0.00069
F11 0.00056 -0.00028 0.00100
F12 -0.00012 -0.00081 0.00130
F13 -0.11539 -0.00438 -0.06602
F14 0.00121 -0.00112 -0.00188
F15 -0.00190 -0.00008 0.00094
F16 -0.00008 -0.00016 0.00079
F17 0.00091 -0.00007 0.00222
F18 -0.00453 0.00252 0.00398
F19 -0.00610 -0.00417 0.00273
F20 0.00042 0.00025 0.00124
F21 0.00035 0.00018 0.00142
F22 0.00239 0.00212 0.00077
F23 0.02822 0.00164 -0.01042
F24 -0.00031 -0.00030 0.00105
F25 0.00013 -0.00096 0.00125
F26 0.00065 0.00089 -0.00017
F27 0.00133 0.01170 -0.00492
F28 -0.00066 -0.00206 0.00189
Ni1 -0.00045 0.00164 -0.00158
Ni2 0.00187 -0.00008 -0.00361
Ni3 0.00063 -0.00095 -0.00091
Ni4 -0.00456 0.00001 -0.00100
Ni5 -0.00016 0.00005 -0.00140
Ni6 0.00051 -0.00019 -0.00181
Ni7 0.00101 -0.00014 -0.00296
Ni8 0.04066 0.01688 0.02714
Fe1 0.00096 0.00293 0.00005
Fe2 0.03566 -0.01714 0.03358
Fe3 -0.00024 0.00027 -0.00214
Fe4 0.00002 0.00068 -0.00250
Fe5 0.00149 -0.00187 -0.00229
Fe6 0.00567 0.00628 0.00594
Fe7 -0.00186 -0.00024 -0.00236
Fe8 -0.00165 -0.00025 0.00549
Fe9 0.00293 0.00044 -0.00494
Fe10 0.00177 -0.00080 -0.00168
O1 -0.00024 -0.00054 0.00307
O2 -0.00219 -0.00178 0.00180
O3 -0.00083 0.00008 0.00285
O4 -0.00292 0.00013 0.00322

F13 moved by -0.01500 0.00005 0.00004
F1 -0.00111 0.00055 -0.00021
F2 0.00017 -0.00024 -0.00102
F3 0.00046 -0.00102 -0.00025
F4 -0.00480 -0.00102 0.00634
F5 -0.00168 -0.00658 -0.00484
F6 -0.00060 0.00013 -0.00178
F7 0.00201 0.00164 -0.00106
F8 -0.00277 0.00857 -0.00897
F9 -0.00384 0.01240 0.00417
F10 -0.00022 0.00011 -0.00088
F11 -0.00009 0.00009 -0.00071
F12 0.00003 -0.00064 0.00027
F13 0.11551 0.00958 0.06694
F14 0.00047 0.00041 0.00150
F15 -0.00253 0.00031 -0.00080
F16 0.00049 -0.00051 -0.00090
F17 0.00077 -0.00003 0.00117
F18 0.00522 -0.00242 -0.00354
F19 0.00620 0.00372 -0.00399
F20 -0.00023 0.00040 -0.00108
F21 0.00105 -0.00033 -0.00033
F22 -0.00082 -0.00392 0.00033
F23 -0.02845 -0.00163 0.01185
F24 0.00035 -0.00065 -0.00045
F25 -0.00042 -0.00060 -0.00042
F26 0.00025 0.00076 -0.00100
F27 -0.00287 -0.01016 0.00440
F28 0.00181 0.00088 -0.00112
Ni1 -0.00051 0.00152 0.00011
Ni2 0.00202 0.00012 -0.00144
Ni3 -0.00073 0.00135 0.00082
Ni4 0.00232 0.00097 0.00208
Ni5 0.00019 -0.00023 0.00180
Ni6 0.00026 0.00002 0.00145
Ni7 0.00075 -0.00023 -0.00124
Ni8 -0.04547 -0.01889 -0.03045
Fe1 -0.00062 -0.00123 -0.00093
Fe2 -0.03349 0.01538 -0.03070
Fe3 0.00056 -0.00015 0.00143
Fe4 -0.00049 0.00100 0.00096
Fe5 0.00158 -0.00170 0.00117
Fe6 -0.00523 -0.00652 -0.00560
Fe7 -0.00128 -0.00045 -0.00023
Fe8 0.00170 0.00000 -0.00478
Fe9 0.00300 0.00063 -0.00160
Fe10 -0.00246 0.00104 0.00200
O1 0.00008 -0.00034 -0.00029
O2 -0.00208 -0.00178 -0.00049
O3 -0.00150 -0.00013 0.00134
O4 -0.00295 -0.00013 0.00095

F13 moved by -0.00650 0.01352 -0.00001
F1 -0.00114 0.00057 -0.00017
F2 0.00016 -0.00028 -0.00100
F3 0.00043 -0.00100 -0.00021
F4 0.00448 -0.00108 -0.00499
F5 0.00094 -0.00381 0.00004
F6 -0.00083 -0.00017 -0.00166
F7 0.00203 0.00166 -0.00106
F8 -0.00814 -0.00028 -0.00891
F9 -0.01338 0.02471 0.00958
F10 -0.00011 0.00000 -0.00088
F11 -0.00008 0.00009 -0.00071
F12 -0.00007 -0.00091 0.00030
F13 0.04155 -0.09208 0.05796
F14 0.00032 -0.00017 0.00163
F15 -0.00253 0.00031 -0.00079
F16 0.00051 -0.00051 -0.00087
F17 0.00085 -0.00005 0.00119
F18 0.00126 0.00422 0.00690
F19 0.00491 0.00580 -0.00850
F20 -0.00010 0.00078 -0.00104
F21 0.00104 -0.00032 -0.00034
F22 0.00325 0.00100 0.00061
F23 -0.01308 -0.00348 0.00558
F24 0.00024 -0.00055 -0.00050
F25 -0.00040 -0.00063 -0.00045
F26 0.00036 0.00107 -0.00114
F27 0.00719 0.00677 0.00397
F28 -0.00044 0.00010 -0.00213
Ni1 -0.00042 0.00146 0.00034
Ni2 0.00189 -0.00009 -0.00141
Ni3 -0.00116 0.00215 0.00196
Ni4 -0.00012 -0.00291 0.00233
Ni5 0.00018 -0.00014 0.00179
Ni6 0.00027 0.00001 0.00145
Ni7 0.00085 -0.00005 -0.00120
Ni8 -0.00408 0.01026 -0.00495
Fe1 0.00158 0.00203 -0.00111
Fe2 -0.02740 0.01765 -0.02722
Fe3 0.00049 -0.00022 0.00139
Fe4 -0.00049 0.00101 0.00096
Fe5 0.00152 -0.00165 0.00113
Fe6 0.00217 0.03415 -0.02435
Fe7 -0.00144 -0.00035 -0.00055
Fe8 0.00127 -0.00320 -0.00392
Fe9 0.00300 0.00063 -0.00162
Fe10 -0.00123 -0.00043 0.00072
O1 -0.00011 0.00019 0.00068
O2 -0.00210 -0.00187 -0.00044
O3 -0.00094 -0.00030 0.00063
O4 -0.00291 -0.00011 0.00100

F13 moved by 0.00650 -0.01352 0.00001
F1 -0.00056 0.00021 0.00149
F2 -0.00043 0.00012 0.00070
F3 0.00060 -0.00108 0.00085
F4 -0.00642 0.00318 0.00500
F5 0.00040 0.00383 0.00219
F6 -0.00012 0.00005 -0.00005
F7 0.00132 0.00227 0.00074
F8 0.01042 -0.00110 0.00937
F9 0.01329 -0.02437 -0.01106
F10 -0.00079 0.00065 0.00063
F11 0.00056 -0.00031 0.00099
F12 -0.00003 -0.00061 0.00125
F13 -0.04570 0.09105 -0.05748
F14 0.00137 -0.00045 -0.00201
F15 -0.00191 -0.00007 0.00095
F16 -0.00005 -0.00017 0.00081
F17 0.00088 -0.00007 0.00228
F18 -0.00072 -0.00390 -0.00667
F19 -0.00507 -0.00649 0.00778
F20 0.00023 -0.00013 0.00123
F21 0.00034 0.00019 0.00139
F22 -0.00149 -0.00257 0.00041
F23 0.01308 0.00359 -0.00463
F24 -0.00021 -0.00041 0.00108
F25 0.00016 -0.00098 0.00120
F26 0.00054 0.00058 -0.00006
F27 -0.00872 -0.00518 -0.00455
F28 0.00119 -0.00124 0.00266
Ni1 -0.00056 0.00166 -0.00175
Ni2 0.00202 0.00015 -0.00362
Ni3 0.00126 -0.00178 -0.00212
Ni4 -0.00211 0.00387 -0.00126
Ni5 -0.00017 -0.00004 -0.00138
Ni6 0.00051 -0.00019 -0.00179
Ni7 0.00087 -0.00035 -0.00308
Ni8 0.00321 -0.00997 0.00473
Fe1 -0.00131 -0.00032 0.00025
Fe2 0.02967 -0.01863 0.02981
Fe3 -0.00018 0.00034 -0.00210
Fe4 0.00001 0.00069 -0.00247
Fe5 0.00145 -0.00185 -0.00226
Fe6 -0.00120 -0.03106 0.02265
Fe7 -0.00167 -0.00028 -0.00209
Fe8 -0.00107 0.00316 0.00460
Fe9 0.00292 0.00045 -0.00494
Fe10 0.00052 0.00058 -0.00035
O1 0.00006 -0.00133 0.00198
O2 -0.00211 -0.00172 0.00182
O3 -0.00125 0.00002 0.00367
O4 -0.00298 0.00003 0.00322

F13 moved by -0.00112 -0.00085 0.01493
F1 -0.00004 -0.00011 0.00294
F2 -0.00099 0.00044 0.00219
F3 0.00069 -0.00112 0.00185
F4 -0.00888 -0.00143 0.00762
F5 0.00566 0.00788 0.00752
F6 0.00024 -0.00037 0.00137
F7 0.00067 0.00279 0.00233
F8 0.01021 -0.00584 0.00802
F9 0.00574 -0.00859 -0.01141
F10 -0.00118 0.00078 0.00210
F11 0.00111 -0.00063 0.00250
F12 0.00016 -0.00089 0.00235
F13 -0.05864 0.03905 -0.10577
F14 -0.00099 0.00084 0.00117
F15 -0.00135 -0.00042 0.00245
F16 -0.00057 0.00019 0.00225
F17 0.00099 -0.00012 0.00323
F18 0.00030 0.00752 0.00752
F19 -0.00478 -0.01074 0.00921
F20 0.00070 -0.00022 0.00259
F21 -0.00026 0.00062 0.00294
F22 0.00124 -0.00115 -0.00387
F23 0.00633 -0.00055 -0.01010
F24 -0.00065 0.00001 0.00252
F25 0.00066 -0.00131 0.00269
F26 0.00091 0.00052 0.00120
F27 -0.00575 0.00199 -0.00952
F28 0.00195 -0.00231 0.00105
Ni1 -0.00046 0.00154 -0.00334
Ni2 0.00186 0.00003 -0.00515
Ni3 0.00193 -0.00054 -0.00463
Ni4 -0.00122 0.00084 -0.00314
Ni5 -0.00042 0.00014 -0.00435
Ni6 0.00071 -0.00036 -0.00463
Ni7 0.00084 -0.00012 -0.00464
Ni8 0.01885 0.01007 0.03433
Fe1 0.00204 -0.00029 -0.00454
Fe2 0.02521 -0.01379 0.03509
Fe3 -0.00057 0.00053 -0.00519
Fe4 0.00044 0.00042 -0.00547
Fe5 0.00137 -0.00199 -0.00525
Fe6 -0.00039 -0.02027 0.02789
Fe7 -0.00196 -0.00008 -0.00404
Fe8 0.00145 0.00003 0.01133
Fe9 0.00285 0.00028 -0.00784
Fe10 0.00089 -0.00142 -0.00408
O1 -0.00049 -0.00088 0.00460
O2 -0.00218 -0.00170 0.00376
O3 -0.00122 0.00049 0.00518
O4 -0.00296 0.00026 0.00518

F13 moved by 0.00112 0.00085 -0.01493
F1 -0.00164 0.00087 -0.00164
F2 0.00073 -0.00060 -0.00249
F3 0.00033 -0.00096 -0.00121
F4 0.00714 0.00363 -0.00780
F5 -0.00414 -0.00768 -0.00511
F6 -0.00117 0.00025 -0.00310
F7 0.00265 0.00114 -0.00266
F8 -0.00809 0.00471 -0.00757
F9 -0.00576 0.00898 0.00968
F10 0.00030 -0.00015 -0.00232
F11 -0.00065 0.00041 -0.00222
F12 -0.00026 -0.00063 -0.00080
F13 0.05613 -0.03743 0.10608
F14 0.00264 -0.00142 -0.00154
F15 -0.00307 0.00065 -0.00231
F16 0.00100 -0.00086 -0.00233
F17 0.00075 0.00000 0.00026
F18 0.00025 -0.00746 -0.00740
F19 0.00460 0.00975 -0.00980
F20 -0.00058 0.00087 -0.00240
F21 0.00164 -0.00076 -0.00188
F22 0.00042 -0.00047 0.00506
F23 -0.00629 0.00067 0.01106
F24 0.00070 -0.00097 -0.00194
F25 -0.00092 -0.00029 -0.00191
F26 0.00000 0.00113 -0.00240
F27 0.00420 -0.00039 0.00894
F28 -0.00126 0.00121 -0.00058
Ni1 -0.00051 0.00158 0.00193
Ni2 0.00204 0.00003 0.00011
Ni3 -0.00180 0.00092 0.00446
Ni4 -0.00104 0.00014 0.00422
Ni5 0.00043 -0.00033 0.00476
Ni6 0.00006 0.00019 0.00429
Ni7 0.00088 -0.00027 0.00037
Ni8 -0.02096 -0.01040 -0.03508
Fe1 -0.00180 0.00204 0.00365
Fe2 -0.02288 0.01242 -0.03337
Fe3 0.00089 -0.00040 0.00447
Fe4 -0.00092 0.00127 0.00397
Fe5 0.00158 -0.00150 0.00413
Fe6 0.00090 0.02164 -0.02808
Fe7 -0.00115 -0.00054 0.00138
Fe8 -0.00137 -0.00012 -0.01044
Fe9 0.00308 0.00081 0.00129
Fe10 -0.00158 0.00152 0.00444
O1 0.00046 -0.00023 -0.00193
O2 -0.00202 -0.00190 -0.00237
O3 -0.00096 -0.00075 -0.00088
O4 -0.00292 -0.00035 -0.00097

F14 moved by 0.01500 -0.00005 -0.00004
F1 -0.00055 0.00023 0.00148
F2 -0.00070 -0.00020 0.00105
F3 0.00058 -0.00108 0.00087
F4 -0.00117 0.00128 0.00081
F5 0.02833 -0.00124 -0.00919
F6 0.00443 -0.00868 0.00870
F7 0.00130 0.00226 0.00074
F8 0.00129 -0.00098 0.00113
F9 -0.00366 -0.00134 0.00043
F10 0.00271 0.00313 -0.00672
F11 0.00027 -0.00037 0.00082
F12 0.00004 -0.00082 0.00136
F13 -0.00044 0.00027 -0.00142
F14 -0.10256 0.00007 -0.05912
F15 -0.00193 -0.00008 0.00094
F16 0.00058 0.00004 0.00068
F17 0.00091 -0.00008 0.00228
F18 -0.00019 0.00031 0.00090
F19 0.00245 -0.01353 -0.00507
F20 0.00093 0.00261 0.00004
F21 0.00036 0.00018 0.00140
F22 0.00129 -0.00075 0.00162
F23 0.00323 0.00691 0.00806
F24 -0.00383 0.00344 0.00509
F25 0.00037 -0.00080 0.00109
F26 0.00056 0.00076 0.00002
F27 0.00031 -0.00005 0.00223
F28 0.00226 0.00921 -0.00418
Ni1 -0.00049 0.00156 -0.00166
Ni2 0.00194 0.00004 -0.00345
Ni3 0.01098 0.00112 0.00463
Ni4 -0.00116 0.00058 -0.00098
Ni5 -0.00368 -0.00058 -0.00175
Ni6 0.00049 -0.00022 -0.00186
Ni7 0.00084 -0.00018 -0.00310
Ni8 0.00162 -0.00009 -0.00218
Fe1 0.00002 0.00095 -0.00204
Fe2 -0.00311 -0.00047 0.00457
Fe3 0.00037 0.00211 -0.00007
Fe4 0.00018 0.00066 -0.00242
Fe5 0.00144 -0.00183 -0.00227
Fe6 0.00014 -0.00097 -0.00047
Fe7 -0.00170 -0.00023 -0.00230
Fe8 0.02906 -0.01761 0.02905
Fe9 0.00292 0.00044 -0.00494
Fe10 0.02930 0.01640 0.02444
O1 -0.00007 -0.00057 0.00246
O2 -0.00213 -0.00175 0.00180
O3 -0.00117 -0.00011 0.00327
O4 -0.00295 0.00007 0.00323

F14 moved by -0.01500 0.00005 0.00004
F1 -0.00112 0.00053 -0.00021
F2 0.00044 0.00004 -0.00136
F3 0.00044 -0.00101 -0.00024
F4 -0.00077 0.00081 -0.00080
F5 -0.02696 0.00126 0.01131
F6 -0.00537 0.00838 -0.01026
F7 0.00200 0.00166 -0.00108
F8 0.00109 -0.00029 -0.00046
F9 0.00358 0.00167 -0.00203
F10 -0.00351 -0.00257 0.00654
F11 0.00020 0.00016 -0.00055
F12 -0.00015 -0.00069 0.00020
F13 -0.00114 0.00112 0.00223
F14 0.10319 -0.00406 0.05916
F15 -0.00249 0.00030 -0.00082
F16 -0.00015 -0.00071 -0.00079
F17 0.00081 -0.00004 0.00119
F18 0.00079 -0.00005 -0.00064
F19 -0.00265 0.01282 0.00427
F20 -0.00080 -0.00190 0.00016
F21 0.00100 -0.00033 -0.00032
F22 0.00036 -0.00083 -0.00055
F23 -0.00318 -0.00678 -0.00712
F24 0.00385 -0.00441 -0.00451
F25 -0.00065 -0.00079 -0.00030
F26 0.00035 0.00089 -0.00122
F27 -0.00191 0.00165 -0.00283
F28 -0.00158 -0.01029 0.00470
Ni1 -0.00048 0.00156 0.00025
Ni2 0.00198 0.00002 -0.00157
Ni3 -0.01080 -0.00038 -0.00500
Ni4 -0.00109 0.00041 0.00206
Ni5 0.00366 0.00041 0.00217
Ni6 0.00028 0.00005 0.00153
Ni7 0.00088 -0.00020 -0.00116
Ni8 -0.00278 0.00013 0.00172
Fe1 0.00024 0.00076 0.00119
Fe2 0.00352 0.00026 -0.00399
Fe3 -0.00008 -0.00198 -0.00063
Fe4 -0.00067 0.00104 0.00094
Fe5 0.00151 -0.00167 0.00118
Fe6 0.00046 0.00112 0.00057
Fe7 -0.00141 -0.00040 -0.00035
Fe8 -0.03042 0.01895 -0.03047
Fe9 0.00301 0.00065 -0.00158
Fe10 -0.02753 -0.01465 -0.02226
O1 0.00000 -0.00053 0.00022
O2 -0.00204 -0.00182 -0.00044
O3 -0.00101 -0.00013 0.00101
O4 -0.00290 -0.00013 0.00094

F14 moved by -0.00650 0.01352 -0.00001
F1 -0.00111 0.00057 -0.00022
F2 0.00007 0.00026 -0.00090
F3 0.00044 -0.00101 -0.00025
F4 -0.00057 0.00072 -0.00081
F5 -0.01207 -0.00186 0.00617
F6 -0.01086 -0.00032 -0.01002
F7 0.00203 0.00167 -0.00108
F8 0.00091 -0.00061 -0.00055
F9 0.00503 0.00511 -0.00713
F10 0.00434 -0.00255 -0.00415
F11 -0.00006 -0.00020 -0.00052
F12 -0.00014 -0.00067 0.00018
F13 -0.00162 0.00071 0.00213
F14 0.04841 -0.10574 0.06839
F15 -0.00253 0.00030 -0.00083
F16 0.00038 -0.00089 -0.00129
F17 0.00081 -0.00004 0.00118
F18 0.00065 -0.00003 -0.00066
F19 -0.01101 0.02541 0.00983
F20 0.00155 0.00303 -0.00027
F21 0.00107 -0.00033 -0.00036
F22 0.00062 -0.00054 -0.00057
F23 -0.00072 -0.00637 -0.00220
F24 0.00005 0.00340 0.00621
F25 -0.00030 -0.00035 -0.00026
F26 0.00034 0.00089 -0.00123
F27 -0.00216 -0.00013 -0.00232
F28 0.00930 0.00600 0.00468
Ni1 -0.00049 0.00159 0.00025
Ni2 0.00198 0.00002 -0.00157
Ni3 -0.00304 0.04419 -0.02705
Ni4 -0.00101 0.00047 0.00209
Ni5 0.00107 -0.00338 0.00206
Ni6 0.00013 0.00015 0.00141
Ni7 0.00089 -0.00021 -0.00112
Ni8 -0.00171 -0.00023 0.00052
Fe1 0.00022 0.00068 0.00125
Fe2 0.00069 -0.00185 -0.00480
Fe3 0.00202 0.00124 -0.00057
Fe4 -0.00051 0.00094 0.00107
Fe5 0.00156 -0.00167 0.00118
Fe6 -0.00124 0.00172 0.00196
Fe7 -0.00144 -0.00041 -0.00030
Fe8 -0.03155 0.02475 -0.03383
Fe9 0.00302 0.00064 -0.00158
Fe10 0.00275 0.00756 -0.00582
O1 0.00001 -0.00049 0.00019
O2 -0.00211 -0.00185 -0.00045
O3 -0.00108 -0.00011 0.00097
O4 -0.00295 -0.00015 0.00096

F14 moved by 0.00650 -0.01352 0.00001
F1 -0.00056 0.00019 0.00149
F2 -0.00031 -0.00036 0.00058
F3 0.00057 -0.00108 0.00088
F4 -0.00130 0.00129 0.00072
F5 0.01332 0.00183 -0.00378
F6 0.01011 0.00026 0.00848
F7 0.00134 0.00224 0.00078
F8 0.00147 -0.00069 0.00118
F9 -0.00495 -0.00466 0.00531
F10 -0.00521 0.00327 0.00386
F11 0.00052 0.00001 0.00079
F12 0.00004 -0.00080 0.00137
F13 0.00001 0.00066 -0.00131
F14 -0.04408 0.10829 -0.06887
F15 -0.00192 -0.00004 0.00096
F16 0.00006 0.00021 0.00119
F17 0.00090 -0.00007 0.00225
F18 -0.00002 0.00014 0.00100
F19 0.01082 -0.02633 -0.01100
F20 -0.00146 -0.00245 0.00048
F21 0.00038 0.00019 0.00140
F22 0.00099 -0.00112 0.00168
F23 0.00084 0.00681 0.00355
F24 0.00008 -0.00436 -0.00560
F25 0.00002 -0.00122 0.00105
F26 0.00056 0.00077 0.00003
F27 0.00043 0.00207 0.00158
F28 -0.00870 -0.00713 -0.00420
Ni1 -0.00049 0.00157 -0.00168
Ni2 0.00192 0.00003 -0.00347
Ni3 0.00295 -0.04805 0.02967
Ni4 -0.00124 0.00054 -0.00097
Ni5 -0.00107 0.00321 -0.00163
Ni6 0.00063 -0.00032 -0.00174
Ni7 0.00086 -0.00018 -0.00307
Ni8 0.00065 0.00014 -0.00106
Fe1 0.00010 0.00103 -0.00208
Fe2 -0.00040 0.00144 0.00535
Fe3 -0.00171 -0.00110 -0.00012
Fe4 0.00005 0.00074 -0.00259
Fe5 0.00150 -0.00186 -0.00231
Fe6 0.00186 -0.00151 -0.00179
Fe7 -0.00173 -0.00026 -0.00227
Fe8 0.02952 -0.02388 0.03211
Fe9 0.00292 0.00044 -0.00496
Fe10 -0.00374 -0.00770 0.00598
O1 -0.00011 -0.00047 0.00252
O2 -0.00220 -0.00176 0.00178
O3 -0.00124 -0.00002 0.00322
O4 -0.00298 0.00009 0.00325

F14 moved by -0.00112 -0.00085 0.01493
F1 -0.00003 -0.00013 0.00292
F2 -0.00135 0.00019 0.00216
F3 0.00069 -0.00114 0.00185
F4 -0.00189 0.00151 0.00225
F5 0.00837 -0.00093 -0.00851
F6 0.00978 -0.00483 0.00693
F7 0.00067 0.00279 0.00234
F8 0.00187 -0.00109 0.00261
F9 -0.00512 -0.00796 0.00638
F10 -0.00815 -0.00307 0.00904
F11 0.00107 -0.00057 0.00245
F12 0.00020 -0.00092 0.00239
F13 -0.00247 0.00191 0.00177
F14 -0.04986 0.05390 -0.10789
F15 -0.00134 -0.00041 0.00246
F16 -0.00056 0.00071 0.00239
F17 0.00099 -0.00011 0.00322
F18 -0.00059 0.00059 0.00240
F19 0.00458 -0.00794 -0.01174
F20 -0.00018 -0.00055 -0.00422
F21 -0.00026 0.00063 0.00294
F22 0.00149 -0.00121 0.00297
F23 0.00645 0.00849 0.00863
F24 -0.00050 0.00561 0.00569
F25 0.00086 -0.00151 0.00283
F26 0.00076 0.00064 0.00111
F27 0.00165 0.00009 0.00056
F28 -0.00467 0.00072 -0.00894
Ni1 -0.00049 0.00156 -0.00333
Ni2 0.00189 0.00003 -0.00510
Ni3 -0.00153 -0.03018 0.03836
Ni4 -0.00133 0.00065 -0.00380
Ni5 -0.00010 0.00052 -0.00367
Ni6 0.00070 -0.00036 -0.00462
Ni7 0.00083 -0.00015 -0.00474
Ni8 0.00064 -0.00117 -0.00449
Fe1 0.00017 0.00105 -0.00498
Fe2 0.00121 -0.00106 0.01123
Fe3 0.00125 -0.00123 -0.00413
Fe4 0.00039 0.00048 -0.00543
Fe5 0.00139 -0.00200 -0.00526
Fe6 0.00236 -0.00053 -0.00438
Fe7 -0.00196 -0.00011 -0.00402
Fe8 0.02293 -0.01687 0.03585
Fe9 0.00285 0.00028 -0.00785
Fe10 0.01300 0.00559 0.02475
O1 -0.00018 -0.00053 0.00448
O2 -0.00220 -0.00168 0.00374
O3 -0.00129 0.00006 0.00519
O4 -0.00296 0.00026 0.00522

F14 moved by 0.00112 0.00085 -0.01493
F1 -0.00165 0.00089 -0.00164
F2 0.00110 -0.00034 -0.00247
F3 0.00033 -0.00095 -0.00122
F4 -0.00004 0.00057 -0.00227
F5 -0.00701 0.00101 0.01087
F6 -0.01042 0.00456 -0.00845
F7 0.00267 0.00113 -0.00267
F8 0.00052 -0.00020 -0.00196
F9 0.00515 0.00859 -0.00826
F10 0.00705 0.00356 -0.00903
F11 -0.00060 0.00036 -0.00218
F12 -0.00031 -0.00058 -0.00084
F13 0.00094 -0.00055 -0.00096
F14 0.05298 -0.05396 0.10790
F15 -0.00310 0.00065 -0.00232
F16 0.00100 -0.00137 -0.00248
F17 0.00073 -0.00001 0.00024
F18 0.00120 -0.00036 -0.00212
F19 -0.00479 0.00724 0.01093
F20 0.00027 0.00117 0.00429
F21 0.00165 -0.00076 -0.00189
F22 0.00017 -0.00040 -0.00190
F23 -0.00662 -0.00844 -0.00773
F24 0.00058 -0.00644 -0.00504
F25 -0.00113 -0.00009 -0.00206
F26 0.00014 0.00101 -0.00231
F27 -0.00320 0.00154 -0.00110
F28 0.00537 -0.00181 0.00944
Ni1 -0.00049 0.00158 0.00192
Ni2 0.00202 0.00002 0.00007
Ni3 0.00174 0.02857 -0.03772
Ni4 -0.00092 0.00034 0.00489
Ni5 0.00012 -0.00070 0.00408
Ni6 0.00006 0.00018 0.00430
Ni7 0.00090 -0.00024 0.00050
Ni8 -0.00180 0.00123 0.00402
Fe1 0.00010 0.00065 0.00414
Fe2 -0.00082 0.00070 -0.01085
Fe3 -0.00090 0.00133 0.00346
Fe4 -0.00086 0.00122 0.00394
Fe5 0.00159 -0.00151 0.00415
Fe6 -0.00182 0.00070 0.00452
Fe7 -0.00116 -0.00053 0.00139
Fe8 -0.02482 0.01803 -0.03641
Fe9 0.00308 0.00080 0.00131
Fe10 -0.01325 -0.00532 -0.02439
O1 0.00012 -0.00055 -0.00181
O2 -0.00202 -0.00191 -0.00238
O3 -0.00091 -0.00028 -0.00093
O4 -0.00292 -0.00033 -0.00101

F15 moved by 0.01500 -0.00005 -0.00004
F1 0.00223 0.01118 -0.00282
F2 0.00355 0.00098 -0.00592
F3 0.00002 -0.00164 0.00173
F4 -0.00137 0.00128 0.00088
F5 0.00038 0.00024 0.00202
F6 -0.00004 0.00000 -0.00022
F7 0.00450 -0.01013 -0.00526
F8 0.00152 -0.00084 0.00119
F9 -0.00034 0.00039 0.00006
F10 -0.00098 0.00025 0.00111
F11 0.00184 0.00284 0.00098
F12 -0.00020 -0.00081 0.00140
F13 -0.00046 0.00050 0.00129
F14 0.00113 -0.00051 0.00069
F15 -0.11212 -0.00671 -0.06366
F16 -0.00436 0.00222 0.00346
F17 0.00088 -0.00013 -0.00078
F18 -0.00003 0.00037 0.00098
F19 -0.00036 -0.00020 0.00048
F20 0.00011 0.00002 0.00075
F21 0.02398 -0.00091 -0.00750
F22 0.00114 -0.00098 0.00136
F23 -0.00030 0.00027 0.00134
F24 0.00023 -0.00020 0.00104
F25 0.00364 -0.01046 0.00996
F26 0.00063 0.00087 0.00000
F27 -0.00045 0.00056 0.00060
F28 0.00062 -0.00072 0.00112
Ni1 -0.00038 0.00054 -0.00120
Ni2 0.00210 0.00034 -0.00260
Ni3 0.00038 0.00005 -0.00167
Ni4 -0.00119 0.00047 -0.00100
Ni5 -0.00343 -0.00048 -0.00162
Ni6 0.04354 0.01724 0.02748
Ni7 -0.00003 0.00021 -0.00268
Ni8 -0.00048 -0.00004 -0.00185
Fe1 0.00021 0.00097 -0.00211
Fe2 -0.00003 -0.00005 -0.00152
Fe3 0.00018 0.00230 -0.00028
Fe4 0.00555 0.00683 0.00420
Fe5 0.03085 -0.01606 0.02654
Fe6 0.00053 -0.00007 -0.00168
Fe7 0.00021 -0.00036 -0.00142
Fe8 -0.00017 0.00009 -0.00143
Fe9 0.00091 0.00176 0.00288
Fe10 -0.00013 -0.00017 -0.00167
O1 -0.00037 -0.00072 0.00257
O2 0.00209 0.00161 0.00694
O3 -0.00076 0.00004 0.00339
O4 -0.00494 -0.00223 0.00247

F15 moved by -0.01500 0.00005 0.00004
F1 -0.00396 -0.01051 0.00412
F2 -0.00382 -0.00107 0.00556
F3 0.00098 -0.00044 -0.00107
F4 -0.00060 0.00086 -0.00087
F5 0.00097 -0.00016 0.00026
F6 -0.00090 -0.00012 -0.00149
F7 -0.00115 0.01393 0.00483
F8 0.00089 -0.00044 -0.00053
F9 0.00030 -0.00002 -0.00170
F10 0.00008 0.00039 -0.00135
F11 -0.00142 -0.00316 -0.00077
F12 0.00010 -0.00071 0.00015
F13 -0.00108 0.00089 -0.00045
F14 0.00056 -0.00009 -0.00108
F15 0.10984 0.01054 0.06457
F16 0.00487 -0.00285 -0.00347
F17 0.00084 0.00002 0.00427
F18 0.00065 -0.00005 -0.00072
F19 0.00022 -0.00055 -0.00123
F20 0.00003 0.00062 -0.00056
F21 -0.02276 0.00085 0.00860
F22 0.00055 -0.00059 -0.00032
F23 0.00028 -0.00010 -0.00039
F24 -0.00019 -0.00076 -0.00046
F25 -0.00387 0.00903 -0.00941
F26 0.00028 0.00078 -0.00120
F27 -0.00107 0.00095 -0.00115
F28 -0.00002 -0.00038 -0.00064
Ni1 -0.00061 0.00257 -0.00019
Ni2 0.00182 -0.00029 -0.00243
Ni3 -0.00024 0.00033 0.00149
Ni4 -0.00105 0.00051 0.00206
Ni5 0.00344 0.00028 0.00203
Ni6 -0.04629 -0.01952 -0.03055
Ni7 0.00175 -0.00060 -0.00160
Ni8 -0.00071 0.00012 0.00142
Fe1 0.00005 0.00075 0.00125
Fe2 0.00042 -0.00028 0.00204
Fe3 0.00016 -0.00217 -0.00044
Fe4 -0.00611 -0.00543 -0.00545
Fe5 -0.02631 0.01144 -0.02574
Fe6 0.00002 0.00024 0.00179
Fe7 -0.00330 -0.00026 -0.00122
Fe8 0.00025 -0.00020 0.00215
Fe9 0.00502 -0.00081 -0.00947
Fe10 -0.00056 0.00027 0.00203
O1 0.00033 -0.00044 0.00008
O2 -0.00627 -0.00519 -0.00539
O3 -0.00141 -0.00034 0.00092
O4 -0.00096 0.00216 0.00175

F15 moved by -0.00650 0.01352 -0.00001
F1 0.00710 0.00734 0.00454
F2 0.00453 -0.00165 -0.00447
F3 -0.00003 -0.00059 -0.00047
F4 -0.00060 0.00084 -0.00086
F5 0.00099 -0.00018 0.00026
F6 -0.00068 0.00037 -0.00156
F7 -0.01075 0.02748 0.00987
F8 0.00089 -0.00045 -0.00051
F9 0.00029 -0.00002 -0.00170
F10 -0.00027 0.00080 -0.00086
F11 0.00224 0.00155 -0.00007
F12 -0.00007 -0.00066 0.00015
F13 -0.00109 0.00089 -0.00044
F14 0.00056 -0.00014 -0.00107
F15 0.03676 -0.08926 0.05562
F16 0.00096 0.00367 0.00612
F17 0.00091 -0.00029 0.00419
F18 0.00066 -0.00007 -0.00071
F19 0.00021 -0.00054 -0.00125
F20 -0.00018 0.00026 -0.00059
F21 -0.00963 -0.00328 0.00433
F22 0.00054 -0.00059 -0.00031
F23 0.00028 -0.00010 -0.00036
F24 0.00013 -0.00103 -0.00093
F25 -0.01002 -0.00058 -0.00962
F26 0.00041 0.00078 -0.00126
F27 -0.00108 0.00096 -0.00114
F28 0.00002 -0.00036 -0.00062
Ni1 -0.00125 0.00156 -0.00016
Ni2 0.00242 -0.00050 -0.00192
Ni3 -0.00010 0.00025 0.00162
Ni4 -0.00104 0.00053 0.00206
Ni5 0.00124 -0.00358 0.00219
Ni6 -0.00322 0.01106 -0.00353
Ni7 0.00107 -0.00023 -0.00204
Ni8 -0.00069 0.00012 0.00140
Fe1 0.00002 0.00073 0.00117
Fe2 0.00042 -0.00029 0.00203
Fe3 0.00199 0.00097 -0.00050
Fe4 0.00286 0.03511 -0.02642
Fe5 -0.02219 0.01071 -0.02638
Fe6 0.00002 0.00022 0.00178
Fe7 -0.00296 0.00126 -0.00124
Fe8 0.00025 -0.00019 0.00213
Fe9 0.00485 -0.00186 -0.00865
Fe10 -0.00071 0.00036 0.00190
O1 0.00016 -0.00088 -0.00001
O2 -0.00414 -0.00430 -0.00185
O3 -0.00117 0.00006 0.00091
O4 -0.00086 0.00371 -0.00078

F15 moved by 0.00650 -0.01352 0.00001
F1 -0.00878 -0.00653 -0.00330
F2 -0.00478 0.00150 0.00416
F3 0.00102 -0.00143 0.00108
F4 -0.00136 0.00128 0.00089
F5 0.00037 0.00025 0.00201
F6 -0.00025 -0.00049 -0.00016
F7 0.01400 -0.02368 -0.01016
F8 0.00151 -0.00083 0.00118
F9 -0.00034 0.00039 0.00006
F10 -0.00062 -0.00016 0.00063
F11 -0.00171 -0.00174 0.00028
F12 -0.00002 -0.00087 0.00141
F13 -0.00046 0.00051 0.00129
F14 0.00116 -0.00047 0.00068
F15 -0.04356 0.08709 -0.05541
F16 -0.00060 -0.00431 -0.00623
F17 0.00078 0.00017 -0.00076
F18 -0.00005 0.00036 0.00098
F19 -0.00034 -0.00020 0.00047
F20 0.00030 0.00040 0.00078
F21 0.01104 0.00311 -0.00336
F22 0.00115 -0.00098 0.00138
F23 -0.00030 0.00027 0.00135
F24 -0.00009 0.00007 0.00151
F25 0.00965 -0.00114 0.01020
F26 0.00049 0.00086 0.00006
F27 -0.00045 0.00056 0.00060
F28 0.00060 -0.00075 0.00111
Ni1 0.00030 0.00157 -0.00124
Ni2 0.00147 0.00054 -0.00313
Ni3 0.00023 0.00013 -0.00181
Ni4 -0.00121 0.00045 -0.00101
Ni5 -0.00121 0.00338 -0.00178
Ni6 0.00422 -0.01106 0.00345
Ni7 0.00068 -0.00013 -0.00220
Ni8 -0.00048 -0.00005 -0.00185
Fe1 0.00024 0.00098 -0.00204
Fe2 -0.00002 -0.00005 -0.00152
Fe3 -0.00166 -0.00086 -0.00022
Fe4 -0.00280 -0.03059 0.02306
Fe5 0.02677 -0.01465 0.02695
Fe6 0.00054 -0.00007 -0.00168
Fe7 -0.00008 -0.00193 -0.00136
Fe8 -0.00017 0.00009 -0.00142
Fe9 0.00119 0.00300 0.00210
Fe10 0.00001 -0.00026 -0.00154
O1 -0.00023 -0.00023 0.00271
O2 0.00001 0.00064 0.00329
O3 -0.00100 -0.00033 0.00340
O4 -0.00512 -0.00379 0.00510

F15 moved by -0.00112 -0.00085 0.01493
F1 -0.00525 0.00077 -0.00834
F2 -0.00666 -0.00130 0.00616
F3 0.00249 -0.00167 0.00035
F4 -0.00204 0.00164 0.00241
F5 -0.00020 0.00060 0.00355
F6 0.00056 -0.00073 0.00154
F7 0.00672 -0.00701 -0.01144
F8 0.00206 -0.00118 0.00266
F9 -0.00088 0.00074 0.00159
F10 -0.00161 0.00047 0.00227
F11 0.00033 -0.00021 -0.00408
F12 0.00011 -0.00082 0.00233
F13 0.00008 0.00018 0.00281
F14 0.00173 -0.00087 0.00219
F15 -0.05760 0.03698 -0.09925
F16 0.00008 0.00585 0.00620
F17 -0.00053 0.00081 0.00359
F18 -0.00066 0.00070 0.00246
F19 -0.00087 0.00013 0.00196
F20 0.00087 -0.00014 0.00240
F21 0.00517 -0.00147 -0.01012
F22 0.00167 -0.00132 0.00284
F23 -0.00080 0.00059 0.00287
F24 -0.00075 0.00058 0.00270
F25 0.00991 -0.00667 0.00915
F26 0.00073 0.00065 0.00107
F27 0.00008 0.00022 0.00213
F28 0.00119 -0.00108 0.00262
Ni1 0.00025 0.00069 -0.00237
Ni2 0.00153 -0.00032 -0.00469
Ni3 0.00040 0.00000 -0.00464
Ni4 -0.00130 0.00054 -0.00374
Ni5 -0.00048 0.00056 -0.00373
Ni6 0.02151 0.01135 0.03678
Ni7 0.00074 0.00068 -0.00440
Ni8 -0.00026 -0.00020 -0.00470
Fe1 0.00027 0.00108 -0.00498
Fe2 -0.00040 0.00015 -0.00462
Fe3 0.00127 -0.00082 -0.00410
Fe4 -0.00173 -0.02220 0.02922
Fe5 0.02171 -0.01500 0.03175
Fe6 0.00098 -0.00034 -0.00470
Fe7 -0.00170 0.00010 -0.00477
Fe8 -0.00053 0.00033 -0.00452
Fe9 0.00454 0.00019 0.00784
Fe10 0.00028 -0.00040 -0.00459
O1 -0.00030 -0.00068 0.00434
O2 0.00318 0.00224 0.00649
O3 -0.00119 0.00017 0.00550
O4 -0.00467 -0.00456 0.00401

F15 moved by 0.00112 0.00085 -0.01493
F1 0.00355 0.00007 0.00959
F2 0.00657 0.00117 -0.00661
F3 -0.00144 -0.00042 0.00027
F4 0.00008 0.00047 -0.00240
F5 0.00155 -0.00053 -0.00129
F6 -0.00149 0.00061 -0.00327
F7 -0.00337 0.01095 0.01102
F8 0.00034 -0.00009 -0.00199
F9 0.00085 -0.00037 -0.00323
F10 0.00074 0.00017 -0.00250
F11 0.00014 -0.00005 0.00447
F12 -0.00021 -0.00070 -0.00078
F13 -0.00163 0.00123 -0.00196
F14 -0.00001 0.00026 -0.00259
F15 0.05281 -0.03688 0.09954
F16 0.00031 -0.00667 -0.00640
F17 0.00221 -0.00091 -0.00004
F18 0.00126 -0.00041 -0.00220
F19 0.00073 -0.00088 -0.00275
F20 -0.00074 0.00079 -0.00220
F21 -0.00373 0.00131 0.01110
F22 0.00001 -0.00025 -0.00178
F23 0.00078 -0.00042 -0.00188
F24 0.00079 -0.00155 -0.00212
F25 -0.01050 0.00524 -0.00863
F26 0.00017 0.00100 -0.00228
F27 -0.00162 0.00130 -0.00267
F28 -0.00057 -0.00004 -0.00214
Ni1 -0.00122 0.00242 0.00097
Ni2 0.00238 0.00038 -0.00034
Ni3 -0.00026 0.00039 0.00446
Ni4 -0.00094 0.00045 0.00480
Ni5 0.00047 -0.00075 0.00414
Ni6 -0.02185 -0.01207 -0.03750
Ni7 0.00098 -0.00106 0.00012
Ni8 -0.00091 0.00027 0.00426
Fe1 -0.00002 0.00063 0.00411
Fe2 0.00079 -0.00049 0.00514
Fe3 -0.00098 0.00098 0.00335
Fe4 0.00125 0.02536 -0.03109
Fe5 -0.01718 0.01059 -0.03190
Fe6 -0.00043 0.00049 0.00480
Fe7 -0.00142 -0.00071 0.00210
Fe8 0.00061 -0.00044 0.00524
Fe9 0.00138 0.00092 -0.01422
Fe10 -0.00098 0.00050 0.00495
O1 0.00026 -0.00046 -0.00167
O2 -0.00727 -0.00578 -0.00503
O3 -0.00096 -0.00044 -0.00119
O4 -0.00123 0.00439 0.00023

F16 moved by 0.01500 -0.00005 -0.00004
F1 0.00284 0.00649 -0.00645
F2 0.00230 0.00982 0.00386
F3 0.00057 -0.00097 -0.00014
F4 -0.00062 0.00086 -0.00080
F5 0.00070 -0.00022 0.00054
F6 0.00320 0.00280 0.00605
F7 0.00238 0.00134 0.00279
F8 0.00091 -0.00045 -0.00046
F9 0.00025 -0.00001 -0.00166
F10 0.00415 -0.00883 -0.01000
F11 0.02735 -0.00147 0.00826
F12 -0.00013 -0.00071 0.00022
F13 -0.00107 0.00088 -0.00038
F14 0.00122 0.00006 -0.00093
F15 -0.00684 -0.00131 -0.00054
F16 -0.11290 -0.00549 0.05949
F17 0.00073 -0.00007 0.00123
F18 0.00064 -0.00005 -0.00066
F19 0.00041 -0.00033 -0.00103
F20 -0.00383 0.00386 -0.00443
F21 0.00212 -0.00237 -0.00215
F22 0.00056 -0.00061 -0.00026
F23 0.00026 -0.00007 -0.00032
F24 0.00076 0.00158 0.00020
F25 0.00213 -0.01283 0.00425
F26 0.00034 0.00089 -0.00117
F27 -0.00104 0.00094 -0.00108
F28 -0.00021 -0.00072 -0.00094
Ni1 -0.00046 0.00162 0.00027
Ni2 0.00197 0.00002 -0.00171
Ni3 -0.00370 -0.00029 0.00180
Ni4 -0.00108 0.00045 0.00199
Ni5 0.01237 0.00174 -0.00431
Ni6 0.03305 -0.01358 -0.02505
Ni7 0.00093 -0.00022 -0.00120
Ni8 -0.00070 0.00012 0.00130
Fe1 0.00010 0.00080 0.00111
Fe2 0.00058 -0.00033 0.00189
Fe3 0.03492 0.01886 -0.02763
Fe4 -0.00321 0.00076 -0.00479
Fe5 0.00114 -0.00290 -0.00059
Fe6 0.00004 0.00022 0.00167
Fe7 -0.00145 -0.00042 -0.00036
Fe8 0.00023 -0.00024 0.00210
Fe9 0.00477 0.00085 -0.00172
Fe10 -0.00036 0.00222 -0.00030
O1 0.00002 -0.00053 0.00026
O2 -0.00195 -0.00175 -0.00055
O3 -0.00102 -0.00020 0.00111
O4 -0.00331 -0.00022 0.00122

F16 moved by -0.01500 0.00005 0.00004
F1 -0.00450 -0.00579 0.00786
F2 -0.00251 -0.00996 -0.00419
F3 0.00045 -0.00111 0.00078
F4 -0.00134 0.00126 0.00082
F5 0.00065 0.00029 0.00173
F6 -0.00408 -0.00299 -0.00784
F7 0.00093 0.00257 -0.00310
F8 0.00149 -0.00083 0.00113
F9 -0.00029 0.00037 0.00002
F10 -0.00506 0.00930 0.00958
F11 -0.02699 0.00121 -0.00787
F12 0.00003 -0.00081 0.00133
F13 -0.00048 0.00053 0.00122
F14 0.00050 -0.00067 0.00054
F15 0.00245 0.00149 0.00061
F16 0.11265 0.00128 -0.05992
F17 0.00100 -0.00005 0.00224
F18 -0.00003 0.00033 0.00093
F19 -0.00055 -0.00041 0.00024
F20 0.00394 -0.00321 0.00462
F21 -0.00074 0.00228 0.00327
F22 0.00112 -0.00096 0.00132
F23 -0.00027 0.00024 0.00131
F24 -0.00071 -0.00246 0.00034
F25 -0.00243 0.01127 -0.00355
F26 0.00056 0.00076 -0.00003
F27 -0.00050 0.00058 0.00054
F28 0.00084 -0.00040 0.00141
Ni1 -0.00051 0.00149 -0.00168
Ni2 0.00194 0.00004 -0.00332
Ni3 0.00381 0.00068 -0.00197
Ni4 -0.00117 0.00054 -0.00093
Ni5 -0.01227 -0.00166 0.00496
Ni6 -0.03428 0.01497 0.02701
Ni7 0.00079 -0.00016 -0.00308
Ni8 -0.00047 -0.00005 -0.00175
Fe1 0.00014 0.00091 -0.00198
Fe2 -0.00018 -0.00001 -0.00136
Fe3 -0.03197 -0.01697 0.02487
Fe4 0.00275 0.00105 0.00327
Fe5 0.00185 -0.00059 -0.00052
Fe6 0.00052 -0.00007 -0.00157
Fe7 -0.00165 -0.00021 -0.00229
Fe8 -0.00014 0.00013 -0.00139
Fe9 0.00115 0.00023 -0.00481
Fe10 -0.00036 -0.00212 0.00067
O1 -0.00008 -0.00059 0.00241
O2 -0.00225 -0.00184 0.00194
O3 -0.00114 -0.00006 0.00319
O4 -0.00257 0.00014 0.00299

F16 moved by -0.00650 0.01352 -0.00001
F1 -0.00031 -0.00509 0.00134
F2 0.00817 0.00634 -0.00403
F3 0.00052 -0.00116 0.00073
F4 -0.00134 0.00125 0.00085
F5 0.00039 -0.00005 0.00176
F6 0.00411 -0.00315 0.00283
F7 0.00072 0.00178 -0.00309
F8 0.00148 -0.00083 0.00115
F9 -0.00032 0.00036 0.00003
F10 -0.01116 0.00045 0.00985
F11 -0.01170 -0.00249 -0.00475
F12 0.00003 -0.00080 0.00135
F13 -0.00049 0.00053 0.00123
F14 0.00104 -0.00085 0.00106
F15 0.00216 0.00580 0.00647
F16 0.04689 -0.10540 -0.06486
F17 0.00089 0.00001 0.00226
F18 -0.00004 0.00032 0.00094
F19 -0.00024 0.00006 0.00023
F20 -0.00022 0.00423 -0.00599
F21 -0.00213 0.00099 0.00347
F22 0.00112 -0.00097 0.00135
F23 -0.00026 0.00026 0.00134
F24 0.00176 0.00229 0.00076
F25 -0.01200 0.02259 -0.00702
F26 0.00057 0.00075 -0.00001
F27 -0.00047 0.00057 0.00055
F28 0.00048 -0.00019 0.00098
Ni1 -0.00048 0.00144 -0.00159
Ni2 0.00193 -0.00003 -0.00333
Ni3 0.00130 -0.00319 -0.00196
Ni4 -0.00117 0.00053 -0.00095
Ni5 -0.00261 0.04381 0.02652
Ni6 -0.02809 0.02529 0.02773
Ni7 0.00082 -0.00009 -0.00308
Ni8 -0.00046 -0.00005 -0.00179
Fe1 0.00016 0.00092 -0.00201
Fe2 -0.00005 -0.00009 -0.00151
Fe3 0.00140 0.00655 0.00666
Fe4 0.00038 -0.00091 0.00405
Fe5 0.00079 0.00014 -0.00194
Fe6 0.00053 -0.00007 -0.00161
Fe7 -0.00165 -0.00017 -0.00238
Fe8 -0.00030 0.00023 -0.00127
Fe9 0.00214 -0.00074 -0.00330
Fe10 0.00177 0.00107 0.00054
O1 -0.00010 -0.00058 0.00244
O2 -0.00200 -0.00157 0.00203
O3 -0.00115 -0.00003 0.00322
O4 -0.00276 -0.00004 0.00281

F16 moved by 0.00650 -0.01352 0.00001
F1 -0.00129 0.00585 -0.00015
F2 -0.00850 -0.00658 0.00372
F3 0.00050 -0.00092 -0.00009
F4 -0.00061 0.00085 -0.00082
F5 0.00097 0.00011 0.00051
F6 -0.00501 0.00311 -0.00453
F7 0.00257 0.00215 0.00278
F8 0.00090 -0.00045 -0.00047
F9 0.00027 0.00002 -0.00167
F10 0.01049 0.00027 -0.01028
F11 0.01208 0.00224 0.00495
F12 -0.00013 -0.00072 0.00021
F13 -0.00106 0.00087 -0.00040
F14 0.00067 0.00023 -0.00145
F15 -0.00648 -0.00558 -0.00624
F16 -0.04354 0.10765 0.06488
F17 0.00083 -0.00012 0.00121
F18 0.00064 -0.00006 -0.00068
F19 0.00009 -0.00079 -0.00105
F20 0.00042 -0.00358 0.00614
F21 0.00344 -0.00118 -0.00232
F22 0.00054 -0.00060 -0.00026
F23 0.00025 -0.00010 -0.00032
F24 -0.00179 -0.00333 -0.00025
F25 0.01174 -0.02415 0.00789
F26 0.00034 0.00090 -0.00118
F27 -0.00106 0.00095 -0.00110
F28 0.00015 -0.00092 -0.00049
Ni1 -0.00049 0.00168 0.00017
Ni2 0.00198 0.00008 -0.00170
Ni3 -0.00118 0.00358 0.00179
Ni4 -0.00107 0.00045 0.00202
Ni5 0.00233 -0.04812 -0.02872
Ni6 0.02648 -0.02400 -0.02564
Ni7 0.00090 -0.00028 -0.00119
Ni8 -0.00070 0.00012 0.00133
Fe1 0.00010 0.00079 0.00114
Fe2 0.00045 -0.00024 0.00203
Fe3 -0.00141 -0.00664 -0.00713
Fe4 -0.00097 0.00255 -0.00556
Fe5 0.00217 -0.00363 0.00085
Fe6 0.00003 0.00022 0.00171
Fe7 -0.00144 -0.00045 -0.00028
Fe8 0.00038 -0.00033 0.00199
Fe9 0.00380 0.00180 -0.00322
Fe10 -0.00248 -0.00094 -0.00017
O1 0.00004 -0.00052 0.00025
O2 -0.00216 -0.00199 -0.00066
O3 -0.00103 -0.00021 0.00107
O4 -0.00309 -0.00002 0.00136

F16 moved by -0.00112 -0.00085 0.01493
F1 -0.00869 -0.00700 0.00973
F2 0.00275 -0.00430 -0.00925
F3 0.00064 -0.00109 0.00184
F4 -0.00201 0.00163 0.00238
F5 -0.00005 0.00059 0.00345
F6 0.00566 0.00275 0.00560
F7 0.00433 0.00063 0.00221
F8 0.00203 -0.00118 0.00263
F9 -0.00089 0.00073 0.00156
F10 -0.01003 0.00728 0.00856
F11 -0.01079 0.00040 -0.01077
F12 0.00020 -0.00094 0.00237
F13 0.00008 0.00018 0.00278
F14 0.00154 -0.00132 0.00224
F15 0.00150 0.00850 0.00684
F16 0.06809 -0.03704 -0.11328
F17 0.00097 -0.00011 0.00316
F18 -0.00066 0.00069 0.00245
F19 -0.00113 0.00022 0.00207
F20 0.00180 -0.00668 0.00713
F21 -0.00221 0.00211 0.00083
F22 0.00167 -0.00131 0.00281
F23 -0.00079 0.00059 0.00283
F24 0.00005 -0.00023 -0.00400
F25 -0.00351 0.00543 -0.01030
F26 0.00076 0.00064 0.00109
F27 0.00008 0.00022 0.00210
F28 0.00160 -0.00080 0.00265
Ni1 -0.00048 0.00155 -0.00337
Ni2 0.00188 0.00005 -0.00508
Ni3 0.00089 0.00018 -0.00398
Ni4 -0.00127 0.00061 -0.00371
Ni5 -0.00028 0.02323 0.03566
Ni6 -0.02241 0.01376 0.03753
Ni7 0.00080 -0.00015 -0.00471
Ni8 -0.00027 -0.00020 -0.00465
Fe1 0.00020 0.00102 -0.00491
Fe2 -0.00037 0.00012 -0.00450
Fe3 -0.02330 -0.01098 0.03039
Fe4 -0.00138 0.00221 0.01025
Fe5 0.00039 -0.00199 -0.00484
Fe6 0.00097 -0.00033 -0.00464
Fe7 -0.00194 -0.00012 -0.00404
Fe8 -0.00049 0.00033 -0.00450
Fe9 0.00218 0.00153 -0.00763
Fe10 -0.00176 0.00062 -0.00338
O1 -0.00019 -0.00056 0.00445
O2 -0.00206 -0.00180 0.00366
O3 -0.00128 0.00003 0.00519
O4 -0.00280 0.00030 0.00512

F16 moved by 0.00112 0.00085 -0.01493
F1 0.00675 0.00762 -0.00817
F2 -0.00295 0.00416 0.00891
F3 0.00038 -0.00099 -0.00120
F4 0.00005 0.00049 -0.00236
F5 0.00141 -0.00052 -0.00118
F6 -0.00673 -0.00299 -0.00743
F7 -0.00092 0.00325 -0.00249
F8 0.00037 -0.00011 -0.00198
F9 0.00085 -0.00036 -0.00321
F10 0.00945 -0.00688 -0.00908
F11 0.01129 -0.00060 0.01095
F12 -0.00030 -0.00058 -0.00082
F13 -0.00163 0.00122 -0.00194
F14 0.00018 0.00072 -0.00264
F15 -0.00590 -0.00807 -0.00655
F16 -0.06706 0.03551 0.11260
F17 0.00075 -0.00001 0.00030
F18 0.00128 -0.00040 -0.00217
F19 0.00101 -0.00097 -0.00285
F20 -0.00173 0.00753 -0.00712
F21 0.00354 -0.00222 0.00019
F22 0.00002 -0.00027 -0.00176
F23 0.00077 -0.00042 -0.00185
F24 -0.00005 -0.00075 0.00469
F25 0.00325 -0.00700 0.01097
F26 0.00014 0.00101 -0.00229
F27 -0.00161 0.00131 -0.00265
F28 -0.00099 -0.00032 -0.00218
Ni1 -0.00050 0.00157 0.00196
Ni2 0.00203 0.00001 0.00004
Ni3 -0.00077 0.00018 0.00381
Ni4 -0.00098 0.00037 0.00477
Ni5 0.00029 -0.02461 -0.03565
Ni6 0.02110 -0.01247 -0.03631
Ni7 0.00091 -0.00024 0.00044
Ni8 -0.00091 0.00027 0.00421
Fe1 0.00005 0.00069 0.00405
Fe2 0.00077 -0.00045 0.00502
Fe3 0.02508 0.01175 -0.03149
Fe4 0.00091 -0.00049 -0.01159
Fe5 0.00257 -0.00151 0.00373
Fe6 -0.00042 0.00049 0.00475
Fe7 -0.00116 -0.00051 0.00140
Fe8 0.00058 -0.00043 0.00522
Fe9 0.00374 -0.00043 0.00109
Fe10 0.00111 -0.00052 0.00371
O1 0.00013 -0.00057 -0.00178
O2 -0.00213 -0.00178 -0.00228
O3 -0.00090 -0.00030 -0.00088
O4 -0.00308 -0.00037 -0.00092

F17 moved by 0.01500 -0.00005 -0.00004
F1 -0.00105 -0.00094 0.00228
F2 -0.00006 -0.00003 -0.00006
F3 0.00369 0.00472 0.00119
F4 -0.00029 0.00090 -0.00059
F5 0.00063 0.00006 0.00126
F6 -0.00043 -0.00009 -0.00075
F7 0.00102 0.00119 -0.00003
F8 0.00083 -0.00060 0.00039
F9 -0.00004 0.00020 -0.00070
F10 -0.00047 0.00035 0.00001
F11 0.00040 -0.00005 0.00039
F12 0.00637 0.00530 0.00846
F13 -0.00071 0.00072 0.00054
F14 0.00090 -0.00034 -0.00007
F15 -0.00219 0.00018 -0.00132
F16 0.00009 -0.00036 0.00005
F17 -0.12887 0.03770 -0.02057
F18 -0.00001 -0.00042 0.00050
F19 -0.00011 -0.00035 -0.00027
F20 0.00011 0.00030 0.00021
F21 0.00242 0.00221 0.00314
F22 0.00096 -0.00073 0.00057
F23 -0.00006 0.00012 0.00062
F24 -0.00002 -0.00046 0.00041
F25 -0.00026 -0.00088 0.00047
F26 -0.00590 0.00004 0.00027
F27 -0.00076 0.00069 -0.00015
F28 0.00036 -0.00058 0.00036
Ni1 -0.00321 0.00160 0.00008
Ni2 0.01194 0.00008 -0.00210
Ni3 0.00008 0.00018 -0.00032
Ni4 -0.00039 0.00216 0.00111
Ni5 -0.00001 -0.00006 -0.00005
Ni6 0.00156 0.00007 -0.00057
Ni7 0.01983 0.00546 -0.01191
Ni8 -0.00038 -0.00005 -0.00056
Fe1 -0.00313 0.00053 -0.00064
Fe2 0.00016 -0.00016 0.00000
Fe3 0.00005 0.00010 -0.00058
Fe4 -0.00053 0.00019 -0.00051
Fe5 -0.00199 -0.00224 0.00147
Fe6 0.00015 0.00009 -0.00021
Fe7 0.04877 -0.03144 0.02796
Fe8 0.00002 -0.00003 0.00011
Fe9 0.00936 0.00193 0.00111
Fe10 -0.00031 0.00003 -0.00007
O1 0.00441 0.00051 0.00135
O2 0.03465 0.00009 -0.00082
O3 0.00282 -0.00784 -0.00722
O4 -0.00037 -0.02004 -0.00423

F17 moved by -0.01500 0.00005 0.00004
F1 -0.00059 0.00174 -0.00101
F2 -0.00020 -0.00013 -0.00024
F3 -0.00269 -0.00684 -0.00056
F4 -0.00166 0.00121 0.00060
F5 0.00073 0.00001 0.00100
F6 -0.00050 -0.00004 -0.00099
F7 0.00228 0.00271 -0.00031
F8 0.00156 -0.00068 0.00028
F9 0.00000 0.00017 -0.00095
F10 -0.00040 0.00029 -0.00024
F11 0.00007 -0.00017 -0.00012
F12 -0.00644 -0.00667 -0.00675
F13 -0.00083 0.00068 0.00029
F14 0.00081 -0.00027 -0.00032
F15 -0.00224 0.00002 0.00144
F16 0.00035 -0.00031 -0.00014
F17 0.12968 -0.03421 0.02029
F18 0.00062 0.00072 -0.00024
F19 -0.00003 -0.00040 -0.00051
F20 0.00001 0.00035 -0.00003
F21 -0.00105 -0.00238 -0.00213
F22 0.00072 -0.00083 0.00049
F23 0.00005 0.00005 0.00036
F24 0.00007 -0.00051 0.00016
F25 -0.00001 -0.00072 0.00030
F26 0.00679 0.00166 -0.00151
F27 -0.00078 0.00082 -0.00041
F28 0.00025 -0.00053 0.00011
Ni1 0.00216 0.00146 -0.00152
Ni2 -0.00799 -0.00005 -0.00296
Ni3 0.00005 0.00020 0.00015
Ni4 -0.00183 -0.00117 -0.00003
Ni5 0.00002 -0.00012 0.00047
Ni6 -0.00080 -0.00025 0.00023
Ni7 -0.02010 -0.00693 0.00914
Ni8 -0.00079 0.00012 0.00013
Fe1 0.00337 0.00117 -0.00024
Fe2 0.00024 -0.00018 0.00053
Fe3 0.00026 0.00003 -0.00012
Fe4 0.00005 0.00151 -0.00097
Fe5 0.00496 -0.00118 -0.00253
Fe6 0.00040 0.00007 0.00032
Fe7 -0.04822 0.02801 -0.02808
Fe8 0.00007 -0.00008 0.00062
Fe9 -0.00392 -0.00059 -0.00804
Fe10 -0.00038 0.00007 0.00044
O1 -0.00448 -0.00178 0.00141
O2 -0.03928 -0.00366 0.00212
O3 -0.00489 0.00766 0.01159
O4 -0.00543 0.01992 0.00845

F17 moved by -0.00650 0.01352 -0.00001
F1 -0.00166 0.00148 -0.00064
F2 -0.00014 -0.00018 -0.00021
F3 0.00447 0.00437 -0.00045
F4 -0.00115 0.00190 0.00035
F5 0.00072 0.00001 0.00103
F6 -0.00050 -0.00005 -0.00096
F7 0.00242 0.00355 -0.00116
F8 0.00121 -0.00049 0.00024
F9 -0.00001 0.00017 -0.00093
F10 -0.00041 0.00029 -0.00021
F11 0.00020 0.00000 -0.00010
F12 0.00231 -0.00697 0.00002
F13 -0.00081 0.00070 0.00030
F14 0.00082 -0.00027 -0.00030
F15 -0.00228 -0.00019 0.00141
F16 0.00027 -0.00026 -0.00013
F17 0.08720 -0.09895 0.02014
F18 0.00000 -0.00008 -0.00007
F19 -0.00003 -0.00039 -0.00049
F20 0.00002 0.00035 0.00000
F21 0.00016 -0.00255 0.00016
F22 0.00110 -0.00106 0.00067
F23 0.00003 0.00006 0.00039
F24 0.00005 -0.00050 0.00018
F25 -0.00011 -0.00089 0.00033
F26 0.00247 0.00879 -0.00806
F27 -0.00078 0.00079 -0.00036
F28 0.00026 -0.00054 0.00014
Ni1 0.00130 -0.00050 -0.00166
Ni2 -0.00127 0.02096 0.00810
Ni3 0.00005 0.00020 0.00011
Ni4 -0.00005 -0.00249 0.00150
Ni5 0.00003 -0.00008 0.00043
Ni6 -0.00023 -0.00068 -0.00051
Ni7 -0.00355 0.00849 -0.00211
Ni8 -0.00072 0.00010 0.00003
Fe1 0.00147 0.00232 -0.00070
Fe2 0.00023 -0.00018 0.00048
Fe3 0.00023 -0.00001 -0.00016
Fe4 -0.00045 0.00184 -0.00031
Fe5 0.00276 -0.00420 -0.00309
Fe6 0.00031 0.00004 0.00032
Fe7 -0.04715 0.02684 -0.02755
Fe8 0.00006 -0.00007 0.00057
Fe9 -0.00133 0.00421 -0.01065
Fe10 -0.00038 0.00007 0.00039
O1 -0.00093 0.00423 0.00091
O2 -0.01892 -0.00762 0.00534
O3 -0.00950 -0.00012 0.01119
O4 -0.01778 0.03757 0.00610

F17 moved by 0.00650 -0.01352 0.00001
F1 -0.00002 -0.00072 0.00192
F2 -0.00012 0.00002 -0.00009
F3 -0.00342 -0.00641 0.00108
F4 -0.00081 0.00022 -0.00034
F5 0.00064 0.00006 0.00123
F6 -0.00043 -0.00008 -0.00077
F7 0.00092 0.00038 0.00078
F8 0.00118 -0.00078 0.00043
F9 -0.00004 0.00019 -0.00072
F10 -0.00047 0.00034 -0.00002
F11 0.00027 -0.00021 0.00036
F12 -0.00246 0.00542 0.00149
F13 -0.00073 0.00070 0.00053
F14 0.00089 -0.00032 -0.00010
F15 -0.00213 0.00042 -0.00128
F16 0.00017 -0.00041 0.00005
F17 -0.08902 0.09791 -0.02011
F18 0.00060 0.00038 0.00033
F19 -0.00010 -0.00035 -0.00029
F20 0.00010 0.00030 0.00019
F21 0.00122 0.00242 0.00094
F22 0.00058 -0.00050 0.00039
F23 -0.00004 0.00011 0.00059
F24 -0.00001 -0.00047 0.00039
F25 -0.00016 -0.00071 0.00044
F26 -0.00167 -0.00723 0.00702
F27 -0.00075 0.00071 -0.00019
F28 0.00034 -0.00058 0.00034
Ni1 -0.00225 0.00371 0.00021
Ni2 0.00531 -0.01869 -0.01174
Ni3 0.00008 0.00018 -0.00028
Ni4 -0.00218 0.00350 -0.00044
Ni5 -0.00002 -0.00010 -0.00001
Ni6 0.00100 0.00049 0.00017
Ni7 0.00531 -0.00890 -0.00220
Ni8 -0.00045 -0.00002 -0.00047
Fe1 -0.00123 -0.00062 -0.00015
Fe2 0.00017 -0.00016 0.00005
Fe3 0.00008 0.00013 -0.00054
Fe4 -0.00004 -0.00012 -0.00117
Fe5 0.00014 0.00064 0.00201
Fe6 0.00024 0.00011 -0.00021
Fe7 0.04810 -0.02938 0.02734
Fe8 0.00002 -0.00003 0.00015
Fe9 0.00670 -0.00273 0.00352
Fe10 -0.00032 0.00003 -0.00002
O1 0.00100 -0.00532 0.00184
O2 0.01482 0.00401 -0.00393
O3 0.00729 -0.00028 -0.00681
O4 0.01174 -0.03725 -0.00195

F17 moved by -0.00112 -0.00085 0.01493
F1 0.00082 -0.00021 0.00100
F2 -0.00060 0.00017 0.00131
F3 0.00060 -0.00251 -0.00600
F4 -0.00189 0.00155 0.00210
F5 0.00014 0.00039 0.00265
F6 0.00004 -0.00037 0.00057
F7 0.00094 -0.00148 0.00070
F8 0.00181 -0.00092 0.00166
F9 -0.00057 0.00053 0.00068
F10 -0.00095 0.00063 0.00132
F11 0.00077 -0.00031 0.00164
F12 0.00557 0.00235 0.00416
F13 -0.00026 0.00035 0.00191
F14 0.00139 -0.00064 0.00129
F15 -0.00468 0.00163 0.00181
F16 -0.00026 0.00001 0.00137
F17 -0.01152 0.01482 -0.09017
F18 -0.00007 0.00043 0.00133
F19 -0.00056 -0.00006 0.00109
F20 0.00060 -0.00003 0.00157
F21 0.00512 0.00374 0.00469
F22 0.00132 -0.00115 0.00187
F23 -0.00048 0.00039 0.00195
F24 -0.00050 -0.00012 0.00176
F25 0.00027 -0.00116 0.00178
F26 0.00112 -0.00661 0.00395
F27 -0.00023 0.00045 0.00123
F28 0.00084 -0.00088 0.00173
Ni1 -0.00103 0.00202 0.00973
Ni2 0.00262 0.01632 0.02560
Ni3 0.00029 0.00006 -0.00291
Ni4 -0.00262 0.00009 -0.00238
Ni5 -0.00024 0.00007 -0.00265
Ni6 0.00104 -0.00099 -0.00354
Ni7 -0.01793 -0.01119 0.02915
Ni8 -0.00040 -0.00011 -0.00296
Fe1 0.00055 0.00219 -0.00311
Fe2 -0.00018 0.00004 -0.00279
Fe3 -0.00029 0.00030 -0.00335
Fe4 0.00051 0.00093 -0.00373
Fe5 -0.00036 -0.00081 0.00810
Fe6 0.00088 -0.00027 -0.00294
Fe7 0.03391 -0.02146 0.02472
Fe8 -0.00032 0.00019 -0.00269
Fe9 -0.00183 0.00381 0.00559
Fe10 0.00008 -0.00023 -0.00284
O1 -0.00019 -0.00125 -0.00336
O2 0.00033 0.00157 -0.01337
O3 -0.01077 0.00737 0.01135
O4 -0.00281 -0.00963 -0.01257

F17 moved by 0.00112 0.00085 -0.01493
F1 -0.00253 0.00098 0.00035
F2 0.00033 -0.00034 -0.00164
F3 0.00044 0.00042 0.00664
F4 -0.00008 0.00058 -0.00209
F5 0.00123 -0.00032 -0.00039
F6 -0.00098 0.00025 -0.00231
F7 0.00241 0.00549 -0.00105
F8 0.00059 -0.00035 -0.00102
F9 0.00054 -0.00017 -0.00234
F10 0.00007 0.00001 -0.00157
F11 -0.00031 0.00010 -0.00138
F12 -0.00555 -0.00383 -0.00253
F13 -0.00127 0.00105 -0.00109
F14 0.00030 0.00006 -0.00170
F15 0.00033 -0.00145 -0.00173
F16 0.00071 -0.00068 -0.00145
F17 0.01431 -0.01488 0.09246
F18 0.00070 -0.00011 -0.00109
F19 0.00044 -0.00069 -0.00186
F20 -0.00048 0.00068 -0.00140
F21 -0.00387 -0.00397 -0.00375
F22 0.00035 -0.00041 -0.00083
F23 0.00047 -0.00022 -0.00102
F24 0.00055 -0.00085 -0.00121
F25 -0.00053 -0.00045 -0.00104
F26 -0.00018 0.00805 -0.00499
F27 -0.00130 0.00105 -0.00179
F28 -0.00026 -0.00022 -0.00127
Ni1 0.00004 0.00112 -0.01109
Ni2 0.00133 -0.01535 -0.03021
Ni3 -0.00015 0.00032 0.00276
Ni4 0.00034 0.00088 0.00346
Ni5 0.00025 -0.00026 0.00309
Ni6 -0.00027 0.00084 0.00324
Ni7 0.01814 0.00999 -0.03245
Ni8 -0.00079 0.00020 0.00256
Fe1 -0.00028 -0.00044 0.00228
Fe2 0.00057 -0.00037 0.00334
Fe3 0.00061 -0.00018 0.00268
Fe4 -0.00101 0.00076 0.00227
Fe5 0.00335 -0.00269 -0.00943
Fe6 -0.00033 0.00043 0.00308
Fe7 -0.03619 0.02039 -0.02755
Fe8 0.00041 -0.00030 0.00344
Fe9 0.00744 -0.00249 -0.01265
Fe10 -0.00077 0.00034 0.00323
O1 0.00014 0.00007 0.00590
O2 -0.00449 -0.00520 0.01492
O3 0.00832 -0.00745 -0.00675
O4 -0.00305 0.00963 0.01696

F18 moved by 0.01500 -0.00005 -0.00004
F1 -0.00119 0.00059 -0.00034
F2 0.00022 -0.00031 -0.00114
F3 0.00132 -0.00093 -0.00055
F4 0.00199 0.01326 0.00575
F5 0.00124 0.00000 -0.00006
F6 -0.00079 0.00014 -0.00183
F7 0.00207 0.00162 -0.00120
F8 0.00312 -0.01233 0.00411
F9 0.00023 -0.00031 0.00151
F10 -0.00011 0.00011 -0.00107
F11 -0.00014 0.00011 -0.00086
F12 -0.00243 0.00090 -0.00146
F13 -0.00566 -0.00061 -0.00007
F14 0.00035 -0.00015 -0.00113
F15 -0.00256 0.00034 -0.00091
F16 0.00055 -0.00055 -0.00100
F17 0.00055 -0.00055 0.00130
F18 -0.10977 -0.00645 0.06201
F19 -0.00004 -0.00072 -0.00129
F20 -0.00030 0.00055 -0.00089
F21 0.00106 -0.00037 -0.00045
F22 0.02745 -0.00136 0.00788
F23 0.00168 -0.00214 -0.00231
F24 0.00038 -0.00072 -0.00070
F25 -0.00047 -0.00059 -0.00058
F26 0.00243 0.00227 0.00489
F27 0.00250 0.00697 -0.00767
F28 0.00007 -0.00027 -0.00069
Ni1 -0.00096 0.00071 -0.00124
Ni2 0.00278 0.00221 -0.00214
Ni3 -0.00006 0.00031 0.00184
Ni4 0.01023 0.00056 -0.00666
Ni5 0.00015 -0.00018 0.00210
Ni6 0.00025 0.00001 0.00170
Ni7 -0.00159 -0.00130 -0.00238
Ni8 0.02665 -0.00994 -0.02019
Fe1 0.04018 0.02456 -0.02652
Fe2 0.00003 -0.00137 0.00095
Fe3 0.00045 -0.00011 0.00166
Fe4 -0.00052 0.00104 0.00124
Fe5 0.00147 -0.00173 0.00151
Fe6 -0.00181 -0.00035 -0.00431
Fe7 0.00149 -0.00100 0.00029
Fe8 0.00230 -0.00030 0.00259
Fe9 0.00304 0.00077 -0.00137
Fe10 -0.00074 0.00025 0.00216
O1 0.00068 -0.01219 -0.01550
O2 -0.00176 -0.00133 -0.00052
O3 -0.00216 0.00125 0.00304
O4 -0.00384 -0.00039 0.00050

F18 moved by -0.01500 0.00005 0.00004
F1 -0.00049 0.00018 0.00163
F2 -0.00049 0.00014 0.00084
F3 -0.00030 -0.00114 0.00119
F4 -0.00387 -0.01116 -0.00581
F5 0.00011 0.00007 0.00233
F6 -0.00013 -0.00027 0.00009
F7 0.00123 0.00229 0.00087
F8 -0.00078 0.01113 -0.00351
F9 -0.00029 0.00067 -0.00313
F10 -0.00077 0.00052 0.00086
F11 0.00061 -0.00033 0.00113
F12 0.00232 -0.00243 0.00302
F13 0.00413 0.00196 0.00083
F14 0.00136 -0.00045 0.00074
F15 -0.00186 -0.00012 0.00105
F16 -0.00012 -0.00011 0.00091
F17 0.00119 0.00042 0.00218
F18 0.10947 0.00322 -0.06161
F19 -0.00010 -0.00002 0.00049
F20 0.00043 0.00010 0.00108
F21 0.00029 0.00023 0.00153
F22 -0.02593 -0.00025 -0.00669
F23 -0.00168 0.00236 0.00335
F24 -0.00033 -0.00025 0.00127
F25 0.00020 -0.00101 0.00135
F26 -0.00150 -0.00065 -0.00613
F27 -0.00401 -0.00552 0.00723
F28 0.00055 -0.00084 0.00117
Ni1 0.00000 0.00240 -0.00017
Ni2 0.00110 -0.00218 -0.00291
Ni3 0.00019 0.00007 -0.00201
Ni4 -0.01243 0.00052 0.00787
Ni5 -0.00015 0.00000 -0.00169
Ni6 0.00052 -0.00019 -0.00204
Ni7 0.00334 0.00094 -0.00186
Ni8 -0.02974 0.01140 0.02180
Fe1 -0.03707 -0.02094 0.02346
Fe2 0.00039 0.00103 -0.00042
Fe3 -0.00014 0.00024 -0.00237
Fe4 0.00004 0.00067 -0.00273
Fe5 0.00148 -0.00177 -0.00261
Fe6 0.00238 0.00062 0.00438
Fe7 -0.00462 0.00038 -0.00300
Fe8 -0.00222 0.00018 -0.00186
Fe9 0.00289 0.00032 -0.00516
Fe10 0.00004 -0.00015 -0.00179
O1 -0.00084 0.01102 0.01813
O2 -0.00242 -0.00226 0.00190
O3 0.00007 -0.00135 0.00116
O4 -0.00202 0.00033 0.00368

F18 moved by -0.00650 0.01352 -0.00001
F1 -0.00055 0.00020 0.00159
F2 -0.00050 0.00012 0.00076
F3 0.00036 -0.00038 0.00116
F4 0.00688 0.00964 -0.00261
F5 0.00043 0.00053 0.00228
F6 -0.00016 -0.00026 0.00005
F7 0.00130 0.00227 0.00082
F8 -0.01024 0.02161 -0.00646
F9 -0.00074 0.00015 -0.00333
F10 -0.00075 0.00051 0.00078
F11 0.00058 -0.00032 0.00107
F12 -0.00032 0.00133 -0.00420
F13 0.00370 0.00638 0.00788
F14 0.00120 -0.00033 0.00067
F15 -0.00187 -0.00010 0.00103
F16 -0.00009 -0.00013 0.00087
F17 0.00050 -0.00032 0.00211
F18 0.04434 -0.08746 -0.05780
F19 -0.00037 -0.00053 0.00054
F20 0.00041 0.00011 0.00102
F21 0.00030 0.00021 0.00148
F22 -0.01051 -0.00315 -0.00479
F23 -0.00271 0.00094 0.00333
F24 -0.00031 -0.00026 0.00121
F25 0.00019 -0.00102 0.00127
F26 0.00239 -0.00054 0.00111
F27 0.00025 -0.00403 0.00023
F28 0.00056 -0.00094 0.00111
Ni1 -0.00172 0.00077 -0.00024
Ni2 0.00344 -0.00206 -0.00300
Ni3 0.00025 0.00013 -0.00192
Ni4 -0.00285 0.03220 0.02147
Ni5 -0.00014 0.00000 -0.00156
Ni6 0.00051 -0.00019 -0.00193
Ni7 0.00181 0.00015 -0.00399
Ni8 -0.02467 0.02307 0.02371
Fe1 -0.00084 0.00635 0.00451
Fe2 -0.00088 0.00188 -0.00190
Fe3 -0.00012 0.00023 -0.00225
Fe4 0.00002 0.00069 -0.00261
Fe5 0.00137 -0.00188 -0.00246
Fe6 0.00141 -0.00215 0.00393
Fe7 -0.00232 0.00196 -0.00175
Fe8 -0.00106 -0.00082 -0.00001
Fe9 0.00299 0.00044 -0.00502
Fe10 -0.00001 -0.00023 -0.00167
O1 -0.00791 -0.00386 0.01416
O2 -0.00179 -0.00237 0.00225
O3 0.00112 0.00120 0.00383
O4 -0.00286 0.00027 0.00327

F18 moved by 0.00650 -0.01352 0.00001
F1 -0.00115 0.00057 -0.00028
F2 0.00022 -0.00028 -0.00107
F3 0.00066 -0.00170 -0.00052
F4 -0.00891 -0.00767 0.00257
F5 0.00093 -0.00045 -0.00001
F6 -0.00077 0.00013 -0.00177
F7 0.00204 0.00165 -0.00114
F8 0.01264 -0.02284 0.00720
F9 0.00071 0.00023 0.00171
F10 -0.00012 0.00013 -0.00101
F11 -0.00012 0.00010 -0.00080
F12 0.00029 -0.00286 0.00577
F13 -0.00515 -0.00498 -0.00693
F14 0.00050 -0.00026 -0.00106
F15 -0.00256 0.00032 -0.00088
F16 0.00053 -0.00054 -0.00095
F17 0.00125 0.00020 0.00137
F18 -0.04094 0.08994 0.05785
F19 0.00023 -0.00022 -0.00130
F20 -0.00028 0.00054 -0.00084
F21 0.00107 -0.00034 -0.00041
F22 0.01202 0.00160 0.00568
F23 0.00265 -0.00082 -0.00233
F24 0.00036 -0.00071 -0.00063
F25 -0.00045 -0.00059 -0.00051
F26 -0.00151 0.00226 -0.00231
F27 -0.00172 0.00553 -0.00086
F28 0.00004 -0.00017 -0.00063
Ni1 0.00078 0.00234 -0.00116
Ni2 0.00040 0.00208 -0.00202
Ni3 -0.00010 0.00025 0.00174
Ni4 0.00034 -0.03463 -0.02245
Ni5 0.00015 -0.00018 0.00198
Ni6 0.00026 0.00002 0.00159
Ni7 -0.00008 -0.00048 -0.00028
Ni8 0.02141 -0.02165 -0.02204
Fe1 0.00074 -0.00502 -0.00494
Fe2 0.00127 -0.00220 0.00243
Fe3 0.00043 -0.00010 0.00154
Fe4 -0.00050 0.00101 0.00111
Fe5 0.00157 -0.00160 0.00135
Fe6 -0.00098 0.00222 -0.00383
Fe7 -0.00083 -0.00258 -0.00098
Fe8 0.00117 0.00069 0.00074
Fe9 0.00293 0.00064 -0.00153
Fe10 -0.00068 0.00033 0.00204
O1 0.00793 0.00303 -0.01156
O2 -0.00241 -0.00122 -0.00087
O3 -0.00325 -0.00136 0.00027
O4 -0.00300 -0.00034 0.00094

F18 moved by -0.00112 -0.00085 0.01493
F1 -0.00002 -0.00012 0.00296
F2 -0.00099 0.00046 0.00223
F3 0.00013 -0.00089 0.00244
F4 0.00301 -0.00434 -0.01054
F5 -0.00012 0.00046 0.00374
F6 0.00036 -0.00056 0.00144
F7 0.00066 0.00279 0.00235
F8 -0.00218 0.00501 -0.01033
F9 0.00251 -0.00126 0.00113
F10 -0.00125 0.00082 0.00223
F11 0.00113 -0.00064 0.00253
F12 0.00054 -0.00431 0.00515
F13 0.00323 0.00991 0.00836
F14 0.00166 -0.00088 0.00213
F15 -0.00134 -0.00043 0.00246
F16 -0.00059 0.00020 0.00227
F17 0.00129 -0.00004 0.00299
F18 0.06980 -0.02890 -0.11258
F19 -0.00075 0.00013 0.00192
F20 0.00094 -0.00024 0.00248
F21 -0.00027 0.00063 0.00297
F22 -0.00961 -0.00066 -0.00962
F23 -0.00284 0.00212 0.00080
F24 -0.00082 0.00009 0.00268
F25 0.00066 -0.00131 0.00273
F26 0.00248 0.00244 0.00178
F27 -0.00819 -0.00666 0.00932
F28 0.00113 -0.00099 0.00257
Ni1 0.00060 0.00138 -0.00224
Ni2 0.00047 -0.00201 -0.00416
Ni3 0.00046 -0.00006 -0.00466
Ni4 -0.00151 0.01873 0.03450
Ni5 -0.00037 0.00012 -0.00436
Ni6 0.00071 -0.00036 -0.00468
Ni7 0.00241 0.00161 -0.00300
Ni8 -0.01807 0.01071 0.03276
Fe1 -0.02574 -0.01626 0.03205
Fe2 -0.00162 0.00017 -0.00441
Fe3 -0.00055 0.00049 -0.00522
Fe4 0.00044 0.00041 -0.00553
Fe5 0.00137 -0.00196 -0.00546
Fe6 -0.00129 0.00118 0.01061
Fe7 -0.00374 0.00043 -0.00541
Fe8 -0.00135 0.00166 -0.00477
Fe9 0.00286 0.00025 -0.00780
Fe10 0.00039 -0.00043 -0.00473
O1 -0.00917 0.01034 0.02037
O2 -0.00256 -0.00228 0.00368
O3 -0.00189 0.00234 -0.00125
O4 -0.00238 0.00073 0.00516

F18 moved by 0.00112 0.00085 -0.01493
F1 -0.00166 0.00089 -0.00166
F2 0.00073 -0.00062 -0.00254
F3 0.00090 -0.00119 -0.00181
F4 -0.00490 0.00640 0.01044
F5 0.00148 -0.00040 -0.00146
F6 -0.00130 0.00043 -0.00317
F7 0.00266 0.00113 -0.00267
F8 0.00456 -0.00624 0.01090
F9 -0.00248 0.00159 -0.00274
F10 0.00037 -0.00018 -0.00245
F11 -0.00066 0.00042 -0.00226
F12 -0.00061 0.00290 -0.00371
F13 -0.00473 -0.00827 -0.00735
F14 0.00004 0.00027 -0.00251
F15 -0.00308 0.00065 -0.00232
F16 0.00103 -0.00087 -0.00235
F17 0.00043 -0.00008 0.00047
F18 -0.06927 0.02808 0.11258
F19 0.00061 -0.00087 -0.00271
F20 -0.00081 0.00089 -0.00229
F21 0.00163 -0.00077 -0.00189
F22 0.01123 -0.00094 0.01059
F23 0.00279 -0.00193 0.00013
F24 0.00086 -0.00105 -0.00210
F25 -0.00093 -0.00029 -0.00196
F26 -0.00161 -0.00084 -0.00302
F27 0.00640 0.00801 -0.00958
F28 -0.00052 -0.00011 -0.00208
Ni1 -0.00158 0.00174 0.00081
Ni2 0.00345 0.00206 -0.00089
Ni3 -0.00032 0.00044 0.00448
Ni4 -0.00075 -0.01875 -0.03375
Ni5 0.00037 -0.00030 0.00477
Ni6 0.00006 0.00018 0.00433
Ni7 -0.00068 -0.00199 -0.00125
Ni8 0.01512 -0.00938 -0.03182
Fe1 0.02773 0.01879 -0.03344
Fe2 0.00200 -0.00050 0.00494
Fe3 0.00086 -0.00037 0.00450
Fe4 -0.00093 0.00129 0.00403
Fe5 0.00160 -0.00155 0.00435
Fe6 0.00184 -0.00102 -0.01033
Fe7 0.00063 -0.00106 0.00272
Fe8 0.00142 -0.00175 0.00547
Fe9 0.00306 0.00084 0.00126
Fe10 -0.00108 0.00053 0.00508
O1 0.00942 -0.01164 -0.01805
O2 -0.00163 -0.00130 -0.00231
O3 -0.00024 -0.00247 0.00553
O4 -0.00348 -0.00078 -0.00097

F19 moved by 0.01500 -0.00005 -0.00004
F1 -0.00109 0.00055 -0.00016
F2 -0.00014 -0.00029 -0.00085
F3 0.00045 -0.00101 -0.00020
F4 -0.00042 0.00113 -0.00065
F5 0.00244 0.00984 0.00490
F6 -0.00560 -0.00137 -0.00119
F7 0.00201 0.00168 -0.00101
F8 0.00062 -0.00068 -0.00085
F9 0.00247 -0.00763 -0.00723
F10 0.00173 -0.00163 -0.00303
F11 -0.00022 -0.00003 -0.00055
F12 -0.00013 -0.00068 0.00022
F13 -0.00700 0.00331 -0.00462
F14 0.00342 -0.01133 0.00410
F15 -0.00252 0.00029 -0.00075
F16 0.00068 -0.00029 -0.00109
F17 0.00082 -0.00004 0.00122
F18 0.00033 -0.00027 -0.00053
F19 -0.11075 -0.00187 0.06186
F20 0.00311 0.00708 -0.00704
F21 0.00105 -0.00030 -0.00030
F22 0.00106 -0.00068 -0.00006
F23 0.00102 0.00030 0.00141
F24 0.00052 -0.00126 0.00340
F25 -0.00016 -0.00057 -0.00028
F26 0.00034 0.00089 -0.00118
F27 0.00276 0.00157 0.00704
F28 0.02933 -0.00133 0.00887
Ni1 -0.00049 0.00159 0.00018
Ni2 0.00198 0.00002 -0.00163
Ni3 0.03591 -0.01604 -0.02903
Ni4 -0.00091 0.00039 0.00194
Ni5 -0.00045 -0.00167 0.00021
Ni6 0.00016 0.00006 0.00132
Ni7 0.00089 -0.00022 -0.00121
Ni8 0.00010 0.00271 -0.00073
Fe1 0.00012 0.00078 0.00129
Fe2 0.03742 0.01800 -0.02825
Fe3 0.00258 0.00003 0.00144
Fe4 -0.00045 0.00101 0.00092
Fe5 0.00155 -0.00168 0.00104
Fe6 -0.00305 -0.00070 0.00190
Fe7 -0.00145 -0.00040 -0.00037
Fe8 0.00557 0.00233 -0.00659
Fe9 0.00301 0.00063 -0.00171
Fe10 -0.00244 0.00043 -0.00415
O1 0.00001 -0.00048 0.00026
O2 -0.00211 -0.00184 -0.00037
O3 -0.00112 -0.00014 0.00106
O4 -0.00295 -0.00014 0.00105

F19 moved by -0.01500 0.00005 0.00004
F1 -0.00057 0.00020 0.00143
F2 -0.00010 0.00018 0.00055
F3 0.00057 -0.00108 0.00085
F4 -0.00146 0.00090 0.00060
F5 -0.00103 -0.00972 -0.00265
F6 0.00469 0.00117 -0.00065
F7 0.00133 0.00223 0.00070
F8 0.00177 -0.00061 0.00149
F9 -0.00253 0.00782 0.00545
F10 -0.00259 0.00231 0.00288
F11 0.00069 -0.00016 0.00084
F12 0.00002 -0.00079 0.00134
F13 0.00520 -0.00194 0.00545
F14 -0.00171 0.01070 -0.00453
F15 -0.00192 -0.00005 0.00089
F16 -0.00026 -0.00038 0.00099
F17 0.00090 -0.00007 0.00223
F18 0.00028 0.00038 0.00087
F19 0.11008 -0.00247 -0.06348
F20 -0.00293 -0.00650 0.00730
F21 0.00037 0.00017 0.00135
F22 0.00057 -0.00100 0.00118
F23 -0.00101 -0.00012 -0.00024
F24 -0.00048 0.00030 -0.00278
F25 -0.00013 -0.00101 0.00110
F26 0.00056 0.00076 -0.00001
F27 -0.00427 0.00000 -0.00761
F28 -0.02862 0.00021 -0.00827
Ni1 -0.00049 0.00157 -0.00161
Ni2 0.00192 0.00002 -0.00342
Ni3 -0.03815 0.01811 0.03153
Ni4 -0.00134 0.00061 -0.00085
Ni5 0.00049 0.00148 0.00020
Ni6 0.00061 -0.00023 -0.00166
Ni7 0.00086 -0.00017 -0.00300
Ni8 -0.00119 -0.00264 0.00019
Fe1 0.00018 0.00092 -0.00214
Fe2 -0.03416 -0.01672 0.02660
Fe3 -0.00227 0.00009 -0.00214
Fe4 -0.00002 0.00067 -0.00245
Fe5 0.00148 -0.00185 -0.00218
Fe6 0.00358 0.00085 -0.00177
Fe7 -0.00172 -0.00026 -0.00223
Fe8 -0.00548 -0.00199 0.00754
Fe9 0.00292 0.00045 -0.00484
Fe10 0.00174 -0.00017 0.00448
O1 -0.00011 -0.00049 0.00246
O2 -0.00216 -0.00176 0.00172
O3 -0.00117 0.00001 0.00316
O4 -0.00295 0.00008 0.00317

F19 moved by -0.00650 0.01352 -0.00001
F1 -0.00057 0.00020 0.00141
F2 -0.00037 -0.00023 0.00055
F3 0.00057 -0.00107 0.00084
F4 -0.00110 0.00151 0.00063
F5 0.00847 0.00557 -0.00256
F6 0.00417 0.00586 0.00620
F7 0.00133 0.00223 0.00068
F8 0.00123 -0.00040 0.00101
F9 -0.00793 -0.00035 0.00562
F10 -0.00326 0.00065 0.00277
F11 0.00050 -0.00007 0.00083
F12 0.00004 -0.00081 0.00131
F13 -0.00158 0.00406 -0.00672
F14 -0.01206 0.02452 -0.00861
F15 -0.00192 -0.00005 0.00088
F16 0.00004 0.00009 0.00096
F17 0.00090 -0.00008 0.00223
F18 -0.00002 -0.00006 0.00084
F19 0.04901 -0.09577 -0.06306
F20 0.00136 -0.00465 0.00025
F21 0.00038 0.00017 0.00135
F22 0.00100 -0.00134 0.00175
F23 0.00003 0.00136 0.00005
F24 -0.00091 -0.00051 -0.00266
F25 0.00005 -0.00114 0.00104
F26 0.00055 0.00077 -0.00002
F27 0.00408 -0.00303 0.00450
F28 -0.01086 -0.00315 -0.00420
Ni1 -0.00049 0.00156 -0.00160
Ni2 0.00194 0.00003 -0.00339
Ni3 -0.03257 0.02638 0.03108
Ni4 -0.00120 0.00052 -0.00102
Ni5 -0.00065 0.00220 -0.00134
Ni6 0.00056 -0.00029 -0.00163
Ni7 0.00085 -0.00018 -0.00301
Ni8 0.00171 0.00157 0.00003
Fe1 0.00002 0.00106 -0.00187
Fe2 -0.00132 0.00526 0.00814
Fe3 -0.00096 -0.00084 -0.00038
Fe4 0.00002 0.00076 -0.00242
Fe5 0.00146 -0.00183 -0.00216
Fe6 0.00119 -0.00321 -0.00178
Fe7 -0.00170 -0.00024 -0.00223
Fe8 0.00079 0.03693 0.02573
Fe9 0.00292 0.00046 -0.00482
Fe10 0.00070 -0.00212 0.00436
O1 -0.00007 -0.00052 0.00240
O2 -0.00214 -0.00176 0.00172
O3 -0.00120 -0.00007 0.00317
O4 -0.00295 0.00007 0.00316

F19 moved by 0.00650 -0.01352 0.00001
F1 -0.00110 0.00055 -0.00014
F2 0.00012 0.00010 -0.00085
F3 0.00045 -0.00101 -0.00020
F4 -0.00082 0.00054 -0.00067
F5 -0.00715 -0.00560 0.00479
F6 -0.00501 -0.00600 -0.00784
F7 0.00200 0.00169 -0.00101
F8 0.00116 -0.00089 -0.00035
F9 0.00807 0.00085 -0.00741
F10 0.00235 -0.00006 -0.00292
F11 -0.00004 -0.00014 -0.00054
F12 -0.00014 -0.00068 0.00024
F13 0.00008 -0.00267 0.00753
F14 0.01378 -0.02519 0.00833
F15 -0.00250 0.00029 -0.00074
F16 0.00039 -0.00076 -0.00105
F17 0.00082 -0.00004 0.00123
F18 0.00063 0.00023 -0.00053
F19 -0.04607 0.09713 0.06151
F20 -0.00116 0.00531 -0.00016
F21 0.00103 -0.00030 -0.00028
F22 0.00064 -0.00030 -0.00064
F23 -0.00007 -0.00123 0.00103
F24 0.00098 -0.00042 0.00328
F25 -0.00032 -0.00045 -0.00024
F26 0.00035 0.00088 -0.00117
F27 -0.00563 0.00473 -0.00501
F28 0.01145 0.00200 0.00463
Ni1 -0.00048 0.00158 0.00017
Ni2 0.00197 0.00002 -0.00165
Ni3 0.03025 -0.02468 -0.02867
Ni4 -0.00105 0.00048 0.00211
Ni5 0.00067 -0.00237 0.00175
Ni6 0.00020 0.00011 0.00129
Ni7 0.00089 -0.00021 -0.00122
Ni8 -0.00285 -0.00150 -0.00054
Fe1 0.00026 0.00065 0.00100
Fe2 0.00131 -0.00580 -0.00737
Fe3 0.00129 0.00094 -0.00032
Fe4 -0.00050 0.00093 0.00090
Fe5 0.00154 -0.00168 0.00103
Fe6 -0.00066 0.00337 0.00189
Fe7 -0.00144 -0.00040 -0.00040
Fe8 -0.00103 -0.04019 -0.02710
Fe9 0.00301 0.00063 -0.00173
Fe10 -0.00151 0.00215 -0.00402
O1 0.00000 -0.00050 0.00031
O2 -0.00210 -0.00184 -0.00035
O3 -0.00106 -0.00011 0.00108
O4 -0.00294 -0.00013 0.00105

F19 moved by -0.00112 -0.00085 0.01493
F1 -0.00003 -0.00011 0.00299
F2 -0.00087 0.00040 0.00218
F3 0.00070 -0.00113 0.00188
F4 -0.00237 0.00176 0.00257
F5 0.00389 -0.00393 -0.00852
F6 0.00371 0.00983 0.00723
F7 0.00065 0.00279 0.00238
F8 0.00248 -0.00093 0.00259
F9 -0.00581 0.00508 0.00411
F10 -0.00336 0.00214 0.00011
F11 0.00105 -0.00065 0.00247
F12 0.00021 -0.00095 0.00243
F13 0.00302 -0.00708 0.01051
F14 -0.00326 0.00843 -0.01126
F15 -0.00134 -0.00044 0.00249
F16 -0.00046 0.00005 0.00244
F17 0.00099 -0.00011 0.00325
F18 -0.00058 0.00074 0.00247
F19 0.07060 -0.03406 -0.11207
F20 -0.00729 -0.00797 0.00965
F21 -0.00029 0.00063 0.00300
F22 0.00155 -0.00177 0.00265
F23 0.00070 -0.00014 -0.00556
F24 0.00312 -0.00226 0.00263
F25 0.00057 -0.00122 0.00264
F26 0.00077 0.00062 0.00114
F27 0.00641 0.00162 0.00726
F28 -0.01299 -0.00004 -0.01173
Ni1 -0.00048 0.00153 -0.00338
Ni2 0.00188 0.00005 -0.00513
Ni3 -0.02660 0.01571 0.04290
Ni4 -0.00119 0.00057 -0.00382
Ni5 -0.00157 0.00038 -0.00407
Ni6 0.00075 -0.00040 -0.00474
Ni7 0.00080 -0.00014 -0.00481
Ni8 -0.00314 0.00094 -0.00373
Fe1 0.00031 0.00097 -0.00509
Fe2 -0.02499 -0.01122 0.03234
Fe3 -0.00140 0.00183 -0.00526
Fe4 0.00050 0.00040 -0.00560
Fe5 0.00136 -0.00198 -0.00534
Fe6 0.00050 0.00064 -0.00394
Fe7 -0.00194 -0.00009 -0.00408
Fe8 -0.00104 0.02031 0.02910
Fe9 0.00284 0.00027 -0.00793
Fe10 -0.00178 0.00091 0.01181
O1 -0.00019 -0.00059 0.00452
O2 -0.00216 -0.00167 0.00380
O3 -0.00126 0.00001 0.00529
O4 -0.00295 0.00027 0.00525

F19 moved by 0.00112 0.00085 -0.01493
F1 -0.00164 0.00087 -0.00170
F2 0.00061 -0.00055 -0.00250
F3 0.00033 -0.00095 -0.00124
F4 0.00044 0.00035 -0.00258
F5 -0.00244 0.00397 0.01079
F6 -0.00459 -0.00973 -0.00883
F7 0.00268 0.00113 -0.00271
F8 -0.00013 -0.00036 -0.00191
F9 0.00595 -0.00488 -0.00597
F10 0.00247 -0.00148 -0.00037
F11 -0.00059 0.00044 -0.00219
F12 -0.00032 -0.00056 -0.00088
F13 -0.00489 0.00876 -0.01008
F14 0.00499 -0.00917 0.01082
F15 -0.00309 0.00066 -0.00235
F16 0.00088 -0.00072 -0.00254
F17 0.00074 -0.00002 0.00024
F18 0.00117 -0.00047 -0.00222
F19 -0.06972 0.03196 0.10989
F20 0.00719 0.00845 -0.00921
F21 0.00169 -0.00077 -0.00193
F22 0.00012 0.00020 -0.00157
F23 -0.00086 0.00027 0.00694
F24 -0.00297 0.00125 -0.00200
F25 -0.00085 -0.00037 -0.00185
F26 0.00013 0.00102 -0.00235
F27 -0.00815 -0.00005 -0.00800
F28 0.01392 -0.00106 0.01225
Ni1 -0.00050 0.00160 0.00196
Ni2 0.00203 0.00002 0.00010
Ni3 0.02410 -0.01370 -0.04111
Ni4 -0.00106 0.00043 0.00489
Ni5 0.00158 -0.00057 0.00449
Ni6 0.00002 0.00023 0.00440
Ni7 0.00092 -0.00026 0.00055
Ni8 0.00215 -0.00092 0.00320
Fe1 -0.00006 0.00075 0.00424
Fe2 0.02696 0.01148 -0.03233
Fe3 0.00170 -0.00169 0.00455
Fe4 -0.00098 0.00130 0.00410
Fe5 0.00159 -0.00150 0.00421
Fe6 0.00008 -0.00057 0.00410
Fe7 -0.00119 -0.00052 0.00143
Fe8 0.00119 -0.02123 -0.02851
Fe9 0.00309 0.00082 0.00138
Fe10 0.00108 -0.00074 -0.01132
O1 0.00016 -0.00053 -0.00186
O2 -0.00204 -0.00193 -0.00241
O3 -0.00092 -0.00028 -0.00101
O4 -0.00294 -0.00036 -0.00103

F20 moved by 0.01500 -0.00005 -0.00004
F1 -0.00043 0.00042 0.00176
F2 0.00307 0.00666 0.00671
F3 0.00057 -0.00107 0.00088
F4 -0.00134 0.00127 0.00089
F5 -0.00337 0.00363 0.00648
F6 0.00167 0.00972 -0.00511
F7 0.00118 0.00216 0.00062
F8 0.00148 -0.00084 0.00120
F9 0.00013 0.00053 -0.00002
F10 0.00254 -0.01270 -0.00416
F11 0.00216 -0.00196 0.00276
F12 0.00004 -0.00083 0.00137
F13 -0.00043 0.00069 0.00108
F14 0.00171 0.00175 -0.00024
F15 -0.00216 -0.00014 0.00086
F16 -0.00365 -0.00251 0.00128
F17 0.00092 -0.00008 0.00229
F18 -0.00006 0.00034 0.00098
F19 0.00290 0.00251 -0.00729
F20 -0.10834 0.00773 -0.06114
F21 0.00053 0.00025 0.00140
F22 0.00114 -0.00096 0.00139
F23 -0.00062 -0.00016 0.00174
F24 0.02772 -0.00133 -0.00947
F25 0.00046 -0.00147 -0.00250
F26 0.00057 0.00075 0.00003
F27 -0.00070 0.00047 0.00043
F28 0.00462 -0.00883 0.00924
Ni1 -0.00048 0.00155 -0.00168
Ni2 0.00193 0.00004 -0.00346
Ni3 0.01056 0.00196 0.00382
Ni4 -0.00118 0.00054 -0.00105
Ni5 -0.00316 -0.00009 0.00446
Ni6 -0.00008 -0.00154 -0.00054
Ni7 0.00084 -0.00017 -0.00310
Ni8 -0.00028 -0.00009 -0.00182
Fe1 0.00015 0.00092 -0.00210
Fe2 -0.00299 -0.00036 -0.00184
Fe3 0.03615 -0.02234 0.03418
Fe4 0.00238 0.00068 -0.00268
Fe5 0.00146 -0.00178 -0.00228
Fe6 0.00053 -0.00016 -0.00176
Fe7 -0.00170 -0.00023 -0.00233
Fe8 0.00041 0.00191 0.00051
Fe9 0.00277 0.00047 -0.00495
Fe10 0.02671 0.01505 0.02236
O1 -0.00008 -0.00057 0.00249
O2 -0.00212 -0.00177 0.00182
O3 -0.00116 -0.00008 0.00328
O4 -0.00292 0.00008 0.00324

F20 moved by -0.01500 0.00005 0.00004
F1 -0.00125 0.00035 -0.00046
F2 -0.00335 -0.00674 -0.00688
F3 0.00045 -0.00101 -0.00024
F4 -0.00062 0.00085 -0.00086
F5 0.00476 -0.00355 -0.00422
F6 -0.00265 -0.00989 0.00333
F7 0.00212 0.00176 -0.00095
F8 0.00091 -0.00043 -0.00053
F9 -0.00018 -0.00016 -0.00162
F10 -0.00338 0.01331 0.00388
F11 -0.00161 0.00174 -0.00244
F12 -0.00014 -0.00070 0.00018
F13 -0.00111 0.00072 -0.00024
F14 -0.00002 -0.00241 -0.00018
F15 -0.00225 0.00035 -0.00073
F16 0.00412 0.00193 -0.00145
F17 0.00081 -0.00004 0.00119
F18 0.00066 -0.00004 -0.00073
F19 -0.00311 -0.00320 0.00647
F20 0.10919 -0.00350 0.06059
F21 0.00083 -0.00039 -0.00031
F22 0.00053 -0.00060 -0.00032
F23 0.00060 0.00033 -0.00076
F24 -0.02765 0.00042 0.01018
F25 -0.00072 -0.00012 0.00330
F26 0.00034 0.00089 -0.00123
F27 -0.00084 0.00103 -0.00098
F28 -0.00398 0.00787 -0.00894
Ni1 -0.00049 0.00156 0.00026
Ni2 0.00198 0.00002 -0.00157
Ni3 -0.01050 -0.00194 -0.00376
Ni4 -0.00107 0.00044 0.00211
Ni5 0.00315 -0.00022 -0.00408
Ni6 0.00080 0.00136 0.00021
Ni7 0.00087 -0.00021 -0.00118
Ni8 -0.00089 0.00017 0.00138
Fe1 0.00010 0.00079 0.00123
Fe2 0.00341 0.00001 0.00237
Fe3 -0.03409 0.02068 -0.03246
Fe4 -0.00285 0.00105 0.00119
Fe5 0.00149 -0.00171 0.00118
Fe6 0.00003 0.00031 0.00186
Fe7 -0.00140 -0.00039 -0.00034
Fe8 -0.00030 -0.00203 0.00021
Fe9 0.00316 0.00062 -0.00159
Fe10 -0.02989 -0.01657 -0.02380
O1 0.00003 -0.00057 0.00018
O2 -0.00205 -0.00182 -0.00043
O3 -0.00101 -0.00020 0.00103
O4 -0.00294 -0.00015 0.00095

F20 moved by -0.00650 0.01352 -0.00001
F1 -0.00100 0.00076 -0.00048
F2 -0.00026 -0.00510 -0.00156
F3 0.00045 -0.00101 -0.00026
F4 -0.00060 0.00084 -0.00088
F5 0.00070 0.00322 0.00688
F6 0.00783 0.00649 0.00296
F7 0.00200 0.00184 -0.00100
F8 0.00088 -0.00045 -0.00053
F9 0.00023 -0.00036 -0.00203
F10 -0.01241 0.02496 0.00885
F11 -0.00208 0.00086 -0.00240
F12 -0.00015 -0.00069 0.00016
F13 -0.00098 0.00113 -0.00035
F14 0.00255 0.00256 -0.00062
F15 -0.00249 0.00001 -0.00074
F16 0.00503 0.00607 -0.00648
F17 0.00082 -0.00005 0.00119
F18 0.00065 -0.00004 -0.00077
F19 0.00471 -0.00370 -0.00448
F20 0.05056 -0.11376 0.07316
F21 0.00102 -0.00051 -0.00026
F22 0.00054 -0.00057 -0.00033
F23 0.00023 0.00040 -0.00030
F24 -0.01279 -0.00332 0.00554
F25 -0.00102 -0.00089 0.00315
F26 0.00034 0.00089 -0.00125
F27 -0.00112 0.00073 -0.00104
F28 -0.00992 -0.00049 -0.00921
Ni1 -0.00049 0.00156 0.00029
Ni2 0.00198 0.00003 -0.00154
Ni3 -0.00209 0.04996 -0.02999
Ni4 -0.00106 0.00045 0.00216
Ni5 0.00102 -0.00206 -0.00462
Ni6 -0.00045 0.00210 0.00166
Ni7 0.00087 -0.00021 -0.00115
Ni8 -0.00074 0.00010 0.00153
Fe1 0.00009 0.00079 0.00128
Fe2 0.00144 -0.00325 0.00242
Fe3 -0.03456 0.02638 -0.03582
Fe4 -0.00152 0.00020 -0.00039
Fe5 0.00153 -0.00161 0.00122
Fe6 -0.00010 0.00037 0.00178
Fe7 -0.00140 -0.00039 -0.00032
Fe8 0.00183 0.00101 0.00022
Fe9 0.00309 0.00054 -0.00158
Fe10 0.00283 0.00697 -0.00568
O1 0.00005 -0.00058 0.00013
O2 -0.00205 -0.00182 -0.00045
O3 -0.00101 -0.00021 0.00100
O4 -0.00294 -0.00017 0.00093

F20 moved by 0.00650 -0.01352 0.00001
F1 -0.00068 0.00001 0.00179
F2 -0.00006 0.00491 0.00118
F3 0.00058 -0.00107 0.00090
F4 -0.00137 0.00129 0.00091
F5 0.00059 -0.00313 -0.00463
F6 -0.00868 -0.00654 -0.00472
F7 0.00133 0.00209 0.00068
F8 0.00152 -0.00083 0.00121
F9 -0.00028 0.00073 0.00039
F10 0.01146 -0.02429 -0.00898
F11 0.00258 -0.00111 0.00271
F12 0.00004 -0.00083 0.00139
F13 -0.00055 0.00026 0.00119
F14 -0.00077 -0.00309 0.00016
F15 -0.00193 0.00021 0.00089
F16 -0.00469 -0.00676 0.00651
F17 0.00091 -0.00008 0.00229
F18 -0.00005 0.00035 0.00102
F19 -0.00487 0.00286 0.00378
F20 -0.05345 0.11120 -0.07309
F21 0.00035 0.00038 0.00133
F22 0.00115 -0.00100 0.00139
F23 -0.00025 -0.00023 0.00126
F24 0.01293 0.00236 -0.00504
F25 0.00075 -0.00073 -0.00235
F26 0.00057 0.00075 0.00005
F27 -0.00040 0.00078 0.00049
F28 0.01035 -0.00070 0.00948
Ni1 -0.00049 0.00156 -0.00171
Ni2 0.00193 0.00004 -0.00350
Ni3 0.00253 -0.04529 0.02708
Ni4 -0.00118 0.00053 -0.00110
Ni5 -0.00091 0.00196 0.00502
Ni6 0.00121 -0.00231 -0.00200
Ni7 0.00084 -0.00018 -0.00314
Ni8 -0.00044 -0.00002 -0.00197
Fe1 0.00015 0.00093 -0.00215
Fe2 -0.00102 0.00291 -0.00190
Fe3 0.03745 -0.02756 0.03790
Fe4 0.00102 0.00154 -0.00109
Fe5 0.00142 -0.00187 -0.00235
Fe6 0.00065 -0.00021 -0.00168
Fe7 -0.00170 -0.00024 -0.00235
Fe8 -0.00172 -0.00114 0.00049
Fe9 0.00283 0.00055 -0.00497
Fe10 -0.00329 -0.00665 0.00625
O1 -0.00009 -0.00057 0.00252
O2 -0.00213 -0.00177 0.00184
O3 -0.00116 -0.00008 0.00332
O4 -0.00294 0.00009 0.00329

F20 moved by -0.00112 -0.00085 0.01493
F1 -0.00024 0.00001 0.00300
F2 0.00595 0.00779 0.00669
F3 0.00069 -0.00113 0.00184
F4 -0.00203 0.00164 0.00239
F5 0.00009 0.00579 0.00721
F6 -0.00502 0.00108 -0.00957
F7 0.00080 0.00273 0.00217
F8 0.00205 -0.00117 0.00264
F9 -0.00082 0.00117 0.00157
F10 0.00484 -0.00666 -0.01060
F11 0.00271 -0.00165 0.00062
F12 0.00020 -0.00094 0.00238
F13 0.00036 -0.00002 0.00295
F14 0.00061 -0.00114 -0.00440
F15 -0.00154 -0.00030 0.00236
F16 -0.00423 -0.00950 0.00660
F17 0.00099 -0.00011 0.00321
F18 -0.00066 0.00070 0.00244
F19 -0.00769 -0.00357 0.00915
F20 -0.05356 0.05799 -0.11028
F21 -0.00018 0.00056 0.00286
F22 0.00166 -0.00131 0.00280
F23 -0.00114 0.00028 0.00261
F24 0.00748 -0.00108 -0.00937
F25 -0.00311 0.00111 0.00290
F26 0.00076 0.00063 0.00109
F27 0.00006 0.00020 0.00205
F28 0.00956 -0.00528 0.00790
Ni1 -0.00049 0.00154 -0.00331
Ni2 0.00189 0.00004 -0.00507
Ni3 -0.00227 -0.02982 0.03772
Ni4 -0.00127 0.00061 -0.00372
Ni5 0.00064 -0.00050 0.01107
Ni6 0.00183 -0.00061 -0.00424
Ni7 0.00081 -0.00014 -0.00474
Ni8 -0.00037 -0.00015 -0.00460
Fe1 0.00020 0.00102 -0.00493
Fe2 -0.00009 0.00059 -0.00382
Fe3 0.02843 -0.02013 0.03784
Fe4 0.00110 -0.00076 -0.00514
Fe5 0.00133 -0.00194 -0.00530
Fe6 0.00093 -0.00030 -0.00464
Fe7 -0.00194 -0.00010 -0.00401
Fe8 0.00128 -0.00128 -0.00357
Fe9 0.00282 0.00029 -0.00783
Fe10 0.01317 0.00582 0.02453
O1 -0.00018 -0.00057 0.00445
O2 -0.00216 -0.00168 0.00372
O3 -0.00127 0.00002 0.00520
O4 -0.00295 0.00025 0.00517

F20 moved by 0.00112 0.00085 -0.01493
F1 -0.00144 0.00075 -0.00171
F2 -0.00603 -0.00783 -0.00685
F3 0.00033 -0.00095 -0.00120
F4 0.00009 0.00046 -0.00237
F5 0.00123 -0.00586 -0.00505
F6 0.00406 -0.00121 0.00780
F7 0.00249 0.00119 -0.00251
F8 0.00034 -0.00010 -0.00196
F9 0.00077 -0.00080 -0.00322
F10 -0.00568 0.00724 0.01033
F11 -0.00223 0.00144 -0.00037
F12 -0.00030 -0.00058 -0.00082
F13 -0.00193 0.00143 -0.00211
F14 0.00115 0.00055 0.00412
F15 -0.00287 0.00051 -0.00223
F16 0.00462 0.00859 -0.00652
F17 0.00074 -0.00001 0.00026
F18 0.00125 -0.00044 -0.00217
F19 0.00776 0.00299 -0.01023
F20 0.05223 -0.05803 0.11029
F21 0.00153 -0.00071 -0.00177
F22 0.00000 -0.00027 -0.00172
F23 0.00114 -0.00011 -0.00158
F24 -0.00742 0.00007 0.00987
F25 0.00274 -0.00264 -0.00205
F26 0.00015 0.00101 -0.00229
F27 -0.00160 0.00133 -0.00260
F28 -0.00920 0.00431 -0.00764
Ni1 -0.00049 0.00158 0.00189
Ni2 0.00202 0.00001 0.00004
Ni3 0.00237 0.03232 -0.03869
Ni4 -0.00098 0.00038 0.00478
Ni5 -0.00064 0.00034 -0.01050
Ni6 -0.00105 0.00042 0.00389
Ni7 0.00091 -0.00024 0.00047
Ni8 -0.00078 0.00022 0.00414
Fe1 0.00005 0.00068 0.00406
Fe2 0.00048 -0.00093 0.00434
Fe3 -0.02612 0.01895 -0.03741
Fe4 -0.00158 0.00245 0.00365
Fe5 0.00162 -0.00156 0.00420
Fe6 -0.00037 0.00045 0.00473
Fe7 -0.00115 -0.00053 0.00135
Fe8 -0.00122 0.00120 0.00426
Fe9 0.00311 0.00081 0.00130
Fe10 -0.01434 -0.00588 -0.02417
O1 0.00012 -0.00053 -0.00175
O2 -0.00200 -0.00189 -0.00235
O3 -0.00090 -0.00025 -0.00090
O4 -0.00289 -0.00031 -0.00099

F21 moved by 0.01500 -0.00005 -0.00004
F1 0.00176 -0.01140 0.00564
F2 0.00048 -0.00101 0.00273
F3 -0.00063 -0.00006 -0.00070
F4 -0.00056 0.00084 -0.00097
F5 0.00102 -0.00019 0.00014
F6 -0.00092 -0.00001 -0.00167
F7 0.00544 0.01302 0.00364
F8 0.00084 -0.00041 -0.00064
F9 0.00034 -0.00005 -0.00181
F10 0.00008 0.00031 -0.00129
F11 -0.00460 -0.00101 -0.00014
F12 0.00040 -0.00088 -0.00005
F13 -0.00112 0.00091 -0.00056
F14 0.00051 -0.00007 -0.00118
F15 0.02129 -0.00011 0.00625
F16 0.00164 -0.00277 -0.00299
F17 0.00259 0.00022 0.00638
F18 0.00069 -0.00008 -0.00084
F19 0.00026 -0.00057 -0.00135
F20 -0.00009 0.00062 -0.00077
F21 -0.09107 0.01008 0.05887
F22 0.00051 -0.00057 -0.00041
F23 0.00032 -0.00012 -0.00049
F24 0.00004 -0.00083 -0.00059
F25 0.00317 0.00558 -0.00690
F26 0.00023 0.00072 -0.00113
F27 -0.00111 0.00097 -0.00126
F28 -0.00006 -0.00035 -0.00074
Ni1 0.00027 0.00371 0.00054
Ni2 0.00140 -0.00082 -0.00333
Ni3 -0.00020 0.00029 0.00172
Ni4 -0.00109 0.00047 0.00223
Ni5 0.00237 0.00024 0.00209
Ni6 0.03650 -0.01574 -0.02820
Ni7 0.00305 -0.00036 -0.00151
Ni8 -0.00073 0.00013 0.00163
Fe1 0.00011 0.00076 0.00153
Fe2 0.00045 -0.00030 0.00227
Fe3 -0.00014 -0.00130 0.00011
Fe4 -0.00269 -0.00019 -0.00437
Fe5 0.02316 0.00865 -0.01925
Fe6 -0.00001 0.00026 0.00201
Fe7 -0.00420 -0.00089 -0.00093
Fe8 0.00028 -0.00022 0.00237
Fe9 0.00798 -0.00021 -0.01093
Fe10 -0.00059 0.00029 0.00223
O1 0.00021 -0.00005 -0.00002
O2 -0.00077 -0.00985 -0.01251
O3 -0.00174 -0.00039 0.00083
O4 -0.00506 0.00273 0.00432

F21 moved by -0.01500 0.00005 0.00004
F1 -0.00339 0.01209 -0.00424
F2 -0.00074 0.00087 -0.00308
F3 0.00167 -0.00202 0.00133
F4 -0.00141 0.00128 0.00098
F5 0.00034 0.00026 0.00212
F6 -0.00002 -0.00012 -0.00007
F7 -0.00224 -0.00927 -0.00394
F8 0.00155 -0.00086 0.00130
F9 -0.00038 0.00041 0.00016
F10 -0.00095 0.00033 0.00106
F11 0.00505 0.00085 0.00049
F12 -0.00051 -0.00064 0.00159
F13 -0.00042 0.00049 0.00140
F14 0.00119 -0.00053 0.00079
F15 -0.02553 0.00033 -0.00621
F16 -0.00123 0.00205 0.00286
F17 -0.00089 -0.00030 -0.00291
F18 -0.00008 0.00038 0.00109
F19 -0.00039 -0.00017 0.00057
F20 0.00022 0.00003 0.00095
F21 0.09199 -0.00686 -0.05657
F22 0.00117 -0.00100 0.00147
F23 -0.00033 0.00029 0.00146
F24 0.00001 -0.00014 0.00116
F25 -0.00347 -0.00712 0.00757
F26 0.00067 0.00094 -0.00008
F27 -0.00042 0.00054 0.00071
F28 0.00067 -0.00076 0.00122
Ni1 -0.00124 -0.00061 -0.00194
Ni2 0.00251 0.00089 -0.00167
Ni3 0.00034 0.00009 -0.00189
Ni4 -0.00116 0.00051 -0.00116
Ni5 -0.00235 -0.00041 -0.00168
Ni6 -0.03359 0.01400 0.02550
Ni7 -0.00136 -0.00003 -0.00275
Ni8 -0.00045 -0.00005 -0.00206
Fe1 0.00014 0.00096 -0.00238
Fe2 -0.00005 -0.00004 -0.00173
Fe3 0.00042 0.00143 -0.00081
Fe4 0.00218 0.00178 0.00292
Fe5 -0.02216 -0.01338 0.01959
Fe6 0.00056 -0.00010 -0.00189
Fe7 0.00111 0.00027 -0.00176
Fe8 -0.00019 0.00011 -0.00164
Fe9 -0.00214 0.00068 0.00399
Fe10 -0.00011 -0.00019 -0.00185
O1 -0.00025 -0.00110 0.00266
O2 -0.00318 0.00652 0.01407
O3 -0.00042 0.00011 0.00348
O4 -0.00071 -0.00277 -0.00015

F21 moved by -0.00650 0.01352 -0.00001
F1 -0.01350 0.02526 -0.00739
F2 -0.00108 0.00004 -0.00309
F3 0.00035 0.00003 -0.00265
F4 -0.00145 0.00132 0.00106
F5 0.00030 0.00028 0.00220
F6 -0.00018 -0.00003 0.00005
F7 0.01043 0.00939 -0.00500
F8 0.00157 -0.00089 0.00138
F9 -0.00041 0.00043 0.00024
F10 -0.00067 0.00082 0.00115
F11 0.00481 0.00559 0.00725
F12 -0.00013 -0.00033 0.00165
F13 -0.00039 0.00047 0.00147
F14 0.00122 -0.00054 0.00087
F15 -0.01310 -0.00336 -0.00409
F16 -0.00247 0.00080 0.00299
F17 0.00218 -0.00168 0.00328
F18 -0.00013 0.00040 0.00115
F19 -0.00042 -0.00015 0.00065
F20 0.00042 -0.00010 0.00103
F21 0.04580 -0.11352 -0.07502
F22 0.00121 -0.00101 0.00154
F23 -0.00035 0.00031 0.00153
F24 -0.00027 -0.00054 0.00124
F25 0.00076 -0.00611 0.00095
F26 0.00048 0.00052 -0.00004
F27 -0.00039 0.00051 0.00079
F28 0.00068 -0.00077 0.00131
Ni1 0.00017 -0.00021 -0.00137
Ni2 0.00130 -0.00055 -0.00250
Ni3 0.00031 0.00002 -0.00204
Ni4 -0.00109 0.00052 -0.00131
Ni5 -0.00117 -0.00108 -0.00030
Ni6 -0.02570 0.02258 0.02465
Ni7 -0.00023 0.00135 -0.00268
Ni8 -0.00044 -0.00006 -0.00220
Fe1 0.00014 0.00091 -0.00250
Fe2 -0.00007 -0.00003 -0.00190
Fe3 -0.00108 0.00216 -0.00274
Fe4 0.00036 -0.00077 0.00358
Fe5 -0.00234 0.00322 0.00516
Fe6 0.00058 -0.00011 -0.00205
Fe7 -0.00010 0.00029 -0.00245
Fe8 -0.00021 0.00012 -0.00180
Fe9 0.00499 0.05794 0.03435
Fe10 -0.00002 -0.00012 -0.00202
O1 0.00002 -0.00113 0.00303
O2 -0.00972 -0.00546 0.01367
O3 -0.00098 0.00015 0.00350
O4 0.00006 0.00312 0.00343

F21 moved by 0.00650 -0.01352 0.00001
F1 0.01186 -0.02465 0.00858
F2 0.00081 -0.00023 0.00274
F3 0.00065 -0.00210 0.00330
F4 -0.00051 0.00080 -0.00105
F5 0.00105 -0.00021 0.00006
F6 -0.00074 -0.00010 -0.00180
F7 -0.00705 -0.00535 0.00470
F8 0.00082 -0.00038 -0.00071
F9 0.00037 -0.00006 -0.00189
F10 -0.00020 -0.00020 -0.00137
F11 -0.00443 -0.00581 -0.00708
F12 0.00003 -0.00120 -0.00011
F13 -0.00116 0.00094 -0.00064
F14 0.00049 -0.00006 -0.00126
F15 0.00875 0.00360 0.00430
F16 0.00295 -0.00144 -0.00315
F17 -0.00044 0.00152 0.00021
F18 0.00073 -0.00011 -0.00091
F19 0.00028 -0.00059 -0.00146
F20 -0.00029 0.00076 -0.00085
F21 -0.04753 0.11050 0.07561
F22 0.00046 -0.00055 -0.00048
F23 0.00035 -0.00014 -0.00055
F24 0.00033 -0.00043 -0.00066
F25 -0.00110 0.00450 -0.00009
F26 0.00042 0.00114 -0.00117
F27 -0.00115 0.00100 -0.00134
F28 -0.00007 -0.00034 -0.00083
Ni1 -0.00112 0.00336 -0.00007
Ni2 0.00260 0.00062 -0.00254
Ni3 -0.00018 0.00037 0.00189
Ni4 -0.00115 0.00046 0.00239
Ni5 0.00116 0.00093 0.00073
Ni6 0.02882 -0.02411 -0.02737
Ni7 0.00195 -0.00175 -0.00157
Ni8 -0.00073 0.00014 0.00177
Fe1 0.00011 0.00080 0.00165
Fe2 0.00047 -0.00031 0.00244
Fe3 0.00139 -0.00205 0.00203
Fe4 -0.00075 0.00254 -0.00502
Fe5 0.00547 -0.00656 -0.00642
Fe6 -0.00003 0.00026 0.00216
Fe7 -0.00303 -0.00093 -0.00018
Fe8 0.00030 -0.00023 0.00254
Fe9 0.00142 -0.05263 -0.03788
Fe10 -0.00067 0.00023 0.00241
O1 -0.00005 -0.00001 -0.00038
O2 0.00548 0.00165 -0.01226
O3 -0.00119 -0.00044 0.00079
O4 -0.00589 -0.00314 0.00084

F21 moved by -0.00112 -0.00085 0.01493
F1 -0.00421 0.00802 -0.01002
F2 0.00289 -0.00197 0.00256
F3 0.00064 -0.00283 0.00159
F4 -0.00206 0.00165 0.00249
F5 -0.00021 0.00062 0.00364
F6 0.00026 -0.00054 0.00144
F7 0.00458 -0.00370 -0.01016
F8 0.00208 -0.00121 0.00275
F9 -0.00093 0.00076 0.00167
F10 -0.00114 0.00070 0.00239
F11 0.00424 0.00863 0.00795
F12 -0.00018 -0.00051 0.00284
F13 0.00012 0.00016 0.00289
F14 0.00174 -0.00086 0.00227
F15 -0.01196 0.00073 -0.01143
F16 -0.00243 0.00172 0.00031
F17 0.00327 0.00088 0.00567
F18 -0.00068 0.00072 0.00255
F19 -0.00089 0.00014 0.00206
F20 0.00091 -0.00016 0.00247
F21 0.06359 -0.04951 -0.11472
F22 0.00170 -0.00132 0.00290
F23 -0.00083 0.00061 0.00293
F24 -0.00072 0.00008 0.00268
F25 -0.00777 -0.00854 0.00934
F26 0.00088 0.00055 0.00095
F27 0.00011 0.00019 0.00221
F28 0.00120 -0.00109 0.00271
Ni1 -0.00140 -0.00096 -0.00260
Ni2 0.00247 -0.00069 -0.00387
Ni3 0.00047 -0.00004 -0.00480
Ni4 -0.00124 0.00062 -0.00382
Ni5 -0.00119 0.00124 -0.00447
Ni6 -0.02051 0.01197 0.03646
Ni7 -0.00024 0.00075 -0.00581
Ni8 -0.00024 -0.00020 -0.00486
Fe1 0.00012 0.00108 -0.00524
Fe2 -0.00042 0.00016 -0.00479
Fe3 -0.00185 0.00044 -0.00508
Fe4 -0.00176 0.00234 0.01013
Fe5 -0.01563 -0.01310 0.03119
Fe6 0.00100 -0.00036 -0.00486
Fe7 -0.00052 0.00175 -0.00390
Fe8 -0.00055 0.00035 -0.00469
Fe9 0.00364 0.03481 0.03434
Fe10 0.00039 -0.00047 -0.00486
O1 -0.00031 -0.00130 0.00441
O2 -0.01221 0.00562 0.01874
O3 -0.00081 0.00049 0.00521
O4 -0.00336 0.00157 -0.00178

F21 moved by 0.00112 0.00085 -0.01493
F1 0.00253 -0.00728 0.01142
F2 -0.00325 0.00186 -0.00293
F3 0.00038 0.00071 -0.00092
F4 0.00011 0.00046 -0.00247
F5 0.00157 -0.00055 -0.00138
F6 -0.00119 0.00042 -0.00317
F7 -0.00134 0.00754 0.00981
F8 0.00032 -0.00007 -0.00209
F9 0.00088 -0.00039 -0.00332
F10 0.00026 -0.00006 -0.00263
F11 -0.00382 -0.00908 -0.00786
F12 0.00007 -0.00100 -0.00129
F13 -0.00167 0.00125 -0.00205
F14 -0.00002 0.00025 -0.00267
F15 0.00751 -0.00051 0.01166
F16 0.00290 -0.00242 -0.00035
F17 -0.00148 -0.00095 -0.00212
F18 0.00129 -0.00044 -0.00230
F19 0.00075 -0.00088 -0.00286
F20 -0.00079 0.00081 -0.00229
F21 -0.06304 0.04977 0.11652
F22 -0.00002 -0.00025 -0.00184
F23 0.00081 -0.00044 -0.00195
F24 0.00076 -0.00104 -0.00212
F25 0.00776 0.00711 -0.00884
F26 0.00003 0.00110 -0.00216
F27 -0.00166 0.00133 -0.00276
F28 -0.00058 -0.00002 -0.00224
Ni1 0.00039 0.00403 0.00120
Ni2 0.00147 0.00074 -0.00111
Ni3 -0.00034 0.00042 0.00464
Ni4 -0.00100 0.00036 0.00490
Ni5 0.00122 -0.00144 0.00490
Ni6 0.02346 -0.01359 -0.03846
Ni7 0.00193 -0.00113 0.00153
Ni8 -0.00092 0.00028 0.00442
Fe1 0.00013 0.00063 0.00438
Fe2 0.00082 -0.00050 0.00533
Fe3 0.00217 -0.00032 0.00438
Fe4 0.00123 -0.00063 -0.01176
Fe5 0.01731 0.00888 -0.03175
Fe6 -0.00044 0.00051 0.00498
Fe7 -0.00254 -0.00232 0.00125
Fe8 0.00064 -0.00045 0.00543
Fe9 0.00233 -0.03218 -0.04061
Fe10 -0.00109 0.00057 0.00524
O1 0.00025 0.00016 -0.00175
O2 0.00774 -0.00887 -0.01684
O3 -0.00134 -0.00075 -0.00092
O4 -0.00243 -0.00163 0.00584

F22 moved by 0.01500 -0.00005 -0.00004
F1 -0.00056 0.00022 0.00149
F2 -0.00045 0.00010 0.00067
F3 0.00021 -0.00121 0.00084
F4 0.00069 -0.00938 -0.00437
F5 0.00011 0.00002 0.00233
F6 -0.00021 -0.00023 -0.00004
F7 0.00132 0.00225 0.00073
F8 0.00384 0.00980 -0.00324
F9 0.00333 0.00105 -0.00696
F10 -0.00071 0.00049 0.00069
F11 0.00055 -0.00030 0.00098
F12 0.00106 -0.00137 0.00226
F13 0.00090 0.00415 0.00119
F14 0.00130 -0.00027 0.00050
F15 -0.00191 -0.00008 0.00092
F16 -0.00006 -0.00015 0.00078
F17 0.00098 0.00029 0.00224
F18 0.02705 0.00040 -0.00829
F19 0.00018 -0.00007 0.00038
F20 0.00037 0.00014 0.00093
F21 0.00036 0.00018 0.00138
F22 -0.12518 -0.01064 -0.07299
F23 -0.00516 0.00254 0.00408
F24 -0.00028 -0.00029 0.00111
F25 0.00016 -0.00099 0.00118
F26 0.00083 0.00000 -0.00339
F27 0.00369 -0.00908 0.01052
F28 0.00039 -0.00087 0.00095
Ni1 -0.00046 0.00217 -0.00085
Ni2 0.00227 -0.00073 -0.00289
Ni3 0.00019 0.00006 -0.00176
Ni4 -0.00270 0.00118 0.00562
Ni5 -0.00013 -0.00001 -0.00139
Ni6 0.00050 -0.00018 -0.00175
Ni7 0.00215 -0.00038 -0.00298
Ni8 0.05234 0.02423 0.03419
Fe1 0.03488 -0.01939 0.03239
Fe2 0.00026 0.00203 0.00041
Fe3 -0.00010 0.00021 -0.00205
Fe4 0.00000 0.00070 -0.00242
Fe5 0.00147 -0.00177 -0.00223
Fe6 0.00569 0.00714 0.00430
Fe7 -0.00272 -0.00033 -0.00220
Fe8 -0.00342 -0.00018 -0.00174
Fe9 0.00288 0.00038 -0.00491
Fe10 0.00008 -0.00016 -0.00146
O1 0.00310 0.00339 0.00534
O2 -0.00223 -0.00186 0.00165
O3 -0.00428 -0.00328 0.00443
O4 -0.00252 0.00008 0.00344

F22 moved by -0.01500 0.00005 0.00004
F1 -0.00113 0.00055 -0.00020
F2 0.00018 -0.00026 -0.00099
F3 0.00082 -0.00087 -0.00021
F4 -0.00262 0.01153 0.00444
F5 0.00125 0.00005 -0.00006
F6 -0.00073 0.00011 -0.00170
F7 0.00200 0.00166 -0.00107
F8 -0.00142 -0.01099 0.00392
F9 -0.00335 -0.00072 0.00535
F10 -0.00016 0.00014 -0.00092
F11 -0.00009 0.00008 -0.00071
F12 -0.00113 -0.00014 -0.00076
F13 -0.00238 -0.00265 -0.00029
F14 0.00040 -0.00033 -0.00090
F15 -0.00250 0.00030 -0.00079
F16 0.00050 -0.00052 -0.00087
F17 0.00074 -0.00041 0.00121
F18 -0.02628 -0.00027 0.00856
F19 -0.00032 -0.00068 -0.00117
F20 -0.00025 0.00051 -0.00075
F21 0.00101 -0.00033 -0.00031
F22 0.12481 0.00464 0.07365
F23 0.00508 -0.00243 -0.00319
F24 0.00033 -0.00067 -0.00055
F25 -0.00043 -0.00061 -0.00042
F26 0.00006 0.00164 0.00218
F27 -0.00523 0.01042 -0.01083
F28 0.00022 -0.00023 -0.00048
Ni1 -0.00053 0.00099 -0.00060
Ni2 0.00167 0.00080 -0.00215
Ni3 -0.00005 0.00032 0.00160
Ni4 0.00047 -0.00006 -0.00451
Ni5 0.00014 -0.00017 0.00183
Ni6 0.00027 0.00000 0.00143
Ni7 -0.00041 -0.00004 -0.00125
Ni8 -0.04966 -0.02171 -0.03168
Fe1 -0.03665 0.02281 -0.03569
Fe2 0.00011 -0.00237 0.00014
Fe3 0.00041 -0.00009 0.00136
Fe4 -0.00048 0.00101 0.00094
Fe5 0.00150 -0.00173 0.00114
Fe6 -0.00501 -0.00662 -0.00449
Fe7 -0.00040 -0.00031 -0.00041
Fe8 0.00351 0.00009 0.00247
Fe9 0.00305 0.00071 -0.00161
Fe10 -0.00077 0.00026 0.00185
O1 -0.00316 -0.00455 -0.00280
O2 -0.00195 -0.00172 -0.00029
O3 0.00196 0.00302 -0.00015
O4 -0.00335 -0.00015 0.00073

F22 moved by -0.00650 0.01352 -0.00001
F1 -0.00112 0.00055 -0.00020
F2 0.00017 -0.00027 -0.00100
F3 0.00066 -0.00078 -0.00014
F4 -0.01364 0.02339 0.00957
F5 0.00091 0.00034 0.00033
F6 -0.00074 0.00007 -0.00172
F7 0.00200 0.00165 -0.00107
F8 0.00913 0.00593 0.00409
F9 0.00469 -0.00194 -0.00597
F10 -0.00014 0.00013 -0.00091
F11 -0.00009 0.00008 -0.00071
F12 -0.00062 -0.00129 -0.00099
F13 0.00123 0.00231 0.00019
F14 0.00069 0.00001 -0.00084
F15 -0.00250 0.00030 -0.00080
F16 0.00049 -0.00051 -0.00089
F17 0.00085 -0.00048 0.00117
F18 -0.01180 -0.00257 0.00375
F19 -0.00004 -0.00097 -0.00166
F20 -0.00023 0.00053 -0.00076
F21 0.00101 -0.00033 -0.00029
F22 0.04946 -0.09911 0.06213
F23 0.00084 0.00445 0.00767
F24 0.00031 -0.00067 -0.00055
F25 -0.00043 -0.00061 -0.00042
F26 -0.00029 0.00144 0.00255
F27 -0.01045 0.00071 -0.01024
F28 0.00006 -0.00062 -0.00042
Ni1 0.00025 0.00039 -0.00001
Ni2 0.00094 -0.00042 -0.00200
Ni3 -0.00019 0.00041 0.00149
Ni4 0.00084 -0.00172 -0.00439
Ni5 0.00014 -0.00017 0.00183
Ni6 0.00027 0.00001 0.00143
Ni7 0.00007 0.00135 -0.00172
Ni8 -0.00306 0.01092 -0.00273
Fe1 -0.03522 0.02131 -0.03080
Fe2 0.00199 0.00087 0.00019
Fe3 0.00041 -0.00010 0.00137
Fe4 -0.00049 0.00101 0.00095
Fe5 0.00147 -0.00171 0.00108
Fe6 0.00388 0.03814 -0.02645
Fe7 -0.00076 0.00018 -0.00102
Fe8 0.00138 -0.00310 0.00254
Fe9 0.00303 0.00070 -0.00155
Fe10 -0.00066 0.00019 0.00198
O1 -0.00107 -0.00377 0.00043
O2 -0.00212 -0.00210 -0.00034
O3 0.00160 0.00556 -0.00487
O4 -0.00306 0.00031 0.00074

F22 moved by 0.00650 -0.01352 0.00001
F1 -0.00055 0.00021 0.00147
F2 -0.00044 0.00010 0.00069
F3 0.00036 -0.00130 0.00078
F4 0.01183 -0.02134 -0.00967
F5 0.00045 -0.00027 0.00193
F6 -0.00018 -0.00021 -0.00004
F7 0.00129 0.00226 0.00072
F8 -0.00674 -0.00724 -0.00337
F9 -0.00476 0.00230 0.00434
F10 -0.00072 0.00050 0.00070
F11 0.00055 -0.00030 0.00097
F12 0.00051 -0.00026 0.00250
F13 -0.00284 -0.00092 0.00069
F14 0.00102 -0.00061 0.00045
F15 -0.00190 -0.00009 0.00092
F16 -0.00006 -0.00015 0.00077
F17 0.00087 0.00035 0.00229
F18 0.01233 0.00289 -0.00345
F19 -0.00010 0.00023 0.00085
F20 0.00035 0.00012 0.00094
F21 0.00034 0.00017 0.00138
F22 -0.04474 0.10007 -0.06098
F23 -0.00076 -0.00430 -0.00661
F24 -0.00026 -0.00030 0.00112
F25 0.00015 -0.00098 0.00120
F26 0.00121 0.00022 -0.00378
F27 0.00902 0.00091 0.00987
F28 0.00055 -0.00049 0.00090
Ni1 -0.00121 0.00271 -0.00139
Ni2 0.00296 0.00046 -0.00302
Ni3 0.00032 -0.00002 -0.00165
Ni4 -0.00319 0.00263 0.00550
Ni5 -0.00013 -0.00002 -0.00140
Ni6 0.00049 -0.00018 -0.00175
Ni7 0.00164 -0.00171 -0.00257
Ni8 0.00155 -0.01111 0.00201
Fe1 0.03324 -0.01883 0.02791
Fe2 -0.00160 -0.00119 0.00034
Fe3 -0.00010 0.00022 -0.00206
Fe4 0.00000 0.00070 -0.00242
Fe5 0.00148 -0.00179 -0.00216
Fe6 -0.00397 -0.04102 0.02863
Fe7 -0.00233 -0.00080 -0.00165
Fe8 -0.00130 0.00300 -0.00181
Fe9 0.00290 0.00039 -0.00495
Fe10 -0.00004 -0.00008 -0.00159
O1 0.00102 0.00269 0.00229
O2 -0.00203 -0.00148 0.00170
O3 -0.00366 -0.00577 0.00904
O4 -0.00278 -0.00036 0.00342

F22 moved by -0.00112 -0.00085 0.01493
F1 -0.00005 -0.00009 0.00286
F2 -0.00096 0.00043 0.00212
F3 0.00063 -0.00120 0.00168
F4 0.00458 -0.00621 -0.01080
F5 -0.00045 0.00023 0.00343
F6 0.00034 -0.00055 0.00133
F7 0.00067 0.00276 0.00225
F8 -0.00372 -0.00012 -0.00828
F9 -0.00689 -0.00109 0.00674
F10 -0.00122 0.00079 0.00212
F11 0.00109 -0.00062 0.00242
F12 0.00156 -0.00213 0.00015
F13 -0.00087 0.00048 -0.00414
F14 0.00192 -0.00105 0.00223
F15 -0.00137 -0.00042 0.00236
F16 -0.00055 0.00018 0.00216
F17 0.00090 0.00010 0.00308
F18 0.00551 -0.00197 -0.00894
F19 -0.00071 0.00067 0.00171
F20 0.00090 -0.00022 0.00236
F21 -0.00023 0.00059 0.00285
F22 -0.06237 0.03918 -0.10626
F23 0.00005 0.00689 0.00760
F24 -0.00079 0.00007 0.00257
F25 0.00063 -0.00129 0.00261
F26 -0.00137 0.00226 0.00176
F27 0.00970 -0.00471 0.00905
F28 0.00120 -0.00096 0.00248
Ni1 -0.00149 0.00175 -0.00321
Ni2 0.00321 -0.00015 -0.00392
Ni3 0.00033 0.00003 -0.00436
Ni4 0.00085 0.00022 0.01044
Ni5 -0.00034 0.00011 -0.00415
Ni6 0.00069 -0.00035 -0.00447
Ni7 0.00078 -0.00082 -0.00535
Ni8 0.02601 0.01475 0.03795
Fe1 0.02586 -0.01077 0.03163
Fe2 0.00140 -0.00130 -0.00340
Fe3 -0.00051 0.00046 -0.00499
Fe4 0.00042 0.00044 -0.00530
Fe5 0.00146 -0.00191 -0.00505
Fe6 -0.00162 -0.02967 0.03212
Fe7 -0.00229 0.00003 -0.00349
Fe8 -0.00061 0.00059 -0.00366
Fe9 0.00283 0.00019 -0.00773
Fe10 0.00025 -0.00034 -0.00449
O1 0.00347 0.00381 0.00382
O2 -0.00208 -0.00150 0.00342
O3 -0.00373 -0.00768 0.00919
O4 -0.00298 0.00009 0.00548

F22 moved by 0.00112 0.00085 -0.01493
F1 -0.00164 0.00086 -0.00156
F2 0.00069 -0.00060 -0.00244
F3 0.00040 -0.00088 -0.00104
F4 -0.00668 0.00836 0.01097
F5 0.00181 -0.00017 -0.00118
F6 -0.00127 0.00042 -0.00307
F7 0.00264 0.00115 -0.00260
F8 0.00615 -0.00124 0.00899
F9 0.00668 0.00141 -0.00823
F10 0.00034 -0.00016 -0.00236
F11 -0.00063 0.00040 -0.00216
F12 -0.00167 0.00058 0.00150
F13 -0.00066 0.00095 0.00486
F14 -0.00021 0.00046 -0.00263
F15 -0.00305 0.00064 -0.00223
F16 0.00100 -0.00085 -0.00225
F17 0.00083 -0.00022 0.00037
F18 -0.00502 0.00241 0.00923
F19 0.00058 -0.00141 -0.00248
F20 -0.00078 0.00087 -0.00218
F21 0.00158 -0.00074 -0.00178
F22 0.06439 -0.04040 0.10686
F23 -0.00001 -0.00655 -0.00654
F24 0.00083 -0.00104 -0.00201
F25 -0.00089 -0.00031 -0.00186
F26 0.00234 -0.00066 -0.00304
F27 -0.01091 0.00605 -0.00934
F28 -0.00061 -0.00015 -0.00201
Ni1 0.00054 0.00134 0.00183
Ni2 0.00066 0.00021 -0.00111
Ni3 -0.00019 0.00035 0.00420
Ni4 -0.00309 0.00073 -0.00956
Ni5 0.00035 -0.00029 0.00458
Ni6 0.00008 0.00017 0.00415
Ni7 0.00091 0.00046 0.00104
Ni8 -0.02607 -0.01410 -0.03805
Fe1 -0.02724 0.01316 -0.03312
Fe2 -0.00099 0.00094 0.00395
Fe3 0.00083 -0.00034 0.00431
Fe4 -0.00091 0.00127 0.00384
Fe5 0.00150 -0.00159 0.00397
Fe6 0.00218 0.02820 -0.03157
Fe7 -0.00076 -0.00067 0.00083
Fe8 0.00071 -0.00069 0.00440
Fe9 0.00310 0.00090 0.00123
Fe10 -0.00095 0.00044 0.00488
O1 -0.00362 -0.00505 -0.00117
O2 -0.00209 -0.00207 -0.00206
O3 0.00174 0.00758 -0.00502
O4 -0.00287 -0.00014 -0.00133

F23 moved by 0.01500 -0.00005 -0.00004
F1 -0.00110 0.00054 -0.00015
F2 0.00016 -0.00025 -0.00095
F3 0.00046 -0.00102 -0.00021
F4 -0.00038 0.00000 0.00335
F5 0.00346 -0.00744 -0.00512
F6 -0.00022 0.00009 -0.00155
F7 0.00199 0.00167 -0.00102
F8 0.00422 0.00559 -0.00631
F9 0.00182 0.00976 0.00297
F10 -0.00046 -0.00001 -0.00081
F11 -0.00007 0.00008 -0.00066
F12 -0.00001 -0.00066 0.00025
F13 0.02750 -0.00022 0.00880
F14 0.00403 0.00041 0.00662
F15 -0.00251 0.00030 -0.00075
F16 0.00048 -0.00049 -0.00083
F17 0.00080 -0.00004 0.00123
F18 0.00198 -0.00214 -0.00271
F19 0.00094 0.00015 0.00041
F20 -0.00055 0.00029 -0.00112
F21 0.00102 -0.00031 -0.00029
F22 -0.00434 -0.00242 0.00010
F23 -0.10632 0.00468 0.06178
F24 0.00048 -0.00040 -0.00039
F25 -0.00040 -0.00061 -0.00037
F26 0.00028 0.00080 -0.00103
F27 0.00187 -0.01046 0.00434
F28 -0.00563 0.00212 -0.00465
Ni1 -0.00052 0.00153 0.00010
Ni2 0.00202 0.00008 -0.00153
Ni3 0.00062 0.00284 -0.00041
Ni4 0.00120 0.00092 0.00191
Ni5 0.00012 -0.00019 0.00187
Ni6 0.00027 0.00000 0.00136
Ni7 0.00079 -0.00022 -0.00128
Ni8 0.03686 -0.01777 -0.03079
Fe1 -0.00056 -0.00047 -0.00050
Fe2 0.03293 0.01600 -0.02509
Fe3 0.00058 -0.00016 0.00121
Fe4 -0.00047 0.00099 0.00086
Fe5 0.00154 -0.00168 0.00106
Fe6 -0.00204 0.00013 -0.00415
Fe7 -0.00135 -0.00040 -0.00034
Fe8 0.00546 0.00095 -0.00759
Fe9 0.00300 0.00063 -0.00170
Fe10 -0.00362 -0.00063 0.00212
O1 0.00008 -0.00041 -0.00001
O2 -0.00207 -0.00181 -0.00039
O3 -0.00135 -0.00019 0.00133
O4 -0.00295 -0.00014 0.00104

F23 moved by -0.01500 0.00005 0.00004
F1 -0.00056 0.00021 0.00141
F2 -0.00039 0.00012 0.00065
F3 0.00055 -0.00107 0.00085
F4 -0.00147 0.00204 -0.00344
F5 -0.00208 0.00767 0.00754
F6 -0.00071 -0.00022 -0.00021
F7 0.00132 0.00224 0.00068
F8 -0.00187 -0.00681 0.00687
F9 -0.00191 -0.00943 -0.00458
F10 -0.00040 0.00063 0.00059
F11 0.00054 -0.00028 0.00093
F12 -0.00009 -0.00081 0.00130
F13 -0.02915 0.00163 -0.00809
F14 -0.00235 -0.00105 -0.00699
F15 -0.00193 -0.00006 0.00088
F16 -0.00005 -0.00018 0.00073
F17 0.00092 -0.00007 0.00221
F18 -0.00139 0.00219 0.00299
F19 -0.00109 -0.00090 -0.00139
F20 0.00069 0.00036 0.00128
F21 0.00038 0.00017 0.00134
F22 0.00594 0.00082 0.00110
F23 0.10685 -0.00091 -0.05998
F24 -0.00042 -0.00056 0.00096
F25 0.00012 -0.00096 0.00118
F26 0.00062 0.00085 -0.00017
F27 -0.00343 0.01200 -0.00482
F28 0.00649 -0.00319 0.00512
Ni1 -0.00045 0.00162 -0.00153
Ni2 0.00188 -0.00004 -0.00351
Ni3 -0.00053 -0.00244 0.00030
Ni4 -0.00344 0.00009 -0.00083
Ni5 -0.00010 0.00000 -0.00146
Ni6 0.00050 -0.00018 -0.00168
Ni7 0.00096 -0.00016 -0.00292
Ni8 -0.03572 0.01617 0.02773
Fe1 0.00084 0.00217 -0.00036
Fe2 -0.03525 -0.01794 0.02773
Fe3 -0.00026 0.00028 -0.00191
Fe4 -0.00001 0.00069 -0.00236
Fe5 0.00147 -0.00185 -0.00216
Fe6 0.00257 -0.00013 0.00431
Fe7 -0.00180 -0.00025 -0.00227
Fe8 -0.00540 -0.00151 0.00808
Fe9 0.00293 0.00046 -0.00482
Fe10 0.00292 0.00075 -0.00175
O1 -0.00017 -0.00055 0.00274
O2 -0.00218 -0.00178 0.00172
O3 -0.00092 0.00006 0.00288
O4 -0.00293 0.00009 0.00315

F23 moved by -0.00650 0.01352 -0.00001
F1 -0.00056 0.00021 0.00142
F2 -0.00041 0.00010 0.00066
F3 0.00056 -0.00107 0.00085
F4 -0.00219 0.00123 -0.00353
F5 -0.00722 -0.00093 0.00735
F6 -0.00026 -0.00058 0.00031
F7 0.00133 0.00224 0.00069
F8 0.00209 -0.00556 0.00087
F9 0.00800 0.00588 -0.00463
F10 -0.00070 0.00014 0.00053
F11 0.00052 -0.00026 0.00094
F12 0.00002 -0.00089 0.00125
F13 -0.01163 -0.00177 -0.00378
F14 0.00565 -0.00428 0.00477
F15 -0.00193 -0.00006 0.00088
F16 -0.00003 -0.00015 0.00074
F17 0.00092 -0.00007 0.00221
F18 -0.00242 0.00091 0.00305
F19 -0.00030 0.00080 -0.00093
F20 0.00011 0.00056 0.00077
F21 0.00038 0.00017 0.00134
F22 0.00526 0.00531 0.00726
F23 0.04661 -0.09995 -0.06075
F24 -0.00005 -0.00005 0.00090
F25 0.00013 -0.00096 0.00118
F26 0.00050 0.00093 -0.00010
F27 -0.01388 0.02623 -0.00885
F28 -0.00069 0.00301 -0.00708
Ni1 -0.00049 0.00156 -0.00152
Ni2 0.00192 -0.00006 -0.00337
Ni3 0.00233 0.00179 0.00028
Ni4 -0.00227 -0.00058 0.00068
Ni5 -0.00027 0.00010 -0.00125
Ni6 0.00050 -0.00019 -0.00169
Ni7 0.00089 -0.00013 -0.00305
Ni8 -0.03050 0.02517 0.02817
Fe1 -0.00037 0.00275 -0.00191
Fe2 -0.00050 0.00574 0.00745
Fe3 -0.00010 0.00018 -0.00211
Fe4 0.00000 0.00070 -0.00237
Fe5 0.00148 -0.00184 -0.00217
Fe6 0.00126 -0.00174 0.00440
Fe7 -0.00177 -0.00023 -0.00228
Fe8 0.00090 0.04058 0.02835
Fe9 0.00293 0.00045 -0.00482
Fe10 0.00044 -0.00325 -0.00162
O1 0.00003 -0.00017 0.00272
O2 -0.00218 -0.00178 0.00171
O3 -0.00106 -0.00027 0.00293
O4 -0.00294 0.00009 0.00317

F23 moved by 0.00650 -0.01352 0.00001
F1 -0.00111 0.00054 -0.00016
F2 0.00018 -0.00022 -0.00096
F3 0.00046 -0.00102 -0.00021
F4 0.00030 0.00077 0.00343
F5 0.00842 0.00085 -0.00495
F6 -0.00066 0.00044 -0.00207
F7 0.00199 0.00167 -0.00103
F8 0.00024 0.00427 -0.00015
F9 -0.00798 -0.00541 0.00302
F10 -0.00017 0.00048 -0.00075
F11 -0.00005 0.00006 -0.00067
F12 -0.00013 -0.00058 0.00030
F13 0.01007 0.00322 0.00466
F14 -0.00391 0.00346 -0.00518
F15 -0.00251 0.00030 -0.00075
F16 0.00047 -0.00052 -0.00084
F17 0.00080 -0.00004 0.00123
F18 0.00307 -0.00077 -0.00278
F19 0.00018 -0.00148 -0.00003
F20 0.00002 0.00010 -0.00060
F21 0.00102 -0.00031 -0.00030
F22 -0.00371 -0.00698 -0.00625
F23 -0.04967 0.09810 0.06253
F24 0.00012 -0.00090 -0.00032
F25 -0.00042 -0.00061 -0.00037
F26 0.00040 0.00072 -0.00110
F27 0.01233 -0.02466 0.00822
F28 0.00131 -0.00411 0.00759
Ni1 -0.00050 0.00159 0.00009
Ni2 0.00200 0.00010 -0.00168
Ni3 -0.00222 -0.00138 -0.00039
Ni4 0.00001 0.00161 0.00042
Ni5 0.00029 -0.00028 0.00167
Ni6 0.00027 0.00001 0.00137
Ni7 0.00087 -0.00026 -0.00115
Ni8 0.03186 -0.02649 -0.03128
Fe1 0.00065 -0.00107 0.00106
Fe2 0.00128 -0.00586 -0.00714
Fe3 0.00043 -0.00006 0.00142
Fe4 -0.00048 0.00099 0.00087
Fe5 0.00153 -0.00169 0.00104
Fe6 -0.00060 0.00195 -0.00424
Fe7 -0.00138 -0.00043 -0.00032
Fe8 -0.00058 -0.03747 -0.02548
Fe9 0.00301 0.00065 -0.00170
Fe10 -0.00114 0.00336 0.00200
O1 -0.00011 -0.00080 0.00000
O2 -0.00208 -0.00182 -0.00036
O3 -0.00120 0.00014 0.00128
O4 -0.00294 -0.00015 0.00103

F23 moved by -0.00112 -0.00085 0.01493
F1 -0.00001 -0.00013 0.00296
F2 -0.00101 0.00048 0.00224
F3 0.00069 -0.00114 0.00187
F4 0.00236 -0.00089 0.00281
F5 -0.00538 0.00476 0.00613
F6 0.00023 -0.00104 0.00121
F7 0.00064 0.00280 0.00238
F8 -0.00569 -0.00802 0.00874
F9 0.00304 -0.00366 -0.01041
F10 -0.00112 0.00082 0.00224
F11 0.00114 -0.00065 0.00255
F12 0.00016 -0.00086 0.00238
F13 -0.01418 0.00131 -0.01159
F14 0.00794 0.00033 0.00765
F15 -0.00133 -0.00043 0.00249
F16 -0.00060 0.00020 0.00227
F17 0.00098 -0.00010 0.00322
F18 -0.00248 0.00208 0.00046
F19 0.00072 -0.00064 -0.00687
F20 0.00139 0.00005 0.00235
F21 -0.00028 0.00063 0.00299
F22 0.00475 0.00853 0.00797
F23 0.06748 -0.03247 -0.10742
F24 -0.00113 0.00023 0.00283
F25 0.00068 -0.00131 0.00275
F26 0.00070 0.00065 0.00110
F27 -0.00495 0.00992 -0.01141
F28 0.00452 -0.00876 0.01044
Ni1 -0.00050 0.00159 -0.00341
Ni2 0.00190 0.00006 -0.00522
Ni3 -0.00260 0.00125 -0.00355
Ni4 -0.00209 0.00172 -0.00385
Ni5 -0.00024 0.00004 -0.00442
Ni6 0.00071 -0.00036 -0.00472
Ni7 0.00084 -0.00019 -0.00482
Ni8 -0.02366 0.01409 0.04004
Fe1 -0.00097 0.00102 -0.00446
Fe2 -0.02522 -0.01197 0.03238
Fe3 -0.00045 0.00041 -0.00522
Fe4 0.00045 0.00042 -0.00556
Fe5 0.00141 -0.00201 -0.00534
Fe6 -0.00115 0.00103 0.01169
Fe7 -0.00197 -0.00013 -0.00400
Fe8 -0.00177 0.02164 0.02932
Fe9 0.00285 0.00027 -0.00793
Fe10 -0.00025 0.00057 -0.00396
O1 -0.00006 -0.00069 0.00447
O2 -0.00220 -0.00167 0.00379
O3 -0.00130 -0.00005 0.00520
O4 -0.00296 0.00027 0.00525

F23 moved by 0.00112 0.00085 -0.01493
F1 -0.00167 0.00089 -0.00168
F2 0.00075 -0.00063 -0.00255
F3 0.00033 -0.00094 -0.00123
F4 -0.00439 0.00304 -0.00288
F5 0.00655 -0.00455 -0.00364
F6 -0.00117 0.00089 -0.00296
F7 0.00269 0.00112 -0.00271
F8 0.00830 0.00688 -0.00832
F9 -0.00318 0.00406 0.00878
F10 0.00025 -0.00019 -0.00247
F11 -0.00068 0.00043 -0.00228
F12 -0.00027 -0.00065 -0.00083
F13 0.01232 0.00010 0.01239
F14 -0.00603 -0.00100 -0.00784
F15 -0.00310 0.00066 -0.00235
F16 0.00104 -0.00088 -0.00236
F17 0.00073 -0.00001 0.00023
F18 0.00312 -0.00187 -0.00013
F19 -0.00071 -0.00006 0.00568
F20 -0.00123 0.00061 -0.00218
F21 0.00166 -0.00078 -0.00193
F22 -0.00312 -0.01034 -0.00703
F23 -0.06844 0.03399 0.10970
F24 0.00116 -0.00119 -0.00225
F25 -0.00094 -0.00028 -0.00198
F26 0.00020 0.00100 -0.00230
F27 0.00337 -0.00823 0.01092
F28 -0.00355 0.00737 -0.00957
Ni1 -0.00048 0.00154 0.00199
Ni2 0.00201 -0.00001 0.00019
Ni3 0.00256 -0.00080 0.00348
Ni4 -0.00014 -0.00075 0.00494
Ni5 0.00026 -0.00022 0.00484
Ni6 0.00006 0.00018 0.00438
Ni7 0.00089 -0.00020 0.00057
Ni8 0.02506 -0.01567 -0.04240
Fe1 0.00124 0.00070 0.00361
Fe2 0.02408 0.01103 -0.03136
Fe3 0.00077 -0.00029 0.00453
Fe4 -0.00093 0.00128 0.00407
Fe5 0.00158 -0.00150 0.00423
Fe6 0.00171 -0.00094 -0.01169
Fe7 -0.00114 -0.00052 0.00138
Fe8 0.00175 -0.02090 -0.02844
Fe9 0.00308 0.00081 0.00139
Fe10 -0.00047 -0.00039 0.00429
O1 -0.00002 -0.00039 -0.00179
O2 -0.00201 -0.00191 -0.00243
O3 -0.00091 -0.00017 -0.00092
O4 -0.00291 -0.00033 -0.00107

F24 moved by 0.01500 -0.00005 -0.00004
F1 -0.00140 0.00022 -0.00054
F2 0.00410 -0.00821 -0.00921
F3 0.00046 -0.00101 -0.00024
F4 -0.00062 0.00085 -0.00086
F5 0.00266 -0.00174 -0.00145
F6 0.00252 -0.01340 0.00344
F7 0.00215 0.00186 -0.00090
F8 0.00091 -0.00044 -0.00052
F9 0.00003 -0.00012 -0.00162
F10 0.00184 0.01020 0.00393
F11 -0.00440 0.00297 -0.00454
F12 -0.00014 -0.00070 0.00019
F13 -0.00111 0.00078 -0.00029
F14 -0.00301 -0.00218 -0.00115
F15 -0.00200 0.00034 -0.00069
F16 0.00096 0.00195 0.00022
F17 0.00082 -0.00004 0.00120
F18 0.00066 -0.00004 -0.00072
F19 0.00044 -0.00116 0.00266
F20 0.02778 -0.00060 0.00956
F21 0.00070 -0.00040 -0.00023
F22 0.00054 -0.00060 -0.00032
F23 0.00045 0.00020 -0.00065
F24 -0.10794 0.00839 0.06123
F25 0.00305 0.00196 0.00763
F26 0.00034 0.00090 -0.00122
F27 -0.00087 0.00101 -0.00104
F28 0.00373 0.00641 -0.00702
Ni1 -0.00049 0.00156 0.00026
Ni2 0.00198 0.00002 -0.00158
Ni3 -0.00341 0.00037 -0.00435
Ni4 -0.00107 0.00044 0.00210
Ni5 0.01054 0.00214 -0.00347
Ni6 0.00099 0.00201 -0.00059
Ni7 0.00087 -0.00021 -0.00119
Ni8 -0.00085 0.00015 0.00139
Fe1 0.00010 0.00080 0.00122
Fe2 0.00278 -0.00023 0.00228
Fe3 0.02538 0.01427 -0.02184
Fe4 -0.00357 0.00075 0.00119
Fe5 0.00150 -0.00171 0.00124
Fe6 0.00004 0.00030 0.00180
Fe7 -0.00140 -0.00039 -0.00034
Fe8 -0.00031 -0.00147 0.00071
Fe9 0.00318 0.00060 -0.00164
Fe10 0.03711 -0.02405 -0.03581
O1 0.00003 -0.00058 0.00018
O2 -0.00206 -0.00181 -0.00042
O3 -0.00101 -0.00020 0.00104
O4 -0.00295 -0.00015 0.00096

F24 moved by -0.01500 0.00005 0.00004
F1 -0.00029 0.00055 0.00184
F2 -0.00435 0.00820 0.00907
F3 0.00057 -0.00107 0.00087
F4 -0.00135 0.00128 0.00086
F5 -0.00127 0.00181 0.00367
F6 -0.00341 0.01324 -0.00512
F7 0.00118 0.00206 0.00056
F8 0.00147 -0.00083 0.00118
F9 -0.00007 0.00048 -0.00003
F10 -0.00277 -0.00960 -0.00410
F11 0.00489 -0.00316 0.00480
F12 0.00004 -0.00083 0.00136
F13 -0.00042 0.00061 0.00111
F14 0.00473 0.00165 0.00082
F15 -0.00241 -0.00012 0.00082
F16 -0.00054 -0.00268 -0.00028
F17 0.00092 -0.00008 0.00229
F18 -0.00005 0.00035 0.00096
F19 -0.00057 0.00043 -0.00347
F20 -0.02768 0.00130 -0.00950
F21 0.00069 0.00025 0.00130
F22 0.00114 -0.00095 0.00137
F23 -0.00045 -0.00003 0.00161
F24 0.10850 -0.00574 -0.05977
F25 -0.00339 -0.00350 -0.00681
F26 0.00057 0.00076 0.00001
F27 -0.00065 0.00050 0.00048
F28 -0.00315 -0.00743 0.00737
Ni1 -0.00049 0.00156 -0.00166
Ni2 0.00193 0.00004 -0.00345
Ni3 0.00353 -0.00012 0.00421
Ni4 -0.00118 0.00054 -0.00102
Ni5 -0.01063 -0.00267 0.00366
Ni6 -0.00020 -0.00220 0.00026
Ni7 0.00084 -0.00018 -0.00308
Ni8 -0.00033 -0.00007 -0.00181
Fe1 0.00015 0.00092 -0.00206
Fe2 -0.00237 -0.00009 -0.00174
Fe3 -0.02734 -0.01569 0.02286
Fe4 0.00310 0.00093 -0.00268
Fe5 0.00145 -0.00176 -0.00234
Fe6 0.00051 -0.00014 -0.00168
Fe7 -0.00170 -0.00023 -0.00231
Fe8 0.00036 0.00137 0.00002
Fe9 0.00274 0.00049 -0.00489
Fe10 -0.03594 0.02226 0.03368
O1 -0.00007 -0.00059 0.00245
O2 -0.00213 -0.00178 0.00180
O3 -0.00116 -0.00009 0.00326
O4 -0.00293 0.00006 0.00324

F24 moved by -0.00650 0.01352 -0.00001
F1 -0.00071 0.00070 0.00134
F2 -0.01027 -0.00026 0.00932
F3 0.00058 -0.00108 0.00088
F4 -0.00135 0.00125 0.00089
F5 -0.00165 0.00098 0.00362
F6 -0.01257 0.02499 -0.01010
F7 0.00140 0.00248 0.00056
F8 0.00149 -0.00084 0.00121
F9 -0.00031 0.00013 0.00000
F10 0.00806 0.00692 -0.00382
F11 0.00020 0.00353 -0.00645
F12 0.00004 -0.00082 0.00138
F13 -0.00048 0.00068 0.00117
F14 0.00604 0.00608 0.00618
F15 -0.00205 -0.00042 0.00133
F16 0.00176 0.00239 0.00046
F17 0.00091 -0.00007 0.00229
F18 -0.00006 0.00034 0.00099
F19 -0.00101 -0.00041 -0.00342
F20 -0.01268 -0.00247 -0.00474
F21 0.00037 -0.00014 0.00134
F22 0.00113 -0.00096 0.00141
F23 -0.00012 0.00048 0.00166
F24 0.05107 -0.11643 -0.07213
F25 0.00426 -0.00453 0.00398
F26 0.00057 0.00075 0.00003
F27 -0.00054 0.00047 0.00047
F28 0.00007 -0.00580 0.00180
Ni1 -0.00049 0.00155 -0.00168
Ni2 0.00193 0.00003 -0.00347
Ni3 0.00143 -0.00168 0.00489
Ni4 -0.00118 0.00054 -0.00106
Ni5 -0.00154 0.04901 0.03048
Ni6 0.00246 0.00126 0.00007
Ni7 0.00084 -0.00017 -0.00311
Ni8 -0.00037 -0.00016 -0.00186
Fe1 0.00015 0.00092 -0.00212
Fe2 -0.00111 -0.00085 -0.00013
Fe3 0.00372 0.00797 0.00435
Fe4 0.00107 -0.00237 -0.00271
Fe5 0.00131 -0.00172 -0.00223
Fe6 0.00060 -0.00005 -0.00173
Fe7 -0.00170 -0.00022 -0.00235
Fe8 -0.00111 0.00211 -0.00167
Fe9 0.00289 0.00043 -0.00509
Fe10 -0.03676 0.02777 0.03689
O1 -0.00008 -0.00056 0.00250
O2 -0.00209 -0.00174 0.00184
O3 -0.00116 -0.00006 0.00329
O4 -0.00293 0.00005 0.00324

F24 moved by 0.00650 -0.01352 0.00001
F1 -0.00097 0.00007 -0.00005
F2 0.00984 0.00001 -0.00941
F3 0.00045 -0.00100 -0.00025
F4 -0.00060 0.00086 -0.00088
F5 0.00304 -0.00096 -0.00140
F6 0.01156 -0.02505 0.00828
F7 0.00191 0.00144 -0.00091
F8 0.00090 -0.00043 -0.00055
F9 0.00027 0.00024 -0.00166
F10 -0.00885 -0.00621 0.00362
F11 0.00019 -0.00375 0.00675
F12 -0.00015 -0.00070 0.00017
F13 -0.00107 0.00073 -0.00034
F14 -0.00443 -0.00673 -0.00671
F15 -0.00237 0.00064 -0.00120
F16 -0.00125 -0.00298 -0.00049
F17 0.00082 -0.00005 0.00117
F18 0.00067 -0.00006 -0.00074
F19 0.00086 -0.00035 0.00259
F20 0.01290 0.00314 0.00501
F21 0.00099 -0.00001 -0.00026
F22 0.00054 -0.00061 -0.00035
F23 0.00011 -0.00033 -0.00068
F24 -0.05416 0.11249 0.07288
F25 -0.00456 0.00283 -0.00329
F26 0.00033 0.00090 -0.00124
F27 -0.00101 0.00105 -0.00102
F28 0.00051 0.00465 -0.00125
Ni1 -0.00049 0.00157 0.00028
Ni2 0.00198 0.00003 -0.00155
Ni3 -0.00119 0.00214 -0.00503
Ni4 -0.00106 0.00044 0.00214
Ni5 0.00187 -0.04502 -0.02730
Ni6 -0.00168 -0.00146 -0.00039
Ni7 0.00087 -0.00022 -0.00116
Ni8 -0.00080 0.00024 0.00144
Fe1 0.00010 0.00079 0.00128
Fe2 0.00150 0.00055 0.00066
Fe3 -0.00322 -0.00763 -0.00525
Fe4 -0.00153 0.00408 0.00123
Fe5 0.00164 -0.00177 0.00115
Fe6 -0.00004 0.00021 0.00185
Fe7 -0.00140 -0.00040 -0.00030
Fe8 0.00119 -0.00224 0.00241
Fe9 0.00303 0.00065 -0.00143
Fe10 0.03879 -0.02904 -0.03939
O1 0.00003 -0.00057 0.00015
O2 -0.00208 -0.00184 -0.00047
O3 -0.00101 -0.00020 0.00100
O4 -0.00293 -0.00012 0.00094

F24 moved by -0.00112 -0.00085 0.01493
F1 0.00042 0.00022 0.00292
F2 -0.00935 0.00646 0.00877
F3 0.00070 -0.00113 0.00188
F4 -0.00204 0.00165 0.00245
F5 -0.00204 0.00188 0.00201
F6 -0.00489 0.00648 -0.01118
F7 0.00034 0.00293 0.00247
F8 0.00204 -0.00118 0.00270
F9 -0.00070 0.00070 0.00155
F10 0.00253 -0.00378 -0.00919
F11 0.00205 -0.00798 0.00885
F12 0.00021 -0.00094 0.00242
F13 0.00000 0.00019 0.00270
F14 0.00572 0.00823 0.00566
F15 -0.00149 -0.00088 0.00246
F16 -0.00001 -0.00021 -0.00449
F17 0.00099 -0.00011 0.00324
F18 -0.00068 0.00070 0.00250
F19 0.00297 -0.00207 0.00190
F20 -0.01175 0.00170 -0.01082
F21 -0.00017 0.00059 0.00294
F22 0.00168 -0.00131 0.00288
F23 -0.00070 0.00040 0.00304
F24 0.06694 -0.04496 -0.11602
F25 0.00710 0.00232 0.00869
F26 0.00077 0.00063 0.00114
F27 -0.00001 0.00030 0.00204
F28 -0.00651 -0.00903 0.00833
Ni1 -0.00049 0.00154 -0.00338
Ni2 0.00189 0.00004 -0.00514
Ni3 -0.00002 0.00091 0.01108
Ni4 -0.00128 0.00062 -0.00383
Ni5 0.00071 0.02632 0.03670
Ni6 -0.00138 0.00067 -0.00394
Ni7 0.00081 -0.00014 -0.00480
Ni8 -0.00021 -0.00021 -0.00477
Fe1 0.00020 0.00104 -0.00504
Fe2 -0.00144 0.00133 -0.00469
Fe3 -0.01958 -0.01073 0.02891
Fe4 0.00072 0.00043 -0.00475
Fe5 0.00142 -0.00202 -0.00535
Fe6 0.00105 -0.00041 -0.00486
Fe7 -0.00195 -0.00009 -0.00407
Fe8 -0.00154 0.00050 -0.00398
Fe9 0.00288 0.00023 -0.00787
Fe10 -0.02927 0.02013 0.03910
O1 -0.00019 -0.00057 0.00453
O2 -0.00217 -0.00167 0.00379
O3 -0.00128 0.00003 0.00527
O4 -0.00296 0.00027 0.00525

F24 moved by 0.00112 0.00085 -0.01493
F1 -0.00210 0.00056 -0.00162
F2 0.00881 -0.00641 -0.00880
F3 0.00033 -0.00095 -0.00124
F4 0.00008 0.00047 -0.00243
F5 0.00342 -0.00181 0.00026
F6 0.00400 -0.00665 0.00953
F7 0.00297 0.00099 -0.00281
F8 0.00035 -0.00010 -0.00205
F9 0.00065 -0.00033 -0.00321
F10 -0.00348 0.00439 0.00898
F11 -0.00156 0.00753 -0.00837
F12 -0.00031 -0.00058 -0.00087
F13 -0.00154 0.00122 -0.00186
F14 -0.00407 -0.00903 -0.00617
F15 -0.00294 0.00109 -0.00233
F16 0.00049 -0.00044 0.00429
F17 0.00074 -0.00001 0.00022
F18 0.00130 -0.00041 -0.00224
F19 -0.00319 0.00137 -0.00273
F20 0.01188 -0.00107 0.01107
F21 0.00154 -0.00073 -0.00188
F22 0.00000 -0.00026 -0.00184
F23 0.00069 -0.00023 -0.00208
F24 -0.06788 0.04487 0.11689
F25 -0.00719 -0.00380 -0.00778
F26 0.00013 0.00102 -0.00235
F27 -0.00153 0.00122 -0.00259
F28 0.00735 0.00809 -0.00809
Ni1 -0.00049 0.00158 0.00197
Ni2 0.00202 0.00002 0.00012
Ni3 0.00012 -0.00052 -0.01141
Ni4 -0.00097 0.00037 0.00491
Ni5 -0.00070 -0.02511 -0.03581
Ni6 0.00211 -0.00085 0.00363
Ni7 0.00090 -0.00024 0.00054
Ni8 -0.00097 0.00029 0.00435
Fe1 0.00005 0.00068 0.00420
Fe2 0.00185 -0.00167 0.00524
Fe3 0.01859 0.01022 -0.02914
Fe4 -0.00120 0.00129 0.00327
Fe5 0.00154 -0.00148 0.00426
Fe6 -0.00049 0.00056 0.00499
Fe7 -0.00114 -0.00053 0.00143
Fe8 0.00164 -0.00061 0.00471
Fe9 0.00304 0.00085 0.00135
Fe10 0.03085 -0.02172 -0.04013
O1 0.00013 -0.00057 -0.00187
O2 -0.00201 -0.00191 -0.00242
O3 -0.00089 -0.00030 -0.00098
O4 -0.00290 -0.00034 -0.00107

F25 moved by 0.01500 -0.00005 -0.00004
F1 -0.00031 0.00306 0.00064
F2 0.02726 -0.00151 -0.00864
F3 0.00067 -0.00099 0.00080
F4 -0.00133 0.00125 0.00082
F5 0.00022 0.00014 0.00186
F6 0.00136 -0.00218 0.00178
F7 -0.00237 0.00536 0.00437
F8 0.00148 -0.00082 0.00113
F9 -0.00031 0.00036 0.00000
F10 -0.00526 -0.00077 0.00017
F11 0.00269 0.00981 -0.00384
F12 0.00004 -0.00083 0.00130
F13 -0.00050 0.00053 0.00122
F14 0.00136 -0.00025 0.00085
F15 0.00153 -0.00905 0.01016
F16 0.00245 -0.01245 -0.00392
F17 0.00074 -0.00009 0.00213
F18 -0.00004 0.00033 0.00091
F19 -0.00008 -0.00016 0.00030
F20 0.00064 -0.00037 -0.00287
F21 0.00403 0.00253 -0.00685
F22 0.00112 -0.00096 0.00131
F23 -0.00026 0.00026 0.00132
F24 0.00327 0.00594 0.00799
F25 -0.11294 -0.00701 -0.05795
F26 0.00055 0.00077 -0.00001
F27 -0.00048 0.00058 0.00054
F28 0.00029 -0.00081 0.00096
Ni1 -0.00037 0.00160 -0.00160
Ni2 0.00187 0.00004 -0.00345
Ni3 -0.00038 -0.00128 -0.00016
Ni4 -0.00118 0.00053 -0.00092
Ni5 0.03318 -0.01344 0.02532
Ni6 0.01283 0.00221 0.00423
Ni7 0.00088 -0.00016 -0.00290
Ni8 -0.00047 -0.00005 -0.00174
Fe1 0.00015 0.00091 -0.00197
Fe2 0.00001 -0.00003 -0.00145
Fe3 -0.00278 0.00015 0.00357
Fe4 0.03399 0.01933 0.02578
Fe5 -0.00140 -0.00207 -0.00250
Fe6 0.00052 -0.00006 -0.00156
Fe7 -0.00173 -0.00031 -0.00233
Fe8 -0.00027 0.00012 -0.00126
Fe9 0.00316 0.00257 -0.00230
Fe10 0.00213 -0.00012 -0.00163
O1 -0.00007 -0.00053 0.00240
O2 -0.00155 -0.00180 0.00137
O3 -0.00114 -0.00010 0.00321
O4 -0.00316 -0.00016 0.00341

F25 moved by -0.01500 0.00005 0.00004
F1 -0.00139 -0.00220 0.00069
F2 -0.02765 0.00129 0.00820
F3 0.00036 -0.00109 -0.00017
F4 -0.00062 0.00086 -0.00081
F5 0.00113 -0.00007 0.00039
F6 -0.00229 0.00211 -0.00359
F7 0.00569 -0.00142 -0.00472
F8 0.00091 -0.00046 -0.00046
F9 0.00028 0.00001 -0.00165
F10 0.00441 0.00135 -0.00033
F11 -0.00217 -0.01001 0.00415
F12 -0.00015 -0.00068 0.00024
F13 -0.00106 0.00087 -0.00039
F14 0.00035 -0.00037 -0.00125
F15 -0.00600 0.00910 -0.00985
F16 -0.00205 0.01183 0.00390
F17 0.00099 -0.00003 0.00134
F18 0.00064 -0.00005 -0.00066
F19 -0.00006 -0.00058 -0.00111
F20 -0.00054 0.00102 0.00302
F21 -0.00259 -0.00273 0.00796
F22 0.00055 -0.00061 -0.00026
F23 0.00025 -0.00010 -0.00033
F24 -0.00319 -0.00697 -0.00754
F25 0.11211 0.00189 0.05914
F26 0.00036 0.00088 -0.00120
F27 -0.00106 0.00095 -0.00109
F28 0.00033 -0.00030 -0.00049
Ni1 -0.00061 0.00152 0.00020
Ni2 0.00204 0.00002 -0.00157
Ni3 0.00054 0.00167 0.00000
Ni4 -0.00107 0.00046 0.00200
Ni5 -0.03523 0.01485 -0.02722
Ni6 -0.01196 -0.00213 -0.00478
Ni7 0.00084 -0.00023 -0.00136
Ni8 -0.00070 0.00012 0.00131
Fe1 0.00009 0.00079 0.00111
Fe2 0.00039 -0.00031 0.00199
Fe3 0.00312 0.00008 -0.00423
Fe4 -0.03188 -0.01588 -0.02526
Fe5 0.00434 -0.00140 0.00139
Fe6 0.00003 0.00022 0.00168
Fe7 -0.00138 -0.00031 -0.00032
Fe8 0.00036 -0.00022 0.00200
Fe9 0.00274 -0.00147 -0.00424
Fe10 -0.00284 0.00021 0.00200
O1 0.00002 -0.00059 0.00026
O2 -0.00265 -0.00179 0.00001
O3 -0.00101 -0.00016 0.00108
O4 -0.00272 0.00007 0.00080

F25 moved by -0.00650 0.01352 -0.00001
F1 0.00149 0.00300 0.00044
F2 -0.01214 -0.00251 0.00500
F3 0.00055 -0.00090 -0.00002
F4 -0.00061 0.00086 -0.00083
F5 0.00097 0.00002 0.00040
F6 -0.00340 0.00053 -0.00359
F7 0.00161 0.00614 0.00618
F8 0.00091 -0.00045 -0.00049
F9 0.00028 0.00001 -0.00167
F10 0.00421 0.00650 -0.00718
F11 0.00847 0.00620 0.00396
F12 -0.00014 -0.00073 0.00020
F13 -0.00107 0.00087 -0.00040
F14 0.00064 0.00010 -0.00128
F15 -0.01258 0.00015 -0.01043
F16 -0.01151 0.02310 0.00748
F17 0.00084 -0.00017 0.00122
F18 0.00065 -0.00005 -0.00068
F19 0.00014 -0.00072 -0.00107
F20 -0.00079 0.00026 0.00298
F21 0.00497 -0.00372 -0.00311
F22 0.00055 -0.00061 -0.00029
F23 0.00025 -0.00010 -0.00036
F24 0.00110 -0.00578 -0.00024
F25 0.04593 -0.10489 0.06572
F26 0.00033 0.00091 -0.00118
F27 -0.00106 0.00096 -0.00110
F28 0.00006 -0.00072 -0.00051
Ni1 -0.00051 0.00174 0.00018
Ni2 0.00200 0.00011 -0.00175
Ni3 -0.00061 0.00247 0.00151
Ni4 -0.00107 0.00045 0.00203
Ni5 -0.02889 0.02507 -0.02788
Ni6 -0.00210 0.04300 -0.02635
Ni7 0.00092 -0.00033 -0.00118
Ni8 -0.00070 0.00012 0.00135
Fe1 0.00010 0.00079 0.00116
Fe2 0.00044 -0.00023 0.00202
Fe3 0.00085 -0.00195 -0.00504
Fe4 0.00091 0.00736 -0.00807
Fe5 0.00263 -0.00501 0.00095
Fe6 0.00003 0.00023 0.00172
Fe7 -0.00150 -0.00046 -0.00020
Fe8 0.00032 -0.00030 0.00203
Fe9 0.00466 0.00219 -0.00384
Fe10 -0.00156 -0.00075 0.00027
O1 0.00005 -0.00053 0.00023
O2 -0.00229 -0.00205 -0.00086
O3 -0.00104 -0.00024 0.00107
O4 -0.00326 0.00007 0.00153

F25 moved by 0.00650 -0.01352 0.00001
F1 -0.00328 -0.00230 0.00093
F2 0.01180 0.00232 -0.00524
F3 0.00048 -0.00118 0.00065
F4 -0.00135 0.00127 0.00084
F5 0.00038 0.00005 0.00186
F6 0.00242 -0.00070 0.00181
F7 0.00179 -0.00221 -0.00647
F8 0.00149 -0.00082 0.00115
F9 -0.00032 0.00036 0.00002
F10 -0.00501 -0.00585 0.00683
F11 -0.00807 -0.00649 -0.00369
F12 0.00003 -0.00080 0.00134
F13 -0.00047 0.00053 0.00124
F14 0.00106 -0.00069 0.00088
F15 0.00832 0.00018 0.01080
F16 0.01198 -0.02376 -0.00763
F17 0.00089 0.00005 0.00225
F18 -0.00003 0.00036 0.00093
F19 -0.00027 -0.00004 0.00031
F20 0.00092 0.00041 -0.00283
F21 -0.00357 0.00367 0.00409
F22 0.00113 -0.00096 0.00132
F23 -0.00027 0.00027 0.00130
F24 -0.00099 0.00482 0.00090
F25 -0.04321 0.10611 -0.06506
F26 0.00057 0.00074 -0.00003
F27 -0.00047 0.00055 0.00055
F28 0.00054 -0.00040 0.00098
Ni1 -0.00047 0.00139 -0.00158
Ni2 0.00192 -0.00004 -0.00328
Ni3 0.00076 -0.00207 -0.00168
Ni4 -0.00117 0.00053 -0.00095
Ni5 0.02648 -0.02378 0.02588
Ni6 0.00258 -0.04722 0.02861
Ni7 0.00080 -0.00006 -0.00310
Ni8 -0.00048 -0.00004 -0.00176
Fe1 0.00015 0.00092 -0.00200
Fe2 -0.00004 -0.00010 -0.00148
Fe3 -0.00064 0.00201 0.00437
Fe4 -0.00171 -0.00588 0.00636
Fe5 0.00030 0.00153 -0.00205
Fe6 0.00052 -0.00006 -0.00160
Fe7 -0.00161 -0.00016 -0.00244
Fe8 -0.00023 0.00019 -0.00129
Fe9 0.00125 -0.00109 -0.00269
Fe10 0.00088 0.00083 0.00010
O1 -0.00009 -0.00062 0.00241
O2 -0.00191 -0.00154 0.00224
O3 -0.00113 -0.00006 0.00324
O4 -0.00263 -0.00015 0.00268

F25 moved by -0.00112 -0.00085 0.01493
F1 -0.00105 -0.00102 -0.00390
F2 0.00686 0.00008 -0.00991
F3 0.00078 -0.00122 0.00182
F4 -0.00199 0.00162 0.00231
F5 -0.00006 0.00059 0.00338
F6 0.00222 -0.00154 -0.00091
F7 0.00065 0.00825 0.00569
F8 0.00201 -0.00116 0.00257
F9 -0.00085 0.00071 0.00150
F10 -0.00397 -0.00943 0.00798
F11 -0.00442 0.00122 -0.00865
F12 0.00018 -0.00092 0.00233
F13 0.00005 0.00020 0.00271
F14 0.00153 -0.00072 0.00222
F15 0.00788 -0.00536 0.00910
F16 0.00455 -0.00696 -0.01081
F17 0.00097 -0.00007 0.00314
F18 -0.00063 0.00067 0.00238
F19 -0.00076 0.00001 0.00178
F20 -0.00277 0.00201 0.00253
F21 -0.00722 -0.00305 0.01004
F22 0.00164 -0.00129 0.00276
F23 -0.00076 0.00057 0.00278
F24 0.00677 0.00661 0.00863
F25 -0.04933 0.05073 -0.11121
F26 0.00076 0.00065 0.00104
F27 0.00005 0.00024 0.00203
F28 0.00104 -0.00099 0.00250
Ni1 -0.00052 0.00147 -0.00312
Ni2 0.00192 0.00001 -0.00497
Ni3 0.00165 -0.00012 -0.00431
Ni4 -0.00127 0.00061 -0.00359
Ni5 0.01792 -0.01267 0.03475
Ni6 -0.00155 -0.03101 0.03878
Ni7 0.00079 -0.00012 -0.00471
Ni8 -0.00027 -0.00019 -0.00453
Fe1 0.00020 0.00103 -0.00479
Fe2 -0.00043 0.00016 -0.00446
Fe3 0.00195 -0.00077 0.01026
Fe4 0.01690 0.00763 0.02551
Fe5 0.00163 -0.00162 -0.00438
Fe6 0.00096 -0.00032 -0.00452
Fe7 -0.00193 -0.00002 -0.00397
Fe8 -0.00053 0.00034 -0.00437
Fe9 0.00451 -0.00133 -0.00711
Fe10 0.00086 -0.00170 -0.00447
O1 -0.00019 -0.00060 0.00432
O2 -0.00212 -0.00126 0.00387
O3 -0.00125 0.00004 0.00511
O4 -0.00327 0.00004 0.00483

F25 moved by 0.00112 0.00085 -0.01493
F1 -0.00069 0.00173 0.00508
F2 -0.00707 -0.00022 0.00968
F3 0.00025 -0.00086 -0.00119
F4 0.00003 0.00050 -0.00231
F5 0.00142 -0.00053 -0.00111
F6 -0.00319 0.00143 -0.00078
F7 0.00268 -0.00418 -0.00590
F8 0.00039 -0.00012 -0.00192
F9 0.00082 -0.00035 -0.00315
F10 0.00311 0.01035 -0.00845
F11 0.00493 -0.00143 0.00895
F12 -0.00028 -0.00060 -0.00079
F13 -0.00160 0.00120 -0.00188
F14 0.00018 0.00011 -0.00262
F15 -0.01199 0.00541 -0.00869
F16 -0.00412 0.00632 0.01079
F17 0.00077 -0.00006 0.00033
F18 0.00125 -0.00038 -0.00212
F19 0.00062 -0.00075 -0.00258
F20 0.00300 -0.00142 -0.00242
F21 0.00839 0.00277 -0.00873
F22 0.00003 -0.00029 -0.00170
F23 0.00075 -0.00040 -0.00181
F24 -0.00693 -0.00771 -0.00824
F25 0.05022 -0.05159 0.11231
F26 0.00014 0.00101 -0.00225
F27 -0.00158 0.00129 -0.00258
F28 -0.00043 -0.00012 -0.00203
Ni1 -0.00046 0.00165 0.00172
Ni2 0.00199 0.00006 -0.00006
Ni3 -0.00153 0.00050 0.00416
Ni4 -0.00097 0.00037 0.00466
Ni5 -0.01966 0.01366 -0.03557
Ni6 0.00236 0.02882 -0.03830
Ni7 0.00093 -0.00027 0.00044
Ni8 -0.00091 0.00027 0.00410
Fe1 0.00006 0.00069 0.00395
Fe2 0.00083 -0.00050 0.00500
Fe3 -0.00164 0.00089 -0.01111
Fe4 -0.01684 -0.00573 -0.02703
Fe5 0.00134 -0.00187 0.00326
Fe6 -0.00041 0.00048 0.00464
Fe7 -0.00118 -0.00060 0.00132
Fe8 0.00062 -0.00045 0.00510
Fe9 0.00145 0.00240 0.00059
Fe10 -0.00156 0.00182 0.00484
O1 0.00014 -0.00054 -0.00168
O2 -0.00208 -0.00233 -0.00250
O3 -0.00093 -0.00031 -0.00081
O4 -0.00263 -0.00013 -0.00063

F26 moved by 0.01500 -0.00005 -0.00004
F1 -0.00102 0.00032 0.00086
F2 -0.00024 -0.00002 0.00016
F3 0.00748 0.00383 0.00800
F4 -0.00394 -0.00011 0.00008
F5 0.00058 0.00011 0.00146
F6 -0.00036 -0.00013 -0.00057
F7 0.00210 0.00211 -0.00018
F8 0.00225 -0.00205 0.00251
F9 -0.00003 0.00032 -0.00057
F10 -0.00054 0.00038 0.00019
F11 0.00036 -0.00016 0.00044
F12 0.00275 0.00531 0.00078
F13 -0.00057 0.00070 0.00088
F14 0.00096 -0.00037 0.00012
F15 -0.00203 0.00015 0.00036
F16 0.00011 -0.00026 0.00026
F17 -0.00546 -0.00084 0.00190
F18 0.00226 0.00328 0.00252
F19 -0.00018 -0.00032 -0.00008
F20 0.00018 0.00025 0.00040
F21 0.00047 -0.00014 0.00095
F22 0.00123 -0.00144 -0.00135
F23 -0.00018 0.00006 0.00073
F24 -0.00009 -0.00041 0.00060
F25 -0.00004 -0.00088 0.00069
F26 -0.10645 0.02682 -0.01954
F27 -0.00085 0.00065 -0.00004
F28 0.00042 -0.00062 0.00055
Ni1 0.00980 -0.00138 -0.00083
Ni2 -0.00122 0.00113 -0.00075
Ni3 0.00012 0.00016 -0.00068
Ni4 0.01239 -0.00304 0.00999
Ni5 -0.00004 -0.00006 -0.00039
Ni6 0.00048 -0.00015 -0.00079
Ni7 0.02800 -0.01427 0.01933
Ni8 0.00081 0.00043 -0.00079
Fe1 -0.00195 -0.00031 0.00173
Fe2 0.00004 -0.00011 -0.00036
Fe3 0.00007 0.00011 -0.00099
Fe4 -0.00024 0.00083 -0.00144
Fe5 -0.00110 -0.00209 -0.00096
Fe6 0.00002 -0.00087 0.00045
Fe7 0.01342 0.00716 -0.01245
Fe8 -0.00001 0.00002 -0.00031
Fe9 0.00372 0.00196 -0.00323
Fe10 -0.00026 -0.00001 -0.00046
O1 0.03692 0.00221 -0.00248
O2 0.00128 -0.00291 0.00253
O3 0.00055 -0.01907 -0.00513
O4 -0.00190 -0.00623 -0.00413

F26 moved by -0.01500 0.00005 0.00004
F1 -0.00066 0.00045 0.00044
F2 -0.00003 -0.00015 -0.00047
F3 -0.00649 -0.00606 -0.00756
F4 0.00195 0.00228 -0.00012
F5 0.00078 -0.00004 0.00081
F6 -0.00057 0.00000 -0.00117
F7 0.00120 0.00181 -0.00015
F8 0.00011 0.00074 -0.00179
F9 -0.00001 0.00005 -0.00107
F10 -0.00033 0.00025 -0.00041
F11 0.00011 -0.00006 -0.00017
F12 -0.00284 -0.00686 0.00075
F13 -0.00096 0.00071 -0.00005
F14 0.00075 -0.00023 -0.00050
F15 -0.00237 0.00006 -0.00022
F16 0.00032 -0.00040 -0.00035
F17 0.00723 0.00068 0.00161
F18 -0.00167 -0.00293 -0.00222
F19 0.00004 -0.00043 -0.00070
F20 -0.00005 0.00040 -0.00022
F21 0.00089 0.00000 0.00014
F22 0.00046 -0.00011 0.00242
F23 0.00016 0.00011 0.00026
F24 0.00013 -0.00056 -0.00002
F25 -0.00023 -0.00072 0.00009
F26 0.10746 -0.02730 0.02038
F27 -0.00068 0.00085 -0.00051
F28 0.00019 -0.00049 -0.00007
Ni1 -0.01084 0.00459 -0.00051
Ni2 0.00520 -0.00100 -0.00424
Ni3 0.00002 0.00022 0.00050
Ni4 -0.01338 0.00335 -0.00787
Ni5 0.00005 -0.00012 0.00080
Ni6 0.00028 -0.00003 0.00045
Ni7 -0.02899 0.01586 -0.02554
Ni8 -0.00197 -0.00034 0.00036
Fe1 0.00218 0.00194 -0.00261
Fe2 0.00036 -0.00023 0.00088
Fe3 0.00025 0.00001 0.00027
Fe4 -0.00025 0.00088 -0.00004
Fe5 0.00408 -0.00138 -0.00012
Fe6 0.00052 0.00103 -0.00035
Fe7 -0.01539 -0.00703 0.00877
Fe8 0.00009 -0.00012 0.00103
Fe9 0.00219 -0.00089 -0.00331
Fe10 -0.00044 0.00011 0.00082
O1 -0.03658 -0.00331 0.00514
O2 -0.00543 -0.00055 -0.00121
O3 -0.00276 0.01884 0.00940
O4 -0.00406 0.00611 0.00828

F26 moved by -0.00650 0.01352 -0.00001
F1 -0.00086 0.00052 0.00048
F2 -0.00003 -0.00014 -0.00046
F3 0.00167 -0.00763 -0.00075
F4 0.00111 0.00417 -0.00379
F5 0.00079 -0.00004 0.00081
F6 -0.00057 0.00000 -0.00118
F7 0.00151 0.00220 0.00001
F8 -0.00053 -0.00051 -0.00176
F9 0.00007 -0.00002 -0.00108
F10 -0.00033 0.00025 -0.00041
F11 0.00011 -0.00007 -0.00017
F12 0.00382 0.00393 0.00095
F13 -0.00079 0.00098 -0.00005
F14 0.00075 -0.00023 -0.00050
F15 -0.00223 0.00007 -0.00022
F16 0.00032 -0.00041 -0.00035
F17 0.00296 0.00797 -0.00466
F18 0.00074 -0.00196 0.00060
F19 0.00004 -0.00043 -0.00071
F20 -0.00005 0.00040 -0.00022
F21 0.00067 -0.00041 0.00009
F22 -0.00006 -0.00024 0.00264
F23 0.00005 0.00019 0.00023
F24 0.00013 -0.00056 -0.00002
F25 -0.00023 -0.00070 0.00009
F26 0.07196 -0.09518 0.01613
F27 -0.00083 0.00061 -0.00051
F28 0.00019 -0.00049 -0.00007
Ni1 -0.00369 0.02563 0.00946
Ni2 0.00360 -0.00169 -0.00464
Ni3 0.00002 0.00022 0.00051
Ni4 -0.00811 0.01078 -0.00709
Ni5 0.00005 -0.00012 0.00080
Ni6 0.00032 0.00006 0.00048
Ni7 -0.02846 0.02208 -0.02638
Ni8 -0.00128 -0.00084 -0.00053
Fe1 0.00044 -0.00216 -0.00168
Fe2 0.00033 -0.00027 0.00089
Fe3 0.00025 0.00001 0.00028
Fe4 -0.00027 0.00075 -0.00012
Fe5 0.00215 -0.00014 0.00026
Fe6 -0.00032 0.00158 0.00070
Fe7 -0.00352 0.00510 0.00032
Fe8 0.00012 -0.00008 0.00104
Fe9 0.00363 -0.00176 -0.00300
Fe10 -0.00044 0.00011 0.00082
O1 -0.01691 -0.00695 0.00817
O2 -0.00513 0.00201 -0.00054
O3 -0.01407 0.03498 0.00658
O4 -0.00903 -0.00156 0.00852

F26 moved by 0.00650 -0.01352 0.00001
F1 -0.00082 0.00024 0.00081
F2 -0.00024 -0.00003 0.00016
F3 -0.00056 0.00553 0.00146
F4 -0.00311 -0.00204 0.00388
F5 0.00058 0.00011 0.00145
F6 -0.00035 -0.00013 -0.00057
F7 0.00178 0.00171 -0.00034
F8 0.00294 -0.00072 0.00248
F9 -0.00013 0.00039 -0.00057
F10 -0.00054 0.00038 0.00019
F11 0.00036 -0.00015 0.00044
F12 -0.00395 -0.00548 0.00060
F13 -0.00075 0.00042 0.00088
F14 0.00096 -0.00036 0.00011
F15 -0.00217 0.00014 0.00035
F16 0.00011 -0.00025 0.00025
F17 -0.00110 -0.00801 0.00797
F18 -0.00018 0.00225 -0.00040
F19 -0.00018 -0.00032 -0.00008
F20 0.00018 0.00025 0.00040
F21 0.00068 0.00025 0.00100
F22 0.00173 -0.00133 -0.00154
F23 -0.00006 -0.00002 0.00075
F24 -0.00009 -0.00041 0.00060
F25 -0.00004 -0.00089 0.00069
F26 -0.06891 0.09818 -0.01449
F27 -0.00071 0.00090 -0.00005
F28 0.00042 -0.00063 0.00055
Ni1 0.00262 -0.02466 -0.01240
Ni2 0.00029 0.00166 -0.00036
Ni3 0.00012 0.00016 -0.00068
Ni4 0.00692 -0.01047 0.00903
Ni5 -0.00004 -0.00006 -0.00038
Ni6 0.00045 -0.00023 -0.00081
Ni7 0.02700 -0.02051 0.01997
Ni8 0.00009 0.00093 0.00010
Fe1 -0.00011 0.00391 0.00076
Fe2 0.00007 -0.00006 -0.00036
Fe3 0.00007 0.00011 -0.00099
Fe4 -0.00021 0.00095 -0.00137
Fe5 0.00080 -0.00333 -0.00137
Fe6 0.00088 -0.00143 -0.00058
Fe7 0.00035 -0.00574 -0.00288
Fe8 -0.00003 -0.00003 -0.00031
Fe9 0.00229 0.00283 -0.00351
Fe10 -0.00026 -0.00001 -0.00045
O1 0.01671 0.00580 -0.00552
O2 0.00084 -0.00565 0.00178
O3 0.01212 -0.03575 -0.00226
O4 0.00321 0.00160 -0.00439

F26 moved by -0.00112 -0.00085 0.01493
F1 -0.00022 0.00006 0.00225
F2 -0.00076 0.00030 0.00154
F3 0.00793 0.00159 0.00499
F4 -0.00256 -0.00675 0.00642
F5 0.00006 0.00044 0.00289
F6 0.00012 -0.00041 0.00080
F7 0.00069 0.00250 0.00201
F8 0.00313 -0.00162 0.00028
F9 -0.00068 0.00051 0.00088
F10 -0.00103 0.00069 0.00155
F11 0.00086 -0.00051 0.00185
F12 -0.00062 -0.00185 -0.00626
F13 -0.00036 0.00028 0.00222
F14 0.00147 -0.00068 0.00153
F15 -0.00162 -0.00033 0.00176
F16 -0.00033 0.00004 0.00163
F17 0.00223 -0.00828 0.00612
F18 0.00566 0.00456 0.00296
F19 -0.00064 -0.00002 0.00135
F20 0.00069 -0.00009 0.00181
F21 0.00019 0.00033 0.00206
F22 -0.00194 0.00146 0.00295
F23 -0.00042 0.00044 0.00215
F24 -0.00059 -0.00007 0.00200
F25 0.00047 -0.00116 0.00204
F26 -0.01353 0.01159 -0.09660
F27 -0.00015 0.00048 0.00141
F28 0.00092 -0.00093 0.00197
Ni1 0.00130 0.01863 0.02928
Ni2 0.00138 0.00070 0.00785
Ni3 0.00033 0.00003 -0.00337
Ni4 -0.00541 0.00169 0.01406
Ni5 -0.00026 0.00006 -0.00306
Ni6 0.00057 -0.00028 -0.00335
Ni7 0.02249 -0.01446 0.02927
Ni8 -0.00031 -0.00094 -0.00330
Fe1 -0.00044 0.00119 0.00935
Fe2 -0.00024 0.00009 -0.00331
Fe3 -0.00035 0.00037 -0.00384
Fe4 0.00036 0.00049 -0.00420
Fe5 0.00185 -0.00105 -0.00384
Fe6 0.00229 -0.00012 -0.00409
Fe7 -0.01431 -0.00779 0.02274
Fe8 -0.00041 0.00024 -0.00319
Fe9 0.00211 -0.00010 -0.00645
Fe10 0.00015 -0.00028 -0.00332
O1 0.00208 0.00445 -0.01522
O2 0.00005 -0.00314 -0.00244
O3 -0.00169 -0.00755 -0.01410
O4 -0.01044 0.00521 0.00801

F26 moved by 0.00112 0.00085 -0.01493
F1 -0.00146 0.00071 -0.00095
F2 0.00049 -0.00046 -0.00184
F3 -0.00709 -0.00374 -0.00449
F4 0.00058 0.00864 -0.00618
F5 0.00130 -0.00037 -0.00061
F6 -0.00105 0.00028 -0.00253
F7 0.00262 0.00142 -0.00234
F8 -0.00071 0.00033 0.00035
F9 0.00063 -0.00014 -0.00251
F10 0.00015 -0.00005 -0.00176
F11 -0.00039 0.00029 -0.00157
F12 0.00053 0.00036 0.00778
F13 -0.00118 0.00111 -0.00137
F14 0.00024 0.00009 -0.00191
F15 -0.00278 0.00055 -0.00162
F16 0.00076 -0.00070 -0.00171
F17 -0.00054 0.00839 -0.00281
F18 -0.00492 -0.00417 -0.00263
F19 0.00049 -0.00072 -0.00212
F20 -0.00056 0.00073 -0.00161
F21 0.00116 -0.00048 -0.00096
F22 0.00353 -0.00295 -0.00179
F23 0.00041 -0.00027 -0.00116
F24 0.00063 -0.00089 -0.00141
F25 -0.00073 -0.00045 -0.00125
F26 0.01377 -0.00946 0.09646
F27 -0.00137 0.00102 -0.00195
F28 -0.00031 -0.00018 -0.00148
Ni1 -0.00237 -0.01671 -0.03138
Ni2 0.00254 -0.00066 -0.01293
Ni3 -0.00019 0.00035 0.00317
Ni4 0.00391 -0.00112 -0.01224
Ni5 0.00027 -0.00024 0.00345
Ni6 0.00020 0.00010 0.00299
Ni7 -0.02175 0.01468 -0.03385
Ni8 -0.00087 0.00100 0.00284
Fe1 0.00066 0.00055 -0.01002
Fe2 0.00063 -0.00042 0.00381
Fe3 0.00066 -0.00025 0.00311
Fe4 -0.00084 0.00121 0.00270
Fe5 0.00110 -0.00246 0.00272
Fe6 -0.00170 0.00027 0.00416
Fe7 0.01223 0.00766 -0.02601
Fe8 0.00050 -0.00034 0.00389
Fe9 0.00384 0.00119 -0.00010
Fe10 -0.00084 0.00038 0.00366
O1 -0.00215 -0.00558 0.01777
O2 -0.00427 -0.00040 0.00393
O3 -0.00050 0.00732 0.01828
O4 0.00478 -0.00542 -0.00402

F27 moved by 0.01500 -0.00005 -0.00004
F1 -0.00056 0.00021 0.00150
F2 -0.00046 0.00009 0.00070
F3 0.00060 -0.00109 0.00085
F4 -0.00561 0.00429 0.00448
F5 -0.00314 -0.00138 0.00221
F6 0.00000 0.00001 0.00024
F7 0.00130 0.00226 0.00075
F8 0.00173 0.00183 0.00006
F9 0.02761 -0.00094 -0.01087
F10 -0.00089 0.00043 0.00061
F11 0.00054 -0.00030 0.00099
F12 0.00011 -0.00071 0.00119
F13 0.00133 0.01049 -0.00387
F14 0.00200 -0.00122 0.00230
F15 -0.00190 -0.00008 0.00094
F16 -0.00005 -0.00013 0.00080
F17 0.00088 -0.00007 0.00228
F18 0.00352 0.00284 -0.00682
F19 0.00344 0.00673 0.00761
F20 0.00013 -0.00004 0.00091
F21 0.00033 0.00018 0.00141
F22 0.00532 -0.00933 0.01061
F23 0.00265 -0.01327 -0.00428
F24 -0.00008 -0.00027 0.00105
F25 0.00016 -0.00099 0.00121
F26 0.00037 0.00072 -0.00001
F27 -0.10295 0.00830 -0.05984
F28 0.00080 -0.00118 -0.00223
Ni1 -0.00060 0.00157 -0.00173
Ni2 0.00207 0.00013 -0.00341
Ni3 0.00247 0.00017 -0.00205
Ni4 -0.00040 0.00250 0.00091
Ni5 -0.00027 0.00002 -0.00142
Ni6 0.00050 -0.00019 -0.00180
Ni7 0.00077 -0.00029 -0.00328
Ni8 0.01036 0.00200 0.00418
Fe1 -0.00292 0.00065 -0.00192
Fe2 -0.00352 -0.00035 0.00457
Fe3 -0.00007 0.00027 -0.00206
Fe4 0.00001 0.00070 -0.00247
Fe5 0.00144 -0.00182 -0.00225
Fe6 0.02422 0.01297 0.02056
Fe7 -0.00163 -0.00023 -0.00212
Fe8 0.03420 -0.02172 0.03392
Fe9 0.00292 0.00044 -0.00495
Fe10 -0.00058 -0.00113 -0.00027
O1 0.00038 -0.00078 0.00196
O2 -0.00209 -0.00171 0.00180
O3 -0.00146 -0.00058 0.00378
O4 -0.00297 0.00003 0.00325

F27 moved by -0.01500 0.00005 0.00004
F1 -0.00113 0.00056 -0.00018
F2 0.00018 -0.00025 -0.00101
F3 0.00043 -0.00099 -0.00021
F4 0.00367 -0.00214 -0.00443
F5 0.00453 0.00150 -0.00001
F6 -0.00092 -0.00014 -0.00196
F7 0.00202 0.00166 -0.00107
F8 0.00066 -0.00317 0.00058
F9 -0.02768 0.00133 0.00935
F10 0.00001 0.00021 -0.00084
F11 -0.00008 0.00008 -0.00072
F12 -0.00021 -0.00082 0.00036
F13 -0.00291 -0.00911 0.00466
F14 -0.00023 0.00058 -0.00265
F15 -0.00252 0.00030 -0.00080
F16 0.00048 -0.00053 -0.00088
F17 0.00085 -0.00005 0.00119
F18 -0.00297 -0.00246 0.00703
F19 -0.00362 -0.00743 -0.00828
F20 -0.00001 0.00069 -0.00072
F21 0.00103 -0.00033 -0.00033
F22 -0.00360 0.00793 -0.00977
F23 -0.00260 0.01342 0.00519
F24 0.00013 -0.00069 -0.00048
F25 -0.00042 -0.00062 -0.00044
F26 0.00053 0.00093 -0.00119
F27 0.10209 -0.00343 0.05854
F28 -0.00019 0.00008 0.00273
Ni1 -0.00038 0.00154 0.00031
Ni2 0.00184 -0.00007 -0.00162
Ni3 -0.00232 0.00025 0.00188
Ni4 -0.00183 -0.00153 0.00014
Ni5 0.00028 -0.00020 0.00183
Ni6 0.00027 0.00001 0.00145
Ni7 0.00094 -0.00009 -0.00101
Ni8 -0.01163 -0.00227 -0.00438
Fe1 0.00318 0.00105 0.00106
Fe2 0.00390 -0.00011 -0.00408
Fe3 0.00039 -0.00015 0.00135
Fe4 -0.00050 0.00101 0.00097
Fe5 0.00151 -0.00166 0.00114
Fe6 -0.02587 -0.01430 -0.02210
Fe7 -0.00147 -0.00038 -0.00054
Fe8 -0.03250 0.01999 -0.03088
Fe9 0.00301 0.00064 -0.00160
Fe10 -0.00016 0.00123 0.00065
O1 -0.00043 -0.00037 0.00070
O2 -0.00209 -0.00187 -0.00041
O3 -0.00070 0.00029 0.00054
O4 -0.00290 -0.00011 0.00095

F27 moved by -0.00650 0.01352 -0.00001
F1 -0.00113 0.00055 -0.00021
F2 0.00020 -0.00022 -0.00102
F3 0.00046 -0.00102 -0.00025
F4 -0.00090 0.00507 0.00688
F5 0.00601 0.00521 -0.00534
F6 -0.00063 0.00021 -0.00201
F7 0.00203 0.00164 -0.00107
F8 0.00284 0.00179 -0.00011
F9 -0.01246 -0.00184 0.00395
F10 -0.00017 0.00026 -0.00089
F11 -0.00008 0.00009 -0.00073
F12 -0.00009 -0.00054 0.00030
F13 0.00818 0.00715 0.00473
F14 -0.00027 -0.00160 -0.00191
F15 -0.00254 0.00032 -0.00080
F16 0.00049 -0.00054 -0.00090
F17 0.00077 -0.00003 0.00117
F18 0.00451 -0.00320 -0.00315
F19 -0.00102 -0.00718 -0.00347
F20 -0.00022 0.00035 -0.00082
F21 0.00105 -0.00033 -0.00035
F22 -0.01002 -0.00146 -0.00976
F23 -0.01111 0.02666 0.01140
F24 0.00030 -0.00073 -0.00045
F25 -0.00043 -0.00059 -0.00044
F26 0.00039 0.00069 -0.00110
F27 0.04730 -0.10930 0.07052
F28 -0.00073 -0.00050 0.00261
Ni1 -0.00048 0.00160 0.00011
Ni2 0.00199 0.00014 -0.00160
Ni3 -0.00128 0.00005 0.00066
Ni4 0.00084 0.00182 0.00014
Ni5 0.00025 -0.00028 0.00187
Ni6 0.00026 0.00002 0.00147
Ni7 0.00085 -0.00028 -0.00105
Ni8 -0.00256 0.04658 -0.03062
Fe1 0.00100 -0.00220 0.00128
Fe2 0.00121 -0.00193 -0.00498
Fe3 0.00049 -0.00009 0.00139
Fe4 -0.00049 0.00100 0.00098
Fe5 0.00157 -0.00170 0.00118
Fe6 0.00386 0.00880 -0.00512
Fe7 -0.00134 -0.00047 -0.00020
Fe8 -0.03328 0.02604 -0.03433
Fe9 0.00301 0.00064 -0.00158
Fe10 -0.00201 0.00180 0.00211
O1 -0.00021 -0.00079 -0.00023
O2 -0.00209 -0.00180 -0.00047
O3 -0.00136 0.00032 0.00129
O4 -0.00296 -0.00014 0.00092

F27 moved by 0.00650 -0.01352 0.00001
F1 -0.00053 0.00018 0.00148
F2 -0.00043 0.00012 0.00074
F3 0.00056 -0.00107 0.00090
F4 -0.00103 -0.00309 -0.00700
F5 -0.00475 -0.00525 0.00780
F6 -0.00028 -0.00036 0.00027
F7 0.00129 0.00226 0.00076
F8 -0.00038 -0.00303 0.00069
F9 0.01256 0.00229 -0.00572
F10 -0.00071 0.00036 0.00068
F11 0.00056 -0.00028 0.00100
F12 -0.00001 -0.00091 0.00126
F13 -0.00976 -0.00571 -0.00390
F14 0.00220 0.00058 0.00173
F15 -0.00191 -0.00008 0.00096
F16 -0.00006 -0.00013 0.00081
F17 0.00093 -0.00007 0.00224
F18 -0.00392 0.00316 0.00359
F19 0.00074 0.00621 0.00225
F20 0.00037 0.00031 0.00097
F21 0.00035 0.00019 0.00141
F22 0.01146 -0.00033 0.01067
F23 0.01113 -0.02625 -0.01002
F24 -0.00025 -0.00020 0.00104
F25 0.00015 -0.00097 0.00126
F26 0.00052 0.00096 -0.00008
F27 -0.05175 0.10812 -0.07111
F28 0.00146 -0.00059 -0.00212
Ni1 -0.00048 0.00155 -0.00157
Ni2 0.00190 -0.00010 -0.00345
Ni3 0.00131 0.00050 -0.00075
Ni4 -0.00307 -0.00083 0.00094
Ni5 -0.00023 0.00009 -0.00147
Ni6 0.00051 -0.00019 -0.00183
Ni7 0.00091 -0.00009 -0.00314
Ni8 0.00176 -0.04256 0.02732
Fe1 -0.00066 0.00389 -0.00216
Fe2 -0.00070 0.00167 0.00550
Fe3 -0.00017 0.00021 -0.00211
Fe4 0.00002 0.00068 -0.00253
Fe5 0.00148 -0.00185 -0.00231
Fe6 -0.00308 -0.00844 0.00544
Fe7 -0.00183 -0.00019 -0.00240
Fe8 0.03572 -0.02729 0.03767
Fe9 0.00292 0.00043 -0.00497
Fe10 0.00121 -0.00174 -0.00177
O1 0.00008 -0.00010 0.00301
O2 -0.00219 -0.00178 0.00180
O3 -0.00096 -0.00039 0.00291
O4 -0.00292 0.00012 0.00327

F27 moved by -0.00112 -0.00085 0.01493
F1 -0.00003 -0.00011 0.00296
F2 -0.00099 0.00045 0.00221
F3 0.00068 -0.00114 0.00187
F4 -0.00173 0.00801 0.00655
F5 -0.00456 -0.00885 0.00865
F6 0.00019 -0.00043 0.00156
F7 0.00067 0.00279 0.00235
F8 0.00111 -0.00164 -0.00335
F9 0.00762 -0.00094 -0.01063
F10 -0.00115 0.00076 0.00212
F11 0.00112 -0.00063 0.00252
F12 0.00033 -0.00104 0.00241
F13 -0.00619 0.00178 -0.00886
F14 0.00334 -0.00118 0.00063
F15 -0.00134 -0.00043 0.00247
F16 -0.00058 0.00019 0.00227
F17 0.00100 -0.00010 0.00323
F18 -0.00758 -0.00279 0.00963
F19 0.00703 0.00816 0.00770
F20 0.00078 -0.00014 0.00241
F21 -0.00027 0.00063 0.00296
F22 0.01152 -0.00578 0.00965
F23 0.00499 -0.00748 -0.01093
F24 -0.00073 -0.00002 0.00254
F25 0.00066 -0.00131 0.00270
F26 0.00070 0.00070 0.00106
F27 -0.05320 0.05644 -0.11473
F28 -0.00205 0.00111 0.00225
Ni1 -0.00049 0.00155 -0.00336
Ni2 0.00189 0.00003 -0.00498
Ni3 0.00121 -0.00098 -0.00436
Ni4 0.00029 -0.00088 -0.00325
Ni5 -0.00040 0.00015 -0.00436
Ni6 0.00071 -0.00036 -0.00466
Ni7 0.00083 -0.00015 -0.00479
Ni8 -0.00261 -0.02959 0.03908
Fe1 0.00057 0.00162 -0.00411
Fe2 0.00139 -0.00102 0.01191
Fe3 -0.00060 0.00052 -0.00527
Fe4 0.00045 0.00042 -0.00551
Fe5 0.00138 -0.00198 -0.00529
Fe6 0.01210 0.00530 0.02456
Fe7 -0.00198 -0.00010 -0.00407
Fe8 0.02644 -0.01939 0.03773
Fe9 0.00284 0.00027 -0.00788
Fe10 0.00170 -0.00057 -0.00436
O1 -0.00014 -0.00011 0.00458
O2 -0.00219 -0.00169 0.00374
O3 -0.00174 -0.00031 0.00521
O4 -0.00295 0.00026 0.00525

F27 moved by 0.00112 0.00085 -0.01493
F1 -0.00165 0.00088 -0.00166
F2 0.00073 -0.00060 -0.00251
F3 0.00034 -0.00094 -0.00123
F4 -0.00024 -0.00609 -0.00667
F5 0.00586 0.00864 -0.00615
F6 -0.00112 0.00031 -0.00328
F7 0.00266 0.00113 -0.00268
F8 0.00133 0.00040 0.00411
F9 -0.00766 0.00129 0.00891
F10 0.00027 -0.00013 -0.00235
F11 -0.00065 0.00042 -0.00225
F12 -0.00044 -0.00048 -0.00086
F13 0.00459 -0.00039 0.00968
F14 -0.00162 0.00048 -0.00102
F15 -0.00308 0.00065 -0.00233
F16 0.00101 -0.00086 -0.00235
F17 0.00073 -0.00003 0.00024
F18 0.00842 0.00318 -0.00962
F19 -0.00700 -0.00877 -0.00839
F20 -0.00065 0.00079 -0.00223
F21 0.00165 -0.00077 -0.00189
F22 -0.01019 0.00436 -0.00884
F23 -0.00494 0.00760 0.01192
F24 0.00077 -0.00094 -0.00197
F25 -0.00093 -0.00028 -0.00192
F26 0.00020 0.00095 -0.00225
F27 0.05026 -0.05564 0.11416
F28 0.00261 -0.00216 -0.00172
Ni1 -0.00048 0.00157 0.00194
Ni2 0.00202 0.00003 -0.00006
Ni3 -0.00108 0.00137 0.00420
Ni4 -0.00256 0.00189 0.00431
Ni5 0.00040 -0.00033 0.00476
Ni6 0.00006 0.00019 0.00432
Ni7 0.00090 -0.00024 0.00053
Ni8 0.00139 0.03189 -0.04050
Fe1 -0.00031 0.00010 0.00325
Fe2 -0.00100 0.00071 -0.01122
Fe3 0.00091 -0.00040 0.00455
Fe4 -0.00092 0.00128 0.00400
Fe5 0.00159 -0.00152 0.00417
Fe6 -0.01202 -0.00534 -0.02450
Fe7 -0.00114 -0.00053 0.00142
Fe8 -0.02438 0.01801 -0.03582
Fe9 0.00309 0.00082 0.00133
Fe10 -0.00239 0.00066 0.00471
O1 0.00008 -0.00101 -0.00190
O2 -0.00201 -0.00190 -0.00236
O3 -0.00045 0.00008 -0.00093
O4 -0.00293 -0.00033 -0.00104

F28 moved by 0.01500 -0.00005 -0.00004
F1 -0.00056 0.00019 0.00149
F2 0.00008 0.00020 0.00056
F3 0.00057 -0.00108 0.00088
F4 -0.00130 0.00117 0.00069
F5 0.00418 -0.01197 -0.00342
F6 0.00110 0.00253 -0.00048
F7 0.00133 0.00224 0.00077
F8 0.00148 -0.00071 0.00143
F9 0.00232 0.00693 0.00534
F10 -0.00563 0.00267 0.00355
F11 0.00069 -0.00008 0.00081
F12 0.00004 -0.00079 0.00137
F13 -0.00229 -0.00068 0.00164
F14 0.00276 0.01057 -0.00451
F15 -0.00191 -0.00004 0.00096
F16 -0.00030 -0.00042 0.00120
F17 0.00089 -0.00006 0.00223
F18 0.00009 0.00023 0.00097
F19 0.02906 0.00138 -0.01192
F20 0.00439 -0.00892 0.00941
F21 0.00036 0.00018 0.00140
F22 0.00092 -0.00106 0.00145
F23 -0.00626 -0.00416 0.00415
F24 0.00345 0.00089 -0.00631
F25 -0.00016 -0.00107 0.00111
F26 0.00056 0.00076 0.00003
F27 -0.00025 -0.00017 -0.00258
F28 -0.11686 -0.00649 -0.06645
Ni1 -0.00049 0.00158 -0.00168
Ni2 0.00192 0.00002 -0.00348
Ni3 0.04280 0.01843 0.02974
Ni4 -0.00132 0.00059 -0.00102
Ni5 0.00037 0.00237 0.00039
Ni6 0.00067 -0.00026 -0.00175
Ni7 0.00087 -0.00018 -0.00306
Ni8 0.00026 -0.00122 -0.00107
Fe1 0.00015 0.00098 -0.00203
Fe2 0.03668 -0.01780 0.03315
Fe3 -0.00328 -0.00021 -0.00232
Fe4 0.00000 0.00064 -0.00259
Fe5 0.00150 -0.00188 -0.00228
Fe6 0.00254 -0.00096 -0.00174
Fe7 -0.00172 -0.00027 -0.00226
Fe8 -0.00197 0.00022 0.00564
Fe9 0.00292 0.00044 -0.00494
Fe10 0.00588 0.00732 0.00480
O1 -0.00013 -0.00046 0.00253
O2 -0.00219 -0.00174 0.00177
O3 -0.00123 0.00002 0.00321
O4 -0.00296 0.00011 0.00322

F28 moved by -0.01500 0.00005 0.00004
F1 -0.00110 0.00056 -0.00023
F2 -0.00030 -0.00030 -0.00087
F3 0.00044 -0.00101 -0.00025
F4 -0.00053 0.00083 -0.00079
F5 -0.00283 0.01214 0.00582
F6 -0.00200 -0.00257 -0.00123
F7 0.00202 0.00166 -0.00108
F8 0.00088 -0.00059 -0.00081
F9 -0.00236 -0.00665 -0.00717
F10 0.00468 -0.00211 -0.00385
F11 -0.00023 -0.00011 -0.00054
F12 -0.00014 -0.00067 0.00018
F13 0.00019 0.00216 -0.00111
F14 -0.00106 -0.01120 0.00411
F15 -0.00254 0.00030 -0.00082
F16 0.00073 -0.00027 -0.00131
F17 0.00081 -0.00004 0.00118
F18 0.00054 -0.00020 -0.00061
F19 -0.02892 -0.00191 0.01068
F20 -0.00422 0.00938 -0.00905
F21 0.00108 -0.00032 -0.00036
F22 0.00068 -0.00064 -0.00031
F23 0.00599 0.00404 -0.00271
F24 -0.00336 -0.00191 0.00693
F25 -0.00013 -0.00050 -0.00030
F26 0.00034 0.00089 -0.00122
F27 -0.00128 0.00180 0.00205
F28 0.11623 0.00156 0.06702
Ni1 -0.00048 0.00159 0.00025
Ni2 0.00197 0.00002 -0.00156
Ni3 -0.03924 -0.01603 -0.02713
Ni4 -0.00093 0.00041 0.00214
Ni5 -0.00038 -0.00255 0.00004
Ni6 0.00009 0.00009 0.00142
Ni7 0.00090 -0.00021 -0.00112
Ni8 -0.00115 0.00128 0.00049
Fe1 0.00017 0.00072 0.00121
Fe2 -0.03823 0.01904 -0.03511
Fe3 0.00360 0.00035 0.00164
Fe4 -0.00046 0.00103 0.00107
Fe5 0.00156 -0.00168 0.00116
Fe6 -0.00203 0.00097 0.00192
Fe7 -0.00145 -0.00041 -0.00031
Fe8 0.00207 -0.00020 -0.00490
Fe9 0.00302 0.00064 -0.00158
Fe10 -0.00647 -0.00686 -0.00464
O1 0.00001 -0.00044 0.00021
O2 -0.00212 -0.00185 -0.00045
O3 -0.00111 -0.00010 0.00096
O4 -0.00295 -0.00014 0.00097

F28 moved by -0.00650 0.01352 -0.00001
F1 -0.00112 0.00054 -0.00019
F2 0.00001 -0.00065 -0.00137
F3 0.00045 -0.00101 -0.00024
F4 -0.00071 0.00103 -0.00078
F5 -0.01249 0.02476 0.01132
F6 0.00153 0.00158 -0.00059
F7 0.00201 0.00166 -0.00107
F8 0.00105 -0.00020 -0.00076
F9 0.00026 -0.00370 -0.00192
F10 0.00064 0.00424 0.00723
F11 0.00003 0.00030 -0.00056
F12 -0.00014 -0.00071 0.00019
F13 -0.00168 0.00137 -0.00193
F14 0.00884 0.00579 0.00411
F15 -0.00249 0.00030 -0.00080
F16 0.00030 -0.00001 -0.00081
F17 0.00082 -0.00005 0.00121
F18 0.00066 -0.00021 -0.00062
F19 -0.01332 -0.00388 0.00471
F20 -0.00928 0.00082 -0.00892
F21 0.00102 -0.00032 -0.00032
F22 0.00049 -0.00090 -0.00025
F23 0.00502 0.00647 -0.00783
F24 0.00476 -0.00332 -0.00427
F25 -0.00036 -0.00094 -0.00034
F26 0.00034 0.00090 -0.00122
F27 -0.00154 0.00093 0.00215
F28 0.04845 -0.09039 0.05767
Ni1 -0.00049 0.00156 0.00025
Ni2 0.00198 0.00002 -0.00157
Ni3 -0.00304 0.01076 -0.00445
Ni4 -0.00098 0.00034 0.00208
Ni5 0.00168 0.00131 -0.00010
Ni6 0.00023 -0.00002 0.00154
Ni7 0.00087 -0.00021 -0.00119
Ni8 -0.00177 0.00217 0.00177
Fe1 0.00014 0.00084 0.00116
Fe2 -0.03241 0.02011 -0.03164
Fe3 0.00148 -0.00297 0.00162
Fe4 -0.00062 0.00115 0.00095
Fe5 0.00151 -0.00166 0.00115
Fe6 -0.00068 -0.00051 0.00045
Fe7 -0.00141 -0.00038 -0.00036
Fe8 0.00153 -0.00343 -0.00403
Fe9 0.00301 0.00065 -0.00160
Fe10 0.00143 0.02860 -0.02161
O1 0.00004 -0.00055 0.00019
O2 -0.00205 -0.00184 -0.00041
O3 -0.00102 -0.00020 0.00104
O4 -0.00292 -0.00015 0.00098

F28 moved by 0.00650 -0.01352 0.00001
F1 -0.00056 0.00023 0.00148
F2 -0.00028 0.00049 0.00106
F3 0.00058 -0.00107 0.00087
F4 -0.00124 0.00109 0.00078
F5 0.01391 -0.02473 -0.00918
F6 -0.00251 -0.00175 -0.00112
F7 0.00131 0.00226 0.00072
F8 0.00133 -0.00107 0.00143
F9 -0.00028 0.00411 0.00032
F10 -0.00142 -0.00364 -0.00741
F11 0.00042 -0.00051 0.00083
F12 0.00003 -0.00081 0.00135
F13 0.00001 0.00007 0.00271
F14 -0.00713 -0.00644 -0.00446
F15 -0.00192 -0.00009 0.00093
F16 0.00014 -0.00066 0.00071
F17 0.00091 -0.00008 0.00227
F18 -0.00005 0.00050 0.00087
F19 0.01314 0.00321 -0.00550
F20 0.00955 -0.00008 0.00929
F21 0.00036 0.00017 0.00139
F22 0.00117 -0.00068 0.00131
F23 -0.00499 -0.00636 0.00876
F24 -0.00471 0.00238 0.00482
F25 0.00009 -0.00065 0.00112
F26 0.00056 0.00075 0.00001
F27 0.00001 0.00060 -0.00273
F28 -0.04508 0.09143 -0.05658
Ni1 -0.00049 0.00156 -0.00165
Ni2 0.00193 0.00004 -0.00345
Ni3 0.00288 -0.01060 0.00407
Ni4 -0.00126 0.00065 -0.00100
Ni5 -0.00169 -0.00148 0.00052
Ni6 0.00054 -0.00016 -0.00186
Ni7 0.00084 -0.00018 -0.00308
Ni8 0.00064 -0.00208 -0.00222
Fe1 0.00011 0.00088 -0.00200
Fe2 0.03073 -0.01971 0.02993
Fe3 -0.00118 0.00310 -0.00232
Fe4 0.00013 0.00055 -0.00242
Fe5 0.00144 -0.00183 -0.00225
Fe6 0.00125 0.00062 -0.00034
Fe7 -0.00170 -0.00024 -0.00229
Fe8 -0.00155 0.00325 0.00479
Fe9 0.00292 0.00044 -0.00492
Fe10 -0.00257 -0.03116 0.02370
O1 -0.00008 -0.00059 0.00245
O2 -0.00213 -0.00175 0.00179
O3 -0.00115 -0.00007 0.00325
O4 -0.00295 0.00006 0.00322

F28 moved by -0.00112 -0.00085 0.01493
F1 -0.00003 -0.00012 0.00295
F2 -0.00091 0.00093 0.00212
F3 0.00069 -0.00113 0.00185
F4 -0.00184 0.00159 0.00228
F5 0.00686 -0.00873 -0.00957
F6 -0.00033 -0.00028 -0.00518
F7 0.00066 0.00279 0.00233
F8 0.00182 -0.00115 0.00276
F9 0.00489 0.00787 0.00520
F10 -0.00038 0.00834 0.00865
F11 0.00139 -0.00085 0.00262
F12 0.00020 -0.00094 0.00239
F13 0.00093 -0.00110 0.00124
F14 -0.00428 0.00090 -0.00939
F15 -0.00134 -0.00041 0.00245
F16 -0.00090 -0.00009 0.00221
F17 0.00099 -0.00011 0.00322
F18 -0.00061 0.00065 0.00238
F19 0.00628 -0.00111 -0.01095
F20 0.00941 -0.00481 0.00795
F21 -0.00027 0.00063 0.00295
F22 0.00156 -0.00115 0.00278
F23 -0.00454 -0.01019 0.00960
F24 -0.00788 -0.00223 0.00893
F25 0.00060 -0.00122 0.00265
F26 0.00076 0.00064 0.00111
F27 -0.00319 0.00229 0.00167
F28 -0.05698 0.03641 -0.10957
Ni1 -0.00049 0.00154 -0.00333
Ni2 0.00189 0.00004 -0.00510
Ni3 0.02078 0.01086 0.03524
Ni4 -0.00130 0.00064 -0.00378
Ni5 0.00153 -0.00136 -0.00377
Ni6 0.00065 -0.00034 -0.00466
Ni7 0.00081 -0.00014 -0.00476
Ni8 0.00118 -0.00065 -0.00471
Fe1 0.00013 0.00105 -0.00502
Fe2 0.02441 -0.01367 0.03438
Fe3 -0.00041 0.00058 -0.00432
Fe4 0.00037 0.00046 -0.00540
Fe5 0.00138 -0.00199 -0.00527
Fe6 0.00147 -0.00137 -0.00410
Fe7 -0.00195 -0.00010 -0.00403
Fe8 0.00154 -0.00012 0.01167
Fe9 0.00285 0.00027 -0.00785
Fe10 -0.00177 -0.02114 0.02853
O1 -0.00018 -0.00056 0.00448
O2 -0.00218 -0.00168 0.00375
O3 -0.00127 0.00002 0.00522
O4 -0.00296 0.00026 0.00521

F28 moved by 0.00112 0.00085 -0.01493
F1 -0.00166 0.00089 -0.00165
F2 0.00065 -0.00108 -0.00243
F3 0.00033 -0.00095 -0.00122
F4 -0.00012 0.00053 -0.00228
F5 -0.00551 0.00877 0.01191
F6 -0.00061 0.00020 0.00334
F7 0.00267 0.00114 -0.00267
F8 0.00059 -0.00013 -0.00211
F9 -0.00509 -0.00762 -0.00699
F10 -0.00046 -0.00747 -0.00870
F11 -0.00092 0.00063 -0.00235
F12 -0.00030 -0.00058 -0.00085
F13 -0.00253 0.00248 -0.00040
F14 0.00599 -0.00159 0.00902
F15 -0.00308 0.00065 -0.00231
F16 0.00134 -0.00059 -0.00229
F17 0.00074 -0.00001 0.00025
F18 0.00123 -0.00037 -0.00211
F19 -0.00646 0.00040 0.01021
F20 -0.00901 0.00533 -0.00754
F21 0.00165 -0.00077 -0.00189
F22 0.00012 -0.00043 -0.00171
F23 0.00456 0.01062 -0.00885
F24 0.00770 0.00119 -0.00814
F25 -0.00086 -0.00037 -0.00190
F26 0.00014 0.00102 -0.00232
F27 0.00173 -0.00082 -0.00226
F28 0.05850 -0.03778 0.11030
Ni1 -0.00049 0.00158 0.00193
Ni2 0.00203 0.00002 0.00007
Ni3 -0.01961 -0.01001 -0.03503
Ni4 -0.00095 0.00034 0.00486
Ni5 -0.00150 0.00114 0.00422
Ni6 0.00012 0.00016 0.00433
Ni7 0.00091 -0.00025 0.00050
Ni8 -0.00235 0.00073 0.00428
Fe1 0.00012 0.00067 0.00417
Fe2 -0.02596 0.01439 -0.03497
Fe3 0.00075 -0.00044 0.00362
Fe4 -0.00085 0.00124 0.00392
Fe5 0.00158 -0.00150 0.00417
Fe6 -0.00092 0.00153 0.00422
Fe7 -0.00116 -0.00053 0.00139
Fe8 -0.00144 -0.00001 -0.01110
Fe9 0.00308 0.00081 0.00132
Fe10 0.00108 0.01996 -0.02778
O1 0.00012 -0.00057 -0.00182
O2 -0.00202 -0.00191 -0.00238
O3 -0.00091 -0.00029 -0.00093
O4 -0.00292 -0.00034 -0.00101

Ni1 moved by 0.01500 -0.00005 -0.00004
F1 0.00069 0.00030 0.00128
F2 -0.00022 -0.00007 -0.00017
F3 0.03297 -0.01645 0.02430
F4 0.00098 0.00046 -0.00119
F5 0.00068 0.00004 0.00114
F6 -0.00046 -0.00006 -0.00087
F7 -0.00101 0.00209 0.00109
F8 -0.00015 -0.00050 0.00027
F9 0.00007 0.00017 -0.00082
F10 -0.00043 0.00032 -0.00010
F11 0.00021 -0.00018 0.00016
F12 0.02438 0.00280 -0.01525
F13 -0.00075 0.00079 0.00046
F14 0.00086 -0.00031 -0.00019
F15 -0.00209 -0.00070 0.00077
F16 0.00024 -0.00031 -0.00003
F17 -0.00180 0.00066 0.00101
F18 -0.00017 -0.00147 0.00109
F19 -0.00008 -0.00037 -0.00041
F20 0.00006 0.00033 0.00010
F21 0.00143 0.00101 -0.00023
F22 0.00086 0.00004 -0.00043
F23 -0.00003 0.00007 0.00050
F24 0.00002 -0.00048 0.00029
F25 -0.00002 -0.00077 0.00038
F26 0.01080 0.00216 0.00193
F27 -0.00088 0.00071 -0.00028
F28 0.00032 -0.00056 0.00025
Ni1 -0.24086 0.01936 -0.01823
Ni2 0.07076 0.00012 0.00062
Ni3 0.00007 0.00019 -0.00009
Ni4 0.00300 0.00712 0.00885
Ni5 0.00000 -0.00011 0.00025
Ni6 -0.00016 0.00005 -0.00011
Ni7 0.00322 -0.03259 -0.00822
Ni8 0.00019 0.00004 -0.00040
Fe1 -0.01249 0.00129 -0.00283
Fe2 0.00016 -0.00017 0.00023
Fe3 0.00017 0.00008 -0.00038
Fe4 0.00004 0.00093 -0.00040
Fe5 0.01335 -0.00120 0.00294
Fe6 -0.00009 -0.00023 -0.00024
Fe7 0.00808 0.02730 0.00393
Fe8 0.00006 -0.00004 0.00034
Fe9 0.00343 -0.00926 -0.01935
Fe10 -0.00035 0.00005 0.00018
O1 -0.00492 -0.00114 0.00267
O2 0.00919 -0.00030 0.00070
O3 0.04434 -0.01784 0.03659
O4 0.03638 0.01663 -0.02207

Ni1 moved by -0.01500 0.00005 0.00004
F1 -0.00235 0.00046 0.00002
F2 -0.00005 -0.00010 -0.00013
F3 -0.03520 0.01679 -0.02587
F4 -0.00293 0.00163 0.00121
F5 0.00068 0.00003 0.00113
F6 -0.00046 -0.00007 -0.00088
F7 0.00430 0.00179 -0.00146
F8 0.00254 -0.00076 0.00041
F9 -0.00012 0.00020 -0.00083
F10 -0.00043 0.00031 -0.00011
F11 0.00025 -0.00004 0.00011
F12 -0.02663 -0.00556 0.01867
F13 -0.00080 0.00061 0.00038
F14 0.00086 -0.00029 -0.00020
F15 -0.00232 0.00091 -0.00065
F16 0.00019 -0.00035 -0.00007
F17 0.00357 -0.00071 0.00246
F18 0.00079 0.00176 -0.00085
F19 -0.00007 -0.00037 -0.00041
F20 0.00006 0.00033 0.00009
F21 -0.00007 -0.00116 0.00131
F22 0.00079 -0.00160 0.00151
F23 0.00003 0.00010 0.00050
F24 0.00003 -0.00048 0.00028
F25 -0.00026 -0.00083 0.00041
F26 -0.00989 -0.00051 -0.00318
F27 -0.00066 0.00080 -0.00027
F28 0.00030 -0.00056 0.00023
Ni1 0.23999 -0.01814 0.01683
Ni2 -0.06648 -0.00001 -0.00549
Ni3 0.00007 0.00019 -0.00007
Ni4 -0.00533 -0.00615 -0.00770
Ni5 0.00001 -0.00007 0.00017
Ni6 0.00092 -0.00022 -0.00023
Ni7 -0.00149 0.03225 0.00405
Ni8 -0.00137 0.00004 -0.00005
Fe1 0.01281 0.00050 0.00193
Fe2 0.00024 -0.00017 0.00030
Fe3 0.00014 0.00004 -0.00033
Fe4 -0.00053 0.00078 -0.00109
Fe5 -0.01042 -0.00230 -0.00399
Fe6 0.00066 0.00038 0.00035
Fe7 -0.01119 -0.02794 -0.00659
Fe8 0.00003 -0.00007 0.00039
Fe9 0.00237 0.01032 0.01273
Fe10 -0.00035 0.00005 0.00020
O1 0.00488 -0.00011 -0.00007
O2 -0.01334 -0.00299 0.00077
O3 -0.04469 0.01590 -0.02944
O4 -0.03903 -0.01463 0.02351

Ni1 moved by -0.00650 0.01352 -0.00001
F1 -0.00136 0.00130 0.00084
F2 -0.00012 -0.00001 -0.00016
F3 -0.03107 0.02291 -0.02583
F4 -0.00175 0.00350 0.00094
F5 0.00068 0.00003 0.00112
F6 -0.00046 -0.00006 -0.00088
F7 0.00271 0.00307 0.00119
F8 0.00173 -0.00001 0.00110
F9 -0.00007 0.00026 -0.00083
F10 -0.00043 0.00031 -0.00012
F11 0.00015 -0.00024 0.00014
F12 -0.00242 0.00921 -0.00190
F13 -0.00073 0.00059 0.00039
F14 0.00085 -0.00029 -0.00021
F15 -0.00317 0.00001 -0.00112
F16 0.00026 -0.00043 -0.00006
F17 0.00207 -0.00247 0.00234
F18 -0.00026 -0.00031 -0.00059
F19 -0.00007 -0.00037 -0.00041
F20 0.00006 0.00032 0.00008
F21 0.00231 -0.00139 -0.00129
F22 0.00135 -0.00204 0.00112
F23 -0.00003 0.00006 0.00052
F24 0.00003 -0.00049 0.00028
F25 -0.00015 -0.00062 0.00034
F26 -0.00646 0.02522 0.01625
F27 -0.00071 0.00080 -0.00027
F28 0.00030 -0.00056 0.00023
Ni1 0.12080 -0.20043 0.02301
Ni2 -0.02852 -0.01149 0.00317
Ni3 0.00007 0.00019 -0.00006
Ni4 0.00559 -0.01011 0.00446
Ni5 0.00001 -0.00012 0.00020
Ni6 0.00046 0.00057 -0.00029
Ni7 -0.02792 0.06041 -0.00514
Ni8 -0.00100 0.00061 -0.00022
Fe1 0.00535 0.00772 -0.01011
Fe2 0.00023 -0.00016 0.00034
Fe3 0.00015 0.00009 -0.00033
Fe4 -0.00006 0.00002 -0.00106
Fe5 -0.00348 0.01010 -0.00287
Fe6 0.00021 -0.00025 0.00033
Fe7 0.01871 0.01952 -0.00672
Fe8 0.00004 -0.00008 0.00038
Fe9 -0.00521 -0.00493 0.00981
Fe10 -0.00035 0.00006 0.00021
O1 0.00102 -0.00502 -0.00026
O2 -0.00492 0.03231 0.01916
O3 -0.03738 0.03086 -0.02965
O4 -0.00699 0.01183 0.00250

Ni1 moved by 0.00650 -0.01352 0.00001
F1 -0.00032 -0.00054 0.00048
F2 -0.00016 -0.00015 -0.00015
F3 0.02849 -0.02301 0.02421
F4 -0.00022 -0.00136 -0.00092
F5 0.00068 0.00004 0.00115
F6 -0.00046 -0.00007 -0.00085
F7 0.00062 0.00081 -0.00154
F8 0.00066 -0.00125 -0.00043
F9 0.00003 0.00010 -0.00081
F10 -0.00045 0.00032 -0.00010
F11 0.00032 0.00002 0.00014
F12 0.00232 -0.01072 0.00338
F13 -0.00081 0.00081 0.00045
F14 0.00085 -0.00030 -0.00018
F15 -0.00125 0.00021 0.00126
F16 0.00017 -0.00023 -0.00003
F17 -0.00038 0.00227 0.00115
F18 0.00087 0.00061 0.00083
F19 -0.00007 -0.00038 -0.00036
F20 0.00007 0.00033 0.00010
F21 -0.00092 0.00126 0.00235
F22 0.00032 0.00047 -0.00008
F23 0.00002 0.00011 0.00045
F24 0.00002 -0.00048 0.00030
F25 -0.00012 -0.00098 0.00044
F26 0.00760 -0.02135 -0.01572
F27 -0.00083 0.00070 -0.00028
F28 0.00030 -0.00056 0.00025
Ni1 -0.12000 0.20422 -0.02447
Ni2 0.03239 0.01153 -0.00808
Ni3 0.00007 0.00019 -0.00011
Ni4 -0.00788 0.01105 -0.00340
Ni5 0.00000 -0.00006 0.00022
Ni6 0.00031 -0.00075 -0.00006
Ni7 0.02972 -0.06111 0.00105
Ni8 -0.00018 -0.00052 -0.00021
Fe1 -0.00513 -0.00590 0.00929
Fe2 0.00017 -0.00018 0.00018
Fe3 0.00016 0.00003 -0.00037
Fe4 -0.00043 0.00169 -0.00043
Fe5 0.00641 -0.01358 0.00181
Fe6 0.00035 0.00041 -0.00021
Fe7 -0.02181 -0.02012 0.00408
Fe8 0.00005 -0.00003 0.00034
Fe9 0.01109 0.00617 -0.01638
Fe10 -0.00034 0.00005 0.00016
O1 -0.00095 0.00391 0.00283
O2 0.00028 -0.03954 -0.02031
O3 0.03756 -0.03211 0.03678
O4 0.00085 -0.01202 0.00181

Ni1 moved by -0.00112 -0.00085 0.01493
F1 -0.00165 0.00102 -0.00324
F2 0.00082 -0.00081 -0.00284
F3 0.02218 -0.01556 0.03264
F4 -0.00058 0.00036 -0.00377
F5 0.00165 -0.00059 -0.00157
F6 -0.00138 0.00048 -0.00342
F7 0.00272 0.00117 -0.00298
F8 0.00056 -0.00073 -0.00187
F9 0.00099 -0.00048 -0.00350
F10 0.00046 -0.00025 -0.00268
F11 -0.00086 0.00062 -0.00257
F12 -0.01658 -0.00788 0.03473
F13 -0.00161 0.00145 -0.00224
F14 -0.00011 0.00031 -0.00286
F15 -0.00268 0.00056 -0.00163
F16 0.00118 -0.00084 -0.00266
F17 0.00188 -0.00061 0.01218
F18 -0.00014 0.00062 -0.00147
F19 0.00081 -0.00093 -0.00301
F20 -0.00091 0.00096 -0.00254
F21 0.00174 -0.00023 -0.00110
F22 0.00067 -0.00010 -0.00190
F23 0.00080 -0.00042 -0.00218
F24 0.00097 -0.00111 -0.00235
F25 -0.00104 -0.00028 -0.00207
F26 -0.00013 0.01195 0.02953
F27 -0.00178 0.00118 -0.00298
F28 -0.00066 0.00003 -0.00243
Ni1 -0.00282 0.03038 -0.20329
Ni2 -0.00168 0.00897 -0.03271
Ni3 -0.00032 0.00043 0.00494
Ni4 0.01133 0.00621 0.00951
Ni5 0.00036 -0.00028 0.00523
Ni6 -0.00001 -0.00110 0.00483
Ni7 -0.00459 -0.00591 -0.03176
Ni8 -0.00072 0.00009 0.00476
Fe1 0.00101 -0.01512 0.01253
Fe2 0.00085 -0.00057 0.00567
Fe3 0.00094 -0.00043 0.00498
Fe4 -0.00015 0.00212 0.00486
Fe5 0.00276 -0.00406 0.00256
Fe6 -0.00140 0.00115 0.00607
Fe7 -0.00029 -0.00697 -0.02950
Fe8 0.00072 -0.00046 0.00582
Fe9 -0.01308 0.01018 0.01618
Fe10 -0.00110 0.00055 0.00557
O1 -0.00014 -0.00044 0.01683
O2 -0.00126 0.01608 0.03628
O3 0.02829 -0.01761 0.05719
O4 -0.02599 -0.01309 0.04426

Ni1 moved by 0.00112 0.00085 -0.01493
F1 -0.00002 -0.00026 0.00456
F2 -0.00110 0.00065 0.00253
F3 -0.02211 0.01406 -0.03207
F4 -0.00140 0.00177 0.00376
F5 -0.00029 0.00066 0.00383
F6 0.00046 -0.00061 0.00167
F7 0.00061 0.00271 0.00262
F8 0.00183 -0.00053 0.00257
F9 -0.00102 0.00085 0.00186
F10 -0.00133 0.00088 0.00247
F11 0.00132 -0.00083 0.00286
F12 0.01463 0.00538 -0.03196
F13 0.00008 -0.00005 0.00307
F14 0.00181 -0.00091 0.00247
F15 -0.00176 -0.00033 0.00174
F16 -0.00075 0.00018 0.00256
F17 -0.00014 0.00049 -0.00874
F18 0.00075 -0.00029 0.00172
F19 -0.00096 0.00019 0.00222
F20 0.00104 -0.00032 0.00272
F21 -0.00034 0.00010 0.00214
F22 0.00100 -0.00148 0.00296
F23 -0.00081 0.00058 0.00317
F24 -0.00091 0.00014 0.00293
F25 0.00076 -0.00132 0.00285
F26 0.00115 -0.00897 -0.02995
F27 0.00025 0.00033 0.00242
F28 0.00127 -0.00113 0.00291
Ni1 -0.00068 -0.02627 0.19948
Ni2 0.00544 -0.00894 0.02767
Ni3 0.00046 -0.00005 -0.00512
Ni4 -0.01337 -0.00516 -0.00834
Ni5 -0.00034 0.00010 -0.00482
Ni6 0.00078 0.00096 -0.00517
Ni7 0.00632 0.00561 0.02749
Ni8 -0.00046 -0.00001 -0.00520
Fe1 -0.00070 0.01661 -0.01326
Fe2 -0.00045 0.00023 -0.00514
Fe3 -0.00063 0.00056 -0.00568
Fe4 -0.00035 -0.00044 -0.00636
Fe5 0.00016 0.00058 -0.00357
Fe6 0.00193 -0.00098 -0.00594
Fe7 -0.00281 0.00634 0.02686
Fe8 -0.00063 0.00036 -0.00510
Fe9 0.01943 -0.00931 -0.02315
Fe10 0.00041 -0.00045 -0.00520
O1 0.00010 -0.00071 -0.01416
O2 -0.00307 -0.02096 -0.03531
O3 -0.02786 0.01576 -0.05074
O4 0.02237 0.01424 -0.04114

Ni2 moved by 0.01500 -0.00005 -0.00004
F1 -0.00221 0.00042 -0.00006
F2 -0.00006 -0.00011 -0.00021
F3 0.01955 0.00074 -0.01237
F4 -0.00330 0.00178 0.00159
F5 0.00070 0.00002 0.00107
F6 -0.00047 -0.00006 -0.00094
F7 0.00388 0.00204 -0.00082
F8 0.00291 -0.00087 0.00030
F9 -0.00011 0.00019 -0.00089
F10 -0.00041 0.00029 -0.00016
F11 0.00021 -0.00004 0.00006
F12 0.04185 -0.02045 0.03227
F13 -0.00083 0.00059 0.00032
F14 0.00083 -0.00028 -0.00025
F15 -0.00205 0.00070 -0.00031
F16 0.00022 -0.00035 -0.00013
F17 0.01083 0.00094 0.00309
F18 0.00112 0.00223 -0.00118
F19 -0.00005 -0.00038 -0.00046
F20 0.00005 0.00034 0.00003
F21 0.00013 -0.00106 0.00096
F22 0.00114 -0.00176 0.00179
F23 0.00007 0.00008 0.00045
F24 0.00005 -0.00050 0.00023
F25 -0.00023 -0.00079 0.00037
F26 -0.00279 0.00108 -0.00144
F27 -0.00064 0.00085 -0.00032
F28 0.00027 -0.00054 0.00018
Ni1 0.06794 0.00073 0.00077
Ni2 -0.23288 0.03001 -0.03685
Ni3 0.00006 0.00020 0.00003
Ni4 0.00062 -0.00874 -0.01568
Ni5 0.00001 -0.00008 0.00030
Ni6 0.00077 -0.00022 -0.00006
Ni7 0.00973 0.02806 0.00496
Ni8 -0.00148 0.00001 0.00016
Fe1 0.01370 0.00088 0.00231
Fe2 0.00026 -0.00017 0.00042
Fe3 0.00016 0.00004 -0.00023
Fe4 -0.00039 0.00079 -0.00097
Fe5 -0.00862 -0.00145 -0.00393
Fe6 0.00085 0.00040 0.00049
Fe7 -0.00137 -0.03189 -0.00890
Fe8 0.00003 -0.00008 0.00049
Fe9 0.00702 0.00752 0.00638
Fe10 -0.00036 0.00006 0.00031
O1 0.01361 -0.00123 0.00121
O2 -0.00628 -0.00272 0.00212
O3 0.02417 0.00983 -0.01328
O4 0.04188 -0.01708 0.03679

Ni2 moved by -0.01500 0.00005 0.00004
F1 0.00052 0.00035 0.00135
F2 -0.00021 -0.00006 -0.00011
F3 -0.01673 -0.00172 0.01156
F4 0.00134 0.00038 -0.00156
F5 0.00066 0.00006 0.00120
F6 -0.00045 -0.00007 -0.00080
F7 -0.00055 0.00188 0.00049
F8 -0.00052 -0.00040 0.00037
F9 0.00007 0.00017 -0.00076
F10 -0.00046 0.00034 -0.00006
F11 0.00025 -0.00017 0.00021
F12 -0.03812 0.01639 -0.02803
F13 -0.00070 0.00081 0.00052
F14 0.00087 -0.00031 -0.00014
F15 -0.00235 -0.00049 0.00045
F16 0.00021 -0.00031 0.00003
F17 -0.00911 -0.00112 0.00043
F18 -0.00054 -0.00194 0.00143
F19 -0.00009 -0.00037 -0.00031
F20 0.00008 0.00031 0.00015
F21 0.00122 0.00091 0.00013
F22 0.00055 0.00019 -0.00073
F23 -0.00008 0.00009 0.00051
F24 0.00000 -0.00047 0.00034
F25 -0.00004 -0.00081 0.00041
F26 0.00364 0.00049 0.00023
F27 -0.00089 0.00065 -0.00023
F28 0.00032 -0.00057 0.00030
Ni1 -0.06929 0.00233 -0.00233
Ni2 0.23627 -0.02799 0.03155
Ni3 0.00008 0.00019 -0.00020
Ni4 -0.00278 0.00973 0.01689
Ni5 0.00000 -0.00010 0.00013
Ni6 0.00000 0.00004 -0.00027
Ni7 -0.00799 -0.02840 -0.00926
Ni8 0.00030 0.00006 -0.00058
Fe1 -0.01345 0.00081 -0.00322
Fe2 0.00014 -0.00016 0.00011
Fe3 0.00015 0.00008 -0.00047
Fe4 -0.00010 0.00092 -0.00051
Fe5 0.01151 -0.00209 0.00282
Fe6 -0.00030 -0.00024 -0.00037
Fe7 -0.00172 0.03123 0.00619
Fe8 0.00006 -0.00003 0.00023
Fe9 -0.00100 -0.00641 -0.01295
Fe10 -0.00033 0.00004 0.00007
O1 -0.01368 -0.00018 0.00129
O2 0.00212 -0.00074 -0.00066
O3 -0.02908 -0.01197 0.01985
O4 -0.04976 0.01866 -0.03564

Ni2 moved by -0.00650 0.01352 -0.00001
F1 0.00007 0.00048 0.00197
F2 -0.00018 0.00001 -0.00012
F3 -0.00266 0.00831 -0.00072
F4 0.00001 0.00264 0.00127
F5 0.00067 0.00005 0.00118
F6 -0.00045 -0.00007 -0.00082
F7 0.00060 0.00334 0.00120
F8 0.00032 0.00093 0.00030
F9 -0.00005 0.00024 -0.00079
F10 -0.00045 0.00033 -0.00007
F11 0.00026 -0.00026 0.00022
F12 -0.03376 0.02227 -0.02748
F13 -0.00082 0.00059 0.00045
F14 0.00087 -0.00030 -0.00015
F15 -0.00198 -0.00053 -0.00008
F16 0.00020 -0.00038 0.00001
F17 -0.00343 0.01820 0.01577
F18 0.00189 -0.00188 -0.00105
F19 -0.00008 -0.00037 -0.00034
F20 0.00008 0.00031 0.00014
F21 0.00013 -0.00060 -0.00038
F22 0.00002 -0.00113 -0.00027
F23 0.00002 0.00004 0.00054
F24 0.00000 -0.00048 0.00032
F25 -0.00008 -0.00072 0.00038
F26 0.00281 -0.00048 0.00036
F27 -0.00073 0.00086 -0.00024
F28 0.00031 -0.00057 0.00028
Ni1 -0.03015 -0.00957 0.00608
Ni2 0.12806 -0.20227 0.02000
Ni3 0.00008 0.00019 -0.00017
Ni4 -0.01029 -0.00175 0.01732
Ni5 0.00001 -0.00012 0.00013
Ni6 0.00028 0.00066 -0.00001
Ni7 0.02302 0.01999 -0.00983
Ni8 -0.00068 0.00050 -0.00073
Fe1 -0.00481 0.01288 -0.00347
Fe2 0.00019 -0.00013 0.00018
Fe3 0.00014 0.00010 -0.00042
Fe4 -0.00032 0.00022 -0.00068
Fe5 0.00520 0.00534 -0.00719
Fe6 0.00068 -0.00059 -0.00043
Fe7 -0.03239 0.06069 -0.00463
Fe8 0.00002 -0.00007 0.00027
Fe9 0.00742 -0.00998 -0.00171
Fe10 -0.00033 0.00004 0.00010
O1 -0.00101 0.03816 0.02363
O2 -0.00086 -0.00542 -0.00109
O3 -0.00704 0.00971 0.00354
O4 -0.04074 0.03061 -0.03275

Ni2 moved by 0.00650 -0.01352 0.00001
F1 -0.00174 0.00027 -0.00068
F2 -0.00009 -0.00018 -0.00019
F3 0.00372 -0.01033 0.00138
F4 -0.00197 -0.00050 -0.00124
F5 0.00069 0.00002 0.00109
F6 -0.00047 -0.00006 -0.00092
F7 0.00268 0.00057 -0.00155
F8 0.00206 -0.00219 0.00038
F9 0.00000 0.00013 -0.00086
F10 -0.00042 0.00030 -0.00014
F11 0.00021 0.00004 0.00005
F12 0.03742 -0.02547 0.03146
F13 -0.00071 0.00082 0.00039
F14 0.00084 -0.00029 -0.00024
F15 -0.00242 0.00074 0.00022
F16 0.00023 -0.00028 -0.00011
F17 0.00486 -0.02064 -0.01391
F18 -0.00132 0.00217 0.00132
F19 -0.00006 -0.00038 -0.00044
F20 0.00005 0.00034 0.00005
F21 0.00121 0.00046 0.00148
F22 0.00166 -0.00044 0.00134
F23 -0.00003 0.00013 0.00043
F24 0.00004 -0.00049 0.00025
F25 -0.00019 -0.00088 0.00039
F26 -0.00187 0.00219 -0.00157
F27 -0.00080 0.00064 -0.00031
F28 0.00029 -0.00055 0.00020
Ni1 0.02920 0.01270 -0.00757
Ni2 -0.12614 0.20165 -0.02559
Ni3 0.00006 0.00020 0.00000
Ni4 0.00807 0.00265 -0.01611
Ni5 0.00000 -0.00007 0.00029
Ni6 0.00048 -0.00084 -0.00033
Ni7 -0.02132 -0.02040 0.00554
Ni8 -0.00050 -0.00043 0.00029
Fe1 0.00507 -0.01114 0.00255
Fe2 0.00020 -0.00020 0.00035
Fe3 0.00017 0.00003 -0.00029
Fe4 -0.00017 0.00150 -0.00080
Fe5 -0.00219 -0.00891 0.00604
Fe6 -0.00012 0.00075 0.00053
Fe7 0.02921 -0.06098 0.00186
Fe8 0.00006 -0.00003 0.00046
Fe9 -0.00144 0.01115 -0.00475
Fe10 -0.00036 0.00006 0.00027
O1 0.00145 -0.03569 -0.01855
O2 -0.00340 0.00180 0.00251
O3 0.00507 -0.00993 0.00072
O4 0.03274 -0.02999 0.03432

Ni2 moved by -0.00112 -0.00085 0.01493
F1 -0.00165 0.00030 -0.00194
F2 0.00083 -0.00070 -0.00272
F3 -0.00961 -0.00382 0.02845
F4 -0.00002 0.00046 -0.00207
F5 0.00163 -0.00059 -0.00152
F6 -0.00135 0.00046 -0.00339
F7 0.00206 0.00137 -0.00381
F8 0.00031 -0.00028 -0.00381
F9 0.00091 -0.00056 -0.00352
F10 0.00046 -0.00024 -0.00263
F11 -0.00062 0.00060 -0.00249
F12 0.02699 -0.01708 0.03632
F13 -0.00185 0.00142 -0.00225
F14 -0.00008 0.00030 -0.00281
F15 -0.00232 0.00070 -0.00204
F16 0.00100 -0.00084 -0.00258
F17 0.00061 0.00929 0.02898
F18 0.00047 -0.00031 -0.00129
F19 0.00081 -0.00091 -0.00299
F20 -0.00088 0.00095 -0.00250
F21 -0.00006 -0.00032 -0.00090
F22 0.00050 -0.00028 -0.00093
F23 0.00097 -0.00038 -0.00216
F24 0.00095 -0.00110 -0.00231
F25 -0.00108 -0.00041 -0.00211
F26 0.00240 -0.00064 0.00989
F27 -0.00168 0.00132 -0.00277
F28 -0.00065 0.00002 -0.00238
Ni1 -0.00252 0.00998 -0.03082
Ni2 -0.01547 0.01763 -0.19494
Ni3 -0.00031 0.00043 0.00486
Ni4 -0.01899 0.01393 0.02098
Ni5 0.00042 -0.00029 0.00515
Ni6 0.00019 -0.00012 0.00462
Ni7 0.00529 -0.00857 -0.03074
Ni8 -0.00106 -0.00116 0.00492
Fe1 0.00139 -0.00204 0.00303
Fe2 0.00086 -0.00054 0.00556
Fe3 0.00092 -0.00045 0.00494
Fe4 -0.00170 0.00199 0.00505
Fe5 0.00188 -0.01597 0.00807
Fe6 0.00052 0.00134 0.00537
Fe7 -0.01059 -0.00443 -0.03304
Fe8 0.00061 -0.00042 0.00572
Fe9 0.01442 0.00661 0.00759
Fe10 -0.00109 0.00055 0.00548
O1 0.00286 0.02149 0.04172
O2 -0.00248 -0.00079 0.01432
O3 -0.02103 -0.01209 0.04009
O4 0.02687 -0.01578 0.05636

Ni2 moved by 0.00112 0.00085 -0.01493
F1 -0.00005 0.00047 0.00322
F2 -0.00110 0.00053 0.00241
F3 0.01207 0.00257 -0.02879
F4 -0.00193 0.00171 0.00212
F5 -0.00027 0.00066 0.00378
F6 0.00042 -0.00058 0.00166
F7 0.00127 0.00254 0.00350
F8 0.00208 -0.00100 0.00444
F9 -0.00095 0.00093 0.00187
F10 -0.00134 0.00088 0.00239
F11 0.00109 -0.00082 0.00276
F12 -0.02593 0.01493 -0.03466
F13 0.00030 -0.00002 0.00308
F14 0.00179 -0.00090 0.00242
F15 -0.00211 -0.00047 0.00217
F16 -0.00056 0.00017 0.00250
F17 0.00104 -0.01049 -0.02603
F18 0.00010 0.00058 0.00157
F19 -0.00094 0.00016 0.00221
F20 0.00101 -0.00030 0.00268
F21 0.00143 0.00018 0.00196
F22 0.00121 -0.00130 0.00202
F23 -0.00098 0.00055 0.00312
F24 -0.00090 0.00014 0.00287
F25 0.00082 -0.00119 0.00287
F26 -0.00148 0.00228 -0.01103
F27 0.00014 0.00019 0.00222
F28 0.00126 -0.00113 0.00285
Ni1 0.00171 -0.00683 0.02942
Ni2 0.02190 -0.01888 0.19194
Ni3 0.00045 -0.00004 -0.00503
Ni4 0.01630 -0.01264 -0.01944
Ni5 -0.00042 0.00011 -0.00472
Ni6 0.00058 -0.00006 -0.00494
Ni7 -0.00355 0.00818 0.02643
Ni8 -0.00012 0.00120 -0.00534
Fe1 -0.00113 0.00373 -0.00402
Fe2 -0.00046 0.00020 -0.00502
Fe3 -0.00061 0.00057 -0.00563
Fe4 0.00123 -0.00029 -0.00654
Fe5 0.00105 0.01268 -0.00926
Fe6 0.00006 -0.00117 -0.00525
Fe7 0.00751 0.00371 0.03041
Fe8 -0.00052 0.00032 -0.00498
Fe9 -0.00868 -0.00555 -0.01417
Fe10 0.00039 -0.00045 -0.00510
O1 -0.00276 -0.02113 -0.03868
O2 -0.00170 -0.00279 -0.01299
O3 0.01685 0.01065 -0.03482
O4 -0.03556 0.01722 -0.05444

Ni3 moved by 0.01500 -0.00005 -0.00004
F1 -0.00073 0.00014 0.00098
F2 0.00022 0.00188 -0.00184
F3 0.00054 -0.00105 0.00056
F4 -0.00130 0.00117 0.00041
F5 -0.00195 -0.00032 0.00056
F6 0.04340 0.01739 0.02452
F7 0.00153 0.00213 0.00027
F8 0.00151 -0.00068 0.00062
F9 -0.00313 -0.00041 -0.00072
F10 0.03099 -0.01214 -0.01870
F11 0.00263 -0.00021 0.00111
F12 -0.00001 -0.00079 0.00103
F13 -0.00017 -0.00035 0.00229
F14 0.01170 0.00141 -0.00084
F15 -0.00189 0.00007 0.00044
F16 -0.00355 -0.00075 0.00051
F17 0.00088 -0.00007 0.00196
F18 0.00017 0.00028 0.00053
F19 0.03817 -0.01849 -0.02563
F20 0.01061 0.00283 -0.00140
F21 0.00040 0.00007 0.00095
F22 0.00096 -0.00101 0.00080
F23 0.00053 0.00282 -0.00186
F24 -0.00343 -0.00066 -0.00011
F25 -0.00059 -0.00179 0.00190
F26 0.00050 0.00079 -0.00034
F27 0.00163 0.00045 0.00106
F28 0.03955 0.01482 0.02299
Ni1 -0.00048 0.00155 -0.00111
Ni2 0.00194 0.00003 -0.00291
Ni3 -0.21896 -0.01810 0.00492
Ni4 -0.00112 0.00047 -0.00011
Ni5 0.02360 -0.00089 0.00297
Ni6 0.00047 0.00038 -0.00056
Ni7 0.00085 -0.00018 -0.00254
Ni8 -0.00215 0.00039 -0.00069
Fe1 0.00021 0.00086 -0.00115
Fe2 0.02438 -0.00164 0.00429
Fe3 -0.00125 -0.01274 -0.00342
Fe4 -0.00176 0.00105 -0.00119
Fe5 0.00145 -0.00181 -0.00126
Fe6 0.00025 0.00082 -0.00033
Fe7 -0.00161 -0.00028 -0.00175
Fe8 -0.00082 -0.01253 -0.00303
Fe9 0.00301 0.00049 -0.00395
Fe10 0.00903 0.03705 -0.00840
O1 -0.00006 -0.00057 0.00182
O2 -0.00210 -0.00176 0.00116
O3 -0.00110 -0.00011 0.00262
O4 -0.00294 0.00001 0.00257

Ni3 moved by -0.01500 0.00005 0.00004
F1 -0.00095 0.00062 0.00030
F2 -0.00046 -0.00204 0.00153
F3 0.00048 -0.00103 0.00008
F4 -0.00064 0.00093 -0.00039
F5 0.00331 0.00035 0.00176
F6 -0.04069 -0.01534 -0.02351
F7 0.00177 0.00178 -0.00062
F8 0.00087 -0.00059 0.00006
F9 0.00309 0.00078 -0.00096
F10 -0.03424 0.01432 0.02097
F11 -0.00216 -0.00001 -0.00086
F12 -0.00009 -0.00072 0.00052
F13 -0.00146 0.00177 -0.00147
F14 -0.01004 -0.00225 0.00061
F15 -0.00252 0.00014 -0.00031
F16 0.00397 0.00008 -0.00058
F17 0.00084 -0.00005 0.00150
F18 0.00043 -0.00002 -0.00027
F19 -0.03595 0.01599 0.02202
F20 -0.01043 -0.00193 0.00141
F21 0.00095 -0.00022 0.00013
F22 0.00071 -0.00057 0.00027
F23 -0.00059 -0.00271 0.00293
F24 0.00349 -0.00024 0.00063
F25 0.00031 0.00019 -0.00112
F26 0.00040 0.00085 -0.00086
F27 -0.00318 0.00107 -0.00159
F28 -0.04255 -0.01808 -0.02537
Ni1 -0.00049 0.00157 -0.00031
Ni2 0.00197 0.00002 -0.00212
Ni3 0.21920 0.01864 -0.00469
Ni4 -0.00113 0.00052 0.00118
Ni5 -0.02356 0.00083 -0.00239
Ni6 0.00030 -0.00056 0.00023
Ni7 0.00087 -0.00020 -0.00172
Ni8 0.00101 -0.00031 0.00023
Fe1 0.00004 0.00084 0.00029
Fe2 -0.02400 0.00122 -0.00393
Fe3 0.00143 0.01289 0.00270
Fe4 0.00127 0.00065 -0.00029
Fe5 0.00150 -0.00169 0.00018
Fe6 0.00029 -0.00068 0.00044
Fe7 -0.00149 -0.00035 -0.00090
Fe8 0.00104 0.01242 0.00378
Fe9 0.00292 0.00060 -0.00257
Fe10 -0.00973 -0.03694 0.00875
O1 -0.00001 -0.00053 0.00086
O2 -0.00207 -0.00181 0.00020
O3 -0.00107 -0.00013 0.00166
O4 -0.00291 -0.00007 0.00160

Ni3 moved by -0.00650 0.01352 -0.00001
F1 -0.00100 0.00063 0.00033
F2 0.00193 0.00152 0.00137
F3 0.00048 -0.00103 0.00009
F4 -0.00072 0.00084 -0.00038
F5 0.00162 -0.00220 0.00177
F6 -0.00316 0.01237 -0.00013
F7 0.00183 0.00187 -0.00060
F8 0.00094 -0.00062 0.00007
F9 0.00068 -0.00300 -0.00086
F10 -0.02748 0.02419 0.02030
F11 -0.00064 -0.00102 -0.00122
F12 -0.00009 -0.00072 0.00054
F13 -0.00212 0.00261 -0.00104
F14 -0.00294 0.04763 -0.02529
F15 -0.00247 0.00012 -0.00028
F16 0.00139 -0.00374 -0.00051
F17 0.00084 -0.00005 0.00151
F18 0.00046 0.00005 -0.00025
F19 -0.03003 0.02461 0.02166
F20 -0.00283 0.04555 -0.02314
F21 0.00089 -0.00027 0.00016
F22 0.00066 -0.00054 0.00029
F23 0.00214 0.00161 0.00283
F24 0.00172 -0.00221 0.00097
F25 -0.00127 0.00125 -0.00054
F26 0.00041 0.00085 -0.00085
F27 -0.00186 0.00063 -0.00192
F28 -0.00179 0.01057 0.00143
Ni1 -0.00049 0.00157 -0.00033
Ni2 0.00197 0.00002 -0.00214
Ni3 0.07756 -0.21165 -0.00224
Ni4 -0.00115 0.00053 0.00117
Ni5 -0.01101 -0.00806 0.00444
Ni6 0.00079 0.00018 0.00016
Ni7 0.00087 -0.00020 -0.00174
Ni8 0.00045 -0.00111 0.00022
Fe1 0.00007 0.00083 0.00022
Fe2 -0.01053 -0.00630 0.00362
Fe3 -0.01167 0.02175 -0.00503
Fe4 0.00060 -0.00032 -0.00036
Fe5 0.00148 -0.00167 0.00014
Fe6 0.00087 0.00026 0.00039
Fe7 -0.00150 -0.00035 -0.00093
Fe8 -0.01163 0.02098 -0.00414
Fe9 0.00295 0.00058 -0.00262
Fe10 0.02891 0.02401 0.00840
O1 -0.00001 -0.00053 0.00089
O2 -0.00207 -0.00180 0.00024
O3 -0.00107 -0.00012 0.00168
O4 -0.00291 -0.00008 0.00163

Ni3 moved by 0.00650 -0.01352 0.00001
F1 -0.00069 0.00014 0.00097
F2 -0.00219 -0.00170 -0.00169
F3 0.00055 -0.00105 0.00054
F4 -0.00122 0.00126 0.00040
F5 -0.00022 0.00227 0.00054
F6 0.00207 -0.01267 -0.00179
F7 0.00149 0.00205 0.00026
F8 0.00146 -0.00066 0.00059
F9 -0.00071 0.00336 -0.00082
F10 0.02428 -0.02247 -0.01826
F11 0.00110 0.00082 0.00148
F12 -0.00002 -0.00079 0.00102
F13 0.00056 -0.00121 0.00189
F14 0.00492 -0.04375 0.02199
F15 -0.00196 0.00011 0.00042
F16 -0.00095 0.00309 0.00045
F17 0.00088 -0.00007 0.00194
F18 0.00015 0.00022 0.00053
F19 0.03247 -0.02663 -0.02517
F20 0.00256 -0.04934 0.02623
F21 0.00047 0.00013 0.00090
F22 0.00101 -0.00105 0.00077
F23 -0.00213 -0.00140 -0.00179
F24 -0.00173 0.00122 -0.00044
F25 0.00101 -0.00286 0.00130
F26 0.00050 0.00080 -0.00035
F27 0.00031 0.00094 0.00137
F28 0.00261 -0.01151 -0.00078
Ni1 -0.00049 0.00156 -0.00108
Ni2 0.00195 0.00003 -0.00289
Ni3 -0.07759 0.21214 0.00245
Ni4 -0.00110 0.00045 -0.00009
Ni5 0.01095 0.00799 -0.00403
Ni6 -0.00002 -0.00036 -0.00050
Ni7 0.00085 -0.00019 -0.00252
Ni8 -0.00161 0.00116 -0.00068
Fe1 0.00019 0.00088 -0.00107
Fe2 0.01099 0.00585 -0.00306
Fe3 0.01194 -0.02169 0.00452
Fe4 -0.00109 0.00202 -0.00113
Fe5 0.00149 -0.00184 -0.00124
Fe6 -0.00031 -0.00009 -0.00028
Fe7 -0.00160 -0.00029 -0.00171
Fe8 0.01176 -0.02103 0.00469
Fe9 0.00298 0.00051 -0.00391
Fe10 -0.02960 -0.02390 -0.00802
O1 -0.00006 -0.00057 0.00179
O2 -0.00212 -0.00177 0.00113
O3 -0.00111 -0.00012 0.00260
O4 -0.00295 0.00002 0.00256

Ni3 moved by -0.00112 -0.00085 0.01493
F1 -0.00247 0.00123 -0.00380
F2 -0.00053 -0.00005 -0.00392
F3 0.00017 -0.00086 -0.00264
F4 0.00102 -0.00004 -0.00462
F5 -0.00346 0.00311 0.01209
F6 0.02334 0.00620 0.03375
F7 0.00357 0.00036 -0.00509
F8 -0.00039 0.00049 -0.00409
F9 0.00216 -0.00088 -0.00477
F10 -0.02891 0.01618 0.03691
F11 -0.00181 -0.00054 -0.00389
F12 -0.00054 -0.00042 -0.00234
F13 -0.00163 0.00253 -0.00418
F14 0.00476 -0.03121 0.03772
F15 -0.00382 0.00125 -0.00454
F16 0.00239 -0.00126 -0.00385
F17 0.00062 0.00003 -0.00113
F18 0.00221 -0.00096 -0.00438
F19 -0.03049 0.01752 0.04045
F20 0.00293 -0.03371 0.03898
F21 0.00249 -0.00138 -0.00416
F22 -0.00083 0.00014 -0.00386
F23 -0.00055 -0.00010 -0.00297
F24 -0.00397 0.00311 0.01141
F25 -0.00007 0.00088 -0.00388
F26 -0.00015 0.00119 -0.00390
F27 -0.00291 0.00063 -0.00474
F28 0.02407 0.00575 0.03529
Ni1 -0.00049 0.00159 0.00435
Ni2 0.00209 0.00001 0.00245
Ni3 0.02166 0.01491 -0.20913
Ni4 -0.00086 0.00027 0.00879
Ni5 -0.00418 -0.00558 0.00397
Ni6 0.00006 0.00019 0.00761
Ni7 0.00095 -0.00029 0.00291
Ni8 -0.00088 0.00042 0.00960
Fe1 -0.00005 0.00055 0.00831
Fe2 -0.00288 -0.00522 0.00482
Fe3 0.00556 0.00379 0.00442
Fe4 -0.00135 0.00162 0.00997
Fe5 0.00166 -0.00129 0.00852
Fe6 -0.00071 0.00051 0.00841
Fe7 -0.00079 -0.00072 0.00388
Fe8 0.00493 0.00391 0.00584
Fe9 0.00319 0.00108 0.00557
Fe10 -0.00982 -0.00131 -0.04262
O1 0.00028 -0.00056 -0.00472
O2 -0.00193 -0.00202 -0.00520
O3 -0.00072 -0.00044 -0.00377
O4 -0.00290 -0.00061 -0.00388

Ni3 moved by 0.00112 0.00085 -0.01493
F1 0.00078 -0.00046 0.00510
F2 0.00022 -0.00010 0.00361
F3 0.00086 -0.00122 0.00327
F4 -0.00298 0.00216 0.00465
F5 0.00484 -0.00306 -0.00986
F6 -0.02320 -0.00581 -0.03521
F7 -0.00025 0.00356 0.00475
F8 0.00279 -0.00177 0.00476
F9 -0.00220 0.00123 0.00307
F10 0.02567 -0.01416 -0.03556
F11 0.00228 0.00029 0.00416
F12 0.00044 -0.00111 0.00389
F13 0.00005 -0.00114 0.00502
F14 -0.00312 0.03283 -0.03886
F15 -0.00060 -0.00103 0.00468
F16 -0.00197 0.00060 0.00383
F17 0.00111 -0.00015 0.00459
F18 -0.00161 0.00126 0.00464
F19 0.03302 -0.01999 -0.04310
F20 -0.00280 0.03206 -0.03800
F21 -0.00113 0.00124 0.00522
F22 0.00251 -0.00171 0.00491
F23 0.00057 0.00025 0.00394
F24 0.00399 -0.00406 -0.01081
F25 -0.00016 -0.00248 0.00463
F26 0.00105 0.00046 0.00270
F27 0.00137 0.00091 0.00419
F28 -0.02464 -0.00743 -0.03515
Ni1 -0.00048 0.00152 -0.00576
Ni2 0.00182 0.00006 -0.00748
Ni3 -0.02166 -0.01407 0.20924
Ni4 -0.00138 0.00071 -0.00772
Ni5 0.00416 0.00551 -0.00363
Ni6 0.00072 -0.00039 -0.00797
Ni7 0.00076 -0.00010 -0.00719
Ni8 -0.00029 -0.00035 -0.01006
Fe1 0.00030 0.00117 -0.00916
Fe2 0.00332 0.00481 -0.00420
Fe3 -0.00531 -0.00368 -0.00521
Fe4 0.00087 0.00009 -0.01143
Fe5 0.00129 -0.00220 -0.00963
Fe6 0.00124 -0.00034 -0.00828
Fe7 -0.00230 0.00010 -0.00653
Fe8 -0.00478 -0.00399 -0.00504
Fe9 0.00274 0.00001 -0.01210
Fe10 0.00913 0.00142 0.04299
O1 -0.00034 -0.00058 0.00738
O2 -0.00225 -0.00156 0.00658
O3 -0.00145 0.00016 0.00807
O4 -0.00297 0.00054 0.00808

Ni4 moved by 0.01500 -0.00005 -0.00004
F1 -0.00084 0.00037 0.00058
F2 -0.00008 -0.00011 -0.00029
F3 -0.00274 -0.00162 0.00022
F4 0.03841 0.01696 -0.02634
F5 0.00071 -0.00013 0.00103
F6 -0.00051 -0.00004 -0.00102
F7 0.00172 0.00187 -0.00042
F8 0.04106 -0.01880 0.02499
F9 -0.00054 -0.00078 -0.00213
F10 -0.00038 0.00028 -0.00024
F11 0.00019 -0.00007 0.00000
F12 -0.00340 -0.00164 0.00100
F13 -0.00421 0.00016 0.00006
F14 0.00082 -0.00020 -0.00038
F15 -0.00227 0.00016 -0.00012
F16 0.00025 -0.00036 -0.00019
F17 0.00159 0.00149 0.00039
F18 0.01162 0.00357 0.00056
F19 0.00013 -0.00034 -0.00046
F20 0.00001 0.00036 -0.00005
F21 0.00070 -0.00003 0.00045
F22 -0.00077 0.00068 0.00244
F23 0.00231 -0.00008 -0.00030
F24 0.00008 -0.00052 0.00015
F25 -0.00020 -0.00077 0.00026
F26 0.01265 -0.00099 -0.00507
F27 -0.00006 0.00328 0.00136
F28 0.00012 -0.00050 0.00007
Ni1 0.00373 0.01105 0.01243
Ni2 0.00359 -0.00939 -0.02080
Ni3 0.00007 0.00017 0.00016
Ni4 -0.17795 -0.02447 0.01495
Ni5 0.00003 -0.00010 0.00047
Ni6 0.00038 -0.00005 0.00009
Ni7 0.01863 -0.00084 0.00178
Ni8 -0.00388 -0.01326 0.00460
Fe1 0.01076 0.03414 0.00648
Fe2 0.00030 0.00037 0.00015
Fe3 0.00019 0.00004 -0.00007
Fe4 -0.00032 0.00087 -0.00045
Fe5 0.00155 -0.00193 -0.00073
Fe6 0.02461 -0.00106 -0.00484
Fe7 -0.01373 -0.00003 -0.00279
Fe8 -0.00134 0.00020 0.00036
Fe9 0.00318 0.00048 -0.00283
Fe10 -0.00033 0.00007 0.00046
O1 0.02777 0.00785 -0.01160
O2 -0.00421 -0.00404 0.00194
O3 0.01022 -0.00287 0.00139
O4 0.00040 0.00063 0.00227

Ni4 moved by -0.01500 0.00005 0.00004
F1 -0.00083 0.00040 0.00070
F2 -0.00019 -0.00005 -0.00002
F3 0.00376 -0.00051 0.00040
F4 -0.04399 -0.01692 0.02938
F5 0.00065 0.00019 0.00124
F6 -0.00041 -0.00009 -0.00074
F7 0.00158 0.00205 0.00008
F8 -0.03628 0.01559 -0.02168
F9 0.00050 0.00115 0.00047
F10 -0.00049 0.00035 0.00003
F11 0.00028 -0.00014 0.00027
F12 0.00330 0.00016 0.00060
F13 0.00267 0.00125 0.00080
F14 0.00089 -0.00040 -0.00001
F15 -0.00214 0.00005 0.00024
F16 0.00018 -0.00030 0.00009
F17 0.00016 -0.00159 0.00307
F18 -0.01109 -0.00337 -0.00046
F19 -0.00028 -0.00039 -0.00035
F20 0.00012 0.00029 0.00023
F21 0.00065 -0.00012 0.00064
F22 0.00243 -0.00230 -0.00141
F23 -0.00232 0.00024 0.00128
F24 -0.00003 -0.00045 0.00043
F25 -0.00008 -0.00083 0.00052
F26 -0.01306 0.00338 0.00269
F27 -0.00150 -0.00177 -0.00192
F28 0.00050 -0.00062 0.00041
Ni1 -0.00465 -0.00798 -0.01398
Ni2 0.00021 0.00947 0.01565
Ni3 0.00007 0.00022 -0.00033
Ni4 0.17683 0.02773 -0.01629
Ni5 -0.00002 -0.00008 -0.00006
Ni6 0.00038 -0.00013 -0.00043
Ni7 -0.01702 0.00049 -0.00603
Ni8 0.00283 0.01331 -0.00504
Fe1 -0.01055 -0.03246 -0.00734
Fe2 0.00009 -0.00070 0.00039
Fe3 0.00012 0.00009 -0.00064
Fe4 -0.00016 0.00083 -0.00104
Fe5 0.00141 -0.00156 -0.00035
Fe6 -0.02407 0.00112 0.00512
Fe7 0.01067 -0.00065 0.00020
Fe8 0.00143 -0.00030 0.00037
Fe9 0.00275 0.00060 -0.00370
Fe10 -0.00037 0.00004 -0.00009
O1 -0.02621 -0.00759 0.01234
O2 0.00000 0.00048 -0.00059
O3 -0.01242 0.00252 0.00294
O4 -0.00624 -0.00068 0.00193

Ni4 moved by -0.00650 0.01352 -0.00001
F1 -0.00080 0.00035 0.00081
F2 -0.00019 -0.00004 0.00003
F3 0.00147 0.00020 0.00164
F4 -0.00153 0.01100 -0.00195
F5 0.00060 0.00022 0.00126
F6 -0.00040 -0.00011 -0.00070
F7 0.00159 0.00201 0.00013
F8 -0.02947 0.02474 -0.02191
F9 -0.00098 0.00208 0.00016
F10 -0.00050 0.00035 0.00006
F11 0.00030 -0.00015 0.00031
F12 0.00057 -0.00283 0.00081
F13 0.00026 -0.00267 0.00068
F14 0.00096 -0.00036 0.00003
F15 -0.00219 0.00011 0.00019
F16 0.00016 -0.00030 0.00013
F17 0.00206 -0.00299 0.00194
F18 -0.00426 0.03386 0.01982
F19 -0.00027 -0.00040 -0.00033
F20 0.00013 0.00029 0.00027
F21 0.00064 -0.00007 0.00071
F22 0.00210 -0.00332 -0.00064
F23 -0.00063 -0.00077 0.00195
F24 -0.00004 -0.00043 0.00046
F25 -0.00008 -0.00083 0.00056
F26 -0.00854 0.01131 0.00213
F27 0.00073 0.00188 -0.00198
F28 0.00049 -0.00070 0.00046
Ni1 0.00366 -0.01025 -0.00129
Ni2 -0.00709 -0.00204 0.01632
Ni3 0.00004 0.00023 -0.00040
Ni4 0.05073 -0.14741 0.00423
Ni5 -0.00002 -0.00008 -0.00014
Ni6 0.00044 -0.00010 -0.00050
Ni7 -0.00647 0.01546 -0.00499
Ni8 -0.01082 0.02015 0.00218
Fe1 0.02797 0.02542 -0.00877
Fe2 0.00064 0.00016 0.00024
Fe3 0.00011 0.00009 -0.00071
Fe4 -0.00017 0.00078 -0.00112
Fe5 0.00128 -0.00152 -0.00137
Fe6 -0.01030 -0.00659 -0.00254
Fe7 0.00367 0.00627 -0.01434
Fe8 0.00086 -0.00122 0.00026
Fe9 0.00282 0.00054 -0.00324
Fe10 -0.00034 0.00002 -0.00016
O1 -0.00514 0.00901 0.00083
O2 -0.00296 -0.00375 -0.00066
O3 -0.00738 0.01936 0.00718
O4 -0.00367 0.00303 0.00196

Ni4 moved by 0.00650 -0.01352 0.00001
F1 -0.00088 0.00042 0.00048
F2 -0.00007 -0.00013 -0.00033
F3 -0.00045 -0.00232 -0.00101
F4 -0.00021 -0.00868 0.00174
F5 0.00076 -0.00016 0.00100
F6 -0.00052 -0.00002 -0.00104
F7 0.00170 0.00190 -0.00047
F8 0.03462 -0.02747 0.02522
F9 0.00094 -0.00171 -0.00183
F10 -0.00037 0.00028 -0.00028
F11 0.00017 -0.00007 -0.00005
F12 -0.00070 0.00128 0.00079
F13 -0.00182 0.00406 0.00018
F14 0.00076 -0.00025 -0.00043
F15 -0.00222 0.00010 -0.00006
F16 0.00027 -0.00037 -0.00022
F17 -0.00029 0.00290 0.00151
F18 0.00517 -0.02997 -0.01736
F19 0.00012 -0.00034 -0.00048
F20 -0.00001 0.00037 -0.00008
F21 0.00071 -0.00008 0.00037
F22 -0.00037 0.00178 0.00166
F23 0.00063 0.00092 -0.00096
F24 0.00009 -0.00053 0.00010
F25 -0.00019 -0.00077 0.00021
F26 0.00830 -0.00908 -0.00434
F27 -0.00228 -0.00034 0.00142
F28 0.00013 -0.00042 0.00002
Ni1 -0.00460 0.01342 -0.00011
Ni2 0.01093 0.00218 -0.02147
Ni3 0.00009 0.00016 0.00023
Ni4 -0.05486 0.14723 -0.00534
Ni5 0.00003 -0.00011 0.00056
Ni6 0.00033 -0.00008 0.00017
Ni7 0.00810 -0.01580 0.00077
Ni8 0.00976 -0.02000 -0.00246
Fe1 -0.02769 -0.02363 0.00788
Fe2 -0.00025 -0.00048 0.00029
Fe3 0.00021 0.00003 0.00001
Fe4 -0.00032 0.00093 -0.00036
Fe5 0.00167 -0.00197 0.00028
Fe6 0.01095 0.00662 0.00263
Fe7 -0.00669 -0.00695 0.01161
Fe8 -0.00078 0.00111 0.00047
Fe9 0.00310 0.00054 -0.00328
Fe10 -0.00036 0.00009 0.00054
O1 0.00507 -0.01016 0.00196
O2 -0.00123 0.00021 0.00200
O3 0.00477 -0.02157 -0.00438
O4 -0.00219 -0.00310 0.00224

Ni4 moved by -0.00112 -0.00085 0.01493
F1 -0.00234 0.00126 -0.00358
F2 0.00144 -0.00104 -0.00443
F3 -0.00007 -0.00225 -0.00265
F4 -0.03760 -0.01089 0.04480
F5 0.00233 -0.00089 -0.00328
F6 -0.00196 0.00083 -0.00504
F7 0.00349 0.00045 -0.00481
F8 0.02930 -0.01970 0.03703
F9 0.00042 -0.00154 -0.00467
F10 0.00104 -0.00060 -0.00431
F11 -0.00139 0.00086 -0.00418
F12 0.00204 -0.00241 0.00936
F13 -0.00203 0.00220 -0.00325
F14 -0.00067 0.00065 -0.00460
F15 -0.00374 0.00107 -0.00426
F16 0.00166 -0.00129 -0.00422
F17 0.00129 0.00132 -0.00095
F18 -0.00761 0.01918 0.03382
F19 0.00129 -0.00145 -0.00470
F20 -0.00152 0.00136 -0.00421
F21 0.00235 -0.00132 -0.00377
F22 0.00599 -0.00381 0.01062
F23 0.00115 0.00096 -0.00378
F24 0.00156 -0.00151 -0.00403
F25 -0.00159 0.00013 -0.00380
F26 0.00807 -0.00394 0.01277
F27 -0.00055 0.00015 -0.00410
F28 -0.00125 0.00039 -0.00414
Ni1 0.00703 0.00960 0.00795
Ni2 -0.01354 0.01169 0.01750
Ni3 -0.00054 0.00059 0.00814
Ni4 0.02826 0.02518 -0.21329
Ni5 0.00067 -0.00047 0.00842
Ni6 -0.00020 0.00038 0.00795
Ni7 0.00193 -0.00386 0.00430
Ni8 -0.00298 -0.00473 0.00313
Fe1 0.00697 -0.00787 -0.04662
Fe2 0.00088 -0.00067 0.00843
Fe3 0.00142 -0.00071 0.00838
Fe4 -0.00149 0.00166 0.00787
Fe5 0.00160 -0.00162 0.00806
Fe6 -0.00120 0.00656 0.00543
Fe7 -0.00361 -0.01213 0.01043
Fe8 0.00107 -0.00058 0.01079
Fe9 0.00332 0.00139 0.00509
Fe10 -0.00159 0.00085 0.00900
O1 -0.02109 -0.01180 0.04085
O2 -0.00289 -0.00091 -0.00436
O3 -0.00225 0.01060 0.03490
O4 -0.00284 -0.00136 -0.00398

Ni4 moved by 0.00112 0.00085 -0.01493
F1 0.00066 -0.00049 0.00487
F2 -0.00170 0.00088 0.00413
F3 0.00108 0.00014 0.00327
F4 0.03302 0.01172 -0.04356
F5 -0.00096 0.00096 0.00555
F6 0.00103 -0.00095 0.00330
F7 -0.00019 0.00346 0.00448
F8 -0.02497 0.01720 -0.03529
F9 -0.00049 0.00191 0.00302
F10 -0.00191 0.00123 0.00409
F11 0.00185 -0.00107 0.00444
F12 -0.00217 0.00090 -0.00785
F13 0.00050 -0.00081 0.00415
F14 0.00238 -0.00125 0.00420
F15 -0.00068 -0.00085 0.00439
F16 -0.00122 0.00062 0.00413
F17 0.00045 -0.00142 0.00441
F18 0.00823 -0.01779 -0.03327
F19 -0.00143 0.00070 0.00390
F20 0.00165 -0.00071 0.00439
F21 -0.00099 0.00117 0.00485
F22 -0.00430 0.00222 -0.00953
F23 -0.00117 -0.00076 0.00475
F24 -0.00151 0.00055 0.00459
F25 0.00132 -0.00173 0.00457
F26 -0.00818 0.00612 -0.01471
F27 -0.00096 0.00133 0.00354
F28 0.00187 -0.00150 0.00462
Ni1 -0.00818 -0.00662 -0.00947
Ni2 0.01792 -0.01193 -0.02303
Ni3 0.00068 -0.00021 -0.00831
Ni4 -0.03120 -0.02346 0.21587
Ni5 -0.00066 0.00029 -0.00800
Ni6 0.00097 -0.00056 -0.00829
Ni7 -0.00026 0.00352 -0.00861
Ni8 0.00193 0.00485 -0.00365
Fe1 -0.00672 0.00958 0.04575
Fe2 -0.00050 0.00034 -0.00791
Fe3 -0.00111 0.00083 -0.00908
Fe4 0.00100 0.00005 -0.00935
Fe5 0.00137 -0.00186 -0.00915
Fe6 0.00172 -0.00647 -0.00539
Fe7 0.00058 0.01171 -0.01322
Fe8 -0.00098 0.00048 -0.01003
Fe9 0.00260 -0.00033 -0.01162
Fe10 0.00089 -0.00075 -0.00862
O1 0.02341 0.01243 -0.03988
O2 -0.00129 -0.00266 0.00567
O3 -0.00031 -0.01231 -0.03130
O4 -0.00301 0.00131 0.00821

Ni5 moved by 0.01500 -0.00005 -0.00004
F1 -0.00046 0.00307 0.00212
F2 0.03989 0.01623 -0.02345
F3 0.00042 -0.00101 0.00007
F4 -0.00082 0.00097 -0.00035
F5 0.00295 -0.00008 -0.00017
F6 0.03209 -0.01334 0.01842
F7 0.00121 0.00070 -0.00172
F8 0.00106 -0.00056 -0.00001
F9 0.00025 0.00015 -0.00113
F10 0.04413 0.01732 -0.02581
F11 -0.00203 0.00043 0.00082
F12 -0.00009 -0.00074 0.00053
F13 -0.00094 0.00081 0.00000
F14 -0.00281 -0.00087 -0.00062
F15 -0.00564 -0.00017 -0.00066
F16 0.01251 0.00247 0.00049
F17 0.00085 -0.00004 0.00150
F18 0.00045 0.00007 -0.00023
F19 -0.00055 -0.00134 -0.00205
F20 -0.00310 -0.00007 0.00048
F21 0.00302 -0.00023 -0.00050
F22 0.00071 -0.00070 0.00018
F23 0.00010 -0.00017 0.00023
F24 0.01065 0.00257 0.00185
F25 0.03510 -0.01595 0.02215
F26 0.00041 0.00085 -0.00086
F27 -0.00104 0.00089 -0.00068
F28 0.00069 0.00149 0.00192
Ni1 -0.00049 0.00157 -0.00036
Ni2 0.00197 0.00004 -0.00211
Ni3 0.02366 -0.00059 -0.00263
Ni4 -0.00110 0.00047 0.00118
Ni5 -0.21873 -0.02254 -0.00090
Ni6 -0.00221 -0.01362 0.00430
Ni7 0.00086 -0.00021 -0.00174
Ni8 -0.00056 0.00006 0.00043
Fe1 0.00011 0.00083 0.00025
Fe2 -0.00125 0.00010 0.00073
Fe3 0.00976 0.03720 0.00810
Fe4 0.02455 -0.00049 -0.00522
Fe5 0.00151 -0.00116 -0.00009
Fe6 0.00019 0.00009 0.00075
Fe7 -0.00146 -0.00036 -0.00092
Fe8 0.00016 0.00047 0.00076
Fe9 0.00157 0.00088 -0.00275
Fe10 -0.00166 -0.01276 0.00328
O1 -0.00001 -0.00056 0.00087
O2 -0.00206 -0.00192 0.00022
O3 -0.00105 -0.00016 0.00169
O4 -0.00273 -0.00005 0.00164

Ni5 moved by -0.01500 0.00005 0.00004
F1 -0.00124 -0.00230 -0.00085
F2 -0.04381 -0.01858 0.02603
F3 0.00060 -0.00107 0.00057
F4 -0.00113 0.00114 0.00038
F5 -0.00159 0.00015 0.00245
F6 -0.03546 0.01483 -0.02270
F7 0.00209 0.00322 0.00137
F8 0.00132 -0.00072 0.00068
F9 -0.00030 0.00022 -0.00052
F10 -0.04119 -0.01453 0.02276
F11 0.00249 -0.00070 -0.00059
F12 -0.00001 -0.00079 0.00102
F13 -0.00060 0.00059 0.00083
F14 0.00451 0.00026 0.00021
F15 0.00125 0.00039 0.00081
F16 -0.01217 -0.00335 -0.00078
F17 0.00086 -0.00007 0.00196
F18 0.00015 0.00022 0.00048
F19 0.00039 0.00060 0.00126
F20 0.00323 0.00079 -0.00025
F21 -0.00169 0.00007 0.00159
F22 0.00096 -0.00086 0.00089
F23 -0.00011 0.00034 0.00075
F24 -0.01054 -0.00328 -0.00111
F25 -0.03328 0.01263 -0.01899
F26 0.00050 0.00080 -0.00033
F27 -0.00050 0.00062 0.00012
F28 -0.00006 -0.00259 -0.00143
Ni1 -0.00048 0.00155 -0.00105
Ni2 0.00195 0.00001 -0.00292
Ni3 -0.02349 0.00110 0.00230
Ni4 -0.00115 0.00051 -0.00011
Ni5 0.21895 0.02238 0.00137
Ni6 0.00311 0.01343 -0.00464
Ni7 0.00086 -0.00018 -0.00253
Ni8 -0.00061 0.00002 -0.00087
Fe1 0.00014 0.00088 -0.00112
Fe2 0.00164 -0.00044 -0.00019
Fe3 -0.00943 -0.03707 -0.00879
Fe4 -0.02507 0.00212 0.00393
Fe5 0.00144 -0.00234 -0.00099
Fe6 0.00037 0.00006 -0.00065
Fe7 -0.00162 -0.00027 -0.00173
Fe8 -0.00006 -0.00058 -0.00003
Fe9 0.00436 0.00021 -0.00377
Fe10 0.00083 0.01289 -0.00289
O1 -0.00007 -0.00056 0.00181
O2 -0.00209 -0.00164 0.00114
O3 -0.00111 -0.00009 0.00261
O4 -0.00311 0.00000 0.00252

Ni5 moved by -0.00650 0.01352 -0.00001
F1 0.00097 0.00149 -0.00091
F2 -0.00203 0.01079 -0.00180
F3 0.00058 -0.00110 0.00053
F4 -0.00114 0.00114 0.00037
F5 -0.00010 -0.00075 0.00268
F6 -0.02911 0.02498 -0.02243
F7 0.00059 0.00409 0.00092
F8 0.00132 -0.00072 0.00069
F9 -0.00026 0.00020 -0.00050
F10 -0.00351 0.01245 -0.00047
F11 0.00134 -0.00329 -0.00019
F12 -0.00002 -0.00078 0.00102
F13 -0.00057 0.00066 0.00083
F14 0.00199 -0.00356 0.00030
F15 -0.00107 -0.00343 0.00076
F16 -0.00317 0.04727 0.02544
F17 0.00089 -0.00005 0.00200
F18 0.00015 0.00022 0.00048
F19 -0.00128 0.00166 0.00074
F20 0.00146 -0.00148 -0.00055
F21 -0.00005 -0.00088 0.00218
F22 0.00096 -0.00086 0.00088
F23 -0.00014 0.00034 0.00074
F24 -0.00236 0.04414 0.02429
F25 -0.02643 0.02295 -0.01913
F26 0.00050 0.00079 -0.00035
F27 -0.00055 0.00056 0.00012
F28 0.00237 0.00101 -0.00130
Ni1 -0.00050 0.00152 -0.00103
Ni2 0.00196 0.00000 -0.00288
Ni3 -0.01100 -0.00780 -0.00457
Ni4 -0.00114 0.00051 -0.00011
Ni5 0.07377 -0.20833 0.00098
Ni6 -0.01042 0.02087 0.00240
Ni7 0.00085 -0.00016 -0.00256
Ni8 -0.00059 0.00001 -0.00086
Fe1 0.00014 0.00088 -0.00111
Fe2 0.00104 -0.00128 -0.00016
Fe3 0.02952 0.02442 -0.00903
Fe4 -0.01121 -0.00586 -0.00374
Fe5 0.00189 -0.00153 -0.00086
Fe6 0.00034 0.00007 -0.00065
Fe7 -0.00161 -0.00023 -0.00175
Fe8 0.00046 0.00024 0.00002
Fe9 0.00381 -0.00072 -0.00409
Fe10 -0.01226 0.02189 0.00458
O1 -0.00005 -0.00058 0.00179
O2 -0.00213 -0.00160 0.00124
O3 -0.00110 -0.00009 0.00261
O4 -0.00305 -0.00005 0.00245

Ni5 moved by 0.00650 -0.01352 0.00001
F1 -0.00266 -0.00070 0.00219
F2 0.00195 -0.01080 0.00132
F3 0.00045 -0.00098 0.00010
F4 -0.00082 0.00098 -0.00035
F5 0.00146 0.00083 -0.00040
F6 0.02573 -0.02397 0.01832
F7 0.00273 -0.00017 -0.00127
F8 0.00107 -0.00055 -0.00001
F9 0.00022 0.00017 -0.00115
F10 0.00247 -0.01200 0.00044
F11 -0.00082 0.00310 0.00041
F12 -0.00008 -0.00074 0.00053
F13 -0.00097 0.00074 0.00001
F14 -0.00028 0.00297 -0.00072
F15 -0.00335 0.00363 -0.00060
F16 0.00397 -0.04361 -0.02273
F17 0.00084 -0.00007 0.00148
F18 0.00045 0.00007 -0.00022
F19 0.00114 -0.00241 -0.00152
F20 -0.00137 0.00210 0.00078
F21 0.00142 0.00072 -0.00111
F22 0.00071 -0.00070 0.00018
F23 0.00013 -0.00017 0.00024
F24 0.00198 -0.04943 -0.02665
F25 0.02869 -0.02604 0.02244
F26 0.00040 0.00086 -0.00086
F27 -0.00098 0.00095 -0.00067
F28 -0.00176 -0.00214 0.00179
Ni1 -0.00048 0.00160 -0.00038
Ni2 0.00195 0.00006 -0.00215
Ni3 0.01106 0.00830 0.00441
Ni4 -0.00110 0.00047 0.00117
Ni5 -0.07386 0.20851 -0.00055
Ni6 0.01129 -0.02096 -0.00258
Ni7 0.00087 -0.00022 -0.00172
Ni8 -0.00059 0.00007 0.00043
Fe1 0.00011 0.00083 0.00025
Fe2 -0.00064 0.00095 0.00069
Fe3 -0.02921 -0.02428 0.00831
Fe4 0.01081 0.00745 0.00224
Fe5 0.00105 -0.00195 -0.00023
Fe6 0.00021 0.00008 0.00076
Fe7 -0.00149 -0.00039 -0.00091
Fe8 -0.00036 -0.00035 0.00071
Fe9 0.00212 0.00181 -0.00245
Fe10 0.01150 -0.02184 -0.00439
O1 0.00000 -0.00056 0.00086
O2 -0.00204 -0.00198 0.00014
O3 -0.00106 -0.00018 0.00169
O4 -0.00281 -0.00003 0.00174

Ni5 moved by -0.00112 -0.00085 0.01493
F1 -0.00059 -0.00014 -0.00310
F2 -0.03344 -0.01269 0.04038
F3 0.00017 -0.00086 -0.00264
F4 0.00103 -0.00007 -0.00457
F5 0.00232 0.00037 -0.00307
F6 0.02347 -0.01569 0.03374
F7 0.00241 -0.00051 -0.00445
F8 -0.00042 0.00041 -0.00411
F9 0.00156 -0.00096 -0.00545
F10 -0.03103 -0.00952 0.03900
F11 0.00530 -0.00231 0.01120
F12 -0.00053 -0.00042 -0.00231
F13 -0.00237 0.00166 -0.00419
F14 -0.00082 0.00106 -0.00417
F15 -0.00374 0.00166 -0.00388
F16 -0.00523 0.02556 0.03546
F17 0.00058 0.00005 -0.00115
F18 0.00216 -0.00093 -0.00433
F19 0.00006 -0.00211 -0.00469
F20 0.00456 -0.00277 0.01100
F21 0.00234 0.00032 -0.00397
F22 -0.00078 0.00022 -0.00386
F23 0.00163 -0.00074 -0.00404
F24 -0.00429 0.02579 0.03603
F25 0.02526 -0.01861 0.03637
F26 -0.00015 0.00119 -0.00387
F27 -0.00238 0.00181 -0.00488
F28 0.00029 -0.00112 -0.00382
Ni1 -0.00043 0.00157 0.00430
Ni2 0.00205 -0.00001 0.00240
Ni3 0.00108 0.00681 0.00482
Ni4 -0.00084 0.00025 0.00873
Ni5 0.01602 0.01550 -0.20451
Ni6 -0.00287 -0.00493 0.00340
Ni7 0.00096 -0.00026 0.00290
Ni8 -0.00121 0.00047 0.00834
Fe1 -0.00001 0.00053 0.00821
Fe2 0.00132 -0.00064 0.01111
Fe3 0.00370 -0.00965 -0.04394
Fe4 -0.00106 0.00723 0.00415
Fe5 0.00137 -0.00108 0.00770
Fe6 -0.00104 0.00089 0.00914
Fe7 -0.00078 -0.00076 0.00382
Fe8 0.00078 -0.00068 0.00891
Fe9 0.00316 0.00097 0.00724
Fe10 -0.00436 -0.00339 0.00416
O1 0.00026 -0.00054 -0.00465
O2 -0.00181 -0.00197 -0.00522
O3 -0.00073 -0.00041 -0.00372
O4 -0.00291 -0.00055 -0.00391

Ni5 moved by 0.00112 0.00085 -0.01493
F1 -0.00106 0.00088 0.00437
F2 0.03079 0.01133 -0.03965
F3 0.00084 -0.00122 0.00327
F4 -0.00298 0.00218 0.00460
F5 -0.00095 -0.00033 0.00534
F6 -0.02641 0.01664 -0.03668
F7 0.00085 0.00442 0.00411
F8 0.00281 -0.00168 0.00478
F9 -0.00161 0.00134 0.00379
F10 0.03241 0.01120 -0.04010
F11 -0.00482 0.00208 -0.01090
F12 0.00043 -0.00110 0.00387
F13 0.00083 -0.00026 0.00502
F14 0.00250 -0.00166 0.00372
F15 -0.00065 -0.00146 0.00406
F16 0.00567 -0.02486 -0.03522
F17 0.00113 -0.00016 0.00460
F18 -0.00156 0.00121 0.00460
F19 -0.00017 0.00137 0.00389
F20 -0.00445 0.00344 -0.01084
F21 -0.00101 -0.00045 0.00506
F22 0.00245 -0.00178 0.00494
F23 -0.00164 0.00090 0.00503
F24 0.00428 -0.02829 -0.03589
F25 -0.02361 0.01572 -0.03435
F26 0.00105 0.00046 0.00267
F27 0.00084 -0.00030 0.00433
F28 0.00029 0.00002 0.00431
Ni1 -0.00054 0.00154 -0.00572
Ni2 0.00186 0.00007 -0.00743
Ni3 -0.00091 -0.00633 -0.00492
Ni4 -0.00141 0.00073 -0.00766
Ni5 -0.01578 -0.01520 0.20483
Ni6 0.00374 0.00480 -0.00383
Ni7 0.00076 -0.00012 -0.00717
Ni8 0.00005 -0.00040 -0.00878
Fe1 0.00027 0.00119 -0.00908
Fe2 -0.00093 0.00030 -0.01061
Fe3 -0.00338 0.00977 0.04323
Fe4 0.00054 -0.00558 -0.00571
Fe5 0.00157 -0.00241 -0.00880
Fe6 0.00160 -0.00074 -0.00904
Fe7 -0.00230 0.00012 -0.00647
Fe8 -0.00067 0.00056 -0.00816
Fe9 0.00277 0.00012 -0.01373
Fe10 0.00358 0.00348 -0.00369
O1 -0.00034 -0.00058 0.00733
O2 -0.00234 -0.00159 0.00658
O3 -0.00145 0.00016 0.00802
O4 -0.00294 0.00050 0.00806

Ni6 moved by 0.01500 -0.00005 -0.00004
F1 0.01045 0.00417 -0.00176
F2 -0.00241 0.00067 -0.00094
F3 0.00026 -0.00152 0.00097
F4 -0.00113 0.00113 0.00034
F5 0.00057 0.00016 0.00153
F6 0.00190 -0.00022 0.00002
F7 -0.00115 0.00166 -0.00064
F8 0.00131 -0.00071 0.00068
F9 -0.00014 0.00027 -0.00047
F10 -0.00405 -0.00008 0.00039
F11 0.04114 0.01639 0.02298
F12 -0.00010 -0.00074 0.00110
F13 -0.00064 0.00063 0.00076
F14 0.00097 -0.00054 0.00013
F15 0.04451 0.01868 0.02753
F16 0.03491 -0.01545 -0.02153
F17 0.00205 -0.00018 0.00250
F18 0.00015 0.00022 0.00046
F19 -0.00031 -0.00028 -0.00004
F20 -0.00036 -0.00081 0.00146
F21 0.03466 -0.01279 -0.01861
F22 0.00095 -0.00086 0.00086
F23 -0.00012 0.00016 0.00084
F24 0.00061 0.00209 -0.00126
F25 0.01219 0.00235 -0.00036
F26 0.00056 0.00080 -0.00041
F27 -0.00065 0.00068 0.00007
F28 0.00060 -0.00059 0.00054
Ni1 -0.00103 0.00138 -0.00116
Ni2 0.00235 0.00010 -0.00268
Ni3 0.00015 0.00069 -0.00040
Ni4 -0.00112 0.00056 -0.00007
Ni5 -0.00261 -0.01352 -0.00407
Ni6 -0.22129 -0.02549 0.00120
Ni7 0.00058 -0.00040 -0.00319
Ni8 -0.00053 0.00000 -0.00086
Fe1 0.00008 0.00085 -0.00111
Fe2 0.00012 -0.00016 -0.00041
Fe3 0.02483 -0.00123 0.00420
Fe4 0.00979 0.03772 -0.00921
Fe5 0.02251 -0.00275 0.00292
Fe6 0.00037 0.00002 -0.00063
Fe7 -0.00149 0.00009 -0.00094
Fe8 0.00002 0.00000 -0.00033
Fe9 0.00154 -0.01272 -0.00859
Fe10 -0.00179 0.00030 -0.00019
O1 -0.00004 -0.00075 0.00175
O2 -0.00560 -0.00175 0.00268
O3 -0.00101 -0.00002 0.00247
O4 -0.00251 0.00178 0.00147

Ni6 moved by -0.01500 0.00005 0.00004
F1 -0.01204 -0.00313 0.00282
F2 0.00214 -0.00088 0.00067
F3 0.00076 -0.00055 -0.00034
F4 -0.00082 0.00097 -0.00033
F5 0.00078 -0.00009 0.00073
F6 -0.00282 0.00008 -0.00177
F7 0.00445 0.00232 0.00024
F8 0.00107 -0.00055 0.00001
F9 0.00010 0.00010 -0.00117
F10 0.00321 0.00071 -0.00061
F11 -0.04447 -0.01882 -0.02558
F12 -0.00001 -0.00078 0.00045
F13 -0.00091 0.00078 0.00007
F14 0.00075 -0.00008 -0.00052
F15 -0.04530 -0.01621 -0.02449
F16 -0.03245 0.01309 0.01905
F17 -0.00032 0.00005 0.00098
F18 0.00043 0.00005 -0.00021
F19 0.00015 -0.00046 -0.00079
F20 0.00050 0.00147 -0.00127
F21 -0.03548 0.01435 0.02216
F22 0.00071 -0.00072 0.00022
F23 0.00012 0.00000 0.00018
F24 -0.00057 -0.00307 0.00185
F25 -0.01259 -0.00415 0.00135
F26 0.00035 0.00085 -0.00080
F27 -0.00089 0.00085 -0.00062
F28 0.00002 -0.00052 -0.00006
Ni1 0.00006 0.00173 -0.00025
Ni2 0.00156 -0.00004 -0.00234
Ni3 -0.00002 -0.00029 0.00024
Ni4 -0.00112 0.00043 0.00114
Ni5 0.00276 0.01332 0.00448
Ni6 0.22237 0.02518 -0.00164
Ni7 0.00113 0.00002 -0.00107
Ni8 -0.00063 0.00007 0.00042
Fe1 0.00017 0.00085 0.00025
Fe2 0.00028 -0.00018 0.00094
Fe3 -0.02455 0.00127 -0.00509
Fe4 -0.01027 -0.03602 0.00772
Fe5 -0.01956 -0.00067 -0.00386
Fe6 0.00018 0.00013 0.00073
Fe7 -0.00161 -0.00071 -0.00172
Fe8 0.00006 -0.00010 0.00106
Fe9 0.00428 0.01382 0.00205
Fe10 0.00109 -0.00019 0.00056
O1 -0.00001 -0.00037 0.00092
O2 0.00143 -0.00184 -0.00127
O3 -0.00114 -0.00023 0.00182
O4 -0.00332 -0.00185 0.00272

Ni6 moved by -0.00650 0.01352 -0.00001
F1 -0.00378 0.04812 -0.02711
F2 0.00114 -0.00325 0.00028
F3 0.00006 -0.00014 0.00028
F4 -0.00080 0.00096 -0.00038
F5 0.00084 -0.00002 0.00068
F6 -0.00117 -0.00089 -0.00238
F7 0.00213 -0.00002 0.00055
F8 0.00105 -0.00055 -0.00005
F9 0.00012 0.00010 -0.00122
F10 0.00080 -0.00330 -0.00063
F11 -0.00190 0.01066 0.00151
F12 -0.00002 -0.00091 0.00040
F13 -0.00092 0.00079 0.00003
F14 0.00069 -0.00003 -0.00058
F15 -0.00517 0.01150 0.00156
F16 -0.02584 0.02356 0.01936
F17 0.00049 -0.00052 0.00057
F18 0.00045 0.00005 -0.00025
F19 0.00015 -0.00055 -0.00084
F20 -0.00105 0.00239 -0.00095
F21 -0.02901 0.02335 0.02208
F22 0.00071 -0.00070 0.00016
F23 0.00013 -0.00001 0.00012
F24 0.00168 0.00069 0.00193
F25 -0.00327 0.04597 -0.02499
F26 0.00036 0.00095 -0.00085
F27 -0.00091 0.00085 -0.00067
F28 0.00003 -0.00055 -0.00012
Ni1 -0.00013 0.00234 -0.00140
Ni2 0.00167 0.00069 -0.00244
Ni3 0.00045 0.00046 0.00036
Ni4 -0.00109 0.00047 0.00121
Ni5 -0.01092 0.02080 -0.00248
Ni6 0.07299 -0.21016 -0.00066
Ni7 0.00086 -0.00066 -0.00101
Ni8 -0.00063 0.00007 0.00051
Fe1 0.00013 0.00080 0.00034
Fe2 0.00026 -0.00017 0.00104
Fe3 -0.01071 -0.00657 0.00283
Fe4 0.02936 0.02577 0.00764
Fe5 -0.00797 -0.00782 0.00203
Fe6 0.00017 0.00014 0.00083
Fe7 -0.00149 -0.00127 -0.00077
Fe8 0.00011 -0.00013 0.00115
Fe9 -0.00747 0.02276 -0.00284
Fe10 0.00048 -0.00121 0.00069
O1 0.00009 -0.00027 0.00097
O2 -0.00076 -0.00461 -0.00244
O3 -0.00117 -0.00039 0.00165
O4 -0.00116 0.00047 0.00432

Ni6 moved by 0.00650 -0.01352 0.00001
F1 0.00147 -0.05162 0.03145
F2 -0.00134 0.00311 -0.00053
F3 0.00096 -0.00195 0.00035
F4 -0.00115 0.00115 0.00041
F5 0.00052 0.00009 0.00158
F6 0.00024 0.00076 0.00066
F7 0.00113 0.00390 -0.00093
F8 0.00134 -0.00073 0.00071
F9 -0.00017 0.00027 -0.00043
F10 -0.00169 0.00392 0.00037
F11 0.00255 -0.01071 -0.00108
F12 -0.00008 -0.00061 0.00116
F13 -0.00063 0.00062 0.00081
F14 0.00102 -0.00057 0.00018
F15 0.00055 -0.01144 -0.00161
F16 0.02876 -0.02571 -0.02198
F17 0.00123 0.00041 0.00289
F18 0.00016 0.00024 0.00051
F19 -0.00029 -0.00020 0.00005
F20 0.00117 -0.00173 0.00116
F21 0.02787 -0.02220 -0.01851
F22 0.00097 -0.00087 0.00089
F23 -0.00014 0.00018 0.00086
F24 -0.00164 -0.00163 -0.00135
F25 0.00337 -0.04334 0.02298
F26 0.00055 0.00070 -0.00035
F27 -0.00062 0.00066 0.00012
F28 0.00059 -0.00057 0.00060
Ni1 -0.00085 0.00077 -0.00002
Ni2 0.00225 -0.00063 -0.00258
Ni3 -0.00032 -0.00006 -0.00053
Ni4 -0.00116 0.00051 -0.00015
Ni5 0.01103 -0.02090 0.00273
Ni6 -0.07202 0.21016 0.00006
Ni7 0.00086 0.00027 -0.00327
Ni8 -0.00054 0.00000 -0.00095
Fe1 0.00012 0.00091 -0.00120
Fe2 0.00014 -0.00017 -0.00051
Fe3 0.01111 0.00659 -0.00352
Fe4 -0.02985 -0.02405 -0.00910
Fe5 0.01087 0.00441 -0.00313
Fe6 0.00039 0.00001 -0.00073
Fe7 -0.00160 0.00065 -0.00189
Fe8 -0.00002 0.00002 -0.00043
Fe9 0.01332 -0.02171 -0.00349
Fe10 -0.00118 0.00131 -0.00032
O1 -0.00015 -0.00086 0.00171
O2 -0.00340 0.00105 0.00384
O3 -0.00099 0.00013 0.00265
O4 -0.00467 -0.00054 -0.00016

Ni6 moved by -0.00112 -0.00085 0.01493
F1 0.00066 -0.03788 0.04542
F2 -0.00497 0.00260 0.01114
F3 0.00094 -0.00043 -0.00250
F4 0.00100 -0.00004 -0.00455
F5 0.00231 -0.00104 -0.00356
F6 -0.00225 -0.00070 -0.00494
F7 -0.00158 0.00565 0.01091
F8 -0.00040 0.00040 -0.00408
F9 0.00164 -0.00088 -0.00540
F10 0.00169 -0.00062 -0.00395
F11 0.02353 0.00622 0.03440
F12 -0.00060 -0.00043 -0.00234
F13 -0.00241 0.00170 -0.00411
F14 -0.00085 0.00064 -0.00475
F15 0.02302 0.00804 0.03738
F16 -0.02613 0.01586 0.03590
F17 0.00036 -0.00060 -0.00172
F18 0.00216 -0.00089 -0.00432
F19 0.00141 -0.00129 -0.00490
F20 -0.00021 0.00215 -0.00396
F21 -0.02885 0.01664 0.03851
F22 -0.00075 0.00022 -0.00386
F23 0.00149 -0.00088 -0.00403
F24 -0.00056 -0.00078 -0.00347
F25 0.00330 -0.03096 0.03885
F26 -0.00018 0.00123 -0.00380
F27 -0.00239 0.00179 -0.00484
F28 -0.00130 0.00056 -0.00432
Ni1 -0.00038 0.00143 0.00439
Ni2 0.00205 0.00023 0.00231
Ni3 -0.00034 0.00032 0.00769
Ni4 -0.00084 0.00025 0.00867
Ni5 0.00549 0.00489 0.00507
Ni6 0.01934 0.01579 -0.21305
Ni7 0.00067 -0.00021 0.00329
Ni8 -0.00121 0.00049 0.00829
Fe1 -0.00002 0.00054 0.00818
Fe2 0.00132 -0.00079 0.00954
Fe3 -0.00301 -0.00515 0.00331
Fe4 -0.00983 -0.00080 -0.04422
Fe5 -0.00210 -0.00663 0.00261
Fe6 -0.00106 0.00087 0.00907
Fe7 -0.00029 -0.00072 0.00436
Fe8 0.00113 -0.00077 0.00966
Fe9 0.00692 0.00698 0.00233
Fe10 -0.00138 0.00092 0.01094
O1 0.00030 -0.00061 -0.00458
O2 -0.00139 -0.00245 -0.00489
O3 -0.00061 -0.00051 -0.00366
O4 -0.00483 -0.00031 -0.00241

Ni6 moved by 0.00112 0.00085 -0.01493
F1 -0.00245 0.03593 -0.04309
F2 0.00472 -0.00277 -0.01148
F3 0.00010 -0.00165 0.00313
F4 -0.00296 0.00216 0.00457
F5 -0.00095 0.00111 0.00583
F6 0.00132 0.00059 0.00320
F7 0.00487 -0.00172 -0.01121
F8 0.00279 -0.00168 0.00475
F9 -0.00169 0.00125 0.00375
F10 -0.00255 0.00124 0.00367
F11 -0.02419 -0.00698 -0.03440
F12 0.00049 -0.00109 0.00389
F13 0.00086 -0.00030 0.00494
F14 0.00256 -0.00124 0.00436
F15 -0.02619 -0.00718 -0.03688
F16 0.02878 -0.01815 -0.03755
F17 0.00136 0.00047 0.00517
F18 -0.00155 0.00118 0.00458
F19 -0.00155 0.00055 0.00410
F20 0.00031 -0.00150 0.00415
F21 0.02783 -0.01521 -0.03578
F22 0.00242 -0.00178 0.00493
F23 -0.00150 0.00105 0.00502
F24 0.00063 -0.00021 0.00405
F25 -0.00359 0.03161 -0.03885
F26 0.00108 0.00042 0.00260
F27 0.00086 -0.00027 0.00429
F28 0.00191 -0.00167 0.00480
Ni1 -0.00060 0.00167 -0.00580
Ni2 0.00186 -0.00017 -0.00733
Ni3 0.00046 0.00008 -0.00785
Ni4 -0.00140 0.00073 -0.00760
Ni5 -0.00540 -0.00502 -0.00459
Ni6 -0.01843 -0.01556 0.21227
Ni7 0.00103 -0.00017 -0.00756
Ni8 0.00004 -0.00042 -0.00873
Fe1 0.00027 0.00118 -0.00904
Fe2 -0.00092 0.00045 -0.00901
Fe3 0.00338 0.00520 -0.00392
Fe4 0.00935 0.00251 0.04273
Fe5 0.00502 0.00317 -0.00379
Fe6 0.00162 -0.00071 -0.00896
Fe7 -0.00278 0.00009 -0.00700
Fe8 -0.00104 0.00067 -0.00893
Fe9 -0.00105 -0.00591 -0.00892
Fe10 0.00068 -0.00082 -0.01061
O1 -0.00037 -0.00052 0.00725
O2 -0.00278 -0.00111 0.00632
O3 -0.00155 0.00025 0.00797
O4 -0.00104 0.00028 0.00657

Ni7 moved by 0.01500 -0.00005 -0.00004
F1 -0.00064 0.00101 0.00019
F2 -0.00013 -0.00011 -0.00020
F3 0.01023 0.00029 0.00191
F4 -0.00074 0.00172 -0.00133
F5 0.00069 0.00002 0.00109
F6 -0.00047 -0.00006 -0.00092
F7 0.00125 0.00127 0.00013
F8 0.00110 -0.00145 0.00131
F9 0.00005 0.00022 -0.00086
F10 -0.00041 0.00030 -0.00013
F11 0.00014 -0.00011 0.00008
F12 -0.00188 0.00024 -0.00016
F13 -0.00066 0.00075 0.00042
F14 0.00085 -0.00031 -0.00024
F15 -0.00309 -0.00012 -0.00014
F16 0.00028 -0.00033 -0.00010
F17 0.02180 0.00521 -0.01555
F18 -0.00217 0.00002 0.00148
F19 -0.00007 -0.00037 -0.00048
F20 0.00005 0.00034 0.00005
F21 0.00289 -0.00023 -0.00039
F22 0.00211 -0.00105 0.00056
F23 -0.00008 0.00006 0.00050
F24 0.00005 -0.00049 0.00025
F25 -0.00013 -0.00072 0.00035
F26 0.03034 -0.01741 0.02384
F27 -0.00085 0.00070 -0.00030
F28 0.00031 -0.00055 0.00020
Ni1 0.00187 -0.02951 -0.00771
Ni2 0.01083 0.02885 0.00430
Ni3 0.00006 0.00020 0.00000
Ni4 0.01665 0.00092 0.00292
Ni5 0.00000 -0.00010 0.00029
Ni6 0.00011 -0.00022 -0.00038
Ni7 -0.21499 0.02362 -0.02241
Ni8 -0.00007 0.00042 0.00013
Fe1 0.00018 -0.00990 -0.01592
Fe2 0.00018 -0.00018 0.00038
Fe3 0.00018 0.00006 -0.00031
Fe4 0.00018 0.00088 -0.00071
Fe5 0.00629 0.00536 0.00862
Fe6 -0.00054 -0.00018 0.00039
Fe7 0.06554 -0.00219 0.00186
Fe8 0.00007 -0.00005 0.00043
Fe9 -0.00671 0.00098 -0.00615
Fe10 -0.00036 0.00006 0.00027
O1 0.02269 0.01039 -0.01170
O2 0.03485 -0.01926 0.02949
O3 0.00861 0.00094 0.00095
O4 -0.00639 0.00006 0.00370

Ni7 moved by -0.01500 0.00005 0.00004
F1 -0.00102 -0.00025 0.00110
F2 -0.00014 -0.00006 -0.00010
F3 -0.00923 -0.00238 -0.00123
F4 -0.00124 0.00036 0.00137
F5 0.00067 0.00004 0.00117
F6 -0.00045 -0.00007 -0.00083
F7 0.00202 0.00265 -0.00047
F8 0.00131 0.00017 -0.00063
F9 -0.00009 0.00015 -0.00079
F10 -0.00045 0.00033 -0.00007
F11 0.00033 -0.00010 0.00019
F12 0.00174 -0.00181 0.00172
F13 -0.00089 0.00066 0.00042
F14 0.00087 -0.00030 -0.00015
F15 -0.00132 0.00031 0.00027
F16 0.00015 -0.00032 0.00000
F17 -0.01809 -0.00405 0.01728
F18 0.00277 0.00030 -0.00122
F19 -0.00008 -0.00037 -0.00034
F20 0.00008 0.00032 0.00013
F21 -0.00154 0.00009 0.00147
F22 -0.00045 -0.00053 0.00049
F23 0.00008 0.00011 0.00050
F24 0.00001 -0.00047 0.00032
F25 -0.00015 -0.00087 0.00044
F26 -0.02663 0.01673 -0.02289
F27 -0.00069 0.00082 -0.00024
F28 0.00031 -0.00057 0.00028
Ni1 -0.00285 0.03260 0.00621
Ni2 -0.00689 -0.02876 -0.00937
Ni3 0.00008 0.00019 -0.00017
Ni4 -0.01900 0.00006 -0.00199
Ni5 0.00001 -0.00008 0.00013
Ni6 0.00065 0.00004 0.00004
Ni7 0.21630 -0.02236 0.01832
Ni8 -0.00109 -0.00035 -0.00057
Fe1 0.00024 0.01165 0.01516
Fe2 0.00021 -0.00016 0.00014
Fe3 0.00013 0.00006 -0.00040
Fe4 -0.00067 0.00083 -0.00077
Fe5 -0.00322 -0.00885 -0.00977
Fe6 0.00110 0.00033 -0.00028
Fe7 -0.06897 0.00150 -0.00465
Fe8 0.00001 -0.00005 0.00029
Fe9 0.01261 0.00006 -0.00037
Fe10 -0.00033 0.00004 0.00010
O1 -0.02545 -0.01332 0.01641
O2 -0.04050 0.01712 -0.03053
O3 -0.01073 -0.00142 0.00333
O4 0.00054 -0.00002 0.00053

Ni7 moved by -0.00650 0.01352 -0.00001
F1 -0.00049 -0.00043 0.00063
F2 -0.00017 -0.00013 -0.00009
F3 -0.00599 0.01803 0.01310
F4 0.00007 -0.00220 -0.00149
F5 0.00066 0.00005 0.00120
F6 -0.00044 -0.00008 -0.00080
F7 0.00080 0.00122 -0.00119
F8 0.00061 -0.00099 -0.00049
F9 0.00002 0.00009 -0.00075
F10 -0.00046 0.00033 -0.00005
F11 0.00032 -0.00002 0.00018
F12 0.00150 -0.00372 0.00187
F13 -0.00078 0.00085 0.00050
F14 0.00088 -0.00031 -0.00013
F15 -0.00145 0.00032 0.00098
F16 0.00016 -0.00025 0.00002
F17 -0.00216 0.00931 0.00032
F18 0.00036 0.00006 0.00110
F19 -0.00009 -0.00037 -0.00032
F20 0.00009 0.00031 0.00016
F21 -0.00042 0.00148 0.00187
F22 0.00013 0.00079 0.00000
F23 0.00000 0.00015 0.00050
F24 0.00000 -0.00046 0.00035
F25 -0.00011 -0.00095 0.00047
F26 -0.02375 0.02198 -0.02297
F27 -0.00082 0.00065 -0.00023
F28 0.00032 -0.00057 0.00031
Ni1 -0.03058 0.06190 -0.00246
Ni2 0.02359 0.01996 -0.00928
Ni3 0.00008 0.00019 -0.00021
Ni4 -0.00942 0.01567 -0.00311
Ni5 -0.00001 -0.00006 0.00010
Ni6 0.00031 -0.00059 -0.00015
Ni7 0.11357 -0.19055 0.01819
Ni8 -0.00014 -0.00068 -0.00042
Fe1 -0.01052 -0.00274 0.01675
Fe2 0.00015 -0.00019 0.00005
Fe3 0.00015 0.00004 -0.00048
Fe4 -0.00045 0.00159 -0.00055
Fe5 0.00602 -0.01296 0.00137
Fe6 0.00023 0.00062 -0.00035
Fe7 -0.02936 -0.01320 0.00598
Fe8 0.00004 -0.00001 0.00024
Fe9 0.00697 0.00682 -0.01010
Fe10 -0.00033 0.00004 0.00005
O1 -0.00365 0.01034 0.00245
O2 -0.03384 0.03052 -0.03185
O3 0.00025 0.03272 0.01832
O4 -0.00181 -0.00456 0.00040

Ni7 moved by 0.00650 -0.01352 0.00001
F1 -0.00119 0.00120 0.00066
F2 -0.00010 -0.00004 -0.00022
F3 0.00674 -0.02228 -0.01405
F4 -0.00207 0.00427 0.00152
F5 0.00070 0.00001 0.00106
F6 -0.00048 -0.00005 -0.00095
F7 0.00249 0.00270 0.00086
F8 0.00180 -0.00029 0.00117
F9 -0.00006 0.00027 -0.00090
F10 -0.00040 0.00030 -0.00016
F11 0.00014 -0.00020 0.00009
F12 -0.00155 0.00227 -0.00032
F13 -0.00076 0.00056 0.00033
F14 0.00083 -0.00029 -0.00026
F15 -0.00295 -0.00012 -0.00085
F16 0.00027 -0.00042 -0.00012
F17 0.00390 -0.00942 0.00323
F18 0.00023 0.00025 -0.00082
F19 -0.00005 -0.00037 -0.00048
F20 0.00004 0.00034 0.00002
F21 0.00177 -0.00163 -0.00079
F22 0.00153 -0.00235 0.00105
F23 -0.00001 0.00002 0.00049
F24 0.00005 -0.00050 0.00023
F25 -0.00016 -0.00064 0.00031
F26 0.02809 -0.02235 0.02409
F27 -0.00072 0.00086 -0.00032
F28 0.00029 -0.00055 0.00018
Ni1 0.02951 -0.05845 0.00086
Ni2 -0.01972 -0.01994 0.00422
Ni3 0.00005 0.00020 0.00004
Ni4 0.00715 -0.01463 0.00405
Ni5 0.00002 -0.00012 0.00032
Ni6 0.00045 0.00042 -0.00019
Ni7 -0.11350 0.18961 -0.02257
Ni8 -0.00102 0.00075 -0.00002
Fe1 0.01081 0.00430 -0.01746
Fe2 0.00024 -0.00015 0.00048
Fe3 0.00017 0.00008 -0.00023
Fe4 -0.00003 0.00011 -0.00093
Fe5 -0.00303 0.00957 -0.00241
Fe6 0.00033 -0.00047 0.00047
Fe7 0.02628 0.01258 -0.00869
Fe8 0.00005 -0.00010 0.00048
Fe9 -0.00102 -0.00581 0.00351
Fe10 -0.00037 0.00007 0.00032
O1 0.00379 -0.01136 0.00018
O2 0.02751 -0.03312 0.03043
O3 -0.00183 -0.02958 -0.01177
O4 -0.00416 0.00445 0.00386

Ni7 moved by -0.00112 -0.00085 0.01493
F1 -0.00089 0.00102 -0.00146
F2 0.00075 -0.00061 -0.00278
F3 -0.00131 0.00818 0.02761
F4 0.00005 0.00035 -0.00261
F5 0.00165 -0.00059 -0.00157
F6 -0.00138 0.00049 -0.00342
F7 0.00141 0.00186 -0.00191
F8 0.00028 0.00012 -0.00119
F9 0.00107 -0.00035 -0.00355
F10 0.00046 -0.00024 -0.00269
F11 -0.00082 0.00034 -0.00251
F12 0.00209 -0.00091 0.01130
F13 -0.00167 0.00130 -0.00211
F14 -0.00010 0.00029 -0.00287
F15 -0.00272 -0.00005 -0.00229
F16 0.00115 -0.00095 -0.00258
F17 -0.01057 -0.00561 0.03270
F18 0.00028 -0.00200 -0.00107
F19 0.00082 -0.00094 -0.00304
F20 -0.00090 0.00096 -0.00254
F21 0.00116 -0.00047 -0.00309
F22 -0.00012 -0.00081 -0.00272
F23 0.00081 -0.00059 -0.00219
F24 0.00096 -0.00111 -0.00235
F25 -0.00090 -0.00011 -0.00221
F26 0.02204 -0.01394 0.03098
F27 -0.00190 0.00140 -0.00297
F28 -0.00064 0.00002 -0.00244
Ni1 -0.00505 -0.00554 -0.03032
Ni2 0.00669 -0.00931 -0.03115
Ni3 -0.00032 0.00043 0.00495
Ni4 0.00148 -0.00182 0.00710
Ni5 0.00041 -0.00036 0.00526
Ni6 -0.00061 0.00070 0.00525
Ni7 -0.00407 0.02124 -0.18213
Ni8 0.00038 0.00089 0.00451
Fe1 -0.01751 0.01464 0.01928
Fe2 0.00078 -0.00050 0.00572
Fe3 0.00096 -0.00038 0.00499
Fe4 -0.00078 0.00108 0.00447
Fe5 0.01420 0.00463 0.01004
Fe6 -0.00087 -0.00069 0.00570
Fe7 -0.00940 0.01229 -0.03568
Fe8 0.00070 -0.00047 0.00576
Fe9 0.00274 -0.01282 0.00591
Fe10 -0.00110 0.00056 0.00557
O1 -0.01654 -0.01231 0.03827
O2 0.01989 -0.02024 0.05188
O3 -0.00038 0.01866 0.03424
O4 -0.00258 0.00226 0.01595

Ni7 moved by 0.00112 0.00085 -0.01493
F1 -0.00081 -0.00024 0.00277
F2 -0.00102 0.00044 0.00247
F3 0.00223 -0.01146 -0.02763
F4 -0.00205 0.00174 0.00266
F5 -0.00029 0.00067 0.00383
F6 0.00045 -0.00061 0.00169
F7 0.00192 0.00206 0.00157
F8 0.00215 -0.00141 0.00188
F9 -0.00111 0.00072 0.00190
F10 -0.00134 0.00088 0.00245
F11 0.00129 -0.00055 0.00278
F12 -0.00219 -0.00062 -0.00971
F13 0.00015 0.00009 0.00295
F14 0.00181 -0.00088 0.00247
F15 -0.00172 0.00027 0.00242
F16 -0.00070 0.00028 0.00250
F17 0.01392 0.00639 -0.03030
F18 0.00034 0.00234 0.00137
F19 -0.00095 0.00018 0.00229
F20 0.00103 -0.00031 0.00273
F21 0.00022 0.00033 0.00419
F22 0.00178 -0.00076 0.00375
F23 -0.00083 0.00076 0.00313
F24 -0.00092 0.00015 0.00292
F25 0.00064 -0.00150 0.00296
F26 -0.02012 0.01498 -0.03201
F27 0.00037 0.00010 0.00242
F28 0.00123 -0.00113 0.00291
Ni1 0.00406 0.00856 0.02893
Ni2 -0.00273 0.00936 0.02609
Ni3 0.00047 -0.00005 -0.00513
Ni4 -0.00374 0.00279 -0.00619
Ni5 -0.00041 0.00018 -0.00483
Ni6 0.00140 -0.00089 -0.00559
Ni7 0.00783 -0.02293 0.18026
Ni8 -0.00153 -0.00079 -0.00494
Fe1 0.01730 -0.01256 -0.01964
Fe2 -0.00039 0.00017 -0.00519
Fe3 -0.00065 0.00051 -0.00569
Fe4 0.00030 0.00062 -0.00594
Fe5 -0.01144 -0.00815 -0.01120
Fe6 0.00142 0.00082 -0.00558
Fe7 0.00645 -0.01289 0.03306
Fe8 -0.00061 0.00037 -0.00503
Fe9 0.00316 0.01410 -0.01257
Fe10 0.00041 -0.00046 -0.00520
O1 0.01479 0.01020 -0.03488
O2 -0.02663 0.01828 -0.05276
O3 -0.00164 -0.01777 -0.02957
O4 -0.00329 -0.00234 -0.01180

Ni8 moved by 0.01500 -0.00005 -0.00004
F1 -0.00072 0.00031 0.00097
F2 -0.00025 0.00001 0.00019
F3 0.00039 -0.00101 0.00069
F4 -0.00339 0.00019 -0.00123
F5 -0.00249 -0.00068 0.00120
F6 -0.00036 -0.00029 -0.00063
F7 0.00152 0.00207 0.00018
F8 0.01376 0.00256 -0.00067
F9 -0.00253 0.00006 -0.00153
F10 -0.00053 0.00042 0.00028
F11 0.00037 -0.00018 0.00048
F12 -0.00035 -0.00143 0.00203
F13 0.04427 0.01849 0.02593
F14 0.00308 -0.00058 0.00118
F15 -0.00209 0.00004 0.00040
F16 0.00010 -0.00026 0.00028
F17 0.00107 -0.00011 0.00195
F18 0.02949 -0.01280 -0.01630
F19 0.00058 0.00248 -0.00288
F20 0.00037 0.00030 0.00034
F21 0.00055 0.00003 0.00088
F22 0.04987 0.01983 0.03005
F23 0.03518 -0.01637 -0.02106
F24 -0.00024 -0.00037 0.00067
F25 -0.00002 -0.00087 0.00073
F26 0.00184 0.00074 -0.00020
F27 0.01024 0.00370 -0.00139
F28 0.00101 -0.00160 0.00202
Ni1 0.00029 0.00147 -0.00079
Ni2 0.00105 -0.00050 -0.00310
Ni3 -0.00152 0.00058 -0.00049
Ni4 -0.00444 -0.01263 -0.00292
Ni5 0.00003 -0.00008 -0.00045
Ni6 0.00043 -0.00013 -0.00081
Ni7 0.00137 0.00055 -0.00111
Ni8 -0.22837 -0.02961 -0.00575
Fe1 0.02417 0.00026 0.00019
Fe2 0.02412 -0.00156 0.00457
Fe3 0.00009 0.00007 -0.00102
Fe4 -0.00015 0.00079 -0.00143
Fe5 0.00145 -0.00179 -0.00129
Fe6 0.00969 0.03718 -0.00844
Fe7 -0.00210 -0.00029 -0.00288
Fe8 -0.00096 -0.01232 -0.00292
Fe9 0.00295 0.00053 -0.00389
Fe10 -0.00040 0.00077 -0.00018
O1 -0.00290 0.00047 0.00475
O2 -0.00232 -0.00201 0.00115
O3 -0.00043 0.00335 -0.00014
O4 -0.00274 0.00023 0.00241

Ni8 moved by -0.01500 0.00005 0.00004
F1 -0.00096 0.00046 0.00032
F2 -0.00001 -0.00017 -0.00049
F3 0.00063 -0.00107 -0.00005
F4 0.00144 0.00183 0.00127
F5 0.00384 0.00075 0.00110
F6 -0.00057 0.00016 -0.00111
F7 0.00178 0.00184 -0.00052
F8 -0.01146 -0.00401 0.00150
F9 0.00247 0.00034 -0.00016
F10 -0.00034 0.00021 -0.00050
F11 0.00010 -0.00003 -0.00021
F12 0.00026 -0.00009 -0.00048
F13 -0.04191 -0.01487 -0.02219
F14 -0.00137 -0.00003 -0.00159
F15 -0.00233 0.00017 -0.00027
F16 0.00034 -0.00041 -0.00037
F17 0.00066 -0.00001 0.00151
F18 -0.02693 0.01154 0.01447
F19 -0.00067 -0.00316 0.00201
F20 -0.00024 0.00036 -0.00015
F21 0.00080 -0.00018 0.00019
F22 -0.05212 -0.02406 -0.03213
F23 -0.03746 0.01829 0.02475
F24 0.00028 -0.00060 -0.00010
F25 -0.00025 -0.00073 0.00005
F26 -0.00094 0.00091 -0.00099
F27 -0.01171 -0.00193 0.00066
F28 -0.00031 0.00049 -0.00153
Ni1 -0.00126 0.00164 -0.00063
Ni2 0.00285 0.00056 -0.00192
Ni3 0.00162 -0.00019 0.00034
Ni4 0.00232 0.01361 0.00399
Ni5 -0.00002 -0.00010 0.00087
Ni6 0.00033 -0.00005 0.00047
Ni7 0.00035 -0.00093 -0.00315
Ni8 0.22745 0.02975 0.00507
Fe1 -0.02393 0.00137 -0.00123
Fe2 -0.02370 0.00130 -0.00387
Fe3 0.00023 0.00005 0.00031
Fe4 -0.00034 0.00092 -0.00006
Fe5 0.00151 -0.00170 0.00019
Fe6 -0.00914 -0.03703 0.00855
Fe7 -0.00101 -0.00033 0.00022
Fe8 0.00092 0.01222 0.00363
Fe9 0.00298 0.00056 -0.00264
Fe10 -0.00028 -0.00065 0.00055
O1 0.00284 -0.00154 -0.00208
O2 -0.00186 -0.00157 0.00022
O3 -0.00176 -0.00357 0.00442
O4 -0.00311 -0.00030 0.00177

Ni8 moved by -0.00650 0.01352 -0.00001
F1 -0.00097 0.00046 0.00031
F2 -0.00001 -0.00017 -0.00051
F3 0.00059 -0.00110 -0.00005
F4 0.00030 -0.00145 0.00096
F5 0.00141 -0.00313 0.00112
F6 -0.00063 0.00019 -0.00112
F7 0.00180 0.00183 -0.00055
F8 -0.00140 0.04272 -0.02405
F9 0.00091 -0.00220 -0.00016
F10 -0.00030 0.00027 -0.00051
F11 0.00010 -0.00003 -0.00023
F12 -0.00076 0.00045 0.00025
F13 -0.00336 0.01127 0.00134
F14 -0.00020 -0.00047 -0.00189
F15 -0.00233 0.00018 -0.00028
F16 0.00034 -0.00042 -0.00038
F17 0.00070 -0.00001 0.00150
F18 -0.02027 0.02246 0.01500
F19 0.00205 0.00106 0.00182
F20 -0.00019 0.00034 -0.00018
F21 0.00081 -0.00018 0.00019
F22 -0.00041 0.01079 0.00290
F23 -0.03214 0.02675 0.02508
F24 0.00023 -0.00068 -0.00010
F25 -0.00025 -0.00072 0.00003
F26 0.00020 0.00014 -0.00166
F27 -0.00368 0.04298 -0.02352
F28 -0.00114 0.00146 -0.00115
Ni1 -0.00082 0.00216 -0.00060
Ni2 0.00232 0.00071 -0.00332
Ni3 0.00106 -0.00094 0.00040
Ni4 -0.01154 0.02052 -0.00248
Ni5 0.00001 -0.00011 0.00087
Ni6 0.00033 -0.00005 0.00050
Ni7 0.00099 -0.00106 -0.00183
Ni8 0.07077 -0.20023 -0.00299
Fe1 -0.01126 -0.00609 0.00440
Fe2 -0.01053 -0.00629 0.00385
Fe3 0.00021 0.00006 0.00037
Fe4 -0.00034 0.00092 -0.00003
Fe5 0.00149 -0.00176 0.00021
Fe6 0.02931 0.02461 0.00799
Fe7 -0.00137 -0.00062 0.00015
Fe8 -0.01162 0.02103 -0.00385
Fe9 0.00301 0.00061 -0.00259
Fe10 0.00025 0.00025 0.00055
O1 0.00112 -0.00472 -0.00148
O2 -0.00195 -0.00161 0.00039
O3 0.00025 0.00010 0.00379
O4 -0.00306 -0.00029 0.00157

Ni8 moved by 0.00650 -0.01352 0.00001
F1 -0.00071 0.00030 0.00099
F2 -0.00026 0.00001 0.00021
F3 0.00044 -0.00098 0.00069
F4 -0.00218 0.00357 -0.00091
F5 -0.00005 0.00320 0.00118
F6 -0.00030 -0.00032 -0.00062
F7 0.00150 0.00208 0.00021
F8 0.00419 -0.04016 0.02206
F9 -0.00100 0.00255 -0.00154
F10 -0.00057 0.00036 0.00029
F11 0.00037 -0.00019 0.00050
F12 0.00066 -0.00197 0.00131
F13 0.00162 -0.01004 -0.00067
F14 0.00193 -0.00018 0.00150
F15 -0.00209 0.00003 0.00042
F16 0.00009 -0.00025 0.00029
F17 0.00103 -0.00010 0.00197
F18 0.02312 -0.02356 -0.01696
F19 -0.00221 -0.00184 -0.00268
F20 0.00031 0.00032 0.00037
F21 0.00055 0.00003 0.00089
F22 0.00233 -0.01216 -0.00160
F23 0.02954 -0.02525 -0.02134
F24 -0.00018 -0.00028 0.00068
F25 -0.00002 -0.00087 0.00075
F26 0.00071 0.00150 0.00046
F27 0.00178 -0.04565 0.02588
F28 0.00176 -0.00258 0.00161
Ni1 -0.00016 0.00096 -0.00081
Ni2 0.00160 -0.00066 -0.00172
Ni3 -0.00093 0.00135 -0.00055
Ni4 0.00938 -0.01945 0.00337
Ni5 0.00000 -0.00007 -0.00046
Ni6 0.00043 -0.00013 -0.00084
Ni7 0.00074 0.00067 -0.00243
Ni8 -0.07174 0.20066 0.00175
Fe1 0.01157 0.00769 -0.00525
Fe2 0.01086 0.00606 -0.00334
Fe3 0.00011 0.00006 -0.00107
Fe4 -0.00014 0.00078 -0.00146
Fe5 0.00146 -0.00174 -0.00131
Fe6 -0.02876 -0.02445 -0.00786
Fe7 -0.00172 -0.00001 -0.00281
Fe8 0.01163 -0.02119 0.00474
Fe9 0.00292 0.00049 -0.00393
Fe10 -0.00096 -0.00016 -0.00018
O1 -0.00119 0.00362 0.00416
O2 -0.00223 -0.00197 0.00098
O3 -0.00241 -0.00031 0.00051
O4 -0.00279 0.00023 0.00261

Ni8 moved by -0.00112 -0.00085 0.01493
F1 -0.00237 0.00132 -0.00372
F2 0.00149 -0.00110 -0.00464
F3 0.00013 -0.00081 -0.00264
F4 -0.00572 0.00379 0.01191
F5 0.00294 -0.00082 -0.00274
F6 -0.00208 0.00079 -0.00517
F7 0.00354 0.00037 -0.00494
F8 0.00372 -0.02957 0.03860
F9 -0.00447 0.00315 0.01023
F10 0.00115 -0.00067 -0.00452
F11 -0.00147 0.00089 -0.00438
F12 0.00034 -0.00015 -0.00259
F13 0.02432 0.00707 0.03535
F14 -0.00127 -0.00033 -0.00461
F15 -0.00385 0.00111 -0.00448
F16 0.00173 -0.00133 -0.00443
F17 0.00051 0.00005 -0.00105
F18 -0.02097 0.01452 0.03159
F19 -0.00075 -0.00065 -0.00378
F20 -0.00155 0.00149 -0.00435
F21 0.00248 -0.00140 -0.00404
F22 0.02801 0.00913 0.03829
F23 -0.03200 0.02000 0.04239
F24 0.00161 -0.00155 -0.00423
F25 -0.00166 0.00018 -0.00400
F26 -0.00025 0.00025 -0.00373
F27 0.00257 -0.03345 0.04024
F28 -0.00044 0.00127 -0.00430
Ni1 -0.00070 0.00145 0.00425
Ni2 0.00241 -0.00033 0.00273
Ni3 -0.00028 0.00053 0.00975
Ni4 0.00474 0.00548 0.00511
Ni5 0.00067 -0.00047 0.00882
Ni6 -0.00023 0.00043 0.00834
Ni7 0.00116 -0.00026 0.00250
Ni8 0.01251 0.01003 -0.20987
Fe1 -0.00516 -0.00421 0.00327
Fe2 -0.00342 -0.00484 0.00436
Fe3 0.00145 -0.00073 0.00881
Fe4 -0.00154 0.00167 0.00828
Fe5 0.00165 -0.00128 0.00844
Fe6 -0.00873 -0.00104 -0.04323
Fe7 -0.00084 -0.00044 0.00425
Fe8 0.00541 0.00322 0.00616
Fe9 0.00318 0.00105 0.00547
Fe10 -0.00126 0.00053 0.00860
O1 0.00075 -0.00139 -0.00486
O2 -0.00181 -0.00206 -0.00515
O3 -0.00279 -0.00028 -0.00242
O4 -0.00282 -0.00061 -0.00383

Ni8 moved by 0.00112 0.00085 -0.01493
F1 0.00070 -0.00055 0.00501
F2 -0.00177 0.00093 0.00433
F3 0.00090 -0.00127 0.00327
F4 0.00380 -0.00170 -0.01194
F5 -0.00158 0.00091 0.00507
F6 0.00116 -0.00092 0.00342
F7 -0.00023 0.00354 0.00461
F8 -0.00132 0.03062 -0.03885
F9 0.00440 -0.00277 -0.01185
F10 -0.00201 0.00129 0.00432
F11 0.00193 -0.00111 0.00466
F12 -0.00046 -0.00138 0.00417
F13 -0.02477 -0.00517 -0.03428
F14 0.00298 -0.00029 0.00423
F15 -0.00056 -0.00091 0.00461
F16 -0.00130 0.00067 0.00432
F17 0.00121 -0.00017 0.00451
F18 0.02355 -0.01567 -0.03273
F19 0.00058 -0.00006 0.00297
F20 0.00169 -0.00084 0.00452
F21 -0.00113 0.00125 0.00514
F22 -0.02760 -0.01139 -0.03749
F23 0.02940 -0.01812 -0.03956
F24 -0.00156 0.00058 0.00480
F25 0.00138 -0.00178 0.00479
F26 0.00115 0.00141 0.00253
F27 -0.00408 0.03252 -0.03987
F28 0.00109 -0.00237 0.00478
Ni1 -0.00027 0.00167 -0.00567
Ni2 0.00150 0.00040 -0.00777
Ni3 0.00041 -0.00014 -0.00989
Ni4 -0.00692 -0.00445 -0.00400
Ni5 -0.00066 0.00029 -0.00840
Ni6 0.00100 -0.00061 -0.00867
Ni7 0.00055 -0.00013 -0.00676
Ni8 -0.01302 -0.00998 0.20902
Fe1 0.00546 0.00584 -0.00403
Fe2 0.00377 0.00458 -0.00393
Fe3 -0.00114 0.00085 -0.00951
Fe4 0.00106 0.00004 -0.00976
Fe5 0.00130 -0.00221 -0.00953
Fe6 0.00929 0.00119 0.04334
Fe7 -0.00224 -0.00020 -0.00691
Fe8 -0.00537 -0.00336 -0.00550
Fe9 0.00275 0.00004 -0.01200
Fe10 0.00058 -0.00043 -0.00824
O1 -0.00081 0.00029 0.00749
O2 -0.00236 -0.00151 0.00652
O3 0.00066 0.00003 0.00671
O4 -0.00303 0.00055 0.00800

Fe1 moved by 0.01500 -0.00005 -0.00004
F1 -0.00080 0.00038 0.00073
F2 -0.00016 -0.00006 -0.00006
F3 0.00170 0.00049 -0.00062
F4 0.00326 0.00715 0.00610
F5 0.00079 0.00009 0.00128
F6 -0.00044 -0.00007 -0.00077
F7 0.00155 0.00200 -0.00010
F8 -0.00197 -0.00049 0.00111
F9 0.00207 0.00029 -0.00155
F10 -0.00047 0.00034 -0.00004
F11 0.00026 -0.00013 0.00021
F12 0.01397 -0.00818 0.00137
F13 -0.00002 0.00267 0.00253
F14 0.00076 -0.00030 -0.00017
F15 -0.00213 0.00003 0.00023
F16 0.00020 -0.00031 0.00005
F17 -0.00239 -0.00014 0.00191
F18 0.03742 0.01675 -0.02170
F19 -0.00010 -0.00051 -0.00021
F20 0.00009 0.00030 0.00018
F21 0.00067 -0.00005 0.00053
F22 0.03761 -0.02243 0.02998
F23 -0.00070 -0.00083 -0.00071
F24 0.00000 -0.00046 0.00037
F25 -0.00009 -0.00082 0.00046
F26 -0.00162 0.00016 -0.00136
F27 -0.00381 0.00025 -0.00006
F28 0.00032 -0.00054 0.00025
Ni1 -0.01314 0.00132 -0.00080
Ni2 0.01555 0.00112 -0.00020
Ni3 0.00015 0.00016 -0.00027
Ni4 0.00950 0.03639 0.01039
Ni5 -0.00001 -0.00008 0.00005
Ni6 0.00034 -0.00011 -0.00032
Ni7 0.00076 -0.01220 -0.02047
Ni8 0.02341 -0.00108 -0.00370
Fe1 -0.15915 -0.02106 -0.00708
Fe2 -0.00140 0.00013 0.00002
Fe3 0.00013 0.00008 -0.00053
Fe4 -0.00022 0.00087 -0.00091
Fe5 0.00172 -0.00184 -0.00024
Fe6 -0.00137 -0.01271 0.00298
Fe7 0.00181 0.00700 0.01096
Fe8 0.00003 0.00064 -0.00020
Fe9 0.00297 0.00042 -0.00381
Fe10 -0.00031 -0.00001 0.00000
O1 0.00967 -0.00081 0.00134
O2 0.00137 -0.00088 0.00133
O3 0.02657 0.00934 -0.01193
O4 -0.00437 -0.00223 0.00340

Fe1 moved by -0.01500 0.00005 0.00004
F1 -0.00090 0.00039 0.00058
F2 -0.00011 -0.00010 -0.00025
F3 -0.00065 -0.00257 0.00124
F4 -0.00531 -0.00504 -0.00610
F5 0.00057 -0.00002 0.00099
F6 -0.00049 -0.00005 -0.00095
F7 0.00179 0.00192 -0.00023
F8 0.00435 -0.00088 -0.00049
F9 -0.00213 0.00008 -0.00010
F10 -0.00041 0.00030 -0.00020
F11 0.00020 -0.00009 0.00005
F12 -0.01492 0.00746 -0.00091
F13 -0.00155 -0.00131 -0.00170
F14 0.00094 -0.00029 -0.00023
F15 -0.00229 0.00020 -0.00009
F16 0.00025 -0.00036 -0.00013
F17 0.00411 0.00000 0.00156
F18 -0.03979 -0.01847 0.02432
F19 -0.00003 -0.00024 -0.00055
F20 0.00004 0.00034 0.00000
F21 0.00070 -0.00009 0.00053
F22 -0.03389 0.01912 -0.02629
F23 0.00070 0.00100 0.00165
F24 0.00005 -0.00051 0.00019
F25 -0.00017 -0.00079 0.00029
F26 0.00254 0.00151 0.00018
F27 0.00230 0.00129 -0.00047
F28 0.00028 -0.00056 0.00022
Ni1 0.01215 0.00184 -0.00064
Ni2 -0.01161 -0.00090 -0.00488
Ni3 -0.00001 0.00022 0.00010
Ni4 -0.01184 -0.03548 -0.00933
Ni5 0.00002 -0.00010 0.00039
Ni6 0.00042 -0.00007 0.00000
Ni7 0.00082 0.01159 0.01603
Ni8 -0.02468 0.00113 0.00350
Fe1 0.16000 0.02532 0.00451
Fe2 0.00180 -0.00046 0.00052
Fe3 0.00018 0.00004 -0.00016
Fe4 -0.00027 0.00083 -0.00057
Fe5 0.00123 -0.00166 -0.00085
Fe6 0.00212 0.01277 -0.00299
Fe7 -0.00479 -0.00773 -0.01356
Fe8 0.00004 -0.00074 0.00093
Fe9 0.00296 0.00068 -0.00272
Fe10 -0.00039 0.00011 0.00038
O1 -0.00967 -0.00059 0.00096
O2 -0.00555 -0.00267 0.00007
O3 -0.02755 -0.00851 0.01443
O4 -0.00156 0.00213 0.00076

Fe1 moved by -0.00650 0.01352 -0.00001
F1 -0.00084 0.00037 0.00068
F2 -0.00018 -0.00006 -0.00003
F3 0.00166 -0.00375 0.00018
F4 0.00070 0.03270 0.01702
F5 0.00052 -0.00002 0.00121
F6 -0.00041 -0.00010 -0.00076
F7 0.00163 0.00206 -0.00003
F8 0.00297 -0.00215 -0.00120
F9 -0.00086 -0.00077 0.00065
F10 -0.00047 0.00034 0.00003
F11 0.00027 -0.00013 0.00026
F12 -0.01483 0.01258 -0.00151
F13 0.00078 0.00195 -0.00129
F14 0.00098 -0.00043 -0.00002
F15 -0.00213 0.00006 0.00021
F16 0.00017 -0.00030 0.00006
F17 0.00200 0.00129 0.00291
F18 0.00412 0.00804 -0.00349
F19 -0.00013 -0.00014 -0.00038
F20 0.00011 0.00029 0.00021
F21 0.00058 -0.00007 0.00075
F22 -0.03251 0.01885 -0.02222
F23 -0.00089 0.00183 0.00115
F24 -0.00002 -0.00045 0.00042
F25 -0.00010 -0.00082 0.00052
F26 0.00031 -0.00242 -0.00025
F27 0.00035 -0.00218 0.00014
F28 0.00042 -0.00053 0.00043
Ni1 0.00541 0.00860 -0.01464
Ni2 -0.00393 0.01158 -0.00545
Ni3 0.00004 0.00018 -0.00030
Ni4 0.02434 0.02393 -0.00709
Ni5 -0.00001 -0.00008 -0.00003
Ni6 0.00040 -0.00014 -0.00041
Ni7 -0.00878 -0.00308 0.01679
Ni8 -0.01144 -0.00672 -0.00369
Fe1 0.04709 -0.13568 0.01275
Fe2 0.00111 -0.00139 0.00028
Fe3 0.00012 0.00008 -0.00061
Fe4 -0.00019 0.00084 -0.00099
Fe5 0.00138 -0.00176 -0.00032
Fe6 -0.01112 0.02155 0.00459
Fe7 0.00523 -0.01136 0.00212
Fe8 0.00049 0.00030 0.00042
Fe9 0.00287 0.00075 -0.00369
Fe10 -0.00035 0.00009 -0.00007
O1 -0.00532 0.01672 0.00278
O2 -0.00292 0.00158 0.00050
O3 -0.00398 0.01025 0.00053
O4 -0.00463 -0.00224 0.00085

Fe1 moved by 0.00650 -0.01352 0.00001
F1 -0.00084 0.00039 0.00061
F2 -0.00008 -0.00010 -0.00027
F3 -0.00063 0.00169 0.00046
F4 -0.00217 -0.02785 -0.01527
F5 0.00084 0.00009 0.00105
F6 -0.00052 -0.00003 -0.00098
F7 0.00167 0.00186 -0.00032
F8 -0.00051 0.00093 0.00184
F9 0.00083 0.00111 -0.00231
F10 -0.00040 0.00029 -0.00024
F11 0.00019 -0.00009 0.00001
F12 0.01362 -0.01356 0.00191
F13 -0.00232 -0.00048 0.00212
F14 0.00073 -0.00017 -0.00037
F15 -0.00228 0.00015 -0.00008
F16 0.00026 -0.00037 -0.00016
F17 -0.00025 -0.00144 0.00056
F18 -0.00347 -0.00771 0.00356
F19 -0.00001 -0.00060 -0.00043
F20 0.00001 0.00036 -0.00003
F21 0.00077 -0.00007 0.00033
F22 0.03655 -0.02101 0.02548
F23 0.00087 -0.00165 -0.00017
F24 0.00007 -0.00051 0.00016
F25 -0.00017 -0.00077 0.00026
F26 0.00057 0.00405 -0.00090
F27 -0.00192 0.00365 -0.00068
F28 0.00020 -0.00058 0.00005
Ni1 -0.00625 -0.00558 0.01319
Ni2 0.00770 -0.01161 0.00042
Ni3 0.00010 0.00020 0.00013
Ni4 -0.02658 -0.02285 0.00816
Ni5 0.00002 -0.00010 0.00045
Ni6 0.00036 -0.00004 0.00007
Ni7 0.01052 0.00298 -0.02117
Ni8 0.01045 0.00664 0.00319
Fe1 -0.04846 0.13535 -0.01525
Fe2 -0.00072 0.00105 0.00024
Fe3 0.00019 0.00004 -0.00009
Fe4 -0.00030 0.00086 -0.00049
Fe5 0.00157 -0.00173 -0.00078
Fe6 0.01166 -0.02132 -0.00424
Fe7 -0.00840 0.01078 -0.00490
Fe8 -0.00040 -0.00039 0.00030
Fe9 0.00306 0.00034 -0.00282
Fe10 -0.00034 0.00002 0.00044
O1 0.00474 -0.01884 -0.00100
O2 -0.00128 -0.00518 0.00089
O3 0.00200 -0.01038 0.00376
O4 -0.00123 0.00221 0.00331

Fe1 moved by -0.00112 -0.00085 0.01493
F1 -0.00237 0.00137 -0.00376
F2 0.00153 -0.00110 -0.00470
F3 0.00015 -0.00034 -0.00240
F4 -0.00273 0.02122 0.02627
F5 0.00223 -0.00117 -0.00356
F6 -0.00207 0.00089 -0.00528
F7 0.00351 0.00036 -0.00494
F8 0.00653 -0.00426 0.01199
F9 0.00143 0.00069 -0.00504
F10 0.00113 -0.00064 -0.00459
F11 -0.00149 0.00090 -0.00444
F12 0.01420 -0.00891 0.01674
F13 -0.00045 -0.00011 -0.00378
F14 -0.00077 0.00077 -0.00483
F15 -0.00392 0.00109 -0.00456
F16 0.00176 -0.00136 -0.00447
F17 0.00090 -0.00056 -0.00109
F18 -0.02952 -0.00925 0.03345
F19 0.00163 -0.00115 -0.00498
F20 -0.00161 0.00143 -0.00448
F21 0.00263 -0.00143 -0.00424
F22 0.03423 -0.01649 0.03347
F23 0.00002 -0.00161 -0.00358
F24 0.00165 -0.00159 -0.00429
F25 -0.00166 0.00020 -0.00408
F26 0.00284 0.00081 0.00926
F27 -0.00201 0.00218 -0.00402
F28 -0.00133 0.00041 -0.00444
Ni1 -0.00195 -0.01060 0.01215
Ni2 0.00370 -0.00279 0.00109
Ni3 -0.00063 0.00058 0.00865
Ni4 0.00292 -0.01061 -0.04598
Ni5 0.00071 -0.00050 0.00892
Ni6 -0.00026 0.00046 0.00846
Ni7 -0.01370 0.01253 0.01720
Ni8 -0.00164 0.00622 0.00435
Fe1 0.00638 0.02416 -0.18364
Fe2 0.00164 -0.00060 0.01139
Fe3 0.00150 -0.00075 0.00893
Fe4 -0.00153 0.00165 0.00839
Fe5 0.00201 -0.00076 0.00846
Fe6 -0.00306 -0.00349 0.00283
Fe7 0.00554 0.00589 0.00685
Fe8 0.00065 -0.00080 0.00896
Fe9 0.00281 0.00066 0.00565
Fe10 -0.00162 0.00096 0.00955
O1 -0.00058 0.00951 0.02726
O2 -0.00222 -0.00295 -0.00582
O3 -0.02411 -0.01157 0.04009
O4 -0.00297 0.00051 -0.00340

Fe1 moved by 0.00112 0.00085 -0.01493
F1 0.00066 -0.00059 0.00509
F2 -0.00180 0.00094 0.00438
F3 0.00091 -0.00171 0.00301
F4 0.00083 -0.01821 -0.02623
F5 -0.00087 0.00124 0.00582
F6 0.00112 -0.00100 0.00357
F7 -0.00014 0.00357 0.00462
F8 -0.00408 0.00296 -0.01130
F9 -0.00147 -0.00030 0.00339
F10 -0.00202 0.00129 0.00432
F11 0.00196 -0.00112 0.00471
F12 -0.01542 0.00806 -0.01588
F13 -0.00104 0.00149 0.00461
F14 0.00246 -0.00135 0.00443
F15 -0.00052 -0.00085 0.00472
F16 -0.00131 0.00068 0.00440
F17 0.00080 0.00041 0.00455
F18 0.02841 0.00868 -0.03268
F19 -0.00175 0.00040 0.00424
F20 0.00174 -0.00078 0.00466
F21 -0.00124 0.00131 0.00528
F22 -0.03067 0.01399 -0.03180
F23 -0.00007 0.00178 0.00450
F24 -0.00160 0.00062 0.00486
F25 0.00142 -0.00182 0.00481
F26 -0.00196 0.00084 -0.01052
F27 0.00050 -0.00069 0.00352
F28 0.00192 -0.00151 0.00490
Ni1 0.00098 0.01394 -0.01371
Ni2 0.00021 0.00287 -0.00604
Ni3 0.00078 -0.00020 -0.00882
Ni4 -0.00518 0.01161 0.04709
Ni5 -0.00070 0.00032 -0.00849
Ni6 0.00104 -0.00064 -0.00879
Ni7 0.01585 -0.01330 -0.02203
Ni8 0.00038 -0.00620 -0.00486
Fe1 -0.00761 -0.02235 0.18495
Fe2 -0.00123 0.00027 -0.01084
Fe3 -0.00119 0.00088 -0.00962
Fe4 0.00105 0.00005 -0.00987
Fe5 0.00094 -0.00273 -0.00957
Fe6 0.00367 0.00368 -0.00282
Fe7 -0.00871 -0.00657 -0.00951
Fe8 -0.00058 0.00069 -0.00824
Fe9 0.00313 0.00043 -0.01220
Fe10 0.00093 -0.00086 -0.00917
O1 0.00033 -0.01172 -0.02507
O2 -0.00197 -0.00062 0.00722
O3 0.02413 0.01275 -0.03720
O4 -0.00297 -0.00061 0.00758

Fe2 moved by 0.01500 -0.00005 -0.00004
F1 -0.00105 0.00052 0.00009
F2 0.00007 -0.00036 -0.00067
F3 0.00048 -0.00102 -0.00007
F4 0.00172 0.00112 -0.00120
F5 0.00414 0.00290 -0.00035
F6 -0.00048 0.00202 0.00058
F7 0.00192 0.00176 -0.00079
F8 -0.00194 -0.00073 -0.00030
F9 0.00369 0.00398 -0.00123
F10 -0.00065 -0.00104 -0.00222
F11 -0.00013 0.00005 -0.00048
F12 -0.00010 -0.00069 0.00032
F13 0.03278 -0.01357 0.02498
F14 -0.00249 -0.00130 0.00047
F15 -0.00244 0.00025 -0.00052
F16 0.00060 -0.00043 -0.00057
F17 0.00083 -0.00005 0.00137
F18 0.00012 -0.00112 -0.00176
F19 0.03425 0.01438 -0.02174
F20 -0.00312 0.00017 -0.00042
F21 0.00094 -0.00024 -0.00008
F22 0.00094 0.00124 0.00185
F23 0.03550 0.01635 -0.02211
F24 0.00259 -0.00069 -0.00119
F25 -0.00031 -0.00064 -0.00025
F26 0.00029 0.00089 -0.00104
F27 -0.00447 0.00009 0.00060
F28 0.03883 -0.01841 0.02867
Ni1 -0.00053 0.00157 -0.00006
Ni2 0.00202 0.00006 -0.00186
Ni3 0.02426 -0.00015 -0.00131
Ni4 -0.00101 0.00103 0.00125
Ni5 -0.00144 0.00015 0.00122
Ni6 0.00031 -0.00006 0.00093
Ni7 0.00084 -0.00025 -0.00157
Ni8 0.02329 -0.00030 -0.00215
Fe1 -0.00147 0.00111 0.00089
Fe2 -0.19261 -0.01511 -0.01586
Fe3 0.00041 0.00063 0.00048
Fe4 -0.00033 0.00094 0.00040
Fe5 0.00150 -0.00168 0.00062
Fe6 -0.00144 -0.01391 0.00355
Fe7 -0.00143 -0.00036 -0.00059
Fe8 0.00993 0.03731 0.00714
Fe9 0.00299 0.00060 -0.00214
Fe10 -0.00181 -0.01406 0.00399
O1 0.00018 -0.00062 0.00037
O2 -0.00207 -0.00181 -0.00007
O3 -0.00109 -0.00042 0.00148
O4 -0.00295 -0.00013 0.00135

Fe2 moved by -0.01500 0.00005 0.00004
F1 -0.00065 0.00026 0.00123
F2 -0.00034 0.00020 0.00036
F3 0.00055 -0.00106 0.00071
F4 -0.00369 0.00101 0.00123
F5 -0.00283 -0.00312 0.00241
F6 -0.00048 -0.00215 -0.00230
F7 0.00142 0.00217 0.00046
F8 0.00433 -0.00056 0.00093
F9 -0.00367 -0.00335 -0.00020
F10 -0.00022 0.00167 0.00197
F11 0.00060 -0.00027 0.00075
F12 0.00000 -0.00083 0.00122
F13 -0.03634 0.01649 -0.02671
F14 0.00417 0.00064 -0.00092
F15 -0.00199 -0.00002 0.00067
F16 -0.00015 -0.00024 0.00050
F17 0.00091 -0.00008 0.00211
F18 0.00048 0.00144 0.00203
F19 -0.03734 -0.01700 0.02344
F20 0.00326 0.00050 0.00064
F21 0.00044 0.00011 0.00113
F22 0.00078 -0.00280 -0.00080
F23 -0.03269 -0.01434 0.02072
F24 -0.00255 -0.00027 0.00175
F25 0.00005 -0.00097 0.00100
F26 0.00061 0.00076 -0.00017
F27 0.00297 0.00149 -0.00110
F28 -0.03603 0.01561 -0.02551
Ni1 -0.00045 0.00155 -0.00134
Ni2 0.00189 0.00001 -0.00317
Ni3 -0.02410 0.00046 0.00134
Ni4 -0.00123 -0.00005 -0.00018
Ni5 0.00145 -0.00033 -0.00080
Ni6 0.00046 -0.00012 -0.00127
Ni7 0.00087 -0.00014 -0.00271
Ni8 -0.02450 0.00045 0.00152
Fe1 0.00172 0.00060 -0.00174
Fe2 0.19295 0.01500 0.01614
Fe3 -0.00010 -0.00050 -0.00118
Fe4 -0.00015 0.00076 -0.00189
Fe5 0.00145 -0.00180 -0.00173
Fe6 0.00186 0.01416 -0.00340
Fe7 -0.00168 -0.00025 -0.00206
Fe8 -0.00985 -0.03743 -0.00641
Fe9 0.00294 0.00048 -0.00441
Fe10 0.00125 0.01408 -0.00365
O1 -0.00022 -0.00055 0.00226
O2 -0.00213 -0.00178 0.00146
O3 -0.00107 0.00012 0.00282
O4 -0.00294 0.00004 0.00287

Fe2 moved by -0.00650 0.01352 -0.00001
F1 -0.00066 0.00027 0.00119
F2 -0.00036 0.00022 0.00033
F3 0.00056 -0.00106 0.00068
F4 -0.00230 0.00005 0.00187
F5 0.00202 0.04119 0.02302
F6 0.00158 0.00103 -0.00233
F7 0.00142 0.00216 0.00042
F8 0.00247 -0.00365 0.00105
F9 0.00197 0.03635 0.01767
F10 -0.00155 0.00235 0.00127
F11 0.00054 -0.00036 0.00072
F12 0.00002 -0.00079 0.00119
F13 -0.03142 0.01863 -0.02425
F14 0.00198 -0.00166 -0.00145
F15 -0.00201 -0.00002 0.00063
F16 -0.00008 -0.00029 0.00045
F17 0.00089 -0.00007 0.00208
F18 -0.00068 0.00224 0.00127
F19 0.00021 0.00590 0.00094
F20 0.00126 -0.00278 0.00083
F21 0.00045 0.00009 0.00110
F22 0.00279 0.00031 -0.00080
F23 0.00048 0.00656 0.00123
F24 -0.00115 -0.00112 0.00223
F25 0.00008 -0.00089 0.00096
F26 0.00057 0.00071 -0.00018
F27 0.00069 -0.00081 -0.00155
F28 -0.03140 0.01837 -0.02362
Ni1 -0.00047 0.00157 -0.00135
Ni2 0.00193 0.00005 -0.00314
Ni3 -0.01169 -0.00644 -0.00457
Ni4 -0.00069 0.00080 -0.00018
Ni5 0.00087 -0.00120 -0.00071
Ni6 0.00042 -0.00010 -0.00122
Ni7 0.00085 -0.00019 -0.00270
Ni8 -0.01231 -0.00657 -0.00413
Fe1 0.00107 -0.00034 -0.00145
Fe2 0.06945 -0.17705 0.01114
Fe3 0.00050 0.00048 -0.00110
Fe4 -0.00013 0.00075 -0.00181
Fe5 0.00145 -0.00181 -0.00165
Fe6 -0.01130 0.02247 0.00473
Fe7 -0.00163 -0.00028 -0.00195
Fe8 0.02870 0.02434 -0.00633
Fe9 0.00294 0.00048 -0.00434
Fe10 -0.01187 0.02244 0.00464
O1 -0.00018 -0.00066 0.00205
O2 -0.00210 -0.00176 0.00141
O3 -0.00119 0.00006 0.00288
O4 -0.00293 0.00004 0.00281

Fe2 moved by 0.00650 -0.01352 0.00001
F1 -0.00103 0.00050 0.00010
F2 0.00010 -0.00039 -0.00064
F3 0.00047 -0.00102 -0.00004
F4 0.00033 0.00209 -0.00183
F5 -0.00032 -0.03755 -0.01836
F6 -0.00249 -0.00112 0.00058
F7 0.00188 0.00176 -0.00076
F8 -0.00006 0.00241 -0.00039
F9 -0.00243 -0.03939 -0.02158
F10 0.00067 -0.00171 -0.00149
F11 -0.00007 0.00014 -0.00045
F12 -0.00012 -0.00074 0.00036
F13 0.02786 -0.01658 0.02287
F14 -0.00021 0.00109 0.00104
F15 -0.00240 0.00023 -0.00050
F16 0.00052 -0.00038 -0.00054
F17 0.00083 -0.00005 0.00138
F18 0.00130 -0.00194 -0.00101
F19 -0.00017 -0.00659 -0.00185
F20 -0.00115 0.00340 -0.00063
F21 0.00090 -0.00024 -0.00002
F22 -0.00113 -0.00191 0.00187
F23 -0.00064 -0.00644 -0.00014
F24 0.00121 0.00015 -0.00167
F25 -0.00035 -0.00071 -0.00019
F26 0.00033 0.00094 -0.00102
F27 -0.00229 0.00229 0.00102
F28 0.03426 -0.02024 0.02647
Ni1 -0.00050 0.00155 -0.00006
Ni2 0.00198 0.00001 -0.00189
Ni3 0.01191 0.00673 0.00433
Ni4 -0.00155 0.00018 0.00125
Ni5 -0.00086 0.00101 0.00113
Ni6 0.00034 -0.00008 0.00088
Ni7 0.00086 -0.00019 -0.00157
Ni8 0.01105 0.00673 0.00376
Fe1 -0.00083 0.00206 0.00059
Fe2 -0.06924 0.17667 -0.01089
Fe3 -0.00019 -0.00035 0.00039
Fe4 -0.00035 0.00096 0.00033
Fe5 0.00150 -0.00169 0.00056
Fe6 0.01186 -0.02235 -0.00483
Fe7 -0.00146 -0.00034 -0.00070
Fe8 -0.02860 -0.02444 0.00706
Fe9 0.00299 0.00061 -0.00219
Fe10 0.01116 -0.02231 -0.00407
O1 0.00012 -0.00048 0.00061
O2 -0.00206 -0.00182 -0.00004
O3 -0.00097 -0.00033 0.00142
O4 -0.00292 -0.00010 0.00137

Fe2 moved by -0.00112 -0.00085 0.01493
F1 -0.00251 0.00140 -0.00407
F2 0.00174 -0.00110 -0.00495
F3 0.00015 -0.00085 -0.00284
F4 0.00134 0.00172 -0.00455
F5 -0.00705 0.02423 0.02883
F6 -0.00033 -0.00057 -0.00473
F7 0.00372 0.00026 -0.00533
F8 -0.00066 0.00091 -0.00380
F9 -0.00682 0.02279 0.02664
F10 -0.00024 -0.00162 -0.00491
F11 -0.00159 0.00099 -0.00477
F12 -0.00061 -0.00036 -0.00262
F13 0.02846 -0.01443 0.03437
F14 0.00540 -0.00365 0.01098
F15 -0.00399 0.00122 -0.00484
F16 0.00181 -0.00153 -0.00471
F17 0.00059 0.00004 -0.00133
F18 0.00107 -0.00192 -0.00449
F19 -0.03178 -0.00722 0.03208
F20 -0.00178 0.00191 -0.00404
F21 0.00266 -0.00150 -0.00444
F22 0.00083 -0.00109 -0.00321
F23 -0.02890 -0.00603 0.03206
F24 0.00182 0.00011 -0.00448
F25 -0.00184 0.00029 -0.00440
F26 -0.00017 0.00121 -0.00417
F27 0.00384 -0.00278 0.01138
F28 0.03371 -0.01822 0.03583
Ni1 -0.00051 0.00164 0.00468
Ni2 0.00212 0.00002 0.00275
Ni3 0.00245 0.00629 0.00543
Ni4 -0.00125 0.00034 0.00866
Ni5 0.00058 -0.00027 0.01105
Ni6 -0.00025 0.00046 0.00904
Ni7 0.00099 -0.00036 0.00329
Ni8 0.00198 0.00652 0.00506
Fe1 0.00001 0.00083 0.01059
Fe2 -0.00093 0.01672 -0.17154
Fe3 0.00113 -0.00067 0.00876
Fe4 -0.00162 0.00170 0.00897
Fe5 0.00168 -0.00125 0.00913
Fe6 -0.00268 -0.00640 0.00398
Fe7 -0.00074 -0.00076 0.00428
Fe8 0.00352 -0.01009 -0.04492
Fe9 0.00321 0.00110 0.00617
Fe10 -0.00317 -0.00614 0.00442
O1 0.00026 -0.00070 -0.00524
O2 -0.00192 -0.00202 -0.00561
O3 -0.00080 -0.00048 -0.00417
O4 -0.00290 -0.00066 -0.00431

Fe2 moved by 0.00112 0.00085 -0.01493
F1 0.00080 -0.00062 0.00540
F2 -0.00201 0.00094 0.00464
F3 0.00088 -0.00123 0.00348
F4 -0.00330 0.00039 0.00457
F5 0.00842 -0.02313 -0.02652
F6 -0.00060 0.00044 0.00303
F7 -0.00036 0.00367 0.00501
F8 0.00305 -0.00219 0.00440
F9 0.00673 -0.02342 -0.02832
F10 -0.00068 0.00226 0.00465
F11 0.00205 -0.00121 0.00504
F12 0.00050 -0.00116 0.00417
F13 -0.03225 0.01690 -0.03474
F14 -0.00370 0.00306 -0.01135
F15 -0.00044 -0.00098 0.00500
F16 -0.00136 0.00085 0.00465
F17 0.00114 -0.00017 0.00480
F18 -0.00042 0.00224 0.00475
F19 0.02993 0.00571 -0.03241
F20 0.00193 -0.00127 0.00426
F21 -0.00127 0.00137 0.00549
F22 0.00084 -0.00047 0.00423
F23 0.03053 0.00697 -0.03151
F24 -0.00179 -0.00104 0.00504
F25 0.00159 -0.00190 0.00514
F26 0.00107 0.00044 0.00297
F27 -0.00537 0.00429 -0.01196
F28 -0.03084 0.01602 -0.03423
Ni1 -0.00047 0.00148 -0.00609
Ni2 0.00179 0.00004 -0.00779
Ni3 -0.00237 -0.00595 -0.00568
Ni4 -0.00098 0.00064 -0.00759
Ni5 -0.00057 0.00009 -0.01061
Ni6 0.00103 -0.00064 -0.00938
Ni7 0.00072 -0.00004 -0.00757
Ni8 -0.00311 -0.00640 -0.00541
Fe1 0.00024 0.00089 -0.01145
Fe2 0.00143 -0.01706 0.17209
Fe3 -0.00083 0.00080 -0.00948
Fe4 0.00114 0.00000 -0.01047
Fe5 0.00128 -0.00223 -0.01025
Fe6 0.00314 0.00657 -0.00373
Fe7 -0.00237 0.00015 -0.00693
Fe8 -0.00343 0.00999 0.04565
Fe9 0.00272 -0.00002 -0.01272
Fe10 0.00257 0.00624 -0.00418
O1 -0.00030 -0.00046 0.00787
O2 -0.00230 -0.00157 0.00700
O3 -0.00138 0.00018 0.00847
O4 -0.00301 0.00057 0.00853

Fe3 moved by 0.01500 -0.00005 -0.00004
F1 -0.00425 0.00029 -0.00022
F2 0.00530 0.00501 0.00035
F3 0.00047 -0.00100 -0.00015
F4 -0.00066 0.00087 -0.00070
F5 0.00042 -0.00140 -0.00096
F6 -0.00262 0.00044 0.00074
F7 0.00426 0.00184 -0.00171
F8 0.00094 -0.00047 -0.00033
F9 0.00020 -0.00011 -0.00147
F10 0.00496 0.00489 -0.00064
F11 0.04352 -0.02117 0.03319
F12 -0.00012 -0.00070 0.00030
F13 -0.00118 0.00088 -0.00033
F14 0.00110 0.00189 0.00104
F15 -0.00220 0.00213 0.00131
F16 0.03230 0.01629 -0.01981
F17 0.00076 -0.00003 0.00129
F18 0.00058 -0.00004 -0.00056
F19 0.00235 -0.00044 -0.00179
F20 0.03424 -0.02175 0.02750
F21 0.00040 -0.00159 -0.00157
F22 0.00058 -0.00063 -0.00013
F23 0.00041 -0.00001 -0.00006
F24 0.02758 0.01685 -0.01700
F25 -0.00312 -0.00141 0.00190
F26 0.00036 0.00088 -0.00110
F27 -0.00100 0.00101 -0.00103
F28 -0.00313 -0.00074 -0.00061
Ni1 -0.00047 0.00156 0.00007
Ni2 0.00196 0.00001 -0.00176
Ni3 -0.00131 -0.01360 0.00450
Ni4 -0.00108 0.00046 0.00179
Ni5 0.00959 0.03703 0.00673
Ni6 0.02505 -0.00035 -0.00142
Ni7 0.00088 -0.00019 -0.00133
Ni8 -0.00064 0.00006 0.00105
Fe1 0.00011 0.00080 0.00089
Fe2 0.00046 0.00034 0.00128
Fe3 -0.19446 -0.01060 -0.03202
Fe4 -0.00250 -0.01349 0.00322
Fe5 0.00004 -0.00140 0.00071
Fe6 0.00015 0.00018 0.00144
Fe7 -0.00144 -0.00038 -0.00059
Fe8 -0.00139 0.00016 0.00150
Fe9 0.00312 0.00136 -0.00220
Fe10 0.02534 -0.00094 -0.00390
O1 0.00002 -0.00055 0.00043
O2 -0.00187 -0.00182 -0.00022
O3 -0.00103 -0.00016 0.00125
O4 -0.00293 -0.00027 0.00118

Fe3 moved by -0.01500 0.00005 0.00004
F1 0.00259 0.00049 0.00153
F2 -0.00567 -0.00534 -0.00080
F3 0.00055 -0.00108 0.00078
F4 -0.00128 0.00123 0.00072
F5 0.00092 0.00147 0.00324
F6 0.00173 -0.00050 -0.00245
F7 -0.00097 0.00207 0.00135
F8 0.00145 -0.00080 0.00101
F9 -0.00025 0.00049 -0.00018
F10 -0.00579 -0.00398 0.00065
F11 -0.04051 0.01903 -0.02990
F12 0.00002 -0.00081 0.00125
F13 -0.00038 0.00053 0.00116
F14 0.00064 -0.00247 -0.00143
F15 -0.00224 -0.00193 -0.00119
F16 -0.03461 -0.01890 0.02193
F17 0.00097 -0.00009 0.00218
F18 0.00002 0.00031 0.00082
F19 -0.00248 -0.00029 0.00098
F20 -0.03596 0.02436 -0.02987
F21 0.00097 0.00144 0.00264
F22 0.00109 -0.00094 0.00120
F23 -0.00042 0.00017 0.00107
F24 -0.02518 -0.01611 0.01564
F25 0.00281 -0.00027 -0.00116
F26 0.00054 0.00077 -0.00010
F27 -0.00054 0.00051 0.00048
F28 0.00374 -0.00040 0.00107
Ni1 -0.00050 0.00155 -0.00149
Ni2 0.00195 0.00004 -0.00327
Ni3 0.00133 0.01400 -0.00461
Ni4 -0.00116 0.00053 -0.00072
Ni5 -0.00959 -0.03721 -0.00632
Ni6 -0.02429 0.00011 0.00131
Ni7 0.00083 -0.00020 -0.00293
Ni8 -0.00052 0.00001 -0.00149
Fe1 0.00015 0.00090 -0.00176
Fe2 -0.00006 -0.00067 -0.00074
Fe3 0.19449 0.01090 0.03049
Fe4 0.00214 0.01513 -0.00475
Fe5 0.00291 -0.00209 -0.00180
Fe6 0.00041 -0.00003 -0.00133
Fe7 -0.00166 -0.00025 -0.00206
Fe8 0.00147 -0.00027 -0.00077
Fe9 0.00280 -0.00026 -0.00432
Fe10 -0.02602 0.00107 0.00407
O1 -0.00007 -0.00057 0.00225
O2 -0.00229 -0.00176 0.00159
O3 -0.00113 -0.00009 0.00304
O4 -0.00292 0.00021 0.00299

Fe3 moved by -0.00650 0.01352 -0.00001
F1 0.00062 -0.00290 0.00162
F2 0.00372 0.03238 0.01721
F3 0.00059 -0.00104 0.00081
F4 -0.00128 0.00123 0.00071
F5 -0.00040 0.00221 0.00273
F6 0.00036 -0.00302 -0.00239
F7 0.00035 0.00128 0.00206
F8 0.00144 -0.00079 0.00102
F9 -0.00030 0.00051 -0.00018
F10 0.00100 0.03699 0.01946
F11 -0.03620 0.02175 -0.02791
F12 0.00002 -0.00082 0.00125
F13 -0.00041 0.00044 0.00117
F14 0.00260 0.00079 -0.00162
F15 -0.00019 0.00112 -0.00103
F16 0.00202 0.00648 0.00056
F17 0.00094 -0.00013 0.00216
F18 0.00001 0.00030 0.00081
F19 -0.00116 -0.00123 0.00174
F20 -0.03590 0.02865 -0.03198
F21 -0.00043 0.00210 0.00180
F22 0.00108 -0.00095 0.00120
F23 -0.00038 0.00015 0.00107
F24 0.00209 0.00659 -0.00027
F25 0.00118 -0.00248 -0.00115
F26 0.00054 0.00077 -0.00010
F27 -0.00048 0.00059 0.00048
F28 0.00155 -0.00363 0.00086
Ni1 -0.00048 0.00159 -0.00150
Ni2 0.00193 0.00006 -0.00331
Ni3 -0.01086 0.02234 0.00127
Ni4 -0.00116 0.00053 -0.00072
Ni5 0.02939 0.02427 -0.00652
Ni6 -0.01144 -0.00718 -0.00477
Ni7 0.00085 -0.00021 -0.00289
Ni8 -0.00055 0.00003 -0.00150
Fe1 0.00015 0.00090 -0.00176
Fe2 0.00060 0.00027 -0.00077
Fe3 0.07421 -0.17935 0.03115
Fe4 -0.01206 0.02355 0.00307
Fe5 0.00229 -0.00304 -0.00195
Fe6 0.00044 -0.00004 -0.00131
Fe7 -0.00169 -0.00028 -0.00205
Fe8 0.00090 -0.00131 -0.00082
Fe9 0.00343 0.00078 -0.00401
Fe10 -0.01243 -0.00800 -0.00355
O1 -0.00006 -0.00055 0.00225
O2 -0.00224 -0.00183 0.00147
O3 -0.00114 -0.00009 0.00304
O4 -0.00301 0.00023 0.00311

Fe3 moved by 0.00650 -0.01352 0.00001
F1 -0.00231 0.00364 -0.00031
F2 -0.00346 -0.02968 -0.01558
F3 0.00044 -0.00104 -0.00018
F4 -0.00067 0.00089 -0.00069
F5 0.00176 -0.00215 -0.00046
F6 -0.00135 0.00282 0.00070
F7 0.00297 0.00262 -0.00241
F8 0.00095 -0.00048 -0.00034
F9 0.00025 -0.00015 -0.00147
F10 -0.00247 -0.03969 -0.02188
F11 0.03933 -0.02279 0.03079
F12 -0.00012 -0.00070 0.00030
F13 -0.00113 0.00097 -0.00033
F14 -0.00089 -0.00142 0.00124
F15 -0.00421 -0.00087 0.00116
F16 -0.00135 -0.00699 -0.00087
F17 0.00079 0.00000 0.00132
F18 0.00059 -0.00001 -0.00056
F19 0.00100 0.00050 -0.00252
F20 0.03332 -0.02664 0.02924
F21 0.00178 -0.00224 -0.00073
F22 0.00059 -0.00062 -0.00014
F23 0.00037 0.00002 -0.00009
F24 -0.00214 -0.00771 0.00100
F25 -0.00140 0.00094 0.00190
F26 0.00036 0.00087 -0.00111
F27 -0.00106 0.00092 -0.00103
F28 -0.00092 0.00254 -0.00041
Ni1 -0.00050 0.00153 0.00009
Ni2 0.00198 0.00000 -0.00172
Ni3 0.01093 -0.02199 -0.00165
Ni4 -0.00108 0.00046 0.00178
Ni5 -0.02937 -0.02445 0.00694
Ni6 0.01227 0.00690 0.00439
Ni7 0.00087 -0.00018 -0.00139
Ni8 -0.00063 0.00005 0.00107
Fe1 0.00010 0.00081 0.00089
Fe2 -0.00019 -0.00061 0.00131
Fe3 -0.07382 0.17944 -0.03121
Fe4 0.01159 -0.02182 -0.00436
Fe5 0.00066 -0.00044 0.00085
Fe6 0.00012 0.00020 0.00142
Fe7 -0.00141 -0.00034 -0.00061
Fe8 -0.00081 0.00121 0.00156
Fe9 0.00250 0.00031 -0.00252
Fe10 0.01161 0.00819 0.00397
O1 0.00001 -0.00059 0.00041
O2 -0.00193 -0.00175 -0.00009
O3 -0.00102 -0.00017 0.00126
O4 -0.00285 -0.00030 0.00108

Fe3 moved by -0.00112 -0.00085 0.01493
F1 -0.00254 0.00176 -0.00321
F2 -0.00562 0.02035 0.02571
F3 0.00013 -0.00087 -0.00281
F4 0.00117 -0.00014 -0.00486
F5 0.00118 -0.00192 -0.00332
F6 0.00442 -0.00197 0.00994
F7 0.00367 0.00206 -0.00508
F8 -0.00053 0.00048 -0.00438
F9 0.00181 -0.00084 -0.00573
F10 -0.00772 0.02263 0.02728
F11 0.03749 -0.01958 0.03818
F12 -0.00057 -0.00040 -0.00251
F13 -0.00254 0.00178 -0.00446
F14 0.00099 -0.00071 -0.00403
F15 -0.00226 -0.00030 -0.00371
F16 -0.03013 -0.00781 0.03088
F17 0.00063 0.00004 -0.00128
F18 0.00227 -0.00100 -0.00462
F19 0.00152 0.00050 -0.00513
F20 0.03075 -0.02307 0.03722
F21 0.00119 -0.00249 -0.00415
F22 -0.00087 0.00028 -0.00415
F23 0.00152 -0.00112 -0.00430
F24 -0.02426 -0.00756 0.02884
F25 0.00399 -0.00396 0.01114
F26 -0.00018 0.00121 -0.00408
F27 -0.00247 0.00185 -0.00522
F28 -0.00141 0.00087 -0.00378
Ni1 -0.00050 0.00158 0.00459
Ni2 0.00209 0.00002 0.00276
Ni3 -0.00221 -0.00654 0.00362
Ni4 -0.00082 0.00025 0.00922
Ni5 0.00545 -0.01102 -0.04330
Ni6 0.00326 0.00610 0.00451
Ni7 0.00091 -0.00030 0.00317
Ni8 -0.00121 0.00053 0.00886
Fe1 -0.00003 0.00050 0.00876
Fe2 0.00101 -0.00066 0.00939
Fe3 -0.01625 0.03152 -0.17046
Fe4 -0.00333 -0.00525 0.00273
Fe5 0.00153 -0.00116 0.01072
Fe6 -0.00115 0.00088 0.00970
Fe7 -0.00073 -0.00073 0.00410
Fe8 0.00104 -0.00065 0.01192
Fe9 0.00283 0.00130 0.00519
Fe10 0.00149 0.00709 0.00501
O1 0.00030 -0.00056 -0.00503
O2 -0.00189 -0.00195 -0.00552
O3 -0.00069 -0.00043 -0.00409
O4 -0.00269 -0.00060 -0.00425

Fe3 moved by 0.00112 0.00085 -0.01493
F1 0.00087 -0.00100 0.00455
F2 0.00543 -0.01967 -0.02595
F3 0.00090 -0.00121 0.00345
F4 -0.00312 0.00225 0.00489
F5 0.00020 0.00199 0.00557
F6 -0.00536 0.00185 -0.01173
F7 -0.00038 0.00188 0.00474
F8 0.00292 -0.00175 0.00505
F9 -0.00186 0.00120 0.00408
F10 0.00680 -0.02285 -0.02743
F11 -0.03470 0.01825 -0.03687
F12 0.00047 -0.00112 0.00406
F13 0.00100 -0.00037 0.00529
F14 0.00071 0.00013 0.00361
F15 -0.00215 0.00050 0.00387
F16 0.02899 0.00638 -0.03067
F17 0.00109 -0.00015 0.00474
F18 -0.00167 0.00129 0.00487
F19 -0.00165 -0.00127 0.00435
F20 -0.03282 0.02518 -0.03819
F21 0.00014 0.00234 0.00523
F22 0.00254 -0.00184 0.00521
F23 -0.00153 0.00129 0.00528
F24 0.02573 0.00736 -0.02867
F25 -0.00424 0.00234 -0.01033
F26 0.00108 0.00044 0.00288
F27 0.00094 -0.00034 0.00467
F28 0.00200 -0.00198 0.00421
Ni1 -0.00047 0.00154 -0.00600
Ni2 0.00181 0.00004 -0.00778
Ni3 0.00227 0.00692 -0.00368
Ni4 -0.00142 0.00074 -0.00815
Ni5 -0.00544 0.01084 0.04372
Ni6 -0.00252 -0.00633 -0.00493
Ni7 0.00079 -0.00009 -0.00744
Ni8 0.00004 -0.00045 -0.00930
Fe1 0.00028 0.00121 -0.00962
Fe2 -0.00059 0.00032 -0.00885
Fe3 0.01657 -0.03169 0.16982
Fe4 0.00291 0.00693 -0.00434
Fe5 0.00141 -0.00234 -0.01178
Fe6 0.00171 -0.00073 -0.00960
Fe7 -0.00236 0.00010 -0.00676
Fe8 -0.00095 0.00054 -0.01121
Fe9 0.00308 -0.00021 -0.01173
Fe10 -0.00217 -0.00695 -0.00456
O1 -0.00036 -0.00057 0.00770
O2 -0.00227 -0.00161 0.00689
O3 -0.00147 0.00016 0.00839
O4 -0.00315 0.00054 0.00843

Fe4 moved by 0.01500 -0.00005 -0.00004
F1 0.03200 0.02041 0.02221
F2 0.04254 -0.02149 -0.03229
F3 0.00182 -0.00101 0.00119
F4 -0.00128 0.00123 0.00072
F5 0.00028 0.00023 0.00189
F6 -0.00066 -0.00151 0.00137
F7 0.03594 -0.01543 -0.02414
F8 0.00144 -0.00079 0.00102
F9 -0.00029 0.00035 -0.00011
F10 -0.00041 0.00251 -0.00147
F11 0.00554 0.00461 0.00027
F12 0.00006 -0.00083 0.00122
F13 -0.00052 0.00055 0.00113
F14 0.00129 -0.00042 0.00047
F15 0.00366 0.00607 -0.00077
F16 -0.00277 -0.00106 -0.00146
F17 0.00057 -0.00043 0.00246
F18 0.00002 0.00030 0.00082
F19 -0.00029 -0.00018 0.00035
F20 0.00268 0.00019 0.00165
F21 -0.00174 -0.00059 -0.00123
F22 0.00108 -0.00094 0.00122
F23 -0.00024 0.00024 0.00119
F24 -0.00331 -0.00061 0.00100
F25 0.03143 0.01553 0.01960
F26 0.00046 0.00079 0.00001
F27 -0.00051 0.00060 0.00044
F28 0.00055 -0.00087 0.00086
Ni1 -0.00020 0.00191 -0.00058
Ni2 0.00181 -0.00012 -0.00402
Ni3 -0.00145 0.00040 -0.00133
Ni4 -0.00120 0.00054 -0.00075
Ni5 0.02482 -0.00038 0.00110
Ni6 0.01041 0.03744 -0.00680
Ni7 0.00128 -0.00023 -0.00266
Ni8 -0.00049 -0.00004 -0.00155
Fe1 0.00015 0.00093 -0.00175
Fe2 0.00011 -0.00009 -0.00115
Fe3 -0.00212 -0.01431 -0.00443
Fe4 -0.19619 -0.01623 0.02760
Fe5 0.00015 -0.01649 -0.00718
Fe6 0.00049 -0.00004 -0.00135
Fe7 -0.00231 -0.00030 -0.00177
Fe8 -0.00012 0.00002 -0.00106
Fe9 0.02585 0.00012 -0.00067
Fe10 -0.00001 0.00063 -0.00083
O1 0.00003 -0.00048 0.00212
O2 -0.00227 -0.00043 0.00016
O3 -0.00118 -0.00022 0.00307
O4 -0.00687 -0.00007 0.00423

Fe4 moved by -0.01500 0.00005 0.00004
F1 -0.03135 -0.01769 -0.01879
F2 -0.04030 0.01933 0.02900
F3 -0.00079 -0.00107 -0.00056
F4 -0.00067 0.00089 -0.00070
F5 0.00108 -0.00016 0.00038
F6 -0.00027 0.00139 -0.00308
F7 -0.03445 0.02118 0.02630
F8 0.00096 -0.00049 -0.00036
F9 0.00025 0.00002 -0.00153
F10 -0.00051 -0.00188 0.00123
F11 -0.00517 -0.00500 0.00016
F12 -0.00017 -0.00069 0.00033
F13 -0.00103 0.00085 -0.00029
F14 0.00042 -0.00019 -0.00087
F15 -0.00800 -0.00564 0.00071
F16 0.00319 0.00031 0.00144
F17 0.00115 0.00031 0.00100
F18 0.00060 0.00000 -0.00055
F19 0.00015 -0.00057 -0.00113
F20 -0.00257 0.00047 -0.00146
F21 0.00314 0.00053 0.00225
F22 0.00060 -0.00064 -0.00017
F23 0.00022 -0.00007 -0.00023
F24 0.00336 -0.00033 -0.00046
F25 -0.03439 -0.01905 -0.02105
F26 0.00044 0.00086 -0.00122
F27 -0.00102 0.00092 -0.00099
F28 0.00007 -0.00024 -0.00039
Ni1 -0.00078 0.00121 -0.00083
Ni2 0.00211 0.00018 -0.00101
Ni3 0.00159 -0.00002 0.00117
Ni4 -0.00104 0.00045 0.00182
Ni5 -0.02482 0.00013 -0.00090
Ni6 -0.00966 -0.03764 0.00647
Ni7 0.00044 -0.00016 -0.00161
Ni8 -0.00068 0.00011 0.00112
Fe1 0.00011 0.00079 0.00090
Fe2 0.00029 -0.00025 0.00168
Fe3 0.00257 0.01437 0.00378
Fe4 0.19539 0.01810 -0.02845
Fe5 0.00271 0.01305 0.00605
Fe6 0.00007 0.00020 0.00147
Fe7 -0.00080 -0.00032 -0.00088
Fe8 0.00021 -0.00013 0.00179
Fe9 -0.01995 0.00099 -0.00567
Fe10 -0.00069 -0.00053 0.00120
O1 -0.00009 -0.00066 0.00053
O2 -0.00189 -0.00313 0.00122
O3 -0.00099 -0.00006 0.00123
O4 0.00099 -0.00002 -0.00003

Fe4 moved by -0.00650 0.01352 -0.00001
F1 0.00210 0.00890 0.00206
F2 -0.03604 0.02178 0.02718
F3 -0.00012 -0.00154 -0.00138
F4 -0.00068 0.00089 -0.00067
F5 0.00101 -0.00026 0.00039
F6 -0.00168 0.00213 -0.00224
F7 -0.03286 0.02496 0.02742
F8 0.00096 -0.00049 -0.00033
F9 0.00023 0.00002 -0.00152
F10 0.00166 0.00135 0.00113
F11 0.00392 0.03228 -0.01693
F12 -0.00013 -0.00054 0.00036
F13 -0.00103 0.00085 -0.00027
F14 0.00050 -0.00024 -0.00083
F15 0.00053 0.03164 -0.01772
F16 0.00141 -0.00181 0.00169
F17 0.00040 0.00079 0.00149
F18 0.00059 -0.00001 -0.00054
F19 0.00018 -0.00047 -0.00111
F20 -0.00124 -0.00037 -0.00207
F21 0.00082 -0.00195 0.00241
F22 0.00060 -0.00064 -0.00014
F23 0.00022 -0.00006 -0.00020
F24 0.00136 -0.00370 -0.00062
F25 0.00158 0.00604 -0.00032
F26 0.00043 0.00073 -0.00119
F27 -0.00102 0.00092 -0.00097
F28 0.00003 -0.00021 -0.00038
Ni1 -0.00054 0.00061 0.00034
Ni2 0.00196 -0.00057 -0.00089
Ni3 0.00090 -0.00098 0.00109
Ni4 -0.00107 0.00041 0.00180
Ni5 -0.01189 -0.00723 0.00508
Ni6 0.02939 0.02453 0.00609
Ni7 0.00071 0.00057 -0.00165
Ni8 -0.00068 0.00011 0.00107
Fe1 0.00014 0.00082 0.00086
Fe2 0.00032 -0.00026 0.00164
Fe3 -0.01167 0.02276 -0.00421
Fe4 0.06836 -0.17305 -0.03137
Fe5 -0.00907 0.02129 0.00076
Fe6 0.00008 0.00019 0.00142
Fe7 -0.00087 0.00025 -0.00187
Fe8 0.00017 -0.00011 0.00177
Fe9 -0.00778 -0.00711 -0.00031
Fe10 -0.00001 0.00059 0.00112
O1 -0.00017 -0.00077 0.00049
O2 0.00003 -0.00107 0.00238
O3 -0.00098 0.00013 0.00135
O4 -0.00103 -0.00212 -0.00166

Fe4 moved by 0.00650 -0.01352 0.00001
F1 -0.00390 -0.00833 -0.00096
F2 0.03849 -0.02282 -0.03010
F3 0.00113 -0.00053 0.00201
F4 -0.00126 0.00122 0.00069
F5 0.00035 0.00032 0.00187
F6 0.00075 -0.00225 0.00051
F7 0.03363 -0.01986 -0.02508
F8 0.00143 -0.00079 0.00100
F9 -0.00028 0.00035 -0.00014
F10 -0.00252 -0.00067 -0.00135
F11 -0.00298 -0.02958 0.01524
F12 0.00003 -0.00098 0.00119
F13 -0.00053 0.00055 0.00110
F14 0.00121 -0.00037 0.00043
F15 -0.00560 -0.03432 0.01989
F16 -0.00092 0.00119 -0.00175
F17 0.00132 -0.00091 0.00196
F18 0.00002 0.00028 0.00081
F19 -0.00032 -0.00027 0.00031
F20 0.00138 0.00101 0.00227
F21 0.00047 0.00173 -0.00137
F22 0.00108 -0.00094 0.00121
F23 -0.00023 0.00023 0.00118
F24 -0.00133 0.00271 0.00117
F25 -0.00163 -0.00748 0.00130
F26 0.00048 0.00092 -0.00001
F27 -0.00052 0.00060 0.00042
F28 0.00059 -0.00090 0.00086
Ni1 -0.00043 0.00251 -0.00176
Ni2 0.00195 0.00063 -0.00414
Ni3 -0.00077 0.00137 -0.00125
Ni4 -0.00118 0.00057 -0.00073
Ni5 0.01196 0.00695 -0.00462
Ni6 -0.02861 -0.02471 -0.00643
Ni7 0.00101 -0.00096 -0.00261
Ni8 -0.00049 -0.00004 -0.00151
Fe1 0.00011 0.00089 -0.00172
Fe2 0.00007 -0.00007 -0.00110
Fe3 0.01199 -0.02260 0.00331
Fe4 -0.06889 0.17444 0.02972
Fe5 0.01197 -0.02480 -0.00164
Fe6 0.00048 -0.00004 -0.00131
Fe7 -0.00222 -0.00089 -0.00078
Fe8 -0.00008 0.00000 -0.00104
Fe9 0.01362 0.00828 -0.00625
Fe10 -0.00069 -0.00048 -0.00075
O1 0.00010 -0.00035 0.00218
O2 -0.00419 -0.00251 -0.00103
O3 -0.00120 -0.00038 0.00294
O4 -0.00481 0.00208 0.00586

Fe4 moved by -0.00112 -0.00085 0.01493
F1 0.02126 0.00643 0.02882
F2 -0.03789 0.01959 0.03854
F3 -0.00007 -0.00168 -0.00352
F4 0.00113 -0.00011 -0.00484
F5 0.00243 -0.00111 -0.00378
F6 -0.00042 0.00187 -0.00573
F7 -0.03288 0.02385 0.03680
F8 -0.00051 0.00047 -0.00436
F9 0.00175 -0.00094 -0.00569
F10 -0.00100 0.00038 -0.00355
F11 0.00521 -0.02369 0.02773
F12 -0.00058 -0.00032 -0.00242
F13 -0.00250 0.00176 -0.00440
F14 -0.00086 0.00092 -0.00497
F15 0.00177 -0.02837 0.03056
F16 -0.00352 0.00323 0.01078
F17 0.00115 0.00050 -0.00127
F18 0.00227 -0.00096 -0.00461
F19 0.00160 -0.00142 -0.00520
F20 -0.00206 -0.00016 -0.00450
F21 -0.00267 0.00314 0.01146
F22 -0.00085 0.00028 -0.00414
F23 0.00159 -0.00095 -0.00430
F24 0.00220 -0.00153 -0.00369
F25 0.02156 0.00115 0.02682
F26 -0.00025 0.00118 -0.00411
F27 -0.00249 0.00186 -0.00513
F28 -0.00155 0.00043 -0.00453
Ni1 -0.00015 0.00141 0.00484
Ni2 0.00175 0.00006 0.00331
Ni3 -0.00025 0.00047 0.01063
Ni4 -0.00081 0.00023 0.00920
Ni5 -0.00630 -0.00514 0.00413
Ni6 -0.01100 -0.00034 -0.04370
Ni7 0.00086 0.00000 0.00311
Ni8 -0.00125 0.00052 0.00883
Fe1 -0.00003 0.00051 0.00872
Fe2 0.00137 -0.00079 0.01009
Fe3 0.00516 0.00610 0.00452
Fe4 0.04260 -0.00719 -0.17297
Fe5 0.00422 0.00717 0.00665
Fe6 -0.00114 0.00092 0.00965
Fe7 -0.00035 -0.00115 0.00416
Fe8 0.00117 -0.00082 0.01022
Fe9 -0.00297 -0.00526 -0.00062
Fe10 -0.00134 0.00063 0.00914
O1 0.00038 -0.00060 -0.00493
O2 -0.00325 -0.00111 -0.00373
O3 -0.00066 -0.00048 -0.00405
O4 -0.00180 -0.00096 -0.00398

Fe4 moved by 0.00112 0.00085 -0.01493
F1 -0.02224 -0.00521 -0.02751
F2 0.04027 -0.02132 -0.04026
F3 0.00110 -0.00042 0.00414
F4 -0.00310 0.00224 0.00486
F5 -0.00108 0.00118 0.00605
F6 -0.00054 -0.00200 0.00402
F7 0.03387 -0.01819 -0.03574
F8 0.00291 -0.00174 0.00502
F9 -0.00179 0.00130 0.00405
F10 0.00014 0.00026 0.00328
F11 -0.00475 0.02490 -0.02777
F12 0.00048 -0.00121 0.00397
F13 0.00097 -0.00036 0.00524
F14 0.00256 -0.00152 0.00457
F15 -0.00626 0.02694 -0.03013
F16 0.00398 -0.00391 -0.01090
F17 0.00059 -0.00062 0.00474
F18 -0.00165 0.00127 0.00486
F19 -0.00174 0.00068 0.00444
F20 0.00218 0.00083 0.00468
F21 0.00402 -0.00327 -0.01035
F22 0.00254 -0.00185 0.00519
F23 -0.00160 0.00112 0.00526
F24 -0.00214 0.00055 0.00422
F25 -0.02246 -0.00305 -0.02597
F26 0.00115 0.00047 0.00290
F27 0.00096 -0.00035 0.00458
F28 0.00216 -0.00154 0.00500
Ni1 -0.00082 0.00171 -0.00625
Ni2 0.00215 0.00001 -0.00833
Ni3 0.00038 -0.00009 -0.01083
Ni4 -0.00144 0.00075 -0.00813
Ni5 0.00637 0.00490 -0.00361
Ni6 0.01175 0.00015 0.04336
Ni7 0.00085 -0.00039 -0.00738
Ni8 0.00007 -0.00045 -0.00926
Fe1 0.00028 0.00120 -0.00958
Fe2 -0.00097 0.00045 -0.00956
Fe3 -0.00481 -0.00600 -0.00513
Fe4 -0.04336 0.00883 0.17146
Fe5 -0.00131 -0.01063 -0.00783
Fe6 0.00170 -0.00075 -0.00953
Fe7 -0.00275 0.00052 -0.00681
Fe8 -0.00108 0.00071 -0.00949
Fe9 0.00883 0.00636 -0.00602
Fe10 0.00063 -0.00051 -0.00876
O1 -0.00042 -0.00056 0.00757
O2 -0.00095 -0.00246 0.00513
O3 -0.00151 0.00018 0.00836
O4 -0.00406 0.00088 0.00822

Fe5 moved by 0.01500 -0.00005 -0.00004
F1 -0.00415 0.00056 0.00182
F2 0.00177 -0.00004 -0.00068
F3 0.01341 -0.00636 -0.00039
F4 -0.00093 0.00107 -0.00010
F5 0.00071 0.00001 0.00104
F6 -0.00061 -0.00002 -0.00098
F7 0.00810 0.00690 0.00185
F8 0.00114 -0.00061 0.00023
F9 0.00001 0.00017 -0.00091
F10 -0.00024 0.00034 -0.00019
F11 0.00058 0.00141 0.00181
F12 0.00106 0.00082 -0.00014
F13 -0.00081 0.00072 0.00033
F14 0.00083 -0.00028 -0.00028
F15 0.02560 -0.01261 0.01989
F16 -0.00015 -0.00127 -0.00120
F17 -0.00266 -0.00027 -0.00045
F18 0.00029 0.00003 0.00002
F19 -0.00004 -0.00039 -0.00049
F20 0.00005 0.00038 -0.00003
F21 0.02437 0.00712 -0.01484
F22 0.00083 -0.00080 0.00053
F23 0.00002 0.00007 0.00042
F24 0.00004 -0.00065 0.00024
F25 -0.00300 -0.00090 0.00031
F26 -0.00213 0.00034 -0.00044
F27 -0.00080 0.00078 -0.00036
F28 0.00028 -0.00054 0.00015
Ni1 0.01138 0.00169 0.00149
Ni2 -0.00809 -0.00072 -0.00284
Ni3 0.00005 0.00017 0.00007
Ni4 -0.00105 0.00031 0.00062
Ni5 0.00005 0.00040 0.00011
Ni6 0.02141 -0.00039 -0.00228
Ni7 0.00558 0.00719 0.01148
Ni8 -0.00062 0.00004 -0.00007
Fe1 0.00037 0.00087 0.00009
Fe2 0.00022 -0.00018 0.00044
Fe3 -0.00128 0.00029 -0.00042
Fe4 -0.00159 -0.01146 0.00123
Fe5 -0.12200 -0.02429 -0.01888
Fe6 0.00025 0.00011 0.00022
Fe7 0.00085 -0.01065 -0.01595
Fe8 0.00006 -0.00007 0.00054
Fe9 0.01478 0.03964 0.00620
Fe10 -0.00031 0.00006 0.00034
O1 0.00298 0.00054 0.00238
O2 0.00886 0.00315 0.00291
O3 -0.00226 -0.00214 0.00285
O4 0.00681 -0.00054 0.00233

Fe5 moved by -0.01500 0.00005 0.00004
F1 0.00248 0.00028 -0.00046
F2 -0.00202 -0.00012 0.00039
F3 -0.01173 0.00370 0.00185
F4 -0.00103 0.00105 0.00013
F5 0.00065 0.00006 0.00122
F6 -0.00032 -0.00011 -0.00075
F7 -0.00481 -0.00281 -0.00201
F8 0.00126 -0.00067 0.00044
F9 -0.00005 0.00020 -0.00074
F10 -0.00065 0.00030 -0.00004
F11 -0.00008 -0.00161 -0.00154
F12 -0.00118 -0.00235 0.00169
F13 -0.00073 0.00068 0.00051
F14 0.00088 -0.00032 -0.00011
F15 -0.03154 0.01421 -0.02183
F16 0.00057 0.00061 0.00113
F17 0.00432 0.00015 0.00388
F18 0.00032 0.00027 0.00024
F19 -0.00010 -0.00036 -0.00029
F20 0.00007 0.00027 0.00022
F21 -0.02095 -0.00591 0.01426
F22 0.00085 -0.00077 0.00053
F23 -0.00004 0.00010 0.00056
F24 0.00000 -0.00032 0.00033
F25 0.00273 -0.00074 0.00043
F26 0.00305 0.00134 -0.00075
F27 -0.00074 0.00073 -0.00019
F28 0.00034 -0.00057 0.00032
Ni1 -0.01238 0.00132 -0.00290
Ni2 0.01202 0.00077 -0.00215
Ni3 0.00008 0.00021 -0.00024
Ni4 -0.00119 0.00067 0.00044
Ni5 -0.00003 -0.00058 0.00031
Ni6 -0.02062 0.00028 0.00174
Ni7 -0.00395 -0.00752 -0.01571
Ni8 -0.00055 0.00004 -0.00037
Fe1 -0.00012 0.00084 -0.00096
Fe2 0.00017 -0.00016 0.00009
Fe3 0.00159 -0.00017 -0.00028
Fe4 0.00090 0.01326 -0.00265
Fe5 0.12442 0.01893 0.01990
Fe6 0.00031 0.00005 -0.00011
Fe7 -0.00381 0.01012 0.01334
Fe8 0.00003 -0.00004 0.00018
Fe9 -0.00872 -0.03847 -0.01271
Fe10 -0.00038 0.00004 0.00003
O1 -0.00302 -0.00172 0.00029
O2 -0.01315 -0.00680 -0.00166
O3 0.00012 0.00189 0.00146
O4 -0.01321 -0.00026 0.00257

Fe5 moved by -0.00650 0.01352 -0.00001
F1 0.00171 -0.00011 -0.00061
F2 -0.00076 -0.00127 0.00063
F3 -0.00751 0.00795 0.00162
F4 -0.00083 0.00105 -0.00016
F5 0.00074 0.00000 0.00096
F6 -0.00045 -0.00012 -0.00101
F7 0.00191 0.04147 0.02430
F8 0.00108 -0.00056 0.00007
F9 0.00004 0.00014 -0.00100
F10 -0.00050 0.00022 -0.00027
F11 0.00182 0.00162 -0.00174
F12 0.00051 -0.00367 0.00060
F13 -0.00083 0.00075 0.00024
F14 0.00080 -0.00026 -0.00037
F15 -0.02779 0.01283 -0.02205
F16 -0.00066 0.00147 0.00025
F17 0.00185 -0.00257 0.00328
F18 0.00031 0.00007 -0.00001
F19 -0.00002 -0.00041 -0.00056
F20 0.00004 0.00040 -0.00001
F21 0.00081 0.00673 -0.00180
F22 0.00082 -0.00075 0.00040
F23 0.00006 0.00005 0.00032
F24 0.00004 -0.00037 0.00009
F25 0.00080 -0.00416 0.00032
F26 0.00126 0.00248 0.00004
F27 -0.00083 0.00079 -0.00044
F28 0.00024 -0.00053 0.00007
Ni1 -0.00504 0.01355 -0.00301
Ni2 0.00653 0.00761 -0.01486
Ni3 0.00002 0.00026 0.00023
Ni4 -0.00132 0.00071 0.00058
Ni5 0.00052 0.00017 0.00090
Ni6 -0.00977 -0.00650 -0.00418
Ni7 0.00515 -0.01154 -0.00225
Ni8 -0.00061 0.00001 0.00010
Fe1 -0.00006 0.00079 0.00020
Fe2 0.00024 -0.00019 0.00061
Fe3 0.00108 -0.00119 0.00014
Fe4 -0.01289 0.02287 0.00630
Fe5 0.03520 -0.15459 -0.02028
Fe6 0.00025 0.00013 0.00040
Fe7 -0.01187 -0.00587 0.01232
Fe8 0.00008 -0.00008 0.00071
Fe9 0.03222 0.02697 -0.01468
Fe10 -0.00043 0.00007 0.00055
O1 -0.00034 0.00298 -0.00006
O2 0.00026 0.03622 0.02604
O3 -0.00226 -0.00252 0.00111
O4 -0.01159 0.00690 0.00597

Fe5 moved by 0.00650 -0.01352 0.00001
F1 -0.00347 0.00087 0.00188
F2 0.00048 0.00113 -0.00091
F3 0.00936 -0.01046 -0.00014
F4 -0.00112 0.00107 0.00020
F5 0.00062 0.00007 0.00132
F6 -0.00046 -0.00001 -0.00072
F7 0.00102 -0.04124 -0.02740
F8 0.00131 -0.00072 0.00062
F9 -0.00009 0.00024 -0.00064
F10 -0.00037 0.00042 0.00007
F11 -0.00137 -0.00187 0.00202
F12 -0.00062 0.00214 0.00097
F13 -0.00070 0.00065 0.00060
F14 0.00091 -0.00034 -0.00001
F15 0.02179 -0.01224 0.02035
F16 0.00109 -0.00213 -0.00034
F17 -0.00022 0.00253 0.00008
F18 0.00029 0.00022 0.00028
F19 -0.00013 -0.00033 -0.00023
F20 0.00010 0.00025 0.00021
F21 0.00055 -0.00693 0.00298
F22 0.00085 -0.00082 0.00069
F23 -0.00007 0.00012 0.00068
F24 0.00000 -0.00059 0.00050
F25 -0.00104 0.00259 0.00046
F26 -0.00036 -0.00084 -0.00123
F27 -0.00070 0.00072 -0.00010
F28 0.00037 -0.00059 0.00043
Ni1 0.00420 -0.01043 0.00164
Ni2 -0.00273 -0.00755 0.00990
Ni3 0.00012 0.00013 -0.00042
Ni4 -0.00093 0.00026 0.00047
Ni5 -0.00051 -0.00035 -0.00050
Ni6 0.01039 0.00638 0.00387
Ni7 -0.00345 0.01122 -0.00201
Ni8 -0.00056 0.00007 -0.00056
Fe1 0.00032 0.00093 -0.00108
Fe2 0.00015 -0.00014 -0.00010
Fe3 -0.00076 0.00131 -0.00087
Fe4 0.01243 -0.02118 -0.00800
Fe5 -0.03139 0.15331 0.02006
Fe6 0.00031 0.00002 -0.00032
Fe7 0.00887 0.00506 -0.01481
Fe8 0.00000 -0.00002 -0.00001
Fe9 -0.02638 -0.02602 0.00824
Fe10 -0.00026 0.00003 -0.00021
O1 0.00028 -0.00409 0.00278
O2 -0.00359 -0.03797 -0.02235
O3 0.00010 0.00225 0.00322
O4 0.00542 -0.00707 -0.00156

Fe5 moved by -0.00112 -0.00085 0.01493
F1 0.00452 -0.00312 0.01120
F2 0.00169 0.00034 -0.00422
F3 0.00969 -0.01018 0.01408
F4 0.00105 0.00002 -0.00459
F5 0.00241 -0.00109 -0.00369
F6 -0.00203 0.00087 -0.00547
F7 -0.00387 0.02837 0.03330
F8 -0.00045 0.00053 -0.00429
F9 0.00170 -0.00092 -0.00562
F10 0.00110 -0.00082 -0.00470
F11 0.00058 -0.00021 -0.00396
F12 -0.00055 -0.00098 -0.00212
F13 -0.00249 0.00173 -0.00433
F14 -0.00086 0.00079 -0.00494
F15 0.02161 -0.01579 0.03166
F16 0.00025 -0.00191 -0.00434
F17 0.00316 -0.00173 0.01067
F18 0.00233 -0.00098 -0.00467
F19 0.00151 -0.00136 -0.00511
F20 -0.00166 0.00145 -0.00470
F21 -0.02021 -0.00366 0.03184
F22 -0.00085 0.00020 -0.00403
F23 0.00157 -0.00093 -0.00420
F24 0.00178 -0.00150 -0.00443
F25 -0.00186 0.00015 -0.00354
F26 0.00026 0.00147 -0.00391
F27 -0.00246 0.00186 -0.00505
F28 -0.00142 0.00048 -0.00453
Ni1 0.00207 -0.00017 0.00243
Ni2 -0.00069 -0.00939 0.00626
Ni3 -0.00062 0.00063 0.00893
Ni4 -0.00130 -0.00050 0.00906
Ni5 0.00045 -0.00028 0.00845
Ni6 0.00230 0.00485 0.00403
Ni7 0.00938 0.00636 0.00822
Ni8 -0.00128 0.00053 0.00869
Fe1 0.00045 0.00128 0.00853
Fe2 0.00139 -0.00080 0.00997
Fe3 0.00152 -0.00081 0.01088
Fe4 -0.00596 -0.00110 0.00533
Fe5 -0.00798 -0.02237 -0.18323
Fe6 -0.00106 0.00088 0.00948
Fe7 -0.01654 0.00766 0.01389
Fe8 0.00117 -0.00082 0.01005
Fe9 0.00903 -0.01277 -0.05609
Fe10 -0.00170 0.00094 0.00981
O1 0.00008 0.00002 -0.00601
O2 0.00234 0.03552 0.04892
O3 -0.00137 -0.00049 -0.00255
O4 -0.00814 -0.00224 0.02865

Fe5 moved by 0.00112 0.00085 -0.01493
F1 -0.00621 0.00391 -0.00996
F2 -0.00195 -0.00054 0.00392
F3 -0.00781 0.00751 -0.01277
F4 -0.00300 0.00209 0.00462
F5 -0.00105 0.00116 0.00596
F6 0.00112 -0.00100 0.00372
F7 0.00706 -0.02616 -0.03416
F8 0.00283 -0.00179 0.00498
F9 -0.00175 0.00129 0.00397
F10 -0.00196 0.00145 0.00451
F11 -0.00015 0.00004 0.00423
F12 0.00043 -0.00056 0.00371
F13 0.00095 -0.00033 0.00516
F14 0.00257 -0.00139 0.00456
F15 -0.02779 0.01689 -0.03238
F16 0.00019 0.00127 0.00423
F17 -0.00144 0.00161 -0.00718
F18 -0.00174 0.00126 0.00492
F19 -0.00166 0.00063 0.00430
F20 0.00179 -0.00080 0.00489
F21 0.02291 0.00418 -0.03113
F22 0.00251 -0.00176 0.00511
F23 -0.00158 0.00110 0.00521
F24 -0.00174 0.00053 0.00500
F25 0.00155 -0.00175 0.00428
F26 0.00067 0.00019 0.00274
F27 0.00092 -0.00035 0.00450
F28 0.00203 -0.00159 0.00501
Ni1 -0.00303 0.00321 -0.00395
Ni2 0.00459 0.00926 -0.01117
Ni3 0.00076 -0.00024 -0.00911
Ni4 -0.00096 0.00146 -0.00799
Ni5 -0.00042 0.00009 -0.00802
Ni6 -0.00151 -0.00499 -0.00432
Ni7 -0.00754 -0.00662 -0.01240
Ni8 0.00012 -0.00046 -0.00914
Fe1 -0.00019 0.00045 -0.00940
Fe2 -0.00099 0.00047 -0.00944
Fe3 -0.00121 0.00094 -0.01163
Fe4 0.00535 0.00283 -0.00666
Fe5 0.01099 0.01768 0.18088
Fe6 0.00163 -0.00073 -0.00938
Fe7 0.01315 -0.00801 -0.01615
Fe8 -0.00109 0.00072 -0.00933
Fe9 -0.00305 0.01390 0.04953
Fe10 0.00100 -0.00083 -0.00944
O1 -0.00018 -0.00113 0.00869
O2 -0.00581 -0.03673 -0.04644
O3 -0.00078 0.00024 0.00689
O4 0.00150 0.00145 -0.02394

Fe6 moved by 0.01500 -0.00005 -0.00004
F1 -0.00061 0.00024 0.00136
F2 -0.00040 0.00009 0.00056
F3 0.00072 -0.00110 0.00075
F4 0.04303 -0.02159 -0.03118
F5 0.00101 0.00203 -0.00008
F6 -0.00004 -0.00020 -0.00021
F7 0.00137 0.00222 0.00061
F8 0.02752 0.01362 0.01724
F9 0.03831 -0.02103 -0.03376
F10 -0.00080 0.00049 0.00063
F11 0.00051 -0.00027 0.00086
F12 0.00134 -0.00085 0.00122
F13 0.00467 0.00519 0.00033
F14 0.00070 -0.00209 0.00180
F15 -0.00195 -0.00005 0.00081
F16 -0.00002 -0.00017 0.00067
F17 0.00074 -0.00009 0.00234
F18 -0.00180 0.00042 -0.00158
F19 -0.00338 -0.00093 -0.00045
F20 0.00032 0.00003 0.00076
F21 0.00041 0.00014 0.00126
F22 0.00611 0.00591 -0.00046
F23 -0.00231 0.00003 -0.00119
F24 -0.00022 -0.00024 0.00107
F25 0.00012 -0.00096 0.00108
F26 0.00021 0.00003 0.00136
F27 0.02542 0.01746 0.01546
F28 0.00262 -0.00051 0.00162
Ni1 -0.00087 0.00130 -0.00244
Ni2 0.00253 0.00075 -0.00222
Ni3 0.00005 0.00084 -0.00105
Ni4 0.02324 0.00041 0.00075
Ni5 -0.00009 -0.00006 -0.00115
Ni6 0.00048 -0.00017 -0.00153
Ni7 0.00004 -0.00065 -0.00338
Ni8 0.00884 0.03665 -0.00638
Fe1 -0.00158 -0.01275 -0.00468
Fe2 -0.00154 -0.01389 -0.00357
Fe3 0.00002 0.00017 -0.00183
Fe4 -0.00003 0.00072 -0.00220
Fe5 0.00145 -0.00179 -0.00194
Fe6 -0.19110 -0.00629 0.04276
Fe7 -0.00084 -0.00036 -0.00164
Fe8 0.02524 -0.00125 0.00435
Fe9 0.00290 0.00045 -0.00471
Fe10 -0.00176 0.00020 -0.00119
O1 -0.00045 0.00040 -0.00071
O2 -0.00194 -0.00157 0.00149
O3 -0.00499 -0.00075 0.00528
O4 -0.00315 -0.00016 0.00308

Fe6 moved by -0.01500 0.00005 0.00004
F1 -0.00108 0.00053 -0.00006
F2 0.00014 -0.00025 -0.00087
F3 0.00030 -0.00098 -0.00012
F4 -0.04238 0.02158 0.02824
F5 0.00038 -0.00195 0.00234
F6 -0.00089 0.00008 -0.00153
F7 0.00195 0.00170 -0.00095
F8 -0.02744 -0.01658 -0.01857
F9 -0.04040 0.02335 0.03505
F10 -0.00007 0.00015 -0.00086
F11 -0.00004 0.00006 -0.00060
F12 -0.00144 -0.00067 0.00034
F13 -0.00615 -0.00360 0.00033
F14 0.00100 0.00146 -0.00220
F15 -0.00247 0.00027 -0.00067
F16 0.00046 -0.00050 -0.00075
F17 0.00099 -0.00004 0.00113
F18 0.00236 -0.00023 0.00190
F19 0.00322 0.00015 -0.00034
F20 -0.00019 0.00063 -0.00058
F21 0.00096 -0.00028 -0.00019
F22 -0.00458 -0.00774 0.00177
F23 0.00233 0.00022 0.00214
F24 0.00026 -0.00072 -0.00050
F25 -0.00039 -0.00064 -0.00032
F26 0.00071 0.00162 -0.00255
F27 -0.02467 -0.01425 -0.01417
F28 -0.00200 -0.00059 -0.00116
Ni1 -0.00010 0.00182 0.00103
Ni2 0.00138 -0.00070 -0.00281
Ni3 0.00009 -0.00044 0.00089
Ni4 -0.02548 0.00052 0.00011
Ni5 0.00010 -0.00012 0.00157
Ni6 0.00029 -0.00001 0.00120
Ni7 0.00169 0.00026 -0.00088
Ni8 -0.01000 -0.03659 0.00592
Fe1 0.00194 0.01441 0.00386
Fe2 0.00181 0.01361 0.00406
Fe3 0.00030 -0.00005 0.00112
Fe4 -0.00045 0.00098 0.00071
Fe5 0.00151 -0.00170 0.00084
Fe6 0.19121 0.00674 -0.04251
Fe7 -0.00227 -0.00026 -0.00102
Fe8 -0.02514 0.00118 -0.00342
Fe9 0.00303 0.00063 -0.00182
Fe10 0.00106 -0.00010 0.00155
O1 0.00038 -0.00152 0.00341
O2 -0.00225 -0.00202 -0.00012
O3 0.00284 0.00053 -0.00102
O4 -0.00272 0.00009 0.00111

Fe6 moved by -0.00650 0.01352 -0.00001
F1 -0.00106 0.00052 -0.00002
F2 0.00012 -0.00024 -0.00083
F3 0.00037 -0.00093 -0.00010
F4 -0.03815 0.02473 0.02634
F5 0.00237 0.00115 0.00237
F6 -0.00082 0.00003 -0.00148
F7 0.00192 0.00171 -0.00089
F8 0.00311 0.00655 0.00060
F9 -0.03849 0.02582 0.03511
F10 -0.00014 0.00007 -0.00083
F11 -0.00003 0.00005 -0.00055
F12 -0.00057 -0.00119 -0.00051
F13 0.00239 0.03261 -0.01517
F14 -0.00003 0.00165 -0.00162
F15 -0.00245 0.00026 -0.00063
F16 0.00045 -0.00048 -0.00071
F17 0.00092 -0.00008 0.00115
F18 0.00079 -0.00238 0.00172
F19 0.00068 -0.00371 -0.00009
F20 -0.00026 0.00064 -0.00054
F21 0.00095 -0.00028 -0.00015
F22 0.00517 0.04040 -0.02345
F23 0.00107 -0.00174 0.00199
F24 0.00032 -0.00062 -0.00047
F25 -0.00037 -0.00065 -0.00027
F26 -0.00030 0.00226 -0.00162
F27 0.00063 0.00832 -0.00025
F28 -0.00149 -0.00151 -0.00177
Ni1 -0.00060 0.00121 0.00095
Ni2 0.00200 -0.00082 -0.00152
Ni3 0.00075 0.00041 0.00079
Ni4 -0.01262 -0.00659 0.00582
Ni5 0.00006 -0.00010 0.00152
Ni6 0.00029 -0.00001 0.00112
Ni7 0.00099 0.00044 -0.00227
Ni8 0.02891 0.02478 0.00630
Fe1 -0.01052 0.02264 -0.00188
Fe2 -0.01168 0.02208 -0.00386
Fe3 0.00031 -0.00006 0.00101
Fe4 -0.00044 0.00097 0.00062
Fe5 0.00153 -0.00166 0.00078
Fe6 0.07617 -0.18471 -0.03289
Fe7 -0.00181 0.00011 -0.00096
Fe8 -0.01169 -0.00721 0.00417
Fe9 0.00300 0.00058 -0.00192
Fe10 0.00044 -0.00119 0.00148
O1 0.00177 0.00087 0.00273
O2 -0.00214 -0.00198 -0.00024
O3 0.00102 -0.00284 -0.00041
O4 -0.00281 0.00010 0.00133

Fe6 moved by 0.00650 -0.01352 0.00001
F1 -0.00062 0.00025 0.00131
F2 -0.00038 0.00008 0.00052
F3 0.00065 -0.00115 0.00073
F4 0.03908 -0.02366 -0.02903
F5 -0.00102 -0.00112 -0.00011
F6 -0.00011 -0.00015 -0.00026
F7 0.00139 0.00220 0.00055
F8 -0.00057 -0.00765 0.00025
F9 0.03583 -0.02451 -0.03381
F10 -0.00074 0.00056 0.00060
F11 0.00050 -0.00027 0.00082
F12 0.00048 -0.00034 0.00206
F13 -0.00450 -0.03429 0.01798
F14 0.00173 -0.00227 0.00122
F15 -0.00196 -0.00003 0.00077
F16 -0.00001 -0.00018 0.00062
F17 0.00080 -0.00004 0.00231
F18 -0.00014 0.00270 -0.00141
F19 -0.00079 0.00302 -0.00072
F20 0.00038 0.00001 0.00072
F21 0.00041 0.00013 0.00122
F22 -0.00275 -0.03881 0.02226
F23 -0.00115 0.00183 -0.00102
F24 -0.00028 -0.00035 0.00104
F25 0.00011 -0.00095 0.00104
F26 0.00120 -0.00061 0.00042
F27 -0.00227 -0.00692 -0.00044
F28 0.00214 0.00042 0.00225
Ni1 -0.00038 0.00191 -0.00236
Ni2 0.00192 0.00087 -0.00350
Ni3 -0.00062 -0.00003 -0.00095
Ni4 0.01044 0.00748 -0.00471
Ni5 -0.00005 -0.00009 -0.00110
Ni6 0.00048 -0.00017 -0.00145
Ni7 0.00073 -0.00082 -0.00199
Ni8 -0.03005 -0.02471 -0.00677
Fe1 0.01080 -0.02093 0.00081
Fe2 0.01206 -0.02245 0.00460
Fe3 0.00000 0.00018 -0.00171
Fe4 -0.00005 0.00073 -0.00211
Fe5 0.00143 -0.00184 -0.00187
Fe6 -0.07614 0.18481 0.03301
Fe7 -0.00129 -0.00074 -0.00169
Fe8 0.01168 0.00721 -0.00349
Fe9 0.00293 0.00050 -0.00461
Fe10 -0.00113 0.00130 -0.00111
O1 -0.00183 -0.00194 -0.00003
O2 -0.00204 -0.00159 0.00160
O3 -0.00320 0.00258 0.00467
O4 -0.00305 -0.00016 0.00286

Fe6 moved by -0.00112 -0.00085 0.01493
F1 -0.00246 0.00137 -0.00404
F2 0.00163 -0.00115 -0.00492
F3 0.00001 -0.00081 -0.00272
F4 -0.03903 0.02101 0.03687
F5 0.00045 -0.00024 -0.00259
F6 -0.00206 0.00104 -0.00554
F7 0.00365 0.00028 -0.00527
F8 0.02116 0.00215 0.02624
F9 -0.04202 0.02631 0.04600
F10 0.00117 -0.00067 -0.00481
F11 -0.00158 0.00096 -0.00468
F12 -0.00073 -0.00147 -0.00252
F13 0.00419 -0.02571 0.02866
F14 0.00043 0.00156 -0.00470
F15 -0.00395 0.00119 -0.00479
F16 0.00183 -0.00140 -0.00472
F17 0.00060 0.00011 -0.00131
F18 -0.00381 0.00244 0.01048
F19 0.00202 -0.00125 -0.00438
F20 -0.00176 0.00138 -0.00469
F21 0.00262 -0.00149 -0.00436
F22 0.00442 -0.03138 0.03248
F23 -0.00402 0.00298 0.01217
F24 0.00175 -0.00165 -0.00460
F25 -0.00177 0.00027 -0.00426
F26 0.00091 0.00171 -0.00477
F27 0.01818 0.00326 0.02458
F28 -0.00163 -0.00097 -0.00410
Ni1 -0.00072 0.00178 0.00536
Ni2 0.00234 -0.00032 0.00272
Ni3 -0.00034 0.00032 0.00829
Ni4 -0.00780 -0.00432 0.00496
Ni5 0.00073 -0.00052 0.00938
Ni6 -0.00027 0.00047 0.00889
Ni7 0.00129 -0.00046 0.00367
Ni8 -0.01193 -0.00064 -0.04368
Fe1 0.00399 0.00716 0.00354
Fe2 0.00459 0.00680 0.00539
Fe3 0.00157 -0.00077 0.00942
Fe4 -0.00162 0.00171 0.00885
Fe5 0.00168 -0.00126 0.00897
Fe6 0.05706 -0.00438 -0.17876
Fe7 -0.00118 -0.00059 0.00357
Fe8 -0.00625 -0.00565 0.00445
Fe9 0.00321 0.00109 0.00605
Fe10 -0.00151 0.00099 0.01156
O1 -0.00153 0.00118 -0.00267
O2 -0.00189 -0.00211 -0.00548
O3 0.00118 0.00036 -0.00396
O4 -0.00274 -0.00064 -0.00420

Fe6 moved by 0.00112 0.00085 -0.01493
F1 0.00078 -0.00061 0.00532
F2 -0.00189 0.00099 0.00461
F3 0.00101 -0.00127 0.00335
F4 0.03962 -0.02049 -0.03812
F5 0.00089 0.00031 0.00489
F6 0.00114 -0.00117 0.00379
F7 -0.00033 0.00364 0.00492
F8 -0.01946 -0.00378 -0.02556
F9 0.03904 -0.02394 -0.04576
F10 -0.00204 0.00130 0.00460
F11 0.00204 -0.00117 0.00495
F12 0.00063 -0.00003 0.00408
F13 -0.00574 0.02569 -0.02763
F14 0.00131 -0.00217 0.00430
F15 -0.00046 -0.00097 0.00492
F16 -0.00140 0.00074 0.00461
F17 0.00113 -0.00023 0.00479
F18 0.00441 -0.00220 -0.01026
F19 -0.00217 0.00053 0.00359
F20 0.00189 -0.00073 0.00487
F21 -0.00123 0.00134 0.00542
F22 -0.00270 0.03158 -0.03176
F23 0.00399 -0.00281 -0.01109
F24 -0.00169 0.00068 0.00518
F25 0.00149 -0.00186 0.00505
F26 -0.00002 -0.00006 0.00358
F27 -0.01912 -0.00142 -0.02514
F28 0.00227 -0.00016 0.00458
Ni1 -0.00025 0.00134 -0.00677
Ni2 0.00157 0.00036 -0.00775
Ni3 0.00048 0.00006 -0.00846
Ni4 0.00563 0.00526 -0.00380
Ni5 -0.00072 0.00034 -0.00896
Ni6 0.00104 -0.00064 -0.00922
Ni7 0.00043 0.00009 -0.00792
Ni8 0.01078 0.00070 0.04323
Fe1 -0.00371 -0.00548 -0.00430
Fe2 -0.00423 -0.00710 -0.00494
Fe3 -0.00125 0.00090 -0.01012
Fe4 0.00114 -0.00001 -0.01034
Fe5 0.00128 -0.00223 -0.01008
Fe6 -0.05608 0.00380 0.17833
Fe7 -0.00193 -0.00004 -0.00622
Fe8 0.00624 0.00560 -0.00384
Fe9 0.00272 0.00000 -0.01258
Fe10 0.00082 -0.00088 -0.01116
O1 0.00150 -0.00227 0.00535
O2 -0.00231 -0.00149 0.00685
O3 -0.00334 -0.00059 0.00818
O4 -0.00314 0.00056 0.00841

Fe7 moved by 0.01500 -0.00005 -0.00004
F1 -0.00120 -0.00023 0.00066
F2 0.00002 -0.00019 -0.00056
F3 -0.00123 -0.00039 0.00085
F4 -0.00145 0.00056 0.00127
F5 0.00083 -0.00006 0.00073
F6 -0.00060 0.00002 -0.00125
F7 0.00123 0.00190 -0.00180
F8 0.00117 0.00021 -0.00077
F9 0.00006 0.00008 -0.00124
F10 -0.00030 0.00023 -0.00050
F11 0.00015 0.00004 -0.00028
F12 0.00529 0.00214 0.00109
F13 -0.00102 0.00069 -0.00001
F14 0.00070 -0.00018 -0.00059
F15 -0.00044 -0.00067 0.00004
F16 0.00031 -0.00040 -0.00043
F17 0.04749 -0.02811 0.03753
F18 0.00335 0.00076 -0.00180
F19 0.00007 -0.00046 -0.00076
F20 -0.00008 0.00042 -0.00030
F21 -0.00197 0.00028 0.00137
F22 -0.00033 -0.00047 -0.00031
F23 0.00021 -0.00002 0.00006
F24 0.00016 -0.00058 -0.00012
F25 -0.00030 -0.00083 -0.00001
F26 0.01431 0.00517 -0.01202
F27 -0.00084 0.00095 -0.00070
F28 0.00013 -0.00047 -0.00016
Ni1 0.00915 0.02861 0.00288
Ni2 0.00211 -0.03428 -0.01345
Ni3 0.00002 0.00022 0.00067
Ni4 -0.01329 0.00041 -0.00247
Ni5 0.00009 -0.00012 0.00097
Ni6 0.00044 0.00000 0.00109
Ni7 0.06826 0.00131 -0.00486
Ni8 -0.00112 -0.00003 0.00043
Fe1 0.00336 0.01005 0.00744
Fe2 0.00032 -0.00020 0.00108
Fe3 0.00028 -0.00004 0.00045
Fe4 -0.00100 0.00125 0.00042
Fe5 0.00382 -0.01223 -0.01606
Fe6 0.00100 0.00013 0.00049
Fe7 -0.22322 0.02121 -0.03666
Fe8 0.00011 -0.00013 0.00118
Fe9 0.01562 -0.00025 -0.00001
Fe10 -0.00046 0.00013 0.00100
O1 0.04386 -0.02774 0.04483
O2 0.03091 0.02663 -0.02132
O3 -0.00559 -0.00189 0.00614
O4 -0.00033 0.00660 0.00576

Fe7 moved by -0.01500 0.00005 0.00004
F1 -0.00050 0.00100 0.00064
F2 -0.00029 0.00002 0.00025
F3 0.00239 -0.00165 -0.00021
F4 -0.00051 0.00154 -0.00127
F5 0.00053 0.00013 0.00154
F6 -0.00034 -0.00014 -0.00047
F7 0.00207 0.00199 0.00143
F8 0.00121 -0.00148 0.00143
F9 -0.00010 0.00029 -0.00042
F10 -0.00058 0.00041 0.00026
F11 0.00032 -0.00026 0.00054
F12 -0.00530 -0.00359 0.00046
F13 -0.00051 0.00071 0.00085
F14 0.00100 -0.00041 0.00020
F15 -0.00395 0.00086 0.00012
F16 0.00014 -0.00027 0.00035
F17 -0.04954 0.03097 -0.03685
F18 -0.00275 -0.00050 0.00205
F19 -0.00020 -0.00029 -0.00001
F20 0.00020 0.00023 0.00049
F21 0.00334 -0.00041 -0.00032
F22 0.00200 -0.00109 0.00134
F23 -0.00023 0.00019 0.00089
F24 -0.00012 -0.00038 0.00068
F25 0.00005 -0.00078 0.00076
F26 -0.01447 -0.00431 0.01203
F27 -0.00070 0.00055 0.00014
F28 0.00047 -0.00064 0.00063
Ni1 -0.01012 -0.02548 -0.00432
Ni2 0.00180 0.03435 0.00841
Ni3 0.00012 0.00016 -0.00083
Ni4 0.01113 0.00062 0.00354
Ni5 -0.00008 -0.00006 -0.00054
Ni6 0.00032 -0.00019 -0.00142
Ni7 -0.06625 -0.00163 0.00073
Ni8 -0.00005 0.00011 -0.00085
Fe1 -0.00324 -0.00831 -0.00832
Fe2 0.00007 -0.00013 -0.00054
Fe3 0.00004 0.00016 -0.00115
Fe4 0.00051 0.00047 -0.00189
Fe5 -0.00084 0.00860 0.01470
Fe6 -0.00046 0.00003 -0.00036
Fe7 0.22033 -0.02457 0.03483
Fe8 -0.00002 0.00003 -0.00045
Fe9 -0.00969 0.00137 -0.00651
Fe10 -0.00024 -0.00002 -0.00062
O1 -0.04235 0.02486 -0.03947
O2 -0.03272 -0.02826 0.02071
O3 0.00345 0.00151 -0.00191
O4 -0.00530 -0.00631 -0.00126

Fe7 moved by -0.00650 0.01352 -0.00001
F1 -0.00163 -0.00003 -0.00025
F2 -0.00023 -0.00006 0.00025
F3 0.00127 -0.00252 -0.00030
F4 -0.00177 -0.00013 -0.00090
F5 0.00054 0.00012 0.00151
F6 -0.00033 -0.00014 -0.00052
F7 0.00335 0.00103 -0.00066
F8 0.00200 -0.00201 0.00102
F9 -0.00013 0.00025 -0.00044
F10 -0.00057 0.00039 0.00025
F11 0.00038 -0.00009 0.00049
F12 -0.00198 0.01573 0.01387
F13 -0.00057 0.00071 0.00082
F14 0.00099 -0.00040 0.00018
F15 -0.00299 0.00199 0.00054
F16 0.00009 -0.00020 0.00030
F17 -0.04907 0.02894 -0.03583
F18 -0.00164 0.00183 0.00170
F19 -0.00020 -0.00029 -0.00005
F20 0.00020 0.00024 0.00046
F21 0.00132 0.00013 0.00199
F22 0.00133 -0.00042 0.00124
F23 -0.00017 0.00020 0.00087
F24 -0.00010 -0.00039 0.00066
F25 -0.00006 -0.00093 0.00082
F26 0.00061 0.00721 -0.00145
F27 -0.00068 0.00057 0.00010
F28 0.00045 -0.00064 0.00061
Ni1 0.02029 0.02162 -0.00458
Ni2 -0.02632 0.06191 -0.00078
Ni3 0.00012 0.00016 -0.00078
Ni4 0.00441 0.00734 -0.00855
Ni5 -0.00008 -0.00002 -0.00052
Ni6 0.00070 -0.00091 -0.00111
Ni7 -0.02994 -0.01451 0.00961
Ni8 -0.00033 -0.00024 -0.00063
Fe1 0.00529 -0.01104 0.00182
Fe2 0.00009 -0.00014 -0.00050
Fe3 0.00004 0.00011 -0.00108
Fe4 0.00009 0.00126 -0.00197
Fe5 -0.00881 -0.00716 0.01180
Fe6 -0.00008 0.00047 -0.00036
Fe7 0.11581 -0.18992 0.03930
Fe8 -0.00003 0.00003 -0.00039
Fe9 -0.00269 0.01443 -0.00390
Fe10 -0.00024 -0.00002 -0.00057
O1 -0.03859 0.03180 -0.04087
O2 0.00212 0.00412 -0.00210
O3 0.00047 -0.00378 -0.00139
O4 0.00730 0.03342 0.02028

Fe7 moved by 0.00650 -0.01352 0.00001
F1 -0.00004 0.00081 0.00152
F2 -0.00003 -0.00010 -0.00055
F3 -0.00022 0.00033 0.00094
F4 -0.00016 0.00218 0.00089
F5 0.00082 -0.00006 0.00075
F6 -0.00059 0.00001 -0.00124
F7 -0.00006 0.00288 0.00029
F8 0.00037 0.00074 -0.00035
F9 0.00009 0.00013 -0.00121
F10 -0.00030 0.00024 -0.00046
F11 0.00008 -0.00013 -0.00022
F12 0.00213 -0.01576 -0.01104
F13 -0.00099 0.00069 0.00001
F14 0.00072 -0.00022 -0.00057
F15 -0.00139 -0.00184 -0.00042
F16 0.00034 -0.00046 -0.00041
F17 0.04653 -0.02711 0.03658
F18 0.00224 -0.00158 -0.00144
F19 0.00005 -0.00044 -0.00079
F20 -0.00007 0.00041 -0.00028
F21 0.00006 -0.00029 -0.00093
F22 0.00032 -0.00114 -0.00015
F23 0.00017 -0.00004 0.00016
F24 0.00015 -0.00058 -0.00009
F25 -0.00022 -0.00065 -0.00003
F26 0.00025 -0.00567 0.00027
F27 -0.00086 0.00096 -0.00065
F28 0.00018 -0.00047 -0.00013
Ni1 -0.02128 -0.01851 0.00313
Ni2 0.03031 -0.06217 -0.00412
Ni3 0.00001 0.00023 0.00063
Ni4 -0.00673 -0.00625 0.00963
Ni5 0.00009 -0.00016 0.00094
Ni6 0.00004 0.00074 0.00078
Ni7 0.03167 0.01414 -0.01388
Ni8 -0.00082 0.00030 0.00018
Fe1 -0.00504 0.01269 -0.00268
Fe2 0.00030 -0.00019 0.00104
Fe3 0.00028 0.00001 0.00038
Fe4 -0.00058 0.00045 0.00049
Fe5 0.01189 0.00376 -0.01311
Fe6 0.00063 -0.00031 0.00047
Fe7 -0.11649 0.19036 -0.04161
Fe8 0.00011 -0.00013 0.00112
Fe9 0.00857 -0.01344 -0.00267
Fe10 -0.00046 0.00013 0.00095
O1 0.04087 -0.03376 0.04645
O2 -0.00651 -0.00810 0.00383
O3 -0.00253 0.00362 0.00561
O4 -0.01386 -0.03625 -0.01799

Fe7 moved by -0.00112 -0.00085 0.01493
F1 -0.00184 0.00093 -0.00165
F2 0.00089 -0.00062 -0.00292
F3 0.00083 -0.00150 0.01096
F4 -0.00070 0.00198 -0.00081
F5 0.00166 -0.00061 -0.00164
F6 -0.00140 0.00049 -0.00350
F7 0.00298 0.00360 -0.00127
F8 0.00062 0.00026 -0.00183
F9 0.00084 -0.00037 -0.00355
F10 0.00051 -0.00025 -0.00274
F11 -0.00088 0.00044 -0.00248
F12 -0.00284 0.01005 0.02296
F13 -0.00180 0.00103 -0.00235
F14 -0.00013 0.00034 -0.00292
F15 -0.00248 0.00013 -0.00344
F16 0.00117 -0.00104 -0.00272
F17 0.02647 -0.01552 0.02764
F18 0.00175 0.00034 -0.00371
F19 0.00084 -0.00094 -0.00308
F20 -0.00092 0.00097 -0.00262
F21 0.00134 -0.00120 -0.00224
F22 0.00002 -0.00092 -0.00165
F23 0.00094 -0.00054 -0.00217
F24 0.00099 -0.00115 -0.00241
F25 -0.00113 -0.00004 -0.00228
F26 -0.01213 -0.00361 0.02439
F27 -0.00154 0.00155 -0.00302
F28 -0.00070 0.00004 -0.00249
Ni1 0.00238 -0.00597 -0.02883
Ni2 -0.00389 -0.00761 -0.03424
Ni3 -0.00033 0.00043 0.00507
Ni4 -0.00174 -0.01510 0.01233
Ni5 0.00042 -0.00035 0.00535
Ni6 0.00077 0.00078 0.00552
Ni7 -0.00091 0.01016 -0.03623
Ni8 -0.00209 0.00098 0.00528
Fe1 0.01179 0.01052 0.00829
Fe2 0.00094 -0.00050 0.00588
Fe3 0.00090 -0.00036 0.00509
Fe4 -0.00062 -0.00002 0.00463
Fe5 -0.01258 0.00761 0.01444
Fe6 -0.00008 0.00031 0.00492
Fe7 -0.02339 0.03723 -0.15487
Fe8 0.00067 -0.00055 0.00593
Fe9 0.00380 -0.00135 0.00200
Fe10 -0.00111 0.00057 0.00570
O1 0.03807 -0.02994 0.06466
O2 -0.02571 -0.02230 0.02909
O3 -0.00332 0.00020 0.01757
O4 0.00273 0.02142 0.02593

Fe7 moved by 0.00112 0.00085 -0.01493
F1 0.00014 -0.00015 0.00298
F2 -0.00116 0.00046 0.00259
F3 0.00021 -0.00060 -0.01031
F4 -0.00126 0.00016 0.00084
F5 -0.00030 0.00068 0.00389
F6 0.00046 -0.00061 0.00176
F7 0.00042 0.00027 0.00096
F8 0.00177 -0.00154 0.00248
F9 -0.00088 0.00073 0.00189
F10 -0.00139 0.00089 0.00248
F11 0.00135 -0.00065 0.00275
F12 0.00273 -0.01072 -0.02111
F13 0.00026 0.00036 0.00317
F14 0.00182 -0.00093 0.00251
F15 -0.00203 0.00021 0.00352
F16 -0.00072 0.00036 0.00264
F17 -0.02544 0.01576 -0.02389
F18 -0.00112 -0.00001 0.00397
F19 -0.00097 0.00018 0.00232
F20 0.00105 -0.00032 0.00278
F21 0.00008 0.00105 0.00330
F22 0.00166 -0.00066 0.00269
F23 -0.00095 0.00071 0.00310
F24 -0.00094 0.00018 0.00297
F25 0.00087 -0.00156 0.00302
F26 0.01183 0.00468 -0.02493
F27 0.00002 -0.00004 0.00246
F28 0.00129 -0.00114 0.00295
Ni1 -0.00335 0.00907 0.02741
Ni2 0.00781 0.00775 0.02912
Ni3 0.00047 -0.00005 -0.00522
Ni4 -0.00049 0.01583 -0.01112
Ni5 -0.00041 0.00017 -0.00491
Ni6 0.00001 -0.00095 -0.00586
Ni7 0.00251 -0.01057 0.03184
Ni8 0.00089 -0.00088 -0.00568
Fe1 -0.01141 -0.00866 -0.00910
Fe2 -0.00054 0.00016 -0.00532
Fe3 -0.00058 0.00048 -0.00576
Fe4 0.00012 0.00171 -0.00612
Fe5 0.01564 -0.01126 -0.01592
Fe6 0.00063 -0.00015 -0.00480
Fe7 0.01793 -0.03680 0.14889
Fe8 -0.00058 0.00044 -0.00518
Fe9 0.00214 0.00239 -0.00854
Fe10 0.00042 -0.00047 -0.00531
O1 -0.03513 0.02692 -0.05992
O2 0.02295 0.01991 -0.02779
O3 0.00112 -0.00052 -0.01315
O4 -0.00889 -0.02226 -0.02139

Fe8 moved by 0.01500 -0.00005 -0.00004
F1 -0.00103 0.00050 0.00008
F2 0.00025 -0.00016 -0.00068
F3 0.00046 -0.00102 -0.00005
F4 -0.00112 -0.00040 -0.00199
F5 0.03316 0.01700 -0.01765
F6 -0.00390 -0.00031 -0.00148
F7 0.00189 0.00176 -0.00077
F8 0.00127 0.00154 0.00163
F9 0.03560 0.01877 -0.02272
F10 0.00179 0.00030 -0.00125
F11 0.00003 0.00007 -0.00049
F12 -0.00019 -0.00070 0.00041
F13 -0.00247 0.00124 0.00171
F14 0.03132 -0.02067 0.02602
F15 -0.00241 0.00023 -0.00051
F16 0.00039 -0.00062 -0.00059
F17 0.00083 -0.00005 0.00137
F18 0.00255 -0.00004 -0.00109
F19 0.00547 0.00299 -0.00116
F20 0.00041 0.00245 0.00150
F21 0.00091 -0.00025 -0.00002
F22 -0.00265 -0.00098 -0.00038
F23 0.00546 0.00338 -0.00074
F24 -0.00030 -0.00193 -0.00141
F25 -0.00046 -0.00065 -0.00018
F26 0.00041 0.00088 -0.00105
F27 0.03171 -0.02057 0.02522
F28 -0.00171 0.00017 0.00160
Ni1 -0.00047 0.00157 -0.00004
Ni2 0.00195 0.00000 -0.00196
Ni3 -0.00080 -0.01329 0.00391
Ni4 -0.00251 0.00075 0.00145
Ni5 0.00011 0.00042 0.00096
Ni6 0.00036 -0.00003 0.00090
Ni7 0.00090 -0.00018 -0.00148
Ni8 -0.00155 -0.01336 0.00436
Fe1 0.00013 0.00134 0.00019
Fe2 0.01008 0.03630 0.00671
Fe3 -0.00127 0.00033 0.00053
Fe4 -0.00040 0.00091 0.00035
Fe5 0.00150 -0.00170 0.00057
Fe6 0.02547 -0.00078 -0.00448
Fe7 -0.00148 -0.00036 -0.00070
Fe8 -0.19169 -0.01209 -0.01322
Fe9 0.00299 0.00061 -0.00217
Fe10 0.02477 -0.00080 -0.00455
O1 0.00001 -0.00063 0.00071
O2 -0.00207 -0.00182 -0.00004
O3 -0.00078 -0.00005 0.00134
O4 -0.00291 -0.00009 0.00134

Fe8 moved by -0.01500 0.00005 0.00004
F1 -0.00065 0.00027 0.00120
F2 -0.00052 0.00000 0.00037
F3 0.00056 -0.00106 0.00068
F4 -0.00084 0.00251 0.00202
F5 -0.03479 -0.01878 0.02222
F6 0.00300 0.00021 -0.00025
F7 0.00142 0.00216 0.00043
F8 0.00115 -0.00279 -0.00095
F9 -0.03265 -0.01658 0.01869
F10 -0.00268 0.00034 0.00103
F11 0.00043 -0.00028 0.00076
F12 0.00009 -0.00082 0.00114
F13 0.00091 0.00022 -0.00086
F14 -0.02811 0.01848 -0.02411
F15 -0.00201 -0.00001 0.00064
F16 0.00005 -0.00005 0.00049
F17 0.00089 -0.00007 0.00209
F18 -0.00193 0.00030 0.00136
F19 -0.00561 -0.00391 0.00020
F20 -0.00031 -0.00183 -0.00133
F21 0.00045 0.00010 0.00110
F22 0.00429 -0.00063 0.00144
F23 -0.00547 -0.00303 0.00188
F24 0.00036 0.00096 0.00197
F25 0.00019 -0.00095 0.00096
F26 0.00050 0.00076 -0.00015
F27 -0.03495 0.02387 -0.02822
F28 0.00234 -0.00136 -0.00113
Ni1 -0.00051 0.00155 -0.00137
Ni2 0.00197 0.00006 -0.00307
Ni3 0.00104 0.01366 -0.00413
Ni4 0.00026 0.00024 -0.00038
Ni5 -0.00011 -0.00060 -0.00054
Ni6 0.00040 -0.00015 -0.00123
Ni7 0.00082 -0.00021 -0.00278
Ni8 0.00028 0.01345 -0.00474
Fe1 0.00013 0.00037 -0.00105
Fe2 -0.00968 -0.03662 -0.00618
Fe3 0.00159 -0.00021 -0.00123
Fe4 -0.00009 0.00079 -0.00184
Fe5 0.00146 -0.00181 -0.00167
Fe6 -0.02487 0.00094 0.00438
Fe7 -0.00161 -0.00027 -0.00194
Fe8 0.19195 0.01180 0.01419
Fe9 0.00293 0.00048 -0.00436
Fe10 -0.02550 0.00089 0.00513
O1 -0.00007 -0.00048 0.00196
O2 -0.00211 -0.00176 0.00140
O3 -0.00140 -0.00019 0.00294
O4 -0.00295 0.00003 0.00284

Fe8 moved by -0.00650 0.01352 -0.00001
F1 -0.00064 0.00025 0.00123
F2 -0.00049 -0.00002 0.00041
F3 0.00055 -0.00106 0.00071
F4 -0.00229 0.00338 0.00138
F5 0.00199 0.00493 0.00183
F6 0.00084 -0.00306 -0.00033
F7 0.00140 0.00217 0.00047
F8 0.00296 0.00015 -0.00096
F9 0.00111 0.00484 0.00053
F10 -0.00143 -0.00048 0.00170
F11 0.00049 -0.00020 0.00079
F12 0.00006 -0.00086 0.00118
F13 -0.00020 -0.00277 -0.00026
F14 -0.02737 0.02401 -0.02588
F15 -0.00198 -0.00002 0.00068
F16 -0.00003 0.00000 0.00053
F17 0.00090 -0.00007 0.00211
F18 -0.00089 -0.00064 0.00215
F19 -0.00007 0.03931 0.02219
F20 0.00168 0.00134 -0.00139
F21 0.00043 0.00011 0.00115
F22 0.00222 -0.00381 0.00131
F23 -0.00124 0.03655 0.02140
F24 -0.00111 0.00171 0.00151
F25 0.00016 -0.00103 0.00101
F26 0.00054 0.00080 -0.00014
F27 -0.03530 0.02866 -0.03062
F28 0.00138 -0.00411 -0.00062
Ni1 -0.00048 0.00153 -0.00137
Ni2 0.00194 0.00001 -0.00310
Ni3 -0.01066 0.02166 0.00189
Ni4 -0.00030 -0.00067 -0.00040
Ni5 0.00043 0.00021 -0.00062
Ni6 0.00044 -0.00017 -0.00129
Ni7 0.00084 -0.00016 -0.00280
Ni8 -0.01120 0.02165 0.00075
Fe1 0.00075 0.00129 -0.00131
Fe2 0.02966 0.02462 -0.00671
Fe3 0.00096 -0.00122 -0.00134
Fe4 -0.00011 0.00080 -0.00192
Fe5 0.00145 -0.00181 -0.00175
Fe6 -0.01183 -0.00727 -0.00363
Fe7 -0.00165 -0.00025 -0.00205
Fe8 0.07189 -0.18117 0.01983
Fe9 0.00293 0.00047 -0.00443
Fe10 -0.01226 -0.00733 -0.00325
O1 -0.00012 -0.00037 0.00219
O2 -0.00211 -0.00177 0.00146
O3 -0.00128 -0.00014 0.00289
O4 -0.00293 0.00005 0.00289

Fe8 moved by 0.00650 -0.01352 0.00001
F1 -0.00105 0.00052 0.00007
F2 0.00023 -0.00014 -0.00071
F3 0.00047 -0.00102 -0.00008
F4 0.00034 -0.00126 -0.00134
F5 -0.00040 -0.00469 0.00023
F6 -0.00178 0.00292 -0.00138
F7 0.00191 0.00175 -0.00081
F8 -0.00056 -0.00144 0.00163
F9 -0.00140 -0.00464 -0.00198
F10 0.00056 0.00111 -0.00195
F11 -0.00003 -0.00002 -0.00052
F12 -0.00017 -0.00066 0.00037
F13 -0.00140 0.00412 0.00115
F14 0.03135 -0.02573 0.02810
F15 -0.00244 0.00024 -0.00054
F16 0.00047 -0.00067 -0.00062
F17 0.00083 -0.00005 0.00136
F18 0.00149 0.00095 -0.00188
F19 0.00043 -0.03670 -0.02066
F20 -0.00156 -0.00066 0.00158
F21 0.00093 -0.00025 -0.00008
F22 -0.00053 0.00225 -0.00028
F23 0.00082 -0.03979 -0.02284
F24 0.00115 -0.00267 -0.00095
F25 -0.00042 -0.00057 -0.00024
F26 0.00036 0.00085 -0.00107
F27 0.03119 -0.02588 0.02727
F28 -0.00071 0.00305 0.00105
Ni1 -0.00049 0.00158 -0.00004
Ni2 0.00197 0.00005 -0.00193
Ni3 0.01086 -0.02126 -0.00185
Ni4 -0.00194 0.00166 0.00147
Ni5 -0.00043 -0.00039 0.00105
Ni6 0.00033 -0.00001 0.00095
Ni7 0.00087 -0.00023 -0.00147
Ni8 0.00995 -0.02159 -0.00138
Fe1 -0.00049 0.00042 0.00045
Fe2 -0.02927 -0.02496 0.00723
Fe3 -0.00065 0.00134 0.00063
Fe4 -0.00038 0.00090 0.00043
Fe5 0.00150 -0.00168 0.00065
Fe6 0.01225 0.00751 0.00378
Fe7 -0.00145 -0.00037 -0.00060
Fe8 -0.07159 0.18098 -0.01883
Fe9 0.00299 0.00061 -0.00210
Fe10 0.01170 0.00735 0.00358
O1 0.00007 -0.00077 0.00047
O2 -0.00206 -0.00181 -0.00008
O3 -0.00088 -0.00014 0.00141
O4 -0.00293 -0.00012 0.00130

Fe8 moved by -0.00112 -0.00085 0.01493
F1 -0.00249 0.00140 -0.00411
F2 0.00158 -0.00128 -0.00503
F3 0.00015 -0.00085 -0.00285
F4 -0.00032 -0.00120 -0.00470
F5 -0.02994 -0.00745 0.03188
F6 -0.00229 0.00140 -0.00487
F7 0.00372 0.00025 -0.00533
F8 0.00112 -0.00098 -0.00361
F9 -0.02953 -0.00641 0.02980
F10 0.00121 0.00104 -0.00467
F11 -0.00162 0.00099 -0.00484
F12 -0.00058 -0.00040 -0.00258
F13 0.00450 -0.00137 0.01144
F14 0.03039 -0.02273 0.03669
F15 -0.00399 0.00121 -0.00486
F16 0.00192 -0.00130 -0.00483
F17 0.00061 0.00003 -0.00131
F18 0.00235 0.00085 -0.00481
F19 -0.00747 0.02325 0.02808
F20 0.00008 -0.00006 -0.00388
F21 0.00268 -0.00151 -0.00443
F22 -0.00101 0.00080 -0.00356
F23 -0.00813 0.02288 0.02898
F24 0.00045 -0.00257 -0.00404
F25 -0.00177 0.00025 -0.00437
F26 -0.00022 0.00123 -0.00416
F27 0.02913 -0.02218 0.03604
F28 0.00570 -0.00274 0.01183
Ni1 -0.00049 0.00158 0.00473
Ni2 0.00210 0.00000 0.00282
Ni3 -0.00252 -0.00629 0.00415
Ni4 -0.00101 0.00044 0.01090
Ni5 0.00038 -0.00033 0.00873
Ni6 -0.00028 0.00047 0.00907
Ni7 0.00093 -0.00029 0.00324
Ni8 -0.00313 -0.00627 0.00453
Fe1 -0.00044 0.00058 0.00812
Fe2 0.00395 -0.00968 -0.04496
Fe3 0.00141 -0.00063 0.01123
Fe4 -0.00162 0.00173 0.00901
Fe5 0.00167 -0.00123 0.00913
Fe6 0.00238 0.00677 0.00557
Fe7 -0.00075 -0.00074 0.00424
Fe8 0.00088 0.02708 -0.17494
Fe9 0.00321 0.00109 0.00617
Fe10 0.00216 0.00690 0.00553
O1 0.00040 -0.00051 -0.00513
O2 -0.00191 -0.00203 -0.00561
O3 -0.00063 -0.00055 -0.00416
O4 -0.00289 -0.00066 -0.00429

Fe8 moved by 0.00112 0.00085 -0.01493
F1 0.00082 -0.00064 0.00539
F2 -0.00186 0.00112 0.00471
F3 0.00088 -0.00123 0.00348
F4 -0.00161 0.00332 0.00470
F5 0.02965 0.00676 -0.02928
F6 0.00139 -0.00154 0.00314
F7 -0.00039 0.00367 0.00500
F8 0.00124 -0.00027 0.00429
F9 0.03122 0.00753 -0.03184
F10 -0.00207 -0.00039 0.00447
F11 0.00207 -0.00120 0.00512
F12 0.00046 -0.00111 0.00413
F13 -0.00607 0.00277 -0.01066
F14 -0.02654 0.02070 -0.03579
F15 -0.00042 -0.00100 0.00499
F16 -0.00150 0.00065 0.00471
F17 0.00113 -0.00016 0.00480
F18 -0.00175 -0.00059 0.00505
F19 0.00737 -0.02298 -0.02886
F20 0.00007 0.00069 0.00406
F21 -0.00129 0.00137 0.00552
F22 0.00265 -0.00238 0.00458
F23 0.00810 -0.02377 -0.02805
F24 -0.00042 0.00160 0.00464
F25 0.00148 -0.00184 0.00518
F26 0.00113 0.00041 0.00295
F27 -0.03283 0.02515 -0.03777
F28 -0.00508 0.00163 -0.01130
Ni1 -0.00048 0.00154 -0.00614
Ni2 0.00181 0.00006 -0.00785
Ni3 0.00273 0.00668 -0.00442
Ni4 -0.00124 0.00055 -0.00984
Ni5 -0.00039 0.00016 -0.00833
Ni6 0.00105 -0.00064 -0.00940
Ni7 0.00078 -0.00010 -0.00750
Ni8 0.00189 0.00635 -0.00487
Fe1 0.00071 0.00112 -0.00896
Fe2 -0.00354 0.00934 0.04550
Fe3 -0.00110 0.00076 -0.01192
Fe4 0.00114 -0.00003 -0.01050
Fe5 0.00127 -0.00224 -0.01024
Fe6 -0.00183 -0.00657 -0.00537
Fe7 -0.00237 0.00013 -0.00690
Fe8 -0.00089 -0.02716 0.17564
Fe9 0.00272 -0.00001 -0.01272
Fe10 -0.00285 -0.00683 -0.00524
O1 -0.00044 -0.00062 0.00778
O2 -0.00227 -0.00156 0.00700
O3 -0.00154 0.00028 0.00845
O4 -0.00298 0.00057 0.00851

Fe9 moved by 0.01500 -0.00005 -0.00004
F1 0.02627 -0.01841 0.02042
F2 -0.00038 -0.00119 -0.00162
F3 -0.00152 -0.00215 0.00017
F4 -0.00094 0.00098 -0.00016
F5 0.00072 0.00001 0.00102
F6 -0.00047 0.00000 -0.00103
F7 0.02429 0.01163 -0.01441
F8 0.00120 -0.00065 0.00033
F9 0.00001 0.00017 -0.00093
F10 -0.00043 0.00016 -0.00015
F11 -0.00270 -0.00029 -0.00026
F12 -0.00220 -0.00070 0.00094
F13 -0.00081 0.00072 0.00031
F14 0.00082 -0.00028 -0.00030
F15 -0.00427 0.00119 0.00154
F16 0.00202 -0.00038 -0.00069
F17 0.00770 -0.00151 -0.00228
F18 0.00037 0.00021 0.00005
F19 -0.00003 -0.00039 -0.00051
F20 -0.00013 0.00038 -0.00005
F21 0.00579 0.00421 0.00177
F22 0.00076 -0.00075 0.00041
F23 0.00003 0.00006 0.00040
F24 0.00024 -0.00045 0.00024
F25 0.00009 0.00120 0.00207
F26 0.00120 0.00194 -0.00133
F27 -0.00081 0.00078 -0.00039
F28 0.00027 -0.00053 0.00014
Ni1 0.00013 -0.00722 -0.01751
Ni2 0.00592 0.00694 0.00974
Ni3 0.00011 0.00019 0.00012
Ni4 -0.00091 0.00044 0.00088
Ni5 -0.00140 0.00018 0.00029
Ni6 -0.00105 -0.01232 0.00302
Ni7 -0.00880 -0.00040 -0.00304
Ni8 -0.00059 0.00008 -0.00003
Fe1 0.00013 0.00075 -0.00063
Fe2 0.00022 -0.00018 0.00048
Fe3 0.00031 0.00065 -0.00046
Fe4 0.02266 0.00001 -0.00509
Fe5 0.01325 0.03637 0.00877
Fe6 0.00022 0.00008 0.00026
Fe7 0.01112 -0.00060 0.00043
Fe8 0.00007 -0.00007 0.00058
Fe9 -0.11866 -0.02518 -0.00977
Fe10 -0.00037 0.00003 0.00037
O1 -0.00120 -0.00271 0.00256
O2 0.01232 0.00168 -0.00468
O3 0.00180 0.00049 0.00212
O4 0.00765 0.00483 0.00590

Fe9 moved by -0.01500 0.00005 0.00004
F1 -0.02917 0.02084 -0.02103
F2 0.00009 0.00103 0.00134
F3 0.00253 0.00005 0.00042
F4 -0.00100 0.00112 0.00018
F5 0.00063 0.00006 0.00124
F6 -0.00045 -0.00013 -0.00073
F7 -0.01880 -0.00632 0.01242
F8 0.00119 -0.00063 0.00035
F9 -0.00006 0.00021 -0.00071
F10 -0.00044 0.00047 -0.00006
F11 0.00314 0.00004 0.00052
F12 0.00211 -0.00082 0.00061
F13 -0.00075 0.00068 0.00052
F14 0.00091 -0.00034 -0.00009
F15 -0.00013 -0.00092 -0.00138
F16 -0.00158 -0.00028 0.00059
F17 -0.00551 0.00103 0.00627
F18 0.00022 0.00006 0.00021
F19 -0.00011 -0.00034 -0.00031
F20 0.00025 0.00028 0.00024
F21 -0.00439 -0.00399 -0.00036
F22 0.00091 -0.00082 0.00067
F23 -0.00003 0.00011 0.00062
F24 -0.00019 -0.00051 0.00034
F25 -0.00033 -0.00277 -0.00127
F26 -0.00032 -0.00029 0.00014
F27 -0.00073 0.00074 -0.00016
F28 0.00035 -0.00059 0.00034
Ni1 -0.00093 0.01041 0.01622
Ni2 -0.00211 -0.00684 -0.01473
Ni3 0.00002 0.00020 -0.00029
Ni4 -0.00134 0.00055 0.00018
Ni5 0.00140 -0.00037 0.00013
Ni6 0.00164 0.01221 -0.00331
Ni7 0.01052 0.00003 -0.00119
Ni8 -0.00056 -0.00001 -0.00043
Fe1 0.00012 0.00094 -0.00025
Fe2 0.00018 -0.00015 0.00004
Fe3 0.00001 -0.00052 -0.00025
Fe4 -0.02309 0.00173 0.00342
Fe5 -0.01023 -0.03979 -0.00982
Fe6 0.00034 0.00007 -0.00016
Fe7 -0.01419 -0.00017 -0.00308
Fe8 0.00001 -0.00003 0.00014
Fe9 0.12382 0.02400 0.00509
Fe10 -0.00033 0.00008 0.00000
O1 0.00116 0.00163 0.00015
O2 -0.01705 -0.00609 0.00706
O3 -0.00397 -0.00074 0.00217
O4 -0.01371 -0.00509 -0.00200

Fe9 moved by -0.00650 0.01352 -0.00001
F1 -0.03128 0.02225 -0.02608
F2 -0.00117 0.00207 0.00046
F3 0.00075 -0.00373 0.00070
F4 -0.00095 0.00098 -0.00010
F5 0.00075 -0.00001 0.00094
F6 -0.00050 0.00000 -0.00099
F7 0.00307 0.00837 -0.00298
F8 0.00115 -0.00061 0.00017
F9 0.00005 0.00014 -0.00102
F10 -0.00042 0.00044 -0.00035
F11 0.00090 -0.00324 -0.00007
F12 0.00064 0.00067 0.00129
F13 -0.00084 0.00074 0.00023
F14 0.00078 -0.00026 -0.00039
F15 -0.00022 -0.00223 -0.00092
F16 -0.00029 -0.00144 0.00110
F17 -0.00060 0.00438 0.00701
F18 0.00048 0.00014 -0.00008
F19 -0.00001 -0.00041 -0.00056
F20 0.00008 0.00026 -0.00008
F21 -0.00188 0.05102 0.03182
F22 0.00073 -0.00072 0.00026
F23 0.00005 0.00004 0.00028
F24 -0.00003 -0.00058 0.00003
F25 0.00160 0.00083 -0.00175
F26 0.00139 -0.00134 -0.00086
F27 -0.00083 0.00080 -0.00047
F28 0.00024 -0.00051 0.00004
Ni1 -0.00953 -0.00447 0.01419
Ni2 0.00644 -0.01047 -0.00230
Ni3 0.00001 0.00020 0.00028
Ni4 -0.00127 0.00048 0.00113
Ni5 0.00091 -0.00133 0.00050
Ni6 -0.01091 0.02171 0.00423
Ni7 0.00540 0.00640 -0.01349
Ni8 -0.00060 0.00008 0.00015
Fe1 0.00000 0.00106 -0.00026
Fe2 0.00025 -0.00019 0.00065
Fe3 0.00082 0.00039 0.00044
Fe4 -0.01067 -0.00664 -0.00462
Fe5 0.03161 0.02511 -0.01144
Fe6 0.00023 0.00008 0.00043
Fe7 -0.00766 0.01336 -0.00304
Fe8 0.00009 -0.00008 0.00075
Fe9 0.03355 -0.17353 -0.03262
Fe10 -0.00044 0.00015 0.00060
O1 -0.00155 -0.00323 -0.00046
O2 -0.00694 0.00716 0.00081
O3 -0.00155 0.00328 0.00156
O4 -0.00180 0.04243 0.03486

Fe9 moved by 0.00650 -0.01352 0.00001
F1 0.02733 -0.02043 0.02493
F2 0.00091 -0.00224 -0.00076
F3 0.00029 0.00168 -0.00009
F4 -0.00102 0.00115 0.00013
F5 0.00061 0.00008 0.00133
F6 -0.00043 -0.00012 -0.00073
F7 0.00022 -0.00449 0.00278
F8 0.00125 -0.00067 0.00050
F9 -0.00010 0.00023 -0.00063
F10 -0.00046 0.00020 0.00012
F11 -0.00042 0.00304 0.00032
F12 -0.00075 -0.00220 0.00026
F13 -0.00070 0.00066 0.00061
F14 0.00093 -0.00034 0.00000
F15 -0.00427 0.00243 0.00108
F16 0.00072 0.00078 -0.00116
F17 0.00283 -0.00479 -0.00297
F18 0.00013 0.00017 0.00034
F19 -0.00013 -0.00034 -0.00020
F20 0.00005 0.00039 0.00027
F21 0.00271 -0.05561 -0.03396
F22 0.00095 -0.00085 0.00080
F23 -0.00007 0.00013 0.00068
F24 0.00007 -0.00038 0.00054
F25 -0.00187 -0.00247 0.00252
F26 -0.00050 0.00299 -0.00034
F27 -0.00070 0.00070 -0.00008
F28 0.00037 -0.00060 0.00044
Ni1 0.00854 0.00746 -0.01555
Ni2 -0.00256 0.01060 -0.00272
Ni3 0.00013 0.00018 -0.00047
Ni4 -0.00097 0.00050 -0.00007
Ni5 -0.00089 0.00115 -0.00009
Ni6 0.01164 -0.02191 -0.00476
Ni7 -0.00378 -0.00679 0.00928
Ni8 -0.00058 0.00000 -0.00058
Fe1 0.00024 0.00066 -0.00061
Fe2 0.00015 -0.00014 -0.00013
Fe3 -0.00051 -0.00027 -0.00115
Fe4 0.01003 0.00842 0.00317
Fe5 -0.02873 -0.02871 0.01036
Fe6 0.00033 0.00008 -0.00032
Fe7 0.00468 -0.01398 0.00044
Fe8 0.00000 -0.00002 -0.00003
Fe9 -0.02578 0.17659 0.02820
Fe10 -0.00025 -0.00005 -0.00024
O1 0.00152 0.00205 0.00312
O2 0.00261 -0.01067 0.00069
O3 -0.00059 -0.00358 0.00273
O4 -0.00313 -0.04067 -0.02799

Fe9 moved by -0.00112 -0.00085 0.01493
F1 0.02315 -0.02085 0.03034
F2 0.00009 -0.00179 -0.00450
F3 0.00199 -0.00177 0.00812
F4 0.00111 -0.00019 -0.00474
F5 0.00236 -0.00106 -0.00356
F6 -0.00209 0.00093 -0.00536
F7 -0.01856 -0.00186 0.02891
F8 -0.00047 0.00037 -0.00415
F9 0.00167 -0.00089 -0.00549
F10 0.00122 -0.00053 -0.00449
F11 -0.00142 0.00091 -0.00359
F12 -0.00060 -0.00086 -0.00224
F13 -0.00244 0.00173 -0.00420
F14 -0.00081 0.00076 -0.00482
F15 0.00404 -0.00282 0.01128
F16 0.00159 0.00042 -0.00428
F17 0.00516 -0.00610 0.01129
F18 0.00214 -0.00090 -0.00431
F19 0.00147 -0.00133 -0.00500
F20 -0.00160 0.00138 -0.00451
F21 -0.00695 0.03170 0.03722
F22 -0.00081 0.00029 -0.00397
F23 0.00153 -0.00090 -0.00408
F24 0.00161 -0.00174 -0.00426
F25 0.00067 -0.00125 -0.00342
F26 0.00035 0.00114 -0.00366
F27 -0.00243 0.00181 -0.00493
F28 -0.00137 0.00046 -0.00439
Ni1 -0.01604 0.00978 0.01912
Ni2 0.01100 0.00638 0.00822
Ni3 -0.00059 0.00059 0.00869
Ni4 -0.00069 0.00075 0.00886
Ni5 0.00063 -0.00068 0.01065
Ni6 -0.00412 -0.00241 0.00441
Ni7 -0.00134 -0.00956 0.00726
Ni8 -0.00117 0.00049 0.00845
Fe1 -0.00039 0.00012 0.00842
Fe2 0.00135 -0.00079 0.00971
Fe3 0.00118 -0.00033 0.00813
Fe4 0.00061 0.00592 0.00311
Fe5 0.00764 -0.01556 -0.05343
Fe6 -0.00111 0.00088 0.00925
Fe7 0.00081 -0.00027 0.00411
Fe8 0.00115 -0.00080 0.00981
Fe9 0.00579 -0.02429 -0.19988
Fe10 -0.00163 0.00094 0.00952
O1 -0.00060 -0.00085 -0.00381
O2 -0.01403 -0.01066 0.03295
O3 -0.00027 -0.00015 -0.00463
O4 0.00126 0.04344 0.05785

Fe9 moved by 0.00112 0.00085 -0.01493
F1 -0.02650 0.02278 -0.02971
F2 -0.00033 0.00164 0.00418
F3 -0.00095 -0.00032 -0.00744
F4 -0.00306 0.00231 0.00475
F5 -0.00100 0.00113 0.00583
F6 0.00117 -0.00106 0.00361
F7 0.02308 0.00644 -0.02949
F8 0.00286 -0.00165 0.00481
F9 -0.00171 0.00126 0.00384
F10 -0.00210 0.00115 0.00427
F11 0.00185 -0.00114 0.00381
F12 0.00051 -0.00066 0.00380
F13 0.00089 -0.00033 0.00503
F14 0.00251 -0.00136 0.00443
F15 -0.00847 0.00306 -0.01117
F16 -0.00114 -0.00111 0.00419
F17 -0.00282 0.00548 -0.00723
F18 -0.00153 0.00119 0.00457
F19 -0.00161 0.00059 0.00420
F20 0.00173 -0.00073 0.00469
F21 0.00819 -0.03357 -0.03643
F22 0.00248 -0.00187 0.00503
F23 -0.00154 0.00107 0.00506
F24 -0.00156 0.00078 0.00483
F25 -0.00096 -0.00031 0.00420
F26 0.00055 0.00050 0.00247
F27 0.00090 -0.00029 0.00438
F28 0.00198 -0.00156 0.00487
Ni1 0.01473 -0.00642 -0.02015
Ni2 -0.00696 -0.00621 -0.01318
Ni3 0.00073 -0.00020 -0.00886
Ni4 -0.00156 0.00025 -0.00779
Ni5 -0.00063 0.00051 -0.01026
Ni6 0.00478 0.00220 -0.00460
Ni7 0.00304 0.00900 -0.01141
Ni8 0.00000 -0.00042 -0.00888
Fe1 0.00063 0.00159 -0.00927
Fe2 -0.00095 0.00045 -0.00918
Fe3 -0.00085 0.00044 -0.00881
Fe4 -0.00104 -0.00419 -0.00454
Fe5 -0.00463 0.01207 0.05222
Fe6 0.00167 -0.00072 -0.00913
Fe7 -0.00389 -0.00038 -0.00685
Fe8 -0.00106 0.00069 -0.00908
Fe9 0.00100 0.02374 0.19090
Fe10 0.00093 -0.00084 -0.00915
O1 0.00056 -0.00029 0.00650
O2 0.00852 0.00594 -0.03063
O3 -0.00190 -0.00013 0.00889
O4 -0.00649 -0.04050 -0.05213

Fe10 moved by 0.01500 -0.00005 -0.00004
F1 -0.00040 0.00029 0.00126
F2 -0.00360 -0.00024 0.00079
F3 0.00056 -0.00107 0.00077
F4 -0.00129 0.00129 0.00079
F5 0.03882 -0.02232 -0.03327
F6 0.00496 0.00455 -0.00051
F7 0.00120 0.00222 0.00060
F8 0.00145 -0.00093 0.00097
F9 0.00029 0.00219 -0.00210
F10 -0.00224 0.00075 -0.00171
F11 0.00018 -0.00159 0.00235
F12 0.00003 -0.00082 0.00125
F13 0.00137 0.00076 0.00184
F14 0.02797 0.01601 0.01504
F15 -0.00198 -0.00019 0.00071
F16 0.00022 0.00204 -0.00135
F17 0.00090 -0.00008 0.00217
F18 -0.00009 0.00033 0.00086
F19 -0.00219 -0.00021 -0.00201
F20 0.02964 0.01821 0.01792
F21 0.00044 0.00017 0.00130
F22 0.00126 -0.00093 0.00118
F23 -0.00326 -0.00056 0.00034
F24 0.03557 -0.02403 -0.02744
F25 0.00236 -0.00095 0.00180
F26 0.00054 0.00077 -0.00009
F27 -0.00097 -0.00110 0.00167
F28 0.00640 0.00448 -0.00037
Ni1 -0.00049 0.00155 -0.00148
Ni2 0.00194 0.00004 -0.00327
Ni3 0.00945 0.03705 -0.00669
Ni4 -0.00110 0.00051 -0.00074
Ni5 -0.00132 -0.01397 -0.00468
Ni6 -0.00106 0.00015 -0.00134
Ni7 0.00084 -0.00018 -0.00291
Ni8 -0.00065 0.00067 -0.00114
Fe1 0.00017 0.00087 -0.00174
Fe2 -0.00129 -0.01381 -0.00347
Fe3 0.02587 -0.00087 0.00341
Fe4 0.00010 0.00139 -0.00170
Fe5 0.00151 -0.00183 -0.00194
Fe6 -0.00113 0.00027 -0.00124
Fe7 -0.00166 -0.00025 -0.00212
Fe8 0.02519 -0.00124 0.00455
Fe9 0.00294 0.00042 -0.00459
Fe10 -0.19115 -0.00747 0.03640
O1 -0.00008 -0.00057 0.00225
O2 -0.00212 -0.00176 0.00159
O3 -0.00116 -0.00009 0.00306
O4 -0.00294 0.00006 0.00301

Fe10 moved by -0.01500 0.00005 0.00004
F1 -0.00128 0.00048 0.00003
F2 0.00331 0.00006 -0.00108
F3 0.00046 -0.00101 -0.00013
F4 -0.00067 0.00082 -0.00077
F5 -0.03553 0.02054 0.03269
F6 -0.00583 -0.00441 -0.00145
F7 0.00210 0.00170 -0.00094
F8 0.00094 -0.00035 -0.00030
F9 -0.00036 -0.00184 0.00046
F10 0.00140 -0.00005 0.00147
F11 0.00027 0.00138 -0.00210
F12 -0.00013 -0.00071 0.00030
F13 -0.00293 0.00064 -0.00100
F14 -0.02882 -0.01844 -0.01739
F15 -0.00243 0.00041 -0.00058
F16 0.00024 -0.00267 0.00125
F17 0.00083 -0.00005 0.00130
F18 0.00069 -0.00005 -0.00060
F19 0.00201 -0.00063 0.00123
F20 -0.02693 -0.01579 -0.01572
F21 0.00093 -0.00032 -0.00022
F22 0.00041 -0.00064 -0.00011
F23 0.00328 0.00077 0.00066
F24 -0.03750 0.02514 0.03064
F25 -0.00263 -0.00065 -0.00103
F26 0.00036 0.00088 -0.00111
F27 -0.00056 0.00263 -0.00221
F28 -0.00586 -0.00574 0.00100
Ni1 -0.00049 0.00156 0.00007
Ni2 0.00197 0.00002 -0.00176
Ni3 -0.00932 -0.03664 0.00653
Ni4 -0.00114 0.00047 0.00181
Ni5 0.00121 0.01380 0.00505
Ni6 0.00182 -0.00033 0.00100
Ni7 0.00087 -0.00021 -0.00136
Ni8 -0.00052 -0.00060 0.00070
Fe1 0.00009 0.00084 0.00088
Fe2 0.00181 0.01343 0.00405
Fe3 -0.02553 0.00101 -0.00392
Fe4 -0.00058 0.00031 0.00021
Fe5 0.00144 -0.00166 0.00084
Fe6 0.00169 -0.00012 0.00135
Fe7 -0.00143 -0.00037 -0.00054
Fe8 -0.02513 0.00109 -0.00403
Fe9 0.00299 0.00067 -0.00194
Fe10 0.19048 0.00730 -0.03581
O1 0.00003 -0.00056 0.00042
O2 -0.00206 -0.00182 -0.00021
O3 -0.00102 -0.00017 0.00124
O4 -0.00292 -0.00013 0.00118

Fe10 moved by -0.00650 0.01352 -0.00001
F1 -0.00122 0.00045 0.00003
F2 0.00120 -0.00311 -0.00086
F3 0.00046 -0.00101 -0.00014
F4 -0.00059 0.00093 -0.00078
F5 -0.03336 0.02449 0.03272
F6 0.00067 0.03562 -0.02059
F7 0.00204 0.00159 -0.00094
F8 0.00086 -0.00032 -0.00032
F9 0.00159 0.00128 0.00036
F10 0.00015 -0.00273 0.00121
F11 -0.00107 0.00225 -0.00144
F12 -0.00013 -0.00071 0.00029
F13 -0.00250 -0.00021 -0.00163
F14 0.00263 0.00663 -0.00038
F15 -0.00250 0.00045 -0.00062
F16 0.00218 0.00058 0.00129
F17 0.00083 -0.00005 0.00130
F18 0.00065 -0.00013 -0.00061
F19 0.00112 -0.00245 0.00094
F20 0.00198 0.00654 -0.00018
F21 0.00101 -0.00025 -0.00024
F22 0.00047 -0.00068 -0.00010
F23 0.00078 -0.00322 0.00076
F24 -0.03791 0.02925 0.03271
F25 -0.00138 -0.00159 -0.00187
F26 0.00036 0.00088 -0.00112
F27 -0.00174 0.00286 -0.00166
F28 0.00435 0.03157 -0.01671
Ni1 -0.00049 0.00157 0.00008
Ni2 0.00197 0.00003 -0.00175
Ni3 0.02945 0.02420 0.00639
Ni4 -0.00112 0.00046 0.00179
Ni5 -0.01097 0.02220 -0.00062
Ni6 0.00123 -0.00135 0.00106
Ni7 0.00087 -0.00021 -0.00135
Ni8 0.00009 0.00028 0.00067
Fe1 0.00006 0.00087 0.00094
Fe2 -0.01174 0.02200 -0.00384
Fe3 -0.01194 -0.00800 0.00382
Fe4 0.00014 0.00140 0.00025
Fe5 0.00147 -0.00168 0.00083
Fe6 0.00103 -0.00119 0.00138
Fe7 -0.00144 -0.00037 -0.00052
Fe8 -0.01156 -0.00728 0.00424
Fe9 0.00296 0.00069 -0.00191
Fe10 0.07512 -0.17983 -0.03543
O1 0.00003 -0.00056 0.00040
O2 -0.00206 -0.00184 -0.00023
O3 -0.00103 -0.00018 0.00123
O4 -0.00292 -0.00013 0.00118

Fe10 moved by 0.00650 -0.01352 0.00001
F1 -0.00046 0.00031 0.00125
F2 -0.00145 0.00297 0.00058
F3 0.00056 -0.00107 0.00078
F4 -0.00135 0.00117 0.00080
F5 0.03723 -0.02539 -0.03331
F6 -0.00215 -0.03901 0.02106
F7 0.00126 0.00232 0.00060
F8 0.00152 -0.00095 0.00099
F9 -0.00164 -0.00088 -0.00201
F10 -0.00107 0.00330 -0.00146
F11 0.00154 -0.00247 0.00170
F12 0.00003 -0.00081 0.00126
F13 0.00092 0.00160 0.00246
F14 -0.00076 -0.00711 0.00016
F15 -0.00191 -0.00024 0.00074
F16 -0.00175 -0.00127 -0.00139
F17 0.00089 -0.00007 0.00217
F18 -0.00005 0.00040 0.00088
F19 -0.00120 0.00180 -0.00174
F20 -0.00200 -0.00606 0.00019
F21 0.00035 0.00009 0.00132
F22 0.00120 -0.00089 0.00118
F23 -0.00081 0.00335 0.00025
F24 0.03508 -0.02877 -0.02914
F25 0.00109 0.00001 0.00265
F26 0.00055 0.00076 -0.00009
F27 0.00020 -0.00133 0.00112
F28 -0.00314 -0.02987 0.01529
Ni1 -0.00049 0.00155 -0.00149
Ni2 0.00194 0.00003 -0.00328
Ni3 -0.02933 -0.02383 -0.00654
Ni4 -0.00113 0.00053 -0.00072
Ni5 0.01093 -0.02241 0.00125
Ni6 -0.00046 0.00117 -0.00140
Ni7 0.00084 -0.00018 -0.00291
Ni8 -0.00125 -0.00020 -0.00112
Fe1 0.00020 0.00085 -0.00180
Fe2 0.01217 -0.02231 0.00416
Fe3 0.01214 0.00821 -0.00457
Fe4 -0.00062 0.00030 -0.00174
Fe5 0.00149 -0.00182 -0.00192
Fe6 -0.00047 0.00133 -0.00127
Fe7 -0.00166 -0.00025 -0.00213
Fe8 0.01175 0.00709 -0.00346
Fe9 0.00297 0.00039 -0.00462
Fe10 -0.07539 0.17994 0.03532
O1 -0.00009 -0.00055 0.00228
O2 -0.00211 -0.00174 0.00159
O3 -0.00115 -0.00006 0.00306
O4 -0.00293 0.00006 0.00300

Fe10 moved by -0.00112 -0.00085 0.01493
F1 -0.00251 0.00154 -0.00401
F2 0.00214 -0.00107 -0.00419
F3 0.00014 -0.00085 -0.00285
F4 0.00121 -0.00016 -0.00503
F5 -0.03678 0.02328 0.04519
F6 0.00565 -0.02902 0.02908
F7 0.00374 0.00027 -0.00535
F8 -0.00059 0.00039 -0.00448
F9 -0.00016 -0.00015 -0.00464
F10 -0.00500 0.00255 0.01062
F11 0.00001 0.00191 -0.00470
F12 -0.00058 -0.00040 -0.00256
F13 -0.00275 0.00045 -0.00401
F14 0.02086 0.00207 0.02479
F15 -0.00408 0.00114 -0.00479
F16 -0.00039 -0.00049 -0.00353
F17 0.00060 0.00004 -0.00134
F18 0.00229 -0.00095 -0.00472
F19 -0.00417 0.00232 0.01108
F20 0.02039 0.00285 0.02470
F21 0.00271 -0.00156 -0.00449
F22 -0.00082 0.00039 -0.00426
F23 0.00218 -0.00073 -0.00360
F24 -0.03700 0.02675 0.04046
F25 -0.00212 -0.00154 -0.00448
F26 -0.00020 0.00122 -0.00414
F27 -0.00116 0.00273 -0.00484
F28 0.00418 -0.02499 0.02837
Ni1 -0.00049 0.00159 0.00471
Ni2 0.00209 0.00001 0.00281
Ni3 -0.01137 -0.00018 -0.04299
Ni4 -0.00082 0.00025 0.00940
Ni5 0.00390 0.00636 0.00525
Ni6 0.00014 0.00036 0.01065
Ni7 0.00095 -0.00030 0.00327
Ni8 -0.00098 0.00021 0.00824
Fe1 -0.00005 0.00050 0.00895
Fe2 0.00496 0.00647 0.00590
Fe3 -0.00572 -0.00537 0.00310
Fe4 -0.00128 0.00132 0.00818
Fe5 0.00166 -0.00123 0.00916
Fe6 -0.00096 0.00094 0.01140
Fe7 -0.00072 -0.00076 0.00425
Fe8 -0.00656 -0.00560 0.00442
Fe9 0.00317 0.00111 0.00615
Fe10 0.04947 -0.00995 -0.17583
O1 0.00031 -0.00058 -0.00516
O2 -0.00192 -0.00202 -0.00563
O3 -0.00069 -0.00047 -0.00419
O4 -0.00289 -0.00065 -0.00432

Fe10 moved by 0.00112 0.00085 -0.01493
F1 0.00081 -0.00076 0.00532
F2 -0.00241 0.00092 0.00393
F3 0.00088 -0.00123 0.00348
F4 -0.00316 0.00227 0.00506
F5 0.04104 -0.02519 -0.04484
F6 -0.00655 0.02736 -0.03055
F7 -0.00042 0.00365 0.00502
F8 0.00300 -0.00166 0.00514
F9 0.00014 0.00052 0.00295
F10 0.00409 -0.00190 -0.01081
F11 0.00049 -0.00212 0.00495
F12 0.00047 -0.00112 0.00412
F13 0.00118 0.00098 0.00485
F14 -0.01974 -0.00297 -0.02509
F15 -0.00035 -0.00092 0.00493
F16 0.00082 -0.00018 0.00349
F17 0.00113 -0.00016 0.00480
F18 -0.00167 0.00123 0.00499
F19 0.00405 -0.00307 -0.01191
F20 -0.01968 -0.00190 -0.02454
F21 -0.00134 0.00142 0.00555
F22 0.00250 -0.00198 0.00531
F23 -0.00219 0.00089 0.00453
F24 0.03462 -0.02582 -0.03851
F25 0.00186 -0.00009 0.00523
F26 0.00110 0.00043 0.00293
F27 -0.00041 -0.00122 0.00430
F28 -0.00351 0.02535 -0.02820
Ni1 -0.00049 0.00153 -0.00612
Ni2 0.00182 0.00005 -0.00784
Ni3 0.01150 0.00056 0.04282
Ni4 -0.00142 0.00073 -0.00833
Ni5 -0.00394 -0.00655 -0.00491
Ni6 0.00064 -0.00054 -0.01096
Ni7 0.00077 -0.00009 -0.00754
Ni8 -0.00021 -0.00013 -0.00867
Fe1 0.00030 0.00121 -0.00981
Fe2 -0.00453 -0.00683 -0.00529
Fe3 0.00594 0.00555 -0.00392
Fe4 0.00081 0.00037 -0.00969
Fe5 0.00130 -0.00227 -0.01026
Fe6 0.00151 -0.00079 -0.01131
Fe7 -0.00237 0.00013 -0.00690
Fe8 0.00674 0.00544 -0.00358
Fe9 0.00275 -0.00003 -0.01269
Fe10 -0.05072 0.01026 0.17677
O1 -0.00037 -0.00055 0.00783
O2 -0.00227 -0.00155 0.00700
O3 -0.00148 0.00021 0.00849
O4 -0.00298 0.00058 0.00851

O1 moved by 0.01500 -0.00005 -0.00004
F1 -0.00038 0.00039 0.00075
F2 -0.00008 -0.00010 -0.00033
F3 0.00398 -0.00863 -0.01115
F4 0.00138 0.00516 -0.00304
F5 0.00072 -0.00001 0.00095
F6 -0.00053 -0.00003 -0.00103
F7 0.00111 0.00187 0.00021
F8 -0.00247 0.00022 -0.00060
F9 -0.00018 0.00009 -0.00081
F10 -0.00038 0.00028 -0.00028
F11 0.00016 -0.00011 -0.00001
F12 0.00120 -0.01447 -0.00134
F13 -0.00095 0.00052 -0.00009
F14 0.00081 -0.00027 -0.00036
F15 -0.00256 0.00017 -0.00024
F16 0.00028 -0.00038 -0.00021
F17 0.00532 0.00104 0.00195
F18 0.00116 -0.00825 -0.00968
F19 -0.00002 -0.00039 -0.00057
F20 0.00000 0.00037 -0.00008
F21 0.00091 0.00008 0.00028
F22 0.00395 -0.00041 0.00433
F23 0.00013 0.00022 0.00049
F24 0.00008 -0.00052 0.00011
F25 -0.00018 -0.00074 0.00021
F26 0.03703 -0.00022 0.00422
F27 -0.00036 0.00081 -0.00037
F28 0.00025 -0.00052 0.00007
Ni1 -0.00540 0.00038 -0.00126
Ni2 0.01564 0.00527 0.00154
Ni3 0.00004 0.00021 0.00024
Ni4 0.02502 0.00713 -0.01865
Ni5 0.00003 -0.00011 0.00054
Ni6 0.00037 0.00003 0.00018
Ni7 0.02623 0.00802 -0.01676
Ni8 -0.00349 -0.00005 0.00037
Fe1 0.00979 -0.00022 -0.00040
Fe2 0.00041 -0.00024 0.00058
Fe3 0.00020 0.00004 0.00000
Fe4 -0.00019 0.00073 -0.00033
Fe5 0.00448 -0.00067 -0.00012
Fe6 -0.00012 0.00188 -0.00139
Fe7 0.04083 -0.02285 0.03596
Fe8 0.00009 -0.00014 0.00080
Fe9 0.00179 -0.00172 -0.00406
Fe10 -0.00040 0.00009 0.00054
O1 -0.16367 -0.00703 0.00307
O2 -0.00924 0.00034 -0.00418
O3 0.00710 0.02290 0.00768
O4 0.00013 0.00985 0.01227

O1 moved by -0.01500 0.00005 0.00004
F1 -0.00131 0.00039 0.00056
F2 -0.00018 -0.00006 0.00002
F3 -0.00300 0.00639 0.01160
F4 -0.00337 -0.00309 0.00314
F5 0.00064 0.00007 0.00132
F6 -0.00042 -0.00009 -0.00069
F7 0.00222 0.00206 -0.00054
F8 0.00488 -0.00145 0.00119
F9 0.00013 0.00028 -0.00084
F10 -0.00051 0.00036 0.00004
F11 0.00030 -0.00011 0.00028
F12 -0.00134 0.01295 0.00288
F13 -0.00060 0.00087 0.00092
F14 0.00089 -0.00033 -0.00003
F15 -0.00187 0.00006 0.00038
F16 0.00017 -0.00029 0.00014
F17 -0.00358 -0.00108 0.00145
F18 -0.00042 0.00862 0.01001
F19 -0.00012 -0.00036 -0.00020
F20 0.00012 0.00029 0.00026
F21 0.00045 -0.00021 0.00078
F22 -0.00227 -0.00112 -0.00325
F23 -0.00014 -0.00005 0.00047
F24 -0.00004 -0.00044 0.00045
F25 -0.00007 -0.00087 0.00054
F26 -0.03649 0.00177 -0.00546
F27 -0.00117 0.00071 -0.00018
F28 0.00036 -0.00059 0.00040
Ni1 0.00441 0.00288 -0.00008
Ni2 -0.01169 -0.00472 -0.00636
Ni3 0.00010 0.00017 -0.00041
Ni4 -0.02892 -0.00738 0.02131
Ni5 -0.00002 -0.00007 -0.00011
Ni6 0.00041 -0.00021 -0.00051
Ni7 -0.02189 -0.00677 0.01043
Ni8 0.00228 0.00011 -0.00079
Fe1 -0.00954 0.00182 -0.00060
Fe2 0.00000 -0.00010 -0.00005
Fe3 0.00011 0.00008 -0.00070
Fe4 -0.00030 0.00097 -0.00115
Fe5 -0.00151 -0.00285 -0.00099
Fe6 0.00070 -0.00171 0.00148
Fe7 -0.04538 0.02383 -0.04118
Fe8 0.00000 0.00003 -0.00006
Fe9 0.00416 0.00279 -0.00248
Fe10 -0.00029 0.00001 -0.00017
O1 0.16443 0.00359 0.00264
O2 0.00490 -0.00399 0.00563
O3 -0.00925 -0.02313 -0.00333
O4 -0.00594 -0.01002 -0.00816

O1 moved by -0.00650 0.01352 -0.00001
F1 -0.00082 0.00075 0.00082
F2 -0.00015 -0.00005 -0.00008
F3 -0.00729 -0.00159 0.01074
F4 0.00274 -0.00003 -0.00084
F5 0.00066 0.00002 0.00121
F6 -0.00044 -0.00008 -0.00082
F7 0.00167 0.00211 -0.00003
F8 0.00042 0.00403 -0.00596
F9 0.00018 -0.00011 -0.00096
F10 -0.00045 0.00033 -0.00004
F11 0.00023 -0.00015 0.00019
F12 -0.01458 0.02892 -0.00302
F13 -0.00083 0.00150 0.00037
F14 0.00088 -0.00036 -0.00014
F15 -0.00219 -0.00031 0.00004
F16 0.00021 -0.00033 0.00001
F17 -0.00004 0.00473 0.00138
F18 -0.01057 -0.00488 0.01317
F19 -0.00009 -0.00034 -0.00039
F20 0.00009 0.00031 0.00015
F21 0.00107 -0.00046 -0.00001
F22 0.00301 -0.00245 0.00309
F23 0.00001 0.00035 0.00039
F24 0.00000 -0.00046 0.00035
F25 -0.00010 -0.00077 0.00044
F26 -0.01297 -0.00393 0.00178
F27 -0.00114 0.00034 0.00015
F28 0.00035 -0.00055 0.00030
Ni1 0.00111 -0.00262 -0.00062
Ni2 -0.00447 0.03277 0.01587
Ni3 0.00007 0.00019 -0.00019
Ni4 -0.00572 0.01040 -0.00074
Ni5 0.00000 -0.00010 0.00009
Ni6 0.00022 0.00007 -0.00032
Ni7 0.00096 0.01255 -0.00468
Ni8 0.00160 -0.00365 -0.00139
Fe1 -0.00389 0.01962 0.01054
Fe2 0.00008 -0.00024 0.00003
Fe3 0.00015 0.00008 -0.00050
Fe4 -0.00020 0.00073 -0.00093
Fe5 0.00122 0.00180 0.00008
Fe6 0.00130 0.00111 0.00240
Fe7 -0.04514 0.03164 -0.04584
Fe8 -0.00006 0.00014 0.00025
Fe9 0.00152 -0.00205 -0.00352
Fe10 -0.00033 0.00004 0.00005
O1 0.06704 -0.14756 0.01325
O2 0.00484 0.00413 -0.00878
O3 0.01711 0.01980 -0.00450
O4 0.00273 -0.00540 0.00719

O1 moved by 0.00650 -0.01352 0.00001
F1 -0.00087 0.00002 0.00048
F2 -0.00012 -0.00012 -0.00023
F3 0.00838 -0.00038 -0.01023
F4 -0.00465 0.00196 0.00071
F5 0.00070 0.00005 0.00106
F6 -0.00049 -0.00005 -0.00092
F7 0.00164 0.00180 -0.00029
F8 0.00193 -0.00530 0.00670
F9 -0.00022 0.00048 -0.00069
F10 -0.00042 0.00031 -0.00018
F11 0.00023 -0.00007 0.00008
F12 0.01453 -0.03017 0.00450
F13 -0.00070 -0.00010 0.00046
F14 0.00082 -0.00024 -0.00025
F15 -0.00223 0.00053 0.00009
F16 0.00022 -0.00034 -0.00010
F17 0.00173 -0.00488 0.00202
F18 0.01098 0.00479 -0.01262
F19 -0.00005 -0.00040 -0.00040
F20 0.00004 0.00034 0.00003
F21 0.00029 0.00031 0.00107
F22 -0.00144 0.00085 -0.00201
F23 -0.00003 -0.00018 0.00058
F24 0.00004 -0.00050 0.00022
F25 -0.00017 -0.00084 0.00032
F26 0.01389 0.00557 -0.00296
F27 -0.00040 0.00116 -0.00070
F28 0.00025 -0.00056 0.00018
Ni1 -0.00218 0.00568 -0.00072
Ni2 0.00794 -0.03630 -0.02325
Ni3 0.00007 0.00020 0.00002
Ni4 0.00370 -0.00916 0.00146
Ni5 0.00001 -0.00008 0.00034
Ni6 0.00054 -0.00025 -0.00001
Ni7 0.00039 -0.01302 0.00060
Ni8 -0.00269 0.00372 0.00090
Fe1 0.00449 -0.01673 -0.01047
Fe2 0.00031 -0.00010 0.00051
Fe3 0.00017 0.00004 -0.00019
Fe4 -0.00029 0.00098 -0.00055
Fe5 0.00176 -0.00531 -0.00121
Fe6 -0.00081 -0.00096 -0.00225
Fe7 0.03969 -0.03137 0.04028
Fe8 0.00014 -0.00024 0.00048
Fe9 0.00442 0.00312 -0.00301
Fe10 -0.00036 0.00006 0.00032
O1 -0.06452 0.14776 -0.00592
O2 -0.00893 -0.00773 0.01006
O3 -0.01919 -0.01985 0.00865
O4 -0.00856 0.00550 -0.00294

O1 moved by -0.00112 -0.00085 0.01493
F1 0.00039 -0.00047 0.00406
F2 -0.00127 0.00064 0.00302
F3 -0.00778 0.00509 0.00854
F4 -0.00271 -0.00359 -0.00485
F5 -0.00047 0.00079 0.00439
F6 0.00064 -0.00072 0.00220
F7 0.00009 0.00294 0.00280
F8 0.00304 -0.00706 0.00701
F9 -0.00083 0.00079 0.00230
F10 -0.00152 0.00099 0.00298
F11 0.00144 -0.00081 0.00331
F12 -0.00532 -0.00106 -0.01442
F13 0.00090 0.00077 0.00388
F14 0.00201 -0.00108 0.00300
F15 -0.00093 -0.00079 0.00314
F16 -0.00085 0.00037 0.00304
F17 0.00044 -0.00102 -0.00290
F18 -0.01606 0.00750 0.01895
F19 -0.00116 0.00028 0.00271
F20 0.00122 -0.00043 0.00327
F21 -0.00066 0.00121 0.00364
F22 0.00445 0.00020 0.00287
F23 -0.00138 0.00090 0.00361
F24 -0.00110 0.00028 0.00346
F25 0.00093 -0.00149 0.00345
F26 -0.00625 0.00695 -0.01769
F27 -0.00017 -0.00068 0.00293
F28 0.00151 -0.00125 0.00344
Ni1 0.00132 0.00092 0.01484
Ni2 0.00106 0.02009 0.03715
Ni3 0.00053 -0.00009 -0.00613
Ni4 -0.01649 -0.00786 0.04264
Ni5 -0.00047 0.00018 -0.00585
Ni6 0.00079 -0.00034 -0.00608
Ni7 -0.01474 -0.00671 0.03424
Ni8 0.00301 -0.00124 -0.00628
Fe1 -0.00024 0.00233 0.02538
Fe2 -0.00077 0.00018 -0.00637
Fe3 -0.00077 0.00062 -0.00681
Fe4 0.00052 0.00030 -0.00700
Fe5 0.00222 -0.00316 -0.00799
Fe6 -0.00185 0.00037 -0.00409
Fe7 0.03731 -0.02701 0.06031
Fe8 -0.00061 0.00058 -0.00614
Fe9 0.00435 -0.00045 -0.00833
Fe10 0.00055 -0.00055 -0.00629
O1 0.01399 0.01945 -0.19853
O2 -0.00857 -0.01464 0.01191
O3 0.00534 -0.00396 -0.02432
O4 0.00500 0.01174 0.01160

O1 moved by 0.00112 0.00085 -0.01493
F1 -0.00207 0.00122 -0.00277
F2 0.00100 -0.00079 -0.00330
F3 0.00908 -0.00736 -0.00821
F4 0.00072 0.00542 0.00463
F5 0.00182 -0.00073 -0.00211
F6 -0.00156 0.00059 -0.00393
F7 0.00321 0.00099 -0.00313
F8 -0.00064 0.00567 -0.00620
F9 0.00079 -0.00042 -0.00393
F10 0.00065 -0.00036 -0.00319
F11 -0.00097 0.00059 -0.00303
F12 0.00520 -0.00039 0.01599
F13 -0.00243 0.00065 -0.00303
F14 -0.00028 0.00046 -0.00338
F15 -0.00348 0.00099 -0.00299
F16 0.00128 -0.00103 -0.00312
F17 0.00133 0.00089 0.00646
F18 0.01611 -0.00717 -0.01806
F19 0.00101 -0.00102 -0.00353
F20 -0.00109 0.00108 -0.00306
F21 0.00202 -0.00135 -0.00256
F22 -0.00276 -0.00177 -0.00175
F23 0.00136 -0.00073 -0.00259
F24 0.00115 -0.00124 -0.00288
F25 -0.00120 -0.00010 -0.00266
F26 0.00717 -0.00528 0.01648
F27 -0.00138 0.00219 -0.00346
F28 -0.00088 0.00013 -0.00295
Ni1 -0.00227 0.00218 -0.01635
Ni2 0.00275 -0.02125 -0.04261
Ni3 -0.00040 0.00048 0.00595
Ni4 0.01209 0.00742 -0.03981
Ni5 0.00048 -0.00036 0.00624
Ni6 -0.00003 0.00016 0.00573
Ni7 0.01798 0.00721 -0.03933
Ni8 -0.00408 0.00127 0.00574
Fe1 0.00066 -0.00001 -0.02586
Fe2 0.00116 -0.00052 0.00688
Fe3 0.00108 -0.00050 0.00608
Fe4 -0.00100 0.00140 0.00550
Fe5 0.00075 -0.00033 0.00686
Fe6 0.00232 -0.00018 0.00423
Fe7 -0.04331 0.02817 -0.06494
Fe8 0.00069 -0.00068 0.00684
Fe9 0.00155 0.00155 0.00177
Fe10 -0.00124 0.00066 0.00664
O1 -0.01049 -0.02099 0.20268
O2 0.00449 0.01132 -0.01078
O3 -0.00733 0.00389 0.02835
O4 -0.01098 -0.01198 -0.00754

O2 moved by 0.01500 -0.00005 -0.00004
F1 -0.00160 0.00186 -0.00106
F2 -0.00043 -0.00012 -0.00009
F3 0.00169 -0.01511 -0.00131
F4 -0.00156 0.00118 0.00060
F5 0.00072 0.00001 0.00103
F6 -0.00049 -0.00005 -0.00095
F7 0.00084 0.00403 -0.00212
F8 0.00172 -0.00054 0.00025
F9 -0.00001 0.00017 -0.00093
F10 -0.00043 0.00029 -0.00023
F11 0.00010 -0.00037 -0.00033
F12 0.00085 -0.00717 -0.00629
F13 -0.00082 0.00068 0.00032
F14 0.00081 -0.00027 -0.00030
F15 0.00196 -0.00018 0.00558
F16 0.00037 -0.00019 0.00001
F17 0.03806 -0.00096 0.00693
F18 0.00065 0.00066 -0.00029
F19 -0.00003 -0.00040 -0.00047
F20 0.00003 0.00035 0.00000
F21 0.00185 -0.00799 -0.00999
F22 0.00071 -0.00091 0.00049
F23 0.00004 0.00006 0.00036
F24 0.00005 -0.00048 0.00019
F25 0.00042 -0.00074 0.00037
F26 0.00382 -0.00093 0.00178
F27 -0.00077 0.00081 -0.00038
F28 0.00026 -0.00053 0.00014
Ni1 0.01079 0.00365 0.00088
Ni2 -0.00223 -0.00065 -0.00335
Ni3 0.00006 0.00020 0.00010
Ni4 -0.00325 -0.00147 -0.00051
Ni5 0.00003 -0.00014 0.00049
Ni6 -0.00312 -0.00029 0.00028
Ni7 0.03933 -0.01678 0.02419
Ni8 -0.00081 0.00008 0.00006
Fe1 0.00359 0.00160 -0.00022
Fe2 0.00023 -0.00018 0.00047
Fe3 0.00037 -0.00002 -0.00014
Fe4 -0.00045 0.00308 -0.00178
Fe5 0.01262 0.00561 0.00467
Fe6 0.00044 0.00009 0.00030
Fe7 0.02909 0.01884 -0.02127
Fe8 0.00006 -0.00008 0.00057
Fe9 0.01800 0.00265 -0.01389
Fe10 -0.00038 0.00007 0.00039
O1 -0.00707 0.00369 -0.00551
O2 -0.15386 -0.02502 0.00435
O3 0.00063 0.00807 0.01092
O4 0.00719 0.02387 0.00570

O2 moved by -0.01500 0.00005 0.00004
F1 -0.00005 -0.00111 0.00237
F2 0.00016 -0.00004 -0.00022
F3 -0.00071 0.01307 0.00194
F4 -0.00040 0.00095 -0.00057
F5 0.00064 0.00006 0.00124
F6 -0.00044 -0.00008 -0.00078
F7 0.00247 -0.00011 0.00172
F8 0.00067 -0.00074 0.00041
F9 -0.00003 0.00020 -0.00072
F10 -0.00044 0.00034 0.00000
F11 0.00037 0.00016 0.00060
F12 -0.00087 0.00578 0.00799
F13 -0.00072 0.00072 0.00052
F14 0.00089 -0.00033 -0.00009
F15 -0.00635 0.00037 -0.00549
F16 0.00007 -0.00048 -0.00009
F17 -0.03591 0.00096 -0.00339
F18 -0.00003 -0.00037 0.00055
F19 -0.00011 -0.00034 -0.00031
F20 0.00010 0.00031 0.00018
F21 -0.00060 0.00773 0.01091
F22 0.00097 -0.00066 0.00057
F23 -0.00005 0.00011 0.00061
F24 -0.00001 -0.00048 0.00038
F25 -0.00069 -0.00086 0.00039
F26 -0.00290 0.00248 -0.00291
F27 -0.00076 0.00070 -0.00017
F28 0.00035 -0.00058 0.00034
Ni1 -0.01177 -0.00101 -0.00257
Ni2 0.00618 0.00054 -0.00176
Ni3 0.00008 0.00018 -0.00028
Ni4 0.00099 0.00245 0.00161
Ni5 -0.00002 -0.00005 -0.00007
Ni6 0.00389 0.00013 -0.00063
Ni7 -0.03604 0.01509 -0.02621
Ni8 -0.00036 -0.00001 -0.00049
Fe1 -0.00335 0.00013 -0.00063
Fe2 0.00016 -0.00016 0.00005
Fe3 -0.00006 0.00015 -0.00056
Fe4 -0.00006 -0.00139 0.00030
Fe5 -0.00942 -0.00882 -0.00547
Fe6 0.00011 0.00007 -0.00019
Fe7 -0.03446 -0.02127 0.02067
Fe8 0.00002 -0.00003 0.00016
Fe9 -0.01132 -0.00081 0.00653
Fe10 -0.00032 0.00004 -0.00002
O1 0.00706 -0.00478 0.00814
O2 0.14903 0.02397 -0.00643
O3 -0.00288 -0.00829 -0.00658
O4 -0.01306 -0.02386 -0.00153

O2 moved by -0.00650 0.01352 -0.00001
F1 -0.00188 0.00296 -0.00249
F2 -0.00005 -0.00023 -0.00015
F3 -0.01536 0.03105 -0.00593
F4 -0.00081 0.00151 0.00030
F5 0.00063 0.00007 0.00128
F6 -0.00043 -0.00009 -0.00073
F7 0.00327 0.00381 0.00138
F8 0.00107 -0.00017 0.00041
F9 -0.00009 0.00023 -0.00068
F10 -0.00049 0.00033 0.00002
F11 0.00029 0.00029 0.00021
F12 -0.00699 -0.00176 0.00919
F13 -0.00074 0.00064 0.00055
F14 0.00091 -0.00034 -0.00006
F15 -0.00093 -0.00078 0.00152
F16 0.00020 -0.00018 -0.00005
F17 -0.01346 -0.00465 0.00242
F18 0.00059 -0.00046 -0.00011
F19 -0.00011 -0.00034 -0.00024
F20 0.00010 0.00031 0.00023
F21 -0.00722 -0.00369 0.01061
F22 0.00084 -0.00107 0.00077
F23 -0.00005 0.00011 0.00063
F24 -0.00001 -0.00043 0.00042
F25 -0.00036 -0.00109 0.00083
F26 -0.00200 0.00490 -0.00268
F27 -0.00070 0.00075 -0.00013
F28 0.00036 -0.00059 0.00038
Ni1 -0.00382 0.03880 0.01859
Ni2 0.00295 -0.00373 -0.00162
Ni3 0.00009 0.00018 -0.00036
Ni4 -0.00227 -0.00160 0.00147
Ni5 -0.00012 0.00006 -0.00007
Ni6 0.00194 -0.00282 -0.00112
Ni7 -0.03085 0.03010 -0.02918
Ni8 -0.00069 0.00010 -0.00059
Fe1 -0.00057 0.00431 -0.00129
Fe2 0.00017 -0.00014 -0.00002
Fe3 0.00004 0.00004 -0.00060
Fe4 0.00105 0.00122 0.00052
Fe5 0.00101 0.03341 0.03136
Fe6 0.00041 -0.00003 -0.00031
Fe7 0.00963 0.00919 -0.00869
Fe8 0.00001 -0.00004 0.00007
Fe9 0.00011 0.01034 -0.00552
Fe10 -0.00030 0.00002 -0.00011
O1 0.00495 0.00450 -0.00691
O2 0.03974 -0.16734 -0.01866
O3 0.00477 -0.00631 0.00723
O4 0.01522 0.01870 -0.00210

O2 moved by 0.00650 -0.01352 0.00001
F1 0.00022 -0.00219 0.00375
F2 -0.00022 0.00007 -0.00015
F3 0.01652 -0.03354 0.00668
F4 -0.00114 0.00060 -0.00028
F5 0.00073 0.00000 0.00099
F6 -0.00050 -0.00003 -0.00100
F7 0.00000 -0.00004 -0.00178
F8 0.00132 -0.00110 0.00025
F9 0.00004 0.00014 -0.00097
F10 -0.00039 0.00031 -0.00025
F11 0.00019 -0.00050 0.00005
F12 0.00676 0.00014 -0.00746
F13 -0.00081 0.00076 0.00029
F14 0.00081 -0.00027 -0.00034
F15 -0.00341 0.00095 -0.00129
F16 0.00024 -0.00049 -0.00003
F17 0.01521 0.00454 0.00105
F18 0.00002 0.00074 0.00038
F19 -0.00002 -0.00040 -0.00054
F20 0.00002 0.00034 -0.00004
F21 0.00852 0.00368 -0.00954
F22 0.00084 -0.00050 0.00029
F23 0.00003 0.00006 0.00035
F24 0.00005 -0.00053 0.00015
F25 0.00010 -0.00052 -0.00006
F26 0.00301 -0.00321 0.00160
F27 -0.00084 0.00076 -0.00042
F28 0.00026 -0.00053 0.00010
Ni1 0.00315 -0.03222 -0.01765
Ni2 0.00111 0.00383 -0.00347
Ni3 0.00004 0.00021 0.00019
Ni4 -0.00001 0.00261 -0.00041
Ni5 0.00013 -0.00024 0.00049
Ni6 -0.00117 0.00260 0.00077
Ni7 0.03453 -0.03161 0.02736
Ni8 -0.00048 -0.00003 0.00015
Fe1 0.00080 -0.00259 0.00042
Fe2 0.00023 -0.00019 0.00055
Fe3 0.00027 0.00008 -0.00011
Fe4 -0.00156 0.00054 -0.00195
Fe5 0.00113 -0.03888 -0.03455
Fe6 0.00015 0.00018 0.00042
Fe7 -0.01232 -0.00941 0.00568
Fe8 0.00008 -0.00007 0.00066
Fe9 0.00579 -0.00934 -0.00097
Fe10 -0.00039 0.00009 0.00048
O1 -0.00507 -0.00557 0.00960
O2 -0.04602 0.16357 0.01740
O3 -0.00694 0.00593 -0.00302
O4 -0.02098 -0.01874 0.00622

O2 moved by -0.00112 -0.00085 0.01493
F1 -0.00012 -0.00317 0.00304
F2 -0.00103 0.00036 0.00278
F3 -0.00640 0.00084 -0.01524
F4 -0.00262 0.00168 0.00300
F5 -0.00044 0.00077 0.00427
F6 0.00059 -0.00070 0.00211
F7 0.00154 0.00132 -0.00300
F8 0.00254 -0.00155 0.00387
F9 -0.00114 0.00092 0.00231
F10 -0.00150 0.00096 0.00287
F11 0.00174 -0.00012 0.00320
F12 -0.00614 0.00427 0.00673
F13 0.00037 0.00000 0.00353
F14 0.00196 -0.00101 0.00290
F15 0.00339 0.00032 0.00561
F16 -0.00100 0.00054 0.00289
F17 -0.00350 0.00472 -0.01282
F18 -0.00093 0.00129 0.00316
F19 -0.00110 0.00027 0.00268
F20 0.00119 -0.00040 0.00316
F21 -0.01193 0.00880 0.01796
F22 0.00182 -0.00142 0.00327
F23 -0.00105 0.00073 0.00355
F24 -0.00106 0.00027 0.00335
F25 0.00051 -0.00217 0.00349
F26 0.00212 0.00039 -0.00386
F27 0.00033 0.00005 0.00281
F28 0.00143 -0.00123 0.00334
Ni1 -0.00116 0.02146 0.03524
Ni2 0.00374 -0.00096 0.01125
Ni3 0.00052 -0.00008 -0.00594
Ni4 0.00043 -0.00006 -0.00436
Ni5 -0.00047 0.00028 -0.00569
Ni6 0.00256 -0.00241 -0.00575
Ni7 0.03023 -0.02122 0.05155
Ni8 -0.00012 -0.00009 -0.00601
Fe1 0.00041 0.00064 -0.00684
Fe2 -0.00058 0.00025 -0.00606
Fe3 -0.00078 0.00050 -0.00658
Fe4 -0.00082 0.00220 -0.00510
Fe5 0.00265 0.02220 0.04575
Fe6 0.00102 -0.00055 -0.00606
Fe7 -0.02710 -0.01670 0.02754
Fe8 -0.00068 0.00044 -0.00596
Fe9 -0.00351 -0.00243 0.02856
Fe10 0.00053 -0.00054 -0.00608
O1 -0.00454 -0.01421 0.01289
O2 0.01444 -0.00538 -0.19320
O3 0.00662 0.00885 0.01169
O4 -0.00291 -0.00895 -0.02178

O2 moved by 0.00112 0.00085 -0.01493
F1 -0.00156 0.00399 -0.00177
F2 0.00076 -0.00052 -0.00311
F3 0.00742 -0.00286 0.01583
F4 0.00067 0.00043 -0.00301
F5 0.00181 -0.00070 -0.00202
F6 -0.00152 0.00057 -0.00387
F7 0.00169 0.00257 0.00281
F8 -0.00016 0.00027 -0.00321
F9 0.00111 -0.00055 -0.00397
F10 0.00064 -0.00033 -0.00310
F11 -0.00129 -0.00011 -0.00294
F12 0.00579 -0.00564 -0.00494
F13 -0.00192 0.00140 -0.00271
F14 -0.00027 0.00041 -0.00330
F15 -0.00789 -0.00013 -0.00555
F16 0.00145 -0.00121 -0.00299
F17 0.00516 -0.00486 0.01631
F18 0.00154 -0.00100 -0.00292
F19 0.00096 -0.00101 -0.00349
F20 -0.00106 0.00106 -0.00299
F21 0.01362 -0.00929 -0.01738
F22 -0.00015 -0.00016 -0.00223
F23 0.00104 -0.00057 -0.00258
F24 0.00112 -0.00124 -0.00279
F25 -0.00078 0.00059 -0.00274
F26 -0.00122 0.00133 0.00249
F27 -0.00187 0.00147 -0.00338
F28 -0.00082 0.00012 -0.00287
Ni1 0.00042 -0.01730 -0.03623
Ni2 0.00017 0.00104 -0.01616
Ni3 -0.00039 0.00047 0.00581
Ni4 -0.00264 0.00103 0.00548
Ni5 0.00048 -0.00047 0.00614
Ni6 -0.00184 0.00228 0.00544
Ni7 -0.02613 0.01936 -0.05369
Ni8 -0.00106 0.00017 0.00561
Fe1 -0.00018 0.00107 0.00601
Fe2 0.00098 -0.00059 0.00662
Fe3 0.00109 -0.00037 0.00591
Fe4 0.00037 -0.00054 0.00360
Fe5 -0.00014 -0.02765 -0.04793
Fe6 -0.00048 0.00071 0.00620
Fe7 0.02251 0.01513 -0.02987
Fe8 0.00077 -0.00055 0.00672
Fe9 0.01066 0.00457 -0.03617
Fe10 -0.00123 0.00065 0.00649
O1 0.00445 0.01280 -0.01003
O2 -0.02045 0.00422 0.19355
O3 -0.00861 -0.00899 -0.00723
O4 -0.00301 0.00896 0.02614

O3 moved by 0.01500 -0.00005 -0.00004
F1 -0.00117 0.00032 0.00028
F2 -0.00006 -0.00014 -0.00037
F3 0.00446 -0.00069 0.00222
F4 -0.00047 -0.01003 -0.01183
F5 0.00077 0.00002 0.00092
F6 -0.00054 -0.00002 -0.00106
F7 0.00187 0.00225 -0.00033
F8 0.00550 0.00086 0.00645
F9 0.00022 0.00018 -0.00089
F10 -0.00037 0.00027 -0.00031
F11 0.00017 -0.00004 -0.00007
F12 0.03658 -0.00290 0.00804
F13 -0.00042 0.00103 0.00032
F14 0.00076 -0.00024 -0.00039
F15 -0.00189 0.00018 -0.00002
F16 0.00028 -0.00037 -0.00024
F17 0.00469 -0.00761 -0.00812
F18 -0.00088 0.00198 -0.00063
F19 -0.00004 -0.00045 -0.00057
F20 -0.00001 0.00037 -0.00011
F21 0.00001 -0.00027 0.00073
F22 -0.00237 0.00066 -0.00243
F23 -0.00023 0.00006 0.00026
F24 0.00009 -0.00053 0.00008
F25 -0.00021 -0.00078 0.00020
F26 0.00216 -0.01304 -0.00179
F27 -0.00115 0.00034 -0.00100
F28 0.00023 -0.00051 0.00005
Ni1 0.04307 -0.01793 0.02831
Ni2 0.02990 0.00688 -0.02032
Ni3 0.00005 0.00021 0.00029
Ni4 0.01020 -0.00100 0.00009
Ni5 0.00003 -0.00010 0.00060
Ni6 0.00044 -0.00015 0.00031
Ni7 0.01051 0.00569 -0.00051
Ni8 0.00012 0.00182 -0.00181
Fe1 0.02653 0.00989 -0.02126
Fe2 0.00019 -0.00030 0.00057
Fe3 0.00021 0.00002 0.00007
Fe4 -0.00034 0.00093 -0.00030
Fe5 0.00030 -0.00363 -0.00103
Fe6 -0.00365 0.00054 0.00208
Fe7 -0.00610 -0.00076 -0.00393
Fe8 0.00037 -0.00012 0.00086
Fe9 0.00585 0.00137 -0.00217
Fe10 -0.00041 0.00009 0.00060
O1 0.00816 0.02347 0.00978
O2 -0.00031 0.00555 0.00881
O3 -0.16174 -0.00650 0.01236
O4 -0.01136 0.00314 -0.00277

O3 moved by -0.01500 0.00005 0.00004
F1 -0.00052 0.00046 0.00103
F2 -0.00021 -0.00003 0.00006
F3 -0.00341 -0.00128 -0.00168
F4 -0.00140 0.01215 0.01188
F5 0.00059 0.00005 0.00134
F6 -0.00040 -0.00010 -0.00067
F7 0.00144 0.00168 0.00000
F8 -0.00309 -0.00209 -0.00569
F9 -0.00026 0.00019 -0.00076
F10 -0.00051 0.00036 0.00008
F11 0.00030 -0.00018 0.00034
F12 -0.03705 0.00136 -0.00655
F13 -0.00111 0.00038 0.00053
F14 0.00094 -0.00035 -0.00001
F15 -0.00253 0.00004 0.00016
F16 0.00016 -0.00030 0.00016
F17 -0.00302 0.00736 0.01144
F18 0.00134 -0.00183 0.00098
F19 -0.00009 -0.00030 -0.00020
F20 0.00013 0.00028 0.00030
F21 0.00134 0.00013 0.00033
F22 0.00386 -0.00216 0.00335
F23 0.00020 0.00011 0.00070
F24 -0.00005 -0.00043 0.00048
F25 -0.00005 -0.00082 0.00056
F26 -0.00123 0.01469 0.00059
F27 -0.00040 0.00116 0.00045
F28 0.00038 -0.00060 0.00043
Ni1 -0.04591 0.02247 -0.03228
Ni2 -0.02334 -0.00518 0.01322
Ni3 0.00009 0.00017 -0.00047
Ni4 -0.01247 0.00181 0.00076
Ni5 -0.00002 -0.00008 -0.00018
Ni6 0.00033 -0.00003 -0.00065
Ni7 -0.00887 -0.00557 -0.00356
Ni8 -0.00120 -0.00174 0.00133
Fe1 -0.02756 -0.00942 0.02220
Fe2 0.00021 -0.00004 -0.00003
Fe3 0.00010 0.00010 -0.00077
Fe4 -0.00014 0.00078 -0.00118
Fe5 0.00267 0.00013 -0.00006
Fe6 0.00417 -0.00043 -0.00195
Fe7 0.00295 0.00024 0.00134
Fe8 -0.00028 0.00002 -0.00013
Fe9 0.00008 -0.00031 -0.00436
Fe10 -0.00028 0.00002 -0.00022
O1 -0.00820 -0.02455 -0.00706
O2 -0.00380 -0.00916 -0.00747
O3 0.16078 0.00414 -0.00516
O4 0.00538 -0.00329 0.00706

O3 moved by -0.00650 0.01352 -0.00001
F1 -0.00087 0.00022 0.00074
F2 -0.00019 -0.00005 0.00009
F3 -0.00172 0.00282 -0.00168
F4 -0.00843 -0.00155 0.00893
F5 0.00061 0.00009 0.00136
F6 -0.00039 -0.00011 -0.00065
F7 0.00186 0.00134 -0.00064
F8 0.00338 -0.00371 0.00160
F9 0.00009 0.00042 -0.00076
F10 -0.00052 0.00037 0.00010
F11 0.00034 -0.00012 0.00035
F12 -0.01326 -0.00492 0.00189
F13 -0.00086 0.00045 0.00102
F14 0.00093 -0.00037 0.00001
F15 -0.00219 0.00035 0.00040
F16 0.00013 -0.00027 0.00018
F17 -0.00770 -0.00004 0.01184
F18 0.00196 0.00113 0.00291
F19 -0.00014 -0.00034 -0.00020
F20 0.00014 0.00028 0.00032
F21 0.00077 0.00022 0.00099
F22 -0.00069 0.00290 -0.00507
F23 -0.00003 -0.00017 0.00060
F24 -0.00005 -0.00042 0.00051
F25 -0.00007 -0.00089 0.00061
F26 -0.01736 0.03423 -0.00655
F27 -0.00100 0.00113 -0.00014
F28 0.00042 -0.00061 0.00045
Ni1 -0.03599 0.03511 -0.02998
Ni2 0.00007 0.01185 -0.00394
Ni3 0.00010 0.00018 -0.00050
Ni4 -0.00824 0.02137 0.01250
Ni5 -0.00003 -0.00006 -0.00022
Ni6 0.00045 -0.00028 -0.00069
Ni7 -0.00229 0.02747 0.01449
Ni8 0.00227 0.00096 0.00065
Fe1 -0.00333 0.01095 -0.00085
Fe2 -0.00003 -0.00002 -0.00016
Fe3 0.00009 0.00009 -0.00080
Fe4 -0.00028 0.00104 -0.00121
Fe5 0.00017 -0.00420 -0.00099
Fe6 0.00138 -0.00311 -0.00061
Fe7 -0.00122 -0.00455 -0.00023
Fe8 -0.00005 0.00000 -0.00020
Fe9 0.00229 0.00388 -0.00350
Fe10 -0.00028 0.00001 -0.00027
O1 0.01720 0.01884 -0.00258
O2 0.00452 -0.00749 0.00566
O3 0.06475 -0.14926 0.00122
O4 0.00330 0.00482 -0.00699

O3 moved by 0.00650 -0.01352 0.00001
F1 -0.00082 0.00055 0.00057
F2 -0.00009 -0.00012 -0.00040
F3 0.00264 -0.00498 0.00221
F4 0.00644 0.00350 -0.00882
F5 0.00075 -0.00002 0.00090
F6 -0.00054 -0.00002 -0.00108
F7 0.00147 0.00258 0.00031
F8 -0.00102 0.00239 -0.00100
F9 -0.00013 -0.00005 -0.00089
F10 -0.00036 0.00027 -0.00033
F11 0.00012 -0.00010 -0.00007
F12 0.01316 0.00337 -0.00030
F13 -0.00066 0.00095 -0.00019
F14 0.00077 -0.00022 -0.00040
F15 -0.00224 -0.00013 -0.00025
F16 0.00030 -0.00040 -0.00026
F17 0.00955 0.00003 -0.00856
F18 -0.00136 -0.00093 -0.00250
F19 0.00001 -0.00041 -0.00057
F20 -0.00001 0.00037 -0.00013
F21 0.00060 -0.00036 0.00008
F22 0.00226 -0.00451 0.00620
F23 0.00001 0.00034 0.00035
F24 0.00010 -0.00054 0.00006
F25 -0.00019 -0.00071 0.00016
F26 0.01807 -0.03208 0.00525
F27 -0.00053 0.00037 -0.00041
F28 0.00018 -0.00050 0.00003
Ni1 0.03294 -0.03076 0.02612
Ni2 0.00342 -0.01201 -0.00088
Ni3 0.00004 0.00021 0.00032
Ni4 0.00624 -0.01845 -0.01024
Ni5 0.00004 -0.00012 0.00064
Ni6 0.00031 0.00011 0.00035
Ni7 0.00367 -0.03100 -0.02081
Ni8 -0.00340 -0.00092 -0.00113
Fe1 0.00399 -0.00901 -0.00035
Fe2 0.00043 -0.00031 0.00070
Fe3 0.00022 0.00003 0.00010
Fe4 -0.00020 0.00067 -0.00028
Fe5 0.00280 0.00070 -0.00011
Fe6 -0.00084 0.00329 0.00074
Fe7 -0.00203 0.00388 -0.00238
Fe8 0.00013 -0.00010 0.00092
Fe9 0.00365 -0.00281 -0.00305
Fe10 -0.00041 0.00010 0.00064
O1 -0.01731 -0.01991 0.00530
O2 -0.00870 0.00404 -0.00421
O3 -0.06432 0.14865 0.00649
O4 -0.00911 -0.00493 0.01113

O3 moved by -0.00112 -0.00085 0.01493
F1 0.00023 -0.00017 0.00359
F2 -0.00129 0.00060 0.00292
F3 0.00177 -0.00133 -0.00390
F4 -0.01285 0.01374 0.01813
F5 -0.00045 0.00076 0.00430
F6 0.00059 -0.00069 0.00216
F7 0.00028 0.00325 0.00315
F8 0.00635 0.00113 0.00464
F9 -0.00157 0.00106 0.00232
F10 -0.00152 0.00099 0.00288
F11 0.00140 -0.00081 0.00322
F12 -0.00853 0.00576 -0.01682
F13 0.00000 -0.00064 0.00341
F14 0.00197 -0.00098 0.00293
F15 -0.00102 -0.00067 0.00348
F16 -0.00080 0.00035 0.00299
F17 -0.00816 0.00605 0.01058
F18 0.00122 0.00220 -0.00312
F19 -0.00109 0.00028 0.00278
F20 0.00120 -0.00042 0.00319
F21 -0.00057 0.00080 0.00350
F22 0.00353 -0.00787 0.00817
F23 -0.00076 0.00066 0.00349
F24 -0.00109 0.00026 0.00338
F25 0.00096 -0.00150 0.00337
F26 -0.00585 0.00148 -0.01675
F27 0.00092 0.00063 0.00297
F28 0.00139 -0.00123 0.00337
Ni1 0.02896 -0.01860 0.05222
Ni2 -0.01626 -0.00719 0.03463
Ni3 0.00053 -0.00009 -0.00602
Ni4 -0.00237 0.00605 0.03361
Ni5 -0.00048 0.00018 -0.00569
Ni6 0.00068 -0.00048 -0.00602
Ni7 -0.00103 0.01312 0.02914
Ni8 -0.00311 0.00050 -0.00483
Fe1 -0.01642 -0.00946 0.03971
Fe2 -0.00047 0.00031 -0.00610
Fe3 -0.00075 0.00061 -0.00664
Fe4 0.00067 0.00038 -0.00693
Fe5 0.00236 -0.00226 -0.00522
Fe6 0.00370 -0.00106 -0.00598
Fe7 0.00289 -0.00190 0.01436
Fe8 -0.00079 0.00038 -0.00600
Fe9 0.00267 -0.00043 -0.01018
Fe10 0.00055 -0.00055 -0.00616
O1 0.00347 -0.00881 -0.02536
O2 0.00599 0.00763 0.01014
O3 0.02070 0.01013 -0.19110
O4 -0.00771 -0.01218 0.01416

O3 moved by 0.00112 0.00085 -0.01493
F1 -0.00193 0.00094 -0.00226
F2 0.00101 -0.00075 -0.00322
F3 -0.00068 -0.00077 0.00470
F4 0.01064 -0.01152 -0.01788
F5 0.00181 -0.00069 -0.00202
F6 -0.00153 0.00057 -0.00387
F7 0.00307 0.00068 -0.00346
F8 -0.00388 -0.00234 -0.00393
F9 0.00153 -0.00069 -0.00395
F10 0.00063 -0.00034 -0.00311
F11 -0.00093 0.00059 -0.00294
F12 0.00851 -0.00725 0.01841
F13 -0.00153 0.00203 -0.00256
F14 -0.00027 0.00038 -0.00331
F15 -0.00341 0.00091 -0.00332
F16 0.00124 -0.00103 -0.00305
F17 0.01019 -0.00642 -0.00743
F18 -0.00070 -0.00212 0.00339
F19 0.00095 -0.00102 -0.00352
F20 -0.00106 0.00107 -0.00300
F21 0.00196 -0.00093 -0.00243
F22 -0.00185 0.00608 -0.00691
F23 0.00074 -0.00048 -0.00253
F24 0.00113 -0.00122 -0.00280
F25 -0.00121 -0.00012 -0.00260
F26 0.00679 0.00008 0.01557
F27 -0.00244 0.00088 -0.00350
F28 -0.00079 0.00013 -0.00288
Ni1 -0.03220 0.02309 -0.05561
Ni2 0.02173 0.00814 -0.04070
Ni3 -0.00039 0.00048 0.00582
Ni4 0.00033 -0.00388 -0.03180
Ni5 0.00048 -0.00036 0.00609
Ni6 0.00009 0.00030 0.00566
Ni7 0.00264 -0.01426 -0.03380
Ni8 0.00195 -0.00044 0.00435
Fe1 0.01469 0.00982 -0.03915
Fe2 0.00086 -0.00065 0.00660
Fe3 0.00106 -0.00048 0.00592
Fe4 -0.00115 0.00131 0.00542
Fe5 0.00059 -0.00124 0.00406
Fe6 -0.00317 0.00125 0.00613
Fe7 -0.00608 0.00131 -0.01716
Fe8 0.00087 -0.00048 0.00671
Fe9 0.00327 0.00151 0.00361
Fe10 -0.00124 0.00065 0.00650
O1 -0.00347 0.00785 0.02819
O2 -0.01037 -0.01139 -0.00892
O3 -0.02034 -0.01158 0.19672
O4 0.00187 0.01240 -0.01021

O4 moved by 0.01500 -0.00005 -0.00004
F1 0.00348 0.00003 0.00725
F2 -0.00003 0.00014 0.00004
F3 0.03197 -0.00119 0.00414
F4 -0.00074 0.00127 -0.00038
F5 0.00069 0.00003 0.00109
F6 -0.00048 -0.00006 -0.00090
F7 0.00428 -0.00549 -0.01165
F8 0.00099 -0.00080 0.00029
F9 0.00001 0.00017 -0.00087
F10 -0.00042 0.00032 -0.00015
F11 0.00086 -0.00003 0.00020
F12 0.00530 -0.00120 0.00274
F13 -0.00076 0.00075 0.00038
F14 0.00084 -0.00029 -0.00023
F15 -0.00417 0.00148 -0.00170
F16 -0.00017 -0.00033 0.00005
F17 0.00341 -0.01537 0.00124
F18 -0.00060 -0.00022 0.00058
F19 -0.00006 -0.00038 -0.00044
F20 0.00007 0.00033 0.00006
F21 -0.00153 0.00215 0.00004
F22 0.00125 -0.00074 0.00050
F23 -0.00001 0.00008 0.00045
F24 0.00001 -0.00050 0.00024
F25 -0.00036 -0.00125 0.00001
F26 0.00156 -0.00540 -0.00847
F27 -0.00081 0.00073 -0.00030
F28 0.00029 -0.00055 0.00020
Ni1 0.03567 0.01436 -0.02026
Ni2 0.04882 -0.01945 0.03245
Ni3 0.00005 0.00020 -0.00001
Ni4 0.00218 0.00126 0.00093
Ni5 0.00020 -0.00014 0.00025
Ni6 0.00079 0.00203 -0.00190
Ni7 -0.00260 -0.00060 -0.00213
Ni8 -0.00039 -0.00002 -0.00010
Fe1 -0.00129 -0.00170 -0.00067
Fe2 0.00020 -0.00018 0.00034
Fe3 0.00015 -0.00004 -0.00012
Fe4 -0.00419 0.00110 0.00014
Fe5 0.01181 -0.00614 -0.00519
Fe6 0.00008 0.00010 0.00025
Fe7 0.00087 0.01220 0.00510
Fe8 0.00006 -0.00005 0.00044
Fe9 0.01374 0.00645 0.00168
Fe10 -0.00036 0.00007 0.00027
O1 0.00296 0.00718 0.00998
O2 0.00810 0.02314 0.00302
O3 -0.00940 0.00278 -0.00317
O4 -0.15228 -0.01624 -0.01567

O4 moved by -0.01500 0.00005 0.00004
F1 -0.00513 0.00068 -0.00599
F2 -0.00024 -0.00030 -0.00035
F3 -0.03058 -0.00076 -0.00338
F4 -0.00122 0.00085 0.00039
F5 0.00067 0.00004 0.00117
F6 -0.00046 -0.00006 -0.00082
F7 -0.00110 0.00919 0.01111
F8 0.00141 -0.00048 0.00036
F9 -0.00005 0.00020 -0.00078
F10 -0.00046 0.00032 -0.00009
F11 -0.00039 -0.00019 0.00007
F12 -0.00539 -0.00045 -0.00106
F13 -0.00078 0.00064 0.00045
F14 0.00086 -0.00031 -0.00016
F15 -0.00022 -0.00128 0.00187
F16 0.00061 -0.00034 -0.00012
F17 -0.00171 0.01525 0.00221
F18 0.00122 0.00052 -0.00031
F19 -0.00007 -0.00037 -0.00033
F20 0.00005 0.00032 0.00013
F21 0.00284 -0.00235 0.00100
F22 0.00043 -0.00083 0.00055
F23 -0.00001 0.00009 0.00051
F24 0.00003 -0.00047 0.00033
F25 0.00011 -0.00036 0.00074
F26 -0.00061 0.00718 0.00742
F27 -0.00072 0.00079 -0.00025
F28 0.00032 -0.00056 0.00027
Ni1 -0.03976 -0.01307 0.02131
Ni2 -0.04279 0.01807 -0.03477
Ni3 0.00008 0.00019 -0.00016
Ni4 -0.00444 -0.00027 0.00014
Ni5 -0.00020 -0.00004 0.00017
Ni6 -0.00003 -0.00222 0.00156
Ni7 0.00432 0.00006 -0.00223
Ni8 -0.00079 0.00009 -0.00033
Fe1 0.00151 0.00342 -0.00019
Fe2 0.00020 -0.00016 0.00019
Fe3 0.00016 0.00017 -0.00058
Fe4 0.00369 0.00063 -0.00162
Fe5 -0.00815 0.00319 0.00364
Fe6 0.00048 0.00006 -0.00013
Fe7 -0.00415 -0.01331 -0.00809
Fe8 0.00003 -0.00006 0.00029
Fe9 -0.00762 -0.00478 -0.00773
Fe10 -0.00033 0.00004 0.00010
O1 -0.00309 -0.00829 -0.00729
O2 -0.01219 -0.02664 -0.00164
O3 0.00734 -0.00298 0.00737
O4 0.14638 0.01893 0.01506

O4 moved by -0.00650 0.01352 -0.00001
F1 0.00095 -0.00132 0.00217
F2 -0.00018 0.00005 -0.00001
F3 -0.01186 -0.00563 0.00159
F4 -0.00097 0.00027 -0.00019
F5 0.00058 0.00010 0.00142
F6 -0.00038 -0.00011 -0.00060
F7 -0.00620 -0.00294 0.00799
F8 0.00123 -0.00094 0.00060
F9 -0.00011 0.00023 -0.00054
F10 -0.00051 0.00039 0.00016
F11 0.00016 -0.00039 0.00079
F12 -0.00295 0.00092 -0.00137
F13 -0.00065 0.00067 0.00071
F14 0.00095 -0.00036 0.00009
F15 -0.00330 0.00229 -0.00321
F16 0.00021 -0.00043 0.00020
F17 -0.01813 0.03513 -0.00643
F18 0.00038 0.00045 0.00060
F19 -0.00016 -0.00032 -0.00010
F20 0.00016 0.00025 0.00037
F21 0.00413 0.00319 0.00260
F22 0.00076 -0.00041 0.00067
F23 -0.00011 0.00016 0.00075
F24 -0.00008 -0.00044 0.00057
F25 -0.00013 -0.00055 0.00060
F26 -0.00560 -0.00077 0.00705
F27 -0.00069 0.00065 0.00000
F28 0.00040 -0.00062 0.00052
Ni1 -0.00246 0.01440 -0.00218
Ni2 -0.03299 0.03031 -0.03079
Ni3 0.00012 0.00016 -0.00062
Ni4 -0.00198 0.00351 -0.00060
Ni5 -0.00010 -0.00010 -0.00028
Ni6 0.00183 0.00032 0.00054
Ni7 0.00247 -0.00451 -0.00039
Ni8 -0.00043 -0.00008 -0.00078
Fe1 -0.00124 -0.00119 -0.00013
Fe2 0.00012 -0.00014 -0.00032
Fe3 -0.00005 0.00026 -0.00097
Fe4 0.00142 -0.00137 -0.00207
Fe5 -0.00292 0.00721 0.00001
Fe6 0.00026 0.00014 -0.00057
Fe7 0.00368 0.03310 0.01909
Fe8 -0.00002 0.00000 -0.00021
Fe9 0.00261 0.04088 0.03415
Fe10 -0.00026 0.00000 -0.00039
O1 0.00761 -0.00509 0.00890
O2 0.01507 0.01647 -0.00511
O3 0.00540 0.00491 -0.00612
O4 0.04400 -0.16873 -0.02814

O4 moved by 0.00650 -0.01352 0.00001
F1 -0.00250 0.00203 -0.00072
F2 -0.00009 -0.00021 -0.00030
F3 0.01286 0.00355 -0.00094
F4 -0.00100 0.00185 0.00022
F5 0.00078 -0.00003 0.00084
F6 -0.00054 -0.00002 -0.00114
F7 0.00951 0.00693 -0.00839
F8 0.00116 -0.00033 0.00007
F9 0.00006 0.00013 -0.00112
F10 -0.00036 0.00024 -0.00038
F11 0.00031 0.00016 -0.00052
F12 0.00295 -0.00242 0.00299
F13 -0.00089 0.00073 0.00012
F14 0.00076 -0.00023 -0.00048
F15 -0.00107 -0.00209 0.00331
F16 0.00022 -0.00024 -0.00028
F17 0.01989 -0.03558 0.00994
F18 0.00023 -0.00015 -0.00035
F19 0.00002 -0.00043 -0.00068
F20 -0.00004 0.00040 -0.00018
F21 -0.00275 -0.00351 -0.00159
F22 0.00091 -0.00114 0.00038
F23 0.00010 0.00002 0.00022
F24 0.00012 -0.00052 0.00000
F25 -0.00014 -0.00105 0.00016
F26 0.00643 0.00229 -0.00810
F27 -0.00085 0.00085 -0.00055
F28 0.00020 -0.00050 -0.00004
Ni1 0.00195 -0.01110 0.00046
Ni2 0.03888 -0.03107 0.02817
Ni3 0.00002 0.00022 0.00045
Ni4 -0.00029 -0.00252 0.00167
Ni5 0.00011 -0.00009 0.00070
Ni6 -0.00110 -0.00043 -0.00085
Ni7 -0.00059 0.00416 -0.00397
Ni8 -0.00074 0.00016 0.00035
Fe1 0.00148 0.00292 -0.00071
Fe2 0.00028 -0.00020 0.00085
Fe3 0.00037 -0.00014 0.00027
Fe4 -0.00193 0.00304 0.00057
Fe5 0.00595 -0.01067 -0.00116
Fe6 0.00030 0.00002 0.00068
Fe7 -0.00614 -0.03114 -0.01981
Fe8 0.00011 -0.00010 0.00094
Fe9 0.00241 -0.04169 -0.04311
Fe10 -0.00043 0.00011 0.00076
O1 -0.00767 0.00390 -0.00624
O2 -0.01928 -0.02006 0.00649
O3 -0.00762 -0.00513 0.01045
O4 -0.05232 0.16912 0.03054

O4 moved by -0.00112 -0.00085 0.01493
F1 0.00633 -0.00002 0.00870
F2 -0.00146 0.00091 0.00286
F3 -0.00505 0.00476 -0.01505
F4 -0.00232 0.00215 0.00310
F5 -0.00046 0.00077 0.00432
F6 0.00059 -0.00069 0.00216
F7 -0.01184 0.00854 0.01691
F8 0.00226 -0.00125 0.00313
F9 -0.00117 0.00090 0.00234
F10 -0.00151 0.00100 0.00288
F11 0.00108 -0.00149 0.00340
F12 0.00061 -0.00251 -0.00299
F13 0.00035 0.00001 0.00352
F14 0.00197 -0.00102 0.00294
F15 -0.00162 -0.00317 0.00217
F16 -0.00059 0.00006 0.00293
F17 -0.00453 0.00070 -0.01285
F18 -0.00116 0.00073 0.00303
F19 -0.00111 0.00028 0.00273
F20 0.00120 -0.00042 0.00319
F21 0.00285 0.00196 -0.00298
F22 0.00216 -0.00165 0.00396
F23 -0.00104 0.00077 0.00357
F24 -0.00109 0.00025 0.00339
F25 0.00120 -0.00080 0.00321
F26 -0.00554 0.00583 0.00564
F27 0.00038 0.00003 0.00289
F28 0.00144 -0.00123 0.00338
Ni1 -0.02774 -0.01168 0.04250
Ni2 0.03694 -0.02035 0.05396
Ni3 0.00053 -0.00009 -0.00602
Ni4 -0.00125 0.00013 -0.00551
Ni5 -0.00048 0.00008 -0.00575
Ni6 -0.00035 0.00182 -0.00448
Ni7 0.00269 -0.00104 0.01170
Ni8 -0.00033 -0.00038 -0.00608
Fe1 0.00165 0.00052 -0.00583
Fe2 -0.00058 0.00025 -0.00614
Fe3 -0.00075 0.00074 -0.00667
Fe4 0.00213 -0.00217 -0.00684
Fe5 0.00101 0.00258 0.02606
Fe6 0.00124 -0.00029 -0.00614
Fe7 0.00163 0.01965 0.02195
Fe8 -0.00071 0.00045 -0.00603
Fe9 0.00586 0.03276 0.05036
Fe10 0.00054 -0.00054 -0.00616
O1 0.00950 0.00948 0.01093
O2 -0.00067 -0.00822 -0.02294
O3 -0.00557 -0.01326 0.01447
O4 -0.00722 -0.02582 -0.19980

O4 moved by 0.00112 0.00085 -0.01493
F1 -0.00815 0.00076 -0.00751
F2 0.00120 -0.00107 -0.00319
F3 0.00606 -0.00684 0.01566
F4 0.00036 -0.00003 -0.00311
F5 0.00182 -0.00071 -0.00206
F6 -0.00154 0.00057 -0.00391
F7 0.01554 -0.00499 -0.01777
F8 0.00013 -0.00002 -0.00249
F9 0.00115 -0.00053 -0.00400
F10 0.00063 -0.00036 -0.00313
F11 -0.00061 0.00130 -0.00314
F12 -0.00080 0.00097 0.00437
F13 -0.00189 0.00138 -0.00271
F14 -0.00028 0.00042 -0.00334
F15 -0.00285 0.00350 -0.00208
F16 0.00102 -0.00073 -0.00302
F17 0.00629 -0.00077 0.01633
F18 0.00179 -0.00042 -0.00279
F19 0.00098 -0.00103 -0.00352
F20 -0.00107 0.00108 -0.00303
F21 -0.00159 -0.00215 0.00421
F22 -0.00048 0.00007 -0.00292
F23 0.00103 -0.00061 -0.00263
F24 0.00114 -0.00122 -0.00283
F25 -0.00147 -0.00082 -0.00247
F26 0.00623 -0.00399 -0.00659
F27 -0.00191 0.00149 -0.00346
F28 -0.00084 0.00013 -0.00291
Ni1 0.02485 0.01362 -0.04274
Ni2 -0.03053 0.01897 -0.05687
Ni3 -0.00039 0.00048 0.00588
Ni4 -0.00101 0.00085 0.00661
Ni5 0.00049 -0.00026 0.00620
Ni6 0.00118 -0.00204 0.00412
Ni7 -0.00101 0.00064 -0.01588
Ni8 -0.00085 0.00046 0.00568
Fe1 -0.00137 0.00120 0.00502
Fe2 0.00098 -0.00058 0.00670
Fe3 0.00106 -0.00063 0.00601
Fe4 -0.00267 0.00391 0.00541
Fe5 0.00254 -0.00553 -0.02779
Fe6 -0.00069 0.00046 0.00629
Fe7 -0.00455 -0.01946 -0.02473
Fe8 0.00080 -0.00056 0.00679
Fe9 -0.00040 -0.03438 -0.05857
Fe10 -0.00124 0.00065 0.00656
O1 -0.00937 -0.01052 -0.00819
O2 -0.00345 0.00499 0.02455
O3 0.00335 0.01269 -0.00989
O4 0.00046 0.02968 0.20287
```

### The stretched cell

Its vectors, as rows in Å, are:

```
 5.8927  -0.0187  -0.0185
-2.5461   5.3029  -0.0023
-1.3877  -1.0472  18.6471
```

It returned this stress in GPa, positive in tension:

```
 1.1596   0.0001  -0.0028
 0.0001   1.1618  -0.0015
-0.0028  -0.0015   1.1712
```

So its pressure is -1.1628 GPa from the relaxed cell's -0.0013, at a volume +1.20% from it. The largest force left on an atom is 4.4 meV/Å. Its displaced cells returned these forces in eV/Å, with the shifts in Å:

```
at rest
F1 -0.00108 0.00058 0.00100
F2 0.00016 -0.00028 0.00022
F3 0.00062 -0.00103 0.00017
F4 -0.00072 0.00086 0.00020
F5 0.00116 -0.00002 0.00145
F6 -0.00085 0.00021 -0.00037
F7 0.00155 0.00219 -0.00034
F8 0.00134 -0.00072 0.00015
F9 -0.00036 0.00028 -0.00103
F10 -0.00079 0.00052 -0.00053
F11 0.00059 -0.00034 -0.00028
F12 -0.00007 -0.00070 0.00098
F13 -0.00113 0.00080 0.00062
F14 0.00104 -0.00022 -0.00050
F15 -0.00248 0.00034 0.00037
F16 0.00061 -0.00055 0.00043
F17 0.00083 -0.00007 0.00139
F18 0.00056 0.00000 0.00036
F19 0.00037 -0.00040 0.00006
F20 -0.00021 0.00044 0.00050
F21 0.00041 0.00015 0.00014
F22 0.00103 -0.00100 0.00014
F23 -0.00045 -0.00002 0.00013
F24 -0.00036 -0.00029 -0.00012
F25 0.00023 -0.00098 -0.00012
F26 0.00035 0.00088 -0.00048
F27 -0.00099 0.00074 0.00007
F28 0.00071 -0.00067 -0.00003
Ni1 -0.00051 0.00158 -0.00057
Ni2 0.00200 0.00007 -0.00254
Ni3 -0.00006 0.00011 -0.00005
Ni4 -0.00116 0.00044 0.00045
Ni5 -0.00001 -0.00011 0.00026
Ni6 0.00043 -0.00011 -0.00027
Ni7 0.00090 -0.00023 -0.00218
Ni8 -0.00046 0.00011 -0.00021
Fe1 -0.00002 0.00079 -0.00052
Fe2 0.00016 -0.00020 0.00019
Fe3 0.00011 0.00004 -0.00039
Fe4 -0.00026 0.00079 -0.00083
Fe5 0.00161 -0.00200 -0.00041
Fe6 0.00025 -0.00001 0.00008
Fe7 -0.00155 -0.00040 -0.00105
Fe8 0.00007 -0.00006 0.00040
Fe9 0.00309 0.00035 -0.00316
Fe10 -0.00034 0.00015 0.00014
O1 -0.00004 -0.00044 0.00149
O2 -0.00236 -0.00173 0.00043
O3 -0.00095 -0.00010 0.00216
O4 -0.00297 0.00021 0.00195

F1 moved by 0.01500 -0.00005 -0.00005
F1 -0.09576 0.00048 -0.05041
F2 -0.00416 0.00257 0.00479
F3 0.00091 -0.00119 -0.00159
F4 -0.00107 0.00106 0.00101
F5 0.00087 0.00017 0.00228
F6 -0.00087 -0.00005 0.00030
F7 0.02478 0.00042 -0.00928
F8 0.00162 -0.00091 0.00095
F9 -0.00067 0.00048 -0.00021
F10 -0.00050 0.00074 0.00022
F11 0.00493 -0.00896 0.00919
F12 0.00015 -0.00072 0.00142
F13 -0.00086 0.00061 0.00142
F14 0.00133 -0.00039 0.00033
F15 0.00046 0.01057 -0.00325
F16 0.00377 0.00176 -0.00656
F17 0.00058 -0.00106 0.00298
F18 0.00021 0.00018 0.00115
F19 0.00011 -0.00022 0.00083
F20 0.00023 0.00043 0.00117
F21 0.00287 -0.01237 -0.00391
F22 0.00132 -0.00118 0.00094
F23 -0.00072 0.00015 0.00097
F24 -0.00095 -0.00041 0.00108
F25 0.00092 0.00165 -0.00024
F26 0.00020 0.00078 0.00012
F27 -0.00069 0.00056 0.00089
F28 0.00100 -0.00084 0.00081
Ni1 0.00084 0.00180 -0.00128
Ni2 0.00076 0.00042 -0.00346
Ni3 0.00005 0.00000 -0.00167
Ni4 -0.00117 0.00048 -0.00105
Ni5 0.00045 0.00205 0.00072
Ni6 0.01207 0.00081 0.00354
Ni7 0.00111 0.00015 -0.00221
Ni8 -0.00035 0.00003 -0.00175
Fe1 0.00002 0.00080 -0.00204
Fe2 -0.00004 -0.00009 -0.00148
Fe3 -0.00326 -0.00005 -0.00247
Fe4 0.02895 0.01646 0.02134
Fe5 -0.00147 -0.00084 0.00448
Fe6 0.00048 -0.00015 -0.00154
Fe7 -0.00192 -0.00140 -0.00208
Fe8 -0.00013 0.00006 -0.00128
Fe9 0.02646 -0.01498 0.02016
Fe10 0.00006 -0.00007 -0.00149
O1 0.00037 -0.00019 0.00274
O2 -0.00292 -0.00312 0.00088
O3 -0.00126 -0.00027 0.00323
O4 0.00090 0.00374 0.00929

F1 moved by -0.01500 0.00005 0.00005
F1 0.09500 0.00386 0.05256
F2 0.00449 -0.00313 -0.00434
F3 0.00034 -0.00086 0.00195
F4 -0.00036 0.00065 -0.00061
F5 0.00145 -0.00021 0.00063
F6 -0.00081 0.00047 -0.00104
F7 -0.02181 0.00403 0.00874
F8 0.00105 -0.00053 -0.00063
F9 -0.00006 0.00010 -0.00185
F10 -0.00109 0.00030 -0.00127
F11 -0.00370 0.00844 -0.00993
F12 -0.00028 -0.00068 0.00054
F13 -0.00142 0.00098 -0.00019
F14 0.00075 -0.00005 -0.00131
F15 -0.00547 -0.00989 0.00395
F16 -0.00262 -0.00280 0.00736
F17 0.00107 0.00089 -0.00016
F18 0.00090 -0.00018 -0.00043
F19 0.00063 -0.00057 -0.00073
F20 -0.00064 0.00045 -0.00015
F21 -0.00201 0.01261 0.00413
F22 0.00074 -0.00082 -0.00065
F23 -0.00018 -0.00019 -0.00069
F24 0.00023 -0.00017 -0.00133
F25 -0.00046 -0.00369 -0.00003
F26 0.00051 0.00098 -0.00108
F27 -0.00128 0.00093 -0.00074
F28 0.00043 -0.00048 -0.00086
Ni1 -0.00185 0.00137 0.00015
Ni2 0.00324 -0.00029 -0.00164
Ni3 -0.00017 0.00023 0.00157
Ni4 -0.00115 0.00040 0.00194
Ni5 -0.00045 -0.00228 -0.00021
Ni6 -0.01127 -0.00136 -0.00385
Ni7 0.00071 -0.00061 -0.00213
Ni8 -0.00056 0.00019 0.00131
Fe1 -0.00007 0.00078 0.00099
Fe2 0.00036 -0.00031 0.00186
Fe3 0.00349 0.00010 0.00170
Fe4 -0.03182 -0.01658 -0.02481
Fe5 0.00466 -0.00327 -0.00535
Fe6 0.00002 0.00012 0.00169
Fe7 -0.00117 0.00058 -0.00002
Fe8 0.00026 -0.00019 0.00206
Fe9 -0.01917 0.01448 -0.02487
Fe10 -0.00075 0.00036 0.00176
O1 -0.00046 -0.00067 0.00024
O2 -0.00175 -0.00031 -0.00004
O3 -0.00065 0.00007 0.00110
O4 -0.00684 -0.00329 -0.00530

F1 moved by -0.00649 0.01352 -0.00001
F1 0.03740 -0.10363 0.06350
F2 -0.00041 0.00315 0.00678
F3 0.00022 -0.00105 0.00170
F4 -0.00036 0.00066 -0.00060
F5 0.00143 -0.00020 0.00063
F6 -0.00109 0.00006 -0.00098
F7 -0.00781 -0.00073 0.00381
F8 0.00106 -0.00053 -0.00065
F9 -0.00007 0.00010 -0.00185
F10 -0.00066 0.00000 -0.00175
F11 -0.01016 -0.00047 -0.01025
F12 -0.00015 -0.00079 0.00048
F13 -0.00143 0.00098 -0.00019
F14 0.00077 -0.00003 -0.00133
F15 0.00604 0.00740 0.00373
F16 0.00455 -0.00422 -0.00303
F17 -0.00011 0.00079 0.00022
F18 0.00090 -0.00019 -0.00042
F19 0.00065 -0.00058 -0.00073
F20 -0.00039 0.00085 -0.00012
F21 -0.01093 0.02502 0.00927
F22 0.00074 -0.00083 -0.00064
F23 -0.00018 -0.00019 -0.00069
F24 -0.00025 0.00002 -0.00083
F25 0.00213 0.00158 -0.00088
F26 0.00036 0.00102 -0.00104
F27 -0.00128 0.00094 -0.00074
F28 0.00041 -0.00051 -0.00087
Ni1 -0.00114 0.00227 0.00038
Ni2 0.00256 -0.00004 -0.00217
Ni3 -0.00033 0.00030 0.00143
Ni4 -0.00116 0.00038 0.00191
Ni5 0.00220 0.00123 -0.00009
Ni6 -0.00201 0.04917 -0.03009
Ni7 0.00137 -0.00086 -0.00157
Ni8 -0.00057 0.00018 0.00132
Fe1 -0.00004 0.00078 0.00104
Fe2 0.00036 -0.00030 0.00187
Fe3 0.00146 -0.00323 0.00169
Fe4 0.00176 0.00941 -0.00522
Fe5 0.00297 -0.00285 -0.00579
Fe6 0.00003 0.00013 0.00170
Fe7 -0.00191 -0.00060 -0.00018
Fe8 0.00026 -0.00020 0.00207
Fe9 -0.01953 0.01691 -0.02975
Fe10 -0.00060 0.00028 0.00190
O1 -0.00023 -0.00021 0.00020
O2 -0.00083 0.00177 -0.00241
O3 -0.00089 -0.00020 0.00116
O4 -0.00515 -0.00302 -0.00193

F1 moved by 0.00649 -0.01352 0.00001
F1 -0.04190 0.10131 -0.06093
F2 0.00073 -0.00369 -0.00637
F3 0.00103 -0.00102 -0.00135
F4 -0.00107 0.00105 0.00102
F5 0.00089 0.00015 0.00230
F6 -0.00060 0.00036 0.00026
F7 0.01093 0.00514 -0.00457
F8 0.00162 -0.00092 0.00097
F9 -0.00067 0.00048 -0.00021
F10 -0.00094 0.00104 0.00069
F11 0.01119 -0.00029 0.00945
F12 0.00001 -0.00059 0.00149
F13 -0.00087 0.00061 0.00142
F14 0.00131 -0.00043 0.00034
F15 -0.01095 -0.00667 -0.00298
F16 -0.00336 0.00303 0.00397
F17 0.00177 -0.00091 0.00259
F18 0.00022 0.00019 0.00116
F19 0.00010 -0.00021 0.00082
F20 -0.00003 0.00003 0.00114
F21 0.01160 -0.02469 -0.00902
F22 0.00131 -0.00118 0.00094
F23 -0.00073 0.00014 0.00099
F24 -0.00047 -0.00059 0.00059
F25 -0.00160 -0.00343 0.00059
F26 0.00035 0.00074 0.00007
F27 -0.00069 0.00057 0.00090
F28 0.00104 -0.00080 0.00083
Ni1 0.00010 0.00089 -0.00153
Ni2 0.00145 0.00017 -0.00289
Ni3 0.00020 -0.00007 -0.00153
Ni4 -0.00115 0.00049 -0.00103
Ni5 -0.00221 -0.00148 0.00057
Ni6 0.00321 -0.04523 0.02683
Ni7 0.00045 0.00040 -0.00280
Ni8 -0.00034 0.00003 -0.00176
Fe1 0.00001 0.00080 -0.00210
Fe2 -0.00005 -0.00009 -0.00149
Fe3 -0.00122 0.00331 -0.00246
Fe4 -0.00206 -0.00765 0.00379
Fe5 0.00033 -0.00108 0.00493
Fe6 0.00048 -0.00015 -0.00156
Fe7 -0.00117 -0.00020 -0.00191
Fe8 -0.00013 0.00007 -0.00129
Fe9 0.02752 -0.01711 0.02555
Fe10 -0.00008 0.00002 -0.00163
O1 0.00013 -0.00066 0.00278
O2 -0.00392 -0.00526 0.00338
O3 -0.00104 0.00000 0.00317
O4 -0.00072 0.00335 0.00586

F1 moved by -0.00111 -0.00084 0.01494
F1 -0.04575 0.05056 -0.09862
F2 -0.00096 0.00576 0.00630
F3 -0.00046 -0.00044 0.00166
F4 -0.00175 0.00143 0.00250
F5 0.00031 0.00054 0.00377
F6 -0.00012 -0.00018 0.00181
F7 0.00717 0.00101 -0.01026
F8 0.00216 -0.00126 0.00241
F9 -0.00119 0.00081 0.00132
F10 -0.00150 0.00144 0.00170
F11 0.01049 -0.00532 0.00761
F12 0.00022 -0.00099 0.00241
F13 -0.00026 0.00032 0.00293
F14 0.00187 -0.00075 0.00179
F15 -0.00684 0.00151 -0.00856
F16 -0.00660 -0.00323 0.00949
F17 0.00240 -0.00062 0.00186
F18 -0.00042 0.00056 0.00261
F19 -0.00042 0.00007 0.00238
F20 0.00086 -0.00028 0.00292
F21 0.00550 -0.00670 -0.01074
F22 0.00186 -0.00148 0.00238
F23 -0.00121 0.00050 0.00238
F24 -0.00149 -0.00005 0.00198
F25 -0.00014 -0.00164 -0.00469
F26 0.00056 0.00080 0.00108
F27 -0.00017 0.00019 0.00239
F28 0.00153 -0.00119 0.00226
Ni1 0.00007 0.00199 -0.00431
Ni2 0.00134 0.00110 -0.00499
Ni3 0.00024 -0.00004 -0.00444
Ni4 -0.00120 0.00058 -0.00373
Ni5 0.00141 -0.00150 -0.00355
Ni6 -0.00191 -0.03102 0.04013
Ni7 0.00046 -0.00042 -0.00434
Ni8 -0.00018 -0.00010 -0.00452
Fe1 0.00005 0.00086 -0.00489
Fe2 -0.00039 0.00009 -0.00451
Fe3 -0.00030 0.00077 -0.00425
Fe4 0.01432 0.00793 0.02586
Fe5 0.00299 -0.00283 0.00982
Fe6 0.00090 -0.00038 -0.00452
Fe7 -0.00152 -0.00125 -0.00339
Fe8 -0.00045 0.00029 -0.00432
Fe9 0.02068 -0.01552 0.02674
Fe10 0.00019 -0.00022 -0.00447
O1 0.00006 -0.00024 0.00488
O2 -0.00416 -0.00591 0.00247
O3 -0.00129 -0.00017 0.00501
O4 0.00305 0.00459 0.01022

F1 moved by 0.00111 0.00084 -0.01494
F1 0.04271 -0.05043 0.10100
F2 0.00131 -0.00645 -0.00597
F3 0.00167 -0.00160 -0.00127
F4 0.00030 0.00029 -0.00210
F5 0.00200 -0.00057 -0.00087
F6 -0.00156 0.00060 -0.00254
F7 -0.00408 0.00330 0.00950
F8 0.00052 -0.00018 -0.00209
F9 0.00048 -0.00025 -0.00336
F10 -0.00010 -0.00041 -0.00275
F11 -0.00958 0.00480 -0.00841
F12 -0.00036 -0.00041 -0.00045
F13 -0.00199 0.00130 -0.00168
F14 0.00022 0.00032 -0.00278
F15 0.00180 -0.00082 0.00929
F16 0.00801 0.00225 -0.00887
F17 -0.00072 0.00046 0.00092
F18 0.00152 -0.00055 -0.00189
F19 0.00116 -0.00087 -0.00225
F20 -0.00128 0.00117 -0.00191
F21 -0.00460 0.00694 0.01097
F22 0.00020 -0.00051 -0.00209
F23 0.00031 -0.00052 -0.00213
F24 0.00078 -0.00052 -0.00222
F25 0.00064 -0.00026 0.00459
F26 0.00014 0.00096 -0.00204
F27 -0.00181 0.00129 -0.00224
F28 -0.00014 -0.00016 -0.00232
Ni1 -0.00108 0.00117 0.00316
Ni2 0.00265 -0.00097 -0.00011
Ni3 -0.00035 0.00027 0.00433
Ni4 -0.00112 0.00030 0.00462
Ni5 -0.00146 0.00130 0.00403
Ni6 0.00276 0.03304 -0.04159
Ni7 0.00134 -0.00004 -0.00002
Ni8 -0.00074 0.00032 0.00409
Fe1 -0.00010 0.00072 0.00383
Fe2 0.00071 -0.00049 0.00488
Fe3 0.00050 -0.00069 0.00349
Fe4 -0.01538 -0.00660 -0.02755
Fe5 0.00023 -0.00116 -0.01048
Fe6 -0.00040 0.00037 0.00466
Fe7 -0.00156 0.00043 0.00127
Fe8 0.00059 -0.00042 0.00509
Fe9 -0.01306 0.01508 -0.03214
Fe10 -0.00087 0.00051 0.00475
O1 -0.00014 -0.00062 -0.00188
O2 -0.00057 0.00239 -0.00160
O3 -0.00060 -0.00003 -0.00068
O4 -0.00889 -0.00406 -0.00621

F2 moved by 0.01500 -0.00005 -0.00005
F1 -0.00545 -0.00224 -0.00073
F2 -0.11517 -0.00317 0.06626
F3 0.00051 -0.00103 -0.00035
F4 -0.00031 0.00063 -0.00070
F5 0.00167 -0.00007 0.00070
F6 -0.00587 0.00261 -0.00425
F7 0.00292 0.00030 -0.00286
F8 0.00101 -0.00051 -0.00072
F9 -0.00005 0.00010 -0.00195
F10 0.00111 0.00294 -0.00087
F11 0.00343 -0.01255 0.00445
F12 -0.00016 -0.00062 0.00040
F13 -0.00149 0.00097 -0.00028
F14 0.00041 -0.00029 -0.00178
F15 0.00084 0.00696 -0.00522
F16 0.00289 0.00984 0.00414
F17 0.00087 -0.00005 0.00093
F18 0.00092 -0.00023 -0.00050
F19 0.00039 -0.00067 -0.00075
F20 0.00261 0.00181 0.00643
F21 0.00072 -0.00027 0.00227
F22 0.00070 -0.00082 -0.00072
F23 -0.00017 -0.00024 -0.00072
F24 0.00413 -0.00950 -0.00929
F25 0.02695 -0.00103 0.00915
F26 0.00025 0.00094 -0.00112
F27 -0.00130 0.00097 -0.00082
F28 0.00093 -0.00036 -0.00080
Ni1 -0.00058 0.00157 0.00039
Ni2 0.00207 0.00005 -0.00157
Ni3 0.00035 0.00251 -0.00026
Ni4 -0.00111 0.00040 0.00206
Ni5 0.04137 0.01657 -0.02666
Ni6 -0.00169 0.00012 -0.00529
Ni7 0.00092 -0.00026 -0.00127
Ni8 -0.00056 0.00020 0.00145
Fe1 -0.00004 0.00073 0.00117
Fe2 0.00037 -0.00034 0.00210
Fe3 0.00615 0.00538 -0.00598
Fe4 0.03431 -0.01608 -0.03299
Fe5 0.00330 -0.00177 0.00159
Fe6 -0.00001 0.00013 0.00186
Fe7 -0.00139 -0.00045 -0.00001
Fe8 0.00044 -0.00028 0.00217
Fe9 0.00288 -0.00073 -0.00279
Fe10 -0.00372 -0.00004 0.00232
O1 0.00000 -0.00043 0.00032
O2 -0.00260 -0.00182 -0.00055
O3 -0.00090 -0.00013 0.00099
O4 -0.00286 0.00020 0.00063

F2 moved by -0.01500 0.00005 0.00005
F1 0.00327 0.00329 0.00261
F2 0.11389 -0.00104 -0.06583
F3 0.00074 -0.00104 0.00070
F4 -0.00113 0.00108 0.00111
F5 0.00064 0.00003 0.00221
F6 0.00410 -0.00225 0.00360
F7 0.00007 0.00410 0.00222
F8 0.00166 -0.00092 0.00104
F9 -0.00068 0.00047 -0.00011
F10 -0.00268 -0.00180 -0.00026
F11 -0.00225 0.01198 -0.00511
F12 0.00003 -0.00077 0.00157
F13 -0.00080 0.00063 0.00152
F14 0.00167 -0.00016 0.00078
F15 -0.00582 -0.00637 0.00611
F16 -0.00164 -0.01084 -0.00330
F17 0.00078 -0.00009 0.00186
F18 0.00019 0.00022 0.00124
F19 0.00036 -0.00011 0.00085
F20 -0.00300 -0.00099 -0.00543
F21 0.00009 0.00057 -0.00201
F22 0.00135 -0.00119 0.00101
F23 -0.00073 0.00020 0.00101
F24 -0.00482 0.00873 0.00885
F25 -0.02640 -0.00094 -0.00923
F26 0.00046 0.00081 0.00016
F27 -0.00067 0.00053 0.00097
F28 0.00052 -0.00096 0.00075
Ni1 -0.00044 0.00159 -0.00153
Ni2 0.00193 0.00008 -0.00352
Ni3 -0.00050 -0.00227 0.00015
Ni4 -0.00121 0.00048 -0.00117
Ni5 -0.03781 -0.01487 0.02458
Ni6 0.00257 -0.00020 0.00473
Ni7 0.00089 -0.00020 -0.00309
Ni8 -0.00035 0.00002 -0.00189
Fe1 0.00002 0.00086 -0.00223
Fe2 -0.00005 -0.00006 -0.00172
Fe3 -0.00584 -0.00507 0.00539
Fe4 -0.03686 0.01923 0.03389
Fe5 -0.00009 -0.00225 -0.00243
Fe6 0.00052 -0.00016 -0.00172
Fe7 -0.00170 -0.00037 -0.00208
Fe8 -0.00030 0.00015 -0.00139
Fe9 0.00334 0.00144 -0.00351
Fe10 0.00303 0.00035 -0.00206
O1 -0.00010 -0.00043 0.00267
O2 -0.00213 -0.00165 0.00142
O3 -0.00103 -0.00007 0.00334
O4 -0.00309 0.00020 0.00328

F2 moved by -0.00649 0.01352 -0.00001
F1 0.00344 0.00644 0.00774
F2 0.04958 -0.08792 -0.05579
F3 0.00068 -0.00099 0.00075
F4 -0.00111 0.00107 0.00108
F5 0.00093 0.00039 0.00219
F6 0.00031 0.00383 -0.00715
F7 -0.00078 0.00327 0.00225
F8 0.00165 -0.00092 0.00101
F9 -0.00067 0.00050 -0.00015
F10 0.00065 0.00214 -0.00088
F11 -0.01190 0.02348 -0.00979
F12 0.00002 -0.00078 0.00155
F13 -0.00083 0.00060 0.00148
F14 0.00120 0.00007 0.00033
F15 -0.00293 -0.00355 0.00159
F16 0.00851 0.00552 -0.00372
F17 0.00085 -0.00015 0.00183
F18 0.00020 0.00021 0.00121
F19 0.00014 -0.00052 0.00078
F20 0.00437 -0.00210 0.00534
F21 -0.00026 0.00008 -0.00205
F22 0.00133 -0.00119 0.00099
F23 -0.00074 0.00015 0.00102
F24 -0.00958 0.00025 0.00860
F25 -0.01249 -0.00384 -0.00421
F26 0.00045 0.00083 0.00014
F27 -0.00069 0.00056 0.00094
F28 0.00089 -0.00126 0.00120
Ni1 -0.00047 0.00166 -0.00162
Ni2 0.00194 0.00015 -0.00351
Ni3 0.00148 0.00155 0.00036
Ni4 -0.00120 0.00048 -0.00112
Ni5 -0.00366 0.01037 0.00471
Ni6 0.00187 -0.00301 0.00411
Ni7 0.00088 -0.00027 -0.00305
Ni8 -0.00034 0.00003 -0.00185
Fe1 0.00002 0.00085 -0.00217
Fe2 -0.00018 0.00003 -0.00156
Fe3 0.00136 0.02693 0.01926
Fe4 -0.03147 0.02118 0.03047
Fe5 0.00095 -0.00322 -0.00106
Fe6 0.00051 -0.00016 -0.00166
Fe7 -0.00170 -0.00042 -0.00199
Fe8 -0.00017 0.00006 -0.00147
Fe9 0.00232 0.00234 -0.00481
Fe10 0.00092 -0.00284 -0.00195
O1 -0.00008 -0.00042 0.00263
O2 -0.00230 -0.00185 0.00127
O3 -0.00104 -0.00008 0.00328
O4 -0.00284 0.00042 0.00344

F2 moved by 0.00649 -0.01352 0.00001
F1 -0.00552 -0.00526 -0.00561
F2 -0.04669 0.08946 0.05554
F3 0.00057 -0.00108 -0.00040
F4 -0.00034 0.00065 -0.00067
F5 0.00137 -0.00042 0.00072
F6 -0.00192 -0.00345 0.00639
F7 0.00386 0.00117 -0.00289
F8 0.00103 -0.00052 -0.00069
F9 -0.00006 0.00007 -0.00190
F10 -0.00229 -0.00115 -0.00021
F11 0.01314 -0.02417 0.00937
F12 -0.00016 -0.00062 0.00042
F13 -0.00143 0.00100 -0.00024
F14 0.00088 -0.00051 -0.00132
F15 -0.00199 0.00429 -0.00090
F16 -0.00730 -0.00668 0.00454
F17 0.00081 0.00001 0.00096
F18 0.00090 -0.00020 -0.00049
F19 0.00060 -0.00027 -0.00066
F20 -0.00478 0.00302 -0.00432
F21 0.00109 0.00024 0.00234
F22 0.00073 -0.00081 -0.00070
F23 -0.00016 -0.00018 -0.00076
F24 0.00901 -0.00074 -0.00903
F25 0.01291 0.00189 0.00392
F26 0.00025 0.00093 -0.00110
F27 -0.00129 0.00093 -0.00079
F28 0.00053 -0.00007 -0.00126
Ni1 -0.00056 0.00150 0.00047
Ni2 0.00206 -0.00002 -0.00158
Ni3 -0.00162 -0.00131 -0.00047
Ni4 -0.00111 0.00039 0.00201
Ni5 0.00340 -0.01078 -0.00401
Ni6 -0.00112 0.00272 -0.00470
Ni7 0.00093 -0.00019 -0.00131
Ni8 -0.00058 0.00019 0.00142
Fe1 -0.00006 0.00073 0.00112
Fe2 0.00049 -0.00043 0.00194
Fe3 -0.00149 -0.02957 -0.02167
Fe4 0.02884 -0.01887 -0.02987
Fe5 0.00228 -0.00081 0.00024
Fe6 0.00000 0.00014 0.00181
Fe7 -0.00138 -0.00039 -0.00011
Fe8 0.00031 -0.00018 0.00225
Fe9 0.00386 -0.00163 -0.00151
Fe10 -0.00162 0.00315 0.00223
O1 -0.00001 -0.00046 0.00035
O2 -0.00242 -0.00162 -0.00040
O3 -0.00086 -0.00013 0.00105
O4 -0.00309 0.00000 0.00047

F2 moved by -0.00111 -0.00084 0.01494
F1 0.00370 0.01006 0.00782
F2 0.07420 -0.02570 -0.10992
F3 0.00075 -0.00109 0.00167
F4 -0.00179 0.00145 0.00265
F5 0.00000 0.00069 0.00408
F6 -0.00009 -0.00812 0.00948
F7 -0.00122 0.00418 0.00067
F8 0.00220 -0.00128 0.00253
F9 -0.00126 0.00084 0.00140
F10 -0.00147 -0.00006 -0.00492
F11 -0.00407 0.00746 -0.01044
F12 0.00018 -0.00087 0.00259
F13 -0.00026 0.00027 0.00303
F14 0.00229 -0.00051 0.00193
F15 -0.00833 -0.00770 0.00645
F16 0.00382 -0.00443 -0.00861
F17 0.00090 -0.00010 0.00283
F18 -0.00043 0.00058 0.00273
F19 -0.00032 0.00010 0.00241
F20 0.00558 0.00225 0.00685
F21 0.00245 -0.00107 0.00180
F22 0.00188 -0.00153 0.00248
F23 -0.00126 0.00052 0.00254
F24 -0.00886 0.00630 0.00765
F25 -0.00992 0.00070 -0.01104
F26 0.00067 0.00069 0.00122
F27 -0.00011 0.00018 0.00251
F28 0.00145 -0.00162 0.00220
Ni1 -0.00052 0.00156 -0.00327
Ni2 0.00194 0.00009 -0.00513
Ni3 -0.00201 0.00074 -0.00399
Ni4 -0.00129 0.00055 -0.00391
Ni5 -0.02416 -0.01312 0.03737
Ni6 0.00000 0.00002 0.01099
Ni7 0.00085 -0.00019 -0.00481
Ni8 -0.00016 -0.00011 -0.00476
Fe1 0.00007 0.00096 -0.00512
Fe2 -0.00033 0.00005 -0.00471
Fe3 -0.00034 0.01298 0.02460
Fe4 -0.03011 0.01707 0.03899
Fe5 0.00080 -0.00154 -0.00470
Fe6 0.00094 -0.00042 -0.00476
Fe7 -0.00192 -0.00019 -0.00381
Fe8 -0.00045 0.00030 -0.00455
Fe9 0.00180 0.00053 -0.00754
Fe10 0.00064 0.00013 -0.00399
O1 -0.00022 -0.00044 0.00465
O2 -0.00225 -0.00169 0.00344
O3 -0.00117 0.00004 0.00529
O4 -0.00282 0.00045 0.00510

F2 moved by 0.00111 0.00084 -0.01494
F1 -0.00582 -0.00868 -0.00567
F2 -0.07355 0.02331 0.11004
F3 0.00050 -0.00098 -0.00132
F4 0.00035 0.00027 -0.00223
F5 0.00230 -0.00072 -0.00118
F6 -0.00159 0.00880 -0.01045
F7 0.00432 0.00023 -0.00137
F8 0.00048 -0.00016 -0.00221
F9 0.00053 -0.00027 -0.00345
F10 -0.00012 0.00116 0.00396
F11 0.00521 -0.00812 0.00980
F12 -0.00032 -0.00052 -0.00063
F13 -0.00200 0.00134 -0.00179
F14 -0.00021 0.00007 -0.00293
F15 0.00318 0.00824 -0.00553
F16 -0.00259 0.00329 0.00947
F17 0.00076 -0.00004 -0.00005
F18 0.00154 -0.00056 -0.00200
F19 0.00107 -0.00090 -0.00227
F20 -0.00612 -0.00145 -0.00594
F21 -0.00157 0.00135 -0.00152
F22 0.00018 -0.00047 -0.00219
F23 0.00036 -0.00055 -0.00230
F24 0.00842 -0.00708 -0.00813
F25 0.01030 -0.00266 0.01073
F26 0.00004 0.00107 -0.00219
F27 -0.00187 0.00131 -0.00235
F28 -0.00003 0.00029 -0.00227
Ni1 -0.00050 0.00160 0.00212
Ni2 0.00206 0.00005 0.00004
Ni3 0.00193 -0.00053 0.00387
Ni4 -0.00102 0.00032 0.00480
Ni5 0.02618 0.01381 -0.03782
Ni6 0.00089 -0.00024 -0.01138
Ni7 0.00096 -0.00027 0.00044
Ni8 -0.00077 0.00033 0.00433
Fe1 -0.00011 0.00063 0.00407
Fe2 0.00065 -0.00044 0.00508
Fe3 0.00059 -0.01352 -0.02548
Fe4 0.02715 -0.01404 -0.03903
Fe5 0.00240 -0.00243 0.00386
Fe6 -0.00043 0.00040 0.00490
Fe7 -0.00115 -0.00063 0.00171
Fe8 0.00059 -0.00042 0.00533
Fe9 0.00436 0.00018 0.00122
Fe10 -0.00132 0.00015 0.00427
O1 0.00012 -0.00044 -0.00168
O2 -0.00247 -0.00179 -0.00255
O3 -0.00075 -0.00026 -0.00095
O4 -0.00312 -0.00005 -0.00119

F3 moved by 0.01500 -0.00005 -0.00005
F1 -0.00080 0.00026 -0.00008
F2 0.00005 -0.00028 0.00033
F3 -0.10793 0.02841 -0.01891
F4 -0.00095 0.00069 0.00065
F5 0.00109 0.00002 0.00162
F6 -0.00079 0.00017 -0.00020
F7 0.00319 0.00522 0.00316
F8 0.00150 -0.00065 0.00030
F9 -0.00044 0.00033 -0.00085
F10 -0.00085 0.00055 -0.00036
F11 0.00050 -0.00045 -0.00014
F12 -0.00688 -0.00211 0.00207
F13 -0.00109 0.00073 0.00079
F14 0.00110 -0.00026 -0.00033
F15 -0.00302 -0.00041 0.00206
F16 0.00065 -0.00051 0.00055
F17 0.00388 0.00571 0.00205
F18 0.00136 0.00017 0.00005
F19 0.00031 -0.00036 0.00023
F20 -0.00015 0.00040 0.00067
F21 -0.00061 -0.00041 0.00003
F22 0.00076 -0.00100 0.00023
F23 -0.00049 0.00002 0.00030
F24 -0.00041 -0.00024 0.00005
F25 0.00038 -0.00087 0.00015
F26 0.00765 0.00563 0.00827
F27 -0.00091 0.00073 0.00023
F28 0.00077 -0.00070 0.00014
Ni1 0.03292 -0.01445 0.02243
Ni2 0.01785 0.00365 -0.00999
Ni3 -0.00003 0.00010 -0.00038
Ni4 -0.00445 -0.00006 -0.00040
Ni5 -0.00009 -0.00008 -0.00006
Ni6 0.00018 -0.00064 0.00007
Ni7 0.01099 -0.00278 -0.00345
Ni8 -0.00058 0.00013 -0.00058
Fe1 0.00115 0.00268 -0.00067
Fe2 0.00012 -0.00017 -0.00016
Fe3 0.00007 0.00009 -0.00075
Fe4 0.00094 0.00071 -0.00133
Fe5 0.01225 -0.00375 0.00710
Fe6 0.00046 -0.00006 -0.00039
Fe7 -0.00356 -0.00046 -0.00090
Fe8 0.00003 -0.00004 0.00004
Fe9 0.00118 -0.00037 -0.00197
Fe10 -0.00029 0.00011 -0.00021
O1 0.00361 -0.00735 -0.00719
O2 -0.00125 -0.01886 -0.00715
O3 0.00297 -0.00082 0.00371
O4 0.02767 0.00161 -0.00089

F3 moved by -0.01500 0.00005 0.00005
F1 -0.00137 0.00090 0.00206
F2 0.00028 -0.00029 0.00011
F3 0.10864 -0.02788 0.01651
F4 -0.00048 0.00103 -0.00025
F5 0.00122 -0.00006 0.00128
F6 -0.00091 0.00024 -0.00053
F7 -0.00006 -0.00085 -0.00391
F8 0.00118 -0.00078 0.00002
F9 -0.00029 0.00024 -0.00121
F10 -0.00074 0.00049 -0.00070
F11 0.00069 -0.00022 -0.00042
F12 0.00669 0.00081 -0.00021
F13 -0.00118 0.00087 0.00045
F14 0.00098 -0.00018 -0.00067
F15 -0.00192 0.00111 -0.00134
F16 0.00056 -0.00059 0.00030
F17 -0.00223 -0.00586 0.00074
F18 -0.00025 -0.00017 0.00067
F19 0.00043 -0.00043 -0.00012
F20 -0.00026 0.00048 0.00034
F21 0.00143 0.00070 0.00023
F22 0.00130 -0.00100 0.00006
F23 -0.00041 -0.00005 -0.00004
F24 -0.00030 -0.00033 -0.00030
F25 0.00007 -0.00110 -0.00038
F26 -0.00691 -0.00373 -0.00904
F27 -0.00107 0.00076 -0.00009
F28 0.00065 -0.00062 -0.00020
Ni1 -0.03091 0.01553 -0.02161
Ni2 -0.01554 -0.00445 0.00613
Ni3 -0.00009 0.00013 0.00028
Ni4 0.00212 0.00093 0.00130
Ni5 0.00007 -0.00014 0.00057
Ni6 0.00068 0.00042 -0.00061
Ni7 -0.00909 0.00229 -0.00092
Ni8 -0.00035 0.00009 0.00016
Fe1 -0.00117 -0.00108 -0.00037
Fe2 0.00019 -0.00022 0.00055
Fe3 0.00015 -0.00002 -0.00003
Fe4 -0.00147 0.00087 -0.00033
Fe5 -0.00963 0.00017 -0.00852
Fe6 0.00005 0.00004 0.00054
Fe7 0.00037 -0.00040 -0.00123
Fe8 0.00011 -0.00009 0.00075
Fe9 0.00501 0.00115 -0.00430
Fe10 -0.00039 0.00018 0.00049
O1 -0.00361 0.00657 0.01027
O2 -0.00340 0.01531 0.00802
O3 -0.00492 0.00047 0.00071
O4 -0.03392 -0.00125 0.00476

F3 moved by -0.00649 0.01352 -0.00001
F1 -0.00135 0.00064 0.00196
F2 0.00022 -0.00024 0.00013
F3 0.07138 -0.09334 0.01575
F4 -0.00091 0.00040 -0.00013
F5 0.00121 -0.00006 0.00129
F6 -0.00090 0.00024 -0.00052
F7 0.00142 -0.00060 -0.00103
F8 0.00147 -0.00103 0.00009
F9 -0.00030 0.00025 -0.00120
F10 -0.00074 0.00049 -0.00068
F11 0.00054 -0.00041 -0.00040
F12 0.00169 0.00865 -0.00827
F13 -0.00118 0.00086 0.00047
F14 0.00098 -0.00019 -0.00066
F15 -0.00275 0.00073 -0.00089
F16 0.00064 -0.00065 0.00032
F17 0.00464 0.00514 0.00065
F18 0.00030 0.00066 0.00065
F19 0.00043 -0.00043 -0.00011
F20 -0.00026 0.00047 0.00035
F21 0.00172 0.00179 -0.00122
F22 0.00100 -0.00082 -0.00006
F23 -0.00041 -0.00005 -0.00002
F24 -0.00030 -0.00033 -0.00028
F25 0.00020 -0.00086 -0.00037
F26 0.00164 -0.00555 -0.00175
F27 -0.00106 0.00076 -0.00010
F28 0.00066 -0.00062 -0.00019
Ni1 -0.02617 0.02225 -0.02177
Ni2 -0.00491 0.00783 -0.00077
Ni3 -0.00009 0.00013 0.00026
Ni4 -0.00021 0.00166 -0.00026
Ni5 0.00005 -0.00017 0.00055
Ni6 0.00014 0.00076 0.00013
Ni7 -0.00225 0.02163 0.00838
Ni8 -0.00038 0.00007 0.00016
Fe1 0.00087 -0.00205 0.00022
Fe2 0.00019 -0.00022 0.00052
Fe3 0.00017 0.00002 -0.00007
Fe4 -0.00074 0.00037 -0.00115
Fe5 -0.00682 0.00579 -0.01111
Fe6 0.00012 0.00008 0.00048
Fe7 -0.00009 -0.00155 -0.00159
Fe8 0.00011 -0.00008 0.00073
Fe9 0.00281 -0.00249 -0.00457
Fe10 -0.00038 0.00018 0.00046
O1 -0.00828 -0.00131 0.01018
O2 -0.01522 0.03191 0.00582
O3 -0.00247 0.00421 0.00154
O4 -0.01642 -0.00496 0.00806

F3 moved by 0.00649 -0.01352 0.00001
F1 -0.00081 0.00054 0.00003
F2 0.00011 -0.00033 0.00032
F3 -0.07265 0.09032 -0.01826
F4 -0.00054 0.00132 0.00053
F5 0.00111 0.00002 0.00162
F6 -0.00079 0.00018 -0.00021
F7 0.00170 0.00499 0.00036
F8 0.00121 -0.00041 0.00022
F9 -0.00043 0.00032 -0.00085
F10 -0.00085 0.00055 -0.00038
F11 0.00065 -0.00027 -0.00017
F12 -0.00195 -0.01014 0.01045
F13 -0.00110 0.00075 0.00077
F14 0.00110 -0.00025 -0.00033
F15 -0.00219 -0.00008 0.00164
F16 0.00057 -0.00045 0.00054
F17 -0.00298 -0.00527 0.00214
F18 0.00081 -0.00066 0.00007
F19 0.00032 -0.00037 0.00023
F20 -0.00015 0.00041 0.00066
F21 -0.00087 -0.00149 0.00145
F22 0.00106 -0.00117 0.00034
F23 -0.00049 0.00002 0.00028
F24 -0.00042 -0.00024 0.00003
F25 0.00026 -0.00110 0.00013
F26 -0.00105 0.00732 0.00070
F27 -0.00092 0.00073 0.00024
F28 0.00076 -0.00070 0.00013
Ni1 0.02836 -0.02103 0.02264
Ni2 0.00894 -0.00780 -0.00431
Ni3 -0.00004 0.00010 -0.00036
Ni4 -0.00211 -0.00082 0.00117
Ni5 -0.00007 -0.00006 -0.00004
Ni6 0.00071 -0.00097 -0.00067
Ni7 0.00424 -0.02001 -0.01132
Ni8 -0.00054 0.00015 -0.00058
Fe1 -0.00090 0.00366 -0.00128
Fe2 0.00012 -0.00017 -0.00014
Fe3 0.00006 0.00005 -0.00070
Fe4 0.00022 0.00120 -0.00049
Fe5 0.00925 -0.00927 0.00942
Fe6 0.00039 -0.00011 -0.00033
Fe7 -0.00297 0.00084 -0.00055
Fe8 0.00003 -0.00004 0.00006
Fe9 0.00330 0.00313 -0.00171
Fe10 -0.00030 0.00012 -0.00018
O1 0.00818 0.00033 -0.00712
O2 0.01038 -0.03494 -0.00494
O3 0.00068 -0.00430 0.00288
O4 0.01060 0.00539 -0.00417

F3 moved by -0.00111 -0.00084 0.01494
F1 -0.00282 0.00144 0.00241
F2 -0.00035 0.00010 0.00169
F3 -0.01037 0.01193 -0.09784
F4 -0.00121 0.00108 0.00154
F5 0.00061 0.00034 0.00300
F6 -0.00032 -0.00010 0.00109
F7 0.00612 0.00636 0.00498
F8 0.00183 -0.00113 0.00155
F9 -0.00091 0.00063 0.00050
F10 -0.00132 0.00084 0.00094
F11 0.00107 -0.00075 0.00121
F12 0.00128 -0.01061 0.00787
F13 -0.00058 0.00050 0.00214
F14 0.00159 -0.00057 0.00102
F15 -0.00112 0.00025 0.00059
F16 0.00015 -0.00030 0.00187
F17 0.00114 -0.00143 -0.00483
F18 -0.00036 0.00046 0.00243
F19 -0.00014 -0.00007 0.00155
F20 0.00035 0.00007 0.00201
F21 -0.00056 -0.00354 0.00113
F22 0.00158 -0.00126 0.00151
F23 -0.00097 0.00031 0.00164
F24 -0.00089 0.00008 0.00139
F25 0.00071 -0.00113 0.00141
F26 0.00773 0.00339 0.00441
F27 -0.00047 0.00037 0.00160
F28 0.00127 -0.00099 0.00150
Ni1 0.02128 -0.01280 0.03080
Ni2 -0.01034 -0.00720 0.02509
Ni3 0.00015 -0.00001 -0.00293
Ni4 -0.00097 0.00190 -0.00230
Ni5 -0.00025 0.00001 -0.00265
Ni6 0.00106 0.00005 -0.00301
Ni7 0.00172 0.01393 0.02575
Ni8 -0.00011 -0.00011 -0.00310
Fe1 -0.00119 0.00015 -0.00334
Fe2 -0.00021 -0.00001 -0.00292
Fe3 -0.00034 0.00033 -0.00346
Fe4 0.00061 -0.00055 -0.00458
Fe5 -0.00165 -0.00058 0.01129
Fe6 0.00064 -0.00026 -0.00288
Fe7 -0.00092 -0.00071 0.00964
Fe8 -0.00028 0.00018 -0.00271
Fe9 0.00300 0.00105 0.00434
Fe10 0.00007 -0.00013 -0.00295
O1 -0.01122 0.00650 0.00969
O2 -0.00316 -0.00981 -0.01511
O3 0.00073 -0.00156 -0.00219
O4 -0.00167 0.00334 -0.01280

F3 moved by 0.00111 0.00084 -0.01494
F1 0.00071 -0.00031 -0.00046
F2 0.00068 -0.00067 -0.00125
F3 0.01250 -0.01409 0.09675
F4 -0.00021 0.00063 -0.00114
F5 0.00170 -0.00038 -0.00011
F6 -0.00138 0.00052 -0.00183
F7 -0.00316 -0.00206 -0.00582
F8 0.00084 -0.00030 -0.00125
F9 0.00018 -0.00006 -0.00257
F10 -0.00027 0.00020 -0.00201
F11 0.00011 0.00009 -0.00179
F12 -0.00138 0.00892 -0.00567
F13 -0.00171 0.00110 -0.00092
F14 0.00049 0.00013 -0.00204
F15 -0.00387 0.00042 0.00020
F16 0.00107 -0.00080 -0.00103
F17 0.00052 0.00128 0.00761
F18 0.00147 -0.00046 -0.00171
F19 0.00089 -0.00072 -0.00147
F20 -0.00077 0.00081 -0.00101
F21 0.00140 0.00394 -0.00091
F22 0.00047 -0.00075 -0.00123
F23 0.00007 -0.00035 -0.00138
F24 0.00019 -0.00066 -0.00164
F25 -0.00026 -0.00083 -0.00165
F26 -0.00685 -0.00156 -0.00524
F27 -0.00151 0.00113 -0.00148
F28 0.00015 -0.00033 -0.00157
Ni1 -0.02145 0.01544 -0.03182
Ni2 0.01314 0.00666 -0.02933
Ni3 -0.00027 0.00025 0.00286
Ni4 -0.00135 -0.00100 0.00322
Ni5 0.00023 -0.00023 0.00318
Ni6 -0.00022 -0.00027 0.00249
Ni7 0.00017 -0.01338 -0.02956
Ni8 -0.00081 0.00033 0.00269
Fe1 0.00113 0.00142 0.00231
Fe2 0.00053 -0.00039 0.00334
Fe3 0.00057 -0.00026 0.00271
Fe4 -0.00114 0.00214 0.00296
Fe5 0.00439 -0.00303 -0.01273
Fe6 -0.00014 0.00024 0.00305
Fe7 -0.00215 -0.00011 -0.01169
Fe8 0.00042 -0.00031 0.00353
Fe9 0.00319 -0.00036 -0.01082
Fe10 -0.00076 0.00043 0.00325
O1 0.01083 -0.00716 -0.00643
O2 -0.00153 0.00636 0.01614
O3 -0.00263 0.00132 0.00640
O4 -0.00425 -0.00294 0.01683

F4 moved by 0.01500 -0.00005 -0.00005
F1 -0.00144 0.00080 -0.00005
F2 0.00058 -0.00052 -0.00084
F3 0.00039 -0.00135 -0.00037
F4 -0.11514 0.00049 0.07033
F5 0.00126 -0.00038 0.00042
F6 -0.00123 0.00042 -0.00141
F7 0.00198 0.00182 -0.00148
F8 0.02806 -0.00102 0.00903
F9 0.00152 -0.00152 -0.00355
F10 -0.00043 0.00030 -0.00158
F11 0.00018 -0.00009 -0.00136
F12 0.00114 -0.00006 0.00447
F13 0.00242 0.00847 -0.00635
F14 0.00080 0.00008 -0.00146
F15 -0.00288 0.00057 -0.00072
F16 0.00097 -0.00080 -0.00061
F17 0.00153 0.00007 0.00054
F18 0.00330 0.01008 0.00517
F19 0.00092 -0.00033 -0.00131
F20 -0.00059 0.00070 -0.00058
F21 0.00084 -0.00017 -0.00097
F22 0.00261 -0.01392 0.00487
F23 -0.00022 -0.00078 0.00256
F24 0.00002 -0.00055 -0.00119
F25 -0.00014 -0.00074 -0.00116
F26 -0.00254 0.00180 -0.00225
F27 -0.00552 -0.00122 -0.00097
F28 0.00031 -0.00053 -0.00097
Ni1 0.00145 0.00163 0.00001
Ni2 -0.00034 0.00003 -0.00178
Ni3 -0.00035 0.00024 0.00198
Ni4 0.03941 0.01836 -0.02991
Ni5 0.00015 -0.00021 0.00230
Ni6 0.00029 0.00001 0.00176
Ni7 0.00113 0.00115 -0.00103
Ni8 -0.00272 0.00033 -0.00519
Fe1 0.00485 0.00332 -0.00267
Fe2 0.00265 -0.00033 0.00277
Fe3 0.00042 -0.00015 0.00181
Fe4 -0.00055 0.00096 0.00132
Fe5 0.00165 -0.00177 0.00166
Fe6 0.03666 -0.01811 -0.03278
Fe7 -0.00197 -0.00149 -0.00087
Fe8 -0.00009 -0.00144 0.00111
Fe9 0.00312 0.00042 -0.00103
Fe10 -0.00064 0.00042 0.00237
O1 0.00231 0.00458 0.00036
O2 -0.00291 -0.00185 -0.00128
O3 -0.00052 -0.00809 -0.00980
O4 -0.00273 0.00033 0.00062

F4 moved by -0.01500 0.00005 0.00005
F1 -0.00072 0.00034 0.00205
F2 -0.00023 -0.00005 0.00131
F3 0.00086 -0.00071 0.00072
F4 0.11238 -0.00255 -0.06997
F5 0.00104 0.00035 0.00249
F6 -0.00047 0.00000 0.00070
F7 0.00111 0.00258 0.00078
F8 -0.02531 -0.00047 -0.00867
F9 -0.00231 0.00209 0.00154
F10 -0.00118 0.00075 0.00052
F11 0.00100 -0.00058 0.00080
F12 -0.00125 -0.00136 -0.00251
F13 -0.00470 -0.00698 0.00772
F14 0.00128 -0.00054 0.00046
F15 -0.00208 0.00010 0.00149
F16 0.00025 -0.00031 0.00149
F17 0.00013 -0.00020 0.00224
F18 -0.00214 -0.00994 -0.00445
F19 -0.00018 -0.00047 0.00142
F20 0.00017 0.00018 0.00160
F21 -0.00003 0.00048 0.00122
F22 -0.00057 0.01199 -0.00470
F23 -0.00071 0.00073 -0.00227
F24 -0.00072 -0.00003 0.00096
F25 0.00060 -0.00123 0.00093
F26 0.00318 -0.00006 0.00133
F27 0.00353 0.00267 0.00104
F28 0.00113 -0.00080 0.00091
Ni1 -0.00247 0.00152 -0.00118
Ni2 0.00434 0.00015 -0.00329
Ni3 0.00023 0.00000 -0.00209
Ni4 -0.03825 -0.01559 0.02811
Ni5 -0.00017 -0.00002 -0.00181
Ni6 0.00056 -0.00023 -0.00232
Ni7 0.00065 -0.00162 -0.00336
Ni8 0.00183 0.00003 0.00474
Fe1 -0.00469 -0.00149 0.00182
Fe2 -0.00235 -0.00009 -0.00238
Fe3 -0.00020 0.00022 -0.00260
Fe4 0.00003 0.00061 -0.00300
Fe5 0.00157 -0.00220 -0.00251
Fe6 -0.03835 0.01980 0.03556
Fe7 -0.00108 0.00066 -0.00122
Fe8 0.00026 0.00132 -0.00031
Fe9 0.00306 0.00028 -0.00530
Fe10 -0.00005 -0.00012 -0.00210
O1 -0.00244 -0.00542 0.00251
O2 -0.00180 -0.00163 0.00216
O3 -0.00156 0.00770 0.01409
O4 -0.00321 0.00006 0.00330

F4 moved by -0.00649 0.01352 -0.00001
F1 -0.00073 0.00039 0.00198
F2 -0.00022 -0.00006 0.00120
F3 0.00056 -0.00143 0.00057
F4 0.05088 -0.08331 -0.05794
F5 0.00080 -0.00007 0.00239
F6 -0.00050 0.00002 0.00059
F7 0.00115 0.00254 0.00071
F8 -0.01130 -0.00368 -0.00404
F9 -0.00286 0.00129 0.00174
F10 -0.00113 0.00073 0.00044
F11 0.00097 -0.00056 0.00071
F12 0.00165 -0.00205 0.00250
F13 -0.00080 -0.00360 0.00130
F14 0.00135 -0.00053 0.00039
F15 -0.00212 0.00013 0.00138
F16 0.00027 -0.00032 0.00139
F17 0.00041 0.00064 0.00225
F18 0.00998 0.00873 -0.00471
F19 0.00021 0.00009 0.00130
F20 0.00015 0.00019 0.00150
F21 0.00002 0.00045 0.00116
F22 -0.00887 0.02175 -0.00791
F23 -0.00118 0.00012 -0.00222
F24 -0.00071 -0.00006 0.00086
F25 0.00057 -0.00121 0.00084
F26 0.00065 0.00290 -0.00653
F27 0.00394 0.00672 0.00721
F28 0.00104 -0.00071 0.00086
Ni1 -0.00184 0.00369 -0.00141
Ni2 0.00362 0.00184 -0.00333
Ni3 0.00015 -0.00007 -0.00192
Ni4 -0.00462 0.00949 0.00662
Ni5 -0.00016 -0.00003 -0.00164
Ni6 0.00055 -0.00022 -0.00216
Ni7 0.00147 -0.00365 -0.00326
Ni8 -0.00020 -0.00288 0.00402
Fe1 0.00270 0.02762 0.01716
Fe2 -0.00082 -0.00111 -0.00044
Fe3 -0.00018 0.00021 -0.00240
Fe4 0.00001 0.00062 -0.00281
Fe5 0.00160 -0.00212 -0.00223
Fe6 -0.03345 0.02258 0.03248
Fe7 -0.00194 -0.00124 -0.00057
Fe8 -0.00105 0.00212 -0.00193
Fe9 0.00301 0.00018 -0.00520
Fe10 -0.00003 0.00000 -0.00191
O1 0.00255 -0.00130 -0.00130
O2 -0.00203 -0.00119 0.00177
O3 -0.01069 -0.00318 0.01703
O4 -0.00285 -0.00048 0.00345

F4 moved by 0.00649 -0.01352 0.00001
F1 -0.00141 0.00077 0.00001
F2 0.00055 -0.00049 -0.00076
F3 0.00067 -0.00062 -0.00022
F4 -0.04937 0.08638 0.05715
F5 0.00153 0.00003 0.00053
F6 -0.00118 0.00039 -0.00134
F7 0.00193 0.00183 -0.00139
F8 0.01393 0.00228 0.00429
F9 0.00213 -0.00067 -0.00378
F10 -0.00045 0.00030 -0.00149
F11 0.00022 -0.00011 -0.00128
F12 -0.00177 0.00069 -0.00052
F13 -0.00144 0.00525 -0.00015
F14 0.00073 0.00009 -0.00137
F15 -0.00284 0.00055 -0.00063
F16 0.00093 -0.00077 -0.00054
F17 0.00126 -0.00079 0.00055
F18 -0.00903 -0.00903 0.00547
F19 0.00053 -0.00087 -0.00122
F20 -0.00056 0.00068 -0.00049
F21 0.00080 -0.00014 -0.00087
F22 0.01085 -0.02369 0.00832
F23 0.00028 -0.00014 0.00254
F24 -0.00001 -0.00052 -0.00111
F25 -0.00012 -0.00075 -0.00106
F26 0.00010 -0.00116 0.00556
F27 -0.00584 -0.00521 -0.00695
F28 0.00040 -0.00060 -0.00090
Ni1 0.00086 -0.00056 0.00026
Ni2 0.00033 -0.00178 -0.00176
Ni3 -0.00028 0.00030 0.00183
Ni4 0.00208 -0.00880 -0.00553
Ni5 0.00014 -0.00019 0.00215
Ni6 0.00031 0.00000 0.00160
Ni7 0.00037 0.00327 -0.00102
Ni8 -0.00076 0.00301 -0.00453
Fe1 -0.00314 -0.02857 -0.01958
Fe2 0.00115 0.00068 0.00083
Fe3 0.00040 -0.00014 0.00163
Fe4 -0.00053 0.00095 0.00115
Fe5 0.00160 -0.00187 0.00141
Fe6 0.03156 -0.02172 -0.02992
Fe7 -0.00120 0.00044 -0.00162
Fe8 0.00120 -0.00223 0.00272
Fe9 0.00316 0.00051 -0.00111
Fe10 -0.00066 0.00030 0.00218
O1 -0.00269 0.00066 0.00445
O2 -0.00268 -0.00228 -0.00090
O3 0.00902 0.00338 -0.01306
O4 -0.00305 0.00093 0.00043

F4 moved by -0.00111 -0.00084 0.01494
F1 -0.00026 0.00006 0.00339
F2 -0.00074 0.00026 0.00268
F3 0.00110 -0.00113 0.00158
F4 0.07697 -0.02520 -0.11355
F5 0.00046 0.00047 0.00392
F6 0.00000 -0.00029 0.00204
F7 0.00054 0.00306 0.00224
F8 -0.00858 0.00094 -0.01140
F9 -0.00301 0.00227 -0.00014
F10 -0.00165 0.00104 0.00185
F11 0.00153 -0.00089 0.00218
F12 0.00168 0.00016 0.00273
F13 -0.00773 -0.00836 0.00809
F14 0.00186 -0.00070 0.00183
F15 -0.00159 -0.00021 0.00288
F16 -0.00021 0.00000 0.00283
F17 0.00023 -0.00005 0.00345
F18 0.00508 -0.00217 -0.00962
F19 -0.00031 -0.00001 0.00272
F20 0.00069 -0.00014 0.00297
F21 -0.00057 0.00089 0.00262
F22 -0.00290 0.00715 -0.01039
F23 0.00209 -0.00159 0.00190
F24 -0.00123 0.00031 0.00233
F25 0.00108 -0.00154 0.00226
F26 0.00062 -0.00341 0.00618
F27 0.00384 0.01024 0.00727
F28 0.00148 -0.00118 0.00229
Ni1 -0.00171 0.00179 -0.00443
Ni2 0.00358 0.00198 -0.00442
Ni3 0.00034 -0.00012 -0.00475
Ni4 -0.02838 -0.01454 0.04181
Ni5 -0.00037 0.00009 -0.00444
Ni6 0.00073 -0.00038 -0.00492
Ni7 -0.00046 -0.00228 -0.00502
Ni8 -0.00112 0.00054 0.01163
Fe1 0.00483 0.01608 0.02515
Fe2 -0.00139 0.00115 -0.00462
Fe3 -0.00059 0.00046 -0.00540
Fe4 0.00041 0.00037 -0.00575
Fe5 0.00149 -0.00229 -0.00515
Fe6 -0.02922 0.01605 0.03816
Fe7 -0.00033 -0.00059 -0.00199
Fe8 -0.00175 0.00067 -0.00437
Fe9 0.00293 0.00013 -0.00801
Fe10 0.00041 -0.00037 -0.00498
O1 -0.00336 -0.00270 -0.00282
O2 -0.00178 -0.00118 0.00361
O3 -0.01138 0.00525 0.01851
O4 -0.00335 -0.00009 0.00504

F4 moved by 0.00111 0.00084 -0.01494
F1 -0.00191 0.00108 -0.00139
F2 0.00109 -0.00083 -0.00221
F3 0.00014 -0.00093 -0.00123
F4 -0.07849 0.02503 0.11386
F5 0.00184 -0.00050 -0.00102
F6 -0.00170 0.00072 -0.00275
F7 0.00257 0.00136 -0.00294
F8 0.01118 -0.00237 0.01166
F9 0.00226 -0.00169 -0.00192
F10 0.00004 0.00000 -0.00292
F11 -0.00035 0.00022 -0.00274
F12 -0.00185 -0.00159 -0.00079
F13 0.00524 0.00979 -0.00665
F14 0.00022 0.00026 -0.00284
F15 -0.00338 0.00088 -0.00211
F16 0.00143 -0.00111 -0.00195
F17 0.00144 -0.00008 -0.00068
F18 -0.00404 0.00207 0.01041
F19 0.00106 -0.00079 -0.00259
F20 -0.00110 0.00103 -0.00195
F21 0.00139 -0.00057 -0.00238
F22 0.00492 -0.00917 0.01058
F23 -0.00293 0.00151 -0.00162
F24 0.00053 -0.00089 -0.00256
F25 -0.00061 -0.00043 -0.00249
F26 0.00009 0.00532 -0.00734
F27 -0.00576 -0.00853 -0.00698
F28 -0.00005 -0.00015 -0.00236
Ni1 0.00071 0.00137 0.00330
Ni2 0.00038 -0.00189 -0.00067
Ni3 -0.00046 0.00035 0.00464
Ni4 0.02843 0.01649 -0.04209
Ni5 0.00035 -0.00032 0.00493
Ni6 0.00012 0.00017 0.00437
Ni7 0.00233 0.00187 0.00066
Ni8 0.00028 -0.00033 -0.01191
Fe1 -0.00495 -0.01517 -0.02620
Fe2 0.00168 -0.00155 0.00500
Fe3 0.00081 -0.00039 0.00461
Fe4 -0.00094 0.00120 0.00409
Fe5 0.00174 -0.00168 0.00429
Fe6 0.02738 -0.01463 -0.03655
Fe7 -0.00279 -0.00023 -0.00014
Fe8 0.00189 -0.00079 0.00516
Fe9 0.00325 0.00059 0.00168
Fe10 -0.00108 0.00066 0.00524
O1 0.00332 0.00200 0.00595
O2 -0.00297 -0.00233 -0.00273
O3 0.00982 -0.00560 -0.01465
O4 -0.00258 0.00050 -0.00112

F5 moved by 0.01500 -0.00005 -0.00005
F1 -0.00138 0.00073 0.00013
F2 0.00069 -0.00028 -0.00089
F3 0.00056 -0.00099 -0.00040
F4 -0.00060 0.00051 -0.00050
F5 -0.10006 0.00076 0.06493
F6 0.00207 0.00677 -0.00653
F7 0.00187 0.00188 -0.00129
F8 0.00150 -0.00037 -0.00061
F9 0.00195 0.00112 -0.00063
F10 -0.00085 0.00017 0.00107
F11 0.00041 -0.00009 -0.00110
F12 -0.00016 -0.00062 0.00040
F13 0.00086 0.00218 0.00538
F14 0.02767 -0.00109 0.00919
F15 -0.00279 0.00052 -0.00049
F16 0.00066 -0.00088 -0.00032
F17 0.00079 -0.00006 0.00086
F18 0.00115 -0.00004 -0.00040
F19 0.00204 0.00909 0.00380
F20 -0.00412 -0.00130 -0.00031
F21 0.00074 -0.00009 -0.00077
F22 0.00040 -0.00106 -0.00102
F23 0.00249 -0.00739 -0.00591
F24 0.00135 -0.00182 -0.00279
F25 -0.00022 -0.00084 -0.00091
F26 0.00024 0.00095 -0.00111
F27 -0.00466 0.00490 -0.00533
F28 0.00420 -0.01326 0.00561
Ni1 -0.00050 0.00159 0.00039
Ni2 0.00202 0.00006 -0.00160
Ni3 -0.00260 -0.00015 -0.00436
Ni4 -0.00112 0.00038 0.00210
Ni5 0.00206 0.00011 0.00213
Ni6 0.00033 0.00001 0.00137
Ni7 0.00094 -0.00024 -0.00119
Ni8 -0.00349 -0.00063 0.00187
Fe1 0.00009 0.00068 0.00105
Fe2 0.00446 0.00181 -0.00765
Fe3 -0.00015 -0.00113 0.00015
Fe4 -0.00063 0.00096 0.00092
Fe5 0.00161 -0.00186 0.00132
Fe6 0.00067 0.00193 -0.00010
Fe7 -0.00141 -0.00049 -0.00007
Fe8 0.03303 0.01604 -0.02442
Fe9 0.00313 0.00046 -0.00144
Fe10 0.03087 -0.01671 -0.03202
O1 -0.00001 -0.00042 0.00032
O2 -0.00228 -0.00180 -0.00068
O3 -0.00091 -0.00012 0.00101
O4 -0.00294 0.00009 0.00080

F5 moved by -0.01500 0.00005 0.00005
F1 -0.00080 0.00043 0.00189
F2 -0.00037 -0.00030 0.00134
F3 0.00069 -0.00108 0.00074
F4 -0.00085 0.00122 0.00091
F5 0.10107 -0.00415 -0.06254
F6 -0.00374 -0.00641 0.00591
F7 0.00124 0.00253 0.00060
F8 0.00118 -0.00107 0.00092
F9 -0.00270 -0.00046 -0.00149
F10 -0.00077 0.00087 -0.00213
F11 0.00078 -0.00059 0.00053
F12 0.00002 -0.00078 0.00156
F13 -0.00317 -0.00065 -0.00417
F14 -0.02561 0.00056 -0.01003
F15 -0.00218 0.00017 0.00125
F16 0.00056 -0.00022 0.00120
F17 0.00088 -0.00009 0.00193
F18 -0.00004 0.00005 0.00113
F19 -0.00121 -0.00978 -0.00377
F20 0.00367 0.00214 0.00128
F21 0.00008 0.00041 0.00102
F22 0.00167 -0.00095 0.00131
F23 -0.00344 0.00714 0.00606
F24 -0.00211 0.00125 0.00259
F25 0.00069 -0.00113 0.00066
F26 0.00046 0.00081 0.00014
F27 0.00267 -0.00340 0.00548
F28 -0.00269 0.01201 -0.00570
Ni1 -0.00052 0.00156 -0.00153
Ni2 0.00198 0.00007 -0.00349
Ni3 0.00246 0.00052 0.00423
Ni4 -0.00119 0.00049 -0.00121
Ni5 -0.00209 -0.00036 -0.00163
Ni6 0.00053 -0.00022 -0.00193
Ni7 0.00087 -0.00021 -0.00317
Ni8 0.00256 0.00085 -0.00230
Fe1 -0.00013 0.00090 -0.00210
Fe2 -0.00412 -0.00184 0.00823
Fe3 0.00040 0.00120 -0.00092
Fe4 0.00011 0.00061 -0.00258
Fe5 0.00160 -0.00214 -0.00215
Fe6 -0.00018 -0.00196 0.00026
Fe7 -0.00168 -0.00032 -0.00203
Fe8 -0.03000 -0.01458 0.02321
Fe9 0.00304 0.00023 -0.00489
Fe10 -0.03314 0.01848 0.03470
O1 -0.00008 -0.00046 0.00266
O2 -0.00243 -0.00166 0.00156
O3 -0.00100 -0.00009 0.00332
O4 -0.00299 0.00032 0.00311

F5 moved by -0.00649 0.01352 -0.00001
F1 -0.00077 0.00039 0.00185
F2 -0.00006 0.00013 0.00138
F3 0.00069 -0.00106 0.00074
F4 -0.00107 0.00079 0.00091
F5 0.04765 -0.09082 -0.06216
F6 -0.00104 -0.00438 0.00091
F7 0.00115 0.00250 0.00058
F8 0.00158 -0.00125 0.00132
F9 -0.00088 0.00239 -0.00136
F10 -0.00105 0.00053 -0.00216
F11 0.00092 -0.00065 0.00052
F12 0.00002 -0.00074 0.00159
F13 0.00372 -0.00062 0.00588
F14 -0.01165 -0.00223 -0.00569
F15 -0.00218 0.00012 0.00130
F16 0.00034 -0.00058 0.00123
F17 0.00087 -0.00008 0.00193
F18 0.00028 0.00047 0.00114
F19 0.00837 0.00512 -0.00399
F20 0.00475 0.00555 0.00638
F21 0.00005 0.00042 0.00102
F22 0.00127 -0.00071 0.00086
F23 -0.00836 -0.00072 0.00607
F24 -0.00261 0.00048 0.00261
F25 0.00054 -0.00102 0.00075
F26 0.00047 0.00081 0.00015
F27 -0.00047 0.00330 -0.00506
F28 -0.01118 0.02363 -0.00987
Ni1 -0.00051 0.00158 -0.00155
Ni2 0.00197 0.00007 -0.00351
Ni3 0.00056 -0.00211 0.00437
Ni4 -0.00131 0.00057 -0.00110
Ni5 -0.00095 -0.00103 -0.00040
Ni6 0.00056 -0.00017 -0.00194
Ni7 0.00090 -0.00021 -0.00315
Ni8 0.00018 -0.00297 -0.00222
Fe1 0.00000 0.00081 -0.00227
Fe2 0.00052 0.03432 0.02362
Fe3 -0.00093 0.00199 -0.00238
Fe4 0.00007 0.00052 -0.00262
Fe5 0.00157 -0.00208 -0.00219
Fe6 0.00180 0.00117 0.00022
Fe7 -0.00168 -0.00034 -0.00204
Fe8 0.00018 0.00507 0.00787
Fe9 0.00305 0.00025 -0.00487
Fe10 -0.03082 0.02259 0.03462
O1 -0.00011 -0.00043 0.00266
O2 -0.00238 -0.00169 0.00160
O3 -0.00103 -0.00003 0.00330
O4 -0.00296 0.00032 0.00313

F5 moved by 0.00649 -0.01352 0.00001
F1 -0.00137 0.00073 0.00011
F2 0.00043 -0.00066 -0.00091
F3 0.00056 -0.00099 -0.00040
F4 -0.00034 0.00093 -0.00048
F5 -0.04285 0.09338 0.06460
F6 -0.00059 0.00486 -0.00175
F7 0.00189 0.00188 -0.00130
F8 0.00109 -0.00019 -0.00100
F9 0.00006 -0.00185 -0.00077
F10 -0.00054 0.00052 0.00113
F11 0.00027 -0.00001 -0.00108
F12 -0.00015 -0.00063 0.00039
F13 -0.00608 0.00220 -0.00469
F14 0.01367 0.00175 0.00465
F15 -0.00279 0.00053 -0.00052
F16 0.00086 -0.00052 -0.00038
F17 0.00078 -0.00005 0.00084
F18 0.00085 -0.00048 -0.00040
F19 -0.00766 -0.00597 0.00399
F20 -0.00508 -0.00467 -0.00528
F21 0.00076 -0.00010 -0.00078
F22 0.00077 -0.00133 -0.00057
F23 0.00759 0.00075 -0.00588
F24 0.00185 -0.00099 -0.00279
F25 -0.00009 -0.00092 -0.00094
F26 0.00024 0.00094 -0.00112
F27 -0.00143 -0.00180 0.00519
F28 0.01272 -0.02482 0.01002
Ni1 -0.00051 0.00159 0.00040
Ni2 0.00203 0.00006 -0.00158
Ni3 -0.00083 0.00227 -0.00449
Ni4 -0.00101 0.00030 0.00199
Ni5 0.00095 0.00076 0.00091
Ni6 0.00029 -0.00004 0.00139
Ni7 0.00093 -0.00025 -0.00120
Ni8 -0.00110 0.00321 0.00177
Fe1 -0.00001 0.00078 0.00123
Fe2 -0.00038 -0.03809 -0.02531
Fe3 0.00118 -0.00189 0.00159
Fe4 -0.00059 0.00104 0.00095
Fe5 0.00164 -0.00188 0.00133
Fe6 -0.00130 -0.00119 -0.00007
Fe7 -0.00138 -0.00050 -0.00004
Fe8 -0.00036 -0.00538 -0.00689
Fe9 0.00313 0.00047 -0.00143
Fe10 0.02812 -0.02147 -0.03192
O1 0.00000 -0.00040 0.00029
O2 -0.00232 -0.00180 -0.00070
O3 -0.00094 -0.00018 0.00102
O4 -0.00296 0.00008 0.00080

F5 moved by -0.00111 -0.00084 0.01494
F1 -0.00023 0.00004 0.00338
F2 -0.00062 0.00015 0.00286
F3 0.00080 -0.00112 0.00175
F4 -0.00173 0.00144 0.00267
F5 0.07211 -0.03511 -0.10118
F6 -0.00713 -0.00876 0.00739
F7 0.00050 0.00304 0.00224
F8 0.00214 -0.00164 0.00253
F9 -0.00026 -0.00018 -0.00595
F10 0.00108 -0.00051 0.00038
F11 0.00140 -0.00082 0.00203
F12 0.00019 -0.00087 0.00264
F13 0.00403 0.00250 0.00645
F14 -0.01094 0.00056 -0.01144
F15 -0.00159 -0.00022 0.00288
F16 0.00003 -0.00010 0.00276
F17 0.00094 -0.00012 0.00290
F18 -0.00063 0.00066 0.00295
F19 0.00349 -0.00400 -0.00965
F20 0.00543 0.00902 0.00719
F21 -0.00059 0.00089 0.00263
F22 0.00225 -0.00136 0.00257
F23 -0.00627 0.00436 0.00439
F24 -0.00293 0.00137 0.00107
F25 0.00102 -0.00143 0.00220
F26 0.00067 0.00069 0.00127
F27 0.00021 -0.00620 0.00782
F28 -0.00345 0.00809 -0.01047
Ni1 -0.00051 0.00156 -0.00328
Ni2 0.00193 0.00007 -0.00520
Ni3 -0.00022 0.00061 0.01087
Ni4 -0.00125 0.00050 -0.00405
Ni5 -0.00160 0.00082 -0.00417
Ni6 0.00079 -0.00041 -0.00500
Ni7 0.00087 -0.00018 -0.00487
Ni8 -0.00031 0.00046 -0.00420
Fe1 0.00013 0.00094 -0.00523
Fe2 -0.00173 0.01574 0.02684
Fe3 -0.00177 0.00095 -0.00488
Fe4 0.00048 0.00032 -0.00577
Fe5 0.00150 -0.00225 -0.00532
Fe6 -0.00119 0.00056 -0.00383
Fe7 -0.00193 -0.00020 -0.00382
Fe8 -0.01924 -0.00850 0.02933
Fe9 0.00298 0.00007 -0.00791
Fe10 -0.03204 0.01997 0.04530
O1 -0.00023 -0.00042 0.00474
O2 -0.00243 -0.00160 0.00363
O3 -0.00119 0.00006 0.00535
O4 -0.00298 0.00053 0.00519

F5 moved by 0.00111 0.00084 -0.01494
F1 -0.00192 0.00113 -0.00137
F2 0.00093 -0.00072 -0.00243
F3 0.00044 -0.00095 -0.00140
F4 0.00028 0.00027 -0.00227
F5 -0.06852 0.03345 0.10260
F6 0.00525 0.00899 -0.00794
F7 0.00262 0.00135 -0.00291
F8 0.00054 0.00022 -0.00220
F9 -0.00052 0.00079 0.00407
F10 -0.00262 0.00152 -0.00142
F11 -0.00021 0.00014 -0.00259
F12 -0.00032 -0.00053 -0.00068
F13 -0.00641 -0.00097 -0.00531
F14 0.01299 -0.00097 0.01036
F15 -0.00338 0.00092 -0.00213
F16 0.00118 -0.00100 -0.00191
F17 0.00072 -0.00003 -0.00012
F18 0.00173 -0.00066 -0.00224
F19 -0.00269 0.00318 0.00972
F20 -0.00577 -0.00793 -0.00605
F21 0.00141 -0.00059 -0.00234
F22 -0.00020 -0.00065 -0.00227
F23 0.00554 -0.00453 -0.00428
F24 0.00220 -0.00193 -0.00134
F25 -0.00056 -0.00053 -0.00243
F26 0.00003 0.00107 -0.00223
F27 -0.00219 0.00790 -0.00788
F28 0.00481 -0.00941 0.01032
Ni1 -0.00051 0.00159 0.00214
Ni2 0.00206 0.00005 0.00011
Ni3 0.00014 -0.00038 -0.01080
Ni4 -0.00107 0.00038 0.00494
Ni5 0.00156 -0.00103 0.00467
Ni6 0.00007 0.00020 0.00444
Ni7 0.00094 -0.00026 0.00051
Ni8 -0.00061 -0.00027 0.00377
Fe1 -0.00018 0.00063 0.00418
Fe2 0.00217 -0.01681 -0.02658
Fe3 0.00198 -0.00088 0.00411
Fe4 -0.00100 0.00125 0.00412
Fe5 0.00172 -0.00177 0.00450
Fe6 0.00175 -0.00060 0.00394
Fe7 -0.00115 -0.00061 0.00171
Fe8 0.02071 0.00883 -0.02895
Fe9 0.00319 0.00062 0.00159
Fe10 0.02867 -0.01788 -0.04293
O1 0.00014 -0.00044 -0.00174
O2 -0.00229 -0.00184 -0.00277
O3 -0.00070 -0.00025 -0.00102
O4 -0.00295 -0.00009 -0.00129

F6 moved by 0.01500 -0.00005 -0.00005
F1 -0.00112 0.00029 0.00171
F2 -0.00483 -0.00140 0.00050
F3 0.00069 -0.00106 0.00071
F4 -0.00109 0.00106 0.00104
F5 0.00402 0.00117 -0.00449
F6 -0.10611 -0.00438 -0.05832
F7 0.00136 0.00257 0.00042
F8 0.00164 -0.00089 0.00097
F9 -0.00097 0.00028 0.00014
F10 0.02448 -0.00010 -0.00809
F11 0.00066 -0.00088 -0.00247
F12 0.00002 -0.00075 0.00154
F13 -0.00097 0.00045 0.00131
F14 0.00621 -0.00935 0.00908
F15 -0.00202 0.00030 0.00144
F16 0.00384 0.00606 0.00699
F17 0.00087 -0.00008 0.00190
F18 0.00023 0.00020 0.00118
F19 -0.00452 0.00228 0.00426
F20 0.00180 0.01050 -0.00333
F21 -0.00004 0.00028 0.00086
F22 0.00130 -0.00119 0.00096
F23 -0.00021 0.00035 0.00088
F24 0.00255 -0.01202 -0.00491
F25 0.00187 -0.00316 0.00256
F26 0.00046 0.00081 0.00011
F27 -0.00050 0.00075 0.00079
F28 0.00235 0.00207 0.00023
Ni1 -0.00051 0.00158 -0.00149
Ni2 0.00198 0.00007 -0.00344
Ni3 0.03800 0.01432 0.02353
Ni4 -0.00121 0.00048 -0.00106
Ni5 0.02936 -0.01133 0.02385
Ni6 0.00257 0.00023 -0.00189
Ni7 0.00089 -0.00021 -0.00309
Ni8 -0.00036 -0.00001 -0.00185
Fe1 0.00001 0.00086 -0.00212
Fe2 0.00025 0.00202 0.00051
Fe3 -0.00194 -0.00022 0.00432
Fe4 -0.00050 -0.00049 -0.00100
Fe5 0.00148 -0.00207 -0.00203
Fe6 0.00067 -0.00021 -0.00152
Fe7 -0.00167 -0.00034 -0.00198
Fe8 -0.00332 -0.00031 -0.00187
Fe9 0.00308 0.00030 -0.00481
Fe10 0.00578 0.00304 0.00756
O1 -0.00011 -0.00044 0.00258
O2 -0.00239 -0.00169 0.00152
O3 -0.00104 -0.00006 0.00325
O4 -0.00298 0.00029 0.00305

F6 moved by -0.01500 0.00005 0.00005
F1 -0.00105 0.00085 0.00030
F2 0.00515 0.00089 -0.00012
F3 0.00056 -0.00100 -0.00036
F4 -0.00035 0.00067 -0.00062
F5 -0.00177 -0.00114 0.00738
F6 0.10605 0.00831 0.05784
F7 0.00175 0.00184 -0.00112
F8 0.00104 -0.00054 -0.00066
F9 0.00025 0.00029 -0.00220
F10 -0.02608 0.00117 0.00713
F11 0.00054 0.00022 0.00193
F12 -0.00015 -0.00064 0.00042
F13 -0.00130 0.00115 -0.00008
F14 -0.00415 0.00913 -0.01032
F15 -0.00294 0.00037 -0.00067
F16 -0.00266 -0.00709 -0.00602
F17 0.00079 -0.00005 0.00088
F18 0.00089 -0.00018 -0.00045
F19 0.00535 -0.00302 -0.00408
F20 -0.00225 -0.00970 0.00434
F21 0.00086 0.00003 -0.00062
F22 0.00076 -0.00082 -0.00068
F23 -0.00070 -0.00038 -0.00062
F24 -0.00323 0.01135 0.00461
F25 -0.00143 0.00115 -0.00274
F26 0.00024 0.00094 -0.00108
F27 -0.00146 0.00073 -0.00064
F28 -0.00096 -0.00350 -0.00036
Ni1 -0.00051 0.00159 0.00034
Ni2 0.00202 0.00006 -0.00165
Ni3 -0.04165 -0.01602 -0.02608
Ni4 -0.00111 0.00040 0.00196
Ni5 -0.02734 0.00983 -0.02118
Ni6 -0.00171 -0.00043 0.00135
Ni7 0.00092 -0.00025 -0.00127
Ni8 -0.00057 0.00023 0.00141
Fe1 -0.00004 0.00074 0.00108
Fe2 0.00009 -0.00243 -0.00012
Fe3 0.00214 0.00017 -0.00512
Fe4 -0.00005 0.00206 -0.00065
Fe5 0.00174 -0.00191 0.00118
Fe6 -0.00015 0.00018 0.00166
Fe7 -0.00140 -0.00049 -0.00010
Fe8 0.00347 0.00016 0.00266
Fe9 0.00310 0.00041 -0.00151
Fe10 -0.00650 -0.00308 -0.00709
O1 0.00001 -0.00044 0.00038
O2 -0.00235 -0.00179 -0.00064
O3 -0.00089 -0.00017 0.00109
O4 -0.00297 0.00010 0.00087

F6 moved by -0.00649 0.01352 -0.00001
F1 -0.00131 0.00043 0.00031
F2 0.00449 0.00490 -0.00708
F3 0.00056 -0.00100 -0.00034
F4 -0.00037 0.00067 -0.00060
F5 0.00582 -0.00231 -0.00368
F6 0.03799 -0.09729 0.05266
F7 0.00188 0.00176 -0.00112
F8 0.00107 -0.00053 -0.00065
F9 -0.00015 0.00061 -0.00181
F10 -0.01218 -0.00240 0.00328
F11 0.00006 -0.00023 0.00194
F12 -0.00015 -0.00064 0.00043
F13 -0.00142 0.00076 0.00002
F14 -0.00901 -0.00001 -0.00971
F15 -0.00265 0.00081 -0.00063
F16 0.00170 -0.00514 0.00036
F17 0.00080 -0.00006 0.00090
F18 0.00089 -0.00020 -0.00041
F19 0.00155 0.00349 0.00701
F20 0.00774 0.00670 0.00443
F21 0.00067 0.00014 -0.00063
F22 0.00075 -0.00085 -0.00065
F23 -0.00040 -0.00064 -0.00106
F24 -0.01310 0.02340 0.00808
F25 -0.00224 -0.00036 -0.00271
F26 0.00024 0.00094 -0.00106
F27 -0.00114 0.00108 -0.00055
F28 0.00217 0.00084 0.00002
Ni1 -0.00051 0.00159 0.00031
Ni2 0.00202 0.00006 -0.00167
Ni3 -0.00440 0.01220 -0.00498
Ni4 -0.00111 0.00039 0.00191
Ni5 -0.02079 0.02075 -0.02092
Ni6 -0.00056 -0.00105 -0.00011
Ni7 0.00093 -0.00025 -0.00129
Ni8 -0.00070 0.00031 0.00126
Fe1 -0.00003 0.00074 0.00103
Fe2 0.00197 0.00084 -0.00019
Fe3 0.00134 -0.00254 -0.00428
Fe4 -0.00137 0.00278 0.00098
Fe5 0.00171 -0.00196 0.00113
Fe6 -0.00004 0.00011 0.00177
Fe7 -0.00141 -0.00048 -0.00013
Fe8 0.00129 -0.00305 0.00258
Fe9 0.00314 0.00045 -0.00153
Fe10 0.00049 0.03646 -0.02445
O1 0.00000 -0.00043 0.00042
O2 -0.00234 -0.00180 -0.00060
O3 -0.00091 -0.00015 0.00111
O4 -0.00296 0.00010 0.00091

F6 moved by 0.00649 -0.01352 0.00001
F1 -0.00086 0.00072 0.00169
F2 -0.00421 -0.00547 0.00766
F3 0.00069 -0.00106 0.00069
F4 -0.00106 0.00104 0.00103
F5 -0.00350 0.00225 0.00659
F6 -0.04215 0.09554 -0.05360
F7 0.00120 0.00264 0.00041
F8 0.00162 -0.00092 0.00095
F9 -0.00058 -0.00003 -0.00025
F10 0.01064 0.00344 -0.00442
F11 0.00113 -0.00046 -0.00248
F12 0.00001 -0.00075 0.00153
F13 -0.00087 0.00084 0.00122
F14 0.01094 -0.00054 0.00852
F15 -0.00232 -0.00015 0.00141
F16 -0.00052 0.00402 0.00045
F17 0.00087 -0.00008 0.00189
F18 0.00024 0.00020 0.00116
F19 -0.00087 -0.00425 -0.00694
F20 -0.00816 -0.00576 -0.00345
F21 0.00013 0.00018 0.00087
F22 0.00131 -0.00116 0.00094
F23 -0.00051 0.00060 0.00133
F24 0.01241 -0.02408 -0.00820
F25 0.00276 -0.00158 0.00252
F26 0.00045 0.00082 0.00009
F27 -0.00084 0.00043 0.00071
F28 -0.00066 -0.00212 -0.00012
Ni1 -0.00051 0.00157 -0.00146
Ni2 0.00198 0.00007 -0.00341
Ni3 0.00444 -0.01180 0.00509
Ni4 -0.00121 0.00048 -0.00102
Ni5 0.02272 -0.02198 0.02350
Ni6 0.00141 0.00086 -0.00043
Ni7 0.00089 -0.00021 -0.00306
Ni8 -0.00022 -0.00009 -0.00169
Fe1 0.00001 0.00085 -0.00207
Fe2 -0.00163 -0.00126 0.00058
Fe3 -0.00102 0.00268 0.00346
Fe4 0.00084 -0.00122 -0.00264
Fe5 0.00150 -0.00200 -0.00198
Fe6 0.00056 -0.00014 -0.00162
Fe7 -0.00166 -0.00034 -0.00196
Fe8 -0.00113 0.00292 -0.00179
Fe9 0.00304 0.00025 -0.00478
Fe10 -0.00080 -0.03310 0.02282
O1 -0.00011 -0.00043 0.00254
O2 -0.00236 -0.00170 0.00149
O3 -0.00104 -0.00005 0.00322
O4 -0.00297 0.00030 0.00301

F6 moved by -0.00111 -0.00084 0.01494
F1 -0.00038 0.00025 0.00317
F2 -0.00352 -0.00998 0.00994
F3 0.00079 -0.00112 0.00163
F4 -0.00174 0.00142 0.00251
F5 -0.00550 -0.00147 0.00939
F6 -0.05106 0.03766 -0.10450
F7 0.00062 0.00294 0.00197
F8 0.00216 -0.00124 0.00238
F9 -0.00145 0.00055 0.00120
F10 0.00465 0.00004 -0.01054
F11 -0.00143 0.00114 0.00133
F12 0.00017 -0.00086 0.00251
F13 -0.00024 0.00038 0.00288
F14 0.01018 -0.00476 0.00621
F15 -0.00186 -0.00016 0.00280
F16 0.00687 0.00665 0.00725
F17 0.00094 -0.00011 0.00278
F18 -0.00038 0.00055 0.00259
F19 0.00080 0.00640 0.00751
F20 -0.00513 0.00133 -0.00824
F21 -0.00037 0.00078 0.00235
F22 0.00185 -0.00151 0.00235
F23 -0.00116 0.00096 0.00220
F24 0.00434 -0.00871 -0.01056
F25 0.00284 -0.00248 0.00012
F26 0.00065 0.00070 0.00113
F27 0.00006 -0.00001 0.00253
F28 0.00068 -0.00051 -0.00435
Ni1 -0.00051 0.00156 -0.00306
Ni2 0.00194 0.00008 -0.00499
Ni3 0.01678 0.00792 0.03268
Ni4 -0.00128 0.00054 -0.00367
Ni5 0.01626 -0.01137 0.03429
Ni6 0.00130 -0.00116 -0.00420
Ni7 0.00086 -0.00019 -0.00467
Ni8 -0.00026 -0.00003 -0.00443
Fe1 0.00007 0.00094 -0.00486
Fe2 0.00158 -0.00148 -0.00372
Fe3 0.00165 -0.00056 0.01004
Fe4 0.00194 0.00012 -0.00565
Fe5 0.00149 -0.00223 -0.00494
Fe6 0.00083 -0.00034 -0.00451
Fe7 -0.00190 -0.00021 -0.00359
Fe8 -0.00011 0.00031 -0.00354
Fe9 0.00294 0.00012 -0.00757
Fe10 -0.00014 -0.02135 0.02793
O1 -0.00020 -0.00044 0.00448
O2 -0.00245 -0.00161 0.00336
O3 -0.00114 0.00003 0.00511
O4 -0.00299 0.00049 0.00493

F6 moved by 0.00111 0.00084 -0.01494
F1 -0.00178 0.00090 -0.00118
F2 0.00383 0.00913 -0.00921
F3 0.00046 -0.00094 -0.00128
F4 0.00031 0.00030 -0.00209
F5 0.00802 0.00147 -0.00669
F6 0.04852 -0.03710 0.10309
F7 0.00247 0.00145 -0.00267
F8 0.00052 -0.00020 -0.00207
F9 0.00073 0.00003 -0.00326
F10 -0.00621 0.00100 0.00939
F11 0.00256 -0.00177 -0.00186
F12 -0.00030 -0.00052 -0.00054
F13 -0.00206 0.00121 -0.00165
F14 -0.00837 0.00443 -0.00739
F15 -0.00312 0.00084 -0.00203
F16 -0.00547 -0.00763 -0.00624
F17 0.00072 -0.00003 0.00000
F18 0.00150 -0.00054 -0.00187
F19 -0.00011 -0.00737 -0.00757
F20 0.00470 -0.00038 0.00923
F21 0.00119 -0.00046 -0.00209
F22 0.00021 -0.00051 -0.00207
F23 0.00025 -0.00101 -0.00191
F24 -0.00505 0.00820 0.01023
F25 -0.00235 0.00050 -0.00038
F26 0.00006 0.00106 -0.00210
F27 -0.00203 0.00151 -0.00239
F28 0.00076 -0.00086 0.00441
Ni1 -0.00051 0.00160 0.00192
Ni2 0.00206 0.00005 -0.00010
Ni3 -0.01772 -0.00804 -0.03304
Ni4 -0.00104 0.00033 0.00457
Ni5 -0.01450 0.01015 -0.03246
Ni6 -0.00045 0.00093 0.00365
Ni7 0.00096 -0.00027 0.00031
Ni8 -0.00066 0.00025 0.00399
Fe1 -0.00010 0.00064 0.00382
Fe2 -0.00129 0.00113 0.00408
Fe3 -0.00142 0.00064 -0.01067
Fe4 -0.00244 0.00145 0.00399
Fe5 0.00172 -0.00176 0.00410
Fe6 -0.00031 0.00032 0.00465
Fe7 -0.00117 -0.00062 0.00150
Fe8 0.00021 -0.00044 0.00433
Fe9 0.00323 0.00059 0.00126
Fe10 -0.00063 0.02291 -0.02791
O1 0.00010 -0.00042 -0.00152
O2 -0.00227 -0.00187 -0.00248
O3 -0.00079 -0.00024 -0.00078
O4 -0.00295 -0.00008 -0.00102

F7 moved by 0.01500 -0.00005 -0.00005
F1 0.02237 0.00138 0.00838
F2 0.00167 -0.00216 -0.00258
F3 0.00222 -0.00038 0.00496
F4 -0.00027 0.00061 -0.00081
F5 0.00153 -0.00026 0.00042
F6 -0.00105 0.00048 -0.00133
F7 -0.08529 0.01213 0.05528
F8 0.00098 -0.00048 -0.00083
F9 0.00001 0.00005 -0.00205
F10 -0.00069 0.00022 -0.00144
F11 0.00328 0.00603 -0.00668
F12 -0.00032 -0.00082 0.00051
F13 -0.00150 0.00103 -0.00039
F14 0.00067 0.00000 -0.00152
F15 0.00036 -0.01176 0.00493
F16 0.00102 -0.00092 0.00220
F17 0.00034 0.00043 0.00069
F18 0.00097 -0.00023 -0.00063
F19 0.00070 -0.00061 -0.00094
F20 -0.00068 0.00062 -0.00041
F21 0.00375 0.01125 0.00416
F22 0.00067 -0.00078 -0.00086
F23 -0.00011 -0.00023 -0.00089
F24 0.00015 -0.00035 -0.00139
F25 -0.00369 -0.00288 -0.00140
F26 0.00082 0.00093 -0.00141
F27 -0.00136 0.00098 -0.00095
F28 0.00035 -0.00044 -0.00105
Ni1 -0.00320 0.00135 0.00022
Ni2 0.00423 -0.00008 -0.00188
Ni3 -0.00017 0.00024 0.00187
Ni4 -0.00108 0.00041 0.00232
Ni5 -0.00045 -0.00134 0.00109
Ni6 -0.00224 -0.00102 -0.00377
Ni7 0.00052 -0.00132 -0.00253
Ni8 -0.00058 0.00021 0.00170
Fe1 -0.00013 0.00073 0.00133
Fe2 0.00040 -0.00033 0.00227
Fe3 0.00248 -0.00013 0.00190
Fe4 0.03070 -0.01616 -0.03015
Fe5 0.00859 -0.00002 -0.00615
Fe6 -0.00004 0.00015 0.00210
Fe7 -0.00183 0.00131 0.00028
Fe8 0.00031 -0.00022 0.00247
Fe9 0.02052 0.00924 -0.01870
Fe10 -0.00076 0.00036 0.00221
O1 -0.00061 -0.00068 -0.00010
O2 -0.00304 -0.00027 0.00051
O3 -0.00073 0.00025 0.00076
O4 0.00021 -0.00656 -0.01176

F7 moved by -0.01500 0.00005 0.00005
F1 -0.02434 -0.00024 -0.00654
F2 -0.00121 0.00162 0.00297
F3 -0.00102 -0.00165 -0.00462
F4 -0.00116 0.00110 0.00121
F5 0.00081 0.00021 0.00250
F6 -0.00063 -0.00007 0.00057
F7 0.08859 -0.00477 -0.05497
F8 0.00169 -0.00095 0.00114
F9 -0.00074 0.00053 -0.00002
F10 -0.00090 0.00081 0.00040
F11 -0.00211 -0.00663 0.00598
F12 0.00018 -0.00056 0.00144
F13 -0.00081 0.00056 0.00161
F14 0.00140 -0.00045 0.00053
F15 -0.00531 0.01241 -0.00408
F16 0.00019 -0.00017 -0.00138
F17 0.00133 -0.00058 0.00211
F18 0.00014 0.00022 0.00134
F19 0.00005 -0.00017 0.00101
F20 0.00026 0.00026 0.00141
F21 -0.00301 -0.01106 -0.00386
F22 0.00138 -0.00124 0.00114
F23 -0.00079 0.00018 0.00118
F24 -0.00086 -0.00022 0.00114
F25 0.00419 0.00102 0.00129
F26 -0.00012 0.00083 0.00044
F27 -0.00062 0.00053 0.00109
F28 0.00110 -0.00087 0.00101
Ni1 0.00220 0.00179 -0.00138
Ni2 -0.00024 0.00021 -0.00318
Ni3 0.00004 -0.00001 -0.00195
Ni4 -0.00124 0.00046 -0.00141
Ni5 0.00038 0.00112 -0.00059
Ni6 0.00307 0.00069 0.00326
Ni7 0.00130 0.00087 -0.00180
Ni8 -0.00033 0.00001 -0.00212
Fe1 0.00010 0.00084 -0.00236
Fe2 -0.00008 -0.00007 -0.00188
Fe3 -0.00226 0.00023 -0.00265
Fe4 -0.02975 0.01627 0.02634
Fe5 -0.00545 -0.00440 0.00503
Fe6 0.00054 -0.00018 -0.00193
Fe7 -0.00125 -0.00213 -0.00238
Fe8 -0.00017 0.00009 -0.00168
Fe9 -0.01633 -0.00975 0.01368
Fe10 0.00007 -0.00005 -0.00192
O1 0.00053 -0.00017 0.00307
O2 -0.00162 -0.00321 0.00037
O3 -0.00119 -0.00044 0.00355
O4 -0.00601 0.00715 0.01586

F7 moved by -0.00649 0.01352 -0.00001
F1 -0.01278 -0.00350 -0.00354
F2 -0.00214 0.00075 0.00308
F3 0.00266 -0.00281 0.00201
F4 -0.00125 0.00116 0.00140
F5 0.00072 0.00027 0.00265
F6 -0.00044 -0.00020 0.00072
F7 0.04507 -0.09156 -0.06690
F8 0.00176 -0.00099 0.00132
F9 -0.00080 0.00056 0.00017
F10 -0.00121 0.00047 0.00054
F11 0.00072 -0.00509 0.00088
F12 -0.00021 -0.00095 0.00169
F13 -0.00070 0.00054 0.00181
F14 0.00147 -0.00047 0.00070
F15 -0.01449 0.02545 -0.00951
F16 0.00010 -0.00080 -0.00118
F17 0.00050 0.00090 -0.00128
F18 0.00008 0.00029 0.00151
F19 -0.00002 -0.00016 0.00124
F20 0.00020 0.00031 0.00159
F21 0.00861 0.00709 -0.00494
F22 0.00145 -0.00127 0.00130
F23 -0.00085 0.00024 0.00131
F24 -0.00067 0.00023 0.00132
F25 0.00493 0.00514 0.00633
F26 0.00030 0.00116 0.00041
F27 -0.00056 0.00047 0.00127
F28 0.00113 -0.00093 0.00116
Ni1 0.00070 0.00267 -0.00157
Ni2 0.00119 0.00150 -0.00313
Ni3 0.00012 0.00004 -0.00230
Ni4 -0.00126 0.00047 -0.00171
Ni5 -0.00086 0.00188 -0.00231
Ni6 0.00138 -0.00174 0.00431
Ni7 0.00032 -0.00078 -0.00234
Ni8 -0.00032 0.00000 -0.00244
Fe1 0.00006 0.00092 -0.00276
Fe2 -0.00013 -0.00004 -0.00224
Fe3 -0.00098 -0.00055 -0.00143
Fe4 -0.02518 0.02028 0.02629
Fe5 0.00231 0.04000 0.02916
Fe6 0.00060 -0.00021 -0.00230
Fe7 -0.00131 -0.00194 -0.00040
Fe8 -0.00021 0.00012 -0.00204
Fe9 0.00081 0.00565 0.00296
Fe10 0.00006 -0.00018 -0.00226
O1 0.00010 -0.00028 0.00301
O2 -0.00005 0.00111 0.00034
O3 -0.00077 -0.00068 0.00391
O4 -0.01019 -0.00454 0.01218

F7 moved by 0.00649 -0.01352 0.00001
F1 0.01068 0.00465 0.00562
F2 0.00251 -0.00134 -0.00266
F3 -0.00141 0.00071 -0.00169
F4 -0.00019 0.00056 -0.00098
F5 0.00158 -0.00031 0.00024
F6 -0.00126 0.00062 -0.00145
F7 -0.04440 0.09334 0.06612
F8 0.00091 -0.00045 -0.00101
F9 0.00007 0.00001 -0.00224
F10 -0.00039 0.00057 -0.00160
F11 0.00042 0.00437 -0.00138
F12 0.00007 -0.00043 0.00027
F13 -0.00157 0.00106 -0.00058
F14 0.00061 0.00003 -0.00170
F15 0.00943 -0.02479 0.01015
F16 0.00112 -0.00032 0.00204
F17 0.00113 -0.00103 0.00405
F18 0.00104 -0.00027 -0.00080
F19 0.00077 -0.00064 -0.00113
F20 -0.00061 0.00058 -0.00058
F21 -0.00773 -0.00669 0.00522
F22 0.00061 -0.00074 -0.00102
F23 -0.00005 -0.00028 -0.00105
F24 -0.00004 -0.00081 -0.00156
F25 -0.00456 -0.00711 -0.00667
F26 0.00041 0.00059 -0.00138
F27 -0.00142 0.00103 -0.00113
F28 0.00029 -0.00039 -0.00123
Ni1 -0.00173 0.00046 0.00046
Ni2 0.00282 -0.00137 -0.00193
Ni3 -0.00024 0.00019 0.00221
Ni4 -0.00105 0.00041 0.00262
Ni5 0.00083 -0.00213 0.00281
Ni6 -0.00042 0.00162 -0.00481
Ni7 0.00148 0.00034 -0.00201
Ni8 -0.00061 0.00022 0.00203
Fe1 -0.00009 0.00067 0.00172
Fe2 0.00045 -0.00035 0.00264
Fe3 0.00118 0.00066 0.00065
Fe4 0.02670 -0.01974 -0.03024
Fe5 0.00115 -0.04046 -0.02748
Fe6 -0.00008 0.00018 0.00245
Fe7 -0.00173 0.00113 -0.00171
Fe8 0.00035 -0.00025 0.00284
Fe9 0.00547 -0.00480 -0.00938
Fe10 -0.00074 0.00047 0.00255
O1 -0.00021 -0.00060 -0.00005
O2 -0.00459 -0.00451 0.00058
O3 -0.00115 0.00047 0.00042
O4 0.00421 0.00480 -0.00828

F7 moved by -0.00111 -0.00084 0.01494
F1 -0.01169 0.00104 -0.00995
F2 -0.00234 0.00148 0.00126
F3 0.00391 -0.00001 0.00533
F4 -0.00183 0.00148 0.00277
F5 0.00024 0.00058 0.00404
F6 -0.00009 -0.00027 0.00201
F7 0.06147 -0.03994 -0.10286
F8 0.00224 -0.00130 0.00263
F9 -0.00130 0.00088 0.00154
F10 -0.00142 0.00095 0.00188
F11 -0.00553 -0.00883 0.00749
F12 0.00015 -0.00111 0.00244
F13 -0.00023 0.00024 0.00315
F14 0.00195 -0.00081 0.00205
F15 -0.00708 0.00853 -0.01049
F16 0.00265 -0.00184 0.00185
F17 0.00094 -0.00114 0.00246
F18 -0.00046 0.00059 0.00285
F19 -0.00048 0.00015 0.00257
F20 0.00063 -0.00011 0.00288
F21 0.00325 -0.00483 -0.00965
F22 0.00193 -0.00156 0.00262
F23 -0.00130 0.00053 0.00267
F24 -0.00113 0.00019 0.00257
F25 0.00499 0.00767 0.00618
F26 0.00033 0.00105 0.00170
F27 -0.00007 0.00016 0.00264
F28 0.00166 -0.00121 0.00253
Ni1 0.00075 0.00363 -0.00314
Ni2 0.00133 0.00114 -0.00618
Ni3 0.00033 -0.00015 -0.00496
Ni4 -0.00139 0.00064 -0.00423
Ni5 -0.00135 0.00056 -0.00406
Ni6 0.00048 0.00056 0.01040
Ni7 0.00125 -0.00117 -0.00394
Ni8 -0.00014 -0.00013 -0.00500
Fe1 0.00006 0.00096 -0.00529
Fe2 -0.00046 0.00012 -0.00501
Fe3 -0.00171 0.00162 -0.00546
Fe4 -0.02231 0.01521 0.03387
Fe5 0.00231 0.02245 0.03323
Fe6 0.00099 -0.00044 -0.00501
Fe7 -0.00305 -0.00166 -0.00270
Fe8 -0.00052 0.00034 -0.00482
Fe9 -0.00958 -0.00860 0.02446
Fe10 0.00041 -0.00034 -0.00505
O1 0.00033 -0.00012 0.00452
O2 -0.00419 -0.00098 -0.00250
O3 -0.00118 -0.00065 0.00542
O4 -0.01376 0.00444 0.01827

F7 moved by 0.00111 0.00084 -0.01494
F1 0.00957 0.00008 0.01203
F2 0.00271 -0.00204 -0.00079
F3 -0.00259 -0.00198 -0.00489
F4 0.00041 0.00024 -0.00235
F5 0.00208 -0.00062 -0.00113
F6 -0.00161 0.00069 -0.00274
F7 -0.05934 0.04491 0.10279
F8 0.00043 -0.00013 -0.00232
F9 0.00057 -0.00030 -0.00362
F10 -0.00018 0.00009 -0.00295
F11 0.00693 0.00834 -0.00828
F12 -0.00029 -0.00027 -0.00048
F13 -0.00207 0.00136 -0.00194
F14 0.00013 0.00037 -0.00306
F15 0.00215 -0.00793 0.01136
F16 -0.00149 0.00077 -0.00100
F17 0.00070 0.00099 0.00032
F18 0.00159 -0.00059 -0.00212
F19 0.00124 -0.00093 -0.00249
F20 -0.00105 0.00099 -0.00187
F21 -0.00251 0.00512 0.00992
F22 0.00012 -0.00046 -0.00234
F23 0.00039 -0.00057 -0.00239
F24 0.00043 -0.00076 -0.00281
F25 -0.00460 -0.00983 -0.00652
F26 0.00037 0.00071 -0.00266
F27 -0.00191 0.00134 -0.00250
F28 -0.00021 -0.00011 -0.00259
Ni1 -0.00175 -0.00043 0.00199
Ni2 0.00266 -0.00100 0.00109
Ni3 -0.00046 0.00038 0.00488
Ni4 -0.00093 0.00024 0.00514
Ni5 0.00134 -0.00079 0.00457
Ni6 0.00032 -0.00076 -0.01111
Ni7 0.00059 0.00070 -0.00038
Ni8 -0.00078 0.00036 0.00458
Fe1 -0.00009 0.00063 0.00427
Fe2 0.00077 -0.00053 0.00542
Fe3 0.00195 -0.00157 0.00469
Fe4 0.02391 -0.01516 -0.03707
Fe5 0.00088 -0.02506 -0.03372
Fe6 -0.00047 0.00041 0.00516
Fe7 -0.00002 0.00080 0.00065
Fe8 0.00066 -0.00046 0.00562
Fe9 0.01471 0.00877 -0.03038
Fe10 -0.00109 0.00064 0.00534
O1 -0.00044 -0.00073 -0.00157
O2 -0.00048 -0.00249 0.00329
O3 -0.00077 0.00042 -0.00110
O4 0.00751 -0.00387 -0.01395

F8 moved by 0.01500 -0.00005 -0.00005
F1 -0.00080 0.00040 0.00183
F2 -0.00015 -0.00010 0.00107
F3 0.00078 -0.00081 0.00069
F4 0.02586 -0.00034 -0.00783
F5 0.00132 0.00033 0.00228
F6 -0.00055 0.00005 0.00047
F7 0.00121 0.00250 0.00054
F8 -0.10075 -0.00194 -0.05034
F9 -0.00401 0.00333 0.00373
F10 -0.00109 0.00070 0.00029
F11 0.00092 -0.00053 0.00057
F12 0.00050 -0.00110 -0.00136
F13 0.00301 -0.00755 0.00939
F14 0.00116 -0.00049 0.00017
F15 -0.00217 0.00016 0.00125
F16 0.00032 -0.00036 0.00126
F17 0.00049 -0.00022 0.00195
F18 0.00251 -0.01151 -0.00346
F19 -0.00023 -0.00062 0.00130
F20 0.00008 0.00023 0.00137
F21 0.00006 0.00040 0.00099
F22 0.00355 0.00896 -0.00394
F23 0.00221 0.00232 -0.00604
F24 -0.00064 -0.00009 0.00072
F25 0.00052 -0.00117 0.00071
F26 0.00131 -0.00039 0.00134
F27 -0.00038 0.00260 0.00004
F28 0.00103 -0.00068 0.00063
Ni1 -0.00174 0.00156 -0.00132
Ni2 0.00358 -0.00006 -0.00330
Ni3 0.00023 -0.00002 -0.00163
Ni4 0.03085 -0.01187 0.02430
Ni5 -0.00014 -0.00004 -0.00137
Ni6 0.00053 -0.00020 -0.00188
Ni7 0.00084 -0.00092 -0.00313
Ni8 0.01248 0.00224 0.00405
Fe1 -0.00305 0.00120 0.00449
Fe2 -0.00291 -0.00034 -0.00201
Fe3 -0.00014 0.00019 -0.00212
Fe4 -0.00003 0.00064 -0.00253
Fe5 0.00155 -0.00215 -0.00207
Fe6 0.02587 0.01346 0.02142
Fe7 -0.00158 0.00039 -0.00158
Fe8 0.00021 0.00186 0.00050
Fe9 0.00309 0.00029 -0.00481
Fe10 -0.00009 -0.00009 -0.00166
O1 -0.00352 -0.00290 0.00288
O2 -0.00189 -0.00162 0.00181
O3 0.00292 0.00412 0.00729
O4 -0.00315 0.00016 0.00298

F8 moved by -0.01500 0.00005 0.00005
F1 -0.00135 0.00076 0.00016
F2 0.00048 -0.00046 -0.00063
F3 0.00046 -0.00126 -0.00035
F4 -0.02739 0.00203 0.00813
F5 0.00101 -0.00037 0.00063
F6 -0.00114 0.00036 -0.00122
F7 0.00189 0.00188 -0.00124
F8 0.10329 -0.00262 0.05134
F9 0.00326 -0.00276 -0.00579
F10 -0.00049 0.00034 -0.00135
F11 0.00027 -0.00014 -0.00114
F12 -0.00065 -0.00029 0.00330
F13 -0.00533 0.00898 -0.00799
F14 0.00091 0.00006 -0.00117
F15 -0.00280 0.00052 -0.00050
F16 0.00089 -0.00074 -0.00041
F17 0.00117 0.00008 0.00083
F18 -0.00144 0.01155 0.00424
F19 0.00098 -0.00017 -0.00122
F20 -0.00049 0.00065 -0.00037
F21 0.00076 -0.00010 -0.00073
F22 -0.00144 -0.01093 0.00426
F23 -0.00305 -0.00242 0.00634
F24 -0.00007 -0.00049 -0.00097
F25 -0.00007 -0.00078 -0.00093
F26 -0.00062 0.00218 -0.00237
F27 -0.00157 -0.00103 0.00013
F28 0.00041 -0.00063 -0.00068
Ni1 0.00072 0.00160 0.00020
Ni2 0.00040 0.00018 -0.00180
Ni3 -0.00036 0.00025 0.00155
Ni4 -0.03524 0.01428 -0.02572
Ni5 0.00012 -0.00018 0.00188
Ni6 0.00032 -0.00001 0.00134
Ni7 0.00099 0.00047 -0.00122
Ni8 -0.01331 -0.00184 -0.00466
Fe1 0.00303 0.00050 -0.00549
Fe2 0.00321 -0.00005 0.00239
Fe3 0.00036 -0.00012 0.00136
Fe4 -0.00049 0.00093 0.00089
Fe5 0.00166 -0.00184 0.00126
Fe6 -0.02320 -0.01206 -0.01959
Fe7 -0.00152 -0.00121 -0.00052
Fe8 -0.00009 -0.00198 0.00029
Fe9 0.00308 0.00041 -0.00149
Fe10 -0.00059 0.00039 0.00195
O1 0.00346 0.00202 0.00013
O2 -0.00282 -0.00184 -0.00094
O3 -0.00482 -0.00437 -0.00306
O4 -0.00277 0.00027 0.00091

F8 moved by -0.00649 0.01352 -0.00001
F1 -0.00138 0.00077 0.00014
F2 0.00050 -0.00048 -0.00064
F3 0.00061 -0.00141 -0.00045
F4 -0.01256 -0.00174 0.00502
F5 0.00141 -0.00055 0.00025
F6 -0.00114 0.00040 -0.00121
F7 0.00191 0.00190 -0.00127
F8 0.04707 -0.09451 0.05750
F9 -0.00053 0.00295 0.00415
F10 -0.00051 0.00035 -0.00138
F11 0.00026 -0.00014 -0.00117
F12 -0.00068 -0.00055 0.00332
F13 -0.01102 0.00108 -0.00841
F14 0.00066 -0.00020 -0.00124
F15 -0.00281 0.00053 -0.00050
F16 0.00091 -0.00075 -0.00042
F17 0.00101 0.00016 0.00091
F18 -0.01053 0.02178 0.00724
F19 0.00062 -0.00007 -0.00076
F20 -0.00053 0.00063 -0.00038
F21 0.00076 -0.00011 -0.00077
F22 0.00929 0.00564 0.00374
F23 0.00373 -0.00310 -0.00371
F24 -0.00005 -0.00050 -0.00099
F25 -0.00006 -0.00079 -0.00097
F26 -0.00122 0.00091 -0.00227
F27 0.00080 0.00334 -0.00036
F28 0.00050 -0.00024 -0.00080
Ni1 0.00010 0.00222 -0.00026
Ni2 0.00115 0.00152 -0.00183
Ni3 -0.00022 0.00018 0.00168
Ni4 -0.02855 0.02376 -0.02582
Ni5 0.00012 -0.00019 0.00193
Ni6 0.00032 -0.00001 0.00138
Ni7 0.00021 -0.00062 -0.00118
Ni8 -0.00384 0.03630 -0.02230
Fe1 0.00130 -0.00085 -0.00597
Fe2 0.00136 -0.00313 0.00246
Fe3 0.00036 -0.00012 0.00141
Fe4 -0.00050 0.00094 0.00093
Fe5 0.00165 -0.00182 0.00138
Fe6 0.00072 0.00705 -0.00622
Fe7 -0.00078 -0.00170 0.00001
Fe8 0.00190 0.00086 0.00029
Fe9 0.00308 0.00041 -0.00150
Fe10 -0.00070 0.00043 0.00187
O1 0.00225 0.00518 -0.00423
O2 -0.00245 -0.00131 -0.00095
O3 -0.00146 -0.00427 0.00139
O4 -0.00303 -0.00015 0.00091

F8 moved by 0.00649 -0.01352 0.00001
F1 -0.00079 0.00038 0.00186
F2 -0.00015 -0.00009 0.00111
F3 0.00064 -0.00065 0.00078
F4 0.01104 0.00344 -0.00452
F5 0.00090 0.00051 0.00265
F6 -0.00056 0.00003 0.00049
F7 0.00119 0.00251 0.00056
F8 -0.04167 0.09564 -0.05725
F9 -0.00014 -0.00239 -0.00622
F10 -0.00110 0.00070 0.00031
F11 0.00092 -0.00053 0.00059
F12 0.00055 -0.00082 -0.00137
F13 0.00892 0.00060 0.00985
F14 0.00142 -0.00025 0.00023
F15 -0.00216 0.00015 0.00127
F16 0.00032 -0.00036 0.00129
F17 0.00065 -0.00029 0.00187
F18 0.01170 -0.02177 -0.00660
F19 0.00014 -0.00073 0.00087
F20 0.00010 0.00025 0.00139
F21 0.00005 0.00042 0.00100
F22 -0.00731 -0.00773 -0.00345
F23 -0.00463 0.00315 0.00391
F24 -0.00066 -0.00007 0.00075
F25 0.00053 -0.00118 0.00073
F26 0.00190 0.00083 0.00127
F27 -0.00284 -0.00192 0.00057
F28 0.00093 -0.00108 0.00072
Ni1 -0.00113 0.00095 -0.00088
Ni2 0.00286 -0.00137 -0.00327
Ni3 0.00010 0.00006 -0.00177
Ni4 0.02395 -0.02161 0.02443
Ni5 -0.00014 -0.00004 -0.00142
Ni6 0.00054 -0.00020 -0.00192
Ni7 0.00160 0.00015 -0.00317
Ni8 0.00270 -0.03967 0.02422
Fe1 -0.00144 0.00238 0.00497
Fe2 -0.00106 0.00274 -0.00206
Fe3 -0.00014 0.00019 -0.00218
Fe4 -0.00003 0.00064 -0.00258
Fe5 0.00156 -0.00215 -0.00221
Fe6 -0.00042 -0.00725 0.00619
Fe7 -0.00229 0.00087 -0.00208
Fe8 -0.00178 -0.00096 0.00052
Fe9 0.00310 0.00030 -0.00480
Fe10 0.00002 -0.00014 -0.00158
O1 -0.00229 -0.00605 0.00709
O2 -0.00226 -0.00217 0.00182
O3 -0.00043 0.00403 0.00299
O4 -0.00290 0.00054 0.00300

F8 moved by -0.00111 -0.00084 0.01494
F1 -0.00030 0.00007 0.00324
F2 -0.00067 0.00024 0.00253
F3 0.00075 -0.00104 0.00156
F4 0.00611 0.00075 -0.01012
F5 0.00039 0.00091 0.00381
F6 -0.00004 -0.00028 0.00185
F7 0.00058 0.00300 0.00205
F8 -0.04132 0.04442 -0.09774
F9 -0.00121 0.00549 0.00457
F10 -0.00160 0.00101 0.00172
F11 0.00147 -0.00085 0.00202
F12 -0.00172 0.00034 0.00289
F13 0.00804 -0.00395 0.00772
F14 0.00186 -0.00078 0.00180
F15 -0.00163 -0.00019 0.00272
F16 -0.00017 -0.00003 0.00267
F17 0.00088 -0.00015 0.00267
F18 0.00474 -0.00597 -0.01020
F19 -0.00073 -0.00017 0.00210
F20 0.00065 -0.00012 0.00281
F21 -0.00055 0.00086 0.00248
F22 -0.00340 -0.00007 -0.00844
F23 -0.00725 -0.00273 0.00890
F24 -0.00119 0.00028 0.00219
F25 0.00102 -0.00149 0.00213
F26 0.00235 -0.00022 -0.00037
F27 -0.00155 -0.00012 -0.00381
F28 0.00184 -0.00134 0.00247
Ni1 -0.00055 0.00227 -0.00267
Ni2 0.00190 -0.00015 -0.00658
Ni3 0.00014 -0.00003 -0.00440
Ni4 0.01565 -0.01138 0.03410
Ni5 -0.00034 0.00008 -0.00415
Ni6 0.00072 -0.00036 -0.00462
Ni7 0.00190 -0.00056 -0.00369
Ni8 -0.00190 -0.02538 0.03628
Fe1 0.00102 -0.00038 0.01072
Fe2 -0.00006 0.00042 -0.00386
Fe3 -0.00054 0.00042 -0.00508
Fe4 0.00036 0.00039 -0.00544
Fe5 0.00150 -0.00236 -0.00503
Fe6 0.01288 0.00525 0.02462
Fe7 -0.00266 -0.00014 -0.00329
Fe8 0.00130 -0.00124 -0.00358
Fe9 0.00308 0.00016 -0.00758
Fe10 0.00024 -0.00024 -0.00457
O1 -0.00086 -0.00749 0.00756
O2 -0.00244 -0.00173 0.00391
O3 0.00425 0.00398 0.00633
O4 -0.00297 0.00054 0.00475

F8 moved by 0.00111 0.00084 -0.01494
F1 -0.00187 0.00108 -0.00124
F2 0.00102 -0.00081 -0.00207
F3 0.00050 -0.00102 -0.00122
F4 -0.00753 0.00099 0.01063
F5 0.00192 -0.00094 -0.00091
F6 -0.00166 0.00070 -0.00258
F7 0.00253 0.00141 -0.00277
F8 0.04512 -0.04518 0.09809
F9 0.00049 -0.00480 -0.00654
F10 0.00000 0.00003 -0.00279
F11 -0.00029 0.00018 -0.00259
F12 0.00164 -0.00176 -0.00099
F13 -0.01007 0.00541 -0.00630
F14 0.00022 0.00033 -0.00281
F15 -0.00334 0.00086 -0.00196
F16 0.00139 -0.00108 -0.00181
F17 0.00077 0.00001 0.00010
F18 -0.00362 0.00602 0.01099
F19 0.00147 -0.00063 -0.00200
F20 -0.00108 0.00100 -0.00179
F21 0.00137 -0.00055 -0.00225
F22 0.00550 -0.00195 0.00874
F23 0.00617 0.00258 -0.00842
F24 0.00049 -0.00085 -0.00243
F25 -0.00056 -0.00047 -0.00237
F26 -0.00168 0.00199 -0.00057
F27 -0.00046 0.00158 0.00386
F28 -0.00040 0.00002 -0.00253
Ni1 -0.00048 0.00088 0.00152
Ni2 0.00210 0.00029 0.00151
Ni3 -0.00027 0.00026 0.00432
Ni4 -0.01971 0.01336 -0.03441
Ni5 0.00032 -0.00030 0.00466
Ni6 0.00014 0.00015 0.00409
Ni7 -0.00009 0.00010 -0.00068
Ni8 0.00101 0.02369 -0.03584
Fe1 -0.00103 0.00196 -0.01189
Fe2 0.00038 -0.00082 0.00426
Fe3 0.00076 -0.00036 0.00431
Fe4 -0.00089 0.00118 0.00380
Fe5 0.00173 -0.00162 0.00420
Fe6 -0.01183 -0.00506 -0.02441
Fe7 -0.00040 -0.00069 0.00121
Fe8 -0.00113 0.00109 0.00439
Fe9 0.00309 0.00055 0.00128
Fe10 -0.00092 0.00054 0.00486
O1 0.00074 0.00677 -0.00472
O2 -0.00229 -0.00176 -0.00305
O3 -0.00629 -0.00426 -0.00204
O4 -0.00297 -0.00014 -0.00084

F9 moved by 0.01500 -0.00005 -0.00005
F1 -0.00140 0.00079 0.00016
F2 0.00046 -0.00049 -0.00068
F3 0.00054 -0.00100 -0.00038
F4 0.00121 -0.00100 -0.00246
F5 0.00348 0.00054 0.00182
F6 -0.00146 0.00016 -0.00151
F7 0.00197 0.00190 -0.00127
F8 -0.00232 -0.00269 -0.00108
F9 -0.10376 0.00516 0.06450
F10 -0.00028 0.00053 -0.00128
F11 0.00027 -0.00015 -0.00117
F12 -0.00021 -0.00072 0.00048
F13 0.00252 -0.01185 0.00592
F14 -0.00241 0.00358 -0.00582
F15 -0.00281 0.00057 -0.00054
F16 0.00089 -0.00076 -0.00045
F17 0.00082 -0.00006 0.00084
F18 0.00061 -0.00039 0.00215
F19 0.00311 -0.00786 -0.00580
F20 -0.00006 0.00083 -0.00028
F21 0.00078 -0.00012 -0.00077
F22 0.00409 0.00569 -0.00581
F23 0.00126 0.00957 0.00395
F24 -0.00028 -0.00061 -0.00081
F25 -0.00007 -0.00080 -0.00100
F26 0.00033 0.00099 -0.00113
F27 0.02577 0.00009 0.00956
F28 0.00275 0.00081 0.00485
Ni1 -0.00043 0.00156 0.00046
Ni2 0.00192 0.00000 -0.00161
Ni3 -0.00303 -0.00064 0.00198
Ni4 -0.00171 -0.00075 0.00094
Ni5 0.00025 -0.00024 0.00188
Ni6 0.00032 0.00000 0.00141
Ni7 0.00096 -0.00015 -0.00112
Ni8 -0.00285 -0.00019 -0.00476
Fe1 0.00184 0.00092 0.00115
Fe2 0.00453 0.00256 -0.00693
Fe3 0.00034 -0.00015 0.00149
Fe4 -0.00051 0.00094 0.00097
Fe5 0.00166 -0.00193 0.00137
Fe6 0.03508 -0.01937 -0.03610
Fe7 -0.00145 -0.00047 -0.00017
Fe8 0.03027 0.01466 -0.02295
Fe9 0.00312 0.00045 -0.00144
Fe10 0.00010 0.00203 0.00004
O1 -0.00016 -0.00037 0.00062
O2 -0.00238 -0.00179 -0.00073
O3 -0.00068 0.00006 0.00067
O4 -0.00295 0.00012 0.00077

F9 moved by -0.01500 0.00005 0.00005
F1 -0.00075 0.00037 0.00183
F2 -0.00014 -0.00007 0.00111
F3 0.00070 -0.00107 0.00072
F4 -0.00259 0.00273 0.00279
F5 -0.00114 -0.00067 0.00116
F6 -0.00023 0.00025 0.00076
F7 0.00113 0.00247 0.00058
F8 0.00501 0.00132 0.00147
F9 0.10419 -0.00122 -0.06597
F10 -0.00130 0.00050 0.00023
F11 0.00092 -0.00052 0.00059
F12 0.00007 -0.00068 0.00147
F13 -0.00493 0.01336 -0.00468
F14 0.00449 -0.00400 0.00483
F15 -0.00216 0.00012 0.00128
F16 0.00032 -0.00034 0.00128
F17 0.00084 -0.00008 0.00194
F18 0.00050 0.00040 -0.00146
F19 -0.00229 0.00732 0.00598
F20 -0.00035 0.00006 0.00128
F21 0.00004 0.00042 0.00104
F22 -0.00203 -0.00760 0.00600
F23 -0.00225 -0.00976 -0.00357
F24 -0.00044 0.00003 0.00056
F25 0.00052 -0.00116 0.00078
F26 0.00038 0.00077 0.00015
F27 -0.02770 0.00146 -0.00958
F28 -0.00123 -0.00204 -0.00485
Ni1 -0.00059 0.00159 -0.00159
Ni2 0.00208 0.00012 -0.00347
Ni3 0.00290 0.00085 -0.00206
Ni4 -0.00065 0.00162 -0.00004
Ni5 -0.00027 0.00002 -0.00136
Ni6 0.00053 -0.00021 -0.00195
Ni7 0.00085 -0.00030 -0.00323
Ni8 0.00195 0.00028 0.00436
Fe1 -0.00188 0.00068 -0.00219
Fe2 -0.00425 -0.00331 0.00711
Fe3 -0.00012 0.00022 -0.00224
Fe4 -0.00001 0.00063 -0.00261
Fe5 0.00156 -0.00208 -0.00216
Fe6 -0.03289 0.01776 0.03373
Fe7 -0.00164 -0.00034 -0.00193
Fe8 -0.03303 -0.01636 0.02581
Fe9 0.00305 0.00024 -0.00486
Fe10 -0.00076 -0.00170 0.00023
O1 0.00008 -0.00050 0.00236
O2 -0.00233 -0.00166 0.00158
O3 -0.00121 -0.00026 0.00364
O4 -0.00297 0.00031 0.00311

F9 moved by -0.00649 0.01352 -0.00001
F1 -0.00078 0.00038 0.00185
F2 -0.00013 -0.00007 0.00111
F3 0.00070 -0.00107 0.00072
F4 -0.00314 0.00185 0.00302
F5 0.00090 0.00220 0.00109
F6 -0.00059 0.00055 0.00038
F7 0.00117 0.00250 0.00057
F8 0.00565 0.00413 0.00573
F9 0.04571 -0.09101 -0.06517
F10 -0.00106 0.00097 0.00026
F11 0.00093 -0.00053 0.00059
F12 -0.00001 -0.00064 0.00151
F13 -0.01342 0.02470 -0.00932
F14 0.00133 0.00209 -0.00523
F15 -0.00216 0.00013 0.00128
F16 0.00032 -0.00038 0.00130
F17 0.00085 -0.00008 0.00194
F18 0.00028 -0.00006 -0.00140
F19 -0.00769 -0.00080 0.00633
F20 0.00006 -0.00014 0.00172
F21 0.00005 0.00042 0.00102
F22 0.00048 -0.00552 0.00149
F23 0.00739 0.00544 -0.00376
F24 -0.00067 -0.00033 0.00060
F25 0.00052 -0.00116 0.00074
F26 0.00048 0.00070 0.00010
F27 -0.01355 -0.00148 -0.00520
F28 0.00578 -0.00209 0.00524
Ni1 -0.00056 0.00165 -0.00160
Ni2 0.00204 0.00015 -0.00358
Ni3 0.00064 -0.00293 -0.00217
Ni4 -0.00172 0.00230 -0.00128
Ni5 -0.00015 -0.00005 -0.00148
Ni6 0.00054 -0.00020 -0.00194
Ni7 0.00091 -0.00033 -0.00312
Ni8 0.00041 -0.00214 0.00423
Fe1 -0.00069 -0.00006 -0.00094
Fe2 0.00116 0.03597 0.02468
Fe3 -0.00025 0.00030 -0.00211
Fe4 -0.00002 0.00063 -0.00260
Fe5 0.00157 -0.00208 -0.00217
Fe6 -0.02962 0.02193 0.03346
Fe7 -0.00167 -0.00036 -0.00192
Fe8 0.00021 0.00506 0.00801
Fe9 0.00306 0.00026 -0.00486
Fe10 0.00123 0.00132 0.00018
O1 -0.00008 -0.00078 0.00238
O2 -0.00236 -0.00168 0.00160
O3 -0.00108 0.00004 0.00359
O4 -0.00299 0.00029 0.00311

F9 moved by 0.00649 -0.01352 0.00001
F1 -0.00138 0.00077 0.00014
F2 0.00047 -0.00049 -0.00065
F3 0.00055 -0.00099 -0.00038
F4 0.00174 -0.00017 -0.00263
F5 0.00150 -0.00221 0.00187
F6 -0.00111 -0.00013 -0.00112
F7 0.00193 0.00189 -0.00128
F8 -0.00305 -0.00557 -0.00551
F9 -0.04903 0.08908 0.06372
F10 -0.00054 0.00006 -0.00133
F11 0.00025 -0.00013 -0.00116
F12 -0.00013 -0.00075 0.00044
F13 0.01109 -0.02317 0.01036
F14 0.00068 -0.00253 0.00424
F15 -0.00281 0.00055 -0.00052
F16 0.00090 -0.00073 -0.00044
F17 0.00081 -0.00006 0.00084
F18 0.00084 0.00006 0.00212
F19 0.00828 -0.00009 -0.00608
F20 -0.00047 0.00102 -0.00070
F21 0.00077 -0.00011 -0.00077
F22 0.00153 0.00346 -0.00113
F23 -0.00825 -0.00540 0.00407
F24 -0.00004 -0.00025 -0.00085
F25 -0.00006 -0.00080 -0.00097
F26 0.00022 0.00106 -0.00107
F27 0.01163 0.00301 0.00538
F28 -0.00434 0.00076 -0.00529
Ni1 -0.00046 0.00151 0.00046
Ni2 0.00196 -0.00001 -0.00149
Ni3 -0.00075 0.00315 0.00208
Ni4 -0.00061 -0.00144 0.00218
Ni5 0.00013 -0.00017 0.00200
Ni6 0.00031 -0.00001 0.00141
Ni7 0.00090 -0.00013 -0.00123
Ni8 -0.00121 0.00243 -0.00462
Fe1 0.00064 0.00169 -0.00010
Fe2 -0.00061 -0.03315 -0.02232
Fe3 0.00047 -0.00023 0.00135
Fe4 -0.00051 0.00094 0.00095
Fe5 0.00165 -0.00190 0.00135
Fe6 0.03224 -0.02279 -0.03581
Fe7 -0.00141 -0.00046 -0.00017
Fe8 0.00024 -0.00500 -0.00741
Fe9 0.00312 0.00045 -0.00144
Fe10 -0.00191 -0.00104 0.00010
O1 -0.00001 -0.00008 0.00058
O2 -0.00236 -0.00180 -0.00073
O3 -0.00085 -0.00026 0.00073
O4 -0.00295 0.00012 0.00079

F9 moved by -0.00111 -0.00084 0.01494
F1 -0.00025 0.00006 0.00339
F2 -0.00075 0.00026 0.00265
F3 0.00081 -0.00113 0.00173
F4 -0.00328 0.00282 0.00110
F5 0.00138 -0.00035 -0.00363
F6 0.00038 -0.00010 0.00201
F7 0.00054 0.00306 0.00223
F8 0.00619 0.00711 0.00624
F9 0.07103 -0.03384 -0.10201
F10 -0.00184 0.00109 0.00203
F11 0.00153 -0.00088 0.00218
F12 0.00012 -0.00081 0.00255
F13 -0.00561 0.00945 -0.00951
F14 0.00239 -0.00683 0.00733
F15 -0.00159 -0.00021 0.00285
F16 -0.00023 0.00001 0.00282
F17 0.00094 -0.00012 0.00288
F18 0.00224 -0.00115 0.00156
F19 -0.00558 0.00451 0.00459
F20 0.00057 -0.00050 0.00288
F21 -0.00058 0.00089 0.00261
F22 -0.00503 -0.00996 0.00705
F23 0.00259 -0.00377 -0.00948
F24 -0.00113 0.00030 0.00228
F25 0.00107 -0.00154 0.00226
F26 0.00060 0.00071 0.00121
F27 -0.01286 0.00142 -0.01092
F28 0.00614 0.00117 0.00571
Ni1 -0.00053 0.00156 -0.00326
Ni2 0.00195 0.00008 -0.00523
Ni3 0.00013 0.00053 -0.00402
Ni4 -0.00224 0.00108 -0.00343
Ni5 -0.00031 0.00008 -0.00442
Ni6 0.00073 -0.00037 -0.00489
Ni7 0.00085 -0.00019 -0.00493
Ni8 -0.00079 0.00063 0.01064
Fe1 -0.00100 0.00191 -0.00484
Fe2 -0.00114 0.01564 0.02672
Fe3 -0.00052 0.00039 -0.00539
Fe4 0.00040 0.00037 -0.00572
Fe5 0.00152 -0.00226 -0.00528
Fe6 -0.03021 0.01896 0.04416
Fe7 -0.00192 -0.00019 -0.00374
Fe8 -0.02132 -0.00886 0.02993
Fe9 0.00299 0.00007 -0.00789
Fe10 -0.00191 0.00065 -0.00378
O1 -0.00002 -0.00059 0.00458
O2 -0.00245 -0.00160 0.00361
O3 -0.00104 -0.00011 0.00541
O4 -0.00300 0.00052 0.00517

F9 moved by 0.00111 0.00084 -0.01494
F1 -0.00191 0.00109 -0.00141
F2 0.00109 -0.00082 -0.00221
F3 0.00044 -0.00093 -0.00139
F4 0.00186 -0.00110 -0.00067
F5 0.00097 0.00028 0.00635
F6 -0.00206 0.00052 -0.00274
F7 0.00256 0.00133 -0.00294
F8 -0.00358 -0.00873 -0.00604
F9 -0.07303 0.03602 0.10138
F10 0.00024 -0.00005 -0.00309
F11 -0.00035 0.00022 -0.00275
F12 -0.00026 -0.00058 -0.00059
F13 0.00339 -0.00785 0.01085
F14 -0.00029 0.00622 -0.00814
F15 -0.00338 0.00088 -0.00210
F16 0.00144 -0.00112 -0.00196
F17 0.00071 -0.00002 -0.00011
F18 -0.00117 0.00120 -0.00085
F19 0.00617 -0.00516 -0.00431
F20 -0.00099 0.00138 -0.00187
F21 0.00140 -0.00058 -0.00237
F22 0.00728 0.00811 -0.00695
F23 -0.00356 0.00375 0.00976
F24 0.00043 -0.00088 -0.00253
F25 -0.00062 -0.00042 -0.00249
F26 0.00011 0.00105 -0.00219
F27 0.01090 0.00002 0.01115
F28 -0.00462 -0.00244 -0.00569
Ni1 -0.00050 0.00160 0.00212
Ni2 0.00205 0.00005 0.00015
Ni3 -0.00025 -0.00028 0.00393
Ni4 -0.00007 -0.00021 0.00433
Ni5 0.00029 -0.00031 0.00493
Ni6 0.00012 0.00016 0.00436
Ni7 0.00097 -0.00027 0.00058
Ni8 -0.00017 -0.00041 -0.01124
Fe1 0.00098 -0.00033 0.00382
Fe2 0.00135 -0.01539 -0.02621
Fe3 0.00075 -0.00033 0.00463
Fe4 -0.00093 0.00121 0.00409
Fe5 0.00170 -0.00172 0.00446
Fe6 0.03345 -0.02080 -0.04609
Fe7 -0.00114 -0.00064 0.00167
Fe8 0.02006 0.00828 -0.02869
Fe9 0.00319 0.00065 0.00160
Fe10 0.00118 -0.00034 0.00412
O1 -0.00009 -0.00027 -0.00162
O2 -0.00227 -0.00188 -0.00274
O3 -0.00089 -0.00011 -0.00109
O4 -0.00293 -0.00011 -0.00128

F10 moved by 0.01500 -0.00005 -0.00005
F1 -0.00081 0.00087 0.00032
F2 0.00206 0.00220 -0.00011
F3 0.00057 -0.00100 -0.00037
F4 -0.00033 0.00066 -0.00062
F5 0.00113 -0.00031 0.00329
F6 0.02449 -0.00026 0.00694
F7 0.00164 0.00179 -0.00101
F8 0.00104 -0.00054 -0.00068
F9 0.00015 0.00025 -0.00205
F10 -0.10612 -0.00501 0.05807
F11 0.00400 0.00119 0.00559
F12 -0.00016 -0.00063 0.00042
F13 -0.00139 0.00108 -0.00016
F14 0.00373 0.00633 -0.00718
F15 -0.00308 0.00027 -0.00084
F16 0.00557 -0.01035 -0.00929
F17 0.00080 -0.00006 0.00088
F18 0.00091 -0.00019 -0.00044
F19 0.00232 -0.00235 -0.00283
F20 0.00271 -0.01114 0.00527
F21 0.00093 0.00012 -0.00060
F22 0.00075 -0.00083 -0.00068
F23 -0.00047 -0.00033 -0.00061
F24 0.00181 0.01008 0.00373
F25 -0.00436 0.00190 -0.00419
F26 0.00024 0.00095 -0.00108
F27 -0.00144 0.00086 -0.00071
F28 -0.00423 -0.00181 -0.00020
Ni1 -0.00051 0.00159 0.00035
Ni2 0.00202 0.00007 -0.00164
Ni3 0.02828 -0.01024 -0.02287
Ni4 -0.00111 0.00040 0.00197
Ni5 0.03845 0.01396 -0.02363
Ni6 -0.00314 -0.00049 0.00178
Ni7 0.00093 -0.00025 -0.00126
Ni8 -0.00054 0.00021 0.00139
Fe1 -0.00004 0.00074 0.00109
Fe2 -0.00009 -0.00138 0.00049
Fe3 0.00615 0.00302 -0.00793
Fe4 -0.00013 0.00309 -0.00132
Fe5 0.00180 -0.00194 0.00115
Fe6 -0.00008 0.00014 0.00170
Fe7 -0.00140 -0.00049 -0.00009
Fe8 0.00211 -0.00008 0.00227
Fe9 0.00310 0.00040 -0.00147
Fe10 -0.00204 -0.00023 -0.00455
O1 0.00000 -0.00043 0.00036
O2 -0.00234 -0.00180 -0.00064
O3 -0.00091 -0.00016 0.00107
O4 -0.00296 0.00011 0.00087

F10 moved by -0.01500 0.00005 0.00005
F1 -0.00138 0.00028 0.00168
F2 -0.00175 -0.00287 0.00064
F3 0.00068 -0.00106 0.00070
F4 -0.00110 0.00107 0.00105
F5 0.00118 0.00028 -0.00041
F6 -0.02617 0.00073 -0.00774
F7 0.00146 0.00262 0.00029
F8 0.00164 -0.00090 0.00097
F9 -0.00087 0.00033 -0.00001
F10 0.10629 0.00950 -0.05952
F11 -0.00285 -0.00182 -0.00614
F12 0.00002 -0.00076 0.00154
F13 -0.00089 0.00053 0.00139
F14 -0.00168 -0.00671 0.00606
F15 -0.00190 0.00040 0.00161
F16 -0.00433 0.00946 0.01041
F17 0.00086 -0.00008 0.00190
F18 0.00023 0.00021 0.00118
F19 -0.00158 0.00150 0.00289
F20 -0.00312 0.01195 -0.00417
F21 -0.00011 0.00019 0.00081
F22 0.00131 -0.00119 0.00096
F23 -0.00045 0.00030 0.00086
F24 -0.00255 -0.01076 -0.00397
F25 0.00491 -0.00381 0.00388
F26 0.00046 0.00081 0.00011
F27 -0.00054 0.00063 0.00086
F28 0.00566 0.00054 0.00021
Ni1 -0.00051 0.00157 -0.00149
Ni2 0.00198 0.00007 -0.00344
Ni3 -0.02641 0.00926 0.02065
Ni4 -0.00121 0.00048 -0.00106
Ni5 -0.04215 -0.01610 0.02664
Ni6 0.00401 0.00026 -0.00232
Ni7 0.00088 -0.00021 -0.00310
Ni8 -0.00038 0.00001 -0.00181
Fe1 0.00002 0.00086 -0.00212
Fe2 0.00037 0.00098 -0.00009
Fe3 -0.00597 -0.00330 0.00695
Fe4 -0.00037 -0.00152 -0.00032
Fe5 0.00142 -0.00202 -0.00199
Fe6 0.00059 -0.00017 -0.00155
Fe7 -0.00167 -0.00033 -0.00199
Fe8 -0.00196 -0.00003 -0.00147
Fe9 0.00307 0.00031 -0.00484
Fe10 0.00135 0.00041 0.00486
O1 -0.00011 -0.00045 0.00259
O2 -0.00239 -0.00169 0.00152
O3 -0.00103 -0.00006 0.00325
O4 -0.00298 0.00028 0.00304

F10 moved by -0.00649 0.01352 -0.00001
F1 -0.00101 0.00001 0.00212
F2 0.00154 0.00131 0.00017
F3 0.00068 -0.00105 0.00069
F4 -0.00108 0.00106 0.00102
F5 0.00085 -0.00005 -0.00030
F6 -0.01235 -0.00278 -0.00414
F7 0.00124 0.00220 0.00028
F8 0.00163 -0.00090 0.00095
F9 -0.00058 0.00076 -0.00006
F10 0.03694 -0.09668 -0.05407
F11 0.00551 -0.00215 0.00440
F12 0.00002 -0.00075 0.00153
F13 -0.00086 0.00045 0.00138
F14 0.00229 -0.00457 -0.00058
F15 -0.00229 0.00082 0.00110
F16 -0.00981 0.00011 0.01027
F17 0.00087 -0.00009 0.00189
F18 0.00023 0.00019 0.00117
F19 -0.00208 -0.00003 0.00269
F20 -0.01271 0.02373 -0.00755
F21 0.00017 0.00068 0.00080
F22 0.00131 -0.00119 0.00093
F23 -0.00074 -0.00018 0.00088
F24 0.00761 0.00594 -0.00412
F25 0.00141 0.00311 -0.00676
F26 0.00045 0.00082 0.00010
F27 -0.00068 0.00069 0.00081
F28 0.00507 0.00438 0.00723
Ni1 -0.00051 0.00158 -0.00147
Ni2 0.00198 0.00007 -0.00342
Ni3 -0.01968 0.02000 0.02012
Ni4 -0.00121 0.00048 -0.00103
Ni5 -0.00493 0.01160 0.00564
Ni6 0.00157 -0.00369 -0.00232
Ni7 0.00089 -0.00021 -0.00306
Ni8 -0.00034 0.00006 -0.00178
Fe1 0.00002 0.00085 -0.00207
Fe2 -0.00087 0.00163 -0.00167
Fe3 0.00103 0.03742 0.02428
Fe4 0.00164 0.00179 -0.00022
Fe5 0.00154 -0.00208 -0.00211
Fe6 0.00054 -0.00023 -0.00151
Fe7 -0.00167 -0.00034 -0.00196
Fe8 -0.00077 -0.00078 0.00011
Fe9 0.00294 0.00037 -0.00462
Fe10 0.00069 -0.00249 0.00397
O1 -0.00010 -0.00043 0.00256
O2 -0.00238 -0.00172 0.00148
O3 -0.00104 -0.00005 0.00321
O4 -0.00296 0.00032 0.00302

F10 moved by 0.00649 -0.01352 0.00001
F1 -0.00115 0.00114 -0.00012
F2 -0.00112 -0.00184 0.00031
F3 0.00057 -0.00100 -0.00035
F4 -0.00035 0.00066 -0.00061
F5 0.00147 -0.00001 0.00320
F6 0.01072 0.00318 0.00347
F7 0.00185 0.00219 -0.00099
F8 0.00105 -0.00054 -0.00065
F9 -0.00015 -0.00019 -0.00201
F10 -0.04090 0.09535 0.05313
F11 -0.00431 0.00146 -0.00497
F12 -0.00015 -0.00063 0.00044
F13 -0.00143 0.00114 -0.00016
F14 -0.00025 0.00412 -0.00036
F15 -0.00268 -0.00014 -0.00034
F16 0.01087 -0.00131 -0.00920
F17 0.00079 -0.00005 0.00089
F18 0.00089 -0.00018 -0.00044
F19 0.00287 -0.00073 -0.00265
F20 0.01230 -0.02295 0.00842
F21 0.00065 -0.00037 -0.00055
F22 0.00075 -0.00082 -0.00066
F23 -0.00016 0.00013 -0.00061
F24 -0.00832 -0.00646 0.00391
F25 -0.00103 -0.00503 0.00657
F26 0.00025 0.00094 -0.00107
F27 -0.00129 0.00081 -0.00067
F28 -0.00370 -0.00569 -0.00738
Ni1 -0.00051 0.00158 0.00034
Ni2 0.00202 0.00006 -0.00166
Ni3 0.02139 -0.02070 -0.02218
Ni4 -0.00111 0.00040 0.00194
Ni5 0.00508 -0.01166 -0.00533
Ni6 -0.00070 0.00345 0.00178
Ni7 0.00092 -0.00024 -0.00128
Ni8 -0.00058 0.00016 0.00136
Fe1 -0.00005 0.00073 0.00104
Fe2 0.00118 -0.00204 0.00206
Fe3 -0.00040 -0.03419 -0.02314
Fe4 -0.00215 -0.00023 -0.00143
Fe5 0.00167 -0.00189 0.00128
Fe6 -0.00003 0.00021 0.00167
Fe7 -0.00141 -0.00048 -0.00013
Fe8 0.00090 0.00068 0.00068
Fe9 0.00324 0.00034 -0.00168
Fe10 -0.00127 0.00286 -0.00365
O1 0.00000 -0.00043 0.00040
O2 -0.00233 -0.00176 -0.00061
O3 -0.00089 -0.00016 0.00111
O4 -0.00297 0.00009 0.00087

F10 moved by -0.00111 -0.00084 0.01494
F1 -0.00037 -0.00040 0.00323
F2 -0.00045 -0.00119 -0.00429
F3 0.00079 -0.00113 0.00168
F4 -0.00177 0.00143 0.00257
F5 0.00276 -0.00102 0.00233
F6 -0.01026 0.00105 -0.01133
F7 0.00067 0.00298 0.00208
F8 0.00217 -0.00126 0.00247
F9 -0.00113 0.00079 0.00155
F10 0.06551 -0.02335 -0.10778
F11 0.00614 0.00140 0.00494
F12 0.00017 -0.00087 0.00255
F13 -0.00034 0.00031 0.00287
F14 -0.00533 -0.00817 0.00804
F15 -0.00119 0.00007 0.00289
F16 -0.00892 0.00685 0.00857
F17 0.00094 -0.00012 0.00283
F18 -0.00041 0.00056 0.00266
F19 -0.00251 0.00143 0.00064
F20 -0.00371 0.00809 -0.00957
F21 -0.00077 0.00095 0.00268
F22 0.00186 -0.00151 0.00243
F23 -0.00112 0.00040 0.00248
F24 0.00289 -0.00398 -0.00918
F25 0.00060 -0.00896 0.00854
F26 0.00066 0.00070 0.00119
F27 -0.00020 0.00023 0.00234
F28 0.00496 0.00847 0.00881
Ni1 -0.00051 0.00156 -0.00314
Ni2 0.00194 0.00008 -0.00507
Ni3 -0.01665 0.00914 0.03382
Ni4 -0.00129 0.00055 -0.00381
Ni5 -0.02564 -0.01259 0.03797
Ni6 0.00100 -0.00002 -0.00417
Ni7 0.00086 -0.00018 -0.00476
Ni8 -0.00011 -0.00014 -0.00467
Fe1 0.00006 0.00095 -0.00501
Fe2 -0.00172 0.00051 -0.00459
Fe3 -0.00156 0.01719 0.02605
Fe4 -0.00193 0.00130 -0.00437
Fe5 0.00152 -0.00226 -0.00507
Fe6 0.00099 -0.00045 -0.00465
Fe7 -0.00192 -0.00020 -0.00369
Fe8 -0.00135 0.00127 -0.00433
Fe9 0.00306 0.00003 -0.00765
Fe10 -0.00159 0.00095 0.01063
O1 -0.00020 -0.00045 0.00459
O2 -0.00245 -0.00159 0.00347
O3 -0.00114 0.00005 0.00521
O4 -0.00300 0.00051 0.00501

F10 moved by 0.00111 0.00084 -0.01494
F1 -0.00179 0.00155 -0.00123
F2 0.00076 0.00056 0.00463
F3 0.00045 -0.00094 -0.00133
F4 0.00032 0.00029 -0.00217
F5 -0.00050 0.00101 0.00056
F6 0.00863 -0.00063 0.01067
F7 0.00245 0.00142 -0.00278
F8 0.00050 -0.00018 -0.00216
F9 0.00042 -0.00022 -0.00361
F10 -0.06725 0.02584 0.10749
F11 -0.00484 -0.00202 -0.00541
F12 -0.00031 -0.00053 -0.00060
F13 -0.00193 0.00129 -0.00164
F14 0.00764 0.00792 -0.00929
F15 -0.00376 0.00062 -0.00214
F16 0.00984 -0.00773 -0.00748
F17 0.00071 -0.00002 -0.00006
F18 0.00152 -0.00054 -0.00195
F19 0.00329 -0.00226 -0.00048
F20 0.00330 -0.00720 0.01069
F21 0.00160 -0.00065 -0.00241
F22 0.00020 -0.00049 -0.00215
F23 0.00022 -0.00044 -0.00223
F24 -0.00361 0.00344 0.00896
F25 -0.00018 0.00676 -0.00856
F26 0.00005 0.00106 -0.00216
F27 -0.00178 0.00125 -0.00220
F28 -0.00361 -0.01004 -0.00908
Ni1 -0.00052 0.00160 0.00201
Ni2 0.00206 0.00006 -0.00001
Ni3 0.01864 -0.01013 -0.03563
Ni4 -0.00103 0.00032 0.00472
Ni5 0.02375 0.01156 -0.03662
Ni6 -0.00015 -0.00018 0.00362
Ni7 0.00095 -0.00027 0.00040
Ni8 -0.00082 0.00036 0.00426
Fe1 -0.00010 0.00063 0.00398
Fe2 0.00205 -0.00091 0.00499
Fe3 0.00174 -0.01649 -0.02681
Fe4 0.00137 0.00029 0.00277
Fe5 0.00170 -0.00174 0.00426
Fe6 -0.00048 0.00044 0.00481
Fe7 -0.00115 -0.00062 0.00161
Fe8 0.00151 -0.00140 0.00514
Fe9 0.00312 0.00068 0.00135
Fe10 0.00089 -0.00066 -0.01049
O1 0.00011 -0.00043 -0.00162
O2 -0.00228 -0.00188 -0.00261
O3 -0.00077 -0.00027 -0.00088
O4 -0.00294 -0.00010 -0.00112

F11 moved by 0.01500 -0.00005 -0.00005
F1 0.00323 -0.00927 0.01094
F2 0.00297 -0.01282 -0.00488
F3 0.00053 -0.00113 0.00063
F4 -0.00112 0.00108 0.00112
F5 0.00097 0.00024 0.00226
F6 -0.00079 -0.00037 -0.00241
F7 0.00424 0.00363 -0.00631
F8 0.00166 -0.00093 0.00104
F9 -0.00069 0.00051 -0.00011
F10 0.00266 0.00756 0.00555
F11 -0.11642 -0.00382 -0.06786
F12 0.00002 -0.00074 0.00159
F13 -0.00082 0.00059 0.00151
F14 0.00111 -0.00055 0.00034
F15 -0.00071 0.00311 0.00066
F16 0.02688 -0.00077 -0.00869
F17 0.00099 -0.00004 0.00195
F18 0.00019 0.00021 0.00125
F19 -0.00008 -0.00028 0.00086
F20 0.00141 -0.00108 0.00301
F21 -0.00421 0.00299 0.00411
F22 0.00134 -0.00120 0.00102
F23 -0.00076 0.00015 0.00105
F24 -0.00480 -0.00229 0.00101
F25 0.00255 0.00935 -0.00405
F26 0.00047 0.00080 0.00014
F27 -0.00067 0.00055 0.00098
F28 0.00121 -0.00067 0.00115
Ni1 -0.00052 0.00149 -0.00166
Ni2 0.00197 0.00008 -0.00340
Ni3 0.00209 0.00030 -0.00196
Ni4 -0.00120 0.00048 -0.00118
Ni5 -0.00208 -0.00003 0.00512
Ni6 0.04271 0.01671 0.02640
Ni7 0.00082 -0.00018 -0.00322
Ni8 -0.00034 0.00003 -0.00192
Fe1 0.00002 0.00086 -0.00225
Fe2 -0.00019 -0.00005 -0.00165
Fe3 0.03509 -0.01685 0.03218
Fe4 0.00570 0.00604 0.00553
Fe5 0.00200 -0.00008 0.00014
Fe6 0.00052 -0.00017 -0.00174
Fe7 -0.00163 -0.00030 -0.00214
Fe8 -0.00013 0.00011 -0.00145
Fe9 0.00023 -0.00031 -0.00519
Fe10 -0.00042 -0.00114 -0.00035
O1 -0.00011 -0.00046 0.00268
O2 -0.00253 -0.00178 0.00192
O3 -0.00105 -0.00002 0.00332
O4 -0.00237 0.00043 0.00292

F11 moved by -0.01500 0.00005 0.00005
F1 -0.00540 0.01021 -0.00873
F2 -0.00265 0.01235 0.00542
F3 0.00072 -0.00093 -0.00029
F4 -0.00031 0.00063 -0.00071
F5 0.00133 -0.00028 0.00064
F6 -0.00092 0.00078 0.00167
F7 -0.00110 0.00072 0.00563
F8 0.00101 -0.00051 -0.00074
F9 -0.00005 0.00007 -0.00196
F10 -0.00423 -0.00661 -0.00674
F11 0.11586 -0.00051 0.06736
F12 -0.00015 -0.00064 0.00036
F13 -0.00147 0.00100 -0.00029
F14 0.00097 0.00011 -0.00135
F15 -0.00425 -0.00233 0.00016
F16 -0.02559 -0.00039 0.00946
F17 0.00067 -0.00010 0.00083
F18 0.00093 -0.00022 -0.00053
F19 0.00083 -0.00051 -0.00078
F20 -0.00188 0.00198 -0.00204
F21 0.00495 -0.00273 -0.00394
F22 0.00071 -0.00081 -0.00074
F23 -0.00015 -0.00020 -0.00078
F24 0.00408 0.00166 -0.00118
F25 -0.00205 -0.01120 0.00384
F26 0.00023 0.00095 -0.00111
F27 -0.00131 0.00096 -0.00084
F28 0.00023 -0.00066 -0.00122
Ni1 -0.00050 0.00168 0.00052
Ni2 0.00203 0.00005 -0.00168
Ni3 -0.00223 -0.00009 0.00188
Ni4 -0.00112 0.00039 0.00209
Ni5 0.00209 -0.00007 -0.00459
Ni6 -0.03816 -0.01497 -0.02439
Ni7 0.00099 -0.00028 -0.00112
Ni8 -0.00058 0.00019 0.00150
Fe1 -0.00004 0.00074 0.00122
Fe2 0.00050 -0.00035 0.00206
Fe3 -0.03693 0.01846 -0.03556
Fe4 -0.00614 -0.00424 -0.00735
Fe5 0.00120 -0.00389 -0.00096
Fe6 -0.00001 0.00015 0.00190
Fe7 -0.00145 -0.00052 0.00006
Fe8 0.00027 -0.00024 0.00226
Fe9 0.00594 0.00104 -0.00110
Fe10 -0.00022 0.00144 0.00062
O1 0.00001 -0.00040 0.00028
O2 -0.00220 -0.00170 -0.00105
O3 -0.00090 -0.00019 0.00099
O4 -0.00357 -0.00004 0.00098

F11 moved by -0.00649 0.01352 -0.00001
F1 -0.01076 0.00099 -0.00855
F2 -0.01200 0.02373 0.00966
F3 0.00056 -0.00111 -0.00042
F4 -0.00032 0.00064 -0.00069
F5 0.00146 -0.00036 0.00066
F6 -0.00136 0.00035 0.00178
F7 0.00606 -0.00043 -0.00523
F8 0.00103 -0.00052 -0.00072
F9 -0.00005 0.00007 -0.00193
F10 -0.00092 -0.00368 -0.00158
F11 0.05056 -0.08684 0.05709
F12 -0.00016 -0.00060 0.00041
F13 -0.00146 0.00100 -0.00026
F14 0.00075 -0.00028 -0.00132
F15 -0.00078 0.00196 0.00067
F16 -0.01192 -0.00328 0.00459
F17 0.00082 0.00004 0.00099
F18 0.00092 -0.00022 -0.00049
F19 0.00066 -0.00041 -0.00078
F20 -0.00250 0.00120 -0.00212
F21 0.00181 0.00386 0.00635
F22 0.00072 -0.00081 -0.00071
F23 -0.00016 -0.00019 -0.00075
F24 0.00437 0.00513 -0.00689
F25 0.00817 0.00502 0.00407
F26 0.00024 0.00093 -0.00112
F27 -0.00130 0.00095 -0.00081
F28 0.00051 -0.00024 -0.00118
Ni1 -0.00056 0.00146 0.00054
Ni2 0.00206 -0.00006 -0.00154
Ni3 -0.00101 -0.00088 0.00047
Ni4 -0.00111 0.00039 0.00204
Ni5 0.00119 -0.00306 -0.00389
Ni6 -0.00354 0.01026 -0.00520
Ni7 0.00094 -0.00016 -0.00131
Ni8 -0.00057 0.00019 0.00144
Fe1 -0.00005 0.00074 0.00115
Fe2 0.00045 -0.00042 0.00201
Fe3 -0.03115 0.02054 -0.03174
Fe4 0.00066 0.02722 -0.02023
Fe5 0.00273 -0.00033 -0.00055
Fe6 0.00000 0.00014 0.00184
Fe7 -0.00138 -0.00037 -0.00008
Fe8 0.00030 -0.00016 0.00220
Fe9 0.00413 -0.00256 -0.00147
Fe10 -0.00150 0.00230 0.00216
O1 -0.00001 -0.00046 0.00032
O2 -0.00250 -0.00147 -0.00024
O3 -0.00087 -0.00011 0.00102
O4 -0.00315 -0.00012 0.00027

F11 moved by 0.00649 -0.01352 0.00001
F1 0.00873 0.00026 0.01074
F2 0.01237 -0.02425 -0.00937
F3 0.00069 -0.00095 0.00077
F4 -0.00111 0.00107 0.00109
F5 0.00086 0.00031 0.00224
F6 -0.00033 0.00009 -0.00253
F7 -0.00297 0.00485 0.00453
F8 0.00165 -0.00092 0.00102
F9 -0.00068 0.00050 -0.00014
F10 -0.00063 0.00479 0.00060
F11 -0.04685 0.08828 -0.05702
F12 0.00003 -0.00079 0.00154
F13 -0.00083 0.00060 0.00149
F14 0.00133 -0.00016 0.00032
F15 -0.00426 -0.00130 0.00012
F16 0.01310 0.00219 -0.00366
F17 0.00084 -0.00018 0.00180
F18 0.00020 0.00021 0.00122
F19 0.00010 -0.00038 0.00088
F20 0.00204 -0.00026 0.00308
F21 -0.00092 -0.00360 -0.00607
F22 0.00134 -0.00120 0.00100
F23 -0.00074 0.00015 0.00102
F24 -0.00501 -0.00570 0.00652
F25 -0.00772 -0.00705 -0.00427
F26 0.00045 0.00083 0.00015
F27 -0.00068 0.00055 0.00095
F28 0.00093 -0.00107 0.00112
Ni1 -0.00046 0.00169 -0.00168
Ni2 0.00193 0.00019 -0.00354
Ni3 0.00091 0.00107 -0.00056
Ni4 -0.00121 0.00048 -0.00114
Ni5 -0.00132 0.00276 0.00445
Ni6 0.00415 -0.01067 0.00446
Ni7 0.00087 -0.00029 -0.00304
Ni8 -0.00034 0.00003 -0.00187
Fe1 0.00002 0.00085 -0.00219
Fe2 -0.00014 0.00002 -0.00161
Fe3 0.02930 -0.01979 0.02875
Fe4 -0.00149 -0.02839 0.02023
Fe5 0.00046 -0.00364 -0.00026
Fe6 0.00051 -0.00017 -0.00168
Fe7 -0.00171 -0.00044 -0.00203
Fe8 -0.00016 0.00004 -0.00140
Fe9 0.00202 0.00328 -0.00484
Fe10 0.00083 -0.00198 -0.00188
O1 -0.00008 -0.00040 0.00264
O2 -0.00220 -0.00200 0.00111
O3 -0.00105 -0.00009 0.00329
O4 -0.00278 0.00053 0.00362

F11 moved by -0.00111 -0.00084 0.01494
F1 0.00875 -0.00483 0.00909
F2 0.00532 -0.00884 -0.01006
F3 0.00078 -0.00109 0.00168
F4 -0.00178 0.00144 0.00257
F5 0.00035 0.00049 0.00367
F6 -0.00297 0.00164 0.00120
F7 -0.00536 0.00040 0.00799
F8 0.00218 -0.00126 0.00246
F9 -0.00121 0.00082 0.00137
F10 0.00468 0.00800 0.00493
F11 -0.05766 0.03563 -0.10450
F12 0.00017 -0.00088 0.00254
F13 -0.00025 0.00030 0.00298
F14 0.00173 -0.00056 0.00182
F15 -0.00208 0.00030 -0.00409
F16 0.00653 -0.00177 -0.00908
F17 0.00105 -0.00020 0.00287
F18 -0.00041 0.00058 0.00265
F19 -0.00033 0.00000 0.00234
F20 0.00233 -0.00101 0.00137
F21 0.00082 0.00726 0.00765
F22 0.00187 -0.00150 0.00242
F23 -0.00122 0.00051 0.00244
F24 -0.00501 -0.00948 0.00771
F25 -0.00448 -0.00010 -0.00894
F26 0.00065 0.00070 0.00118
F27 -0.00015 0.00019 0.00244
F28 0.00135 -0.00117 0.00245
Ni1 -0.00049 0.00160 -0.00319
Ni2 0.00192 0.00012 -0.00511
Ni3 0.00090 -0.00069 -0.00392
Ni4 -0.00129 0.00055 -0.00379
Ni5 0.00067 0.00019 0.01073
Ni6 0.01803 0.00862 0.03242
Ni7 0.00085 -0.00022 -0.00475
Ni8 -0.00017 -0.00011 -0.00462
Fe1 0.00005 0.00094 -0.00499
Fe2 -0.00044 0.00014 -0.00463
Fe3 0.02520 -0.01413 0.03570
Fe4 -0.00041 -0.01666 0.02550
Fe5 0.00330 -0.00370 -0.00462
Fe6 0.00093 -0.00040 -0.00462
Fe7 -0.00195 -0.00023 -0.00359
Fe8 -0.00054 0.00033 -0.00451
Fe9 0.00309 0.00009 -0.00689
Fe10 0.00181 -0.00073 -0.00464
O1 -0.00018 -0.00045 0.00458
O2 -0.00282 -0.00184 0.00331
O3 -0.00114 0.00002 0.00519
O4 -0.00299 0.00094 0.00524

F11 moved by 0.00111 0.00084 -0.01494
F1 -0.01063 0.00584 -0.00687
F2 -0.00502 0.00826 0.01057
F3 0.00047 -0.00098 -0.00133
F4 0.00033 0.00029 -0.00216
F5 0.00194 -0.00053 -0.00079
F6 0.00133 -0.00126 -0.00196
F7 0.00830 0.00391 -0.00847
F8 0.00049 -0.00017 -0.00215
F9 0.00049 -0.00025 -0.00343
F10 -0.00642 -0.00709 -0.00609
F11 0.05992 -0.03667 0.10445
F12 -0.00031 -0.00052 -0.00059
F13 -0.00200 0.00131 -0.00174
F14 0.00035 0.00013 -0.00283
F15 -0.00290 0.00044 0.00473
F16 -0.00536 0.00069 0.01001
F17 0.00061 0.00006 -0.00009
F18 0.00152 -0.00056 -0.00194
F19 0.00107 -0.00081 -0.00221
F20 -0.00276 0.00191 -0.00034
F21 0.00007 -0.00678 -0.00725
F22 0.00019 -0.00049 -0.00214
F23 0.00033 -0.00053 -0.00221
F24 0.00436 0.00916 -0.00817
F25 0.00494 -0.00193 0.00872
F26 0.00006 0.00105 -0.00216
F27 -0.00183 0.00129 -0.00230
F28 0.00005 -0.00017 -0.00253
Ni1 -0.00054 0.00156 0.00206
Ni2 0.00208 0.00002 0.00004
Ni3 -0.00102 0.00093 0.00383
Ni4 -0.00103 0.00032 0.00470
Ni5 -0.00068 -0.00044 -0.01038
Ni6 -0.01630 -0.00847 -0.03269
Ni7 0.00096 -0.00024 0.00040
Ni8 -0.00076 0.00033 0.00422
Fe1 -0.00009 0.00064 0.00396
Fe2 0.00076 -0.00054 0.00504
Fe3 -0.02706 0.01528 -0.03771
Fe4 -0.00005 0.01714 -0.02685
Fe5 -0.00004 -0.00034 0.00381
Fe6 -0.00042 0.00038 0.00478
Fe7 -0.00113 -0.00059 0.00151
Fe8 0.00068 -0.00045 0.00532
Fe9 0.00311 0.00063 0.00057
Fe10 -0.00251 0.00103 0.00494
O1 0.00009 -0.00043 -0.00161
O2 -0.00194 -0.00164 -0.00246
O3 -0.00077 -0.00024 -0.00086
O4 -0.00296 -0.00053 -0.00134

F12 moved by 0.01500 -0.00005 -0.00005
F1 -0.00086 0.00059 0.00129
F2 0.00008 -0.00023 0.00047
F3 -0.00614 -0.00232 0.00099
F4 0.00048 0.00336 0.00223
F5 0.00106 0.00003 0.00170
F6 -0.00076 0.00016 -0.00014
F7 0.00130 0.00193 -0.00017
F8 0.00191 -0.00112 -0.00150
F9 -0.00051 0.00029 -0.00086
F10 -0.00088 0.00057 -0.00029
F11 0.00067 -0.00039 -0.00004
F12 -0.12301 0.02438 -0.01857
F13 -0.00120 0.00072 0.00081
F14 0.00113 -0.00028 -0.00026
F15 -0.00261 0.00025 0.00050
F16 0.00053 -0.00050 0.00066
F17 0.00752 0.00582 0.00804
F18 -0.00174 -0.00137 0.00059
F19 0.00030 -0.00034 0.00029
F20 -0.00012 0.00038 0.00075
F21 0.00089 0.00028 0.00006
F22 0.00194 -0.00112 0.00175
F23 -0.00043 0.00008 0.00035
F24 -0.00043 -0.00023 0.00013
F25 0.00031 -0.00102 0.00011
F26 0.00305 0.00644 -0.00050
F27 -0.00082 0.00078 0.00044
F28 0.00080 -0.00071 0.00021
Ni1 0.02541 0.01111 -0.01400
Ni2 0.03803 -0.01760 0.02273
Ni3 -0.00003 0.00010 -0.00050
Ni4 -0.00440 -0.00057 0.00213
Ni5 -0.00004 -0.00009 -0.00021
Ni6 0.00040 -0.00009 -0.00079
Ni7 -0.00093 0.00065 -0.00010
Ni8 -0.00077 -0.00073 0.00006
Fe1 0.01322 -0.00677 0.01363
Fe2 0.00011 -0.00015 -0.00031
Fe3 0.00004 0.00008 -0.00088
Fe4 -0.00017 0.00074 -0.00132
Fe5 0.00263 -0.00082 -0.00066
Fe6 0.00153 0.00006 -0.00049
Fe7 0.00407 -0.00043 -0.00340
Fe8 -0.00006 -0.00001 -0.00009
Fe9 0.00094 0.00011 -0.00389
Fe10 -0.00027 0.00010 -0.00035
O1 0.00112 -0.01583 -0.00439
O2 -0.00148 -0.00894 -0.00597
O3 0.03566 0.00307 -0.00316
O4 0.00250 -0.00044 0.00296

F12 moved by -0.01500 0.00005 0.00005
F1 -0.00130 0.00056 0.00070
F2 0.00025 -0.00034 -0.00003
F3 0.00743 0.00016 -0.00054
F4 -0.00191 -0.00161 -0.00178
F5 0.00125 -0.00007 0.00120
F6 -0.00093 0.00026 -0.00060
F7 0.00181 0.00247 -0.00052
F8 0.00076 -0.00030 0.00184
F9 -0.00022 0.00029 -0.00120
F10 -0.00071 0.00047 -0.00076
F11 0.00051 -0.00027 -0.00052
F12 0.12320 -0.02864 0.02376
F13 -0.00107 0.00087 0.00042
F14 0.00095 -0.00016 -0.00074
F15 -0.00235 0.00044 0.00025
F16 0.00068 -0.00060 0.00019
F17 -0.00588 -0.00613 -0.00543
F18 0.00287 0.00138 0.00011
F19 0.00045 -0.00045 -0.00019
F20 -0.00030 0.00050 0.00026
F21 -0.00006 0.00002 0.00020
F22 0.00008 -0.00088 -0.00142
F23 -0.00047 -0.00011 -0.00008
F24 -0.00027 -0.00035 -0.00037
F25 0.00014 -0.00094 -0.00033
F26 -0.00233 -0.00464 -0.00046
F27 -0.00115 0.00071 -0.00030
F28 0.00063 -0.00061 -0.00027
Ni1 -0.02433 -0.00683 0.01117
Ni2 -0.03766 0.02003 -0.03021
Ni3 -0.00009 0.00014 0.00041
Ni4 0.00206 0.00138 -0.00126
Ni5 0.00002 -0.00013 0.00071
Ni6 0.00046 -0.00012 0.00025
Ni7 0.00283 -0.00105 -0.00421
Ni8 -0.00016 0.00096 -0.00050
Fe1 -0.01244 0.00771 -0.01370
Fe2 0.00020 -0.00025 0.00071
Fe3 0.00018 -0.00001 0.00011
Fe4 -0.00036 0.00083 -0.00033
Fe5 0.00057 -0.00319 -0.00019
Fe6 -0.00101 -0.00009 0.00064
Fe7 -0.00719 -0.00034 0.00138
Fe8 0.00020 -0.00012 0.00089
Fe9 0.00526 0.00062 -0.00239
Fe10 -0.00041 0.00019 0.00063
O1 -0.00126 0.01510 0.00735
O2 -0.00333 0.00539 0.00678
O3 -0.03719 -0.00325 0.00748
O4 -0.00842 0.00100 0.00082

F12 moved by -0.00649 0.01352 -0.00001
F1 -0.00119 0.00047 0.00061
F2 0.00026 -0.00036 -0.00005
F3 0.00231 0.00831 -0.00871
F4 -0.00067 -0.00130 0.00010
F5 0.00125 -0.00007 0.00118
F6 -0.00093 0.00026 -0.00062
F7 0.00155 0.00200 -0.00083
F8 0.00073 -0.00058 0.00180
F9 -0.00030 0.00033 -0.00120
F10 -0.00070 0.00046 -0.00078
F11 0.00051 -0.00024 -0.00055
F12 0.07823 -0.08791 0.03009
F13 -0.00119 0.00065 0.00040
F14 0.00095 -0.00015 -0.00075
F15 -0.00245 0.00045 0.00027
F16 0.00068 -0.00059 0.00017
F17 0.00349 -0.00622 0.00153
F18 0.00296 0.00333 -0.00271
F19 0.00045 -0.00046 -0.00020
F20 -0.00030 0.00050 0.00024
F21 0.00010 0.00048 0.00040
F22 0.00014 -0.00170 -0.00178
F23 -0.00039 -0.00018 -0.00008
F24 -0.00026 -0.00035 -0.00038
F25 0.00012 -0.00097 -0.00036
F26 0.00455 0.00562 -0.00061
F27 -0.00101 0.00094 -0.00032
F28 0.00061 -0.00061 -0.00029
Ni1 -0.00788 0.00951 0.00003
Ni2 -0.03153 0.02467 -0.02905
Ni3 -0.00010 0.00014 0.00045
Ni4 -0.00063 -0.00154 -0.00195
Ni5 0.00003 -0.00013 0.00075
Ni6 0.00045 -0.00025 0.00023
Ni7 0.00259 -0.00326 -0.00329
Ni8 -0.00089 0.00134 0.00026
Fe1 -0.01072 0.01269 -0.01254
Fe2 0.00024 -0.00022 0.00076
Fe3 0.00018 -0.00002 0.00015
Fe4 -0.00036 0.00099 -0.00021
Fe5 0.00261 -0.00476 -0.00047
Fe6 -0.00034 -0.00049 -0.00030
Fe7 -0.00167 0.01445 0.00899
Fe8 0.00017 -0.00015 0.00092
Fe9 0.00410 0.00195 -0.00285
Fe10 -0.00042 0.00020 0.00068
O1 -0.01244 0.02942 0.00403
O2 -0.00850 -0.00221 0.00696
O3 -0.01860 -0.00648 0.00986
O4 -0.00579 0.00201 -0.00003

F12 moved by 0.00649 -0.01352 0.00001
F1 -0.00096 0.00069 0.00139
F2 0.00006 -0.00021 0.00049
F3 -0.00094 -0.01028 0.00885
F4 -0.00078 0.00302 0.00030
F5 0.00106 0.00004 0.00172
F6 -0.00075 0.00015 -0.00012
F7 0.00156 0.00240 0.00014
F8 0.00194 -0.00087 -0.00147
F9 -0.00042 0.00024 -0.00085
F10 -0.00088 0.00057 -0.00027
F11 0.00068 -0.00043 -0.00001
F12 -0.07577 0.08691 -0.02578
F13 -0.00107 0.00095 0.00084
F14 0.00113 -0.00028 -0.00024
F15 -0.00251 0.00024 0.00048
F16 0.00053 -0.00051 0.00068
F17 -0.00177 0.00607 0.00129
F18 -0.00190 -0.00333 0.00349
F19 0.00029 -0.00034 0.00032
F20 -0.00011 0.00038 0.00077
F21 0.00072 -0.00018 -0.00012
F22 0.00193 -0.00027 0.00210
F23 -0.00051 0.00015 0.00034
F24 -0.00045 -0.00023 0.00014
F25 0.00033 -0.00100 0.00013
F26 -0.00383 -0.00387 -0.00038
F27 -0.00096 0.00054 0.00046
F28 0.00080 -0.00072 0.00023
Ni1 0.00674 -0.00635 -0.00111
Ni2 0.03217 -0.02281 0.02184
Ni3 -0.00002 0.00009 -0.00055
Ni4 -0.00162 0.00247 0.00282
Ni5 -0.00004 -0.00010 -0.00025
Ni6 0.00040 0.00003 -0.00079
Ni7 -0.00081 0.00272 -0.00104
Ni8 -0.00003 -0.00113 -0.00068
Fe1 0.01158 -0.01165 0.01241
Fe2 0.00008 -0.00018 -0.00038
Fe3 0.00004 0.00009 -0.00092
Fe4 -0.00016 0.00058 -0.00144
Fe5 0.00061 0.00073 -0.00034
Fe6 0.00084 0.00048 0.00045
Fe7 -0.00156 -0.01671 -0.01211
Fe8 -0.00004 0.00003 -0.00013
Fe9 0.00208 -0.00123 -0.00346
Fe10 -0.00027 0.00010 -0.00040
O1 0.01242 -0.03053 -0.00104
O2 0.00381 -0.00113 -0.00615
O3 0.01665 0.00630 -0.00555
O4 -0.00024 -0.00169 0.00386

F12 moved by -0.00111 -0.00084 0.01494
F1 -0.00066 0.00022 0.00244
F2 -0.00039 0.00006 0.00183
F3 0.00232 -0.01112 0.00682
F4 0.00270 0.00413 0.00227
F5 0.00057 0.00037 0.00308
F6 -0.00030 -0.00011 0.00120
F7 0.00110 0.00282 0.00111
F8 -0.00102 0.00082 0.00209
F9 -0.00084 0.00065 0.00052
F10 -0.00137 0.00087 0.00101
F11 0.00121 -0.00066 0.00131
F12 -0.01435 0.02244 -0.09553
F13 -0.00062 0.00056 0.00220
F14 0.00162 -0.00060 0.00109
F15 -0.00185 -0.00006 0.00196
F16 0.00008 -0.00019 0.00200
F17 0.00786 0.00266 0.00483
F18 -0.00155 -0.00673 0.00460
F19 -0.00016 -0.00007 0.00166
F20 0.00037 0.00006 0.00211
F21 -0.00043 0.00070 0.00209
F22 0.00249 -0.00223 -0.00026
F23 -0.00098 0.00028 0.00167
F24 -0.00092 0.00010 0.00148
F25 0.00077 -0.00136 0.00143
F26 -0.00023 0.00017 -0.00740
F27 -0.00058 0.00040 0.00172
F28 0.00131 -0.00101 0.00157
Ni1 -0.01767 -0.00982 0.03109
Ni2 0.02746 -0.01597 0.03154
Ni3 0.00016 -0.00002 -0.00309
Ni4 -0.00077 0.00091 0.00893
Ni5 -0.00024 0.00002 -0.00280
Ni6 0.00072 -0.00036 -0.00331
Ni7 0.00008 0.00065 0.00823
Ni8 0.00078 -0.00001 -0.00355
Fe1 -0.00050 0.00031 0.01453
Fe2 -0.00028 0.00002 -0.00314
Fe3 -0.00035 0.00031 -0.00364
Fe4 0.00015 0.00054 -0.00396
Fe5 0.00048 -0.00258 -0.00345
Fe6 0.00068 -0.00109 -0.00315
Fe7 -0.00171 0.01083 0.02068
Fe8 -0.00029 0.00020 -0.00290
Fe9 0.00341 0.00098 -0.00604
Fe10 0.00010 -0.00015 -0.00313
O1 -0.00150 -0.00575 -0.01369
O2 -0.00888 0.00466 0.00607
O3 0.00352 0.00450 -0.01451
O4 -0.00148 -0.00138 -0.00162

F12 moved by 0.00111 0.00084 -0.01494
F1 -0.00151 0.00092 -0.00043
F2 0.00074 -0.00063 -0.00134
F3 -0.00110 0.00938 -0.00672
F4 -0.00405 -0.00234 -0.00178
F5 0.00173 -0.00040 -0.00017
F6 -0.00141 0.00054 -0.00190
F7 0.00198 0.00160 -0.00182
F8 0.00363 -0.00222 -0.00172
F9 0.00011 -0.00007 -0.00257
F10 -0.00025 0.00018 -0.00208
F11 -0.00002 -0.00001 -0.00187
F12 0.01295 -0.02424 0.09871
F13 -0.00167 0.00104 -0.00095
F14 0.00047 0.00014 -0.00210
F15 -0.00312 0.00072 -0.00117
F16 0.00115 -0.00092 -0.00110
F17 -0.00636 -0.00287 -0.00215
F18 0.00264 0.00658 -0.00373
F19 0.00092 -0.00072 -0.00154
F20 -0.00079 0.00082 -0.00107
F21 0.00124 -0.00037 -0.00187
F22 -0.00041 0.00021 0.00048
F23 0.00006 -0.00031 -0.00139
F24 0.00021 -0.00067 -0.00171
F25 -0.00029 -0.00061 -0.00166
F26 0.00090 0.00157 0.00641
F27 -0.00140 0.00110 -0.00156
F28 0.00014 -0.00031 -0.00163
Ni1 0.01827 0.01384 -0.03332
Ni2 -0.02449 0.01668 -0.03678
Ni3 -0.00028 0.00025 0.00298
Ni4 -0.00156 -0.00002 -0.00787
Ni5 0.00022 -0.00025 0.00327
Ni6 0.00013 0.00014 0.00275
Ni7 0.00174 -0.00111 -0.01265
Ni8 -0.00168 0.00023 0.00309
Fe1 0.00115 0.00088 -0.01489
Fe2 0.00059 -0.00042 0.00351
Fe3 0.00056 -0.00023 0.00284
Fe4 -0.00067 0.00103 0.00228
Fe5 0.00277 -0.00137 0.00257
Fe6 -0.00017 0.00105 0.00328
Fe7 -0.00133 -0.01225 -0.02298
Fe8 0.00043 -0.00032 0.00367
Fe9 0.00276 -0.00029 -0.00028
Fe10 -0.00077 0.00044 0.00338
O1 0.00138 0.00481 0.01651
O2 0.00435 -0.00833 -0.00539
O3 -0.00546 -0.00472 0.01876
O4 -0.00450 0.00182 0.00565

F13 moved by 0.01500 -0.00005 -0.00005
F1 -0.00077 0.00036 0.00181
F2 -0.00008 -0.00003 0.00112
F3 0.00066 -0.00104 0.00074
F4 0.00284 0.00288 -0.00598
F5 0.00321 0.00638 0.00730
F6 -0.00066 -0.00002 0.00052
F7 0.00109 0.00245 0.00055
F8 0.00551 -0.00966 0.00894
F9 0.00335 -0.01158 -0.00599
F10 -0.00104 0.00073 0.00027
F11 0.00095 -0.00052 0.00056
F12 -0.00012 -0.00077 0.00149
F13 -0.10745 -0.00513 -0.05924
F14 0.00123 -0.00081 -0.00163
F15 -0.00219 0.00011 0.00129
F16 0.00032 -0.00037 0.00128
F17 0.00089 -0.00008 0.00190
F18 -0.00408 0.00249 0.00437
F19 -0.00552 -0.00395 0.00307
F20 0.00014 0.00033 0.00164
F21 0.00003 0.00042 0.00102
F22 0.00268 0.00173 0.00022
F23 0.02699 0.00145 -0.01085
F24 -0.00072 -0.00009 0.00064
F25 0.00051 -0.00114 0.00076
F26 0.00055 0.00094 -0.00007
F27 0.00096 0.01159 -0.00462
F28 -0.00046 -0.00202 0.00151
Ni1 -0.00047 0.00164 -0.00144
Ni2 0.00193 -0.00004 -0.00362
Ni3 0.00050 -0.00090 -0.00105
Ni4 -0.00457 -0.00006 -0.00122
Ni5 -0.00017 0.00001 -0.00136
Ni6 0.00054 -0.00021 -0.00192
Ni7 0.00106 -0.00019 -0.00300
Ni8 0.03840 0.01496 0.02467
Fe1 0.00088 0.00285 0.00003
Fe2 0.03053 -0.01371 0.02917
Fe3 -0.00027 0.00024 -0.00217
Fe4 -0.00002 0.00063 -0.00259
Fe5 0.00154 -0.00207 -0.00216
Fe6 0.00622 0.00507 0.00658
Fe7 -0.00182 -0.00033 -0.00211
Fe8 -0.00148 -0.00036 0.00545
Fe9 0.00306 0.00024 -0.00481
Fe10 0.00158 -0.00066 -0.00180
O1 -0.00024 -0.00049 0.00316
O2 -0.00235 -0.00173 0.00159
O3 -0.00071 0.00005 0.00290
O4 -0.00291 0.00037 0.00306

F13 moved by -0.01500 0.00005 0.00005
F1 -0.00137 0.00072 0.00012
F2 0.00053 -0.00042 -0.00062
F3 0.00059 -0.00100 -0.00040
F4 -0.00423 -0.00116 0.00631
F5 -0.00074 -0.00634 -0.00410
F6 -0.00104 0.00042 -0.00129
F7 0.00182 0.00184 -0.00127
F8 -0.00286 0.00840 -0.00883
F9 -0.00420 0.01203 0.00379
F10 -0.00057 0.00033 -0.00133
F11 0.00030 -0.00014 -0.00118
F12 0.00001 -0.00059 0.00047
F13 0.10682 0.01009 0.06060
F14 0.00080 0.00034 0.00061
F15 -0.00284 0.00052 -0.00045
F16 0.00090 -0.00073 -0.00041
F17 0.00076 -0.00005 0.00086
F18 0.00528 -0.00258 -0.00351
F19 0.00668 0.00359 -0.00352
F20 -0.00053 0.00054 -0.00064
F21 0.00073 -0.00009 -0.00076
F22 -0.00069 -0.00388 0.00009
F23 -0.02826 -0.00184 0.01171
F24 -0.00006 -0.00048 -0.00091
F25 -0.00006 -0.00076 -0.00091
F26 0.00015 0.00081 -0.00090
F27 -0.00291 -0.01015 0.00483
F28 0.00271 0.00072 -0.00115
Ni1 -0.00053 0.00153 0.00025
Ni2 0.00206 0.00015 -0.00148
Ni3 -0.00093 0.00111 0.00106
Ni4 0.00225 0.00094 0.00212
Ni5 0.00017 -0.00025 0.00184
Ni6 0.00031 -0.00001 0.00136
Ni7 0.00081 -0.00026 -0.00128
Ni8 -0.04290 -0.01669 -0.02783
Fe1 -0.00083 -0.00127 -0.00108
Fe2 -0.02871 0.01212 -0.02672
Fe3 0.00049 -0.00017 0.00142
Fe4 -0.00050 0.00093 0.00089
Fe5 0.00163 -0.00190 0.00132
Fe6 -0.00579 -0.00553 -0.00621
Fe7 -0.00127 -0.00053 0.00000
Fe8 0.00158 0.00009 -0.00469
Fe9 0.00312 0.00044 -0.00146
Fe10 -0.00226 0.00116 0.00200
O1 0.00013 -0.00025 -0.00014
O2 -0.00226 -0.00176 -0.00072
O3 -0.00133 -0.00015 0.00136
O4 -0.00295 0.00010 0.00079

F13 moved by -0.00649 0.01352 -0.00001
F1 -0.00136 0.00074 0.00014
F2 0.00050 -0.00046 -0.00061
F3 0.00054 -0.00098 -0.00035
F4 0.00472 -0.00115 -0.00490
F5 0.00155 -0.00363 0.00059
F6 -0.00124 0.00011 -0.00118
F7 0.00185 0.00188 -0.00127
F8 -0.00802 -0.00019 -0.00876
F9 -0.01329 0.02392 0.00920
F10 -0.00045 0.00021 -0.00131
F11 0.00027 -0.00013 -0.00114
F12 -0.00010 -0.00082 0.00053
F13 0.03720 -0.08612 0.05262
F14 0.00072 -0.00018 0.00078
F15 -0.00280 0.00051 -0.00047
F16 0.00089 -0.00072 -0.00041
F17 0.00082 -0.00006 0.00086
F18 0.00161 0.00372 0.00681
F19 0.00535 0.00535 -0.00777
F20 -0.00038 0.00091 -0.00062
F21 0.00074 -0.00009 -0.00075
F22 0.00320 0.00076 0.00036
F23 -0.01320 -0.00350 0.00531
F24 -0.00012 -0.00038 -0.00091
F25 -0.00006 -0.00078 -0.00091
F26 0.00026 0.00113 -0.00103
F27 0.00702 0.00665 0.00428
F28 0.00025 -0.00011 -0.00227
Ni1 -0.00044 0.00149 0.00046
Ni2 0.00193 -0.00005 -0.00146
Ni3 -0.00123 0.00190 0.00207
Ni4 -0.00023 -0.00291 0.00236
Ni5 0.00015 -0.00017 0.00182
Ni6 0.00031 -0.00001 0.00134
Ni7 0.00091 -0.00008 -0.00124
Ni8 -0.00491 0.01043 -0.00564
Fe1 0.00137 0.00201 -0.00129
Fe2 -0.02253 0.01541 -0.02347
Fe3 0.00044 -0.00022 0.00136
Fe4 -0.00050 0.00093 0.00088
Fe5 0.00162 -0.00186 0.00126
Fe6 0.00108 0.03160 -0.02219
Fe7 -0.00143 -0.00046 -0.00029
Fe8 0.00114 -0.00313 -0.00375
Fe9 0.00312 0.00045 -0.00149
Fe10 -0.00108 -0.00028 0.00075
O1 -0.00012 0.00033 0.00081
O2 -0.00232 -0.00183 -0.00068
O3 -0.00083 -0.00027 0.00066
O4 -0.00292 0.00013 0.00085

F13 moved by 0.00649 -0.01352 0.00001
F1 -0.00080 0.00040 0.00184
F2 -0.00014 -0.00009 0.00108
F3 0.00071 -0.00107 0.00070
F4 -0.00612 0.00284 0.00532
F5 0.00076 0.00355 0.00229
F6 -0.00046 0.00031 0.00045
F7 0.00121 0.00251 0.00056
F8 0.01056 -0.00133 0.00890
F9 0.01247 -0.02337 -0.01110
F10 -0.00115 0.00084 0.00025
F11 0.00092 -0.00053 0.00057
F12 -0.00003 -0.00056 0.00144
F13 -0.04177 0.08522 -0.05162
F14 0.00136 -0.00027 -0.00179
F15 -0.00217 0.00015 0.00124
F16 0.00032 -0.00038 0.00128
F17 0.00084 -0.00008 0.00192
F18 -0.00057 -0.00369 -0.00611
F19 -0.00460 -0.00603 0.00785
F20 -0.00003 -0.00003 0.00163
F21 0.00007 0.00041 0.00100
F22 -0.00107 -0.00275 -0.00010
F23 0.01229 0.00335 -0.00498
F24 -0.00060 -0.00020 0.00067
F25 0.00052 -0.00117 0.00070
F26 0.00044 0.00063 0.00006
F27 -0.00899 -0.00509 -0.00417
F28 0.00140 -0.00123 0.00229
Ni1 -0.00058 0.00167 -0.00161
Ni2 0.00206 0.00018 -0.00363
Ni3 0.00104 -0.00169 -0.00214
Ni4 -0.00207 0.00377 -0.00147
Ni5 -0.00017 -0.00006 -0.00133
Ni6 0.00054 -0.00020 -0.00189
Ni7 0.00092 -0.00037 -0.00311
Ni8 0.00428 -0.01002 0.00536
Fe1 -0.00137 -0.00044 0.00025
Fe2 0.02444 -0.01637 0.02570
Fe3 -0.00022 0.00029 -0.00214
Fe4 -0.00002 0.00063 -0.00254
Fe5 0.00158 -0.00210 -0.00211
Fe6 -0.00022 -0.02874 0.02063
Fe7 -0.00166 -0.00036 -0.00181
Fe8 -0.00089 0.00307 0.00450
Fe9 0.00306 0.00025 -0.00482
Fe10 0.00039 0.00065 -0.00048
O1 0.00002 -0.00119 0.00215
O2 -0.00237 -0.00166 0.00157
O3 -0.00111 0.00007 0.00366
O4 -0.00300 0.00028 0.00306

F13 moved by -0.00111 -0.00084 0.01494
F1 -0.00029 0.00007 0.00330
F2 -0.00069 0.00023 0.00258
F3 0.00080 -0.00111 0.00169
F4 -0.00831 -0.00173 0.00776
F5 0.00580 0.00779 0.00769
F6 -0.00015 -0.00009 0.00191
F7 0.00057 0.00303 0.00213
F8 0.01002 -0.00571 0.00704
F9 0.00528 -0.00836 -0.01148
F10 -0.00156 0.00101 0.00165
F11 0.00148 -0.00086 0.00207
F12 0.00014 -0.00082 0.00254
F13 -0.05321 0.03576 -0.09973
F14 -0.00025 0.00058 0.00032
F15 -0.00162 -0.00019 0.00276
F16 -0.00017 -0.00003 0.00273
F17 0.00094 -0.00013 0.00284
F18 0.00075 0.00718 0.00771
F19 -0.00456 -0.01040 0.00962
F20 0.00045 -0.00013 0.00305
F21 -0.00054 0.00086 0.00251
F22 0.00128 -0.00127 -0.00442
F23 0.00581 -0.00054 -0.01040
F24 -0.00106 0.00021 0.00210
F25 0.00104 -0.00151 0.00216
F26 0.00079 0.00059 0.00131
F27 -0.00595 0.00204 -0.00918
F28 0.00226 -0.00237 0.00101
Ni1 -0.00048 0.00154 -0.00318
Ni2 0.00190 0.00006 -0.00512
Ni3 0.00172 -0.00078 -0.00460
Ni4 -0.00108 0.00066 -0.00328
Ni5 -0.00042 0.00011 -0.00429
Ni6 0.00073 -0.00037 -0.00472
Ni7 0.00088 -0.00015 -0.00466
Ni8 0.01627 0.00829 0.03276
Fe1 0.00200 -0.00042 -0.00474
Fe2 0.02188 -0.01199 0.03388
Fe3 -0.00061 0.00049 -0.00521
Fe4 0.00039 0.00038 -0.00554
Fe5 0.00152 -0.00225 -0.00511
Fe6 0.00001 -0.01726 0.02663
Fe7 -0.00191 -0.00019 -0.00371
Fe8 0.00129 0.00016 0.01104
Fe9 0.00299 0.00009 -0.00771
Fe10 0.00100 -0.00119 -0.00414
O1 -0.00053 -0.00072 0.00472
O2 -0.00245 -0.00164 0.00350
O3 -0.00111 0.00049 0.00516
O4 -0.00299 0.00051 0.00503

F13 moved by 0.00111 0.00084 -0.01494
F1 -0.00186 0.00106 -0.00133
F2 0.00106 -0.00077 -0.00211
F3 0.00045 -0.00095 -0.00134
F4 0.00709 0.00352 -0.00753
F5 -0.00330 -0.00769 -0.00461
F6 -0.00155 0.00050 -0.00264
F7 0.00247 0.00134 -0.00284
F8 -0.00761 0.00439 -0.00691
F9 -0.00602 0.00896 0.00931
F10 -0.00004 0.00003 -0.00271
F11 -0.00029 0.00020 -0.00264
F12 -0.00027 -0.00056 -0.00057
F13 0.04982 -0.03393 0.10020
F14 0.00228 -0.00098 -0.00133
F15 -0.00335 0.00085 -0.00199
F16 0.00138 -0.00107 -0.00187
F17 0.00071 -0.00001 -0.00006
F18 0.00032 -0.00739 -0.00712
F19 0.00531 0.00943 -0.00937
F20 -0.00086 0.00101 -0.00203
F21 0.00135 -0.00055 -0.00225
F22 0.00075 -0.00079 0.00484
F23 -0.00670 0.00039 0.01070
F24 0.00035 -0.00079 -0.00234
F25 -0.00058 -0.00044 -0.00236
F26 -0.00008 0.00117 -0.00228
F27 0.00398 -0.00048 0.00931
F28 -0.00065 0.00111 -0.00103
Ni1 -0.00054 0.00162 0.00202
Ni2 0.00210 0.00006 0.00003
Ni3 -0.00187 0.00099 0.00452
Ni4 -0.00125 0.00021 0.00418
Ni5 0.00040 -0.00034 0.00478
Ni6 0.00012 0.00015 0.00417
Ni7 0.00095 -0.00030 0.00031
Ni8 -0.01801 -0.00840 -0.03348
Fe1 -0.00205 0.00204 0.00368
Fe2 -0.01967 0.01057 -0.03217
Fe3 0.00084 -0.00042 0.00443
Fe4 -0.00091 0.00119 0.00388
Fe5 0.00169 -0.00172 0.00426
Fe6 0.00044 0.01829 -0.02672
Fe7 -0.00116 -0.00064 0.00162
Fe8 -0.00116 -0.00026 -0.01010
Fe9 0.00318 0.00062 0.00141
Fe10 -0.00167 0.00152 0.00440
O1 0.00043 -0.00011 -0.00175
O2 -0.00224 -0.00185 -0.00261
O3 -0.00084 -0.00070 -0.00084
O4 -0.00293 -0.00010 -0.00112

F14 moved by 0.01500 -0.00005 -0.00005
F1 -0.00080 0.00042 0.00184
F2 -0.00045 -0.00042 0.00143
F3 0.00069 -0.00107 0.00072
F4 -0.00096 0.00109 0.00101
F5 0.02773 -0.00128 -0.00872
F6 0.00432 -0.00842 0.00896
F7 0.00121 0.00251 0.00055
F8 0.00146 -0.00108 0.00097
F9 -0.00384 -0.00103 0.00001
F10 0.00193 0.00321 -0.00669
F11 0.00066 -0.00062 0.00039
F12 0.00002 -0.00076 0.00155
F13 -0.00094 0.00054 -0.00067
F14 -0.09503 -0.00059 -0.05375
F15 -0.00220 0.00015 0.00125
F16 0.00097 -0.00015 0.00118
F17 0.00087 -0.00008 0.00191
F18 0.00007 0.00019 0.00115
F19 0.00284 -0.01315 -0.00457
F20 0.00073 0.00251 0.00032
F21 0.00008 0.00041 0.00097
F22 0.00150 -0.00097 0.00122
F23 0.00236 0.00654 0.00725
F24 -0.00403 0.00361 0.00484
F25 0.00075 -0.00100 0.00060
F26 0.00046 0.00081 0.00013
F27 -0.00009 0.00004 0.00250
F28 0.00253 0.00911 -0.00445
Ni1 -0.00051 0.00157 -0.00152
Ni2 0.00198 0.00008 -0.00347
Ni3 0.01139 0.00017 0.00533
Ni4 -0.00119 0.00051 -0.00107
Ni5 -0.00359 -0.00063 -0.00186
Ni6 0.00054 -0.00023 -0.00196
Ni7 0.00088 -0.00022 -0.00313
Ni8 0.00154 0.00000 -0.00221
Fe1 -0.00010 0.00088 -0.00214
Fe2 -0.00298 -0.00063 0.00436
Fe3 0.00040 0.00203 -0.00002
Fe4 0.00014 0.00059 -0.00249
Fe5 0.00159 -0.00209 -0.00213
Fe6 0.00009 -0.00092 -0.00054
Fe7 -0.00168 -0.00033 -0.00200
Fe8 0.02480 -0.01399 0.02514
Fe9 0.00305 0.00025 -0.00483
Fe10 0.02732 0.01430 0.02203
O1 -0.00009 -0.00044 0.00261
O2 -0.00241 -0.00169 0.00154
O3 -0.00104 -0.00009 0.00329
O4 -0.00299 0.00030 0.00309

F14 moved by -0.01500 0.00005 0.00005
F1 -0.00138 0.00072 0.00016
F2 0.00082 -0.00016 -0.00095
F3 0.00056 -0.00099 -0.00038
F4 -0.00047 0.00063 -0.00060
F5 -0.02541 0.00121 0.01146
F6 -0.00604 0.00868 -0.00946
F7 0.00188 0.00191 -0.00128
F8 0.00123 -0.00036 -0.00067
F9 0.00305 0.00157 -0.00202
F10 -0.00347 -0.00221 0.00562
F11 0.00052 -0.00005 -0.00096
F12 -0.00015 -0.00063 0.00040
F13 -0.00138 0.00104 0.00189
F14 0.09580 -0.00287 0.05301
F15 -0.00278 0.00052 -0.00048
F16 0.00028 -0.00097 -0.00030
F17 0.00079 -0.00005 0.00086
F18 0.00107 -0.00019 -0.00041
F19 -0.00212 0.01239 0.00470
F20 -0.00116 -0.00156 0.00073
F21 0.00073 -0.00008 -0.00077
F22 0.00055 -0.00105 -0.00093
F23 -0.00323 -0.00661 -0.00704
F24 0.00329 -0.00418 -0.00508
F25 -0.00028 -0.00096 -0.00085
F26 0.00025 0.00094 -0.00110
F27 -0.00194 0.00153 -0.00240
F28 -0.00100 -0.01040 0.00441
Ni1 -0.00051 0.00159 0.00037
Ni2 0.00202 0.00006 -0.00161
Ni3 -0.01148 0.00036 -0.00558
Ni4 -0.00112 0.00036 0.00198
Ni5 0.00354 0.00041 0.00235
Ni6 0.00032 0.00001 0.00143
Ni7 0.00093 -0.00025 -0.00121
Ni8 -0.00246 0.00019 0.00178
Fe1 0.00009 0.00072 0.00111
Fe2 0.00331 0.00035 -0.00392
Fe3 -0.00021 -0.00195 -0.00076
Fe4 -0.00066 0.00098 0.00084
Fe5 0.00163 -0.00187 0.00129
Fe6 0.00047 0.00089 0.00069
Fe7 -0.00141 -0.00049 -0.00007
Fe8 -0.02588 0.01507 -0.02625
Fe9 0.00313 0.00046 -0.00148
Fe10 -0.02551 -0.01245 -0.02007
O1 -0.00001 -0.00043 0.00034
O2 -0.00231 -0.00181 -0.00066
O3 -0.00092 -0.00014 0.00103
O4 -0.00296 0.00007 0.00084

F14 moved by -0.00649 0.01352 -0.00001
F1 -0.00135 0.00073 0.00009
F2 0.00046 0.00010 -0.00052
F3 0.00056 -0.00099 -0.00040
F4 -0.00029 0.00055 -0.00062
F5 -0.01106 -0.00172 0.00639
F6 -0.01136 0.00022 -0.00925
F7 0.00180 0.00185 -0.00129
F8 0.00101 -0.00065 -0.00073
F9 0.00449 0.00470 -0.00696
F10 0.00389 -0.00212 -0.00483
F11 0.00029 -0.00040 -0.00096
F12 -0.00014 -0.00062 0.00038
F13 -0.00193 0.00069 0.00170
F14 0.04431 -0.09793 0.06141
F15 -0.00283 0.00048 -0.00049
F16 0.00080 -0.00116 -0.00080
F17 0.00077 -0.00004 0.00083
F18 0.00093 -0.00020 -0.00043
F19 -0.01012 0.02475 0.01029
F20 0.00104 0.00314 0.00031
F21 0.00073 -0.00010 -0.00077
F22 0.00078 -0.00073 -0.00093
F23 -0.00116 -0.00637 -0.00239
F24 -0.00023 0.00322 0.00546
F25 0.00004 -0.00050 -0.00076
F26 0.00025 0.00094 -0.00111
F27 -0.00218 -0.00046 -0.00186
F28 0.00989 0.00580 0.00453
Ni1 -0.00051 0.00160 0.00037
Ni2 0.00202 0.00005 -0.00160
Ni3 -0.00401 0.04072 -0.02428
Ni4 -0.00107 0.00041 0.00201
Ni5 0.00100 -0.00336 0.00225
Ni6 0.00018 0.00011 0.00132
Ni7 0.00096 -0.00024 -0.00117
Ni8 -0.00141 -0.00008 0.00067
Fe1 0.00008 0.00065 0.00118
Fe2 0.00047 -0.00180 -0.00479
Fe3 0.00191 0.00126 -0.00067
Fe4 -0.00053 0.00089 0.00098
Fe5 0.00164 -0.00188 0.00133
Fe6 -0.00115 0.00141 0.00203
Fe7 -0.00139 -0.00052 -0.00004
Fe8 -0.02596 0.02151 -0.02935
Fe9 0.00313 0.00046 -0.00142
Fe10 0.00144 0.00775 -0.00655
O1 -0.00001 -0.00037 0.00034
O2 -0.00228 -0.00181 -0.00071
O3 -0.00097 -0.00010 0.00098
O4 -0.00293 0.00011 0.00077

F14 moved by 0.00649 -0.01352 0.00001
F1 -0.00078 0.00035 0.00181
F2 0.00000 -0.00055 0.00100
F3 0.00069 -0.00106 0.00073
F4 -0.00107 0.00111 0.00097
F5 0.01343 0.00163 -0.00330
F6 0.00987 0.00026 0.00869
F7 0.00111 0.00244 0.00055
F8 0.00163 -0.00078 0.00106
F9 -0.00525 -0.00410 0.00470
F10 -0.00549 0.00325 0.00372
F11 0.00094 -0.00024 0.00034
F12 0.00003 -0.00074 0.00156
F13 -0.00067 0.00078 -0.00057
F14 -0.04008 0.10088 -0.06263
F15 -0.00218 0.00014 0.00130
F16 0.00041 0.00005 0.00164
F17 0.00086 -0.00008 0.00192
F18 0.00021 0.00006 0.00120
F19 0.01097 -0.02555 -0.01067
F20 -0.00152 -0.00234 0.00073
F21 0.00004 0.00042 0.00101
F22 0.00120 -0.00130 0.00129
F23 0.00023 0.00641 0.00313
F24 -0.00045 -0.00380 -0.00571
F25 0.00039 -0.00139 0.00062
F26 0.00046 0.00081 0.00013
F27 0.00002 0.00221 0.00182
F28 -0.00820 -0.00705 -0.00447
Ni1 -0.00051 0.00159 -0.00155
Ni2 0.00198 0.00006 -0.00349
Ni3 0.00369 -0.04472 0.02684
Ni4 -0.00127 0.00049 -0.00107
Ni5 -0.00103 0.00313 -0.00175
Ni6 0.00066 -0.00033 -0.00184
Ni7 0.00092 -0.00021 -0.00311
Ni8 0.00066 0.00017 -0.00122
Fe1 -0.00004 0.00095 -0.00218
Fe2 -0.00027 0.00132 0.00519
Fe3 -0.00169 -0.00117 -0.00007
Fe4 0.00001 0.00067 -0.00266
Fe5 0.00155 -0.00207 -0.00216
Fe6 0.00172 -0.00146 -0.00183
Fe7 -0.00169 -0.00035 -0.00203
Fe8 0.02432 -0.02082 0.02798
Fe9 0.00305 0.00025 -0.00481
Fe10 -0.00240 -0.00758 0.00663
O1 -0.00009 -0.00038 0.00265
O2 -0.00234 -0.00170 0.00156
O3 -0.00109 -0.00003 0.00326
O4 -0.00295 0.00034 0.00308

F14 moved by -0.00111 -0.00084 0.01494
F1 -0.00027 0.00005 0.00328
F2 -0.00104 0.00001 0.00251
F3 0.00080 -0.00112 0.00168
F4 -0.00165 0.00137 0.00247
F5 0.00876 -0.00091 -0.00802
F6 0.00909 -0.00441 0.00657
F7 0.00054 0.00302 0.00213
F8 0.00202 -0.00118 0.00245
F9 -0.00558 -0.00750 0.00601
F10 -0.00804 -0.00293 0.00846
F11 0.00145 -0.00079 0.00205
F12 0.00017 -0.00085 0.00257
F13 -0.00231 0.00165 0.00146
F14 -0.04454 0.04898 -0.10172
F15 -0.00160 -0.00021 0.00278
F16 -0.00019 0.00048 0.00284
F17 0.00094 -0.00011 0.00284
F18 -0.00034 0.00051 0.00260
F19 0.00488 -0.00788 -0.01115
F20 -0.00060 -0.00029 -0.00393
F21 -0.00056 0.00087 0.00251
F22 0.00172 -0.00142 0.00258
F23 0.00558 0.00837 0.00812
F24 -0.00067 0.00553 0.00521
F25 0.00122 -0.00168 0.00236
F26 0.00065 0.00070 0.00119
F27 0.00137 0.00008 0.00115
F28 -0.00429 0.00061 -0.00923
Ni1 -0.00051 0.00157 -0.00317
Ni2 0.00194 0.00008 -0.00509
Ni3 -0.00109 -0.02588 0.03604
Ni4 -0.00135 0.00058 -0.00388
Ni5 0.00010 0.00038 -0.00363
Ni6 0.00071 -0.00035 -0.00472
Ni7 0.00087 -0.00019 -0.00477
Ni8 0.00086 -0.00095 -0.00447
Fe1 0.00002 0.00099 -0.00504
Fe2 0.00099 -0.00099 0.01085
Fe3 0.00132 -0.00136 -0.00429
Fe4 0.00031 0.00043 -0.00551
Fe5 0.00151 -0.00223 -0.00511
Fe6 0.00224 -0.00077 -0.00437
Fe7 -0.00191 -0.00021 -0.00369
Fe8 0.01968 -0.01476 0.03469
Fe9 0.00300 0.00008 -0.00771
Fe10 0.01064 0.00414 0.02372
O1 -0.00021 -0.00044 0.00458
O2 -0.00243 -0.00162 0.00350
O3 -0.00117 0.00003 0.00522
O4 -0.00299 0.00051 0.00506

F14 moved by 0.00111 0.00084 -0.01494
F1 -0.00188 0.00106 -0.00133
F2 0.00144 -0.00054 -0.00203
F3 0.00045 -0.00093 -0.00135
F4 0.00025 0.00035 -0.00205
F5 -0.00643 0.00089 0.01105
F6 -0.01052 0.00470 -0.00712
F7 0.00249 0.00136 -0.00287
F8 0.00064 -0.00026 -0.00214
F9 0.00487 0.00832 -0.00832
F10 0.00623 0.00382 -0.00930
F11 -0.00026 0.00014 -0.00263
F12 -0.00030 -0.00052 -0.00061
F13 -0.00007 -0.00013 -0.00028
F14 0.04804 -0.04902 0.10135
F15 -0.00337 0.00084 -0.00200
F16 0.00141 -0.00158 -0.00197
F17 0.00070 -0.00001 -0.00008
F18 0.00149 -0.00053 -0.00185
F19 -0.00414 0.00722 0.01119
F20 0.00014 0.00114 0.00485
F21 0.00136 -0.00054 -0.00231
F22 0.00031 -0.00061 -0.00228
F23 -0.00668 -0.00862 -0.00788
F24 0.00000 -0.00597 -0.00536
F25 -0.00076 -0.00025 -0.00255
F26 0.00005 0.00106 -0.00217
F27 -0.00335 0.00148 -0.00099
F28 0.00592 -0.00187 0.00924
Ni1 -0.00051 0.00162 0.00201
Ni2 0.00207 0.00005 0.00000
Ni3 0.00104 0.02433 -0.03542
Ni4 -0.00097 0.00030 0.00480
Ni5 -0.00011 -0.00061 0.00412
Ni6 0.00014 0.00013 0.00420
Ni7 0.00098 -0.00028 0.00044
Ni8 -0.00175 0.00117 0.00401
Fe1 -0.00001 0.00062 0.00403
Fe2 -0.00067 0.00055 -0.01061
Fe3 -0.00107 0.00141 0.00355
Fe4 -0.00083 0.00114 0.00385
Fe5 0.00170 -0.00170 0.00425
Fe6 -0.00173 0.00073 0.00454
Fe7 -0.00116 -0.00064 0.00164
Fe8 -0.02148 0.01588 -0.03532
Fe9 0.00318 0.00065 0.00143
Fe10 -0.01093 -0.00369 -0.02347
O1 0.00009 -0.00040 -0.00164
O2 -0.00227 -0.00190 -0.00261
O3 -0.00084 -0.00024 -0.00092
O4 -0.00294 -0.00012 -0.00114

F15 moved by 0.01500 -0.00005 -0.00005
F1 0.00188 0.01134 -0.00249
F2 0.00346 0.00081 -0.00526
F3 0.00005 -0.00161 0.00149
F4 -0.00112 0.00107 0.00109
F5 0.00085 0.00018 0.00233
F6 -0.00039 0.00025 0.00030
F7 0.00436 -0.00985 -0.00548
F8 0.00166 -0.00092 0.00103
F9 -0.00068 0.00049 -0.00014
F10 -0.00138 0.00045 0.00071
F11 0.00234 0.00239 0.00040
F12 -0.00020 -0.00073 0.00161
F13 -0.00081 0.00061 0.00149
F14 0.00133 -0.00042 0.00039
F15 -0.10473 -0.00669 -0.05697
F16 -0.00379 0.00205 0.00418
F17 0.00073 -0.00003 -0.00061
F18 0.00021 0.00023 0.00121
F19 0.00008 -0.00022 0.00092
F20 -0.00013 0.00012 0.00116
F21 0.02297 -0.00082 -0.00789
F22 0.00133 -0.00119 0.00099
F23 -0.00074 0.00018 0.00099
F24 -0.00015 0.00002 0.00066
F25 0.00431 -0.01065 0.00921
F26 0.00053 0.00089 0.00010
F27 -0.00067 0.00054 0.00095
F28 0.00102 -0.00084 0.00085
Ni1 -0.00045 0.00056 -0.00108
Ni2 0.00216 0.00028 -0.00266
Ni3 0.00024 -0.00003 -0.00163
Ni4 -0.00122 0.00042 -0.00110
Ni5 -0.00339 -0.00052 -0.00174
Ni6 0.04132 0.01504 0.02460
Ni7 0.00008 0.00022 -0.00279
Ni8 -0.00036 0.00004 -0.00185
Fe1 0.00006 0.00089 -0.00221
Fe2 -0.00006 -0.00009 -0.00160
Fe3 0.00020 0.00224 -0.00023
Fe4 0.00603 0.00546 0.00503
Fe5 0.02566 -0.01239 0.02246
Fe6 0.00050 -0.00016 -0.00167
Fe7 0.00013 -0.00039 -0.00118
Fe8 -0.00014 0.00008 -0.00140
Fe9 0.00123 0.00140 0.00277
Fe10 -0.00012 -0.00006 -0.00171
O1 -0.00041 -0.00057 0.00272
O2 0.00154 0.00148 0.00649
O3 -0.00066 0.00010 0.00341
O4 -0.00469 -0.00170 0.00213

F15 moved by -0.01500 0.00005 0.00005
F1 -0.00406 -0.01029 0.00446
F2 -0.00314 -0.00132 0.00568
F3 0.00115 -0.00046 -0.00113
F4 -0.00032 0.00065 -0.00067
F5 0.00145 -0.00022 0.00058
F6 -0.00130 0.00016 -0.00103
F7 -0.00126 0.01410 0.00469
F8 0.00102 -0.00052 -0.00070
F9 -0.00005 0.00009 -0.00191
F10 -0.00021 0.00058 -0.00176
F11 -0.00120 -0.00315 -0.00104
F12 0.00007 -0.00066 0.00036
F13 -0.00146 0.00099 -0.00026
F14 0.00075 -0.00002 -0.00138
F15 0.10220 0.01060 0.05860
F16 0.00506 -0.00311 -0.00327
F17 0.00091 -0.00010 0.00339
F18 0.00090 -0.00022 -0.00049
F19 0.00066 -0.00057 -0.00081
F20 -0.00028 0.00076 -0.00014
F21 -0.02231 0.00119 0.00823
F22 0.00072 -0.00081 -0.00069
F23 -0.00016 -0.00021 -0.00072
F24 -0.00056 -0.00060 -0.00089
F25 -0.00384 0.00889 -0.00963
F26 0.00018 0.00086 -0.00106
F27 -0.00130 0.00095 -0.00081
F28 0.00040 -0.00049 -0.00090
Ni1 -0.00059 0.00258 -0.00006
Ni2 0.00185 -0.00017 -0.00242
Ni3 -0.00035 0.00026 0.00153
Ni4 -0.00109 0.00046 0.00199
Ni5 0.00338 0.00029 0.00223
Ni6 -0.04405 -0.01725 -0.02776
Ni7 0.00174 -0.00066 -0.00157
Ni8 -0.00057 0.00019 0.00142
Fe1 -0.00009 0.00069 0.00116
Fe2 0.00037 -0.00031 0.00198
Fe3 0.00005 -0.00217 -0.00055
Fe4 -0.00662 -0.00415 -0.00648
Fe5 -0.02113 0.00747 -0.02159
Fe6 0.00001 0.00014 0.00181
Fe7 -0.00317 -0.00043 -0.00090
Fe8 0.00027 -0.00020 0.00218
Fe9 0.00495 -0.00082 -0.00911
Fe10 -0.00056 0.00036 0.00198
O1 0.00030 -0.00029 0.00026
O2 -0.00624 -0.00492 -0.00549
O3 -0.00126 -0.00031 0.00093
O4 -0.00124 0.00214 0.00175

F15 moved by -0.00649 0.01352 -0.00001
F1 0.00690 0.00737 0.00485
F2 0.00474 -0.00177 -0.00424
F3 0.00016 -0.00067 -0.00053
F4 -0.00033 0.00064 -0.00067
F5 0.00148 -0.00023 0.00059
F6 -0.00107 0.00064 -0.00110
F7 -0.01052 0.02721 0.00965
F8 0.00102 -0.00052 -0.00069
F9 -0.00005 0.00009 -0.00191
F10 -0.00059 0.00100 -0.00129
F11 0.00232 0.00130 -0.00035
F12 -0.00009 -0.00061 0.00036
F13 -0.00147 0.00098 -0.00026
F14 0.00073 -0.00005 -0.00137
F15 0.03344 -0.08249 0.05003
F16 0.00146 0.00308 0.00624
F17 0.00101 -0.00032 0.00336
F18 0.00091 -0.00021 -0.00049
F19 0.00065 -0.00056 -0.00082
F20 -0.00048 0.00039 -0.00017
F21 -0.00965 -0.00284 0.00396
F22 0.00072 -0.00081 -0.00070
F23 -0.00016 -0.00021 -0.00071
F24 -0.00022 -0.00088 -0.00134
F25 -0.00987 -0.00045 -0.00987
F26 0.00031 0.00086 -0.00112
F27 -0.00130 0.00095 -0.00080
F28 0.00043 -0.00046 -0.00088
Ni1 -0.00123 0.00163 -0.00003
Ni2 0.00244 -0.00037 -0.00192
Ni3 -0.00021 0.00018 0.00166
Ni4 -0.00108 0.00047 0.00199
Ni5 0.00117 -0.00354 0.00239
Ni6 -0.00438 0.01101 -0.00453
Ni7 0.00109 -0.00034 -0.00203
Ni8 -0.00056 0.00019 0.00141
Fe1 -0.00012 0.00068 0.00109
Fe2 0.00037 -0.00031 0.00196
Fe3 0.00187 0.00099 -0.00062
Fe4 0.00155 0.03202 -0.02390
Fe5 -0.01653 0.00769 -0.02210
Fe6 0.00001 0.00013 0.00181
Fe7 -0.00287 0.00099 -0.00096
Fe8 0.00027 -0.00020 0.00217
Fe9 0.00474 -0.00189 -0.00830
Fe10 -0.00070 0.00044 0.00185
O1 0.00016 -0.00073 0.00016
O2 -0.00443 -0.00404 -0.00224
O3 -0.00103 0.00005 0.00092
O4 -0.00102 0.00349 -0.00054

F15 moved by 0.00649 -0.01352 0.00001
F1 -0.00905 -0.00618 -0.00292
F2 -0.00439 0.00121 0.00469
F3 0.00105 -0.00133 0.00085
F4 -0.00111 0.00108 0.00109
F5 0.00083 0.00019 0.00232
F6 -0.00062 -0.00023 0.00038
F7 0.01355 -0.02297 -0.01030
F8 0.00165 -0.00092 0.00101
F9 -0.00068 0.00049 -0.00015
F10 -0.00101 0.00004 0.00024
F11 -0.00108 -0.00193 -0.00026
F12 -0.00004 -0.00077 0.00161
F13 -0.00081 0.00061 0.00149
F14 0.00135 -0.00040 0.00038
F15 -0.04035 0.08072 -0.04906
F16 -0.00033 -0.00415 -0.00540
F17 0.00061 0.00019 -0.00062
F18 0.00021 0.00022 0.00122
F19 0.00009 -0.00023 0.00092
F20 0.00007 0.00049 0.00119
F21 0.01052 0.00312 -0.00377
F22 0.00134 -0.00120 0.00099
F23 -0.00074 0.00018 0.00099
F24 -0.00049 0.00030 0.00110
F25 0.01020 -0.00161 0.00946
F26 0.00039 0.00089 0.00017
F27 -0.00067 0.00054 0.00095
F28 0.00101 -0.00086 0.00083
Ni1 0.00023 0.00154 -0.00111
Ni2 0.00155 0.00048 -0.00318
Ni3 0.00009 0.00005 -0.00177
Ni4 -0.00124 0.00040 -0.00110
Ni5 -0.00117 0.00330 -0.00189
Ni6 0.00545 -0.01109 0.00419
Ni7 0.00076 -0.00009 -0.00229
Ni8 -0.00036 0.00003 -0.00185
Fe1 0.00010 0.00091 -0.00214
Fe2 -0.00005 -0.00009 -0.00159
Fe3 -0.00163 -0.00094 -0.00016
Fe4 -0.00164 -0.02764 0.02050
Fe5 0.02105 -0.01204 0.02272
Fe6 0.00051 -0.00016 -0.00167
Fe7 -0.00015 -0.00185 -0.00108
Fe8 -0.00013 0.00007 -0.00139
Fe9 0.00154 0.00266 0.00198
Fe10 0.00002 -0.00015 -0.00159
O1 -0.00027 -0.00012 0.00283
O2 -0.00022 0.00052 0.00320
O3 -0.00090 -0.00026 0.00342
O4 -0.00500 -0.00308 0.00454

F15 moved by -0.00111 -0.00084 0.01494
F1 -0.00549 0.00106 -0.00799
F2 -0.00600 -0.00160 0.00648
F3 0.00241 -0.00158 0.00036
F4 -0.00179 0.00145 0.00263
F5 0.00029 0.00055 0.00388
F6 0.00018 -0.00044 0.00208
F7 0.00645 -0.00689 -0.01159
F8 0.00220 -0.00127 0.00250
F9 -0.00125 0.00085 0.00137
F10 -0.00197 0.00070 0.00183
F11 0.00054 -0.00032 -0.00466
F12 0.00007 -0.00075 0.00252
F13 -0.00029 0.00026 0.00299
F14 0.00190 -0.00079 0.00189
F15 -0.05225 0.03322 -0.09179
F16 0.00069 0.00544 0.00668
F17 -0.00025 0.00062 0.00257
F18 -0.00040 0.00058 0.00269
F19 -0.00043 0.00012 0.00240
F20 0.00061 -0.00005 0.00283
F21 0.00474 -0.00110 -0.01035
F22 0.00186 -0.00153 0.00245
F23 -0.00125 0.00049 0.00252
F24 -0.00115 0.00076 0.00226
F25 0.01000 -0.00671 0.00773
F26 0.00063 0.00071 0.00117
F27 -0.00012 0.00020 0.00247
F28 0.00161 -0.00117 0.00236
Ni1 0.00018 0.00069 -0.00229
Ni2 0.00162 -0.00023 -0.00468
Ni3 0.00023 -0.00007 -0.00460
Ni4 -0.00132 0.00047 -0.00383
Ni5 -0.00029 0.00037 -0.00372
Ni6 0.01866 0.00917 0.03469
Ni7 0.00073 0.00062 -0.00441
Ni8 -0.00016 -0.00011 -0.00470
Fe1 0.00015 0.00102 -0.00506
Fe2 -0.00041 0.00010 -0.00468
Fe3 0.00137 -0.00091 -0.00425
Fe4 -0.00107 -0.01840 0.02727
Fe5 0.01832 -0.01288 0.03042
Fe6 0.00094 -0.00042 -0.00468
Fe7 -0.00148 -0.00007 -0.00436
Fe8 -0.00048 0.00031 -0.00448
Fe9 0.00458 -0.00001 0.00765
Fe10 0.00025 -0.00027 -0.00465
O1 -0.00036 -0.00055 0.00449
O2 0.00275 0.00215 0.00638
O3 -0.00107 0.00018 0.00550
O4 -0.00473 -0.00400 0.00369

F15 moved by 0.00111 0.00084 -0.01494
F1 0.00332 0.00017 0.00995
F2 0.00649 0.00108 -0.00617
F3 -0.00114 -0.00049 -0.00003
F4 0.00035 0.00027 -0.00221
F5 0.00202 -0.00058 -0.00098
F6 -0.00187 0.00086 -0.00281
F7 -0.00331 0.01129 0.01080
F8 0.00048 -0.00017 -0.00218
F9 0.00051 -0.00027 -0.00343
F10 0.00038 0.00034 -0.00289
F11 0.00064 -0.00039 0.00421
F12 -0.00021 -0.00064 -0.00056
F13 -0.00199 0.00133 -0.00176
F14 0.00018 0.00035 -0.00289
F15 0.04684 -0.03258 0.09248
F16 0.00048 -0.00669 -0.00593
F17 0.00187 -0.00074 0.00024
F18 0.00151 -0.00057 -0.00196
F19 0.00118 -0.00091 -0.00229
F20 -0.00103 0.00093 -0.00181
F21 -0.00385 0.00138 0.01051
F22 0.00020 -0.00047 -0.00216
F23 0.00035 -0.00052 -0.00225
F24 0.00045 -0.00135 -0.00249
F25 -0.00983 0.00490 -0.00817
F26 0.00008 0.00104 -0.00213
F27 -0.00185 0.00129 -0.00232
F28 -0.00019 -0.00015 -0.00242
Ni1 -0.00120 0.00246 0.00115
Ni2 0.00237 0.00036 -0.00041
Ni3 -0.00035 0.00030 0.00450
Ni4 -0.00100 0.00040 0.00473
Ni5 0.00025 -0.00060 0.00422
Ni6 -0.01880 -0.00983 -0.03558
Ni7 0.00109 -0.00107 0.00005
Ni8 -0.00076 0.00032 0.00426
Fe1 -0.00018 0.00057 0.00401
Fe2 0.00073 -0.00050 0.00506
Fe3 -0.00118 0.00102 0.00344
Fe4 0.00050 0.02126 -0.02924
Fe5 -0.01356 0.00800 -0.03018
Fe6 -0.00043 0.00040 0.00482
Fe7 -0.00160 -0.00075 0.00226
Fe8 0.00061 -0.00043 0.00526
Fe9 0.00159 0.00074 -0.01381
Fe10 -0.00093 0.00056 0.00491
O1 0.00026 -0.00032 -0.00151
O2 -0.00738 -0.00557 -0.00543
O3 -0.00085 -0.00039 -0.00116
O4 -0.00123 0.00433 0.00024

F16 moved by 0.01500 -0.00005 -0.00005
F1 0.00215 0.00649 -0.00573
F2 0.00246 0.00958 0.00420
F3 0.00067 -0.00097 -0.00028
F4 -0.00036 0.00066 -0.00061
F5 0.00120 -0.00029 0.00086
F6 0.00242 0.00298 0.00617
F7 0.00197 0.00184 0.00175
F8 0.00105 -0.00053 -0.00064
F9 -0.00008 0.00009 -0.00187
F10 0.00414 -0.00871 -0.01024
F11 0.02683 -0.00162 0.00767
F12 -0.00015 -0.00065 0.00043
F13 -0.00143 0.00098 -0.00019
F14 0.00139 0.00017 -0.00127
F15 -0.00693 -0.00085 0.00002
F16 -0.10432 -0.00649 0.05489
F17 0.00071 -0.00007 0.00089
F18 0.00089 -0.00019 -0.00044
F19 0.00086 -0.00037 -0.00061
F20 -0.00397 0.00395 -0.00416
F21 0.00171 -0.00197 -0.00246
F22 0.00074 -0.00083 -0.00065
F23 -0.00018 -0.00017 -0.00069
F24 0.00049 0.00157 -0.00006
F25 0.00249 -0.01263 0.00366
F26 0.00024 0.00094 -0.00105
F27 -0.00126 0.00093 -0.00074
F28 0.00013 -0.00082 -0.00121
Ni1 -0.00050 0.00164 0.00039
Ni2 0.00202 0.00006 -0.00173
Ni3 -0.00375 -0.00039 0.00201
Ni4 -0.00112 0.00040 0.00192
Ni5 0.01268 0.00080 -0.00501
Ni6 0.02802 -0.01006 -0.02139
Ni7 0.00097 -0.00026 -0.00126
Ni8 -0.00057 0.00019 0.00132
Fe1 -0.00004 0.00074 0.00103
Fe2 0.00052 -0.00036 0.00181
Fe3 0.03288 0.01655 -0.02518
Fe4 -0.00311 0.00059 -0.00480
Fe5 0.00125 -0.00299 -0.00032
Fe6 0.00002 0.00013 0.00171
Fe7 -0.00144 -0.00050 -0.00009
Fe8 0.00026 -0.00024 0.00214
Fe9 0.00472 0.00064 -0.00159
Fe10 -0.00027 0.00228 -0.00043
O1 0.00001 -0.00041 0.00041
O2 -0.00221 -0.00169 -0.00077
O3 -0.00089 -0.00017 0.00112
O4 -0.00331 0.00001 0.00103

F16 moved by -0.01500 0.00005 0.00005
F1 -0.00428 -0.00540 0.00784
F2 -0.00208 -0.01013 -0.00378
F3 0.00058 -0.00110 0.00063
F4 -0.00108 0.00106 0.00103
F5 0.00110 0.00026 0.00204
F6 -0.00406 -0.00261 -0.00693
F7 0.00114 0.00256 -0.00242
F8 0.00163 -0.00091 0.00096
F9 -0.00064 0.00048 -0.00019
F10 -0.00576 0.00957 0.00898
F11 -0.02575 0.00091 -0.00810
F12 0.00001 -0.00074 0.00153
F13 -0.00084 0.00062 0.00143
F14 0.00070 -0.00061 0.00026
F15 0.00198 0.00150 0.00068
F16 0.10451 0.00223 -0.05420
F17 0.00095 -0.00006 0.00189
F18 0.00023 0.00020 0.00116
F19 -0.00012 -0.00043 0.00073
F20 0.00353 -0.00306 0.00518
F21 -0.00087 0.00233 0.00276
F22 0.00132 -0.00118 0.00094
F23 -0.00072 0.00014 0.00095
F24 -0.00119 -0.00207 -0.00021
F25 -0.00207 0.01072 -0.00397
F26 0.00046 0.00081 0.00008
F27 -0.00071 0.00056 0.00089
F28 0.00129 -0.00051 0.00114
Ni1 -0.00053 0.00152 -0.00154
Ni2 0.00198 0.00008 -0.00335
Ni3 0.00361 0.00063 -0.00211
Ni4 -0.00120 0.00048 -0.00102
Ni5 -0.01262 -0.00079 0.00571
Ni6 -0.02886 0.01116 0.02289
Ni7 0.00084 -0.00020 -0.00311
Ni8 -0.00035 0.00003 -0.00175
Fe1 0.00001 0.00085 -0.00208
Fe2 -0.00020 -0.00003 -0.00143
Fe3 -0.03001 -0.01480 0.02247
Fe4 0.00261 0.00109 0.00311
Fe5 0.00200 -0.00101 -0.00051
Fe6 0.00049 -0.00016 -0.00156
Fe7 -0.00164 -0.00032 -0.00199
Fe8 -0.00012 0.00011 -0.00135
Fe9 0.00145 0.00006 -0.00473
Fe10 -0.00043 -0.00198 0.00070
O1 -0.00010 -0.00046 0.00257
O2 -0.00253 -0.00178 0.00164
O3 -0.00103 -0.00004 0.00321
O4 -0.00263 0.00040 0.00288

F16 moved by -0.00649 0.01352 -0.00001
F1 -0.00039 -0.00461 0.00141
F2 0.00846 0.00600 -0.00370
F3 0.00064 -0.00114 0.00060
F4 -0.00109 0.00106 0.00104
F5 0.00084 -0.00007 0.00208
F6 0.00368 -0.00268 0.00360
F7 0.00104 0.00195 -0.00246
F8 0.00163 -0.00091 0.00098
F9 -0.00066 0.00046 -0.00016
F10 -0.01172 0.00094 0.00924
F11 -0.01100 -0.00263 -0.00499
F12 0.00001 -0.00074 0.00155
F13 -0.00085 0.00063 0.00144
F14 0.00126 -0.00080 0.00076
F15 0.00183 0.00558 0.00647
F16 0.04256 -0.09855 -0.05840
F17 0.00087 -0.00001 0.00191
F18 0.00021 0.00020 0.00117
F19 0.00018 0.00004 0.00073
F20 -0.00034 0.00400 -0.00527
F21 -0.00216 0.00112 0.00299
F22 0.00132 -0.00118 0.00096
F23 -0.00071 0.00017 0.00097
F24 0.00115 0.00248 0.00020
F25 -0.01130 0.02171 -0.00745
F26 0.00047 0.00080 0.00010
F27 -0.00069 0.00055 0.00090
F28 0.00091 -0.00030 0.00074
Ni1 -0.00050 0.00146 -0.00145
Ni2 0.00197 0.00001 -0.00337
Ni3 0.00112 -0.00323 -0.00212
Ni4 -0.00120 0.00048 -0.00106
Ni5 -0.00349 0.04084 0.02401
Ni6 -0.02225 0.02183 0.02331
Ni7 0.00087 -0.00014 -0.00313
Ni8 -0.00035 0.00003 -0.00179
Fe1 0.00001 0.00085 -0.00212
Fe2 -0.00008 -0.00012 -0.00159
Fe3 0.00010 0.00677 0.00718
Fe4 0.00023 -0.00092 0.00393
Fe5 0.00100 -0.00028 -0.00187
Fe6 0.00050 -0.00015 -0.00161
Fe7 -0.00164 -0.00027 -0.00208
Fe8 -0.00027 0.00020 -0.00125
Fe9 0.00239 -0.00085 -0.00335
Fe10 0.00171 0.00121 0.00055
O1 -0.00012 -0.00046 0.00259
O2 -0.00231 -0.00152 0.00178
O3 -0.00101 -0.00002 0.00325
O4 -0.00284 0.00021 0.00273

F16 moved by 0.00649 -0.01352 0.00001
F1 -0.00171 0.00577 0.00051
F2 -0.00821 -0.00664 0.00414
F3 0.00061 -0.00092 -0.00025
F4 -0.00035 0.00066 -0.00063
F5 0.00146 0.00004 0.00082
F6 -0.00536 0.00319 -0.00428
F7 0.00208 0.00247 0.00179
F8 0.00104 -0.00052 -0.00066
F9 -0.00007 0.00012 -0.00190
F10 0.01033 0.00018 -0.01052
F11 0.01209 0.00192 0.00437
F12 -0.00015 -0.00065 0.00041
F13 -0.00142 0.00097 -0.00021
F14 0.00083 0.00036 -0.00176
F15 -0.00672 -0.00490 -0.00563
F16 -0.03892 0.10051 0.05955
F17 0.00079 -0.00012 0.00087
F18 0.00090 -0.00019 -0.00046
F19 0.00056 -0.00084 -0.00062
F20 0.00000 -0.00313 0.00627
F21 0.00295 -0.00085 -0.00267
F22 0.00073 -0.00082 -0.00067
F23 -0.00019 -0.00020 -0.00071
F24 -0.00193 -0.00313 -0.00051
F25 0.01178 -0.02364 0.00732
F26 0.00024 0.00095 -0.00106
F27 -0.00129 0.00094 -0.00076
F28 0.00052 -0.00103 -0.00080
Ni1 -0.00052 0.00170 0.00031
Ni2 0.00203 0.00012 -0.00172
Ni3 -0.00126 0.00347 0.00202
Ni4 -0.00111 0.00040 0.00195
Ni5 0.00327 -0.04518 -0.02599
Ni6 0.02111 -0.02076 -0.02169
Ni7 0.00095 -0.00032 -0.00124
Ni8 -0.00057 0.00019 0.00136
Fe1 -0.00005 0.00074 0.00107
Fe2 0.00040 -0.00028 0.00198
Fe3 -0.00018 -0.00688 -0.00777
Fe4 -0.00085 0.00242 -0.00561
Fe5 0.00224 -0.00370 0.00105
Fe6 0.00001 0.00013 0.00175
Fe7 -0.00144 -0.00054 -0.00001
Fe8 0.00041 -0.00033 0.00204
Fe9 0.00380 0.00153 -0.00297
Fe10 -0.00241 -0.00090 -0.00028
O1 0.00002 -0.00041 0.00038
O2 -0.00243 -0.00194 -0.00090
O3 -0.00091 -0.00020 0.00108
O4 -0.00310 0.00020 0.00118

F16 moved by -0.00111 -0.00084 0.01494
F1 -0.00848 -0.00696 0.01004
F2 0.00312 -0.00446 -0.00887
F3 0.00074 -0.00109 0.00165
F4 -0.00177 0.00143 0.00257
F5 0.00042 0.00053 0.00379
F6 0.00499 0.00312 0.00607
F7 0.00335 0.00131 0.00110
F8 0.00218 -0.00127 0.00246
F9 -0.00124 0.00084 0.00136
F10 -0.01023 0.00737 0.00735
F11 -0.01039 0.00014 -0.01104
F12 0.00017 -0.00086 0.00255
F13 -0.00027 0.00028 0.00298
F14 0.00174 -0.00122 0.00191
F15 0.00148 0.00847 0.00715
F16 0.06277 -0.03361 -0.10601
F17 0.00094 -0.00012 0.00279
F18 -0.00041 0.00056 0.00267
F19 -0.00068 0.00019 0.00256
F20 0.00132 -0.00626 0.00748
F21 -0.00238 0.00228 0.00073
F22 0.00186 -0.00151 0.00243
F23 -0.00124 0.00050 0.00246
F24 -0.00018 -0.00012 -0.00456
F25 -0.00312 0.00525 -0.01061
F26 0.00066 0.00070 0.00118
F27 -0.00013 0.00019 0.00245
F28 0.00201 -0.00093 0.00234
Ni1 -0.00050 0.00155 -0.00321
Ni2 0.00193 0.00009 -0.00506
Ni3 0.00054 0.00021 -0.00398
Ni4 -0.00129 0.00055 -0.00380
Ni5 -0.00093 0.01984 0.03409
Ni6 -0.01874 0.01123 0.03570
Ni7 0.00084 -0.00018 -0.00473
Ni8 -0.00017 -0.00011 -0.00464
Fe1 0.00007 0.00095 -0.00500
Fe2 -0.00036 0.00007 -0.00456
Fe3 -0.02040 -0.00903 0.02868
Fe4 -0.00119 0.00201 0.00985
Fe5 0.00059 -0.00203 -0.00467
Fe6 0.00092 -0.00040 -0.00462
Fe7 -0.00191 -0.00021 -0.00373
Fe8 -0.00044 0.00028 -0.00446
Fe9 0.00219 0.00112 -0.00750
Fe10 -0.00189 0.00082 -0.00352
O1 -0.00021 -0.00044 0.00458
O2 -0.00234 -0.00171 0.00345
O3 -0.00115 0.00005 0.00520
O4 -0.00281 0.00053 0.00496

F16 moved by 0.00111 0.00084 -0.01494
F1 0.00610 0.00795 -0.00780
F2 -0.00271 0.00393 0.00930
F3 0.00050 -0.00097 -0.00131
F4 0.00034 0.00029 -0.00215
F5 0.00189 -0.00057 -0.00088
F6 -0.00680 -0.00282 -0.00692
F7 -0.00021 0.00306 -0.00178
F8 0.00049 -0.00017 -0.00214
F9 0.00051 -0.00026 -0.00342
F10 0.00891 -0.00656 -0.00864
F11 0.01160 -0.00078 0.01038
F12 -0.00031 -0.00052 -0.00058
F13 -0.00202 0.00131 -0.00175
F14 0.00035 0.00078 -0.00290
F15 -0.00640 -0.00761 -0.00625
F16 -0.06091 0.03166 0.10603
F17 0.00071 -0.00002 -0.00001
F18 0.00152 -0.00055 -0.00194
F19 0.00143 -0.00098 -0.00248
F20 -0.00179 0.00732 -0.00664
F21 0.00317 -0.00194 -0.00051
F22 0.00019 -0.00050 -0.00213
F23 0.00033 -0.00054 -0.00217
F24 -0.00056 -0.00049 0.00446
F25 0.00355 -0.00716 0.01029
F26 0.00005 0.00105 -0.00215
F27 -0.00184 0.00130 -0.00230
F28 -0.00058 -0.00039 -0.00239
Ni1 -0.00052 0.00161 0.00206
Ni2 0.00207 0.00004 -0.00003
Ni3 -0.00067 -0.00001 0.00390
Ni4 -0.00104 0.00033 0.00469
Ni5 0.00093 -0.02113 -0.03395
Ni6 0.01758 -0.01003 -0.03456
Ni7 0.00098 -0.00028 0.00037
Ni8 -0.00075 0.00033 0.00420
Fe1 -0.00009 0.00064 0.00396
Fe2 0.00068 -0.00047 0.00495
Fe3 0.02195 0.00965 -0.02978
Fe4 0.00068 -0.00043 -0.01135
Fe5 0.00262 -0.00194 0.00383
Fe6 -0.00041 0.00038 0.00476
Fe7 -0.00116 -0.00062 0.00165
Fe8 0.00057 -0.00040 0.00524
Fe9 0.00397 -0.00040 0.00118
Fe10 0.00126 -0.00053 0.00375
O1 0.00010 -0.00042 -0.00162
O2 -0.00238 -0.00177 -0.00257
O3 -0.00079 -0.00027 -0.00087
O4 -0.00313 -0.00013 -0.00105

F17 moved by 0.01500 -0.00005 -0.00005
F1 -0.00132 -0.00058 0.00247
F2 0.00023 -0.00024 0.00032
F3 0.00367 0.00464 0.00105
F4 -0.00002 0.00071 -0.00036
F5 0.00111 0.00001 0.00156
F6 -0.00082 0.00020 -0.00024
F7 0.00104 0.00162 -0.00031
F8 0.00100 -0.00070 0.00018
F9 -0.00038 0.00030 -0.00092
F10 -0.00084 0.00055 -0.00044
F11 0.00075 -0.00028 -0.00006
F12 0.00666 0.00554 0.00904
F13 -0.00107 0.00083 0.00074
F14 0.00109 -0.00025 -0.00040
F15 -0.00258 0.00050 -0.00068
F16 0.00050 -0.00058 0.00054
F17 -0.12554 0.03598 -0.01920
F18 0.00028 -0.00052 0.00074
F19 0.00034 -0.00038 0.00018
F20 -0.00017 0.00042 0.00063
F21 0.00203 0.00232 0.00264
F22 0.00114 -0.00095 0.00016
F23 -0.00051 0.00002 0.00023
F24 -0.00039 -0.00027 -0.00001
F25 0.00012 -0.00107 -0.00005
F26 -0.00602 0.00017 0.00040
F27 -0.00098 0.00068 0.00019
F28 0.00075 -0.00069 0.00007
Ni1 -0.00334 0.00161 0.00018
Ni2 0.01228 0.00007 -0.00215
Ni3 -0.00005 0.00010 -0.00026
Ni4 -0.00039 0.00216 0.00105
Ni5 -0.00002 -0.00009 0.00001
Ni6 0.00150 0.00003 -0.00065
Ni7 0.01907 0.00472 -0.01120
Ni8 -0.00027 0.00003 -0.00052
Fe1 -0.00332 0.00045 -0.00075
Fe2 0.00012 -0.00019 -0.00004
Fe3 0.00002 0.00007 -0.00060
Fe4 -0.00054 0.00021 -0.00061
Fe5 -0.00174 -0.00252 0.00145
Fe6 0.00014 0.00000 -0.00017
Fe7 0.04791 -0.03066 0.02620
Fe8 0.00005 -0.00004 0.00017
Fe9 0.00810 0.00259 -0.00034
Fe10 -0.00031 0.00013 -0.00009
O1 0.00440 0.00044 0.00161
O2 0.03381 0.00020 -0.00059
O3 0.00305 -0.00780 -0.00723
O4 -0.00054 -0.01954 -0.00397

F17 moved by -0.01500 0.00005 0.00005
F1 -0.00081 0.00177 -0.00049
F2 0.00010 -0.00033 0.00014
F3 -0.00245 -0.00674 -0.00071
F4 -0.00142 0.00100 0.00076
F5 0.00120 -0.00005 0.00133
F6 -0.00088 0.00023 -0.00048
F7 0.00207 0.00277 -0.00038
F8 0.00168 -0.00074 0.00013
F9 -0.00034 0.00027 -0.00113
F10 -0.00076 0.00049 -0.00064
F11 0.00044 -0.00040 -0.00051
F12 -0.00676 -0.00678 -0.00690
F13 -0.00118 0.00079 0.00051
F14 0.00100 -0.00018 -0.00061
F15 -0.00240 0.00018 0.00142
F16 0.00072 -0.00053 0.00033
F17 0.12622 -0.03250 0.01830
F18 0.00084 0.00053 -0.00001
F19 0.00041 -0.00043 -0.00005
F20 -0.00025 0.00047 0.00039
F21 -0.00118 -0.00203 -0.00244
F22 0.00092 -0.00105 0.00012
F23 -0.00040 -0.00004 0.00001
F24 -0.00032 -0.00031 -0.00024
F25 0.00035 -0.00090 -0.00020
F26 0.00671 0.00165 -0.00142
F27 -0.00100 0.00080 -0.00005
F28 0.00065 -0.00065 -0.00015
Ni1 0.00224 0.00148 -0.00135
Ni2 -0.00824 0.00005 -0.00295
Ni3 -0.00007 0.00013 0.00017
Ni4 -0.00190 -0.00128 -0.00013
Ni5 0.00000 -0.00013 0.00049
Ni6 -0.00065 -0.00025 0.00010
Ni7 -0.01924 -0.00625 0.00831
Ni8 -0.00065 0.00019 0.00010
Fe1 0.00326 0.00112 -0.00030
Fe2 0.00019 -0.00021 0.00043
Fe3 0.00020 0.00000 -0.00018
Fe4 0.00002 0.00135 -0.00104
Fe5 0.00497 -0.00140 -0.00223
Fe6 0.00037 -0.00001 0.00032
Fe7 -0.04733 0.02704 -0.02588
Fe8 0.00009 -0.00009 0.00063
Fe9 -0.00235 -0.00169 -0.00630
Fe10 -0.00038 0.00017 0.00037
O1 -0.00449 -0.00145 0.00145
O2 -0.03899 -0.00366 0.00138
O3 -0.00487 0.00769 0.01163
O4 -0.00532 0.01990 0.00790

F17 moved by -0.00649 0.01352 -0.00001
F1 -0.00185 0.00151 -0.00018
F2 0.00016 -0.00038 0.00016
F3 0.00454 0.00423 -0.00060
F4 -0.00090 0.00169 0.00051
F5 0.00118 -0.00004 0.00135
F6 -0.00088 0.00023 -0.00045
F7 0.00225 0.00364 -0.00125
F8 0.00135 -0.00057 0.00007
F9 -0.00034 0.00027 -0.00112
F10 -0.00077 0.00050 -0.00062
F11 0.00055 -0.00023 -0.00049
F12 0.00237 -0.00694 0.00020
F13 -0.00116 0.00081 0.00051
F14 0.00101 -0.00019 -0.00059
F15 -0.00241 0.00004 0.00143
F16 0.00066 -0.00049 0.00035
F17 0.08414 -0.09675 0.01791
F18 0.00023 -0.00024 0.00015
F19 0.00040 -0.00042 -0.00002
F20 -0.00024 0.00047 0.00042
F21 0.00001 -0.00225 -0.00020
F22 0.00126 -0.00126 0.00029
F23 -0.00041 -0.00003 0.00003
F24 -0.00032 -0.00031 -0.00021
F25 0.00025 -0.00107 -0.00017
F26 0.00237 0.00913 -0.00825
F27 -0.00100 0.00078 -0.00001
F28 0.00066 -0.00065 -0.00013
Ni1 0.00132 -0.00053 -0.00151
Ni2 -0.00149 0.02011 0.00739
Ni3 -0.00007 0.00012 0.00013
Ni4 -0.00005 -0.00255 0.00147
Ni5 0.00001 -0.00011 0.00045
Ni6 -0.00012 -0.00065 -0.00058
Ni7 -0.00368 0.00868 -0.00216
Ni8 -0.00060 0.00016 0.00002
Fe1 0.00135 0.00225 -0.00087
Fe2 0.00019 -0.00021 0.00039
Fe3 0.00017 -0.00002 -0.00022
Fe4 -0.00044 0.00167 -0.00043
Fe5 0.00281 -0.00439 -0.00290
Fe6 0.00028 -0.00003 0.00033
Fe7 -0.04597 0.02652 -0.02542
Fe8 0.00009 -0.00008 0.00059
Fe9 0.00047 0.00334 -0.00864
Fe10 -0.00037 0.00016 0.00033
O1 -0.00109 0.00435 0.00099
O2 -0.01902 -0.00752 0.00478
O3 -0.00940 -0.00002 0.01123
O4 -0.01750 0.03723 0.00550

F17 moved by 0.00649 -0.01352 0.00001
F1 -0.00030 -0.00036 0.00216
F2 0.00018 -0.00019 0.00030
F3 -0.00327 -0.00626 0.00094
F4 -0.00054 0.00002 -0.00010
F5 0.00112 0.00000 0.00155
F6 -0.00082 0.00019 -0.00027
F7 0.00088 0.00076 0.00051
F8 0.00133 -0.00087 0.00024
F9 -0.00039 0.00030 -0.00094
F10 -0.00083 0.00054 -0.00044
F11 0.00063 -0.00044 -0.00008
F12 -0.00255 0.00552 0.00171
F13 -0.00111 0.00080 0.00072
F14 0.00107 -0.00025 -0.00041
F15 -0.00256 0.00065 -0.00068
F16 0.00056 -0.00061 0.00051
F17 -0.08608 0.09577 -0.01854
F18 0.00088 0.00026 0.00057
F19 0.00035 -0.00037 0.00013
F20 -0.00017 0.00042 0.00060
F21 0.00084 0.00257 0.00048
F22 0.00080 -0.00074 -0.00001
F23 -0.00049 0.00000 0.00023
F24 -0.00039 -0.00027 -0.00003
F25 0.00021 -0.00089 -0.00006
F26 -0.00178 -0.00745 0.00745
F27 -0.00097 0.00071 0.00015
F28 0.00076 -0.00068 0.00006
Ni1 -0.00232 0.00378 0.00033
Ni2 0.00561 -0.01777 -0.01111
Ni3 -0.00005 0.00011 -0.00022
Ni4 -0.00225 0.00344 -0.00058
Ni5 -0.00003 -0.00012 0.00005
Ni6 0.00099 0.00042 0.00003
Ni7 0.00553 -0.00917 -0.00222
Ni8 -0.00032 0.00006 -0.00045
Fe1 -0.00140 -0.00068 -0.00016
Fe2 0.00013 -0.00019 0.00000
Fe3 0.00005 0.00009 -0.00056
Fe4 -0.00009 -0.00009 -0.00122
Fe5 0.00036 0.00032 0.00208
Fe6 0.00023 0.00001 -0.00018
Fe7 0.04696 -0.02930 0.02569
Fe8 0.00005 -0.00004 0.00021
Fe9 0.00523 -0.00227 0.00182
Fe10 -0.00031 0.00013 -0.00005
O1 0.00111 -0.00518 0.00207
O2 0.01436 0.00402 -0.00387
O3 0.00743 -0.00032 -0.00682
O4 0.01138 -0.03642 -0.00165

F17 moved by -0.00111 -0.00084 0.01494
F1 0.00054 0.00007 0.00150
F2 -0.00029 -0.00002 0.00165
F3 0.00070 -0.00245 -0.00607
F4 -0.00162 0.00136 0.00228
F5 0.00062 0.00033 0.00293
F6 -0.00034 -0.00009 0.00104
F7 0.00085 -0.00107 0.00051
F8 0.00194 -0.00100 0.00146
F9 -0.00090 0.00063 0.00044
F10 -0.00130 0.00083 0.00088
F11 0.00114 -0.00053 0.00121
F12 0.00590 0.00246 0.00445
F13 -0.00063 0.00046 0.00207
F14 0.00157 -0.00055 0.00096
F15 -0.00443 0.00155 0.00149
F16 0.00013 -0.00022 0.00180
F17 -0.01011 0.01350 -0.08687
F18 0.00021 0.00029 0.00152
F19 -0.00012 -0.00009 0.00150
F20 0.00032 0.00009 0.00195
F21 0.00471 0.00385 0.00443
F22 0.00150 -0.00136 0.00146
F23 -0.00092 0.00029 0.00156
F24 -0.00087 0.00006 0.00133
F25 0.00061 -0.00134 0.00126
F26 0.00112 -0.00687 0.00419
F27 -0.00045 0.00044 0.00154
F28 0.00124 -0.00098 0.00143
Ni1 -0.00105 0.00205 0.00991
Ni2 0.00255 0.01540 0.02513
Ni3 0.00014 -0.00001 -0.00281
Ni4 -0.00271 -0.00002 -0.00244
Ni5 -0.00024 0.00004 -0.00253
Ni6 0.00116 -0.00092 -0.00359
Ni7 -0.01671 -0.01050 0.02841
Ni8 -0.00029 -0.00002 -0.00289
Fe1 0.00043 0.00216 -0.00315
Fe2 -0.00020 -0.00001 -0.00278
Fe3 -0.00032 0.00027 -0.00333
Fe4 0.00043 0.00075 -0.00371
Fe5 -0.00028 -0.00105 0.00782
Fe6 0.00084 -0.00035 -0.00287
Fe7 0.03161 -0.02030 0.02383
Fe8 -0.00027 0.00016 -0.00258
Fe9 -0.00289 0.00441 0.00439
Fe10 0.00006 -0.00012 -0.00282
O1 -0.00007 -0.00114 -0.00330
O2 0.00004 0.00139 -0.01333
O3 -0.01060 0.00725 0.01118
O4 -0.00275 -0.00911 -0.01245

F17 moved by 0.00111 0.00084 -0.01494
F1 -0.00272 0.00108 0.00053
F2 0.00063 -0.00055 -0.00120
F3 0.00056 0.00039 0.00642
F4 0.00018 0.00037 -0.00185
F5 0.00167 -0.00036 -0.00005
F6 -0.00136 0.00051 -0.00177
F7 0.00227 0.00557 -0.00125
F8 0.00074 -0.00044 -0.00116
F9 0.00018 -0.00006 -0.00251
F10 -0.00029 0.00021 -0.00195
F11 0.00004 -0.00014 -0.00179
F12 -0.00590 -0.00380 -0.00241
F13 -0.00163 0.00115 -0.00085
F14 0.00051 0.00012 -0.00197
F15 -0.00047 -0.00091 -0.00077
F16 0.00109 -0.00089 -0.00095
F17 0.01281 -0.01359 0.08850
F18 0.00092 -0.00026 -0.00082
F19 0.00087 -0.00071 -0.00139
F20 -0.00075 0.00080 -0.00094
F21 -0.00403 -0.00363 -0.00432
F22 0.00055 -0.00065 -0.00119
F23 0.00002 -0.00032 -0.00133
F24 0.00017 -0.00065 -0.00157
F25 -0.00016 -0.00062 -0.00151
F26 -0.00037 0.00841 -0.00500
F27 -0.00152 0.00105 -0.00141
F28 0.00016 -0.00035 -0.00151
Ni1 0.00002 0.00112 -0.01101
Ni2 0.00148 -0.01439 -0.02982
Ni3 -0.00026 0.00024 0.00274
Ni4 0.00035 0.00088 0.00336
Ni5 0.00022 -0.00026 0.00306
Ni6 -0.00031 0.00073 0.00308
Ni7 0.01706 0.00927 -0.03184
Ni8 -0.00064 0.00025 0.00250
Fe1 -0.00045 -0.00055 0.00214
Fe2 0.00051 -0.00039 0.00321
Fe3 0.00055 -0.00020 0.00257
Fe4 -0.00097 0.00081 0.00209
Fe5 0.00355 -0.00296 -0.00888
Fe6 -0.00032 0.00033 0.00303
Fe7 -0.03394 0.01907 -0.02611
Fe8 0.00041 -0.00029 0.00341
Fe9 0.00882 -0.00349 -0.01117
Fe10 -0.00074 0.00042 0.00312
O1 -0.00003 0.00025 0.00617
O2 -0.00474 -0.00490 0.01437
O3 0.00840 -0.00728 -0.00654
O4 -0.00316 0.00960 0.01654

F18 moved by 0.01500 -0.00005 -0.00005
F1 -0.00143 0.00079 0.00002
F2 0.00053 -0.00051 -0.00076
F3 0.00142 -0.00093 -0.00068
F4 0.00204 0.01271 0.00565
F5 0.00173 -0.00006 0.00028
F6 -0.00118 0.00042 -0.00132
F7 0.00197 0.00186 -0.00137
F8 0.00332 -0.01216 0.00387
F9 -0.00031 0.00000 0.00069
F10 -0.00046 0.00031 -0.00149
F11 0.00022 -0.00012 -0.00127
F12 -0.00238 0.00088 -0.00120
F13 -0.00585 -0.00032 0.00034
F14 0.00055 -0.00006 -0.00144
F15 -0.00284 0.00057 -0.00061
F16 0.00094 -0.00077 -0.00053
F17 0.00054 -0.00057 0.00098
F18 -0.10190 -0.00781 0.05675
F19 0.00042 -0.00075 -0.00085
F20 -0.00057 0.00067 -0.00048
F21 0.00080 -0.00015 -0.00085
F22 0.02674 -0.00152 0.00738
F23 0.00110 -0.00205 -0.00259
F24 -0.00001 -0.00052 -0.00111
F25 -0.00011 -0.00077 -0.00108
F26 0.00219 0.00236 0.00488
F27 0.00191 0.00674 -0.00700
F28 0.00044 -0.00038 -0.00095
Ni1 -0.00093 0.00067 -0.00104
Ni2 0.00275 0.00220 -0.00214
Ni3 -0.00018 0.00022 0.00186
Ni4 0.01052 -0.00011 -0.00725
Ni5 0.00013 -0.00020 0.00214
Ni6 0.00031 -0.00001 0.00158
Ni7 -0.00155 -0.00120 -0.00240
Ni8 0.02224 -0.00674 -0.01645
Fe1 0.03805 0.02201 -0.02457
Fe2 -0.00002 -0.00127 0.00094
Fe3 0.00039 -0.00013 0.00162
Fe4 -0.00053 0.00096 0.00115
Fe5 0.00160 -0.00196 0.00163
Fe6 -0.00185 -0.00041 -0.00415
Fe7 0.00139 -0.00107 0.00043
Fe8 0.00216 -0.00029 0.00265
Fe9 0.00314 0.00057 -0.00127
Fe10 -0.00070 0.00034 0.00211
O1 0.00065 -0.01158 -0.01462
O2 -0.00204 -0.00130 -0.00077
O3 -0.00150 0.00154 0.00288
O4 -0.00384 -0.00012 0.00037

F18 moved by -0.01500 0.00005 0.00005
F1 -0.00073 0.00037 0.00199
F2 -0.00020 -0.00006 0.00121
F3 -0.00018 -0.00113 0.00103
F4 -0.00341 -0.01099 -0.00532
F5 0.00058 0.00002 0.00262
F6 -0.00051 0.00000 0.00060
F7 0.00114 0.00254 0.00068
F8 -0.00068 0.01078 -0.00363
F9 -0.00043 0.00056 -0.00272
F10 -0.00113 0.00073 0.00043
F11 0.00097 -0.00056 0.00071
F12 0.00223 -0.00229 0.00317
F13 0.00359 0.00188 0.00083
F14 0.00154 -0.00038 0.00045
F15 -0.00213 0.00011 0.00136
F16 0.00027 -0.00033 0.00139
F17 0.00112 0.00042 0.00181
F18 0.10185 0.00464 -0.05575
F19 0.00033 -0.00004 0.00096
F20 0.00016 0.00021 0.00149
F21 0.00002 0.00045 0.00111
F22 -0.02480 -0.00051 -0.00696
F23 -0.00199 0.00207 0.00290
F24 -0.00071 -0.00005 0.00086
F25 0.00057 -0.00120 0.00084
F26 -0.00147 -0.00063 -0.00587
F27 -0.00385 -0.00531 0.00724
F28 0.00098 -0.00095 0.00089
Ni1 -0.00007 0.00249 -0.00010
Ni2 0.00123 -0.00210 -0.00296
Ni3 0.00006 0.00001 -0.00196
Ni4 -0.01280 0.00105 0.00827
Ni5 -0.00015 -0.00003 -0.00163
Ni6 0.00055 -0.00020 -0.00214
Ni7 0.00338 0.00078 -0.00193
Ni8 -0.02484 0.00813 0.01786
Fe1 -0.03521 -0.01860 0.02141
Fe2 0.00036 0.00088 -0.00055
Fe3 -0.00017 0.00020 -0.00240
Fe4 0.00000 0.00061 -0.00280
Fe5 0.00161 -0.00203 -0.00246
Fe6 0.00237 0.00050 0.00427
Fe7 -0.00449 0.00026 -0.00258
Fe8 -0.00203 0.00016 -0.00186
Fe9 0.00303 0.00013 -0.00504
Fe10 0.00002 -0.00005 -0.00183
O1 -0.00086 0.01065 0.01755
O2 -0.00268 -0.00218 0.00164
O3 -0.00034 -0.00158 0.00136
O4 -0.00209 0.00055 0.00353

F18 moved by -0.00649 0.01352 -0.00001
F1 -0.00076 0.00038 0.00193
F2 -0.00019 -0.00007 0.00116
F3 0.00043 -0.00035 0.00102
F4 0.00712 0.00887 -0.00270
F5 0.00090 0.00047 0.00259
F6 -0.00052 0.00001 0.00054
F7 0.00116 0.00250 0.00064
F8 -0.00987 0.02103 -0.00666
F9 -0.00077 0.00018 -0.00288
F10 -0.00112 0.00071 0.00038
F11 0.00096 -0.00055 0.00066
F12 -0.00029 0.00134 -0.00404
F13 0.00324 0.00609 0.00776
F14 0.00142 -0.00032 0.00038
F15 -0.00214 0.00014 0.00133
F16 0.00029 -0.00034 0.00135
F17 0.00049 -0.00034 0.00176
F18 0.03980 -0.08092 -0.05137
F19 0.00005 -0.00053 0.00092
F20 0.00014 0.00023 0.00145
F21 0.00002 0.00043 0.00109
F22 -0.00985 -0.00344 -0.00470
F23 -0.00294 0.00074 0.00299
F24 -0.00070 -0.00005 0.00080
F25 0.00055 -0.00119 0.00080
F26 0.00225 -0.00037 0.00124
F27 0.00008 -0.00377 0.00040
F28 0.00104 -0.00104 0.00087
Ni1 -0.00172 0.00078 -0.00009
Ni2 0.00344 -0.00218 -0.00297
Ni3 0.00008 0.00006 -0.00187
Ni4 -0.00352 0.02889 0.01918
Ni5 -0.00015 -0.00003 -0.00154
Ni6 0.00055 -0.00021 -0.00205
Ni7 0.00198 0.00024 -0.00394
Ni8 -0.01928 0.01996 0.01948
Fe1 -0.00208 0.00671 0.00480
Fe2 -0.00084 0.00168 -0.00201
Fe3 -0.00016 0.00019 -0.00230
Fe4 -0.00001 0.00063 -0.00271
Fe5 0.00152 -0.00215 -0.00234
Fe6 0.00122 -0.00213 0.00395
Fe7 -0.00249 0.00188 -0.00162
Fe8 -0.00091 -0.00076 -0.00012
Fe9 0.00312 0.00025 -0.00491
Fe10 -0.00003 -0.00010 -0.00173
O1 -0.00773 -0.00308 0.01439
O2 -0.00208 -0.00233 0.00199
O3 0.00117 0.00130 0.00351
O4 -0.00285 0.00056 0.00313

F18 moved by 0.00649 -0.01352 0.00001
F1 -0.00138 0.00077 0.00005
F2 0.00053 -0.00047 -0.00071
F3 0.00081 -0.00171 -0.00067
F4 -0.00860 -0.00730 0.00305
F5 0.00144 -0.00052 0.00034
F6 -0.00116 0.00040 -0.00129
F7 0.00190 0.00186 -0.00133
F8 0.01254 -0.02243 0.00706
F9 0.00003 0.00042 0.00082
F10 -0.00047 0.00032 -0.00143
F11 0.00023 -0.00012 -0.00122
F12 0.00024 -0.00273 0.00601
F13 -0.00549 -0.00451 -0.00645
F14 0.00065 -0.00013 -0.00136
F15 -0.00283 0.00053 -0.00057
F16 0.00091 -0.00076 -0.00050
F17 0.00118 0.00020 0.00103
F18 -0.03628 0.08311 0.05201
F19 0.00070 -0.00024 -0.00088
F20 -0.00054 0.00065 -0.00044
F21 0.00079 -0.00013 -0.00081
F22 0.01174 0.00145 0.00486
F23 0.00200 -0.00084 -0.00261
F24 -0.00002 -0.00052 -0.00105
F25 -0.00011 -0.00076 -0.00100
F26 -0.00156 0.00219 -0.00220
F27 -0.00200 0.00529 -0.00033
F28 0.00044 -0.00026 -0.00090
Ni1 0.00073 0.00237 -0.00105
Ni2 0.00050 0.00226 -0.00210
Ni3 -0.00022 0.00017 0.00179
Ni4 0.00099 -0.03131 -0.02020
Ni5 0.00013 -0.00019 0.00204
Ni6 0.00031 -0.00001 0.00150
Ni7 -0.00014 -0.00064 -0.00040
Ni8 0.01662 -0.01857 -0.01807
Fe1 0.00172 -0.00545 -0.00548
Fe2 0.00116 -0.00207 0.00240
Fe3 0.00038 -0.00012 0.00153
Fe4 -0.00051 0.00094 0.00105
Fe5 0.00169 -0.00183 0.00151
Fe6 -0.00083 0.00201 -0.00381
Fe7 -0.00063 -0.00271 -0.00054
Fe8 0.00106 0.00062 0.00090
Fe9 0.00305 0.00045 -0.00139
Fe10 -0.00066 0.00041 0.00201
O1 0.00771 0.00252 -0.01148
O2 -0.00262 -0.00114 -0.00112
O3 -0.00309 -0.00138 0.00063
O4 -0.00306 -0.00013 0.00077

F18 moved by -0.00111 -0.00084 0.01494
F1 -0.00027 0.00004 0.00330
F2 -0.00066 0.00027 0.00263
F3 0.00026 -0.00089 0.00226
F4 0.00332 -0.00419 -0.01006
F5 0.00036 0.00042 0.00408
F6 -0.00003 -0.00028 0.00196
F7 0.00052 0.00303 0.00211
F8 -0.00203 0.00490 -0.01039
F9 0.00146 -0.00076 0.00019
F10 -0.00163 0.00103 0.00177
F11 0.00150 -0.00086 0.00209
F12 0.00046 -0.00422 0.00545
F13 0.00301 0.00971 0.00849
F14 0.00186 -0.00080 0.00180
F15 -0.00162 -0.00023 0.00279
F16 -0.00019 -0.00002 0.00275
F17 0.00124 -0.00004 0.00259
F18 0.06405 -0.02523 -0.10636
F19 -0.00028 0.00011 0.00237
F20 0.00066 -0.00013 0.00289
F21 -0.00056 0.00087 0.00250
F22 -0.00947 -0.00081 -0.00997
F23 -0.00322 0.00192 0.00073
F24 -0.00120 0.00029 0.00226
F25 0.00104 -0.00149 0.00222
F26 0.00227 0.00253 0.00182
F27 -0.00796 -0.00670 0.00956
F28 0.00159 -0.00110 0.00228
Ni1 0.00061 0.00144 -0.00214
Ni2 0.00050 -0.00184 -0.00421
Ni3 0.00030 -0.00012 -0.00460
Ni4 -0.00200 0.01580 0.03316
Ni5 -0.00036 0.00008 -0.00430
Ni6 0.00072 -0.00036 -0.00476
Ni7 0.00240 0.00147 -0.00312
Ni8 -0.01437 0.00839 0.03061
Fe1 -0.02324 -0.01420 0.03106
Fe2 -0.00157 0.00029 -0.00447
Fe3 -0.00057 0.00045 -0.00524
Fe4 0.00039 0.00036 -0.00561
Fe5 0.00149 -0.00218 -0.00531
Fe6 -0.00103 0.00092 0.01027
Fe7 -0.00357 0.00022 -0.00504
Fe8 -0.00142 0.00148 -0.00470
Fe9 0.00301 0.00006 -0.00766
Fe10 0.00037 -0.00031 -0.00475
O1 -0.00889 0.00992 0.01937
O2 -0.00280 -0.00221 0.00343
O3 -0.00202 0.00199 -0.00116
O4 -0.00244 0.00093 0.00501

F18 moved by 0.00111 0.00084 -0.01494
F1 -0.00190 0.00109 -0.00131
F2 0.00102 -0.00083 -0.00215
F3 0.00099 -0.00117 -0.00192
F4 -0.00466 0.00588 0.01036
F5 0.00195 -0.00046 -0.00117
F6 -0.00168 0.00070 -0.00267
F7 0.00257 0.00139 -0.00283
F8 0.00468 -0.00627 0.01062
F9 -0.00216 0.00132 -0.00224
F10 0.00002 0.00002 -0.00284
F11 -0.00031 0.00019 -0.00266
F12 -0.00055 0.00294 -0.00361
F13 -0.00526 -0.00788 -0.00709
F14 0.00023 0.00033 -0.00281
F15 -0.00335 0.00090 -0.00202
F16 0.00141 -0.00109 -0.00188
F17 0.00041 -0.00009 0.00018
F18 -0.06293 0.02414 0.10673
F19 0.00103 -0.00089 -0.00229
F20 -0.00108 0.00101 -0.00187
F21 0.00138 -0.00055 -0.00228
F22 0.01142 -0.00124 0.01019
F23 0.00226 -0.00194 -0.00046
F24 0.00050 -0.00087 -0.00249
F25 -0.00058 -0.00046 -0.00243
F26 -0.00160 -0.00083 -0.00283
F27 0.00574 0.00804 -0.00913
F28 -0.00012 -0.00021 -0.00234
Ni1 -0.00164 0.00174 0.00096
Ni2 0.00350 0.00197 -0.00090
Ni3 -0.00043 0.00035 0.00450
Ni4 -0.00033 -0.01584 -0.03256
Ni5 0.00034 -0.00031 0.00478
Ni6 0.00013 0.00015 0.00421
Ni7 -0.00057 -0.00193 -0.00120
Ni8 0.01176 -0.00699 -0.02962
Fe1 0.02489 0.01657 -0.03257
Fe2 0.00188 -0.00069 0.00486
Fe3 0.00079 -0.00037 0.00444
Fe4 -0.00091 0.00120 0.00393
Fe5 0.00174 -0.00179 0.00445
Fe6 0.00155 -0.00097 -0.00996
Fe7 0.00046 -0.00104 0.00293
Fe8 0.00154 -0.00159 0.00547
Fe9 0.00317 0.00065 0.00133
Fe10 -0.00105 0.00061 0.00502
O1 0.00908 -0.01098 -0.01675
O2 -0.00194 -0.00130 -0.00255
O3 0.00004 -0.00209 0.00546
O4 -0.00350 -0.00054 -0.00109

F19 moved by 0.01500 -0.00005 -0.00005
F1 -0.00133 0.00070 0.00014
F2 0.00025 -0.00047 -0.00047
F3 0.00056 -0.00099 -0.00036
F4 -0.00012 0.00093 -0.00047
F5 0.00291 0.00974 0.00530
F6 -0.00581 -0.00089 -0.00044
F7 0.00177 0.00186 -0.00124
F8 0.00070 -0.00074 -0.00101
F9 0.00221 -0.00746 -0.00727
F10 0.00115 -0.00127 -0.00339
F11 0.00016 -0.00023 -0.00105
F12 -0.00012 -0.00062 0.00042
F13 -0.00753 0.00337 -0.00477
F14 0.00353 -0.01082 0.00360
F15 -0.00281 0.00047 -0.00041
F16 0.00110 -0.00053 -0.00060
F17 0.00078 -0.00004 0.00087
F18 0.00061 -0.00042 -0.00028
F19 -0.10189 -0.00282 0.05662
F20 0.00246 0.00696 -0.00628
F21 0.00071 -0.00008 -0.00072
F22 0.00124 -0.00085 -0.00045
F23 0.00043 -0.00013 0.00136
F24 -0.00019 -0.00076 0.00210
F25 0.00016 -0.00072 -0.00076
F26 0.00025 0.00094 -0.00107
F27 0.00216 0.00145 0.00707
F28 0.02927 -0.00133 0.00862
Ni1 -0.00052 0.00161 0.00030
Ni2 0.00203 0.00005 -0.00166
Ni3 0.03047 -0.01257 -0.02492
Ni4 -0.00097 0.00033 0.00185
Ni5 -0.00047 -0.00151 0.00037
Ni6 0.00022 0.00003 0.00124
Ni7 0.00096 -0.00025 -0.00124
Ni8 0.00039 0.00273 -0.00081
Fe1 0.00000 0.00075 0.00122
Fe2 0.03527 0.01579 -0.02577
Fe3 0.00234 -0.00001 0.00147
Fe4 -0.00047 0.00095 0.00085
Fe5 0.00163 -0.00188 0.00120
Fe6 -0.00300 -0.00090 0.00204
Fe7 -0.00140 -0.00051 -0.00011
Fe8 0.00630 0.00137 -0.00707
Fe9 0.00313 0.00046 -0.00153
Fe10 -0.00230 0.00046 -0.00422
O1 -0.00001 -0.00036 0.00040
O2 -0.00228 -0.00181 -0.00062
O3 -0.00102 -0.00013 0.00106
O4 -0.00293 0.00011 0.00087

F19 moved by -0.01500 0.00005 0.00005
F1 -0.00080 0.00038 0.00178
F2 0.00018 0.00000 0.00095
F3 0.00068 -0.00106 0.00069
F4 -0.00125 0.00076 0.00085
F5 -0.00040 -0.00967 -0.00232
F6 0.00413 0.00125 -0.00040
F7 0.00116 0.00244 0.00051
F8 0.00195 -0.00070 0.00132
F9 -0.00309 0.00780 0.00503
F10 -0.00275 0.00237 0.00239
F11 0.00107 -0.00042 0.00044
F12 0.00001 -0.00074 0.00154
F13 0.00469 -0.00190 0.00586
F14 -0.00148 0.01055 -0.00468
F15 -0.00220 0.00015 0.00123
F16 0.00011 -0.00058 0.00145
F17 0.00087 -0.00009 0.00190
F18 0.00052 0.00031 0.00107
F19 0.10198 -0.00095 -0.05723
F20 -0.00283 -0.00615 0.00737
F21 0.00006 0.00040 0.00097
F22 0.00077 -0.00120 0.00080
F23 -0.00151 -0.00015 -0.00081
F24 -0.00057 0.00018 -0.00234
F25 0.00028 -0.00119 0.00061
F26 0.00046 0.00082 0.00010
F27 -0.00406 -0.00011 -0.00688
F28 -0.02742 0.00011 -0.00839
Ni1 -0.00050 0.00157 -0.00148
Ni2 0.00197 0.00006 -0.00343
Ni3 -0.03273 0.01417 0.02725
Ni4 -0.00135 0.00055 -0.00095
Ni5 0.00048 0.00127 0.00012
Ni6 0.00062 -0.00025 -0.00179
Ni7 0.00090 -0.00020 -0.00305
Ni8 -0.00117 -0.00247 0.00027
Fe1 0.00002 0.00085 -0.00224
Fe2 -0.03210 -0.01467 0.02408
Fe3 -0.00212 0.00006 -0.00222
Fe4 -0.00005 0.00062 -0.00254
Fe5 0.00154 -0.00206 -0.00204
Fe6 0.00348 0.00077 -0.00187
Fe7 -0.00169 -0.00034 -0.00199
Fe8 -0.00616 -0.00111 0.00804
Fe9 0.00305 0.00024 -0.00473
Fe10 0.00163 0.00007 0.00444
O1 -0.00010 -0.00042 0.00258
O2 -0.00233 -0.00169 0.00150
O3 -0.00101 0.00000 0.00320
O4 -0.00295 0.00033 0.00301

F19 moved by -0.00649 0.01352 -0.00001
F1 -0.00080 0.00038 0.00176
F2 -0.00006 -0.00039 0.00096
F3 0.00068 -0.00106 0.00069
F4 -0.00086 0.00133 0.00086
F5 0.00904 0.00539 -0.00222
F6 0.00375 0.00568 0.00634
F7 0.00114 0.00242 0.00049
F8 0.00140 -0.00048 0.00086
F9 -0.00833 -0.00004 0.00519
F10 -0.00339 0.00081 0.00225
F11 0.00091 -0.00033 0.00039
F12 0.00002 -0.00074 0.00152
F13 -0.00192 0.00372 -0.00615
F14 -0.01151 0.02390 -0.00880
F15 -0.00222 0.00015 0.00123
F16 0.00042 -0.00011 0.00143
F17 0.00087 -0.00009 0.00189
F18 0.00023 -0.00020 0.00108
F19 0.04447 -0.08907 -0.05696
F20 0.00117 -0.00426 0.00040
F21 0.00006 0.00040 0.00095
F22 0.00122 -0.00158 0.00136
F23 -0.00059 0.00116 -0.00041
F24 -0.00092 -0.00041 -0.00227
F25 0.00044 -0.00130 0.00059
F26 0.00045 0.00082 0.00009
F27 0.00388 -0.00295 0.00511
F28 -0.01004 -0.00311 -0.00423
Ni1 -0.00051 0.00158 -0.00148
Ni2 0.00198 0.00006 -0.00342
Ni3 -0.02690 0.02306 0.02687
Ni4 -0.00123 0.00047 -0.00112
Ni5 -0.00060 0.00197 -0.00134
Ni6 0.00059 -0.00029 -0.00176
Ni7 0.00091 -0.00021 -0.00304
Ni8 0.00175 0.00171 0.00006
Fe1 -0.00011 0.00097 -0.00196
Fe2 -0.00245 0.00558 0.00845
Fe3 -0.00085 -0.00080 -0.00052
Fe4 -0.00001 0.00069 -0.00251
Fe5 0.00155 -0.00207 -0.00202
Fe6 0.00111 -0.00327 -0.00187
Fe7 -0.00168 -0.00035 -0.00197
Fe8 -0.00021 0.03428 0.02340
Fe9 0.00305 0.00025 -0.00470
Fe10 0.00054 -0.00194 0.00429
O1 -0.00008 -0.00039 0.00255
O2 -0.00232 -0.00170 0.00148
O3 -0.00107 -0.00003 0.00319
O4 -0.00294 0.00033 0.00299

F19 moved by 0.00649 -0.01352 0.00001
F1 -0.00134 0.00075 0.00020
F2 0.00044 -0.00012 -0.00050
F3 0.00056 -0.00100 -0.00035
F4 -0.00053 0.00036 -0.00047
F5 -0.00663 -0.00550 0.00517
F6 -0.00537 -0.00528 -0.00701
F7 0.00186 0.00190 -0.00120
F8 0.00127 -0.00097 -0.00055
F9 0.00769 0.00070 -0.00743
F10 0.00176 0.00019 -0.00326
F11 0.00031 -0.00033 -0.00099
F12 -0.00015 -0.00063 0.00045
F13 -0.00053 -0.00223 0.00730
F14 0.01357 -0.02430 0.00792
F15 -0.00278 0.00050 -0.00043
F16 0.00079 -0.00099 -0.00057
F17 0.00079 -0.00006 0.00090
F18 0.00089 0.00012 -0.00032
F19 -0.04100 0.09064 0.05642
F20 -0.00153 0.00515 0.00052
F21 0.00072 -0.00009 -0.00068
F22 0.00082 -0.00046 -0.00105
F23 -0.00044 -0.00139 0.00086
F24 0.00017 -0.00013 0.00201
F25 0.00002 -0.00064 -0.00078
F26 0.00025 0.00094 -0.00105
F27 -0.00585 0.00452 -0.00491
F28 0.01166 0.00184 0.00421
Ni1 -0.00050 0.00158 0.00031
Ni2 0.00201 0.00005 -0.00167
Ni3 0.02462 -0.02170 -0.02463
Ni4 -0.00109 0.00041 0.00202
Ni5 0.00059 -0.00219 0.00184
Ni6 0.00026 0.00007 0.00120
Ni7 0.00093 -0.00023 -0.00128
Ni8 -0.00260 -0.00148 -0.00056
Fe1 0.00009 0.00060 0.00091
Fe2 0.00239 -0.00616 -0.00788
Fe3 0.00109 0.00085 -0.00023
Fe4 -0.00051 0.00089 0.00084
Fe5 0.00163 -0.00190 0.00120
Fe6 -0.00062 0.00320 0.00204
Fe7 -0.00142 -0.00048 -0.00016
Fe8 0.00010 -0.03755 -0.02459
Fe9 0.00312 0.00043 -0.00159
Fe10 -0.00134 0.00222 -0.00406
O1 -0.00001 -0.00041 0.00044
O2 -0.00231 -0.00177 -0.00060
O3 -0.00089 -0.00010 0.00110
O4 -0.00295 0.00011 0.00088

F19 moved by -0.00111 -0.00084 0.01494
F1 -0.00028 0.00008 0.00336
F2 -0.00057 0.00019 0.00258
F3 0.00080 -0.00112 0.00172
F4 -0.00211 0.00154 0.00279
F5 0.00432 -0.00395 -0.00823
F6 0.00361 0.00981 0.00769
F7 0.00057 0.00304 0.00219
F8 0.00263 -0.00103 0.00237
F9 -0.00595 0.00502 0.00333
F10 -0.00368 0.00229 0.00001
F11 0.00145 -0.00087 0.00204
F12 0.00018 -0.00087 0.00260
F13 0.00244 -0.00662 0.01064
F14 -0.00305 0.00851 -0.01145
F15 -0.00161 -0.00019 0.00281
F16 -0.00009 -0.00015 0.00296
F17 0.00095 -0.00012 0.00287
F18 -0.00032 0.00060 0.00272
F19 0.06482 -0.03090 -0.10500
F20 -0.00713 -0.00797 0.01001
F21 -0.00055 0.00087 0.00256
F22 0.00175 -0.00198 0.00223
F23 0.00046 -0.00032 -0.00610
F24 0.00183 -0.00154 0.00123
F25 0.00095 -0.00145 0.00210
F26 0.00067 0.00069 0.00124
F27 0.00585 0.00169 0.00760
F28 -0.01255 -0.00019 -0.01195
Ni1 -0.00051 0.00155 -0.00321
Ni2 0.00193 0.00008 -0.00514
Ni3 -0.02279 0.01316 0.04107
Ni4 -0.00119 0.00051 -0.00391
Ni5 -0.00148 0.00058 -0.00402
Ni6 0.00078 -0.00042 -0.00484
Ni7 0.00085 -0.00018 -0.00482
Ni8 -0.00315 0.00111 -0.00375
Fe1 0.00018 0.00087 -0.00518
Fe2 -0.02199 -0.00937 0.03051
Fe3 -0.00158 0.00161 -0.00530
Fe4 0.00046 0.00034 -0.00568
Fe5 0.00152 -0.00226 -0.00520
Fe6 0.00034 0.00064 -0.00389
Fe7 -0.00192 -0.00020 -0.00375
Fe8 -0.00144 0.01746 0.02788
Fe9 0.00299 0.00007 -0.00782
Fe10 -0.00155 0.00086 0.01148
O1 -0.00022 -0.00045 0.00466
O2 -0.00245 -0.00160 0.00355
O3 -0.00115 0.00005 0.00529
O4 -0.00299 0.00052 0.00511

F19 moved by 0.00111 0.00084 -0.01494
F1 -0.00187 0.00107 -0.00138
F2 0.00093 -0.00072 -0.00213
F3 0.00044 -0.00093 -0.00137
F4 0.00070 0.00016 -0.00241
F5 -0.00183 0.00385 0.01119
F6 -0.00524 -0.00918 -0.00829
F7 0.00248 0.00131 -0.00289
F8 0.00001 -0.00042 -0.00206
F9 0.00534 -0.00459 -0.00561
F10 0.00206 -0.00122 -0.00110
F11 -0.00025 0.00020 -0.00262
F12 -0.00031 -0.00051 -0.00064
F13 -0.00516 0.00844 -0.00986
F14 0.00515 -0.00913 0.01042
F15 -0.00336 0.00085 -0.00204
F16 0.00130 -0.00096 -0.00211
F17 0.00071 -0.00003 -0.00008
F18 0.00143 -0.00063 -0.00199
F19 -0.06295 0.02884 0.10340
F20 0.00651 0.00868 -0.00875
F21 0.00136 -0.00056 -0.00228
F22 0.00031 -0.00001 -0.00191
F23 -0.00153 0.00021 0.00690
F24 -0.00251 0.00094 -0.00146
F25 -0.00050 -0.00050 -0.00231
F26 0.00004 0.00107 -0.00220
F27 -0.00802 -0.00009 -0.00764
F28 0.01443 -0.00109 0.01198
Ni1 -0.00051 0.00160 0.00206
Ni2 0.00206 0.00004 0.00005
Ni3 0.02007 -0.01134 -0.03904
Ni4 -0.00113 0.00038 0.00481
Ni5 0.00146 -0.00081 0.00453
Ni6 0.00007 0.00020 0.00428
Ni7 0.00097 -0.00027 0.00049
Ni8 0.00246 -0.00095 0.00319
Fe1 -0.00022 0.00071 0.00414
Fe2 0.02373 0.00948 -0.03058
Fe3 0.00179 -0.00153 0.00453
Fe4 -0.00098 0.00123 0.00403
Fe5 0.00168 -0.00172 0.00438
Fe6 0.00020 -0.00076 0.00410
Fe7 -0.00117 -0.00063 0.00164
Fe8 0.00164 -0.01831 -0.02721
Fe9 0.00319 0.00062 0.00152
Fe10 0.00084 -0.00047 -0.01109
O1 0.00013 -0.00039 -0.00168
O2 -0.00221 -0.00186 -0.00268
O3 -0.00078 -0.00022 -0.00099
O4 -0.00292 -0.00008 -0.00123

F20 moved by 0.01500 -0.00005 -0.00005
F1 -0.00064 0.00059 0.00210
F2 0.00298 0.00619 0.00670
F3 0.00068 -0.00106 0.00073
F4 -0.00108 0.00107 0.00109
F5 -0.00267 0.00354 0.00695
F6 0.00115 0.00994 -0.00460
F7 0.00106 0.00241 0.00046
F8 0.00163 -0.00093 0.00103
F9 -0.00022 0.00065 -0.00022
F10 0.00211 -0.01203 -0.00456
F11 0.00227 -0.00207 0.00233
F12 0.00002 -0.00075 0.00157
F13 -0.00080 0.00077 0.00130
F14 0.00198 0.00161 -0.00069
F15 -0.00241 0.00006 0.00119
F16 -0.00312 -0.00251 0.00155
F17 0.00087 -0.00009 0.00193
F18 0.00020 0.00021 0.00122
F19 0.00297 0.00241 -0.00647
F20 -0.10021 0.00614 -0.05539
F21 0.00021 0.00048 0.00099
F22 0.00134 -0.00119 0.00099
F23 -0.00111 -0.00026 0.00139
F24 0.02637 -0.00115 -0.00975
F25 0.00050 -0.00135 -0.00211
F26 0.00046 0.00081 0.00014
F27 -0.00088 0.00044 0.00077
F28 0.00529 -0.00890 0.00869
Ni1 -0.00051 0.00157 -0.00154
Ni2 0.00198 0.00007 -0.00349
Ni3 0.01094 0.00089 0.00461
Ni4 -0.00121 0.00048 -0.00115
Ni5 -0.00300 -0.00023 0.00443
Ni6 -0.00005 -0.00138 -0.00078
Ni7 0.00089 -0.00021 -0.00314
Ni8 -0.00017 -0.00002 -0.00183
Fe1 0.00001 0.00085 -0.00219
Fe2 -0.00297 -0.00044 -0.00202
Fe3 0.03096 -0.01805 0.02992
Fe4 0.00211 0.00064 -0.00281
Fe5 0.00159 -0.00204 -0.00215
Fe6 0.00050 -0.00024 -0.00174
Fe7 -0.00167 -0.00034 -0.00203
Fe8 0.00051 0.00185 0.00061
Fe9 0.00292 0.00027 -0.00483
Fe10 0.02470 0.01311 0.02015
O1 -0.00011 -0.00043 0.00263
O2 -0.00237 -0.00170 0.00157
O3 -0.00104 -0.00005 0.00330
O4 -0.00295 0.00033 0.00310

F20 moved by -0.01500 0.00005 0.00005
F1 -0.00151 0.00056 -0.00010
F2 -0.00265 -0.00667 -0.00613
F3 0.00057 -0.00100 -0.00038
F4 -0.00034 0.00065 -0.00067
F5 0.00503 -0.00358 -0.00404
F6 -0.00290 -0.00956 0.00385
F7 0.00201 0.00198 -0.00117
F8 0.00105 -0.00051 -0.00072
F9 -0.00052 -0.00007 -0.00185
F10 -0.00367 0.01305 0.00343
F11 -0.00101 0.00138 -0.00285
F12 -0.00016 -0.00063 0.00039
F13 -0.00150 0.00082 -0.00007
F14 0.00009 -0.00212 -0.00034
F15 -0.00256 0.00060 -0.00042
F16 0.00438 0.00147 -0.00077
F17 0.00079 -0.00005 0.00086
F18 0.00092 -0.00020 -0.00048
F19 -0.00229 -0.00314 0.00653
F20 0.10079 -0.00206 0.05584
F21 0.00060 -0.00016 -0.00074
F22 0.00072 -0.00083 -0.00071
F23 0.00019 0.00021 -0.00110
F24 -0.02706 0.00062 0.00967
F25 -0.00003 -0.00060 0.00190
F26 0.00024 0.00095 -0.00110
F27 -0.00108 0.00106 -0.00062
F28 -0.00381 0.00776 -0.00892
Ni1 -0.00051 0.00159 0.00039
Ni2 0.00202 0.00006 -0.00161
Ni3 -0.01114 -0.00098 -0.00450
Ni4 -0.00111 0.00039 0.00204
Ni5 0.00296 -0.00012 -0.00397
Ni6 0.00086 0.00117 0.00024
Ni7 0.00093 -0.00024 -0.00122
Ni8 -0.00074 0.00024 0.00138
Fe1 -0.00004 0.00074 0.00115
Fe2 0.00330 0.00003 0.00241
Fe3 -0.02927 0.01662 -0.02852
Fe4 -0.00262 0.00095 0.00115
Fe5 0.00162 -0.00193 0.00130
Fe6 0.00001 0.00021 0.00189
Fe7 -0.00140 -0.00049 -0.00006
Fe8 -0.00036 -0.00199 0.00017
Fe9 0.00325 0.00044 -0.00148
Fe10 -0.02786 -0.01433 -0.02158
O1 0.00001 -0.00043 0.00033
O2 -0.00233 -0.00178 -0.00068
O3 -0.00090 -0.00016 0.00103
O4 -0.00298 0.00008 0.00082

F20 moved by -0.00649 0.01352 -0.00001
F1 -0.00127 0.00096 -0.00013
F2 0.00019 -0.00504 -0.00094
F3 0.00056 -0.00100 -0.00041
F4 -0.00032 0.00064 -0.00069
F5 0.00129 0.00282 0.00687
F6 0.00745 0.00662 0.00351
F7 0.00189 0.00204 -0.00121
F8 0.00102 -0.00053 -0.00073
F9 -0.00009 -0.00029 -0.00224
F10 -0.01241 0.02433 0.00846
F11 -0.00149 0.00046 -0.00281
F12 -0.00016 -0.00062 0.00038
F13 -0.00139 0.00123 -0.00018
F14 0.00251 0.00263 -0.00075
F15 -0.00280 0.00026 -0.00044
F16 0.00534 0.00539 -0.00565
F17 0.00078 -0.00005 0.00084
F18 0.00092 -0.00020 -0.00052
F19 0.00511 -0.00352 -0.00433
F20 0.04564 -0.10585 0.06731
F21 0.00076 -0.00027 -0.00072
F22 0.00072 -0.00081 -0.00073
F23 -0.00020 0.00031 -0.00064
F24 -0.01276 -0.00296 0.00501
F25 -0.00025 -0.00116 0.00180
F26 0.00024 0.00095 -0.00113
F27 -0.00137 0.00076 -0.00069
F28 -0.00956 -0.00035 -0.00918
Ni1 -0.00051 0.00159 0.00042
Ni2 0.00202 0.00006 -0.00157
Ni3 -0.00328 0.04659 -0.02707
Ni4 -0.00111 0.00040 0.00209
Ni5 0.00085 -0.00199 -0.00453
Ni6 -0.00030 0.00189 0.00162
Ni7 0.00093 -0.00024 -0.00119
Ni8 -0.00060 0.00017 0.00153
Fe1 -0.00004 0.00073 0.00120
Fe2 0.00133 -0.00323 0.00249
Fe3 -0.02877 0.02291 -0.03165
Fe4 -0.00136 0.00017 -0.00032
Fe5 0.00166 -0.00186 0.00136
Fe6 -0.00011 0.00026 0.00180
Fe7 -0.00139 -0.00050 -0.00002
Fe8 0.00178 0.00106 0.00019
Fe9 0.00321 0.00037 -0.00145
Fe10 0.00151 0.00714 -0.00635
O1 0.00000 -0.00042 0.00029
O2 -0.00232 -0.00178 -0.00071
O3 -0.00090 -0.00017 0.00100
O4 -0.00297 0.00008 0.00077

F20 moved by 0.00649 -0.01352 0.00001
F1 -0.00089 0.00018 0.00213
F2 0.00011 0.00443 0.00132
F3 0.00068 -0.00106 0.00075
F4 -0.00112 0.00108 0.00111
F5 0.00095 -0.00284 -0.00396
F6 -0.00907 -0.00613 -0.00426
F7 0.00120 0.00236 0.00051
F8 0.00166 -0.00091 0.00105
F9 -0.00064 0.00086 0.00018
F10 0.01074 -0.02325 -0.00941
F11 0.00271 -0.00117 0.00228
F12 0.00003 -0.00076 0.00159
F13 -0.00089 0.00036 0.00142
F14 -0.00035 -0.00300 -0.00032
F15 -0.00216 0.00042 0.00120
F16 -0.00422 -0.00650 0.00662
F17 0.00088 -0.00009 0.00195
F18 0.00019 0.00021 0.00124
F19 -0.00437 0.00263 0.00450
F20 -0.04856 0.10340 -0.06626
F21 0.00006 0.00058 0.00098
F22 0.00134 -0.00120 0.00102
F23 -0.00071 -0.00034 0.00092
F24 0.01214 0.00240 -0.00533
F25 0.00070 -0.00081 -0.00201
F26 0.00047 0.00081 0.00016
F27 -0.00060 0.00074 0.00084
F28 0.01081 -0.00104 0.00891
Ni1 -0.00051 0.00157 -0.00157
Ni2 0.00197 0.00007 -0.00352
Ni3 0.00334 -0.04212 0.02439
Ni4 -0.00121 0.00048 -0.00120
Ni5 -0.00076 0.00184 0.00501
Ni6 0.00115 -0.00213 -0.00217
Ni7 0.00088 -0.00021 -0.00317
Ni8 -0.00032 0.00005 -0.00197
Fe1 0.00001 0.00086 -0.00225
Fe2 -0.00099 0.00282 -0.00211
Fe3 0.03117 -0.02394 0.03338
Fe4 0.00082 0.00144 -0.00132
Fe5 0.00156 -0.00212 -0.00220
Fe6 0.00062 -0.00029 -0.00166
Fe7 -0.00169 -0.00033 -0.00207
Fe8 -0.00162 -0.00120 0.00059
Fe9 0.00297 0.00033 -0.00487
Fe10 -0.00199 -0.00666 0.00680
O1 -0.00010 -0.00044 0.00268
O2 -0.00239 -0.00170 0.00160
O3 -0.00103 -0.00005 0.00334
O4 -0.00297 0.00033 0.00314

F20 moved by -0.00111 -0.00084 0.01494
F1 -0.00044 0.00018 0.00340
F2 0.00592 0.00763 0.00701
F3 0.00079 -0.00112 0.00167
F4 -0.00178 0.00143 0.00258
F5 0.00078 0.00547 0.00742
F6 -0.00542 0.00132 -0.00908
F7 0.00068 0.00295 0.00199
F8 0.00220 -0.00126 0.00247
F9 -0.00117 0.00125 0.00134
F10 0.00430 -0.00632 -0.01086
F11 0.00307 -0.00187 0.00056
F12 0.00017 -0.00086 0.00256
F13 -0.00002 0.00009 0.00317
F14 0.00065 -0.00092 -0.00483
F15 -0.00182 -0.00005 0.00269
F16 -0.00400 -0.00944 0.00701
F17 0.00094 -0.00011 0.00283
F18 -0.00041 0.00057 0.00267
F19 -0.00687 -0.00373 0.00953
F20 -0.04925 0.05332 -0.10386
F21 -0.00045 0.00082 0.00243
F22 0.00186 -0.00152 0.00241
F23 -0.00157 0.00021 0.00222
F24 0.00704 -0.00086 -0.00971
F25 -0.00186 0.00040 0.00138
F26 0.00066 0.00070 0.00119
F27 -0.00015 0.00018 0.00242
F28 0.00965 -0.00522 0.00675
Ni1 -0.00051 0.00156 -0.00314
Ni2 0.00194 0.00008 -0.00507
Ni3 -0.00173 -0.02570 0.03546
Ni4 -0.00129 0.00055 -0.00380
Ni5 0.00045 -0.00039 0.01081
Ni6 0.00177 -0.00083 -0.00436
Ni7 0.00086 -0.00018 -0.00475
Ni8 -0.00029 -0.00006 -0.00460
Fe1 0.00007 0.00095 -0.00501
Fe2 0.00006 0.00045 -0.00390
Fe3 0.02504 -0.01797 0.03714
Fe4 0.00121 -0.00064 -0.00525
Fe5 0.00147 -0.00221 -0.00514
Fe6 0.00087 -0.00036 -0.00462
Fe7 -0.00191 -0.00020 -0.00368
Fe8 0.00142 -0.00139 -0.00363
Fe9 0.00295 0.00009 -0.00769
Fe10 0.01090 0.00450 0.02360
O1 -0.00021 -0.00044 0.00458
O2 -0.00244 -0.00161 0.00346
O3 -0.00115 0.00005 0.00520
O4 -0.00298 0.00051 0.00502

F20 moved by 0.00111 0.00084 -0.01494
F1 -0.00172 0.00097 -0.00140
F2 -0.00541 -0.00806 -0.00642
F3 0.00046 -0.00094 -0.00133
F4 0.00035 0.00028 -0.00216
F5 0.00151 -0.00563 -0.00460
F6 0.00369 -0.00091 0.00832
F7 0.00241 0.00144 -0.00268
F8 0.00048 -0.00018 -0.00215
F9 0.00044 -0.00068 -0.00339
F10 -0.00586 0.00731 0.00973
F11 -0.00188 0.00121 -0.00114
F12 -0.00031 -0.00052 -0.00058
F13 -0.00228 0.00151 -0.00194
F14 0.00146 0.00051 0.00394
F15 -0.00315 0.00073 -0.00192
F16 0.00516 0.00810 -0.00597
F17 0.00072 -0.00003 -0.00004
F18 0.00152 -0.00056 -0.00194
F19 0.00782 0.00309 -0.00969
F20 0.04733 -0.05292 0.10443
F21 0.00126 -0.00051 -0.00217
F22 0.00020 -0.00050 -0.00213
F23 0.00067 -0.00025 -0.00193
F24 -0.00774 0.00023 0.00939
F25 0.00226 -0.00232 -0.00158
F26 0.00005 0.00106 -0.00215
F27 -0.00182 0.00132 -0.00227
F28 -0.00845 0.00403 -0.00699
Ni1 -0.00051 0.00160 0.00200
Ni2 0.00206 0.00005 -0.00002
Ni3 0.00154 0.02780 -0.03625
Ni4 -0.00104 0.00033 0.00469
Ni5 -0.00048 0.00019 -0.01015
Ni6 -0.00090 0.00061 0.00380
Ni7 0.00096 -0.00027 0.00039
Ni8 -0.00063 0.00028 0.00415
Fe1 -0.00011 0.00063 0.00396
Fe2 0.00024 -0.00085 0.00428
Fe3 -0.02283 0.01673 -0.03660
Fe4 -0.00173 0.00220 0.00359
Fe5 0.00174 -0.00177 0.00430
Fe6 -0.00036 0.00033 0.00476
Fe7 -0.00116 -0.00062 0.00159
Fe8 -0.00131 0.00129 0.00439
Fe9 0.00323 0.00061 0.00138
Fe10 -0.01200 -0.00433 -0.02333
O1 0.00011 -0.00042 -0.00161
O2 -0.00227 -0.00186 -0.00258
O3 -0.00078 -0.00025 -0.00087
O4 -0.00294 -0.00009 -0.00111

F21 moved by 0.01500 -0.00005 -0.00005
F1 0.00142 -0.01088 0.00570
F2 0.00049 -0.00086 0.00222
F3 -0.00039 -0.00009 -0.00082
F4 -0.00028 0.00063 -0.00077
F5 0.00150 -0.00025 0.00046
F6 -0.00131 0.00029 -0.00120
F7 0.00487 0.01281 0.00346
F8 0.00098 -0.00049 -0.00083
F9 0.00000 0.00006 -0.00203
F10 -0.00026 0.00051 -0.00169
F11 -0.00401 -0.00104 -0.00031
F12 0.00040 -0.00082 0.00016
F13 -0.00150 0.00102 -0.00037
F14 0.00070 0.00001 -0.00149
F15 0.02029 0.00004 0.00635
F16 0.00188 -0.00281 -0.00242
F17 0.00242 0.00027 0.00589
F18 0.00094 -0.00024 -0.00060
F19 0.00071 -0.00060 -0.00092
F20 -0.00041 0.00074 -0.00036
F21 -0.08312 0.00873 0.05314
F22 0.00070 -0.00079 -0.00080
F23 -0.00012 -0.00023 -0.00085
F24 -0.00031 -0.00065 -0.00102
F25 0.00312 0.00518 -0.00709
F26 0.00014 0.00076 -0.00099
F27 -0.00134 0.00097 -0.00092
F28 0.00035 -0.00046 -0.00102
Ni1 0.00021 0.00372 0.00066
Ni2 0.00148 -0.00081 -0.00327
Ni3 -0.00030 0.00022 0.00177
Ni4 -0.00114 0.00042 0.00216
Ni5 0.00214 0.00020 0.00216
Ni6 0.03110 -0.01206 -0.02410
Ni7 0.00310 -0.00041 -0.00152
Ni8 -0.00059 0.00019 0.00164
Fe1 -0.00004 0.00070 0.00144
Fe2 0.00040 -0.00032 0.00220
Fe3 -0.00019 -0.00117 0.00019
Fe4 -0.00268 -0.00028 -0.00440
Fe5 0.02063 0.00638 -0.01674
Fe6 -0.00002 0.00016 0.00204
Fe7 -0.00414 -0.00099 -0.00075
Fe8 0.00029 -0.00022 0.00241
Fe9 0.00916 -0.00149 -0.01132
Fe10 -0.00058 0.00037 0.00218
O1 0.00018 0.00010 0.00014
O2 -0.00050 -0.00912 -0.01259
O3 -0.00159 -0.00033 0.00083
O4 -0.00479 0.00290 0.00393

F21 moved by -0.01500 0.00005 0.00005
F1 -0.00353 0.01197 -0.00361
F2 -0.00015 0.00031 -0.00180
F3 0.00165 -0.00198 0.00117
F4 -0.00116 0.00109 0.00118
F5 0.00081 0.00021 0.00244
F6 -0.00039 0.00013 0.00047
F7 -0.00188 -0.00856 -0.00412
F8 0.00169 -0.00095 0.00114
F9 -0.00072 0.00052 -0.00004
F10 -0.00132 0.00053 0.00063
F11 0.00519 0.00041 -0.00019
F12 -0.00054 -0.00058 0.00179
F13 -0.00077 0.00059 0.00160
F14 0.00138 -0.00044 0.00049
F15 -0.02509 0.00063 -0.00570
F16 -0.00070 0.00166 0.00323
F17 -0.00080 -0.00037 -0.00312
F18 0.00017 0.00025 0.00132
F19 0.00004 -0.00020 0.00103
F20 -0.00001 0.00014 0.00138
F21 0.08377 -0.00541 -0.05186
F22 0.00137 -0.00121 0.00108
F23 -0.00078 0.00020 0.00110
F24 -0.00039 0.00007 0.00078
F25 -0.00271 -0.00709 0.00677
F26 0.00056 0.00100 0.00002
F27 -0.00063 0.00051 0.00106
F28 0.00106 -0.00087 0.00095
Ni1 -0.00123 -0.00057 -0.00179
Ni2 0.00252 0.00094 -0.00179
Ni3 0.00018 0.00001 -0.00187
Ni4 -0.00118 0.00046 -0.00126
Ni5 -0.00216 -0.00041 -0.00166
Ni6 -0.02842 0.01053 0.02145
Ni7 -0.00130 -0.00005 -0.00282
Ni8 -0.00034 0.00003 -0.00205
Fe1 0.00000 0.00089 -0.00248
Fe2 -0.00008 -0.00007 -0.00181
Fe3 0.00039 0.00124 -0.00096
Fe4 0.00213 0.00175 0.00279
Fe5 -0.01930 -0.01152 0.01725
Fe6 0.00053 -0.00018 -0.00188
Fe7 0.00108 0.00016 -0.00137
Fe8 -0.00016 0.00009 -0.00161
Fe9 -0.00303 0.00163 0.00464
Fe10 -0.00010 -0.00008 -0.00190
O1 -0.00027 -0.00097 0.00282
O2 -0.00401 0.00588 0.01362
O3 -0.00032 0.00012 0.00350
O4 -0.00106 -0.00248 -0.00005

F21 moved by -0.00649 0.01352 -0.00001
F1 -0.01333 0.02487 -0.00697
F2 -0.00035 -0.00030 -0.00180
F3 0.00055 -0.00004 -0.00273
F4 -0.00119 0.00111 0.00126
F5 0.00078 0.00022 0.00253
F6 -0.00053 0.00020 0.00056
F7 0.01018 0.00934 -0.00505
F8 0.00171 -0.00097 0.00122
F9 -0.00076 0.00054 0.00004
F10 -0.00105 0.00103 0.00072
F11 0.00515 0.00495 0.00650
F12 -0.00015 -0.00025 0.00184
F13 -0.00076 0.00056 0.00167
F14 0.00141 -0.00047 0.00057
F15 -0.01318 -0.00294 -0.00356
F16 -0.00185 0.00049 0.00339
F17 0.00209 -0.00169 0.00287
F18 0.00012 0.00025 0.00140
F19 0.00002 -0.00017 0.00109
F20 0.00017 0.00002 0.00148
F21 0.04102 -0.10675 -0.06967
F22 0.00140 -0.00123 0.00117
F23 -0.00081 0.00020 0.00120
F24 -0.00068 -0.00033 0.00085
F25 0.00126 -0.00608 0.00023
F26 0.00036 0.00059 0.00006
F27 -0.00060 0.00050 0.00114
F28 0.00111 -0.00088 0.00105
Ni1 0.00024 -0.00020 -0.00127
Ni2 0.00128 -0.00049 -0.00262
Ni3 0.00016 -0.00004 -0.00202
Ni4 -0.00112 0.00047 -0.00142
Ni5 -0.00103 -0.00104 -0.00036
Ni6 -0.02034 0.01946 0.02047
Ni7 -0.00018 0.00130 -0.00269
Ni8 -0.00032 0.00002 -0.00221
Fe1 0.00001 0.00084 -0.00260
Fe2 -0.00010 -0.00006 -0.00198
Fe3 -0.00104 0.00197 -0.00281
Fe4 0.00030 -0.00078 0.00345
Fe5 -0.00295 0.00306 0.00599
Fe6 0.00055 -0.00020 -0.00204
Fe7 -0.00011 0.00013 -0.00221
Fe8 -0.00018 0.00011 -0.00178
Fe9 0.00350 0.05520 0.03251
Fe10 -0.00004 -0.00003 -0.00208
O1 0.00000 -0.00096 0.00319
O2 -0.00971 -0.00547 0.01266
O3 -0.00087 0.00018 0.00351
O4 -0.00012 0.00372 0.00322

F21 moved by 0.00649 -0.01352 0.00001
F1 0.01120 -0.02385 0.00884
F2 0.00069 -0.00029 0.00223
F3 0.00068 -0.00201 0.00308
F4 -0.00024 0.00060 -0.00086
F5 0.00153 -0.00026 0.00037
F6 -0.00116 0.00021 -0.00130
F7 -0.00701 -0.00484 0.00438
F8 0.00096 -0.00046 -0.00091
F9 0.00003 0.00004 -0.00211
F10 -0.00054 0.00000 -0.00178
F11 -0.00404 -0.00561 -0.00716
F12 0.00002 -0.00114 0.00012
F13 -0.00152 0.00104 -0.00045
F14 0.00067 0.00003 -0.00157
F15 0.00827 0.00364 0.00438
F16 0.00311 -0.00157 -0.00260
F17 -0.00042 0.00152 -0.00010
F18 0.00099 -0.00025 -0.00068
F19 0.00073 -0.00062 -0.00100
F20 -0.00058 0.00086 -0.00047
F21 -0.04281 0.10402 0.06926
F22 0.00065 -0.00078 -0.00088
F23 -0.00009 -0.00025 -0.00094
F24 -0.00003 -0.00025 -0.00109
F25 -0.00087 0.00410 -0.00037
F26 0.00034 0.00117 -0.00103
F27 -0.00137 0.00099 -0.00100
F28 0.00032 -0.00044 -0.00111
Ni1 -0.00124 0.00338 0.00010
Ni2 0.00271 0.00064 -0.00248
Ni3 -0.00029 0.00027 0.00194
Ni4 -0.00120 0.00041 0.00232
Ni5 0.00100 0.00084 0.00087
Ni6 0.02319 -0.02088 -0.02316
Ni7 0.00200 -0.00177 -0.00164
Ni8 -0.00060 0.00020 0.00179
Fe1 -0.00004 0.00075 0.00157
Fe2 0.00042 -0.00034 0.00238
Fe3 0.00125 -0.00191 0.00204
Fe4 -0.00073 0.00243 -0.00506
Fe5 0.00632 -0.00695 -0.00693
Fe6 -0.00004 0.00017 0.00220
Fe7 -0.00299 -0.00097 0.00014
Fe8 0.00032 -0.00023 0.00258
Fe9 0.00305 -0.05025 -0.03589
Fe10 -0.00065 0.00032 0.00237
O1 -0.00010 0.00010 -0.00022
O2 0.00492 0.00179 -0.01175
O3 -0.00105 -0.00039 0.00081
O4 -0.00577 -0.00326 0.00075

F21 moved by -0.00111 -0.00084 0.01494
F1 -0.00457 0.00838 -0.00960
F2 0.00225 -0.00161 0.00187
F3 0.00062 -0.00272 0.00139
F4 -0.00182 0.00146 0.00268
F5 0.00025 0.00057 0.00393
F6 -0.00008 -0.00026 0.00190
F7 0.00462 -0.00306 -0.01012
F8 0.00222 -0.00129 0.00258
F9 -0.00126 0.00086 0.00146
F10 -0.00152 0.00091 0.00201
F11 0.00480 0.00810 0.00745
F12 -0.00017 -0.00046 0.00301
F13 -0.00022 0.00027 0.00308
F14 0.00192 -0.00078 0.00196
F15 -0.01217 0.00097 -0.01094
F16 -0.00194 0.00146 0.00107
F17 0.00318 0.00088 0.00549
F18 -0.00043 0.00060 0.00275
F19 -0.00046 0.00011 0.00251
F20 0.00064 -0.00008 0.00286
F21 0.05756 -0.04566 -0.10872
F22 0.00189 -0.00152 0.00250
F23 -0.00127 0.00052 0.00255
F24 -0.00107 0.00027 0.00229
F25 -0.00704 -0.00882 0.00885
F26 0.00078 0.00060 0.00103
F27 -0.00010 0.00016 0.00254
F28 0.00159 -0.00121 0.00243
Ni1 -0.00136 -0.00080 -0.00249
Ni2 0.00248 -0.00070 -0.00399
Ni3 0.00034 -0.00011 -0.00473
Ni4 -0.00126 0.00055 -0.00390
Ni5 -0.00136 0.00103 -0.00439
Ni6 -0.01671 0.00952 0.03428
Ni7 -0.00003 0.00069 -0.00584
Ni8 -0.00015 -0.00011 -0.00482
Fe1 -0.00001 0.00100 -0.00529
Fe2 -0.00044 0.00012 -0.00483
Fe3 -0.00179 0.00062 -0.00512
Fe4 -0.00141 0.00210 0.00970
Fe5 -0.01244 -0.01106 0.02935
Fe6 0.00095 -0.00043 -0.00483
Fe7 -0.00069 0.00159 -0.00356
Fe8 -0.00049 0.00032 -0.00463
Fe9 0.00300 0.03155 0.03359
Fe10 0.00037 -0.00036 -0.00489
O1 -0.00032 -0.00114 0.00456
O2 -0.01248 0.00471 0.01737
O3 -0.00074 0.00047 0.00523
O4 -0.00368 0.00173 -0.00163

F21 moved by 0.00111 0.00084 -0.01494
F1 0.00242 -0.00728 0.01171
F2 -0.00196 0.00107 -0.00143
F3 0.00061 0.00062 -0.00102
F4 0.00039 0.00027 -0.00225
F5 0.00204 -0.00060 -0.00104
F6 -0.00163 0.00069 -0.00261
F7 -0.00158 0.00743 0.00941
F8 0.00047 -0.00015 -0.00228
F9 0.00052 -0.00028 -0.00353
F10 -0.00009 0.00014 -0.00310
F11 -0.00367 -0.00900 -0.00820
F12 0.00003 -0.00093 -0.00105
F13 -0.00206 0.00133 -0.00185
F14 0.00017 0.00032 -0.00298
F15 0.00719 -0.00030 0.01181
F16 0.00320 -0.00260 -0.00015
F17 -0.00147 -0.00096 -0.00264
F18 0.00156 -0.00058 -0.00202
F19 0.00121 -0.00091 -0.00239
F20 -0.00107 0.00097 -0.00184
F21 -0.05758 0.04638 0.10980
F22 0.00017 -0.00048 -0.00222
F23 0.00036 -0.00055 -0.00230
F24 0.00037 -0.00084 -0.00253
F25 0.00776 0.00703 -0.00936
F26 -0.00007 0.00116 -0.00200
F27 -0.00187 0.00133 -0.00240
F28 -0.00016 -0.00012 -0.00251
Ni1 0.00030 0.00393 0.00135
Ni2 0.00154 0.00083 -0.00106
Ni3 -0.00046 0.00034 0.00465
Ni4 -0.00106 0.00032 0.00481
Ni5 0.00135 -0.00127 0.00489
Ni6 0.01966 -0.01113 -0.03657
Ni7 0.00183 -0.00115 0.00147
Ni8 -0.00077 0.00033 0.00440
Fe1 -0.00001 0.00060 0.00426
Fe2 0.00075 -0.00052 0.00524
Fe3 0.00202 -0.00055 0.00434
Fe4 0.00085 -0.00053 -0.01150
Fe5 0.01452 0.00646 -0.02971
Fe6 -0.00043 0.00040 0.00498
Fe7 -0.00235 -0.00237 0.00149
Fe8 0.00064 -0.00045 0.00544
Fe9 0.00318 -0.02937 -0.03967
Fe10 -0.00105 0.00065 0.00517
O1 0.00021 0.00025 -0.00161
O2 0.00746 -0.00793 -0.01601
O3 -0.00120 -0.00070 -0.00091
O4 -0.00221 -0.00134 0.00546

F22 moved by 0.01500 -0.00005 -0.00005
F1 -0.00079 0.00041 0.00184
F2 -0.00015 -0.00010 0.00106
F3 0.00035 -0.00119 0.00070
F4 0.00087 -0.00936 -0.00415
F5 0.00054 -0.00003 0.00264
F6 -0.00058 0.00003 0.00046
F7 0.00120 0.00249 0.00055
F8 0.00384 0.00970 -0.00351
F9 0.00268 0.00115 -0.00692
F10 -0.00107 0.00069 0.00028
F11 0.00091 -0.00053 0.00056
F12 0.00089 -0.00122 0.00246
F13 0.00061 0.00404 0.00122
F14 0.00151 -0.00022 0.00022
F15 -0.00219 0.00016 0.00122
F16 0.00033 -0.00036 0.00125
F17 0.00095 0.00024 0.00189
F18 0.02634 0.00029 -0.00814
F19 0.00062 -0.00006 0.00081
F20 0.00010 0.00026 0.00134
F21 0.00008 0.00041 0.00098
F22 -0.11637 -0.01075 -0.06747
F23 -0.00544 0.00250 0.00405
F24 -0.00066 -0.00009 0.00070
F25 0.00052 -0.00117 0.00069
F26 0.00059 0.00028 -0.00265
F27 0.00379 -0.00908 0.01058
F28 0.00084 -0.00100 0.00067
Ni1 -0.00050 0.00201 -0.00071
Ni2 0.00227 -0.00067 -0.00290
Ni3 0.00005 0.00000 -0.00171
Ni4 -0.00253 0.00096 0.00542
Ni5 -0.00013 -0.00004 -0.00136
Ni6 0.00053 -0.00019 -0.00187
Ni7 0.00199 -0.00031 -0.00309
Ni8 0.05020 0.02183 0.03121
Fe1 0.02859 -0.01576 0.02829
Fe2 0.00028 0.00199 0.00040
Fe3 -0.00014 0.00018 -0.00210
Fe4 -0.00003 0.00064 -0.00251
Fe5 0.00160 -0.00203 -0.00208
Fe6 0.00618 0.00556 0.00532
Fe7 -0.00256 -0.00035 -0.00197
Fe8 -0.00335 -0.00022 -0.00183
Fe9 0.00302 0.00018 -0.00480
Fe10 0.00006 -0.00006 -0.00150
O1 0.00282 0.00328 0.00530
O2 -0.00248 -0.00178 0.00140
O3 -0.00360 -0.00305 0.00445
O4 -0.00259 0.00034 0.00329

F22 moved by -0.01500 0.00005 0.00005
F1 -0.00137 0.00073 0.00014
F2 0.00051 -0.00046 -0.00060
F3 0.00090 -0.00087 -0.00036
F4 -0.00226 0.01111 0.00463
F5 0.00178 -0.00001 0.00028
F6 -0.00112 0.00039 -0.00119
F7 0.00187 0.00190 -0.00127
F8 -0.00114 -0.01105 0.00383
F9 -0.00338 -0.00059 0.00487
F10 -0.00053 0.00035 -0.00136
F11 0.00027 -0.00014 -0.00114
F12 -0.00097 -0.00014 -0.00052
F13 -0.00285 -0.00236 0.00006
F14 0.00056 -0.00024 -0.00123
F15 -0.00279 0.00051 -0.00046
F16 0.00090 -0.00075 -0.00039
F17 0.00071 -0.00038 0.00089
F18 -0.02508 -0.00048 0.00889
F19 0.00013 -0.00073 -0.00073
F20 -0.00052 0.00063 -0.00033
F21 0.00073 -0.00009 -0.00074
F22 0.11597 0.00470 0.06723
F23 0.00446 -0.00260 -0.00383
F24 -0.00005 -0.00049 -0.00095
F25 -0.00006 -0.00078 -0.00093
F26 0.00010 0.00147 0.00166
F27 -0.00576 0.01041 -0.01019
F28 0.00061 -0.00030 -0.00074
Ni1 -0.00053 0.00120 -0.00049
Ni2 0.00174 0.00082 -0.00219
Ni3 -0.00018 0.00023 0.00164
Ni4 0.00023 0.00005 -0.00448
Ni5 0.00012 -0.00019 0.00187
Ni6 0.00032 -0.00002 0.00133
Ni7 -0.00013 -0.00019 -0.00121
Ni8 -0.04719 -0.01927 -0.02884
Fe1 -0.03023 0.01878 -0.03147
Fe2 0.00001 -0.00239 0.00002
Fe3 0.00036 -0.00011 0.00133
Fe4 -0.00049 0.00094 0.00087
Fe5 0.00161 -0.00193 0.00126
Fe6 -0.00557 -0.00527 -0.00544
Fe7 -0.00055 -0.00049 -0.00010
Fe8 0.00348 0.00011 0.00263
Fe9 0.00316 0.00053 -0.00149
Fe10 -0.00075 0.00036 0.00179
O1 -0.00290 -0.00417 -0.00248
O2 -0.00222 -0.00170 -0.00053
O3 0.00146 0.00286 -0.00017
O4 -0.00333 0.00006 0.00061

F22 moved by -0.00649 0.01352 -0.00001
F1 -0.00137 0.00076 0.00018
F2 0.00047 -0.00048 -0.00062
F3 0.00074 -0.00078 -0.00028
F4 -0.01293 0.02240 0.00952
F5 0.00139 0.00029 0.00063
F6 -0.00113 0.00036 -0.00120
F7 0.00192 0.00190 -0.00123
F8 0.00925 0.00576 0.00393
F9 0.00427 -0.00173 -0.00629
F10 -0.00051 0.00034 -0.00134
F11 0.00027 -0.00015 -0.00112
F12 -0.00060 -0.00125 -0.00084
F13 0.00065 0.00240 0.00054
F14 0.00087 0.00011 -0.00116
F15 -0.00279 0.00054 -0.00048
F16 0.00089 -0.00074 -0.00039
F17 0.00083 -0.00045 0.00084
F18 -0.01108 -0.00281 0.00410
F19 0.00043 -0.00104 -0.00117
F20 -0.00050 0.00065 -0.00034
F21 0.00075 -0.00010 -0.00072
F22 0.04555 -0.09312 0.05692
F23 0.00053 0.00401 0.00697
F24 -0.00006 -0.00048 -0.00095
F25 -0.00006 -0.00080 -0.00094
F26 -0.00014 0.00134 0.00198
F27 -0.01080 0.00095 -0.00958
F28 0.00043 -0.00072 -0.00069
Ni1 0.00018 0.00060 0.00013
Ni2 0.00106 -0.00040 -0.00204
Ni3 -0.00031 0.00031 0.00151
Ni4 0.00063 -0.00162 -0.00428
Ni5 0.00012 -0.00018 0.00187
Ni6 0.00033 -0.00002 0.00131
Ni7 0.00030 0.00116 -0.00163
Ni8 -0.00432 0.01083 -0.00382
Fe1 -0.02894 0.01850 -0.02719
Fe2 0.00189 0.00089 0.00002
Fe3 0.00035 -0.00011 0.00133
Fe4 -0.00049 0.00093 0.00086
Fe5 0.00161 -0.00195 0.00120
Fe6 0.00264 0.03569 -0.02422
Fe7 -0.00096 0.00002 -0.00075
Fe8 0.00133 -0.00308 0.00265
Fe9 0.00315 0.00051 -0.00147
Fe10 -0.00064 0.00028 0.00192
O1 -0.00106 -0.00318 0.00068
O2 -0.00243 -0.00204 -0.00058
O3 0.00139 0.00515 -0.00442
O4 -0.00307 0.00050 0.00063

F22 moved by 0.00649 -0.01352 0.00001
F1 -0.00079 0.00040 0.00182
F2 -0.00014 -0.00010 0.00106
F3 0.00051 -0.00128 0.00062
F4 0.01162 -0.02073 -0.00926
F5 0.00092 -0.00033 0.00226
F6 -0.00056 0.00006 0.00046
F7 0.00120 0.00250 0.00053
F8 -0.00658 -0.00724 -0.00357
F9 -0.00500 0.00230 0.00426
F10 -0.00108 0.00070 0.00028
F11 0.00091 -0.00052 0.00055
F12 0.00045 -0.00017 0.00276
F13 -0.00297 -0.00082 0.00075
F14 0.00121 -0.00054 0.00016
F15 -0.00218 0.00014 0.00123
F16 0.00033 -0.00036 0.00125
F17 0.00083 0.00031 0.00194
F18 0.01214 0.00284 -0.00333
F19 0.00032 0.00024 0.00129
F20 0.00008 0.00023 0.00135
F21 0.00008 0.00040 0.00097
F22 -0.04091 0.09374 -0.05667
F23 -0.00134 -0.00407 -0.00669
F24 -0.00064 -0.00010 0.00071
F25 0.00052 -0.00117 0.00070
F26 0.00085 0.00043 -0.00296
F27 0.00896 0.00064 0.00990
F28 0.00098 -0.00061 0.00061
Ni1 -0.00121 0.00256 -0.00126
Ni2 0.00294 0.00051 -0.00304
Ni3 0.00019 -0.00008 -0.00160
Ni4 -0.00305 0.00242 0.00522
Ni5 -0.00014 -0.00004 -0.00135
Ni6 0.00053 -0.00020 -0.00185
Ni7 0.00151 -0.00160 -0.00273
Ni8 0.00307 -0.01084 0.00315
Fe1 0.02706 -0.01626 0.02433
Fe2 -0.00159 -0.00127 0.00037
Fe3 -0.00013 0.00018 -0.00209
Fe4 -0.00003 0.00064 -0.00250
Fe5 0.00161 -0.00204 -0.00202
Fe6 -0.00268 -0.03875 0.02635
Fe7 -0.00214 -0.00082 -0.00135
Fe8 -0.00121 0.00296 -0.00185
Fe9 0.00303 0.00020 -0.00483
Fe10 -0.00004 0.00001 -0.00163
O1 0.00098 0.00235 0.00233
O2 -0.00230 -0.00143 0.00145
O3 -0.00324 -0.00533 0.00863
O4 -0.00286 -0.00009 0.00327

F22 moved by -0.00111 -0.00084 0.01494
F1 -0.00029 0.00008 0.00321
F2 -0.00066 0.00024 0.00250
F3 0.00074 -0.00120 0.00151
F4 0.00455 -0.00615 -0.01038
F5 0.00006 0.00020 0.00373
F6 -0.00004 -0.00028 0.00183
F7 0.00057 0.00300 0.00205
F8 -0.00350 -0.00022 -0.00846
F9 -0.00691 -0.00106 0.00646
F10 -0.00159 0.00100 0.00169
F11 0.00146 -0.00084 0.00200
F12 0.00144 -0.00199 0.00065
F13 -0.00138 0.00066 -0.00410
F14 0.00208 -0.00096 0.00196
F15 -0.00165 -0.00020 0.00268
F16 -0.00016 -0.00004 0.00264
F17 0.00085 0.00011 0.00270
F18 0.00574 -0.00169 -0.00865
F19 -0.00029 0.00063 0.00211
F20 0.00064 -0.00011 0.00276
F21 -0.00051 0.00083 0.00241
F22 -0.05691 0.03606 -0.09993
F23 -0.00016 0.00659 0.00723
F24 -0.00117 0.00027 0.00217
F25 0.00100 -0.00148 0.00211
F26 -0.00103 0.00192 0.00106
F27 0.00917 -0.00454 0.00839
F28 0.00163 -0.00105 0.00223
Ni1 -0.00148 0.00182 -0.00302
Ni2 0.00322 -0.00004 -0.00401
Ni3 0.00017 -0.00001 -0.00431
Ni4 0.00070 0.00018 0.01005
Ni5 -0.00033 0.00007 -0.00409
Ni6 0.00070 -0.00035 -0.00456
Ni7 0.00086 -0.00091 -0.00544
Ni8 0.02295 0.01240 0.03592
Fe1 0.02262 -0.00931 0.03092
Fe2 0.00150 -0.00141 -0.00354
Fe3 -0.00053 0.00042 -0.00502
Fe4 0.00036 0.00039 -0.00538
Fe5 0.00159 -0.00216 -0.00490
Fe6 -0.00087 -0.02611 0.03030
Fe7 -0.00221 -0.00014 -0.00314
Fe8 -0.00038 0.00044 -0.00363
Fe9 0.00297 0.00000 -0.00760
Fe10 0.00022 -0.00023 -0.00454
O1 0.00321 0.00361 0.00379
O2 -0.00235 -0.00143 0.00318
O3 -0.00360 -0.00736 0.00908
O4 -0.00301 0.00031 0.00533

F22 moved by 0.00111 0.00084 -0.01494
F1 -0.00188 0.00107 -0.00121
F2 0.00099 -0.00081 -0.00206
F3 0.00051 -0.00086 -0.00117
F4 -0.00609 0.00786 0.01090
F5 0.00225 -0.00024 -0.00085
F6 -0.00166 0.00069 -0.00257
F7 0.00256 0.00141 -0.00275
F8 0.00620 -0.00129 0.00882
F9 0.00603 0.00159 -0.00835
F10 0.00000 0.00004 -0.00276
F11 -0.00028 0.00017 -0.00256
F12 -0.00159 0.00060 0.00138
F13 -0.00089 0.00097 0.00521
F14 0.00001 0.00052 -0.00296
F15 -0.00332 0.00089 -0.00194
F16 0.00138 -0.00107 -0.00179
F17 0.00081 -0.00025 0.00007
F18 -0.00473 0.00177 0.00942
F19 0.00104 -0.00142 -0.00202
F20 -0.00105 0.00099 -0.00176
F21 0.00134 -0.00053 -0.00217
F22 0.05945 -0.03787 0.10010
F23 -0.00069 -0.00647 -0.00684
F24 0.00047 -0.00085 -0.00241
F25 -0.00055 -0.00048 -0.00235
F26 0.00178 -0.00020 -0.00208
F27 -0.01085 0.00590 -0.00803
F28 -0.00021 -0.00027 -0.00231
Ni1 0.00048 0.00133 0.00191
Ni2 0.00075 0.00017 -0.00108
Ni3 -0.00029 0.00025 0.00423
Ni4 -0.00302 0.00067 -0.00931
Ni5 0.00032 -0.00030 0.00461
Ni6 0.00015 0.00014 0.00403
Ni7 0.00094 0.00048 0.00107
Ni8 -0.02289 -0.01171 -0.03609
Fe1 -0.02430 0.01162 -0.03278
Fe2 -0.00116 0.00098 0.00397
Fe3 0.00075 -0.00035 0.00426
Fe4 -0.00089 0.00118 0.00375
Fe5 0.00165 -0.00184 0.00409
Fe6 0.00142 0.02464 -0.02978
Fe7 -0.00086 -0.00069 0.00105
Fe8 0.00054 -0.00056 0.00443
Fe9 0.00321 0.00071 0.00130
Fe10 -0.00090 0.00052 0.00483
O1 -0.00338 -0.00454 -0.00081
O2 -0.00240 -0.00204 -0.00232
O3 0.00179 0.00733 -0.00489
O4 -0.00293 0.00010 -0.00143

F23 moved by 0.01500 -0.00005 -0.00005
F1 -0.00134 0.00073 0.00018
F2 0.00048 -0.00045 -0.00058
F3 0.00058 -0.00100 -0.00036
F4 -0.00044 0.00017 0.00270
F5 0.00416 -0.00738 -0.00458
F6 -0.00060 0.00039 -0.00107
F7 0.00184 0.00189 -0.00122
F8 0.00395 0.00523 -0.00611
F9 0.00134 0.00980 0.00275
F10 -0.00081 0.00019 -0.00123
F11 0.00029 -0.00014 -0.00109
F12 -0.00005 -0.00060 0.00046
F13 0.02635 -0.00014 0.00885
F14 0.00377 0.00052 0.00586
F15 -0.00278 0.00050 -0.00043
F16 0.00087 -0.00071 -0.00036
F17 0.00077 -0.00006 0.00091
F18 0.00211 -0.00206 -0.00240
F19 0.00145 0.00005 0.00107
F20 -0.00086 0.00041 -0.00069
F21 0.00073 -0.00008 -0.00070
F22 -0.00398 -0.00238 -0.00004
F23 -0.09843 0.00289 0.05553
F24 0.00012 -0.00024 -0.00083
F25 -0.00005 -0.00079 -0.00087
F26 0.00018 0.00086 -0.00093
F27 0.00163 -0.01026 0.00452
F28 -0.00507 0.00208 -0.00513
Ni1 -0.00054 0.00155 0.00024
Ni2 0.00206 0.00011 -0.00157
Ni3 0.00060 0.00265 -0.00043
Ni4 0.00097 0.00084 0.00185
Ni5 0.00010 -0.00020 0.00192
Ni6 0.00031 -0.00002 0.00126
Ni7 0.00085 -0.00025 -0.00133
Ni8 0.03153 -0.01381 -0.02640
Fe1 -0.00070 -0.00039 -0.00047
Fe2 0.03076 0.01387 -0.02272
Fe3 0.00051 -0.00018 0.00119
Fe4 -0.00048 0.00093 0.00079
Fe5 0.00162 -0.00188 0.00119
Fe6 -0.00197 -0.00008 -0.00410
Fe7 -0.00134 -0.00049 -0.00009
Fe8 0.00625 0.00021 -0.00791
Fe9 0.00312 0.00045 -0.00157
Fe10 -0.00352 -0.00054 0.00218
O1 0.00008 -0.00033 0.00012
O2 -0.00228 -0.00177 -0.00061
O3 -0.00118 -0.00021 0.00133
O4 -0.00296 0.00008 0.00089

F23 moved by -0.01500 0.00005 0.00005
F1 -0.00078 0.00036 0.00174
F2 -0.00005 -0.00003 0.00106
F3 0.00067 -0.00104 0.00069
F4 -0.00091 0.00153 -0.00232
F5 -0.00172 0.00755 0.00772
F6 -0.00109 0.00003 0.00030
F7 0.00111 0.00243 0.00048
F8 -0.00134 -0.00662 0.00633
F9 -0.00223 -0.00930 -0.00483
F10 -0.00079 0.00085 0.00017
F11 0.00092 -0.00050 0.00049
F12 -0.00007 -0.00075 0.00150
F13 -0.02895 0.00164 -0.00787
F14 -0.00179 -0.00084 -0.00687
F15 -0.00220 0.00012 0.00123
F16 0.00034 -0.00039 0.00121
F17 0.00087 -0.00008 0.00186
F18 -0.00098 0.00192 0.00312
F19 -0.00055 -0.00067 -0.00121
F20 0.00046 0.00046 0.00168
F21 0.00005 0.00040 0.00094
F22 0.00597 0.00038 0.00044
F23 0.09822 0.00009 -0.05456
F24 -0.00085 -0.00034 0.00058
F25 0.00048 -0.00112 0.00072
F26 0.00052 0.00089 -0.00004
F27 -0.00357 0.01163 -0.00428
F28 0.00698 -0.00327 0.00520
Ni1 -0.00048 0.00163 -0.00142
Ni2 0.00194 0.00000 -0.00352
Ni3 -0.00082 -0.00245 0.00040
Ni4 -0.00329 0.00006 -0.00095
Ni5 -0.00012 -0.00003 -0.00143
Ni6 0.00052 -0.00020 -0.00180
Ni7 0.00101 -0.00021 -0.00296
Ni8 -0.03040 0.01266 0.02362
Fe1 0.00069 0.00198 -0.00055
Fe2 -0.03317 -0.01579 0.02508
Fe3 -0.00029 0.00025 -0.00194
Fe4 -0.00004 0.00064 -0.00246
Fe5 0.00155 -0.00205 -0.00204
Fe6 0.00245 -0.00016 0.00430
Fe7 -0.00175 -0.00036 -0.00200
Fe8 -0.00612 -0.00074 0.00851
Fe9 0.00306 0.00026 -0.00468
Fe10 0.00285 0.00092 -0.00193
O1 -0.00019 -0.00046 0.00283
O2 -0.00235 -0.00174 0.00150
O3 -0.00086 0.00006 0.00294
O4 -0.00293 0.00034 0.00299

F23 moved by -0.00649 0.01352 -0.00001
F1 -0.00079 0.00039 0.00177
F2 -0.00011 -0.00010 0.00105
F3 0.00067 -0.00105 0.00070
F4 -0.00149 0.00093 -0.00237
F5 -0.00670 -0.00074 0.00752
F6 -0.00061 -0.00034 0.00080
F7 0.00117 0.00246 0.00050
F8 0.00229 -0.00539 0.00052
F9 0.00759 0.00582 -0.00487
F10 -0.00107 0.00036 0.00012
F11 0.00089 -0.00050 0.00052
F12 0.00001 -0.00084 0.00147
F13 -0.01179 -0.00162 -0.00345
F14 0.00577 -0.00395 0.00466
F15 -0.00219 0.00014 0.00121
F16 0.00034 -0.00036 0.00121
F17 0.00088 -0.00008 0.00187
F18 -0.00193 0.00075 0.00314
F19 0.00008 0.00083 -0.00065
F20 -0.00013 0.00068 0.00121
F21 0.00007 0.00040 0.00096
F22 0.00545 0.00472 0.00656
F23 0.04152 -0.09331 -0.05567
F24 -0.00047 0.00015 0.00051
F25 0.00050 -0.00115 0.00069
F26 0.00041 0.00096 0.00001
F27 -0.01374 0.02547 -0.00839
F28 -0.00004 0.00255 -0.00689
Ni1 -0.00051 0.00157 -0.00139
Ni2 0.00197 -0.00001 -0.00339
Ni3 0.00207 0.00173 0.00034
Ni4 -0.00215 -0.00057 0.00045
Ni5 -0.00028 0.00006 -0.00121
Ni6 0.00053 -0.00020 -0.00181
Ni7 0.00093 -0.00017 -0.00311
Ni8 -0.02492 0.02212 0.02411
Fe1 -0.00048 0.00254 -0.00204
Fe2 -0.00161 0.00599 0.00781
Fe3 -0.00014 0.00016 -0.00215
Fe4 -0.00003 0.00064 -0.00246
Fe5 0.00157 -0.00207 -0.00203
Fe6 0.00110 -0.00181 0.00443
Fe7 -0.00172 -0.00032 -0.00201
Fe8 -0.00007 0.03772 0.02589
Fe9 0.00305 0.00025 -0.00471
Fe10 0.00040 -0.00307 -0.00180
O1 0.00000 -0.00013 0.00281
O2 -0.00237 -0.00171 0.00148
O3 -0.00094 -0.00028 0.00301
O4 -0.00295 0.00033 0.00302

F23 moved by 0.00649 -0.01352 0.00001
F1 -0.00135 0.00071 0.00017
F2 0.00053 -0.00040 -0.00057
F3 0.00058 -0.00099 -0.00036
F4 0.00011 0.00075 0.00275
F5 0.00896 0.00059 -0.00441
F6 -0.00108 0.00075 -0.00155
F7 0.00181 0.00189 -0.00124
F8 0.00032 0.00394 -0.00014
F9 -0.00837 -0.00518 0.00280
F10 -0.00053 0.00068 -0.00119
F11 0.00032 -0.00016 -0.00112
F12 -0.00014 -0.00052 0.00049
F13 0.00932 0.00317 0.00464
F14 -0.00368 0.00341 -0.00569
F15 -0.00280 0.00049 -0.00041
F16 0.00087 -0.00075 -0.00036
F17 0.00077 -0.00005 0.00090
F18 0.00311 -0.00080 -0.00243
F19 0.00081 -0.00143 0.00055
F20 -0.00028 0.00020 -0.00021
F21 0.00071 -0.00007 -0.00073
F22 -0.00350 -0.00676 -0.00633
F23 -0.04511 0.09101 0.05660
F24 -0.00025 -0.00072 -0.00077
F25 -0.00005 -0.00077 -0.00087
F26 0.00029 0.00079 -0.00099
F27 0.01179 -0.02403 0.00845
F28 0.00166 -0.00376 0.00694
Ni1 -0.00051 0.00161 0.00023
Ni2 0.00203 0.00013 -0.00171
Ni3 -0.00226 -0.00151 -0.00038
Ni4 -0.00018 0.00147 0.00046
Ni5 0.00026 -0.00029 0.00172
Ni6 0.00031 -0.00002 0.00127
Ni7 0.00092 -0.00029 -0.00120
Ni8 0.02619 -0.02309 -0.02693
Fe1 0.00049 -0.00096 0.00101
Fe2 0.00228 -0.00622 -0.00762
Fe3 0.00037 -0.00009 0.00140
Fe4 -0.00049 0.00092 0.00079
Fe5 0.00162 -0.00187 0.00119
Fe6 -0.00049 0.00179 -0.00423
Fe7 -0.00136 -0.00053 -0.00007
Fe8 0.00037 -0.03468 -0.02307
Fe9 0.00312 0.00046 -0.00156
Fe10 -0.00108 0.00341 0.00206
O1 -0.00011 -0.00068 0.00015
O2 -0.00227 -0.00180 -0.00060
O3 -0.00108 0.00013 0.00127
O4 -0.00295 0.00008 0.00086

F23 moved by -0.00111 -0.00084 0.01494
F1 -0.00024 0.00003 0.00331
F2 -0.00069 0.00031 0.00263
F3 0.00081 -0.00111 0.00170
F4 0.00171 -0.00051 0.00198
F5 -0.00465 0.00454 0.00593
F6 -0.00014 -0.00075 0.00167
F7 0.00047 0.00300 0.00217
F8 -0.00505 -0.00812 0.00844
F9 0.00262 -0.00350 -0.01067
F10 -0.00151 0.00104 0.00183
F11 0.00152 -0.00087 0.00212
F12 0.00014 -0.00080 0.00255
F13 -0.01463 0.00132 -0.01134
F14 0.00772 0.00036 0.00723
F15 -0.00161 -0.00024 0.00284
F16 -0.00021 -0.00001 0.00275
F17 0.00094 -0.00011 0.00286
F18 -0.00214 0.00191 0.00095
F19 0.00141 -0.00072 -0.00674
F20 0.00111 0.00015 0.00272
F21 -0.00059 0.00088 0.00257
F22 0.00522 0.00813 0.00753
F23 0.06065 -0.02963 -0.10044
F24 -0.00151 0.00043 0.00245
F25 0.00105 -0.00149 0.00227
F26 0.00061 0.00072 0.00116
F27 -0.00517 0.01000 -0.01099
F28 0.00483 -0.00842 0.01014
Ni1 -0.00051 0.00160 -0.00323
Ni2 0.00194 0.00009 -0.00521
Ni3 -0.00292 0.00126 -0.00349
Ni4 -0.00226 0.00148 -0.00390
Ni5 -0.00023 -0.00002 -0.00437
Ni6 0.00071 -0.00037 -0.00482
Ni7 0.00090 -0.00022 -0.00483
Ni8 -0.01958 0.01160 0.03782
Fe1 -0.00100 0.00115 -0.00453
Fe2 -0.02215 -0.01002 0.03048
Fe3 -0.00046 0.00037 -0.00526
Fe4 0.00039 0.00037 -0.00565
Fe5 0.00148 -0.00222 -0.00520
Fe6 -0.00096 0.00078 0.01144
Fe7 -0.00195 -0.00022 -0.00371
Fe8 -0.00209 0.01869 0.02810
Fe9 0.00299 0.00007 -0.00779
Fe10 -0.00039 0.00078 -0.00398
O1 -0.00007 -0.00057 0.00460
O2 -0.00239 -0.00162 0.00357
O3 -0.00115 -0.00007 0.00520
O4 -0.00297 0.00052 0.00511

F23 moved by 0.00111 0.00084 -0.01494
F1 -0.00191 0.00109 -0.00134
F2 0.00107 -0.00084 -0.00217
F3 0.00044 -0.00094 -0.00136
F4 -0.00317 0.00226 -0.00160
F5 0.00686 -0.00446 -0.00278
F6 -0.00156 0.00114 -0.00243
F7 0.00258 0.00138 -0.00289
F8 0.00790 0.00682 -0.00834
F9 -0.00353 0.00413 0.00857
F10 -0.00008 0.00001 -0.00288
F11 -0.00033 0.00021 -0.00270
F12 -0.00027 -0.00057 -0.00059
F13 0.01188 0.00023 0.01248
F14 -0.00546 -0.00095 -0.00803
F15 -0.00337 0.00089 -0.00206
F16 0.00143 -0.00110 -0.00189
F17 0.00071 -0.00002 -0.00009
F18 0.00329 -0.00197 -0.00017
F19 -0.00048 0.00003 0.00627
F20 -0.00150 0.00075 -0.00172
F21 0.00139 -0.00056 -0.00233
F22 -0.00322 -0.01036 -0.00737
F23 -0.06258 0.03083 0.10238
F24 0.00079 -0.00099 -0.00269
F25 -0.00060 -0.00045 -0.00247
F26 0.00010 0.00104 -0.00213
F27 0.00317 -0.00826 0.01119
F28 -0.00289 0.00689 -0.00976
Ni1 -0.00050 0.00156 0.00208
Ni2 0.00205 0.00004 0.00012
Ni3 0.00256 -0.00096 0.00353
Ni4 -0.00005 -0.00061 0.00481
Ni5 0.00022 -0.00022 0.00487
Ni6 0.00013 0.00015 0.00428
Ni7 0.00093 -0.00023 0.00050
Ni8 0.02119 -0.01298 -0.04033
Fe1 0.00100 0.00045 0.00350
Fe2 0.02108 0.00909 -0.02967
Fe3 0.00069 -0.00031 0.00448
Fe4 -0.00091 0.00120 0.00399
Fe5 0.00172 -0.00174 0.00436
Fe6 0.00150 -0.00091 -0.01140
Fe7 -0.00114 -0.00061 0.00163
Fe8 0.00212 -0.01807 -0.02717
Fe9 0.00319 0.00064 0.00149
Fe10 -0.00034 -0.00037 0.00420
O1 -0.00003 -0.00026 -0.00165
O2 -0.00230 -0.00187 -0.00268
O3 -0.00082 -0.00012 -0.00090
O4 -0.00295 -0.00011 -0.00120

F24 moved by 0.01500 -0.00005 -0.00005
F1 -0.00168 0.00043 -0.00019
F2 0.00464 -0.00840 -0.00855
F3 0.00057 -0.00101 -0.00038
F4 -0.00035 0.00064 -0.00068
F5 0.00292 -0.00166 -0.00112
F6 0.00209 -0.01266 0.00393
F7 0.00207 0.00208 -0.00110
F8 0.00104 -0.00051 -0.00070
F9 -0.00028 -0.00004 -0.00183
F10 0.00137 0.01038 0.00351
F11 -0.00383 0.00274 -0.00515
F12 -0.00016 -0.00064 0.00040
F13 -0.00149 0.00091 -0.00013
F14 -0.00264 -0.00186 -0.00120
F15 -0.00229 0.00061 -0.00042
F16 0.00144 0.00153 0.00084
F17 0.00079 -0.00006 0.00086
F18 0.00090 -0.00021 -0.00049
F19 0.00057 -0.00089 0.00221
F20 0.02656 -0.00050 0.00983
F21 0.00046 -0.00019 -0.00061
F22 0.00072 -0.00083 -0.00071
F23 0.00003 0.00007 -0.00099
F24 -0.09995 0.00667 0.05594
F25 0.00296 0.00167 0.00666
F26 0.00024 0.00095 -0.00110
F27 -0.00114 0.00100 -0.00070
F28 0.00372 0.00602 -0.00690
Ni1 -0.00051 0.00158 0.00039
Ni2 0.00202 0.00006 -0.00161
Ni3 -0.00336 0.00015 -0.00423
Ni4 -0.00111 0.00040 0.00203
Ni5 0.01100 0.00106 -0.00428
Ni6 0.00110 0.00193 -0.00073
Ni7 0.00092 -0.00024 -0.00123
Ni8 -0.00070 0.00021 0.00141
Fe1 -0.00005 0.00072 0.00113
Fe2 0.00250 -0.00024 0.00225
Fe3 0.02360 0.01231 -0.01985
Fe4 -0.00351 0.00064 0.00124
Fe5 0.00164 -0.00196 0.00140
Fe6 0.00002 0.00020 0.00183
Fe7 -0.00141 -0.00047 -0.00008
Fe8 -0.00030 -0.00130 0.00085
Fe9 0.00329 0.00039 -0.00153
Fe10 0.03175 -0.01950 -0.03176
O1 0.00001 -0.00043 0.00035
O2 -0.00234 -0.00175 -0.00069
O3 -0.00087 -0.00014 0.00103
O4 -0.00298 0.00010 0.00080

F24 moved by -0.01500 0.00005 0.00005
F1 -0.00049 0.00073 0.00219
F2 -0.00429 0.00800 0.00917
F3 0.00068 -0.00106 0.00072
F4 -0.00108 0.00107 0.00108
F5 -0.00056 0.00162 0.00399
F6 -0.00375 0.01305 -0.00460
F7 0.00103 0.00231 0.00040
F8 0.00163 -0.00093 0.00101
F9 -0.00044 0.00060 -0.00023
F10 -0.00301 -0.00937 -0.00453
F11 0.00505 -0.00340 0.00457
F12 0.00002 -0.00075 0.00156
F13 -0.00080 0.00069 0.00135
F14 0.00475 0.00148 0.00027
F15 -0.00269 0.00008 0.00117
F16 -0.00024 -0.00270 0.00006
F17 0.00087 -0.00009 0.00192
F18 0.00021 0.00021 0.00121
F19 0.00019 0.00010 -0.00213
F20 -0.02700 0.00143 -0.00895
F21 0.00037 0.00050 0.00087
F22 0.00134 -0.00119 0.00098
F23 -0.00092 -0.00012 0.00126
F24 0.10004 -0.00402 -0.05550
F25 -0.00258 -0.00358 -0.00686
F26 0.00046 0.00081 0.00013
F27 -0.00083 0.00049 0.00084
F28 -0.00231 -0.00727 0.00672
Ni1 -0.00051 0.00158 -0.00153
Ni2 0.00198 0.00007 -0.00347
Ni3 0.00321 -0.00004 0.00418
Ni4 -0.00121 0.00048 -0.00112
Ni5 -0.01109 -0.00160 0.00459
Ni6 -0.00022 -0.00216 0.00019
Ni7 0.00089 -0.00021 -0.00312
Ni8 -0.00022 0.00001 -0.00182
Fe1 0.00001 0.00085 -0.00216
Fe2 -0.00217 -0.00015 -0.00186
Fe3 -0.02568 -0.01371 0.02071
Fe4 0.00301 0.00092 -0.00289
Fe5 0.00157 -0.00203 -0.00221
Fe6 0.00049 -0.00022 -0.00167
Fe7 -0.00167 -0.00034 -0.00201
Fe8 0.00041 0.00118 -0.00007
Fe9 0.00289 0.00031 -0.00477
Fe10 -0.03086 0.01820 0.02978
O1 -0.00011 -0.00043 0.00261
O2 -0.00237 -0.00172 0.00155
O3 -0.00104 -0.00006 0.00328
O4 -0.00295 0.00032 0.00309

F24 moved by -0.00649 0.01352 -0.00001
F1 -0.00093 0.00089 0.00173
F2 -0.01003 -0.00022 0.00940
F3 0.00069 -0.00106 0.00073
F4 -0.00110 0.00107 0.00111
F5 -0.00095 0.00074 0.00393
F6 -0.01262 0.02446 -0.00962
F7 0.00126 0.00274 0.00041
F8 0.00165 -0.00093 0.00104
F9 -0.00068 0.00025 -0.00019
F10 0.00769 0.00699 -0.00430
F11 0.00069 0.00289 -0.00648
F12 0.00002 -0.00075 0.00159
F13 -0.00083 0.00073 0.00139
F14 0.00613 0.00570 0.00551
F15 -0.00230 -0.00023 0.00167
F16 0.00193 0.00216 0.00080
F17 0.00086 -0.00008 0.00193
F18 0.00020 0.00023 0.00124
F19 -0.00013 -0.00053 -0.00207
F20 -0.01254 -0.00220 -0.00422
F21 0.00007 0.00011 0.00090
F22 0.00134 -0.00119 0.00101
F23 -0.00061 0.00039 0.00129
F24 0.04587 -0.10839 -0.06676
F25 0.00460 -0.00448 0.00377
F26 0.00047 0.00081 0.00015
F27 -0.00072 0.00047 0.00085
F28 0.00063 -0.00563 0.00129
Ni1 -0.00051 0.00157 -0.00155
Ni2 0.00198 0.00007 -0.00350
Ni3 0.00111 -0.00166 0.00488
Ni4 -0.00121 0.00048 -0.00117
Ni5 -0.00260 0.04593 0.02774
Ni6 0.00243 0.00129 -0.00002
Ni7 0.00089 -0.00021 -0.00315
Ni8 -0.00026 -0.00006 -0.00188
Fe1 0.00001 0.00086 -0.00222
Fe2 -0.00098 -0.00084 -0.00035
Fe3 0.00234 0.00785 0.00511
Fe4 0.00098 -0.00238 -0.00294
Fe5 0.00145 -0.00197 -0.00212
Fe6 0.00056 -0.00014 -0.00172
Fe7 -0.00167 -0.00034 -0.00204
Fe8 -0.00097 0.00190 -0.00168
Fe9 0.00303 0.00025 -0.00498
Fe10 -0.03072 0.02433 0.03279
O1 -0.00012 -0.00043 0.00265
O2 -0.00236 -0.00169 0.00161
O3 -0.00105 -0.00006 0.00332
O4 -0.00297 0.00029 0.00312

F24 moved by 0.00649 -0.01352 0.00001
F1 -0.00124 0.00025 0.00026
F2 0.01020 -0.00042 -0.00873
F3 0.00056 -0.00100 -0.00040
F4 -0.00032 0.00065 -0.00070
F5 0.00330 -0.00083 -0.00107
F6 0.01085 -0.02398 0.00879
F7 0.00183 0.00166 -0.00113
F8 0.00103 -0.00050 -0.00073
F9 -0.00005 0.00033 -0.00188
F10 -0.00921 -0.00587 0.00325
F11 0.00043 -0.00355 0.00594
F12 -0.00016 -0.00063 0.00038
F13 -0.00147 0.00086 -0.00017
F14 -0.00414 -0.00618 -0.00664
F15 -0.00268 0.00090 -0.00090
F16 -0.00064 -0.00320 0.00013
F17 0.00079 -0.00005 0.00083
F18 0.00093 -0.00022 -0.00051
F19 0.00089 -0.00027 0.00214
F20 0.01222 0.00310 0.00532
F21 0.00075 0.00020 -0.00068
F22 0.00071 -0.00083 -0.00074
F23 -0.00030 -0.00045 -0.00101
F24 -0.04919 0.10467 0.06655
F25 -0.00417 0.00243 -0.00407
F26 0.00024 0.00095 -0.00112
F27 -0.00125 0.00104 -0.00072
F28 0.00078 0.00427 -0.00127
Ni1 -0.00051 0.00159 0.00041
Ni2 0.00202 0.00006 -0.00158
Ni3 -0.00113 0.00197 -0.00495
Ni4 -0.00111 0.00039 0.00208
Ni5 0.00280 -0.04201 -0.02463
Ni6 -0.00155 -0.00152 -0.00050
Ni7 0.00093 -0.00025 -0.00119
Ni8 -0.00065 0.00029 0.00145
Fe1 -0.00004 0.00073 0.00120
Fe2 0.00128 0.00048 0.00075
Fe3 -0.00195 -0.00760 -0.00606
Fe4 -0.00149 0.00395 0.00130
Fe5 0.00178 -0.00200 0.00129
Fe6 -0.00004 0.00011 0.00188
Fe7 -0.00139 -0.00050 -0.00002
Fe8 0.00110 -0.00205 0.00249
Fe9 0.00315 0.00047 -0.00131
Fe10 0.03235 -0.02521 -0.03512
O1 0.00001 -0.00042 0.00030
O2 -0.00236 -0.00180 -0.00073
O3 -0.00090 -0.00016 0.00100
O4 -0.00297 0.00011 0.00079

F24 moved by -0.00111 -0.00084 0.01494
F1 0.00018 0.00038 0.00325
F2 -0.00879 0.00606 0.00818
F3 0.00080 -0.00113 0.00172
F4 -0.00179 0.00145 0.00263
F5 -0.00153 0.00180 0.00265
F6 -0.00513 0.00667 -0.01056
F7 0.00028 0.00316 0.00234
F8 0.00219 -0.00127 0.00253
F9 -0.00102 0.00079 0.00138
F10 0.00223 -0.00351 -0.00961
F11 0.00213 -0.00784 0.00834
F12 0.00018 -0.00087 0.00260
F13 -0.00034 0.00030 0.00289
F14 0.00604 0.00804 0.00528
F15 -0.00175 -0.00062 0.00274
F16 0.00052 -0.00050 -0.00417
F17 0.00095 -0.00012 0.00287
F18 -0.00043 0.00057 0.00272
F19 0.00256 -0.00162 0.00138
F20 -0.01181 0.00174 -0.01033
F21 -0.00045 0.00083 0.00254
F22 0.00187 -0.00152 0.00249
F23 -0.00118 0.00032 0.00272
F24 0.06121 -0.04093 -0.10996
F25 0.00710 0.00224 0.00816
F26 0.00066 0.00069 0.00123
F27 -0.00022 0.00025 0.00237
F28 -0.00572 -0.00918 0.00800
Ni1 -0.00051 0.00156 -0.00321
Ni2 0.00193 0.00008 -0.00514
Ni3 0.00004 0.00072 0.01082
Ni4 -0.00129 0.00055 -0.00392
Ni5 0.00000 0.02259 0.03480
Ni6 -0.00148 0.00075 -0.00413
Ni7 0.00085 -0.00018 -0.00482
Ni8 -0.00009 -0.00014 -0.00475
Fe1 0.00006 0.00095 -0.00513
Fe2 -0.00159 0.00111 -0.00476
Fe3 -0.01680 -0.00876 0.02734
Fe4 0.00049 0.00047 -0.00487
Fe5 0.00157 -0.00231 -0.00520
Fe6 0.00100 -0.00048 -0.00483
Fe7 -0.00194 -0.00019 -0.00375
Fe8 -0.00142 0.00067 -0.00396
Fe9 0.00305 0.00002 -0.00776
Fe10 -0.02581 0.01779 0.03827
O1 -0.00021 -0.00044 0.00467
O2 -0.00245 -0.00159 0.00353
O3 -0.00115 0.00005 0.00528
O4 -0.00300 0.00053 0.00511

F24 moved by 0.00111 0.00084 -0.01494
F1 -0.00233 0.00079 -0.00125
F2 0.00885 -0.00642 -0.00751
F3 0.00044 -0.00094 -0.00138
F4 0.00035 0.00027 -0.00223
F5 0.00387 -0.00185 0.00025
F6 0.00349 -0.00631 0.00990
F7 0.00284 0.00123 -0.00303
F8 0.00048 -0.00016 -0.00222
F9 0.00030 -0.00022 -0.00344
F10 -0.00388 0.00451 0.00858
F11 -0.00093 0.00694 -0.00869
F12 -0.00032 -0.00052 -0.00064
F13 -0.00193 0.00130 -0.00166
F14 -0.00402 -0.00867 -0.00639
F15 -0.00323 0.00130 -0.00200
F16 0.00073 -0.00059 0.00490
F17 0.00071 -0.00002 -0.00009
F18 0.00154 -0.00056 -0.00201
F19 -0.00188 0.00086 -0.00130
F20 0.01142 -0.00088 0.01140
F21 0.00129 -0.00053 -0.00229
F22 0.00018 -0.00048 -0.00221
F23 0.00028 -0.00035 -0.00246
F24 -0.06299 0.04129 0.11029
F25 -0.00649 -0.00408 -0.00823
F26 0.00004 0.00106 -0.00220
F27 -0.00175 0.00124 -0.00223
F28 0.00736 0.00803 -0.00829
Ni1 -0.00051 0.00160 0.00208
Ni2 0.00206 0.00005 0.00006
Ni3 -0.00020 -0.00049 -0.01107
Ni4 -0.00102 0.00032 0.00483
Ni5 -0.00005 -0.02157 -0.03387
Ni6 0.00229 -0.00096 0.00362
Ni7 0.00095 -0.00027 0.00047
Ni8 -0.00084 0.00036 0.00434
Fe1 -0.00010 0.00063 0.00410
Fe2 0.00192 -0.00152 0.00517
Fe3 0.01583 0.00829 -0.02770
Fe4 -0.00101 0.00112 0.00322
Fe5 0.00166 -0.00169 0.00439
Fe6 -0.00050 0.00046 0.00500
Fe7 -0.00115 -0.00062 0.00167
Fe8 0.00157 -0.00080 0.00476
Fe9 0.00313 0.00068 0.00146
Fe10 0.02738 -0.01917 -0.03958
O1 0.00011 -0.00043 -0.00170
O2 -0.00228 -0.00187 -0.00267
O3 -0.00076 -0.00026 -0.00096
O4 -0.00294 -0.00012 -0.00121

F25 moved by 0.01500 -0.00005 -0.00005
F1 -0.00039 0.00302 0.00084
F2 0.02672 -0.00160 -0.00806
F3 0.00078 -0.00098 0.00067
F4 -0.00108 0.00106 0.00103
F5 0.00071 0.00011 0.00222
F6 0.00080 -0.00174 0.00224
F7 -0.00236 0.00555 0.00431
F8 0.00163 -0.00091 0.00095
F9 -0.00066 0.00047 -0.00021
F10 -0.00543 -0.00037 -0.00051
F11 0.00292 0.00955 -0.00424
F12 0.00002 -0.00077 0.00150
F13 -0.00085 0.00063 0.00143
F14 0.00156 -0.00018 0.00052
F15 0.00157 -0.00888 0.01021
F16 0.00285 -0.01229 -0.00336
F17 0.00071 -0.00010 0.00176
F18 0.00023 0.00020 0.00116
F19 0.00032 -0.00019 0.00078
F20 0.00005 0.00004 -0.00158
F21 0.00334 0.00271 -0.00693
F22 0.00132 -0.00118 0.00093
F23 -0.00072 0.00017 0.00094
F24 0.00245 0.00588 0.00717
F25 -0.10470 -0.00815 -0.05343
F26 0.00044 0.00083 0.00010
F27 -0.00069 0.00056 0.00089
F28 0.00072 -0.00093 0.00070
Ni1 -0.00041 0.00161 -0.00146
Ni2 0.00192 0.00008 -0.00347
Ni3 -0.00051 -0.00117 -0.00024
Ni4 -0.00121 0.00047 -0.00102
Ni5 0.02807 -0.00996 0.02156
Ni6 0.01319 0.00123 0.00489
Ni7 0.00091 -0.00020 -0.00295
Ni8 -0.00036 0.00003 -0.00174
Fe1 0.00002 0.00085 -0.00206
Fe2 -0.00003 -0.00008 -0.00152
Fe3 -0.00269 0.00001 0.00347
Fe4 0.03233 0.01721 0.02345
Fe5 -0.00124 -0.00238 -0.00248
Fe6 0.00049 -0.00015 -0.00155
Fe7 -0.00169 -0.00040 -0.00203
Fe8 -0.00022 0.00010 -0.00124
Fe9 0.00337 0.00233 -0.00213
Fe10 0.00192 -0.00002 -0.00173
O1 -0.00010 -0.00042 0.00254
O2 -0.00181 -0.00170 0.00117
O3 -0.00104 -0.00008 0.00323
O4 -0.00320 0.00008 0.00322

F25 moved by -0.01500 0.00005 0.00005
F1 -0.00178 -0.00177 0.00120
F2 -0.02651 0.00098 0.00838
F3 0.00047 -0.00108 -0.00033
F4 -0.00035 0.00066 -0.00062
F5 0.00160 -0.00015 0.00067
F6 -0.00250 0.00221 -0.00302
F7 0.00545 -0.00114 -0.00501
F8 0.00104 -0.00053 -0.00064
F9 -0.00007 0.00011 -0.00186
F10 0.00385 0.00136 -0.00049
F11 -0.00168 -0.01020 0.00372
F12 -0.00016 -0.00062 0.00045
F13 -0.00142 0.00097 -0.00020
F14 0.00052 -0.00027 -0.00153
F15 -0.00658 0.00938 -0.00927
F16 -0.00167 0.01124 0.00429
F17 0.00095 -0.00003 0.00101
F18 0.00089 -0.00019 -0.00044
F19 0.00043 -0.00061 -0.00067
F20 -0.00049 0.00084 0.00257
F21 -0.00246 -0.00246 0.00721
F22 0.00074 -0.00083 -0.00065
F23 -0.00019 -0.00020 -0.00069
F24 -0.00311 -0.00653 -0.00751
F25 0.10425 0.00302 0.05345
F26 0.00026 0.00093 -0.00107
F27 -0.00128 0.00094 -0.00075
F28 0.00071 -0.00039 -0.00078
Ni1 -0.00062 0.00155 0.00032
Ni2 0.00207 0.00005 -0.00161
Ni3 0.00041 0.00140 0.00015
Ni4 -0.00111 0.00040 0.00193
Ni5 -0.02984 0.01106 -0.02313
Ni6 -0.01225 -0.00123 -0.00563
Ni7 0.00090 -0.00026 -0.00140
Ni8 -0.00057 0.00019 0.00133
Fe1 -0.00005 0.00074 0.00103
Fe2 0.00035 -0.00032 0.00192
Fe3 0.00293 0.00018 -0.00421
Fe4 -0.03022 -0.01397 -0.02321
Fe5 0.00444 -0.00158 0.00165
Fe6 0.00002 0.00013 0.00171
Fe7 -0.00139 -0.00042 -0.00005
Fe8 0.00036 -0.00023 0.00204
Fe9 0.00278 -0.00161 -0.00419
Fe10 -0.00261 0.00031 0.00200
O1 0.00000 -0.00046 0.00042
O2 -0.00291 -0.00178 -0.00030
O3 -0.00089 -0.00014 0.00109
O4 -0.00273 0.00031 0.00069

F25 moved by -0.00649 0.01352 -0.00001
F1 0.00098 0.00316 0.00087
F2 -0.01144 -0.00263 0.00519
F3 0.00066 -0.00088 -0.00017
F4 -0.00034 0.00066 -0.00063
F5 0.00146 -0.00007 0.00070
F6 -0.00353 0.00072 -0.00303
F7 0.00156 0.00605 0.00571
F8 0.00104 -0.00052 -0.00067
F9 -0.00007 0.00011 -0.00190
F10 0.00382 0.00620 -0.00721
F11 0.00885 0.00584 0.00357
F12 -0.00015 -0.00066 0.00041
F13 -0.00145 0.00097 -0.00023
F14 0.00080 0.00020 -0.00158
F15 -0.01299 0.00067 -0.00985
F16 -0.01080 0.02219 0.00789
F17 0.00080 -0.00017 0.00089
F18 0.00091 -0.00020 -0.00045
F19 0.00061 -0.00072 -0.00070
F20 -0.00066 0.00028 0.00258
F21 0.00466 -0.00336 -0.00377
F22 0.00073 -0.00083 -0.00067
F23 -0.00018 -0.00021 -0.00070
F24 0.00083 -0.00530 -0.00036
F25 0.04157 -0.09808 0.05930
F26 0.00024 0.00096 -0.00106
F27 -0.00129 0.00095 -0.00077
F28 0.00045 -0.00080 -0.00080
Ni1 -0.00054 0.00176 0.00030
Ni2 0.00204 0.00014 -0.00177
Ni3 -0.00067 0.00219 0.00160
Ni4 -0.00111 0.00040 0.00196
Ni5 -0.02315 0.02164 -0.02357
Ni6 -0.00293 0.04020 -0.02401
Ni7 0.00096 -0.00037 -0.00121
Ni8 -0.00057 0.00019 0.00137
Fe1 -0.00004 0.00074 0.00108
Fe2 0.00039 -0.00028 0.00197
Fe3 0.00065 -0.00190 -0.00506
Fe4 -0.00035 0.00750 -0.00868
Fe5 0.00270 -0.00525 0.00125
Fe6 0.00002 0.00013 0.00176
Fe7 -0.00148 -0.00056 0.00005
Fe8 0.00033 -0.00028 0.00208
Fe9 0.00473 0.00208 -0.00373
Fe10 -0.00139 -0.00059 0.00037
O1 0.00003 -0.00040 0.00037
O2 -0.00251 -0.00200 -0.00113
O3 -0.00092 -0.00021 0.00107
O4 -0.00324 0.00029 0.00134

F25 moved by 0.00649 -0.01352 0.00001
F1 -0.00324 -0.00209 0.00117
F2 0.01172 0.00203 -0.00465
F3 0.00059 -0.00118 0.00051
F4 -0.00110 0.00107 0.00106
F5 0.00083 0.00003 0.00219
F6 0.00179 -0.00034 0.00226
F7 0.00160 -0.00165 -0.00640
F8 0.00164 -0.00091 0.00097
F9 -0.00066 0.00047 -0.00017
F10 -0.00534 -0.00517 0.00604
F11 -0.00774 -0.00658 -0.00413
F12 0.00001 -0.00073 0.00155
F13 -0.00083 0.00063 0.00145
F14 0.00128 -0.00064 0.00056
F15 0.00821 0.00010 0.01084
F16 0.01205 -0.02328 -0.00711
F17 0.00086 0.00004 0.00189
F18 0.00022 0.00021 0.00118
F19 0.00015 -0.00008 0.00080
F20 0.00024 0.00063 -0.00158
F21 -0.00383 0.00376 0.00393
F22 0.00133 -0.00118 0.00095
F23 -0.00072 0.00018 0.00095
F24 -0.00147 0.00473 0.00022
F25 -0.03861 0.09910 -0.05978
F26 0.00046 0.00080 0.00009
F27 -0.00069 0.00054 0.00091
F28 0.00097 -0.00053 0.00072
Ni1 -0.00048 0.00141 -0.00145
Ni2 0.00196 -0.00001 -0.00331
Ni3 0.00055 -0.00194 -0.00169
Ni4 -0.00120 0.00047 -0.00106
Ni5 0.02109 -0.02059 0.02189
Ni6 0.00359 -0.04444 0.02594
Ni7 0.00085 -0.00010 -0.00314
Ni8 -0.00036 0.00003 -0.00178
Fe1 0.00002 0.00086 -0.00212
Fe2 -0.00007 -0.00013 -0.00156
Fe3 -0.00052 0.00190 0.00431
Fe4 -0.00046 -0.00612 0.00683
Fe5 0.00050 0.00128 -0.00208
Fe6 0.00050 -0.00015 -0.00160
Fe7 -0.00159 -0.00026 -0.00213
Fe8 -0.00019 0.00016 -0.00127
Fe9 0.00144 -0.00134 -0.00257
Fe10 0.00073 0.00086 -0.00009
O1 -0.00013 -0.00048 0.00258
O2 -0.00221 -0.00150 0.00200
O3 -0.00101 -0.00002 0.00326
O4 -0.00269 0.00009 0.00257

F25 moved by -0.00111 -0.00084 0.01494
F1 -0.00143 -0.00073 -0.00373
F2 0.00733 -0.00012 -0.00943
F3 0.00088 -0.00120 0.00168
F4 -0.00173 0.00142 0.00251
F5 0.00040 0.00052 0.00370
F6 0.00178 -0.00123 -0.00009
F7 0.00064 0.00825 0.00549
F8 0.00215 -0.00125 0.00240
F9 -0.00120 0.00082 0.00128
F10 -0.00461 -0.00889 0.00750
F11 -0.00409 0.00100 -0.00908
F12 0.00015 -0.00085 0.00251
F13 -0.00033 0.00029 0.00289
F14 0.00174 -0.00066 0.00196
F15 0.00730 -0.00502 0.00844
F16 0.00482 -0.00712 -0.01013
F17 0.00092 -0.00008 0.00277
F18 -0.00037 0.00054 0.00260
F19 -0.00032 0.00003 0.00220
F20 -0.00217 0.00161 0.00196
F21 -0.00714 -0.00294 0.00964
F22 0.00183 -0.00150 0.00236
F23 -0.00121 0.00046 0.00244
F24 0.00598 0.00691 0.00818
F25 -0.04447 0.04606 -0.10482
F26 0.00065 0.00071 0.00113
F27 -0.00016 0.00022 0.00237
F28 0.00146 -0.00108 0.00225
Ni1 -0.00055 0.00150 -0.00296
Ni2 0.00198 0.00004 -0.00497
Ni3 0.00140 -0.00042 -0.00425
Ni4 -0.00129 0.00055 -0.00368
Ni5 0.01469 -0.01056 0.03318
Ni6 -0.00074 -0.02704 0.03649
Ni7 0.00084 -0.00017 -0.00472
Ni8 -0.00016 -0.00010 -0.00452
Fe1 0.00007 0.00096 -0.00487
Fe2 -0.00045 0.00012 -0.00452
Fe3 0.00169 -0.00063 0.00991
Fe4 0.01462 0.00609 0.02438
Fe5 0.00191 -0.00197 -0.00426
Fe6 0.00091 -0.00040 -0.00449
Fe7 -0.00190 -0.00012 -0.00364
Fe8 -0.00050 0.00033 -0.00432
Fe9 0.00475 -0.00162 -0.00711
Fe10 0.00101 -0.00142 -0.00452
O1 -0.00021 -0.00047 0.00445
O2 -0.00242 -0.00121 0.00361
O3 -0.00114 0.00006 0.00511
O4 -0.00331 0.00031 0.00467

F25 moved by 0.00111 0.00084 -0.01494
F1 -0.00077 0.00181 0.00560
F2 -0.00694 -0.00041 0.00997
F3 0.00037 -0.00086 -0.00134
F4 0.00030 0.00030 -0.00211
F5 0.00192 -0.00056 -0.00079
F6 -0.00350 0.00166 -0.00060
F7 0.00243 -0.00372 -0.00607
F8 0.00052 -0.00019 -0.00209
F9 0.00047 -0.00025 -0.00335
F10 0.00306 0.01021 -0.00880
F11 0.00532 -0.00166 0.00853
F12 -0.00028 -0.00054 -0.00056
F13 -0.00196 0.00131 -0.00167
F14 0.00034 0.00022 -0.00296
F15 -0.01199 0.00554 -0.00746
F16 -0.00362 0.00606 0.01107
F17 0.00073 -0.00006 0.00001
F18 0.00149 -0.00054 -0.00188
F19 0.00107 -0.00082 -0.00211
F20 0.00181 -0.00076 -0.00099
F21 0.00775 0.00309 -0.00913
F22 0.00022 -0.00050 -0.00208
F23 0.00031 -0.00050 -0.00217
F24 -0.00689 -0.00763 -0.00861
F25 0.04614 -0.04744 0.10516
F26 0.00005 0.00105 -0.00210
F27 -0.00181 0.00127 -0.00223
F28 -0.00002 -0.00024 -0.00231
Ni1 -0.00047 0.00166 0.00183
Ni2 0.00202 0.00009 -0.00011
Ni3 -0.00155 0.00065 0.00417
Ni4 -0.00103 0.00033 0.00458
Ni5 -0.01643 0.01148 -0.03403
Ni6 0.00166 0.02503 -0.03632
Ni7 0.00097 -0.00029 0.00037
Ni8 -0.00076 0.00032 0.00410
Fe1 -0.00010 0.00063 0.00384
Fe2 0.00077 -0.00052 0.00492
Fe3 -0.00147 0.00070 -0.01082
Fe4 -0.01468 -0.00437 -0.02608
Fe5 0.00132 -0.00202 0.00344
Fe6 -0.00040 0.00038 0.00465
Fe7 -0.00118 -0.00069 0.00154
Fe8 0.00064 -0.00046 0.00512
Fe9 0.00146 0.00230 0.00083
Fe10 -0.00170 0.00173 0.00480
O1 0.00012 -0.00040 -0.00149
O2 -0.00230 -0.00225 -0.00274
O3 -0.00078 -0.00026 -0.00079
O4 -0.00263 0.00010 -0.00078

F26 moved by 0.01500 -0.00005 -0.00005
F1 -0.00124 0.00051 0.00119
F2 0.00006 -0.00022 0.00053
F3 0.00789 0.00391 0.00819
F4 -0.00359 -0.00018 0.00016
F5 0.00105 0.00006 0.00176
F6 -0.00074 0.00015 -0.00006
F7 0.00203 0.00236 -0.00033
F8 0.00229 -0.00200 0.00221
F9 -0.00039 0.00041 -0.00078
F10 -0.00091 0.00059 -0.00024
F11 0.00072 -0.00039 0.00001
F12 0.00263 0.00521 0.00096
F13 -0.00093 0.00081 0.00107
F14 0.00115 -0.00029 -0.00020
F15 -0.00232 0.00038 0.00067
F16 0.00050 -0.00048 0.00073
F17 -0.00551 -0.00085 0.00166
F18 0.00237 0.00302 0.00262
F19 0.00027 -0.00035 0.00037
F20 -0.00010 0.00037 0.00081
F21 0.00020 0.00006 0.00053
F22 0.00128 -0.00144 -0.00128
F23 -0.00062 -0.00003 0.00036
F24 -0.00047 -0.00021 0.00018
F25 0.00033 -0.00106 0.00018
F26 -0.10211 0.02482 -0.01814
F27 -0.00106 0.00063 0.00031
F28 0.00082 -0.00073 0.00027
Ni1 0.01005 -0.00142 -0.00072
Ni2 -0.00125 0.00118 -0.00078
Ni3 -0.00002 0.00009 -0.00063
Ni4 0.01070 -0.00204 0.00826
Ni5 -0.00005 -0.00009 -0.00033
Ni6 0.00052 -0.00017 -0.00088
Ni7 0.02651 -0.01297 0.01787
Ni8 0.00081 0.00048 -0.00078
Fe1 -0.00200 -0.00044 0.00157
Fe2 0.00001 -0.00014 -0.00042
Fe3 0.00002 0.00008 -0.00100
Fe4 -0.00024 0.00076 -0.00151
Fe5 -0.00097 -0.00229 -0.00089
Fe6 -0.00001 -0.00087 0.00043
Fe7 0.01257 0.00616 -0.01111
Fe8 0.00002 0.00000 -0.00026
Fe9 0.00382 0.00178 -0.00308
Fe10 -0.00026 0.00009 -0.00049
O1 0.03640 0.00244 -0.00222
O2 0.00107 -0.00291 0.00227
O3 0.00063 -0.01884 -0.00488
O4 -0.00191 -0.00596 -0.00425

F26 moved by -0.01500 0.00005 0.00005
F1 -0.00094 0.00064 0.00082
F2 0.00028 -0.00035 -0.00007
F3 -0.00667 -0.00612 -0.00805
F4 0.00213 0.00193 0.00019
F5 0.00125 -0.00010 0.00114
F6 -0.00097 0.00028 -0.00064
F7 0.00107 0.00204 -0.00037
F8 0.00037 0.00051 -0.00187
F9 -0.00034 0.00016 -0.00128
F10 -0.00071 0.00046 -0.00084
F11 0.00048 -0.00029 -0.00059
F12 -0.00275 -0.00663 0.00097
F13 -0.00134 0.00080 0.00018
F14 0.00095 -0.00016 -0.00081
F15 -0.00266 0.00030 0.00010
F16 0.00073 -0.00063 0.00015
F17 0.00722 0.00066 0.00117
F18 -0.00126 -0.00296 -0.00183
F19 0.00049 -0.00046 -0.00024
F20 -0.00033 0.00052 0.00021
F21 0.00061 0.00025 -0.00029
F22 0.00080 -0.00056 0.00157
F23 -0.00029 0.00001 -0.00012
F24 -0.00025 -0.00036 -0.00043
F25 0.00015 -0.00091 -0.00043
F26 0.10297 -0.02513 0.01918
F27 -0.00092 0.00086 -0.00016
F28 0.00061 -0.00060 -0.00034
Ni1 -0.01114 0.00465 -0.00037
Ni2 0.00532 -0.00097 -0.00425
Ni3 -0.00011 0.00014 0.00053
Ni4 -0.01184 0.00231 -0.00639
Ni5 0.00003 -0.00014 0.00083
Ni6 0.00034 -0.00005 0.00033
Ni7 -0.02737 0.01444 -0.02407
Ni8 -0.00173 -0.00025 0.00036
Fe1 0.00195 0.00194 -0.00263
Fe2 0.00030 -0.00025 0.00080
Fe3 0.00020 -0.00001 0.00023
Fe4 -0.00028 0.00081 -0.00014
Fe5 0.00421 -0.00167 0.00008
Fe6 0.00050 0.00085 -0.00028
Fe7 -0.01452 -0.00626 0.00801
Fe8 0.00012 -0.00013 0.00104
Fe9 0.00234 -0.00109 -0.00325
Fe10 -0.00042 0.00021 0.00076
O1 -0.03609 -0.00328 0.00519
O2 -0.00577 -0.00045 -0.00145
O3 -0.00260 0.01868 0.00918
O4 -0.00412 0.00631 0.00812

F26 moved by -0.00649 0.01352 -0.00001
F1 -0.00110 0.00070 0.00084
F2 0.00027 -0.00033 -0.00007
F3 0.00171 -0.00762 -0.00100
F4 0.00134 0.00376 -0.00352
F5 0.00126 -0.00010 0.00115
F6 -0.00095 0.00027 -0.00066
F7 0.00139 0.00243 -0.00019
F8 -0.00024 -0.00068 -0.00182
F9 -0.00026 0.00010 -0.00130
F10 -0.00069 0.00046 -0.00082
F11 0.00047 -0.00030 -0.00058
F12 0.00377 0.00388 0.00114
F13 -0.00118 0.00107 0.00017
F14 0.00094 -0.00016 -0.00080
F15 -0.00255 0.00031 0.00010
F16 0.00071 -0.00063 0.00014
F17 0.00299 0.00827 -0.00532
F18 0.00109 -0.00195 0.00096
F19 0.00048 -0.00045 -0.00026
F20 -0.00032 0.00051 0.00021
F21 0.00039 -0.00015 -0.00033
F22 0.00039 -0.00062 0.00170
F23 -0.00040 0.00006 -0.00011
F24 -0.00025 -0.00036 -0.00042
F25 0.00014 -0.00089 -0.00040
F26 0.06807 -0.09183 0.01522
F27 -0.00106 0.00062 -0.00016
F28 0.00062 -0.00059 -0.00033
Ni1 -0.00401 0.02425 0.00856
Ni2 0.00368 -0.00174 -0.00463
Ni3 -0.00011 0.00014 0.00053
Ni4 -0.00664 0.01000 -0.00573
Ni5 0.00003 -0.00014 0.00082
Ni6 0.00037 0.00003 0.00036
Ni7 -0.02641 0.02100 -0.02473
Ni8 -0.00105 -0.00071 -0.00051
Fe1 0.00017 -0.00216 -0.00166
Fe2 0.00028 -0.00029 0.00080
Fe3 0.00019 -0.00001 0.00023
Fe4 -0.00029 0.00069 -0.00022
Fe5 0.00233 -0.00041 0.00035
Fe6 -0.00031 0.00138 0.00073
Fe7 -0.00387 0.00518 0.00058
Fe8 0.00014 -0.00009 0.00104
Fe9 0.00377 -0.00199 -0.00291
Fe10 -0.00043 0.00021 0.00075
O1 -0.01668 -0.00676 0.00816
O2 -0.00544 0.00205 -0.00081
O3 -0.01373 0.03472 0.00630
O4 -0.00904 -0.00118 0.00842

F26 moved by 0.00649 -0.01352 0.00001
F1 -0.00106 0.00045 0.00116
F2 0.00006 -0.00023 0.00053
F3 -0.00037 0.00553 0.00143
F4 -0.00281 -0.00203 0.00400
F5 0.00105 0.00006 0.00176
F6 -0.00074 0.00015 -0.00007
F7 0.00171 0.00197 -0.00051
F8 0.00293 -0.00072 0.00218
F9 -0.00047 0.00048 -0.00077
F10 -0.00090 0.00058 -0.00024
F11 0.00071 -0.00037 0.00001
F12 -0.00393 -0.00528 0.00082
F13 -0.00111 0.00052 0.00105
F14 0.00114 -0.00029 -0.00020
F15 -0.00243 0.00037 0.00065
F16 0.00050 -0.00047 0.00072
F17 -0.00119 -0.00832 0.00793
F18 -0.00001 0.00195 -0.00028
F19 0.00027 -0.00034 0.00036
F20 -0.00010 0.00037 0.00081
F21 0.00043 0.00046 0.00057
F22 0.00166 -0.00140 -0.00139
F23 -0.00051 -0.00010 0.00038
F24 -0.00046 -0.00022 0.00018
F25 0.00032 -0.00107 0.00018
F26 -0.06524 0.09488 -0.01340
F27 -0.00091 0.00088 0.00030
F28 0.00082 -0.00073 0.00027
Ni1 0.00290 -0.02319 -0.01118
Ni2 0.00030 0.00178 -0.00043
Ni3 -0.00002 0.00009 -0.00062
Ni4 0.00529 -0.00976 0.00744
Ni5 -0.00005 -0.00008 -0.00032
Ni6 0.00049 -0.00024 -0.00090
Ni7 0.02513 -0.01953 0.01834
Ni8 0.00012 0.00094 0.00008
Fe1 -0.00011 0.00378 0.00057
Fe2 0.00003 -0.00011 -0.00041
Fe3 0.00003 0.00008 -0.00100
Fe4 -0.00023 0.00087 -0.00143
Fe5 0.00090 -0.00355 -0.00121
Fe6 0.00082 -0.00141 -0.00057
Fe7 0.00072 -0.00601 -0.00257
Fe8 0.00000 -0.00004 -0.00025
Fe9 0.00241 0.00267 -0.00339
Fe10 -0.00026 0.00009 -0.00048
O1 0.01643 0.00588 -0.00521
O2 0.00058 -0.00560 0.00155
O3 0.01201 -0.03544 -0.00194
O4 0.00314 0.00168 -0.00456

F26 moved by -0.00111 -0.00084 0.01494
F1 -0.00046 0.00023 0.00257
F2 -0.00044 0.00010 0.00192
F3 0.00837 0.00164 0.00498
F4 -0.00235 -0.00686 0.00677
F5 0.00053 0.00038 0.00317
F6 -0.00026 -0.00014 0.00128
F7 0.00058 0.00274 0.00176
F8 0.00320 -0.00167 0.00024
F9 -0.00101 0.00063 0.00063
F10 -0.00139 0.00088 0.00111
F11 0.00121 -0.00073 0.00141
F12 -0.00061 -0.00171 -0.00595
F13 -0.00075 0.00037 0.00240
F14 0.00165 -0.00062 0.00119
F15 -0.00191 -0.00011 0.00205
F16 0.00006 -0.00018 0.00207
F17 0.00221 -0.00862 0.00588
F18 0.00579 0.00436 0.00312
F19 -0.00019 -0.00004 0.00173
F20 0.00041 0.00004 0.00220
F21 -0.00007 0.00056 0.00160
F22 -0.00113 0.00074 0.00173
F23 -0.00088 0.00032 0.00178
F24 -0.00095 0.00012 0.00158
F25 0.00082 -0.00132 0.00153
F26 -0.01259 0.01113 -0.09281
F27 -0.00039 0.00051 0.00173
F28 0.00135 -0.00103 0.00167
Ni1 0.00114 0.01719 0.02862
Ni2 0.00139 0.00079 0.00787
Ni3 0.00017 -0.00003 -0.00326
Ni4 -0.00672 0.00229 0.01313
Ni5 -0.00026 0.00002 -0.00297
Ni6 0.00059 -0.00028 -0.00340
Ni7 0.02076 -0.01330 0.02832
Ni8 -0.00009 -0.00076 -0.00323
Fe1 -0.00073 0.00124 0.00901
Fe2 -0.00027 0.00004 -0.00331
Fe3 -0.00037 0.00033 -0.00383
Fe4 0.00031 0.00044 -0.00425
Fe5 0.00197 -0.00124 -0.00371
Fe6 0.00221 -0.00036 -0.00402
Fe7 -0.01287 -0.00714 0.02226
Fe8 -0.00036 0.00021 -0.00309
Fe9 0.00220 -0.00031 -0.00633
Fe10 0.00013 -0.00016 -0.00331
O1 0.00202 0.00443 -0.01498
O2 -0.00019 -0.00312 -0.00270
O3 -0.00148 -0.00742 -0.01393
O4 -0.01034 0.00538 0.00775

F26 moved by 0.00111 0.00084 -0.01494
F1 -0.00170 0.00090 -0.00057
F2 0.00080 -0.00066 -0.00143
F3 -0.00731 -0.00377 -0.00478
F4 0.00090 0.00835 -0.00611
F5 0.00176 -0.00042 -0.00026
F6 -0.00144 0.00056 -0.00198
F7 0.00250 0.00169 -0.00248
F8 -0.00049 0.00021 0.00004
F9 0.00026 -0.00005 -0.00269
F10 -0.00022 0.00017 -0.00217
F11 -0.00002 0.00006 -0.00196
F12 0.00049 0.00036 0.00789
F13 -0.00155 0.00121 -0.00116
F14 0.00044 0.00016 -0.00219
F15 -0.00305 0.00077 -0.00127
F16 0.00116 -0.00093 -0.00118
F17 -0.00059 0.00873 -0.00328
F18 -0.00453 -0.00425 -0.00230
F19 0.00094 -0.00075 -0.00163
F20 -0.00083 0.00085 -0.00116
F21 0.00087 -0.00024 -0.00137
F22 0.00312 -0.00271 -0.00138
F23 -0.00003 -0.00036 -0.00148
F24 0.00025 -0.00070 -0.00179
F25 -0.00035 -0.00064 -0.00174
F26 0.01264 -0.00888 0.09284
F27 -0.00158 0.00100 -0.00158
F28 0.00011 -0.00029 -0.00172
Ni1 -0.00225 -0.01519 -0.03044
Ni2 0.00261 -0.00067 -0.01300
Ni3 -0.00030 0.00026 0.00315
Ni4 0.00511 -0.00181 -0.01148
Ni5 0.00024 -0.00025 0.00344
Ni6 0.00026 0.00006 0.00284
Ni7 -0.01984 0.01341 -0.03294
Ni8 -0.00083 0.00096 0.00278
Fe1 0.00069 0.00038 -0.00985
Fe2 0.00058 -0.00044 0.00368
Fe3 0.00059 -0.00026 0.00302
Fe4 -0.00083 0.00113 0.00256
Fe5 0.00125 -0.00275 0.00282
Fe6 -0.00166 0.00032 0.00413
Fe7 0.01079 0.00679 -0.02495
Fe8 0.00050 -0.00034 0.00387
Fe9 0.00400 0.00105 0.00000
Fe10 -0.00080 0.00046 0.00356
O1 -0.00215 -0.00528 0.01782
O2 -0.00458 -0.00034 0.00371
O3 -0.00051 0.00722 0.01813
O4 0.00459 -0.00514 -0.00402

F27 moved by 0.01500 -0.00005 -0.00005
F1 -0.00079 0.00039 0.00184
F2 -0.00015 -0.00011 0.00109
F3 0.00071 -0.00107 0.00070
F4 -0.00519 0.00410 0.00484
F5 -0.00250 -0.00121 0.00228
F6 -0.00037 0.00028 0.00073
F7 0.00119 0.00250 0.00056
F8 0.00194 0.00155 -0.00022
F9 0.02630 -0.00083 -0.01094
F10 -0.00125 0.00065 0.00023
F11 0.00091 -0.00053 0.00057
F12 0.00010 -0.00064 0.00141
F13 0.00079 0.01057 -0.00366
F14 0.00201 -0.00103 0.00192
F15 -0.00217 0.00014 0.00126
F16 0.00034 -0.00035 0.00128
F17 0.00084 -0.00008 0.00193
F18 0.00340 0.00258 -0.00618
F19 0.00347 0.00651 0.00766
F20 -0.00011 0.00006 0.00133
F21 0.00006 0.00041 0.00099
F22 0.00582 -0.00955 0.00994
F23 0.00215 -0.01300 -0.00461
F24 -0.00050 -0.00007 0.00065
F25 0.00053 -0.00117 0.00071
F26 0.00028 0.00077 0.00010
F27 -0.09551 0.00683 -0.05427
F28 0.00101 -0.00105 -0.00177
Ni1 -0.00062 0.00159 -0.00159
Ni2 0.00212 0.00016 -0.00343
Ni3 0.00212 0.00009 -0.00206
Ni4 -0.00036 0.00239 0.00085
Ni5 -0.00026 -0.00001 -0.00138
Ni6 0.00054 -0.00021 -0.00190
Ni7 0.00083 -0.00033 -0.00330
Ni8 0.01098 0.00119 0.00489
Fe1 -0.00301 0.00054 -0.00213
Fe2 -0.00341 -0.00052 0.00440
Fe3 -0.00012 0.00023 -0.00210
Fe4 -0.00002 0.00064 -0.00255
Fe5 0.00158 -0.00208 -0.00212
Fe6 0.02228 0.01089 0.01849
Fe7 -0.00162 -0.00034 -0.00184
Fe8 0.02958 -0.01780 0.03002
Fe9 0.00305 0.00025 -0.00483
Fe10 -0.00060 -0.00088 -0.00041
O1 0.00034 -0.00061 0.00214
O2 -0.00236 -0.00166 0.00155
O3 -0.00136 -0.00051 0.00378
O4 -0.00300 0.00027 0.00311

F27 moved by -0.01500 0.00005 0.00005
F1 -0.00138 0.00076 0.00017
F2 0.00048 -0.00046 -0.00063
F3 0.00054 -0.00099 -0.00035
F4 0.00379 -0.00236 -0.00440
F5 0.00484 0.00122 0.00056
F6 -0.00133 0.00015 -0.00144
F7 0.00192 0.00191 -0.00126
F8 0.00074 -0.00305 0.00051
F9 -0.02706 0.00143 0.00901
F10 -0.00035 0.00040 -0.00129
F11 0.00028 -0.00015 -0.00113
F12 -0.00023 -0.00075 0.00056
F13 -0.00312 -0.00898 0.00486
F14 0.00014 0.00053 -0.00288
F15 -0.00280 0.00054 -0.00049
F16 0.00088 -0.00076 -0.00041
F17 0.00082 -0.00006 0.00085
F18 -0.00235 -0.00251 0.00688
F19 -0.00277 -0.00726 -0.00746
F20 -0.00031 0.00083 -0.00031
F21 0.00076 -0.00010 -0.00075
F22 -0.00374 0.00771 -0.00986
F23 -0.00300 0.01295 0.00483
F24 -0.00020 -0.00051 -0.00088
F25 -0.00006 -0.00079 -0.00095
F26 0.00043 0.00099 -0.00106
F27 0.09444 -0.00233 0.05382
F28 0.00043 -0.00027 0.00171
Ni1 -0.00041 0.00157 0.00044
Ni2 0.00188 -0.00003 -0.00166
Ni3 -0.00224 0.00017 0.00197
Ni4 -0.00194 -0.00153 0.00004
Ni5 0.00024 -0.00022 0.00188
Ni6 0.00032 -0.00001 0.00135
Ni7 0.00098 -0.00013 -0.00107
Ni8 -0.01197 -0.00128 -0.00513
Fe1 0.00300 0.00104 0.00109
Fe2 0.00371 0.00000 -0.00405
Fe3 0.00034 -0.00016 0.00132
Fe4 -0.00050 0.00093 0.00089
Fe5 0.00164 -0.00190 0.00128
Fe6 -0.02397 -0.01232 -0.01990
Fe7 -0.00146 -0.00048 -0.00026
Fe8 -0.02808 0.01629 -0.02715
Fe9 0.00313 0.00046 -0.00149
Fe10 -0.00012 0.00117 0.00070
O1 -0.00044 -0.00027 0.00082
O2 -0.00237 -0.00182 -0.00067
O3 -0.00058 0.00029 0.00055
O4 -0.00294 0.00012 0.00081

F27 moved by -0.00649 0.01352 -0.00001
F1 -0.00136 0.00072 0.00010
F2 0.00055 -0.00041 -0.00063
F3 0.00058 -0.00100 -0.00041
F4 -0.00049 0.00456 0.00683
F5 0.00648 0.00471 -0.00461
F6 -0.00104 0.00048 -0.00151
F7 0.00182 0.00185 -0.00130
F8 0.00276 0.00171 -0.00016
F9 -0.01249 -0.00159 0.00362
F10 -0.00052 0.00044 -0.00132
F11 0.00028 -0.00013 -0.00117
F12 -0.00010 -0.00049 0.00049
F13 0.00775 0.00705 0.00496
F14 0.00009 -0.00168 -0.00211
F15 -0.00282 0.00050 -0.00047
F16 0.00089 -0.00076 -0.00043
F17 0.00076 -0.00005 0.00087
F18 0.00473 -0.00311 -0.00314
F19 -0.00035 -0.00696 -0.00290
F20 -0.00053 0.00049 -0.00041
F21 0.00074 -0.00009 -0.00078
F22 -0.00998 -0.00137 -0.00985
F23 -0.01131 0.02581 0.01118
F24 -0.00007 -0.00054 -0.00090
F25 -0.00008 -0.00075 -0.00092
F26 0.00028 0.00074 -0.00098
F27 0.04293 -0.10212 0.06491
F28 0.00009 -0.00064 0.00163
Ni1 -0.00050 0.00161 0.00024
Ni2 0.00203 0.00017 -0.00163
Ni3 -0.00128 0.00002 0.00087
Ni4 0.00074 0.00180 0.00004
Ni5 0.00022 -0.00029 0.00192
Ni6 0.00030 -0.00001 0.00139
Ni7 0.00090 -0.00031 -0.00110
Ni8 -0.00335 0.04370 -0.02804
Fe1 0.00083 -0.00220 0.00134
Fe2 0.00098 -0.00190 -0.00502
Fe3 0.00043 -0.00011 0.00137
Fe4 -0.00050 0.00094 0.00091
Fe5 0.00162 -0.00187 0.00132
Fe6 0.00261 0.00860 -0.00579
Fe7 -0.00132 -0.00055 0.00003
Fe8 -0.02794 0.02292 -0.03036
Fe9 0.00313 0.00046 -0.00144
Fe10 -0.00189 0.00174 0.00212
O1 -0.00018 -0.00072 -0.00012
O2 -0.00226 -0.00179 -0.00068
O3 -0.00120 0.00030 0.00128
O4 -0.00295 0.00007 0.00077

F27 moved by 0.00649 -0.01352 0.00001
F1 -0.00075 0.00034 0.00181
F2 -0.00009 -0.00004 0.00114
F3 0.00067 -0.00104 0.00074
F4 -0.00094 -0.00288 -0.00648
F5 -0.00412 -0.00481 0.00779
F6 -0.00063 -0.00010 0.00075
F7 0.00107 0.00245 0.00056
F8 -0.00004 -0.00310 0.00042
F9 0.01177 0.00223 -0.00584
F10 -0.00109 0.00059 0.00027
F11 0.00094 -0.00051 0.00057
F12 -0.00001 -0.00086 0.00148
F13 -0.01025 -0.00553 -0.00382
F14 0.00217 0.00094 0.00134
F15 -0.00218 0.00010 0.00130
F16 0.00032 -0.00034 0.00128
F17 0.00088 -0.00008 0.00190
F18 -0.00361 0.00290 0.00400
F19 0.00109 0.00607 0.00251
F20 0.00013 0.00039 0.00139
F21 0.00003 0.00042 0.00102
F22 0.01178 -0.00078 0.00998
F23 0.01032 -0.02577 -0.01041
F24 -0.00067 -0.00001 0.00065
F25 0.00051 -0.00114 0.00080
F26 0.00043 0.00101 0.00001
F27 -0.04732 0.10068 -0.06464
F28 0.00166 -0.00055 -0.00157
Ni1 -0.00051 0.00158 -0.00144
Ni2 0.00197 -0.00006 -0.00347
Ni3 0.00100 0.00035 -0.00087
Ni4 -0.00305 -0.00093 0.00087
Ni5 -0.00023 0.00005 -0.00145
Ni6 0.00053 -0.00021 -0.00194
Ni7 0.00097 -0.00014 -0.00318
Ni8 0.00274 -0.03953 0.02489
Fe1 -0.00077 0.00380 -0.00237
Fe2 -0.00057 0.00157 0.00538
Fe3 -0.00019 0.00018 -0.00214
Fe4 -0.00001 0.00063 -0.00262
Fe5 0.00156 -0.00206 -0.00219
Fe6 -0.00189 -0.00851 0.00612
Fe7 -0.00176 -0.00031 -0.00212
Fe8 0.03007 -0.02402 0.03350
Fe9 0.00306 0.00025 -0.00483
Fe10 0.00111 -0.00144 -0.00190
O1 0.00006 -0.00002 0.00311
O2 -0.00236 -0.00174 0.00157
O3 -0.00087 -0.00043 0.00298
O4 -0.00292 0.00037 0.00312

F27 moved by -0.00111 -0.00084 0.01494
F1 -0.00026 0.00005 0.00329
F2 -0.00067 0.00027 0.00261
F3 0.00079 -0.00112 0.00170
F4 -0.00122 0.00756 0.00674
F5 -0.00420 -0.00858 0.00888
F6 -0.00016 -0.00017 0.00209
F7 0.00051 0.00301 0.00215
F8 0.00114 -0.00164 -0.00361
F9 0.00717 -0.00077 -0.01078
F10 -0.00155 0.00096 0.00168
F11 0.00150 -0.00086 0.00208
F12 0.00030 -0.00095 0.00263
F13 -0.00664 0.00181 -0.00871
F14 0.00345 -0.00105 0.00058
F15 -0.00162 -0.00022 0.00280
F16 -0.00019 -0.00002 0.00274
F17 0.00095 -0.00010 0.00285
F18 -0.00694 -0.00301 0.00977
F19 0.00715 0.00827 0.00809
F20 0.00051 -0.00003 0.00285
F21 -0.00056 0.00087 0.00254
F22 0.01141 -0.00584 0.00831
F23 0.00433 -0.00755 -0.01118
F24 -0.00112 0.00021 0.00212
F25 0.00103 -0.00149 0.00221
F26 0.00060 0.00076 0.00116
F27 -0.04888 0.05196 -0.10828
F28 -0.00083 0.00054 0.00118
Ni1 -0.00050 0.00157 -0.00321
Ni2 0.00193 0.00007 -0.00498
Ni3 0.00120 -0.00092 -0.00433
Ni4 0.00035 -0.00100 -0.00346
Ni5 -0.00040 0.00012 -0.00430
Ni6 0.00072 -0.00037 -0.00476
Ni7 0.00088 -0.00018 -0.00478
Ni8 -0.00183 -0.02560 0.03680
Fe1 0.00059 0.00147 -0.00424
Fe2 0.00113 -0.00094 0.01158
Fe3 -0.00063 0.00048 -0.00529
Fe4 0.00039 0.00037 -0.00560
Fe5 0.00150 -0.00222 -0.00514
Fe6 0.00990 0.00376 0.02366
Fe7 -0.00194 -0.00022 -0.00375
Fe8 0.02336 -0.01739 0.03703
Fe9 0.00299 0.00007 -0.00774
Fe10 0.00160 -0.00062 -0.00442
O1 -0.00020 0.00003 0.00468
O2 -0.00242 -0.00162 0.00349
O3 -0.00164 -0.00024 0.00520
O4 -0.00296 0.00051 0.00508

F27 moved by 0.00111 0.00084 -0.01494
F1 -0.00189 0.00108 -0.00131
F2 0.00104 -0.00081 -0.00214
F3 0.00046 -0.00093 -0.00135
F4 -0.00021 -0.00603 -0.00644
F5 0.00647 0.00830 -0.00572
F6 -0.00153 0.00058 -0.00282
F7 0.00254 0.00136 -0.00285
F8 0.00157 0.00023 0.00401
F9 -0.00792 0.00132 0.00862
F10 -0.00005 0.00008 -0.00274
F11 -0.00030 0.00019 -0.00266
F12 -0.00043 -0.00042 -0.00066
F13 0.00423 -0.00025 0.00989
F14 -0.00137 0.00057 -0.00158
F15 -0.00335 0.00087 -0.00201
F16 0.00140 -0.00108 -0.00188
F17 0.00071 -0.00004 -0.00006
F18 0.00829 0.00312 -0.00929
F19 -0.00620 -0.00887 -0.00791
F20 -0.00092 0.00091 -0.00183
F21 0.00137 -0.00055 -0.00228
F22 -0.00967 0.00395 -0.00824
F23 -0.00522 0.00740 0.01147
F24 0.00041 -0.00079 -0.00236
F25 -0.00058 -0.00045 -0.00241
F26 0.00010 0.00100 -0.00212
F27 0.04549 -0.05103 0.10816
F28 0.00230 -0.00180 -0.00119
Ni1 -0.00052 0.00159 0.00205
Ni2 0.00207 0.00006 -0.00011
Ni3 -0.00134 0.00115 0.00425
Ni4 -0.00269 0.00191 0.00434
Ni5 0.00039 -0.00034 0.00479
Ni6 0.00013 0.00015 0.00421
Ni7 0.00095 -0.00027 0.00044
Ni8 0.00085 0.02784 -0.03811
Fe1 -0.00062 0.00011 0.00320
Fe2 -0.00082 0.00056 -0.01103
Fe3 0.00085 -0.00041 0.00451
Fe4 -0.00092 0.00120 0.00392
Fe5 0.00170 -0.00174 0.00429
Fe6 -0.00980 -0.00395 -0.02355
Fe7 -0.00114 -0.00061 0.00165
Fe8 -0.02127 0.01599 -0.03490
Fe9 0.00319 0.00064 0.00144
Fe10 -0.00228 0.00092 0.00468
O1 0.00009 -0.00087 -0.00171
O2 -0.00226 -0.00186 -0.00260
O3 -0.00031 0.00007 -0.00088
O4 -0.00296 -0.00010 -0.00117

F28 moved by 0.01500 -0.00005 -0.00005
F1 -0.00079 0.00034 0.00183
F2 0.00041 0.00005 0.00099
F3 0.00069 -0.00106 0.00073
F4 -0.00107 0.00103 0.00091
F5 0.00473 -0.01157 -0.00295
F6 0.00079 0.00260 -0.00012
F7 0.00111 0.00244 0.00056
F8 0.00161 -0.00079 0.00129
F9 0.00149 0.00674 0.00473
F10 -0.00576 0.00296 0.00344
F11 0.00111 -0.00033 0.00038
F12 0.00004 -0.00074 0.00155
F13 -0.00319 -0.00054 0.00160
F14 0.00279 0.01064 -0.00491
F15 -0.00220 0.00015 0.00131
F16 0.00005 -0.00061 0.00168
F17 0.00086 -0.00008 0.00190
F18 0.00029 0.00012 0.00119
F19 0.02889 0.00147 -0.01174
F20 0.00437 -0.00876 0.00952
F21 0.00003 0.00042 0.00101
F22 0.00116 -0.00124 0.00110
F23 -0.00672 -0.00419 0.00382
F24 0.00262 0.00104 -0.00639
F25 0.00023 -0.00124 0.00063
F26 0.00047 0.00081 0.00013
F27 -0.00065 0.00003 -0.00144
F28 -0.10769 -0.00711 -0.06061
Ni1 -0.00050 0.00159 -0.00155
Ni2 0.00197 0.00006 -0.00349
Ni3 0.04025 0.01617 0.02710
Ni4 -0.00134 0.00054 -0.00113
Ni5 0.00043 0.00229 0.00045
Ni6 0.00069 -0.00029 -0.00186
Ni7 0.00092 -0.00021 -0.00309
Ni8 0.00046 -0.00097 -0.00128
Fe1 0.00001 0.00093 -0.00212
Fe2 0.03143 -0.01432 0.02906
Fe3 -0.00326 -0.00026 -0.00248
Fe4 -0.00003 0.00059 -0.00269
Fe5 0.00157 -0.00209 -0.00215
Fe6 0.00231 -0.00110 -0.00178
Fe7 -0.00169 -0.00035 -0.00202
Fe8 -0.00178 0.00007 0.00561
Fe9 0.00305 0.00024 -0.00481
Fe10 0.00636 0.00623 0.00555
O1 -0.00011 -0.00039 0.00267
O2 -0.00236 -0.00170 0.00155
O3 -0.00109 0.00001 0.00324
O4 -0.00295 0.00035 0.00307

F28 moved by -0.01500 0.00005 0.00005
F1 -0.00134 0.00073 0.00008
F2 0.00006 -0.00050 -0.00050
F3 0.00056 -0.00099 -0.00040
F4 -0.00027 0.00064 -0.00058
F5 -0.00225 0.01164 0.00609
F6 -0.00245 -0.00210 -0.00059
F7 0.00180 0.00185 -0.00129
F8 0.00101 -0.00064 -0.00098
F9 -0.00236 -0.00627 -0.00702
F10 0.00408 -0.00196 -0.00459
F11 0.00013 -0.00032 -0.00102
F12 -0.00014 -0.00062 0.00039
F13 0.00008 0.00212 -0.00079
F14 -0.00074 -0.01103 0.00388
F15 -0.00283 0.00048 -0.00048
F16 0.00118 -0.00050 -0.00083
F17 0.00078 -0.00005 0.00084
F18 0.00084 -0.00029 -0.00040
F19 -0.02772 -0.00189 0.01126
F20 -0.00476 0.00943 -0.00831
F21 0.00074 -0.00010 -0.00077
F22 0.00084 -0.00080 -0.00073
F23 0.00541 0.00369 -0.00295
F24 -0.00334 -0.00166 0.00614
F25 0.00022 -0.00065 -0.00078
F26 0.00024 0.00094 -0.00111
F27 -0.00127 0.00151 0.00163
F28 0.10784 0.00244 0.06065
Ni1 -0.00051 0.00160 0.00037
Ni2 0.00202 0.00005 -0.00159
Ni3 -0.03701 -0.01406 -0.02453
Ni4 -0.00099 0.00036 0.00206
Ni5 -0.00047 -0.00252 0.00006
Ni6 0.00015 0.00007 0.00133
Ni7 0.00095 -0.00024 -0.00118
Ni8 -0.00104 0.00120 0.00069
Fe1 0.00002 0.00068 0.00112
Fe2 -0.03274 0.01523 -0.03090
Fe3 0.00347 0.00035 0.00175
Fe4 -0.00049 0.00097 0.00100
Fe5 0.00163 -0.00187 0.00132
Fe6 -0.00183 0.00085 0.00201
Fe7 -0.00140 -0.00051 -0.00006
Fe8 0.00193 -0.00007 -0.00481
Fe9 0.00313 0.00045 -0.00142
Fe10 -0.00697 -0.00552 -0.00549
O1 0.00000 -0.00036 0.00033
O2 -0.00227 -0.00181 -0.00070
O3 -0.00097 -0.00011 0.00099
O4 -0.00293 0.00010 0.00078

F28 moved by -0.00649 0.01352 -0.00001
F1 -0.00138 0.00074 0.00017
F2 0.00035 -0.00090 -0.00097
F3 0.00056 -0.00100 -0.00038
F4 -0.00042 0.00080 -0.00057
F5 -0.01160 0.02382 0.01149
F6 0.00091 0.00187 0.00008
F7 0.00191 0.00192 -0.00126
F8 0.00119 -0.00028 -0.00095
F9 0.00005 -0.00336 -0.00188
F10 0.00034 0.00397 0.00625
F11 0.00037 0.00007 -0.00102
F12 -0.00015 -0.00064 0.00041
F13 -0.00185 0.00135 -0.00163
F14 0.00911 0.00576 0.00378
F15 -0.00278 0.00054 -0.00048
F16 0.00073 -0.00024 -0.00033
F17 0.00079 -0.00005 0.00086
F18 0.00094 -0.00033 -0.00040
F19 -0.01249 -0.00379 0.00520
F20 -0.00965 0.00116 -0.00819
F21 0.00074 -0.00009 -0.00076
F22 0.00067 -0.00110 -0.00065
F23 0.00453 0.00587 -0.00780
F24 0.00431 -0.00295 -0.00488
F25 0.00000 -0.00112 -0.00086
F26 0.00024 0.00095 -0.00109
F27 -0.00146 0.00081 0.00179
F28 0.04425 -0.08420 0.05219
Ni1 -0.00051 0.00158 0.00037
Ni2 0.00202 0.00006 -0.00161
Ni3 -0.00421 0.01072 -0.00518
Ni4 -0.00103 0.00030 0.00200
Ni5 0.00158 0.00132 -0.00010
Ni6 0.00029 -0.00003 0.00144
Ni7 0.00092 -0.00024 -0.00124
Ni8 -0.00157 0.00206 0.00184
Fe1 -0.00002 0.00077 0.00107
Fe2 -0.02679 0.01752 -0.02763
Fe3 0.00136 -0.00295 0.00169
Fe4 -0.00063 0.00106 0.00086
Fe5 0.00164 -0.00190 0.00128
Fe6 -0.00055 -0.00055 0.00057
Fe7 -0.00139 -0.00048 -0.00007
Fe8 0.00135 -0.00335 -0.00387
Fe9 0.00313 0.00046 -0.00150
Fe10 0.00040 0.02636 -0.01961
O1 0.00000 -0.00043 0.00034
O2 -0.00233 -0.00180 -0.00066
O3 -0.00090 -0.00018 0.00106
O4 -0.00297 0.00008 0.00084

F28 moved by 0.00649 -0.01352 0.00001
F1 -0.00077 0.00040 0.00181
F2 0.00001 0.00035 0.00143
F3 0.00068 -0.00106 0.00072
F4 -0.00099 0.00092 0.00097
F5 0.01400 -0.02388 -0.00870
F6 -0.00267 -0.00149 -0.00078
F7 0.00115 0.00247 0.00054
F8 0.00148 -0.00116 0.00125
F9 -0.00078 0.00398 -0.00014
F10 -0.00187 -0.00298 -0.00730
F11 0.00082 -0.00074 0.00044
F12 0.00002 -0.00074 0.00155
F13 -0.00062 0.00026 0.00278
F14 -0.00703 -0.00625 -0.00474
F15 -0.00219 0.00013 0.00125
F16 0.00049 -0.00087 0.00119
F17 0.00086 -0.00009 0.00191
F18 0.00019 0.00032 0.00112
F19 0.01325 0.00310 -0.00514
F20 0.00938 -0.00019 0.00938
F21 0.00006 0.00040 0.00100
F22 0.00138 -0.00091 0.00095
F23 -0.00543 -0.00601 0.00808
F24 -0.00503 0.00241 0.00462
F25 0.00046 -0.00083 0.00064
F26 0.00046 0.00081 0.00012
F27 -0.00051 0.00070 -0.00164
F28 -0.04041 0.08514 -0.05178
Ni1 -0.00051 0.00158 -0.00152
Ni2 0.00198 0.00006 -0.00347
Ni3 0.00381 -0.01068 0.00493
Ni4 -0.00129 0.00058 -0.00109
Ni5 -0.00162 -0.00153 0.00061
Ni6 0.00056 -0.00019 -0.00197
Ni7 0.00090 -0.00021 -0.00310
Ni8 0.00071 -0.00182 -0.00229
Fe1 -0.00001 0.00081 -0.00209
Fe2 0.02536 -0.01730 0.02603
Fe3 -0.00116 0.00303 -0.00247
Fe4 0.00011 0.00051 -0.00251
Fe5 0.00156 -0.00208 -0.00211
Fe6 0.00108 0.00046 -0.00041
Fe7 -0.00168 -0.00034 -0.00200
Fe8 -0.00132 0.00316 0.00471
Fe9 0.00305 0.00024 -0.00480
Fe10 -0.00145 -0.02870 0.02151
O1 -0.00010 -0.00043 0.00261
O2 -0.00236 -0.00169 0.00154
O3 -0.00104 -0.00002 0.00325
O4 -0.00296 0.00033 0.00306

F28 moved by -0.00111 -0.00084 0.01494
F1 -0.00025 0.00004 0.00327
F2 -0.00061 0.00074 0.00246
F3 0.00080 -0.00112 0.00168
F4 -0.00160 0.00137 0.00246
F5 0.00720 -0.00867 -0.00909
F6 -0.00084 0.00010 -0.00484
F7 0.00050 0.00299 0.00213
F8 0.00197 -0.00126 0.00261
F9 0.00420 0.00796 0.00486
F10 -0.00049 0.00817 0.00811
F11 0.00175 -0.00106 0.00223
F12 0.00017 -0.00085 0.00257
F13 0.00035 -0.00099 0.00163
F14 -0.00408 0.00105 -0.00971
F15 -0.00162 -0.00021 0.00277
F16 -0.00051 -0.00028 0.00264
F17 0.00094 -0.00012 0.00284
F18 -0.00034 0.00052 0.00260
F19 0.00670 -0.00094 -0.01052
F20 0.00882 -0.00452 0.00743
F21 -0.00057 0.00087 0.00253
F22 0.00174 -0.00137 0.00240
F23 -0.00526 -0.00999 0.00926
F24 -0.00783 -0.00212 0.00845
F25 0.00098 -0.00141 0.00218
F26 0.00065 0.00070 0.00119
F27 -0.00268 0.00181 0.00123
F28 -0.05110 0.03320 -0.10323
Ni1 -0.00050 0.00156 -0.00318
Ni2 0.00193 0.00007 -0.00509
Ni3 0.01768 0.00873 0.03345
Ni4 -0.00133 0.00059 -0.00385
Ni5 0.00166 -0.00147 -0.00381
Ni6 0.00064 -0.00034 -0.00475
Ni7 0.00087 -0.00018 -0.00475
Ni8 0.00126 -0.00074 -0.00473
Fe1 0.00001 0.00098 -0.00508
Fe2 0.02117 -0.01187 0.03337
Fe3 -0.00027 0.00041 -0.00435
Fe4 0.00030 0.00043 -0.00549
Fe5 0.00150 -0.00223 -0.00512
Fe6 0.00156 -0.00135 -0.00408
Fe7 -0.00193 -0.00021 -0.00371
Fe8 0.00138 0.00001 0.01140
Fe9 0.00299 0.00007 -0.00771
Fe10 -0.00119 -0.01766 0.02692
O1 -0.00020 -0.00042 0.00460
O2 -0.00240 -0.00161 0.00350
O3 -0.00118 0.00006 0.00521
O4 -0.00297 0.00052 0.00504

F28 moved by 0.00111 0.00084 -0.01494
F1 -0.00191 0.00111 -0.00129
F2 0.00096 -0.00128 -0.00201
F3 0.00045 -0.00095 -0.00134
F4 0.00017 0.00034 -0.00207
F5 -0.00487 0.00860 0.01209
F6 -0.00084 0.00036 0.00397
F7 0.00259 0.00139 -0.00283
F8 0.00069 -0.00017 -0.00231
F9 -0.00511 -0.00752 -0.00707
F10 -0.00105 -0.00692 -0.00899
F11 -0.00055 0.00038 -0.00280
F12 -0.00031 -0.00054 -0.00061
F13 -0.00279 0.00254 -0.00044
F14 0.00615 -0.00154 0.00871
F15 -0.00336 0.00089 -0.00202
F16 0.00172 -0.00083 -0.00179
F17 0.00072 -0.00002 -0.00007
F18 0.00145 -0.00054 -0.00188
F19 -0.00595 0.00026 0.01063
F20 -0.00898 0.00529 -0.00624
F21 0.00138 -0.00056 -0.00228
F22 0.00032 -0.00064 -0.00211
F23 0.00436 0.01012 -0.00915
F24 0.00691 0.00148 -0.00847
F25 -0.00052 -0.00054 -0.00241
F26 0.00005 0.00106 -0.00217
F27 0.00076 -0.00039 -0.00109
F28 0.05362 -0.03481 0.10372
Ni1 -0.00051 0.00159 0.00203
Ni2 0.00206 0.00006 0.00001
Ni3 -0.01691 -0.00813 -0.03321
Ni4 -0.00098 0.00029 0.00476
Ni5 -0.00165 0.00120 0.00434
Ni6 0.00021 0.00013 0.00421
Ni7 0.00094 -0.00027 0.00041
Ni8 -0.00216 0.00098 0.00430
Fe1 -0.00004 0.00060 0.00405
Fe2 -0.02277 0.01252 -0.03424
Fe3 0.00052 -0.00034 0.00358
Fe4 -0.00083 0.00114 0.00384
Fe5 0.00172 -0.00176 0.00430
Fe6 -0.00106 0.00130 0.00425
Fe7 -0.00116 -0.00061 0.00162
Fe8 -0.00123 -0.00016 -0.01076
Fe9 0.00318 0.00063 0.00140
Fe10 0.00054 0.01685 -0.02632
O1 0.00011 -0.00043 -0.00162
O2 -0.00231 -0.00185 -0.00264
O3 -0.00075 -0.00025 -0.00090
O4 -0.00296 -0.00010 -0.00116

Ni1 moved by 0.01500 -0.00005 -0.00005
F1 0.00027 0.00053 0.00169
F2 0.00009 -0.00027 0.00023
F3 0.03095 -0.01477 0.02211
F4 0.00123 0.00029 -0.00088
F5 0.00115 -0.00001 0.00146
F6 -0.00085 0.00021 -0.00035
F7 -0.00114 0.00224 0.00070
F8 0.00011 -0.00063 0.00004
F9 -0.00029 0.00028 -0.00104
F10 -0.00080 0.00052 -0.00052
F11 0.00058 -0.00040 -0.00026
F12 0.02371 0.00249 -0.01415
F13 -0.00112 0.00088 0.00066
F14 0.00104 -0.00023 -0.00049
F15 -0.00241 -0.00044 0.00104
F16 0.00062 -0.00053 0.00045
F17 -0.00194 0.00066 0.00064
F18 0.00014 -0.00156 0.00137
F19 0.00037 -0.00040 0.00006
F20 -0.00020 0.00044 0.00052
F21 0.00113 0.00133 -0.00059
F22 0.00103 -0.00023 -0.00079
F23 -0.00048 -0.00003 0.00013
F24 -0.00035 -0.00029 -0.00011
F25 0.00034 -0.00096 -0.00014
F26 0.01097 0.00203 0.00191
F27 -0.00109 0.00070 0.00008
F28 0.00073 -0.00066 -0.00002
Ni1 -0.23216 0.01856 -0.01671
Ni2 0.06961 0.00015 0.00070
Ni3 -0.00006 0.00011 -0.00007
Ni4 0.00267 0.00703 0.00829
Ni5 -0.00001 -0.00013 0.00027
Ni6 -0.00006 0.00005 -0.00024
Ni7 0.00304 -0.03207 -0.00838
Ni8 0.00029 0.00009 -0.00040
Fe1 -0.01264 0.00130 -0.00301
Fe2 0.00012 -0.00020 0.00016
Fe3 0.00012 0.00005 -0.00042
Fe4 -0.00008 0.00088 -0.00047
Fe5 0.01340 -0.00148 0.00327
Fe6 -0.00005 -0.00032 -0.00021
Fe7 0.00791 0.02685 0.00431
Fe8 0.00008 -0.00005 0.00037
Fe9 0.00383 -0.00932 -0.01891
Fe10 -0.00034 0.00015 0.00012
O1 -0.00485 -0.00117 0.00276
O2 0.00910 -0.00045 0.00022
O3 0.04236 -0.01637 0.03483
O4 0.03391 0.01511 -0.02028

Ni1 moved by -0.01500 0.00005 0.00005
F1 -0.00242 0.00063 0.00032
F2 0.00024 -0.00030 0.00022
F3 -0.03288 0.01504 -0.02382
F4 -0.00267 0.00141 0.00129
F5 0.00116 -0.00003 0.00144
F6 -0.00085 0.00021 -0.00038
F7 0.00425 0.00213 -0.00141
F8 0.00257 -0.00080 0.00028
F9 -0.00044 0.00030 -0.00103
F10 -0.00079 0.00051 -0.00054
F11 0.00060 -0.00027 -0.00031
F12 -0.02599 -0.00510 0.01795
F13 -0.00117 0.00072 0.00057
F14 0.00104 -0.00022 -0.00051
F15 -0.00257 0.00112 -0.00029
F16 0.00059 -0.00057 0.00041
F17 0.00364 -0.00072 0.00214
F18 0.00099 0.00156 -0.00066
F19 0.00038 -0.00039 0.00004
F20 -0.00021 0.00044 0.00049
F21 -0.00029 -0.00102 0.00083
F22 0.00101 -0.00178 0.00108
F23 -0.00042 -0.00001 0.00014
F24 -0.00035 -0.00029 -0.00013
F25 0.00012 -0.00100 -0.00009
F26 -0.01026 -0.00026 -0.00292
F27 -0.00088 0.00080 0.00006
F28 0.00071 -0.00066 -0.00004
Ni1 0.23135 -0.01720 0.01553
Ni2 -0.06525 0.00004 -0.00562
Ni3 -0.00006 0.00012 -0.00002
Ni4 -0.00508 -0.00617 -0.00732
Ni5 -0.00001 -0.00010 0.00023
Ni6 0.00091 -0.00025 -0.00031
Ni7 -0.00121 0.03166 0.00413
Ni8 -0.00121 0.00013 -0.00004
Fe1 0.01267 0.00037 0.00193
Fe2 0.00020 -0.00021 0.00024
Fe3 0.00010 0.00002 -0.00036
Fe4 -0.00044 0.00069 -0.00119
Fe5 -0.01018 -0.00251 -0.00407
Fe6 0.00057 0.00030 0.00036
Fe7 -0.01100 -0.02769 -0.00639
Fe8 0.00006 -0.00008 0.00042
Fe9 0.00223 0.01000 0.01249
Fe10 -0.00034 0.00015 0.00016
O1 0.00476 0.00018 0.00014
O2 -0.01383 -0.00279 0.00072
O3 -0.04259 0.01458 -0.02777
O4 -0.03675 -0.01273 0.02156

Ni1 moved by -0.00649 0.01352 -0.00001
F1 -0.00146 0.00139 0.00114
F2 0.00018 -0.00022 0.00020
F3 -0.02848 0.02154 -0.02381
F4 -0.00151 0.00326 0.00100
F5 0.00116 -0.00003 0.00143
F6 -0.00085 0.00021 -0.00039
F7 0.00254 0.00317 0.00108
F8 0.00185 -0.00012 0.00088
F9 -0.00040 0.00035 -0.00103
F10 -0.00078 0.00051 -0.00054
F11 0.00051 -0.00046 -0.00028
F12 -0.00272 0.00947 -0.00159
F13 -0.00109 0.00070 0.00057
F14 0.00104 -0.00021 -0.00051
F15 -0.00343 0.00029 -0.00081
F16 0.00064 -0.00065 0.00039
F17 0.00206 -0.00253 0.00199
F18 -0.00009 -0.00052 -0.00036
F19 0.00038 -0.00040 0.00003
F20 -0.00021 0.00044 0.00048
F21 0.00204 -0.00122 -0.00159
F22 0.00139 -0.00214 0.00075
F23 -0.00047 -0.00004 0.00015
F24 -0.00035 -0.00030 -0.00014
F25 0.00021 -0.00080 -0.00016
F26 -0.00674 0.02389 0.01497
F27 -0.00093 0.00079 0.00006
F28 0.00070 -0.00066 -0.00005
Ni1 0.11626 -0.19131 0.02325
Ni2 -0.02789 -0.01142 0.00328
Ni3 -0.00006 0.00012 -0.00002
Ni4 0.00556 -0.01009 0.00451
Ni5 0.00000 -0.00013 0.00026
Ni6 0.00053 0.00050 -0.00037
Ni7 -0.02735 0.05926 -0.00528
Ni8 -0.00088 0.00064 -0.00022
Fe1 0.00535 0.00736 -0.00987
Fe2 0.00019 -0.00019 0.00028
Fe3 0.00010 0.00006 -0.00035
Fe4 -0.00006 -0.00002 -0.00115
Fe5 -0.00341 0.00983 -0.00266
Fe6 0.00015 -0.00027 0.00036
Fe7 0.01844 0.01899 -0.00660
Fe8 0.00007 -0.00009 0.00042
Fe9 -0.00508 -0.00510 0.00930
Fe10 -0.00035 0.00015 0.00017
O1 0.00087 -0.00478 -0.00005
O2 -0.00546 0.02850 0.01633
O3 -0.03499 0.02981 -0.02808
O4 -0.00721 0.01244 0.00255

Ni1 moved by 0.00649 -0.01352 0.00001
F1 -0.00070 -0.00023 0.00087
F2 0.00014 -0.00035 0.00024
F3 0.02621 -0.02165 0.02205
F4 0.00007 -0.00153 -0.00060
F5 0.00114 -0.00001 0.00146
F6 -0.00084 0.00021 -0.00034
F7 0.00058 0.00119 -0.00178
F8 0.00082 -0.00131 -0.00056
F9 -0.00032 0.00022 -0.00102
F10 -0.00081 0.00052 -0.00052
F11 0.00067 -0.00021 -0.00028
F12 0.00259 -0.01085 0.00349
F13 -0.00117 0.00091 0.00067
F14 0.00105 -0.00022 -0.00049
F15 -0.00154 0.00041 0.00155
F16 0.00057 -0.00046 0.00047
F17 -0.00045 0.00232 0.00078
F18 0.00120 0.00050 0.00107
F19 0.00037 -0.00040 0.00008
F20 -0.00020 0.00044 0.00053
F21 -0.00119 0.00153 0.00185
F22 0.00066 0.00013 -0.00046
F23 -0.00043 0.00001 0.00010
F24 -0.00036 -0.00028 -0.00010
F25 0.00025 -0.00116 -0.00007
F26 0.00765 -0.01996 -0.01426
F27 -0.00104 0.00070 0.00008
F28 0.00071 -0.00067 -0.00002
Ni1 -0.11554 0.19496 -0.02455
Ni2 0.03184 0.01153 -0.00825
Ni3 -0.00006 0.00011 -0.00008
Ni4 -0.00792 0.01093 -0.00361
Ni5 -0.00002 -0.00009 0.00025
Ni6 0.00033 -0.00071 -0.00019
Ni7 0.02925 -0.06003 0.00111
Ni8 -0.00005 -0.00042 -0.00021
Fe1 -0.00542 -0.00568 0.00886
Fe2 0.00013 -0.00021 0.00011
Fe3 0.00012 0.00001 -0.00043
Fe4 -0.00047 0.00159 -0.00051
Fe5 0.00662 -0.01384 0.00188
Fe6 0.00036 0.00025 -0.00020
Fe7 -0.02152 -0.01980 0.00452
Fe8 0.00006 -0.00004 0.00037
Fe9 0.01121 0.00594 -0.01565
Fe10 -0.00034 0.00014 0.00010
O1 -0.00086 0.00396 0.00296
O2 0.00031 -0.03540 -0.01785
O3 0.03529 -0.03092 0.03511
O4 0.00103 -0.01211 0.00143

Ni1 moved by -0.00111 -0.00084 0.01494
F1 -0.00192 0.00125 -0.00280
F2 0.00111 -0.00099 -0.00244
F3 0.02061 -0.01455 0.03142
F4 -0.00029 0.00011 -0.00362
F5 0.00210 -0.00063 -0.00123
F6 -0.00176 0.00075 -0.00289
F7 0.00257 0.00137 -0.00310
F8 0.00067 -0.00078 -0.00202
F9 0.00064 -0.00037 -0.00367
F10 0.00011 -0.00005 -0.00307
F11 -0.00049 0.00037 -0.00295
F12 -0.01576 -0.00753 0.03432
F13 -0.00197 0.00155 -0.00200
F14 0.00010 0.00040 -0.00313
F15 -0.00296 0.00080 -0.00138
F16 0.00155 -0.00107 -0.00216
F17 0.00183 -0.00061 0.01189
F18 0.00016 0.00049 -0.00125
F19 0.00125 -0.00096 -0.00253
F20 -0.00117 0.00108 -0.00210
F21 0.00147 -0.00006 -0.00154
F22 0.00088 -0.00031 -0.00222
F23 0.00036 -0.00052 -0.00251
F24 0.00059 -0.00092 -0.00273
F25 -0.00067 -0.00046 -0.00255
F26 -0.00025 0.01091 0.02887
F27 -0.00200 0.00117 -0.00260
F28 -0.00027 -0.00010 -0.00268
Ni1 -0.00216 0.03067 -0.19607
Ni2 -0.00153 0.00915 -0.03263
Ni3 -0.00041 0.00033 0.00493
Ni4 0.01086 0.00613 0.00913
Ni5 0.00032 -0.00028 0.00523
Ni6 0.00007 -0.00102 0.00465
Ni7 -0.00467 -0.00604 -0.03165
Ni8 -0.00058 0.00016 0.00470
Fe1 0.00066 -0.01484 0.01229
Fe2 0.00078 -0.00057 0.00554
Fe3 0.00086 -0.00043 0.00489
Fe4 -0.00020 0.00195 0.00470
Fe5 0.00279 -0.00427 0.00283
Fe6 -0.00136 0.00102 0.00600
Fe7 -0.00015 -0.00710 -0.02909
Fe8 0.00071 -0.00045 0.00579
Fe9 -0.01239 0.00952 0.01567
Fe10 -0.00105 0.00062 0.00547
O1 -0.00016 -0.00026 0.01696
O2 -0.00176 0.01337 0.03441
O3 0.02656 -0.01661 0.05609
O4 -0.02369 -0.01142 0.04278

Ni1 moved by 0.00111 0.00084 -0.01494
F1 -0.00023 -0.00009 0.00483
F2 -0.00078 0.00043 0.00289
F3 -0.02024 0.01301 -0.03111
F4 -0.00115 0.00160 0.00399
F5 0.00021 0.00060 0.00414
F6 0.00008 -0.00033 0.00216
F7 0.00053 0.00297 0.00238
F8 0.00202 -0.00064 0.00235
F9 -0.00136 0.00094 0.00162
F10 -0.00170 0.00108 0.00202
F11 0.00168 -0.00105 0.00239
F12 0.01381 0.00518 -0.03117
F13 -0.00030 0.00006 0.00324
F14 0.00198 -0.00082 0.00214
F15 -0.00203 -0.00010 0.00210
F16 -0.00034 -0.00003 0.00301
F17 -0.00018 0.00048 -0.00915
F18 0.00094 -0.00048 0.00198
F19 -0.00051 0.00017 0.00265
F20 0.00076 -0.00020 0.00311
F21 -0.00062 0.00037 0.00178
F22 0.00117 -0.00171 0.00251
F23 -0.00127 0.00049 0.00277
F24 -0.00130 0.00034 0.00248
F25 0.00113 -0.00150 0.00232
F26 0.00107 -0.00788 -0.02908
F27 0.00002 0.00031 0.00275
F28 0.00169 -0.00123 0.00262
Ni1 -0.00136 -0.02651 0.19247
Ni2 0.00538 -0.00905 0.02754
Ni3 0.00029 -0.00010 -0.00502
Ni4 -0.01298 -0.00519 -0.00814
Ni5 -0.00034 0.00006 -0.00472
Ni6 0.00078 0.00083 -0.00520
Ni7 0.00651 0.00567 0.02730
Ni8 -0.00034 0.00006 -0.00514
Fe1 -0.00063 0.01620 -0.01320
Fe2 -0.00046 0.00017 -0.00515
Fe3 -0.00064 0.00050 -0.00566
Fe4 -0.00035 -0.00039 -0.00636
Fe5 0.00042 0.00026 -0.00355
Fe6 0.00185 -0.00103 -0.00583
Fe7 -0.00292 0.00627 0.02701
Fe8 -0.00057 0.00033 -0.00500
Fe9 0.01897 -0.00903 -0.02240
Fe10 0.00037 -0.00033 -0.00519
O1 0.00006 -0.00059 -0.01396
O2 -0.00309 -0.01805 -0.03397
O3 -0.02595 0.01490 -0.04958
O4 0.01993 0.01303 -0.03997

Ni2 moved by 0.01500 -0.00005 -0.00005
F1 -0.00233 0.00060 0.00026
F2 0.00022 -0.00032 0.00017
F3 0.01816 -0.00022 -0.01112
F4 -0.00305 0.00157 0.00168
F5 0.00117 -0.00004 0.00139
F6 -0.00086 0.00022 -0.00042
F7 0.00380 0.00237 -0.00083
F8 0.00293 -0.00091 0.00017
F9 -0.00044 0.00029 -0.00107
F10 -0.00077 0.00050 -0.00058
F11 0.00056 -0.00028 -0.00035
F12 0.03968 -0.01908 0.03015
F13 -0.00119 0.00070 0.00052
F14 0.00102 -0.00020 -0.00055
F15 -0.00232 0.00092 0.00005
F16 0.00062 -0.00057 0.00036
F17 0.01108 0.00078 0.00263
F18 0.00129 0.00199 -0.00097
F19 0.00039 -0.00041 0.00001
F20 -0.00023 0.00046 0.00045
F21 -0.00011 -0.00090 0.00053
F22 0.00131 -0.00191 0.00136
F23 -0.00039 -0.00001 0.00008
F24 -0.00033 -0.00030 -0.00018
F25 0.00016 -0.00097 -0.00014
F26 -0.00297 0.00115 -0.00136
F27 -0.00087 0.00083 0.00002
F28 0.00067 -0.00066 -0.00009
Ni1 0.06673 0.00081 0.00093
Ni2 -0.22287 0.03032 -0.03649
Ni3 -0.00007 0.00012 0.00006
Ni4 0.00050 -0.00879 -0.01503
Ni5 -0.00001 -0.00010 0.00034
Ni6 0.00078 -0.00026 -0.00016
Ni7 0.00952 0.02761 0.00504
Ni8 -0.00133 0.00010 0.00016
Fe1 0.01370 0.00075 0.00230
Fe2 0.00022 -0.00021 0.00034
Fe3 0.00011 0.00002 -0.00027
Fe4 -0.00032 0.00071 -0.00107
Fe5 -0.00821 -0.00162 -0.00397
Fe6 0.00075 0.00031 0.00049
Fe7 -0.00146 -0.03164 -0.00859
Fe8 0.00006 -0.00009 0.00052
Fe9 0.00678 0.00729 0.00621
Fe10 -0.00036 0.00016 0.00025
O1 0.01385 -0.00104 0.00127
O2 -0.00647 -0.00284 0.00180
O3 0.02134 0.00805 -0.01105
O4 0.03953 -0.01532 0.03473

Ni2 moved by -0.01500 0.00005 0.00005
F1 0.00016 0.00056 0.00174
F2 0.00009 -0.00026 0.00027
F3 -0.01519 -0.00080 0.01009
F4 0.00161 0.00017 -0.00127
F5 0.00114 0.00000 0.00151
F6 -0.00083 0.00020 -0.00032
F7 -0.00067 0.00204 0.00014
F8 -0.00026 -0.00053 0.00013
F9 -0.00028 0.00028 -0.00098
F10 -0.00081 0.00053 -0.00047
F11 0.00062 -0.00039 -0.00021
F12 -0.03602 0.01521 -0.02566
F13 -0.00107 0.00091 0.00072
F14 0.00106 -0.00023 -0.00044
F15 -0.00263 -0.00022 0.00070
F16 0.00059 -0.00053 0.00049
F17 -0.00944 -0.00099 0.00020
F18 -0.00022 -0.00200 0.00169
F19 0.00035 -0.00039 0.00011
F20 -0.00019 0.00043 0.00056
F21 0.00092 0.00119 -0.00025
F22 0.00077 -0.00008 -0.00107
F23 -0.00051 -0.00002 0.00017
F24 -0.00038 -0.00028 -0.00007
F25 0.00030 -0.00099 -0.00010
F26 0.00362 0.00054 0.00039
F27 -0.00111 0.00065 0.00011
F28 0.00073 -0.00068 0.00002
Ni1 -0.06812 0.00229 -0.00223
Ni2 0.22620 -0.02826 0.03120
Ni3 -0.00005 0.00011 -0.00015
Ni4 -0.00273 0.00968 0.01607
Ni5 -0.00001 -0.00012 0.00017
Ni6 0.00008 0.00005 -0.00039
Ni7 -0.00769 -0.02802 -0.00942
Ni8 0.00040 0.00011 -0.00057
Fe1 -0.01375 0.00080 -0.00339
Fe2 0.00010 -0.00019 0.00005
Fe3 0.00011 0.00005 -0.00050
Fe4 -0.00021 0.00086 -0.00057
Fe5 0.01139 -0.00243 0.00314
Fe6 -0.00025 -0.00033 -0.00033
Fe7 -0.00161 0.03079 0.00644
Fe8 0.00008 -0.00004 0.00028
Fe9 -0.00052 -0.00656 -0.01256
Fe10 -0.00033 0.00014 0.00003
O1 -0.01395 -0.00005 0.00159
O2 0.00175 -0.00050 -0.00087
O3 -0.02587 -0.01000 0.01751
O4 -0.04738 0.01730 -0.03378

Ni2 moved by -0.00649 0.01352 -0.00001
F1 -0.00021 0.00061 0.00229
F2 0.00012 -0.00019 0.00027
F3 -0.00291 0.00843 -0.00073
F4 0.00025 0.00236 0.00142
F5 0.00114 -0.00001 0.00149
F6 -0.00083 0.00020 -0.00033
F7 0.00045 0.00350 0.00090
F8 0.00054 0.00076 0.00003
F9 -0.00039 0.00033 -0.00099
F10 -0.00080 0.00053 -0.00049
F11 0.00062 -0.00048 -0.00021
F12 -0.03157 0.02148 -0.02517
F13 -0.00119 0.00069 0.00065
F14 0.00106 -0.00023 -0.00046
F15 -0.00234 -0.00023 0.00025
F16 0.00058 -0.00060 0.00047
F17 -0.00364 0.01735 0.01458
F18 0.00214 -0.00216 -0.00071
F19 0.00036 -0.00039 0.00010
F20 -0.00019 0.00043 0.00055
F21 -0.00016 -0.00034 -0.00083
F22 0.00024 -0.00139 -0.00056
F23 -0.00043 -0.00006 0.00018
F24 -0.00037 -0.00028 -0.00008
F25 0.00027 -0.00091 -0.00012
F26 0.00276 -0.00051 0.00053
F27 -0.00095 0.00085 0.00011
F28 0.00072 -0.00067 0.00001
Ni1 -0.02965 -0.00954 0.00635
Ni2 0.12402 -0.19568 0.01842
Ni3 -0.00005 0.00011 -0.00013
Ni4 -0.01030 -0.00176 0.01660
Ni5 0.00000 -0.00013 0.00017
Ni6 0.00031 0.00061 -0.00011
Ni7 0.02289 0.01963 -0.00994
Ni8 -0.00052 0.00051 -0.00071
Fe1 -0.00497 0.01288 -0.00371
Fe2 0.00015 -0.00017 0.00012
Fe3 0.00010 0.00006 -0.00045
Fe4 -0.00037 0.00022 -0.00077
Fe5 0.00531 0.00471 -0.00643
Fe6 0.00066 -0.00063 -0.00037
Fe7 -0.03211 0.05997 -0.00457
Fe8 0.00005 -0.00007 0.00030
Fe9 0.00756 -0.01010 -0.00163
Fe10 -0.00033 0.00014 0.00006
O1 -0.00152 0.03576 0.02203
O2 -0.00121 -0.00524 -0.00133
O3 -0.00708 0.00991 0.00374
O4 -0.03821 0.02968 -0.03083

Ni2 moved by 0.00649 -0.01352 0.00001
F1 -0.00194 0.00054 -0.00028
F2 0.00019 -0.00038 0.00016
F3 0.00419 -0.01043 0.00110
F4 -0.00169 -0.00062 -0.00103
F5 0.00117 -0.00003 0.00140
F6 -0.00085 0.00021 -0.00042
F7 0.00265 0.00089 -0.00159
F8 0.00213 -0.00218 0.00028
F9 -0.00033 0.00023 -0.00105
F10 -0.00078 0.00050 -0.00056
F11 0.00057 -0.00020 -0.00035
F12 0.03515 -0.02455 0.02941
F13 -0.00107 0.00092 0.00059
F14 0.00103 -0.00020 -0.00053
F15 -0.00261 0.00093 0.00049
F16 0.00062 -0.00050 0.00037
F17 0.00501 -0.01979 -0.01337
F18 -0.00107 0.00214 0.00144
F19 0.00038 -0.00041 0.00002
F20 -0.00022 0.00045 0.00046
F21 0.00098 0.00064 0.00113
F22 0.00182 -0.00062 0.00087
F23 -0.00047 0.00003 0.00007
F24 -0.00034 -0.00030 -0.00017
F25 0.00018 -0.00106 -0.00011
F26 -0.00202 0.00233 -0.00150
F27 -0.00103 0.00062 0.00003
F28 0.00068 -0.00066 -0.00007
Ni1 0.02865 0.01271 -0.00756
Ni2 -0.12206 0.19525 -0.02402
Ni3 -0.00006 0.00012 0.00003
Ni4 0.00801 0.00255 -0.01555
Ni5 -0.00002 -0.00009 0.00034
Ni6 0.00055 -0.00083 -0.00044
Ni7 -0.02109 -0.02011 0.00555
Ni8 -0.00041 -0.00029 0.00029
Fe1 0.00494 -0.01129 0.00261
Fe2 0.00017 -0.00023 0.00027
Fe3 0.00012 0.00001 -0.00032
Fe4 -0.00016 0.00136 -0.00087
Fe5 -0.00202 -0.00880 0.00557
Fe6 -0.00015 0.00061 0.00053
Fe7 0.02893 -0.06043 0.00236
Fe8 0.00009 -0.00005 0.00049
Fe9 -0.00134 0.01086 -0.00464
Fe10 -0.00036 0.00015 0.00023
O1 0.00188 -0.03311 -0.01672
O2 -0.00361 0.00176 0.00223
O3 0.00534 -0.01006 0.00056
O4 0.03025 -0.02862 0.03222

Ni2 moved by -0.00111 -0.00084 0.01494
F1 -0.00193 0.00054 -0.00152
F2 0.00112 -0.00089 -0.00233
F3 -0.00810 -0.00310 0.02734
F4 0.00021 0.00020 -0.00187
F5 0.00210 -0.00064 -0.00117
F6 -0.00174 0.00073 -0.00285
F7 0.00205 0.00173 -0.00396
F8 0.00046 -0.00036 -0.00393
F9 0.00056 -0.00044 -0.00368
F10 0.00009 -0.00003 -0.00302
F11 -0.00027 0.00036 -0.00288
F12 0.02510 -0.01607 0.03514
F13 -0.00220 0.00150 -0.00200
F14 0.00011 0.00038 -0.00308
F15 -0.00264 0.00097 -0.00170
F16 0.00140 -0.00107 -0.00206
F17 0.00055 0.00862 0.02824
F18 0.00076 -0.00038 -0.00106
F19 0.00125 -0.00094 -0.00250
F20 -0.00115 0.00106 -0.00206
F21 -0.00023 -0.00015 -0.00139
F22 0.00070 -0.00051 -0.00138
F23 0.00051 -0.00049 -0.00249
F24 0.00056 -0.00091 -0.00269
F25 -0.00070 -0.00059 -0.00260
F26 0.00230 -0.00054 0.01005
F27 -0.00189 0.00131 -0.00239
F28 -0.00024 -0.00010 -0.00262
Ni1 -0.00235 0.01019 -0.03057
Ni2 -0.01598 0.01557 -0.18682
Ni3 -0.00041 0.00033 0.00484
Ni4 -0.01824 0.01347 0.01984
Ni5 0.00038 -0.00030 0.00513
Ni6 0.00023 -0.00013 0.00446
Ni7 0.00551 -0.00860 -0.03061
Ni8 -0.00089 -0.00101 0.00485
Fe1 0.00108 -0.00204 0.00304
Fe2 0.00078 -0.00054 0.00542
Fe3 0.00085 -0.00044 0.00484
Fe4 -0.00162 0.00185 0.00485
Fe5 0.00196 -0.01557 0.00765
Fe6 0.00046 0.00117 0.00532
Fe7 -0.01066 -0.00471 -0.03249
Fe8 0.00060 -0.00042 0.00568
Fe9 0.01415 0.00642 0.00765
Fe10 -0.00104 0.00062 0.00537
O1 0.00261 0.01948 0.04094
O2 -0.00286 -0.00084 0.01395
O3 -0.01797 -0.01035 0.03822
O4 0.02466 -0.01437 0.05484

Ni2 moved by 0.00111 0.00084 -0.01494
F1 -0.00024 0.00062 0.00349
F2 -0.00078 0.00033 0.00278
F3 0.01071 0.00183 -0.02794
F4 -0.00162 0.00156 0.00230
F5 0.00023 0.00060 0.00407
F6 0.00005 -0.00032 0.00211
F7 0.00106 0.00265 0.00329
F8 0.00220 -0.00108 0.00421
F9 -0.00129 0.00101 0.00162
F10 -0.00168 0.00107 0.00196
F11 0.00145 -0.00103 0.00231
F12 -0.02418 0.01412 -0.03311
F13 -0.00009 0.00010 0.00322
F14 0.00197 -0.00082 0.00208
F15 -0.00234 -0.00029 0.00245
F16 -0.00019 -0.00003 0.00291
F17 0.00103 -0.00981 -0.02595
F18 0.00032 0.00035 0.00181
F19 -0.00050 0.00015 0.00259
F20 0.00073 -0.00018 0.00306
F21 0.00106 0.00045 0.00164
F22 0.00138 -0.00152 0.00170
F23 -0.00141 0.00044 0.00276
F24 -0.00127 0.00033 0.00244
F25 0.00116 -0.00137 0.00237
F26 -0.00158 0.00229 -0.01096
F27 -0.00008 0.00018 0.00254
F28 0.00168 -0.00122 0.00256
Ni1 0.00149 -0.00701 0.02943
Ni2 0.02247 -0.01675 0.18384
Ni3 0.00028 -0.00010 -0.00492
Ni4 0.01551 -0.01230 -0.01850
Ni5 -0.00040 0.00008 -0.00462
Ni6 0.00063 -0.00009 -0.00499
Ni7 -0.00367 0.00815 0.02622
Ni8 -0.00003 0.00120 -0.00527
Fe1 -0.00111 0.00360 -0.00420
Fe2 -0.00046 0.00014 -0.00502
Fe3 -0.00062 0.00051 -0.00561
Fe4 0.00111 -0.00029 -0.00651
Fe5 0.00122 0.01179 -0.00857
Fe6 0.00007 -0.00117 -0.00516
Fe7 0.00760 0.00379 0.03041
Fe8 -0.00047 0.00029 -0.00488
Fe9 -0.00816 -0.00574 -0.01401
Fe10 0.00035 -0.00032 -0.00509
O1 -0.00256 -0.01890 -0.03760
O2 -0.00184 -0.00263 -0.01312
O3 0.01416 0.00906 -0.03296
O4 -0.03335 0.01625 -0.05324

Ni3 moved by 0.01500 -0.00005 -0.00005
F1 -0.00097 0.00035 0.00132
F2 0.00058 0.00162 -0.00162
F3 0.00065 -0.00105 0.00040
F4 -0.00103 0.00097 0.00060
F5 -0.00136 -0.00046 0.00104
F6 0.04079 0.01546 0.02192
F7 0.00148 0.00237 0.00008
F8 0.00164 -0.00075 0.00040
F9 -0.00335 -0.00037 -0.00109
F10 0.02555 -0.00863 -0.01579
F11 0.00276 -0.00036 0.00085
F12 -0.00003 -0.00074 0.00121
F13 -0.00056 -0.00015 0.00241
F14 0.01244 0.00087 -0.00065
F15 -0.00218 0.00034 0.00069
F16 -0.00308 -0.00099 0.00077
F17 0.00085 -0.00008 0.00160
F18 0.00042 0.00014 0.00073
F19 0.03306 -0.01465 -0.02130
F20 0.01084 0.00210 -0.00033
F21 0.00018 0.00029 0.00053
F22 0.00116 -0.00121 0.00039
F23 0.00018 0.00262 -0.00238
F24 -0.00362 -0.00060 -0.00033
F25 -0.00023 -0.00190 0.00128
F26 0.00040 0.00085 -0.00024
F27 0.00120 0.00049 0.00153
F28 0.03762 0.01245 0.01956
Ni1 -0.00051 0.00157 -0.00093
Ni2 0.00199 0.00007 -0.00290
Ni3 -0.20387 -0.01903 0.00217
Ni4 -0.00114 0.00041 -0.00015
Ni5 0.02307 -0.00127 0.00349
Ni6 0.00040 0.00032 -0.00067
Ni7 0.00088 -0.00022 -0.00256
Ni8 -0.00199 0.00055 -0.00065
Fe1 0.00005 0.00079 -0.00119
Fe2 0.02377 -0.00188 0.00460
Fe3 -0.00085 -0.01254 -0.00326
Fe4 -0.00174 0.00109 -0.00127
Fe5 0.00162 -0.00209 -0.00108
Fe6 0.00012 0.00068 -0.00029
Fe7 -0.00159 -0.00037 -0.00143
Fe8 -0.00040 -0.01236 -0.00281
Fe9 0.00313 0.00029 -0.00381
Fe10 0.00809 0.03698 -0.00869
O1 -0.00007 -0.00045 0.00195
O2 -0.00240 -0.00170 0.00086
O3 -0.00095 -0.00010 0.00262
O4 -0.00299 0.00025 0.00240

Ni3 moved by -0.01500 0.00005 0.00005
F1 -0.00119 0.00079 0.00067
F2 -0.00021 -0.00217 0.00206
F3 0.00060 -0.00101 -0.00005
F4 -0.00040 0.00075 -0.00018
F5 0.00369 0.00039 0.00193
F6 -0.03883 -0.01296 -0.02004
F7 0.00161 0.00202 -0.00079
F8 0.00103 -0.00069 -0.00009
F9 0.00260 0.00094 -0.00101
F10 -0.02919 0.01096 0.01697
F11 -0.00157 -0.00031 -0.00143
F12 -0.00010 -0.00065 0.00075
F13 -0.00187 0.00174 -0.00122
F14 -0.01040 -0.00151 -0.00023
F15 -0.00279 0.00034 0.00007
F16 0.00429 -0.00013 0.00012
F17 0.00081 -0.00006 0.00118
F18 0.00070 -0.00013 -0.00001
F19 -0.03025 0.01241 0.01883
F20 -0.01121 -0.00100 0.00120
F21 0.00064 0.00002 -0.00028
F22 0.00090 -0.00080 -0.00010
F23 -0.00116 -0.00276 0.00276
F24 0.00292 0.00008 0.00003
F25 0.00067 -0.00006 -0.00151
F26 0.00030 0.00091 -0.00073
F27 -0.00317 0.00101 -0.00136
F28 -0.03977 -0.01578 -0.02231
Ni1 -0.00051 0.00159 -0.00021
Ni2 0.00201 0.00006 -0.00218
Ni3 0.20380 0.01939 -0.00186
Ni4 -0.00118 0.00046 0.00105
Ni5 -0.02305 0.00116 -0.00283
Ni6 0.00047 -0.00054 0.00013
Ni7 0.00093 -0.00024 -0.00179
Ni8 0.00111 -0.00033 0.00020
Fe1 -0.00009 0.00080 0.00016
Fe2 -0.02347 0.00140 -0.00437
Fe3 0.00094 0.01264 0.00247
Fe4 0.00122 0.00048 -0.00038
Fe5 0.00159 -0.00189 0.00025
Fe6 0.00038 -0.00074 0.00045
Fe7 -0.00149 -0.00045 -0.00066
Fe8 0.00066 0.01223 0.00363
Fe9 0.00304 0.00041 -0.00250
Fe10 -0.00877 -0.03666 0.00895
O1 -0.00002 -0.00042 0.00101
O2 -0.00230 -0.00177 0.00001
O3 -0.00097 -0.00012 0.00171
O4 -0.00294 0.00016 0.00151

Ni3 moved by -0.00649 0.01352 -0.00001
F1 -0.00122 0.00081 0.00072
F2 0.00215 0.00136 0.00189
F3 0.00060 -0.00102 -0.00004
F4 -0.00048 0.00068 -0.00017
F5 0.00198 -0.00216 0.00194
F6 -0.00445 0.01256 -0.00031
F7 0.00169 0.00209 -0.00075
F8 0.00109 -0.00070 -0.00008
F9 0.00024 -0.00280 -0.00090
F10 -0.02228 0.02134 0.01650
F11 -0.00017 -0.00121 -0.00154
F12 -0.00010 -0.00066 0.00076
F13 -0.00236 0.00255 -0.00095
F14 -0.00384 0.04426 -0.02216
F15 -0.00274 0.00034 0.00007
F16 0.00172 -0.00392 0.00016
F17 0.00081 -0.00006 0.00120
F18 0.00070 -0.00007 -0.00001
F19 -0.02410 0.02152 0.01857
F20 -0.00419 0.04232 -0.01949
F21 0.00060 -0.00002 -0.00023
F22 0.00087 -0.00076 -0.00007
F23 0.00155 0.00153 0.00260
F24 0.00113 -0.00194 0.00037
F25 -0.00074 0.00092 -0.00119
F26 0.00031 0.00090 -0.00072
F27 -0.00197 0.00061 -0.00150
F28 -0.00227 0.01057 0.00054
Ni1 -0.00051 0.00158 -0.00022
Ni2 0.00201 0.00006 -0.00220
Ni3 0.07014 -0.19781 0.00006
Ni4 -0.00119 0.00047 0.00103
Ni5 -0.01108 -0.00739 0.00428
Ni6 0.00084 0.00003 0.00005
Ni7 0.00092 -0.00023 -0.00182
Ni8 0.00063 -0.00096 0.00021
Fe1 -0.00008 0.00078 0.00008
Fe2 -0.01057 -0.00589 0.00339
Fe3 -0.01169 0.02104 -0.00547
Fe4 0.00066 -0.00029 -0.00044
Fe5 0.00158 -0.00191 0.00023
Fe6 0.00085 0.00005 0.00040
Fe7 -0.00149 -0.00044 -0.00069
Fe8 -0.01153 0.02037 -0.00451
Fe9 0.00306 0.00038 -0.00255
Fe10 0.02917 0.02320 0.00855
O1 -0.00002 -0.00043 0.00106
O2 -0.00232 -0.00175 0.00003
O3 -0.00094 -0.00011 0.00174
O4 -0.00295 0.00016 0.00153

Ni3 moved by 0.00649 -0.01352 0.00001
F1 -0.00093 0.00034 0.00127
F2 -0.00181 -0.00194 -0.00145
F3 0.00065 -0.00104 0.00038
F4 -0.00095 0.00103 0.00058
F5 0.00038 0.00213 0.00102
F6 0.00262 -0.01229 -0.00059
F7 0.00140 0.00229 0.00006
F8 0.00158 -0.00074 0.00040
F9 -0.00097 0.00336 -0.00120
F10 0.01873 -0.01938 -0.01551
F11 0.00135 0.00055 0.00097
F12 -0.00003 -0.00072 0.00120
F13 0.00007 -0.00095 0.00219
F14 0.00607 -0.04026 0.01844
F15 -0.00223 0.00033 0.00069
F16 -0.00051 0.00284 0.00071
F17 0.00085 -0.00008 0.00158
F18 0.00041 0.00007 0.00073
F19 0.02704 -0.02342 -0.02092
F20 0.00351 -0.04585 0.02324
F21 0.00022 0.00032 0.00049
F22 0.00118 -0.00125 0.00036
F23 -0.00244 -0.00153 -0.00226
F24 -0.00188 0.00133 -0.00065
F25 0.00119 -0.00288 0.00097
F26 0.00040 0.00085 -0.00025
F27 -0.00001 0.00092 0.00163
F28 0.00388 -0.01175 -0.00046
Ni1 -0.00051 0.00158 -0.00092
Ni2 0.00199 0.00007 -0.00289
Ni3 -0.07042 0.19816 0.00019
Ni4 -0.00113 0.00040 -0.00013
Ni5 0.01099 0.00728 -0.00379
Ni6 0.00002 -0.00024 -0.00060
Ni7 0.00090 -0.00022 -0.00253
Ni8 -0.00154 0.00116 -0.00065
Fe1 0.00005 0.00080 -0.00113
Fe2 0.01095 0.00538 -0.00297
Fe3 0.01186 -0.02104 0.00488
Fe4 -0.00118 0.00187 -0.00121
Fe5 0.00163 -0.00208 -0.00105
Fe6 -0.00033 -0.00007 -0.00024
Fe7 -0.00159 -0.00038 -0.00140
Fe8 0.01172 -0.02043 0.00513
Fe9 0.00312 0.00032 -0.00375
Fe10 -0.02986 -0.02289 -0.00827
O1 -0.00008 -0.00043 0.00191
O2 -0.00239 -0.00172 0.00084
O3 -0.00099 -0.00008 0.00258
O4 -0.00298 0.00025 0.00238

Ni3 moved by -0.00111 -0.00084 0.01494
F1 -0.00271 0.00142 -0.00348
F2 -0.00020 -0.00021 -0.00360
F3 0.00029 -0.00085 -0.00275
F4 0.00133 -0.00024 -0.00439
F5 -0.00286 0.00300 0.01214
F6 0.02061 0.00458 0.03268
F7 0.00339 0.00060 -0.00526
F8 -0.00027 0.00041 -0.00428
F9 0.00189 -0.00084 -0.00498
F10 -0.02496 0.01395 0.03482
F11 -0.00150 -0.00064 -0.00436
F12 -0.00054 -0.00035 -0.00207
F13 -0.00222 0.00260 -0.00401
F14 0.00561 -0.02754 0.03515
F15 -0.00409 0.00144 -0.00422
F16 0.00295 -0.00160 -0.00340
F17 0.00060 0.00002 -0.00141
F18 0.00247 -0.00113 -0.00411
F19 -0.02574 0.01481 0.03883
F20 0.00350 -0.02967 0.03697
F21 0.00220 -0.00116 -0.00455
F22 -0.00065 -0.00011 -0.00422
F23 -0.00106 -0.00020 -0.00324
F24 -0.00426 0.00331 0.01071
F25 0.00015 0.00072 -0.00431
F26 -0.00024 0.00123 -0.00373
F27 -0.00317 0.00079 -0.00442
F28 0.02229 0.00380 0.03330
Ni1 -0.00052 0.00162 0.00441
Ni2 0.00212 0.00004 0.00236
Ni3 0.01751 0.01510 -0.19699
Ni4 -0.00093 0.00024 0.00871
Ni5 -0.00467 -0.00564 0.00402
Ni6 0.00012 0.00019 0.00751
Ni7 0.00102 -0.00032 0.00282
Ni8 -0.00071 0.00046 0.00947
Fe1 -0.00019 0.00051 0.00820
Fe2 -0.00330 -0.00522 0.00482
Fe3 0.00526 0.00416 0.00444
Fe4 -0.00136 0.00154 0.00981
Fe5 0.00176 -0.00147 0.00863
Fe6 -0.00069 0.00041 0.00840
Fe7 -0.00081 -0.00082 0.00407
Fe8 0.00469 0.00426 0.00590
Fe9 0.00328 0.00091 0.00567
Fe10 -0.00996 -0.00094 -0.04234
O1 0.00025 -0.00040 -0.00454
O2 -0.00217 -0.00201 -0.00543
O3 -0.00063 -0.00038 -0.00375
O4 -0.00292 -0.00040 -0.00401

Ni3 moved by 0.00111 0.00084 -0.01494
F1 0.00053 -0.00028 0.00549
F2 0.00051 -0.00036 0.00407
F3 0.00096 -0.00122 0.00309
F4 -0.00276 0.00197 0.00482
F5 0.00518 -0.00305 -0.00928
F6 -0.02136 -0.00372 -0.03316
F7 -0.00028 0.00382 0.00454
F8 0.00294 -0.00185 0.00459
F9 -0.00262 0.00140 0.00286
F10 0.02105 -0.01157 -0.03417
F11 0.00269 -0.00005 0.00380
F12 0.00040 -0.00104 0.00404
F13 -0.00014 -0.00100 0.00524
F14 -0.00361 0.02904 -0.03681
F15 -0.00089 -0.00075 0.00499
F16 -0.00173 0.00050 0.00434
F17 0.00106 -0.00015 0.00417
F18 -0.00134 0.00115 0.00484
F19 0.02906 -0.01725 -0.04078
F20 -0.00388 0.02851 -0.03527
F21 -0.00138 0.00148 0.00476
F22 0.00272 -0.00190 0.00450
F23 0.00017 0.00014 0.00356
F24 0.00354 -0.00387 -0.01091
F25 0.00035 -0.00268 0.00407
F26 0.00095 0.00052 0.00276
F27 0.00118 0.00076 0.00457
F28 -0.02185 -0.00561 -0.03365
Ni1 -0.00051 0.00154 -0.00556
Ni2 0.00188 0.00010 -0.00744
Ni3 -0.01780 -0.01443 0.19720
Ni4 -0.00139 0.00064 -0.00780
Ni5 0.00462 0.00552 -0.00360
Ni6 0.00076 -0.00042 -0.00806
Ni7 0.00080 -0.00015 -0.00718
Ni8 -0.00020 -0.00025 -0.00994
Fe1 0.00016 0.00108 -0.00923
Fe2 0.00366 0.00474 -0.00433
Fe3 -0.00509 -0.00410 -0.00529
Fe4 0.00084 0.00003 -0.01144
Fe5 0.00147 -0.00252 -0.00947
Fe6 0.00120 -0.00043 -0.00824
Fe7 -0.00227 0.00000 -0.00614
Fe8 -0.00450 -0.00437 -0.00502
Fe9 0.00290 -0.00020 -0.01199
Fe10 0.00928 0.00125 0.04262
O1 -0.00036 -0.00048 0.00750
O2 -0.00257 -0.00147 0.00631
O3 -0.00131 0.00015 0.00808
O4 -0.00303 0.00078 0.00794

Ni4 moved by 0.01500 -0.00005 -0.00005
F1 -0.00109 0.00056 0.00097
F2 0.00021 -0.00031 0.00011
F3 -0.00266 -0.00157 0.00008
F4 0.03631 0.01475 -0.02326
F5 0.00118 -0.00017 0.00137
F6 -0.00090 0.00024 -0.00047
F7 0.00163 0.00213 -0.00057
F8 0.03540 -0.01478 0.02076
F9 -0.00090 -0.00059 -0.00220
F10 -0.00076 0.00049 -0.00065
F11 0.00055 -0.00031 -0.00040
F12 -0.00330 -0.00166 0.00107
F13 -0.00453 0.00020 0.00044
F14 0.00101 -0.00013 -0.00068
F15 -0.00255 0.00040 0.00023
F16 0.00064 -0.00058 0.00032
F17 0.00160 0.00153 0.00001
F18 0.01222 0.00290 0.00034
F19 0.00056 -0.00038 0.00006
F20 -0.00026 0.00048 0.00039
F21 0.00043 0.00021 0.00004
F22 -0.00036 0.00037 0.00194
F23 0.00167 -0.00009 -0.00083
F24 -0.00031 -0.00032 -0.00024
F25 0.00019 -0.00096 -0.00024
F26 0.01097 -0.00003 -0.00625
F27 -0.00020 0.00322 0.00181
F28 0.00053 -0.00061 -0.00021
Ni1 0.00341 0.01094 0.01210
Ni2 0.00355 -0.00937 -0.02005
Ni3 -0.00004 0.00009 0.00016
Ni4 -0.16593 -0.02419 0.01657
Ni5 0.00001 -0.00012 0.00048
Ni6 0.00043 -0.00007 -0.00005
Ni7 0.01853 -0.00088 0.00164
Ni8 -0.00330 -0.01299 0.00448
Fe1 0.01006 0.03368 0.00653
Fe2 0.00016 0.00028 0.00007
Fe3 0.00014 0.00002 -0.00014
Fe4 -0.00033 0.00080 -0.00058
Fe5 0.00169 -0.00219 -0.00062
Fe6 0.02394 -0.00132 -0.00529
Fe7 -0.01369 -0.00001 -0.00265
Fe8 -0.00125 0.00028 0.00040
Fe9 0.00333 0.00029 -0.00277
Fe10 -0.00031 0.00015 0.00038
O1 0.02591 0.00622 -0.00930
O2 -0.00449 -0.00398 0.00171
O3 0.01058 -0.00351 0.00078
O4 0.00029 0.00088 0.00217

Ni4 moved by -0.01500 0.00005 0.00005
F1 -0.00107 0.00059 0.00103
F2 0.00011 -0.00026 0.00034
F3 0.00390 -0.00054 0.00024
F4 -0.04136 -0.01500 0.02655
F5 0.00112 0.00013 0.00153
F6 -0.00080 0.00018 -0.00026
F7 0.00149 0.00228 -0.00013
F8 -0.03066 0.01170 -0.01807
F9 0.00018 0.00116 0.00013
F10 -0.00084 0.00054 -0.00041
F11 0.00063 -0.00036 -0.00016
F12 0.00317 0.00031 0.00093
F13 0.00228 0.00142 0.00082
F14 0.00107 -0.00030 -0.00033
F15 -0.00242 0.00029 0.00052
F16 0.00057 -0.00052 0.00054
F17 0.00009 -0.00165 0.00277
F18 -0.01118 -0.00295 0.00025
F19 0.00018 -0.00042 0.00006
F20 -0.00016 0.00041 0.00062
F21 0.00040 0.00009 0.00022
F22 0.00242 -0.00242 -0.00170
F23 -0.00257 0.00005 0.00107
F24 -0.00040 -0.00026 0.00000
F25 0.00027 -0.00100 0.00001
F26 -0.01149 0.00245 0.00419
F27 -0.00179 -0.00174 -0.00168
F28 0.00087 -0.00072 0.00014
Ni1 -0.00439 -0.00782 -0.01337
Ni2 0.00034 0.00951 0.01486
Ni3 -0.00008 0.00014 -0.00025
Ni4 0.16501 0.02710 -0.01785
Ni5 -0.00003 -0.00010 0.00003
Ni6 0.00042 -0.00014 -0.00050
Ni7 -0.01682 0.00046 -0.00598
Ni8 0.00250 0.01318 -0.00490
Fe1 -0.01014 -0.03213 -0.00757
Fe2 0.00015 -0.00067 0.00032
Fe3 0.00008 0.00005 -0.00063
Fe4 -0.00019 0.00077 -0.00107
Fe5 0.00155 -0.00180 -0.00020
Fe6 -0.02345 0.00123 0.00560
Fe7 0.01064 -0.00086 0.00062
Fe8 0.00139 -0.00040 0.00039
Fe9 0.00285 0.00041 -0.00355
Fe10 -0.00037 0.00014 -0.00009
O1 -0.02445 -0.00580 0.01043
O2 -0.00029 0.00052 -0.00086
O3 -0.01254 0.00318 0.00356
O4 -0.00623 -0.00047 0.00176

Ni4 moved by -0.00649 0.01352 -0.00001
F1 -0.00104 0.00054 0.00114
F2 0.00012 -0.00024 0.00039
F3 0.00161 0.00021 0.00154
F4 -0.00209 0.01100 -0.00115
F5 0.00109 0.00016 0.00155
F6 -0.00079 0.00017 -0.00021
F7 0.00149 0.00226 -0.00007
F8 -0.02357 0.02140 -0.01823
F9 -0.00120 0.00203 0.00005
F10 -0.00086 0.00055 -0.00037
F11 0.00065 -0.00037 -0.00012
F12 0.00044 -0.00270 0.00118
F13 -0.00014 -0.00251 0.00068
F14 0.00112 -0.00027 -0.00029
F15 -0.00248 0.00034 0.00048
F16 0.00056 -0.00052 0.00059
F17 0.00206 -0.00300 0.00157
F18 -0.00473 0.03032 0.01729
F19 0.00019 -0.00042 0.00010
F20 -0.00014 0.00040 0.00066
F21 0.00038 0.00015 0.00027
F22 0.00205 -0.00341 -0.00098
F23 -0.00102 -0.00084 0.00148
F24 -0.00041 -0.00025 0.00005
F25 0.00028 -0.00101 0.00004
F26 -0.00697 0.01064 0.00351
F27 0.00044 0.00190 -0.00174
F28 0.00088 -0.00078 0.00019
Ni1 0.00374 -0.01010 -0.00097
Ni2 -0.00700 -0.00195 0.01561
Ni3 -0.00009 0.00015 -0.00033
Ni4 0.04614 -0.13584 0.00313
Ni5 -0.00003 -0.00010 -0.00006
Ni6 0.00047 -0.00012 -0.00057
Ni7 -0.00639 0.01526 -0.00485
Ni8 -0.01061 0.01962 0.00263
Fe1 0.02778 0.02460 -0.00909
Fe2 0.00061 0.00002 0.00018
Fe3 0.00007 0.00006 -0.00071
Fe4 -0.00019 0.00072 -0.00117
Fe5 0.00144 -0.00175 -0.00119
Fe6 -0.01023 -0.00628 -0.00236
Fe7 0.00366 0.00581 -0.01361
Fe8 0.00094 -0.00115 0.00029
Fe9 0.00293 0.00035 -0.00312
Fe10 -0.00034 0.00013 -0.00018
O1 -0.00580 0.00926 0.00140
O2 -0.00323 -0.00368 -0.00093
O3 -0.00811 0.01602 0.00449
O4 -0.00368 0.00318 0.00180

Ni4 moved by 0.00649 -0.01352 0.00001
F1 -0.00112 0.00061 0.00086
F2 0.00022 -0.00033 0.00006
F3 -0.00036 -0.00231 -0.00120
F4 0.00085 -0.00909 0.00136
F5 0.00122 -0.00020 0.00135
F6 -0.00091 0.00025 -0.00052
F7 0.00161 0.00214 -0.00062
F8 0.02860 -0.02412 0.02091
F9 0.00047 -0.00145 -0.00212
F10 -0.00074 0.00048 -0.00069
F11 0.00053 -0.00030 -0.00045
F12 -0.00059 0.00129 0.00083
F13 -0.00215 0.00409 0.00057
F14 0.00096 -0.00017 -0.00072
F15 -0.00250 0.00034 0.00027
F16 0.00066 -0.00059 0.00027
F17 -0.00036 0.00288 0.00120
F18 0.00610 -0.02683 -0.01451
F19 0.00056 -0.00037 0.00000
F20 -0.00027 0.00048 0.00035
F21 0.00044 0.00015 -0.00002
F22 0.00006 0.00144 0.00122
F23 0.00012 0.00080 -0.00122
F24 -0.00030 -0.00033 -0.00029
F25 0.00018 -0.00096 -0.00028
F26 0.00662 -0.00834 -0.00540
F27 -0.00242 -0.00039 0.00187
F28 0.00055 -0.00055 -0.00025
Ni1 -0.00473 0.01332 -0.00016
Ni2 0.01093 0.00217 -0.02081
Ni3 -0.00003 0.00008 0.00024
Ni4 -0.05001 0.13541 -0.00421
Ni5 0.00001 -0.00012 0.00057
Ni6 0.00038 -0.00010 0.00003
Ni7 0.00811 -0.01567 0.00054
Ni8 0.00978 -0.01932 -0.00290
Fe1 -0.02778 -0.02294 0.00802
Fe2 -0.00030 -0.00041 0.00021
Fe3 0.00015 0.00001 -0.00006
Fe4 -0.00033 0.00085 -0.00048
Fe5 0.00179 -0.00223 0.00037
Fe6 0.01083 0.00614 0.00249
Fe7 -0.00667 -0.00668 0.01146
Fe8 -0.00080 0.00102 0.00050
Fe9 0.00324 0.00035 -0.00319
Fe10 -0.00034 0.00017 0.00046
O1 0.00569 -0.01013 0.00167
O2 -0.00151 0.00024 0.00177
O3 0.00578 -0.01806 -0.00152
O4 -0.00226 -0.00278 0.00213

Ni4 moved by -0.00111 -0.00084 0.01494
F1 -0.00258 0.00149 -0.00324
F2 0.00175 -0.00125 -0.00408
F3 0.00003 -0.00228 -0.00281
F4 -0.03454 -0.00893 0.04275
F5 0.00280 -0.00094 -0.00296
F6 -0.00235 0.00110 -0.00456
F7 0.00339 0.00068 -0.00496
F8 0.02551 -0.01713 0.03523
F9 0.00021 -0.00142 -0.00491
F10 0.00070 -0.00040 -0.00472
F11 -0.00105 0.00063 -0.00460
F12 0.00192 -0.00227 0.00937
F13 -0.00252 0.00237 -0.00312
F14 -0.00049 0.00075 -0.00489
F15 -0.00402 0.00130 -0.00396
F16 0.00205 -0.00152 -0.00377
F17 0.00127 0.00137 -0.00125
F18 -0.00786 0.01652 0.03279
F19 0.00174 -0.00147 -0.00427
F20 -0.00180 0.00149 -0.00380
F21 0.00210 -0.00112 -0.00416
F22 0.00607 -0.00386 0.00993
F23 0.00075 0.00071 -0.00407
F24 0.00119 -0.00134 -0.00444
F25 -0.00125 -0.00003 -0.00429
F26 0.00647 -0.00309 0.01202
F27 -0.00075 0.00013 -0.00388
F28 -0.00087 0.00029 -0.00440
Ni1 0.00658 0.00953 0.00780
Ni2 -0.01277 0.01138 0.01645
Ni3 -0.00063 0.00049 0.00819
Ni4 0.02873 0.02375 -0.20209
Ni5 0.00062 -0.00047 0.00847
Ni6 -0.00011 0.00034 0.00785
Ni7 0.00203 -0.00406 0.00415
Ni8 -0.00284 -0.00489 0.00326
Fe1 0.00710 -0.00799 -0.04675
Fe2 0.00086 -0.00068 0.00836
Fe3 0.00134 -0.00070 0.00837
Fe4 -0.00145 0.00156 0.00781
Fe5 0.00173 -0.00182 0.00821
Fe6 -0.00096 0.00643 0.00573
Fe7 -0.00359 -0.01182 0.01064
Fe8 0.00109 -0.00061 0.01074
Fe9 0.00340 0.00118 0.00519
Fe10 -0.00153 0.00092 0.00897
O1 -0.01864 -0.00995 0.03924
O2 -0.00315 -0.00083 -0.00467
O3 -0.00277 0.00756 0.03320
O4 -0.00288 -0.00115 -0.00408

Ni4 moved by 0.00111 0.00084 -0.01494
F1 0.00042 -0.00035 0.00523
F2 -0.00140 0.00069 0.00453
F3 0.00121 0.00019 0.00313
F4 0.03065 0.00949 -0.04121
F5 -0.00049 0.00090 0.00587
F6 0.00066 -0.00068 0.00382
F7 -0.00030 0.00371 0.00426
F8 -0.02095 0.01450 -0.03372
F9 -0.00096 0.00199 0.00286
F10 -0.00230 0.00144 0.00366
F11 0.00223 -0.00130 0.00403
F12 -0.00209 0.00090 -0.00744
F13 0.00025 -0.00079 0.00440
F14 0.00257 -0.00119 0.00388
F15 -0.00095 -0.00063 0.00472
F16 -0.00084 0.00042 0.00462
F17 0.00040 -0.00149 0.00402
F18 0.00898 -0.01551 -0.03181
F19 -0.00099 0.00068 0.00436
F20 0.00138 -0.00060 0.00481
F21 -0.00128 0.00143 0.00441
F22 -0.00399 0.00183 -0.00962
F23 -0.00167 -0.00073 0.00434
F24 -0.00190 0.00076 0.00420
F25 0.00171 -0.00193 0.00407
F26 -0.00674 0.00534 -0.01374
F27 -0.00119 0.00133 0.00402
F28 0.00231 -0.00161 0.00434
Ni1 -0.00776 -0.00650 -0.00904
Ni2 0.01721 -0.01153 -0.02201
Ni3 0.00050 -0.00026 -0.00827
Ni4 -0.03179 -0.02221 0.20440
Ni5 -0.00064 0.00024 -0.00796
Ni6 0.00096 -0.00055 -0.00839
Ni7 -0.00026 0.00366 -0.00854
Ni8 0.00203 0.00516 -0.00378
Fe1 -0.00713 0.00957 0.04571
Fe2 -0.00056 0.00029 -0.00798
Fe3 -0.00112 0.00077 -0.00914
Fe4 0.00093 0.00001 -0.00946
Fe5 0.00150 -0.00214 -0.00904
Fe6 0.00143 -0.00651 -0.00564
Fe7 0.00058 0.01120 -0.01287
Fe8 -0.00095 0.00049 -0.00991
Fe9 0.00277 -0.00049 -0.01150
Fe10 0.00085 -0.00063 -0.00869
O1 0.02080 0.01076 -0.03795
O2 -0.00157 -0.00264 0.00549
O3 0.00049 -0.00910 -0.02955
O4 -0.00304 0.00157 0.00803

Ni5 moved by 0.01500 -0.00005 -0.00005
F1 -0.00064 0.00324 0.00264
F2 0.03792 0.01373 -0.01999
F3 0.00054 -0.00100 -0.00006
F4 -0.00057 0.00077 -0.00014
F5 0.00323 -0.00007 0.00003
F6 0.02644 -0.00964 0.01540
F7 0.00113 0.00106 -0.00178
F8 0.00121 -0.00064 -0.00017
F9 -0.00011 0.00026 -0.00130
F10 0.04143 0.01529 -0.02300
F11 -0.00151 0.00005 0.00021
F12 -0.00010 -0.00068 0.00075
F13 -0.00129 0.00089 0.00021
F14 -0.00253 -0.00080 -0.00069
F15 -0.00586 0.00003 -0.00015
F16 0.01323 0.00144 0.00030
F17 0.00082 -0.00006 0.00117
F18 0.00069 -0.00008 0.00003
F19 -0.00012 -0.00129 -0.00149
F20 -0.00320 -0.00005 0.00071
F21 0.00255 0.00005 -0.00106
F22 0.00091 -0.00092 -0.00017
F23 -0.00034 -0.00026 -0.00009
F24 0.01073 0.00188 0.00073
F25 0.03006 -0.01233 0.01808
F26 0.00031 0.00090 -0.00073
F27 -0.00123 0.00087 -0.00032
F28 0.00116 0.00132 0.00180
Ni1 -0.00051 0.00159 -0.00025
Ni2 0.00200 0.00008 -0.00217
Ni3 0.02300 -0.00099 -0.00313
Ni4 -0.00114 0.00042 0.00106
Ni5 -0.20339 -0.02338 0.00200
Ni6 -0.00152 -0.01341 0.00398
Ni7 0.00090 -0.00023 -0.00181
Ni8 -0.00043 0.00012 0.00039
Fe1 -0.00004 0.00077 0.00012
Fe2 -0.00125 0.00016 0.00065
Fe3 0.00876 0.03705 0.00830
Fe4 0.02392 -0.00080 -0.00570
Fe5 0.00156 -0.00147 0.00003
Fe6 0.00018 0.00000 0.00074
Fe7 -0.00147 -0.00046 -0.00068
Fe8 0.00006 0.00043 0.00078
Fe9 0.00176 0.00077 -0.00264
Fe10 -0.00121 -0.01243 0.00306
O1 -0.00002 -0.00043 0.00106
O2 -0.00233 -0.00186 -0.00002
O3 -0.00093 -0.00012 0.00173
O4 -0.00278 0.00019 0.00155

Ni5 moved by -0.01500 0.00005 0.00005
F1 -0.00155 -0.00210 -0.00065
F2 -0.04126 -0.01637 0.02320
F3 0.00071 -0.00106 0.00041
F4 -0.00086 0.00095 0.00057
F5 -0.00091 0.00004 0.00288
F6 -0.03024 0.01141 -0.01839
F7 0.00197 0.00335 0.00106
F8 0.00147 -0.00080 0.00047
F9 -0.00062 0.00032 -0.00077
F10 -0.03921 -0.01219 0.01924
F11 0.00268 -0.00077 -0.00082
F12 -0.00004 -0.00071 0.00121
F13 -0.00099 0.00070 0.00102
F14 0.00460 0.00034 -0.00034
F15 0.00090 0.00065 0.00094
F16 -0.01208 -0.00274 0.00042
F17 0.00084 -0.00008 0.00161
F18 0.00044 0.00009 0.00071
F19 0.00086 0.00050 0.00160
F20 0.00279 0.00099 0.00035
F21 -0.00174 0.00026 0.00129
F22 0.00115 -0.00110 0.00046
F23 -0.00057 0.00023 0.00036
F24 -0.01139 -0.00224 -0.00083
F25 -0.02781 0.00892 -0.01617
F26 0.00039 0.00086 -0.00024
F27 -0.00075 0.00063 0.00047
F28 0.00030 -0.00264 -0.00185
Ni1 -0.00051 0.00157 -0.00089
Ni2 0.00200 0.00005 -0.00292
Ni3 -0.02309 0.00134 0.00289
Ni4 -0.00118 0.00045 -0.00016
Ni5 0.20356 0.02317 -0.00148
Ni6 0.00251 0.01319 -0.00454
Ni7 0.00091 -0.00022 -0.00255
Ni8 -0.00049 0.00010 -0.00082
Fe1 0.00001 0.00082 -0.00115
Fe2 0.00156 -0.00056 -0.00025
Fe3 -0.00853 -0.03697 -0.00906
Fe4 -0.02448 0.00230 0.00423
Fe5 0.00165 -0.00250 -0.00087
Fe6 0.00033 -0.00003 -0.00059
Fe7 -0.00161 -0.00036 -0.00141
Fe8 0.00008 -0.00056 0.00001
Fe9 0.00442 -0.00007 -0.00367
Fe10 0.00040 0.01275 -0.00276
O1 -0.00008 -0.00044 0.00189
O2 -0.00238 -0.00162 0.00090
O3 -0.00101 -0.00009 0.00260
O4 -0.00315 0.00021 0.00237

Ni5 moved by -0.00649 0.01352 -0.00001
F1 0.00066 0.00173 -0.00069
F2 -0.00270 0.01063 -0.00072
F3 0.00069 -0.00109 0.00039
F4 -0.00088 0.00094 0.00054
F5 0.00046 -0.00077 0.00287
F6 -0.02369 0.02204 -0.01830
F7 0.00067 0.00419 0.00089
F8 0.00146 -0.00079 0.00048
F9 -0.00059 0.00030 -0.00073
F10 -0.00472 0.01263 -0.00027
F11 0.00152 -0.00340 -0.00042
F12 -0.00004 -0.00072 0.00120
F13 -0.00093 0.00077 0.00102
F14 0.00211 -0.00343 -0.00022
F15 -0.00139 -0.00311 0.00083
F16 -0.00380 0.04405 0.02277
F17 0.00086 -0.00006 0.00163
F18 0.00042 0.00009 0.00068
F19 -0.00066 0.00147 0.00137
F20 0.00100 -0.00128 0.00006
F21 -0.00023 -0.00062 0.00166
F22 0.00115 -0.00107 0.00046
F23 -0.00057 0.00023 0.00031
F24 -0.00386 0.04121 0.02068
F25 -0.02070 0.01953 -0.01620
F26 0.00040 0.00085 -0.00025
F27 -0.00079 0.00056 0.00046
F28 0.00268 0.00092 -0.00172
Ni1 -0.00053 0.00155 -0.00087
Ni2 0.00200 0.00004 -0.00289
Ni3 -0.01120 -0.00720 -0.00432
Ni4 -0.00118 0.00045 -0.00015
Ni5 0.06641 -0.19486 -0.00174
Ni6 -0.01045 0.02025 0.00282
Ni7 0.00089 -0.00021 -0.00257
Ni8 -0.00048 0.00010 -0.00080
Fe1 -0.00001 0.00082 -0.00115
Fe2 0.00107 -0.00123 -0.00022
Fe3 0.02975 0.02347 -0.00932
Fe4 -0.01122 -0.00544 -0.00366
Fe5 0.00205 -0.00190 -0.00074
Fe6 0.00030 -0.00001 -0.00058
Fe7 -0.00160 -0.00033 -0.00142
Fe8 0.00049 0.00010 0.00006
Fe9 0.00398 -0.00082 -0.00396
Fe10 -0.01219 0.02129 0.00495
O1 -0.00007 -0.00046 0.00192
O2 -0.00244 -0.00156 0.00093
O3 -0.00097 -0.00008 0.00260
O4 -0.00312 0.00020 0.00230

Ni5 moved by 0.00649 -0.01352 0.00001
F1 -0.00283 -0.00055 0.00268
F2 0.00318 -0.01108 0.00103
F3 0.00056 -0.00097 -0.00004
F4 -0.00057 0.00078 -0.00012
F5 0.00183 0.00075 0.00002
F6 0.01992 -0.02064 0.01544
F7 0.00247 0.00023 -0.00160
F8 0.00121 -0.00064 -0.00016
F9 -0.00013 0.00027 -0.00132
F10 0.00298 -0.01174 -0.00063
F11 -0.00029 0.00276 -0.00018
F12 -0.00010 -0.00068 0.00076
F13 -0.00131 0.00084 0.00022
F14 -0.00002 0.00302 -0.00081
F15 -0.00357 0.00378 -0.00006
F16 0.00528 -0.04085 -0.01926
F17 0.00080 -0.00008 0.00115
F18 0.00069 -0.00006 0.00003
F19 0.00141 -0.00228 -0.00123
F20 -0.00146 0.00213 0.00100
F21 0.00107 0.00092 -0.00141
F22 0.00091 -0.00093 -0.00018
F23 -0.00033 -0.00026 -0.00007
F24 0.00286 -0.04610 -0.02370
F25 0.02330 -0.02280 0.01825
F26 0.00031 0.00090 -0.00072
F27 -0.00119 0.00092 -0.00032
F28 -0.00128 -0.00229 0.00166
Ni1 -0.00050 0.00161 -0.00027
Ni2 0.00200 0.00009 -0.00220
Ni3 0.01102 0.00755 0.00423
Ni4 -0.00114 0.00042 0.00105
Ni5 -0.06653 0.19491 0.00227
Ni6 0.01140 -0.02037 -0.00321
Ni7 0.00091 -0.00025 -0.00179
Ni8 -0.00045 0.00013 0.00039
Fe1 -0.00003 0.00077 0.00011
Fe2 -0.00075 0.00083 0.00061
Fe3 -0.02953 -0.02339 0.00852
Fe4 0.01077 0.00690 0.00199
Fe5 0.00118 -0.00209 -0.00009
Fe6 0.00021 -0.00001 0.00073
Fe7 -0.00147 -0.00049 -0.00066
Fe8 -0.00035 -0.00023 0.00073
Fe9 0.00219 0.00153 -0.00236
Fe10 0.01146 -0.02106 -0.00484
O1 -0.00003 -0.00043 0.00105
O2 -0.00231 -0.00191 -0.00006
O3 -0.00094 -0.00015 0.00174
O4 -0.00283 0.00021 0.00161

Ni5 moved by -0.00111 -0.00084 0.01494
F1 -0.00078 0.00007 -0.00282
F2 -0.03013 -0.01036 0.03819
F3 0.00030 -0.00086 -0.00275
F4 0.00130 -0.00025 -0.00438
F5 0.00285 0.00019 -0.00276
F6 0.01913 -0.01324 0.03258
F7 0.00246 -0.00025 -0.00467
F8 -0.00028 0.00034 -0.00430
F9 0.00123 -0.00087 -0.00563
F10 -0.02851 -0.00706 0.03630
F11 0.00562 -0.00246 0.01048
F12 -0.00053 -0.00037 -0.00205
F13 -0.00273 0.00177 -0.00396
F14 -0.00078 0.00126 -0.00450
F15 -0.00419 0.00199 -0.00360
F16 -0.00554 0.02231 0.03430
F17 0.00059 0.00003 -0.00141
F18 0.00241 -0.00107 -0.00409
F19 0.00061 -0.00213 -0.00421
F20 0.00421 -0.00263 0.01111
F21 0.00212 0.00045 -0.00434
F22 -0.00058 -0.00001 -0.00426
F23 0.00118 -0.00085 -0.00442
F24 -0.00549 0.02296 0.03375
F25 0.02192 -0.01624 0.03436
F26 -0.00023 0.00123 -0.00370
F27 -0.00261 0.00180 -0.00451
F28 0.00069 -0.00127 -0.00418
Ni1 -0.00048 0.00160 0.00439
Ni2 0.00210 0.00003 0.00232
Ni3 0.00150 0.00671 0.00494
Ni4 -0.00091 0.00022 0.00864
Ni5 0.01760 0.01288 -0.19257
Ni6 -0.00268 -0.00537 0.00335
Ni7 0.00101 -0.00029 0.00279
Ni8 -0.00105 0.00051 0.00833
Fe1 -0.00018 0.00049 0.00810
Fe2 0.00127 -0.00067 0.01093
Fe3 0.00398 -0.00975 -0.04367
Fe4 -0.00057 0.00710 0.00420
Fe5 0.00153 -0.00130 0.00780
Fe6 -0.00102 0.00078 0.00916
Fe7 -0.00081 -0.00082 0.00401
Fe8 0.00081 -0.00067 0.00891
Fe9 0.00327 0.00078 0.00720
Fe10 -0.00418 -0.00362 0.00424
O1 0.00026 -0.00042 -0.00447
O2 -0.00213 -0.00195 -0.00542
O3 -0.00058 -0.00039 -0.00369
O4 -0.00297 -0.00036 -0.00402

Ni5 moved by 0.00111 0.00084 -0.01494
F1 -0.00136 0.00105 0.00481
F2 0.02831 0.00876 -0.03683
F3 0.00095 -0.00120 0.00309
F4 -0.00274 0.00197 0.00479
F5 -0.00053 -0.00025 0.00567
F6 -0.02280 0.01472 -0.03464
F7 0.00062 0.00464 0.00398
F8 0.00296 -0.00178 0.00461
F9 -0.00195 0.00145 0.00357
F10 0.02896 0.00901 -0.03814
F11 -0.00441 0.00178 -0.01101
F12 0.00039 -0.00102 0.00402
F13 0.00046 -0.00017 0.00519
F14 0.00284 -0.00169 0.00344
F15 -0.00076 -0.00132 0.00442
F16 0.00675 -0.02220 -0.03314
F17 0.00107 -0.00017 0.00419
F18 -0.00129 0.00108 0.00481
F19 0.00016 0.00134 0.00432
F20 -0.00464 0.00353 -0.01013
F21 -0.00131 -0.00011 0.00459
F22 0.00264 -0.00200 0.00454
F23 -0.00210 0.00080 0.00468
F24 0.00476 -0.02491 -0.03436
F25 -0.01957 0.01300 -0.03321
F26 0.00094 0.00053 0.00273
F27 0.00063 -0.00032 0.00466
F28 0.00069 -0.00004 0.00413
Ni1 -0.00055 0.00156 -0.00553
Ni2 0.00190 0.00010 -0.00740
Ni3 -0.00158 -0.00640 -0.00497
Ni4 -0.00141 0.00066 -0.00774
Ni5 -0.01741 -0.01267 0.19299
Ni6 0.00363 0.00520 -0.00398
Ni7 0.00081 -0.00017 -0.00714
Ni8 0.00013 -0.00029 -0.00876
Fe1 0.00015 0.00110 -0.00914
Fe2 -0.00096 0.00028 -0.01057
Fe3 -0.00376 0.00983 0.04290
Fe4 0.00002 -0.00559 -0.00592
Fe5 0.00167 -0.00267 -0.00864
Fe6 0.00153 -0.00080 -0.00901
Fe7 -0.00226 0.00000 -0.00610
Fe8 -0.00066 0.00053 -0.00810
Fe9 0.00291 -0.00007 -0.01347
Fe10 0.00342 0.00390 -0.00386
O1 -0.00036 -0.00045 0.00743
O2 -0.00259 -0.00152 0.00630
O3 -0.00134 0.00018 0.00801
O4 -0.00297 0.00077 0.00793

Ni6 moved by 0.01500 -0.00005 -0.00005
F1 0.01059 0.00331 -0.00046
F2 -0.00194 0.00033 -0.00035
F3 0.00037 -0.00148 0.00078
F4 -0.00085 0.00093 0.00053
F5 0.00105 0.00009 0.00183
F6 0.00129 0.00015 0.00070
F7 -0.00108 0.00197 -0.00055
F8 0.00145 -0.00079 0.00047
F9 -0.00049 0.00037 -0.00072
F10 -0.00437 0.00009 -0.00025
F11 0.03910 0.01376 0.01935
F12 -0.00009 -0.00068 0.00129
F13 -0.00102 0.00073 0.00093
F14 0.00116 -0.00045 -0.00021
F15 0.04202 0.01645 0.02450
F16 0.02993 -0.01181 -0.01748
F17 0.00191 -0.00016 0.00221
F18 0.00044 0.00008 0.00068
F19 0.00018 -0.00030 0.00042
F20 -0.00065 -0.00058 0.00178
F21 0.02926 -0.00911 -0.01555
F22 0.00114 -0.00107 0.00044
F23 -0.00057 0.00005 0.00044
F24 0.00030 0.00222 -0.00180
F25 0.01289 0.00134 -0.00020
F26 0.00045 0.00085 -0.00030
F27 -0.00087 0.00067 0.00039
F28 0.00100 -0.00069 0.00022
Ni1 -0.00100 0.00146 -0.00099
Ni2 0.00234 0.00010 -0.00273
Ni3 -0.00011 0.00055 -0.00037
Ni4 -0.00116 0.00049 -0.00011
Ni5 -0.00198 -0.01330 -0.00380
Ni6 -0.20589 -0.02586 -0.00176
Ni7 0.00072 -0.00044 -0.00316
Ni8 -0.00042 0.00008 -0.00080
Fe1 -0.00005 0.00080 -0.00114
Fe2 0.00010 -0.00020 -0.00042
Fe3 0.02415 -0.00150 0.00458
Fe4 0.00885 0.03745 -0.00960
Fe5 0.02214 -0.00325 0.00336
Fe6 0.00034 -0.00007 -0.00055
Fe7 -0.00157 -0.00005 -0.00068
Fe8 0.00006 -0.00002 -0.00024
Fe9 0.00206 -0.01259 -0.00831
Fe10 -0.00172 0.00050 -0.00024
O1 -0.00007 -0.00059 0.00187
O2 -0.00586 -0.00183 0.00209
O3 -0.00094 -0.00003 0.00246
O4 -0.00261 0.00199 0.00144

Ni6 moved by -0.01500 0.00005 0.00005
F1 -0.01272 -0.00194 0.00226
F2 0.00230 -0.00095 0.00087
F3 0.00088 -0.00058 -0.00044
F4 -0.00057 0.00080 -0.00008
F5 0.00124 -0.00013 0.00107
F6 -0.00301 0.00027 -0.00139
F7 0.00417 0.00252 -0.00024
F8 0.00123 -0.00065 -0.00016
F9 -0.00025 0.00022 -0.00135
F10 0.00278 0.00097 -0.00086
F11 -0.04175 -0.01653 -0.02264
F12 -0.00004 -0.00070 0.00068
F13 -0.00127 0.00087 0.00030
F14 0.00094 -0.00001 -0.00081
F15 -0.04332 -0.01364 -0.02094
F16 -0.02697 0.00927 0.01625
F17 -0.00025 0.00003 0.00055
F18 0.00071 -0.00006 0.00006
F19 0.00058 -0.00049 -0.00031
F20 0.00024 0.00148 -0.00074
F21 -0.03032 0.01089 0.01796
F22 0.00092 -0.00095 -0.00016
F23 -0.00035 -0.00009 -0.00017
F24 -0.00101 -0.00281 0.00158
F25 -0.01251 -0.00348 0.00012
F26 0.00026 0.00090 -0.00066
F27 -0.00110 0.00083 -0.00024
F28 0.00045 -0.00063 -0.00029
Ni1 -0.00003 0.00171 -0.00016
Ni2 0.00166 0.00004 -0.00235
Ni3 -0.00003 -0.00032 0.00028
Ni4 -0.00116 0.00038 0.00101
Ni5 0.00210 0.01307 0.00430
Ni6 0.20703 0.02551 0.00112
Ni7 0.00110 -0.00003 -0.00120
Ni8 -0.00050 0.00014 0.00037
Fe1 0.00003 0.00081 0.00011
Fe2 0.00022 -0.00020 0.00083
Fe3 -0.02397 0.00150 -0.00555
Fe4 -0.00937 -0.03589 0.00795
Fe5 -0.01889 -0.00066 -0.00406
Fe6 0.00018 0.00004 0.00069
Fe7 -0.00149 -0.00078 -0.00137
Fe8 0.00008 -0.00010 0.00104
Fe9 0.00401 0.01333 0.00199
Fe10 0.00105 -0.00020 0.00051
O1 -0.00006 -0.00028 0.00107
O2 0.00112 -0.00168 -0.00117
O3 -0.00103 -0.00022 0.00188
O4 -0.00331 -0.00161 0.00249

Ni6 moved by -0.00649 0.01352 -0.00001
F1 -0.00531 0.04497 -0.02326
F2 0.00124 -0.00334 0.00046
F3 0.00026 -0.00021 0.00006
F4 -0.00056 0.00078 -0.00017
F5 0.00129 -0.00008 0.00102
F6 -0.00148 -0.00059 -0.00179
F7 0.00191 0.00024 0.00011
F8 0.00120 -0.00063 -0.00020
F9 -0.00022 0.00020 -0.00139
F10 0.00040 -0.00304 -0.00082
F11 -0.00254 0.01051 0.00042
F12 -0.00004 -0.00083 0.00062
F13 -0.00127 0.00088 0.00025
F14 0.00089 0.00005 -0.00083
F15 -0.00648 0.01182 0.00109
F16 -0.02010 0.02007 0.01637
F17 0.00048 -0.00050 0.00027
F18 0.00069 -0.00008 0.00000
F19 0.00058 -0.00056 -0.00037
F20 -0.00116 0.00234 -0.00068
F21 -0.02359 0.02032 0.01790
F22 0.00091 -0.00092 -0.00020
F23 -0.00032 -0.00010 -0.00023
F24 0.00122 0.00092 0.00167
F25 -0.00396 0.04294 -0.02249
F26 0.00026 0.00100 -0.00071
F27 -0.00112 0.00083 -0.00030
F28 0.00042 -0.00065 -0.00036
Ni1 -0.00017 0.00230 -0.00119
Ni2 0.00171 0.00070 -0.00246
Ni3 0.00035 0.00025 0.00040
Ni4 -0.00113 0.00042 0.00108
Ni5 -0.01103 0.02017 -0.00293
Ni6 0.06613 -0.19654 0.00225
Ni7 0.00088 -0.00065 -0.00112
Ni8 -0.00051 0.00014 0.00047
Fe1 -0.00002 0.00074 0.00020
Fe2 0.00020 -0.00020 0.00092
Fe3 -0.01075 -0.00609 0.00262
Fe4 0.02960 0.02479 0.00787
Fe5 -0.00777 -0.00777 0.00208
Fe6 0.00015 0.00005 0.00080
Fe7 -0.00145 -0.00130 -0.00057
Fe8 0.00012 -0.00012 0.00113
Fe9 -0.00732 0.02200 -0.00320
Fe10 0.00057 -0.00104 0.00064
O1 0.00007 -0.00017 0.00114
O2 -0.00102 -0.00430 -0.00244
O3 -0.00103 -0.00035 0.00170
O4 -0.00121 0.00061 0.00412

Ni6 moved by 0.00649 -0.01352 0.00001
F1 0.00267 -0.04811 0.02815
F2 -0.00086 0.00281 0.00004
F3 0.00099 -0.00186 0.00028
F4 -0.00088 0.00095 0.00059
F5 0.00100 0.00004 0.00188
F6 -0.00022 0.00099 0.00106
F7 0.00116 0.00413 -0.00085
F8 0.00147 -0.00080 0.00052
F9 -0.00051 0.00038 -0.00067
F10 -0.00200 0.00405 -0.00026
F11 0.00388 -0.01104 -0.00084
F12 -0.00009 -0.00055 0.00134
F13 -0.00100 0.00072 0.00098
F14 0.00120 -0.00049 -0.00017
F15 0.00133 -0.01126 -0.00050
F16 0.02339 -0.02246 -0.01779
F17 0.00117 0.00037 0.00250
F18 0.00043 0.00009 0.00072
F19 0.00017 -0.00024 0.00048
F20 0.00074 -0.00145 0.00171
F21 0.02229 -0.01887 -0.01539
F22 0.00115 -0.00108 0.00049
F23 -0.00058 0.00007 0.00049
F24 -0.00192 -0.00148 -0.00189
F25 0.00468 -0.04068 0.01963
F26 0.00045 0.00076 -0.00026
F27 -0.00085 0.00066 0.00044
F28 0.00100 -0.00068 0.00029
Ni1 -0.00086 0.00085 0.00004
Ni2 0.00229 -0.00057 -0.00263
Ni3 -0.00047 -0.00001 -0.00049
Ni4 -0.00119 0.00045 -0.00019
Ni5 0.01110 -0.02031 0.00327
Ni6 -0.06507 0.19649 -0.00306
Ni7 0.00094 0.00019 -0.00324
Ni8 -0.00042 0.00008 -0.00090
Fe1 -0.00002 0.00085 -0.00124
Fe2 0.00011 -0.00020 -0.00052
Fe3 0.01105 0.00606 -0.00337
Fe4 -0.03013 -0.02321 -0.00950
Fe5 0.01095 0.00388 -0.00292
Fe6 0.00036 -0.00008 -0.00066
Fe7 -0.00162 0.00049 -0.00152
Fe8 0.00002 0.00000 -0.00034
Fe9 0.01342 -0.02132 -0.00293
Fe10 -0.00125 0.00133 -0.00036
O1 -0.00017 -0.00070 0.00183
O2 -0.00371 0.00084 0.00334
O3 -0.00090 0.00014 0.00263
O4 -0.00471 -0.00022 -0.00023

Ni6 moved by -0.00111 -0.00084 0.01494
F1 0.00168 -0.03343 0.04263
F2 -0.00461 0.00234 0.01122
F3 0.00101 -0.00044 -0.00258
F4 0.00130 -0.00024 -0.00434
F5 0.00278 -0.00109 -0.00322
F6 -0.00266 -0.00034 -0.00447
F7 -0.00169 0.00574 0.01033
F8 -0.00028 0.00033 -0.00426
F9 0.00130 -0.00077 -0.00560
F10 0.00152 -0.00052 -0.00438
F11 0.02159 0.00411 0.03226
F12 -0.00060 -0.00037 -0.00208
F13 -0.00280 0.00179 -0.00391
F14 -0.00065 0.00071 -0.00504
F15 0.02017 0.00613 0.03570
F16 -0.02172 0.01276 0.03452
F17 0.00034 -0.00056 -0.00203
F18 0.00241 -0.00107 -0.00406
F19 0.00187 -0.00132 -0.00447
F20 -0.00063 0.00226 -0.00356
F21 -0.02483 0.01400 0.03615
F22 -0.00058 -0.00003 -0.00424
F23 0.00105 -0.00100 -0.00435
F24 -0.00097 -0.00059 -0.00396
F25 0.00445 -0.02782 0.03627
F26 -0.00026 0.00127 -0.00363
F27 -0.00262 0.00180 -0.00448
F28 -0.00088 0.00045 -0.00457
Ni1 -0.00044 0.00147 0.00443
Ni2 0.00212 0.00026 0.00222
Ni3 -0.00046 0.00026 0.00773
Ni4 -0.00092 0.00022 0.00859
Ni5 0.00520 0.00536 0.00517
Ni6 0.01525 0.01677 -0.20017
Ni7 0.00073 -0.00026 0.00316
Ni8 -0.00103 0.00053 0.00827
Fe1 -0.00017 0.00049 0.00807
Fe2 0.00123 -0.00078 0.00945
Fe3 -0.00342 -0.00515 0.00333
Fe4 -0.01011 -0.00059 -0.04394
Fe5 -0.00243 -0.00697 0.00293
Fe6 -0.00103 0.00074 0.00908
Fe7 -0.00030 -0.00081 0.00450
Fe8 0.00110 -0.00075 0.00967
Fe9 0.00674 0.00729 0.00271
Fe10 -0.00137 0.00100 0.01081
O1 0.00026 -0.00044 -0.00440
O2 -0.00148 -0.00230 -0.00519
O3 -0.00050 -0.00044 -0.00365
O4 -0.00467 -0.00007 -0.00266

Ni6 moved by 0.00111 0.00084 -0.01494
F1 -0.00389 0.03214 -0.03974
F2 0.00496 -0.00291 -0.01079
F3 0.00025 -0.00162 0.00292
F4 -0.00274 0.00197 0.00476
F5 -0.00048 0.00106 0.00612
F6 0.00096 0.00077 0.00373
F7 0.00477 -0.00132 -0.01100
F8 0.00295 -0.00177 0.00458
F9 -0.00202 0.00134 0.00355
F10 -0.00310 0.00154 0.00327
F11 -0.02140 -0.00523 -0.03305
F12 0.00046 -0.00102 0.00404
F13 0.00053 -0.00019 0.00514
F14 0.00274 -0.00114 0.00404
F15 -0.02403 -0.00491 -0.03463
F16 0.02509 -0.01543 -0.03535
F17 0.00131 0.00041 0.00479
F18 -0.00129 0.00109 0.00478
F19 -0.00112 0.00052 0.00458
F20 0.00019 -0.00138 0.00458
F21 0.02338 -0.01217 -0.03413
F22 0.00263 -0.00197 0.00452
F23 -0.00196 0.00097 0.00461
F24 0.00030 -0.00001 0.00373
F25 -0.00405 0.02788 -0.03717
F26 0.00097 0.00049 0.00266
F27 0.00064 -0.00032 0.00463
F28 0.00230 -0.00179 0.00451
Ni1 -0.00059 0.00167 -0.00558
Ni2 0.00189 -0.00013 -0.00730
Ni3 0.00033 -0.00001 -0.00781
Ni4 -0.00140 0.00065 -0.00770
Ni5 -0.00515 -0.00554 -0.00461
Ni6 -0.01432 -0.01662 0.19926
Ni7 0.00108 -0.00019 -0.00752
Ni8 0.00010 -0.00031 -0.00869
Fe1 0.00013 0.00110 -0.00911
Fe2 -0.00092 0.00038 -0.00906
Fe3 0.00369 0.00515 -0.00402
Fe4 0.00959 0.00216 0.04229
Fe5 0.00561 0.00303 -0.00384
Fe6 0.00154 -0.00077 -0.00894
Fe7 -0.00275 -0.00001 -0.00658
Fe8 -0.00097 0.00063 -0.00888
Fe9 -0.00062 -0.00659 -0.00908
Fe10 0.00069 -0.00071 -0.01057
O1 -0.00036 -0.00044 0.00736
O2 -0.00324 -0.00117 0.00613
O3 -0.00141 0.00022 0.00798
O4 -0.00128 0.00049 0.00656

Ni7 moved by 0.01500 -0.00005 -0.00005
F1 -0.00088 0.00118 0.00061
F2 0.00018 -0.00031 0.00018
F3 0.01067 0.00008 0.00165
F4 -0.00050 0.00159 -0.00110
F5 0.00117 -0.00003 0.00141
F6 -0.00086 0.00022 -0.00040
F7 0.00115 0.00137 -0.00008
F8 0.00129 -0.00153 0.00111
F9 -0.00031 0.00032 -0.00107
F10 -0.00078 0.00051 -0.00057
F11 0.00051 -0.00034 -0.00033
F12 -0.00198 0.00028 0.00003
F13 -0.00102 0.00084 0.00061
F14 0.00102 -0.00022 -0.00054
F15 -0.00331 0.00011 0.00012
F16 0.00066 -0.00056 0.00038
F17 0.02094 0.00461 -0.01484
F18 -0.00189 0.00004 0.00166
F19 0.00039 -0.00040 0.00000
F20 -0.00022 0.00045 0.00047
F21 0.00260 0.00000 -0.00063
F22 0.00210 -0.00116 0.00017
F23 -0.00053 -0.00004 0.00012
F24 -0.00034 -0.00030 -0.00016
F25 0.00023 -0.00092 -0.00017
F26 0.02867 -0.01589 0.02202
F27 -0.00106 0.00067 0.00003
F28 0.00071 -0.00065 -0.00007
Ni1 0.00161 -0.02900 -0.00767
Ni2 0.01062 0.02857 0.00440
Ni3 -0.00007 0.00012 0.00003
Ni4 0.01647 0.00083 0.00287
Ni5 -0.00001 -0.00012 0.00034
Ni6 0.00024 -0.00023 -0.00049
Ni7 -0.20716 0.02323 -0.02193
Ni8 -0.00001 0.00050 0.00013
Fe1 0.00008 -0.00983 -0.01523
Fe2 0.00015 -0.00021 0.00031
Fe3 0.00013 0.00003 -0.00033
Fe4 0.00011 0.00079 -0.00076
Fe5 0.00596 0.00496 0.00852
Fe6 -0.00053 -0.00023 0.00040
Fe7 0.06475 -0.00234 0.00226
Fe8 0.00010 -0.00007 0.00047
Fe9 -0.00647 0.00077 -0.00618
Fe10 -0.00035 0.00016 0.00022
O1 0.02012 0.00859 -0.00967
O2 0.03280 -0.01747 0.02744
O3 0.00908 0.00070 0.00078
O4 -0.00623 0.00028 0.00347

Ni7 moved by -0.01500 0.00005 0.00005
F1 -0.00128 -0.00002 0.00140
F2 0.00014 -0.00027 0.00027
F3 -0.00945 -0.00216 -0.00126
F4 -0.00097 0.00011 0.00153
F5 0.00112 0.00000 0.00147
F6 -0.00083 0.00020 -0.00032
F7 0.00196 0.00304 -0.00061
F8 0.00141 0.00009 -0.00079
F9 -0.00041 0.00025 -0.00098
F10 -0.00081 0.00053 -0.00049
F11 0.00067 -0.00034 -0.00023
F12 0.00180 -0.00172 0.00193
F13 -0.00124 0.00077 0.00064
F14 0.00106 -0.00022 -0.00046
F15 -0.00166 0.00057 0.00062
F16 0.00055 -0.00054 0.00048
F17 -0.01731 -0.00348 0.01592
F18 0.00301 0.00000 -0.00093
F19 0.00036 -0.00040 0.00013
F20 -0.00019 0.00044 0.00055
F21 -0.00177 0.00032 0.00089
F22 -0.00005 -0.00084 0.00011
F23 -0.00037 0.00001 0.00012
F24 -0.00037 -0.00028 -0.00008
F25 0.00023 -0.00105 -0.00007
F26 -0.02520 0.01538 -0.02094
F27 -0.00092 0.00081 0.00011
F28 0.00069 -0.00069 0.00000
Ni1 -0.00264 0.03213 0.00644
Ni2 -0.00660 -0.02840 -0.00953
Ni3 -0.00005 0.00011 -0.00013
Ni4 -0.01889 0.00004 -0.00209
Ni5 -0.00001 -0.00010 0.00017
Ni6 0.00061 0.00002 -0.00006
Ni7 0.20842 -0.02211 0.01781
Ni8 -0.00091 -0.00027 -0.00055
Fe1 0.00006 0.01147 0.01430
Fe2 0.00017 -0.00019 0.00008
Fe3 0.00009 0.00003 -0.00045
Fe4 -0.00063 0.00078 -0.00089
Fe5 -0.00261 -0.00897 -0.00937
Fe6 0.00105 0.00021 -0.00025
Fe7 -0.06816 0.00145 -0.00449
Fe8 0.00004 -0.00005 0.00032
Fe9 0.01261 -0.00012 -0.00014
Fe10 -0.00033 0.00013 0.00006
O1 -0.02282 -0.01118 0.01457
O2 -0.03893 0.01535 -0.02890
O3 -0.01097 -0.00111 0.00356
O4 0.00029 0.00024 0.00047

Ni7 moved by -0.00649 0.01352 -0.00001
F1 -0.00083 -0.00014 0.00101
F2 0.00013 -0.00033 0.00029
F3 -0.00603 0.01715 0.01203
F4 0.00039 -0.00235 -0.00116
F5 0.00113 0.00000 0.00151
F6 -0.00083 0.00020 -0.00030
F7 0.00073 0.00153 -0.00143
F8 0.00075 -0.00107 -0.00064
F9 -0.00032 0.00020 -0.00097
F10 -0.00082 0.00053 -0.00048
F11 0.00068 -0.00025 -0.00025
F12 0.00154 -0.00371 0.00209
F13 -0.00115 0.00095 0.00071
F14 0.00106 -0.00023 -0.00044
F15 -0.00173 0.00050 0.00129
F16 0.00056 -0.00047 0.00050
F17 -0.00248 0.00948 0.00009
F18 0.00073 0.00002 0.00129
F19 0.00035 -0.00040 0.00013
F20 -0.00019 0.00043 0.00057
F21 -0.00070 0.00168 0.00136
F22 0.00051 0.00042 -0.00043
F23 -0.00044 0.00004 0.00014
F24 -0.00038 -0.00027 -0.00007
F25 0.00026 -0.00114 -0.00005
F26 -0.02200 0.02098 -0.02094
F27 -0.00104 0.00065 0.00012
F28 0.00072 -0.00068 0.00002
Ni1 -0.03002 0.06083 -0.00241
Ni2 0.02337 0.01963 -0.00944
Ni3 -0.00005 0.00011 -0.00016
Ni4 -0.00939 0.01547 -0.00338
Ni5 -0.00002 -0.00009 0.00016
Ni6 0.00032 -0.00057 -0.00026
Ni7 0.10995 -0.18263 0.01737
Ni8 -0.00001 -0.00056 -0.00039
Fe1 -0.01068 -0.00262 0.01605
Fe2 0.00012 -0.00021 0.00000
Fe3 0.00011 0.00002 -0.00051
Fe4 -0.00049 0.00149 -0.00063
Fe5 0.00621 -0.01312 0.00149
Fe6 0.00024 0.00045 -0.00032
Fe7 -0.02887 -0.01316 0.00632
Fe8 0.00006 -0.00002 0.00029
Fe9 0.00715 0.00639 -0.00948
Fe10 -0.00033 0.00013 0.00002
O1 -0.00401 0.01055 0.00271
O2 -0.03197 0.02918 -0.03013
O3 -0.00030 0.02930 0.01635
O4 -0.00199 -0.00432 0.00031

Ni7 moved by 0.00649 -0.01352 0.00001
F1 -0.00133 0.00131 0.00100
F2 0.00019 -0.00024 0.00016
F3 0.00701 -0.02136 -0.01322
F4 -0.00187 0.00403 0.00157
F5 0.00117 -0.00004 0.00139
F6 -0.00087 0.00022 -0.00043
F7 0.00238 0.00288 0.00076
F8 0.00194 -0.00038 0.00096
F9 -0.00040 0.00036 -0.00109
F10 -0.00077 0.00050 -0.00058
F11 0.00051 -0.00043 -0.00032
F12 -0.00162 0.00239 -0.00013
F13 -0.00111 0.00066 0.00053
F14 0.00102 -0.00020 -0.00056
F15 -0.00323 0.00018 -0.00054
F16 0.00065 -0.00063 0.00036
F17 0.00415 -0.00960 0.00276
F18 0.00037 0.00001 -0.00055
F19 0.00039 -0.00041 -0.00001
F20 -0.00023 0.00045 0.00044
F21 0.00152 -0.00138 -0.00110
F22 0.00154 -0.00241 0.00069
F23 -0.00046 -0.00007 0.00011
F24 -0.00033 -0.00031 -0.00018
F25 0.00020 -0.00083 -0.00019
F26 0.02606 -0.02123 0.02217
F27 -0.00093 0.00084 0.00002
F28 0.00068 -0.00065 -0.00009
Ni1 0.02890 -0.05734 0.00108
Ni2 -0.01941 -0.01954 0.00432
Ni3 -0.00007 0.00012 0.00007
Ni4 0.00705 -0.01454 0.00416
Ni5 0.00000 -0.00013 0.00035
Ni6 0.00053 0.00036 -0.00029
Ni7 -0.10979 0.18185 -0.02178
Ni8 -0.00090 0.00078 -0.00003
Fe1 0.01066 0.00406 -0.01695
Fe2 0.00020 -0.00019 0.00039
Fe3 0.00011 0.00005 -0.00027
Fe4 -0.00003 0.00007 -0.00102
Fe5 -0.00293 0.00922 -0.00226
Fe6 0.00026 -0.00047 0.00048
Fe7 0.02582 0.01235 -0.00847
Fe8 0.00008 -0.00010 0.00051
Fe9 -0.00095 -0.00577 0.00312
Fe10 -0.00036 0.00016 0.00026
O1 0.00408 -0.01133 0.00026
O2 0.02521 -0.03173 0.02832
O3 -0.00107 -0.02626 -0.00989
O4 -0.00405 0.00469 0.00368

Ni7 moved by -0.00111 -0.00084 0.01494
F1 -0.00116 0.00121 -0.00109
F2 0.00107 -0.00081 -0.00236
F3 -0.00118 0.00742 0.02706
F4 0.00032 0.00028 -0.00234
F5 0.00212 -0.00064 -0.00120
F6 -0.00176 0.00075 -0.00290
F7 0.00126 0.00196 -0.00214
F8 0.00044 0.00001 -0.00142
F9 0.00068 -0.00024 -0.00374
F10 0.00011 -0.00003 -0.00307
F11 -0.00046 0.00011 -0.00290
F12 0.00211 -0.00084 0.01161
F13 -0.00204 0.00138 -0.00190
F14 0.00008 0.00038 -0.00313
F15 -0.00306 0.00019 -0.00195
F16 0.00151 -0.00116 -0.00209
F17 -0.00975 -0.00521 0.03166
F18 0.00056 -0.00206 -0.00091
F19 0.00126 -0.00095 -0.00258
F20 -0.00117 0.00107 -0.00210
F21 0.00090 -0.00020 -0.00348
F22 -0.00001 -0.00092 -0.00315
F23 0.00037 -0.00069 -0.00250
F24 0.00058 -0.00093 -0.00273
F25 -0.00056 -0.00029 -0.00267
F26 0.02049 -0.01284 0.03017
F27 -0.00209 0.00138 -0.00259
F28 -0.00022 -0.00008 -0.00266
Ni1 -0.00524 -0.00564 -0.03005
Ni2 0.00691 -0.00921 -0.03100
Ni3 -0.00042 0.00033 0.00493
Ni4 0.00136 -0.00169 0.00692
Ni5 0.00038 -0.00036 0.00523
Ni6 -0.00050 0.00065 0.00505
Ni7 -0.00423 0.02000 -0.17542
Ni8 0.00044 0.00089 0.00446
Fe1 -0.01687 0.01404 0.01831
Fe2 0.00071 -0.00051 0.00558
Fe3 0.00088 -0.00039 0.00490
Fe4 -0.00081 0.00103 0.00435
Fe5 0.01384 0.00437 0.01023
Fe6 -0.00080 -0.00072 0.00563
Fe7 -0.00905 0.01226 -0.03515
Fe8 0.00068 -0.00046 0.00573
Fe9 0.00277 -0.01252 0.00553
Fe10 -0.00105 0.00063 0.00546
O1 -0.01414 -0.01085 0.03704
O2 0.01786 -0.01886 0.05028
O3 -0.00056 0.01622 0.03334
O4 -0.00258 0.00250 0.01571

Ni7 moved by 0.00111 0.00084 -0.01494
F1 -0.00100 -0.00005 0.00308
F2 -0.00073 0.00025 0.00281
F3 0.00231 -0.01064 -0.02735
F4 -0.00179 0.00139 0.00278
F5 0.00019 0.00060 0.00411
F6 0.00007 -0.00033 0.00216
F7 0.00184 0.00243 0.00144
F8 0.00226 -0.00146 0.00176
F9 -0.00141 0.00082 0.00168
F10 -0.00170 0.00107 0.00201
F11 0.00165 -0.00078 0.00234
F12 -0.00223 -0.00055 -0.00961
F13 -0.00024 0.00021 0.00313
F14 0.00200 -0.00082 0.00213
F15 -0.00192 0.00049 0.00268
F16 -0.00031 0.00006 0.00295
F17 0.01297 0.00594 -0.02990
F18 0.00056 0.00208 0.00167
F19 -0.00051 0.00016 0.00267
F20 0.00075 -0.00019 0.00311
F21 -0.00006 0.00050 0.00377
F22 0.00204 -0.00109 0.00342
F23 -0.00127 0.00064 0.00278
F24 -0.00129 0.00035 0.00249
F25 0.00101 -0.00167 0.00245
F26 -0.01886 0.01404 -0.03100
F27 0.00012 0.00011 0.00273
F28 0.00166 -0.00124 0.00260
Ni1 0.00420 0.00871 0.02892
Ni2 -0.00287 0.00931 0.02589
Ni3 0.00030 -0.00010 -0.00502
Ni4 -0.00370 0.00256 -0.00617
Ni5 -0.00040 0.00013 -0.00472
Ni6 0.00137 -0.00087 -0.00561
Ni7 0.00806 -0.02174 0.17353
Ni8 -0.00132 -0.00065 -0.00490
Fe1 0.01642 -0.01211 -0.01888
Fe2 -0.00040 0.00011 -0.00518
Fe3 -0.00066 0.00046 -0.00567
Fe4 0.00028 0.00054 -0.00598
Fe5 -0.01081 -0.00839 -0.01113
Fe6 0.00131 0.00066 -0.00547
Fe7 0.00612 -0.01306 0.03308
Fe8 -0.00054 0.00033 -0.00494
Fe9 0.00338 0.01343 -0.01194
Fe10 0.00037 -0.00034 -0.00518
O1 0.01244 0.00910 -0.03334
O2 -0.02506 0.01697 -0.05170
O3 -0.00124 -0.01530 -0.02865
O4 -0.00336 -0.00211 -0.01184

Ni8 moved by 0.01500 -0.00005 -0.00005
F1 -0.00096 0.00048 0.00127
F2 0.00009 -0.00017 0.00055
F3 0.00052 -0.00099 0.00052
F4 -0.00296 0.00003 -0.00072
F5 -0.00186 -0.00077 0.00140
F6 -0.00074 -0.00002 -0.00017
F7 0.00136 0.00228 -0.00004
F8 0.01418 0.00171 -0.00017
F9 -0.00278 0.00007 -0.00162
F10 -0.00089 0.00061 -0.00016
F11 0.00073 -0.00040 0.00003
F12 -0.00036 -0.00130 0.00218
F13 0.04145 0.01626 0.02292
F14 0.00304 -0.00045 0.00097
F15 -0.00238 0.00024 0.00071
F16 0.00049 -0.00048 0.00073
F17 0.00101 -0.00012 0.00158
F18 0.02497 -0.00942 -0.01255
F19 0.00115 0.00241 -0.00265
F20 0.00009 0.00041 0.00071
F21 0.00026 0.00026 0.00044
F22 0.04770 0.01699 0.02626
F23 0.02956 -0.01292 -0.01767
F24 -0.00060 -0.00018 0.00026
F25 0.00033 -0.00103 0.00023
F26 0.00162 0.00084 -0.00001
F27 0.01052 0.00297 -0.00041
F28 0.00149 -0.00158 0.00173
Ni1 0.00025 0.00149 -0.00067
Ni2 0.00112 -0.00042 -0.00307
Ni3 -0.00164 0.00058 -0.00041
Ni4 -0.00402 -0.01236 -0.00293
Ni5 0.00002 -0.00012 -0.00037
Ni6 0.00046 -0.00014 -0.00087
Ni7 0.00137 0.00048 -0.00121
Ni8 -0.21331 -0.02999 -0.00838
Fe1 0.02349 0.00002 0.00051
Fe2 0.02354 -0.00178 0.00488
Fe3 0.00006 0.00004 -0.00101
Fe4 -0.00018 0.00073 -0.00147
Fe5 0.00156 -0.00201 -0.00111
Fe6 0.00883 0.03690 -0.00870
Fe7 -0.00200 -0.00042 -0.00248
Fe8 -0.00055 -0.01215 -0.00274
Fe9 0.00308 0.00034 -0.00372
Fe10 -0.00050 0.00084 -0.00022
O1 -0.00286 0.00048 0.00461
O2 -0.00253 -0.00195 0.00087
O3 -0.00046 0.00318 -0.00010
O4 -0.00277 0.00046 0.00224

Ni8 moved by -0.01500 0.00005 0.00005
F1 -0.00121 0.00068 0.00073
F2 0.00025 -0.00039 -0.00011
F3 0.00073 -0.00108 -0.00017
F4 0.00153 0.00160 0.00115
F5 0.00418 0.00074 0.00155
F6 -0.00096 0.00043 -0.00057
F7 0.00174 0.00212 -0.00066
F8 -0.01159 -0.00328 0.00063
F9 0.00201 0.00053 -0.00050
F10 -0.00070 0.00043 -0.00090
F11 0.00047 -0.00028 -0.00060
F12 0.00024 -0.00009 -0.00021
F13 -0.03992 -0.01259 -0.01898
F14 -0.00096 0.00002 -0.00200
F15 -0.00260 0.00045 0.00004
F16 0.00072 -0.00063 0.00013
F17 0.00064 -0.00001 0.00120
F18 -0.02216 0.00810 0.01140
F19 -0.00031 -0.00308 0.00262
F20 -0.00050 0.00048 0.00030
F21 0.00056 0.00005 -0.00019
F22 -0.04965 -0.02153 -0.02895
F23 -0.03246 0.01430 0.02044
F24 -0.00012 -0.00040 -0.00050
F25 0.00013 -0.00093 -0.00046
F26 -0.00092 0.00091 -0.00096
F27 -0.01243 -0.00127 0.00042
F28 0.00012 0.00028 -0.00175
Ni1 -0.00126 0.00167 -0.00048
Ni2 0.00286 0.00055 -0.00200
Ni3 0.00146 -0.00036 0.00034
Ni4 0.00184 0.01323 0.00383
Ni5 -0.00004 -0.00011 0.00087
Ni6 0.00039 -0.00007 0.00032
Ni7 0.00044 -0.00093 -0.00312
Ni8 0.21267 0.03030 0.00774
Fe1 -0.02353 0.00147 -0.00173
Fe2 -0.02319 0.00145 -0.00432
Fe3 0.00016 0.00003 0.00023
Fe4 -0.00034 0.00084 -0.00019
Fe5 0.00167 -0.00200 0.00029
Fe6 -0.00833 -0.03695 0.00886
Fe7 -0.00110 -0.00040 0.00039
Fe8 0.00056 0.01204 0.00350
Fe9 0.00309 0.00035 -0.00260
Fe10 -0.00017 -0.00051 0.00049
O1 0.00277 -0.00129 -0.00162
O2 -0.00219 -0.00151 -0.00002
O3 -0.00147 -0.00334 0.00441
O4 -0.00315 -0.00005 0.00166

Ni8 moved by -0.00649 0.01352 -0.00001
F1 -0.00120 0.00065 0.00069
F2 0.00029 -0.00037 -0.00010
F3 0.00069 -0.00108 -0.00017
F4 0.00042 -0.00167 0.00086
F5 0.00178 -0.00311 0.00160
F6 -0.00100 0.00045 -0.00057
F7 0.00171 0.00210 -0.00070
F8 -0.00220 0.03895 -0.02087
F9 0.00044 -0.00201 -0.00052
F10 -0.00067 0.00047 -0.00090
F11 0.00046 -0.00026 -0.00061
F12 -0.00070 0.00044 0.00036
F13 -0.00453 0.01158 0.00100
F14 0.00009 -0.00040 -0.00210
F15 -0.00260 0.00042 0.00005
F16 0.00072 -0.00063 0.00012
F17 0.00067 -0.00003 0.00118
F18 -0.01527 0.01923 0.01186
F19 0.00237 0.00109 0.00240
F20 -0.00045 0.00046 0.00027
F21 0.00054 0.00006 -0.00020
F22 -0.00139 0.01047 0.00163
F23 -0.02673 0.02336 0.02076
F24 -0.00016 -0.00046 -0.00050
F25 0.00012 -0.00091 -0.00045
F26 0.00013 0.00022 -0.00148
F27 -0.00489 0.03999 -0.02016
F28 -0.00059 0.00118 -0.00155
Ni1 -0.00085 0.00214 -0.00047
Ni2 0.00237 0.00067 -0.00330
Ni3 0.00100 -0.00095 0.00041
Ni4 -0.01161 0.01981 -0.00282
Ni5 -0.00002 -0.00012 0.00086
Ni6 0.00039 -0.00007 0.00035
Ni7 0.00106 -0.00104 -0.00190
Ni8 0.06406 -0.18613 0.00014
Fe1 -0.01124 -0.00578 0.00416
Fe2 -0.01059 -0.00592 0.00361
Fe3 0.00015 0.00004 0.00027
Fe4 -0.00035 0.00084 -0.00017
Fe5 0.00164 -0.00201 0.00028
Fe6 0.02936 0.02361 0.00828
Fe7 -0.00143 -0.00066 0.00032
Fe8 -0.01152 0.02044 -0.00422
Fe9 0.00313 0.00041 -0.00255
Fe10 0.00026 0.00023 0.00048
O1 0.00108 -0.00435 -0.00104
O2 -0.00225 -0.00158 0.00017
O3 0.00039 0.00023 0.00372
O4 -0.00309 -0.00004 0.00148

Ni8 moved by 0.00649 -0.01352 0.00001
F1 -0.00096 0.00050 0.00131
F2 0.00004 -0.00020 0.00055
F3 0.00055 -0.00098 0.00052
F4 -0.00180 0.00342 -0.00040
F5 0.00052 0.00308 0.00133
F6 -0.00069 -0.00003 -0.00016
F7 0.00140 0.00231 0.00000
F8 0.00516 -0.03663 0.01867
F9 -0.00120 0.00256 -0.00159
F10 -0.00092 0.00057 -0.00015
F11 0.00072 -0.00041 0.00005
F12 0.00056 -0.00183 0.00161
F13 0.00210 -0.01012 0.00009
F14 0.00201 -0.00007 0.00111
F15 -0.00237 0.00026 0.00070
F16 0.00049 -0.00047 0.00074
F17 0.00098 -0.00011 0.00160
F18 0.01830 -0.02042 -0.01313
F19 -0.00164 -0.00193 -0.00234
F20 0.00004 0.00043 0.00075
F21 0.00028 0.00025 0.00046
F22 0.00368 -0.01231 -0.00114
F23 0.02362 -0.02222 -0.01803
F24 -0.00055 -0.00012 0.00026
F25 0.00034 -0.00105 0.00022
F26 0.00058 0.00153 0.00051
F27 0.00267 -0.04268 0.02306
F28 0.00201 -0.00251 0.00147
Ni1 -0.00017 0.00102 -0.00067
Ni2 0.00163 -0.00054 -0.00179
Ni3 -0.00112 0.00119 -0.00049
Ni4 0.00937 -0.01885 0.00355
Ni5 0.00000 -0.00010 -0.00036
Ni6 0.00047 -0.00014 -0.00089
Ni7 0.00076 0.00058 -0.00245
Ni8 -0.06484 0.18676 -0.00135
Fe1 0.01127 0.00726 -0.00519
Fe2 0.01084 0.00563 -0.00324
Fe3 0.00007 0.00003 -0.00105
Fe4 -0.00018 0.00073 -0.00148
Fe5 0.00159 -0.00198 -0.00111
Fe6 -0.02885 -0.02362 -0.00811
Fe7 -0.00165 -0.00017 -0.00241
Fe8 0.01160 -0.02061 0.00518
Fe9 0.00305 0.00030 -0.00377
Fe10 -0.00094 0.00005 -0.00020
O1 -0.00119 0.00348 0.00400
O2 -0.00248 -0.00189 0.00071
O3 -0.00231 -0.00041 0.00061
O4 -0.00284 0.00044 0.00243

Ni8 moved by -0.00111 -0.00084 0.01494
F1 -0.00263 0.00157 -0.00335
F2 0.00179 -0.00132 -0.00428
F3 0.00024 -0.00082 -0.00275
F4 -0.00544 0.00344 0.01173
F5 0.00348 -0.00094 -0.00244
F6 -0.00249 0.00106 -0.00466
F7 0.00350 0.00064 -0.00507
F8 0.00462 -0.02581 0.03607
F9 -0.00469 0.00317 0.00979
F10 0.00079 -0.00046 -0.00494
F11 -0.00112 0.00066 -0.00479
F12 0.00027 -0.00008 -0.00237
F13 0.02164 0.00544 0.03400
F14 -0.00108 -0.00014 -0.00495
F15 -0.00414 0.00140 -0.00419
F16 0.00213 -0.00157 -0.00394
F17 0.00051 0.00003 -0.00132
F18 -0.01679 0.01155 0.02962
F19 -0.00037 -0.00066 -0.00335
F20 -0.00183 0.00162 -0.00392
F21 0.00225 -0.00119 -0.00443
F22 0.02572 0.00663 0.03600
F23 -0.02799 0.01707 0.03997
F24 0.00124 -0.00137 -0.00463
F25 -0.00130 0.00000 -0.00452
F26 -0.00034 0.00033 -0.00355
F27 0.00312 -0.02990 0.03820
F28 -0.00020 0.00111 -0.00459
Ni1 -0.00073 0.00147 0.00433
Ni2 0.00244 -0.00028 0.00262
Ni3 -0.00038 0.00043 0.00968
Ni4 0.00452 0.00586 0.00518
Ni5 0.00062 -0.00046 0.00885
Ni6 -0.00012 0.00039 0.00822
Ni7 0.00119 -0.00027 0.00243
Ni8 0.00880 0.01131 -0.19710
Fe1 -0.00572 -0.00430 0.00324
Fe2 -0.00375 -0.00484 0.00430
Fe3 0.00136 -0.00072 0.00876
Fe4 -0.00149 0.00156 0.00819
Fe5 0.00181 -0.00155 0.00856
Fe6 -0.00897 -0.00088 -0.04292
Fe7 -0.00091 -0.00052 0.00440
Fe8 0.00519 0.00357 0.00629
Fe9 0.00326 0.00085 0.00552
Fe10 -0.00123 0.00062 0.00854
O1 0.00083 -0.00116 -0.00465
O2 -0.00216 -0.00201 -0.00542
O3 -0.00254 -0.00016 -0.00246
O4 -0.00290 -0.00039 -0.00394

Ni8 moved by 0.00111 0.00084 -0.01494
F1 0.00045 -0.00041 0.00536
F2 -0.00145 0.00074 0.00473
F3 0.00100 -0.00125 0.00309
F4 0.00406 -0.00176 -0.01139
F5 -0.00117 0.00092 0.00539
F6 0.00077 -0.00064 0.00394
F7 -0.00038 0.00377 0.00437
F8 -0.00196 0.02648 -0.03660
F9 0.00393 -0.00259 -0.01180
F10 -0.00239 0.00151 0.00386
F11 0.00231 -0.00134 0.00421
F12 -0.00041 -0.00131 0.00434
F13 -0.02299 -0.00340 -0.03256
F14 0.00319 -0.00035 0.00394
F15 -0.00085 -0.00070 0.00495
F16 -0.00090 0.00046 0.00482
F17 0.00116 -0.00017 0.00410
F18 0.01980 -0.01295 -0.03033
F19 0.00110 -0.00010 0.00340
F20 0.00141 -0.00072 0.00494
F21 -0.00143 0.00151 0.00467
F22 -0.02479 -0.00924 -0.03591
F23 0.02460 -0.01546 -0.03770
F24 -0.00196 0.00079 0.00438
F25 0.00177 -0.00197 0.00427
F26 0.00104 0.00144 0.00258
F27 -0.00506 0.02921 -0.03722
F28 0.00172 -0.00244 0.00452
Ni1 -0.00028 0.00170 -0.00548
Ni2 0.00155 0.00043 -0.00771
Ni3 0.00024 -0.00019 -0.00972
Ni4 -0.00678 -0.00494 -0.00423
Ni5 -0.00064 0.00024 -0.00834
Ni6 0.00098 -0.00060 -0.00876
Ni7 0.00062 -0.00019 -0.00675
Ni8 -0.00906 -0.01119 0.19620
Fe1 0.00576 0.00581 -0.00418
Fe2 0.00402 0.00451 -0.00400
Fe3 -0.00114 0.00079 -0.00954
Fe4 0.00097 0.00001 -0.00984
Fe5 0.00141 -0.00245 -0.00938
Fe6 0.00948 0.00085 0.04306
Fe7 -0.00219 -0.00031 -0.00651
Fe8 -0.00510 -0.00372 -0.00557
Fe9 0.00291 -0.00016 -0.01184
Fe10 0.00056 -0.00033 -0.00827
O1 -0.00093 0.00033 0.00759
O2 -0.00257 -0.00146 0.00628
O3 0.00063 0.00000 0.00674
O4 -0.00304 0.00080 0.00784

Fe1 moved by 0.01500 -0.00005 -0.00005
F1 -0.00102 0.00057 0.00107
F2 0.00013 -0.00025 0.00032
F3 0.00179 0.00051 -0.00081
F4 0.00406 0.00624 0.00564
F5 0.00127 0.00003 0.00163
F6 -0.00081 0.00019 -0.00028
F7 0.00141 0.00222 -0.00027
F8 -0.00173 -0.00068 0.00092
F9 0.00149 0.00045 -0.00187
F10 -0.00082 0.00053 -0.00043
F11 0.00063 -0.00035 -0.00019
F12 0.01234 -0.00656 0.00022
F13 -0.00032 0.00268 0.00283
F14 0.00095 -0.00021 -0.00045
F15 -0.00240 0.00024 0.00055
F16 0.00057 -0.00052 0.00051
F17 -0.00247 -0.00013 0.00159
F18 0.03566 0.01446 -0.01917
F19 0.00034 -0.00051 0.00023
F20 -0.00017 0.00041 0.00060
F21 0.00038 0.00017 0.00016
F22 0.03124 -0.01864 0.02608
F23 -0.00113 -0.00089 -0.00094
F24 -0.00039 -0.00027 -0.00003
F25 0.00026 -0.00099 0.00000
F26 -0.00162 0.00010 -0.00141
F27 -0.00397 0.00022 0.00043
F28 0.00074 -0.00065 0.00001
Ni1 -0.01317 0.00152 -0.00088
Ni2 0.01574 0.00119 -0.00039
Ni3 0.00002 0.00008 -0.00025
Ni4 0.00891 0.03602 0.01053
Ni5 -0.00003 -0.00010 0.00007
Ni6 0.00039 -0.00012 -0.00045
Ni7 0.00086 -0.01222 -0.01973
Ni8 0.02299 -0.00111 -0.00418
Fe1 -0.14738 -0.02139 -0.00383
Fe2 -0.00138 0.00017 -0.00004
Fe3 0.00008 0.00005 -0.00058
Fe4 -0.00024 0.00081 -0.00102
Fe5 0.00183 -0.00208 -0.00013
Fe6 -0.00098 -0.01254 0.00274
Fe7 0.00165 0.00665 0.01084
Fe8 -0.00004 0.00058 -0.00016
Fe9 0.00310 0.00021 -0.00369
Fe10 -0.00029 0.00009 -0.00007
O1 0.00978 -0.00150 0.00061
O2 0.00105 -0.00079 0.00111
O3 0.02508 0.00806 -0.01071
O4 -0.00438 -0.00199 0.00325

Fe1 moved by -0.01500 0.00005 0.00005
F1 -0.00113 0.00059 0.00091
F2 0.00020 -0.00031 0.00012
F3 -0.00053 -0.00257 0.00114
F4 -0.00554 -0.00453 -0.00526
F5 0.00106 -0.00008 0.00127
F6 -0.00088 0.00022 -0.00047
F7 0.00168 0.00216 -0.00043
F8 0.00438 -0.00084 -0.00063
F9 -0.00223 0.00013 -0.00020
F10 -0.00076 0.00050 -0.00062
F11 0.00056 -0.00031 -0.00038
F12 -0.01323 0.00588 0.00077
F13 -0.00200 -0.00113 -0.00161
F14 0.00112 -0.00023 -0.00054
F15 -0.00257 0.00043 0.00020
F16 0.00064 -0.00058 0.00033
F17 0.00412 -0.00003 0.00119
F18 -0.03758 -0.01646 0.02218
F19 0.00040 -0.00027 -0.00015
F20 -0.00024 0.00047 0.00040
F21 0.00044 0.00013 0.00011
F22 -0.02757 0.01516 -0.02340
F23 0.00025 0.00083 0.00122
F24 -0.00032 -0.00031 -0.00022
F25 0.00019 -0.00096 -0.00022
F26 0.00234 0.00167 0.00046
F27 0.00202 0.00131 -0.00027
F28 0.00069 -0.00067 -0.00006
Ni1 0.01214 0.00169 -0.00030
Ni2 -0.01172 -0.00092 -0.00475
Ni3 -0.00015 0.00015 0.00017
Ni4 -0.01132 -0.03521 -0.00963
Ni5 0.00001 -0.00012 0.00045
Ni6 0.00046 -0.00009 -0.00009
Ni7 0.00085 0.01157 0.01524
Ni8 -0.02397 0.00131 0.00396
Fe1 0.14840 0.02525 0.00135
Fe2 0.00170 -0.00056 0.00045
Fe3 0.00014 0.00002 -0.00018
Fe4 -0.00029 0.00077 -0.00063
Fe5 0.00138 -0.00192 -0.00068
Fe6 0.00167 0.01242 -0.00269
Fe7 -0.00464 -0.00758 -0.01290
Fe8 0.00017 -0.00071 0.00095
Fe9 0.00307 0.00049 -0.00261
Fe10 -0.00040 0.00021 0.00036
O1 -0.00984 0.00041 0.00203
O2 -0.00574 -0.00264 -0.00023
O3 -0.02586 -0.00714 0.01322
O4 -0.00159 0.00238 0.00061

Fe1 moved by -0.00649 0.01352 -0.00001
F1 -0.00109 0.00057 0.00103
F2 0.00013 -0.00026 0.00034
F3 0.00181 -0.00373 0.00004
F4 -0.00027 0.02900 0.01457
F5 0.00100 -0.00008 0.00151
F6 -0.00080 0.00018 -0.00026
F7 0.00155 0.00229 -0.00023
F8 0.00299 -0.00219 -0.00133
F9 -0.00107 -0.00062 0.00030
F10 -0.00084 0.00055 -0.00042
F11 0.00063 -0.00036 -0.00017
F12 -0.01261 0.01129 0.00032
F13 0.00036 0.00212 -0.00120
F14 0.00116 -0.00035 -0.00033
F15 -0.00242 0.00030 0.00051
F16 0.00057 -0.00053 0.00054
F17 0.00196 0.00127 0.00258
F18 0.00306 0.00819 -0.00255
F19 0.00033 -0.00018 0.00004
F20 -0.00016 0.00041 0.00062
F21 0.00033 0.00016 0.00030
F22 -0.02630 0.01598 -0.01970
F23 -0.00122 0.00161 0.00092
F24 -0.00039 -0.00026 0.00000
F25 0.00027 -0.00101 0.00000
F26 0.00011 -0.00228 0.00004
F27 0.00007 -0.00214 0.00035
F28 0.00082 -0.00064 0.00014
Ni1 0.00542 0.00829 -0.01411
Ni2 -0.00400 0.01164 -0.00536
Ni3 -0.00010 0.00012 -0.00023
Ni4 0.02418 0.02308 -0.00741
Ni5 -0.00002 -0.00010 0.00004
Ni6 0.00044 -0.00015 -0.00048
Ni7 -0.00863 -0.00290 0.01596
Ni8 -0.01124 -0.00630 -0.00349
Fe1 0.04198 -0.12457 0.01205
Fe2 0.00111 -0.00133 0.00020
Fe3 0.00008 0.00005 -0.00062
Fe4 -0.00021 0.00078 -0.00105
Fe5 0.00151 -0.00201 -0.00020
Fe6 -0.01101 0.02070 0.00502
Fe7 0.00516 -0.01115 0.00244
Fe8 0.00050 0.00017 0.00045
Fe9 0.00299 0.00058 -0.00355
Fe10 -0.00035 0.00018 -0.00008
O1 -0.00590 0.01337 0.00079
O2 -0.00316 0.00151 0.00025
O3 -0.00408 0.01066 0.00068
O4 -0.00465 -0.00196 0.00071

Fe1 moved by 0.00649 -0.01352 0.00001
F1 -0.00108 0.00057 0.00097
F2 0.00022 -0.00030 0.00013
F3 -0.00056 0.00170 0.00031
F4 -0.00076 -0.02463 -0.01253
F5 0.00130 0.00004 0.00139
F6 -0.00090 0.00024 -0.00046
F7 0.00155 0.00212 -0.00048
F8 -0.00025 0.00080 0.00161
F9 0.00034 0.00117 -0.00239
F10 -0.00076 0.00050 -0.00065
F11 0.00055 -0.00031 -0.00039
F12 0.01149 -0.01218 0.00061
F13 -0.00264 -0.00046 0.00243
F14 0.00093 -0.00010 -0.00068
F15 -0.00255 0.00037 0.00025
F16 0.00065 -0.00058 0.00033
F17 -0.00029 -0.00143 0.00019
F18 -0.00188 -0.00816 0.00311
F19 0.00043 -0.00061 0.00005
F20 -0.00025 0.00047 0.00040
F21 0.00049 0.00016 -0.00007
F22 0.03035 -0.01846 0.02196
F23 0.00030 -0.00164 -0.00066
F24 -0.00030 -0.00032 -0.00023
F25 0.00019 -0.00095 -0.00023
F26 0.00057 0.00402 -0.00096
F27 -0.00207 0.00360 -0.00020
F28 0.00062 -0.00068 -0.00021
Ni1 -0.00633 -0.00522 0.01293
Ni2 0.00787 -0.01159 0.00028
Ni3 -0.00003 0.00011 0.00014
Ni4 -0.02649 -0.02211 0.00832
Ni5 0.00000 -0.00012 0.00046
Ni6 0.00041 -0.00006 -0.00006
Ni7 0.01047 0.00271 -0.02042
Ni8 0.01048 0.00637 0.00300
Fe1 -0.04330 0.12404 -0.01459
Fe2 -0.00080 0.00092 0.00019
Fe3 0.00014 0.00002 -0.00016
Fe4 -0.00031 0.00079 -0.00061
Fe5 0.00171 -0.00197 -0.00065
Fe6 0.01151 -0.02066 -0.00464
Fe7 -0.00830 0.01037 -0.00462
Fe8 -0.00037 -0.00029 0.00035
Fe9 0.00320 0.00015 -0.00275
Fe10 -0.00032 0.00011 0.00036
O1 0.00533 -0.01513 0.00138
O2 -0.00160 -0.00503 0.00064
O3 0.00232 -0.01077 0.00364
O4 -0.00129 0.00238 0.00318

Fe1 moved by -0.00111 -0.00084 0.01494
F1 -0.00260 0.00158 -0.00343
F2 0.00184 -0.00130 -0.00432
F3 0.00029 -0.00026 -0.00252
F4 -0.00327 0.01831 0.02540
F5 0.00270 -0.00122 -0.00323
F6 -0.00246 0.00115 -0.00479
F7 0.00339 0.00058 -0.00510
F8 0.00655 -0.00428 0.01166
F9 0.00114 0.00066 -0.00522
F10 0.00079 -0.00045 -0.00497
F11 -0.00115 0.00068 -0.00485
F12 0.01249 -0.00770 0.01598
F13 -0.00076 -0.00008 -0.00371
F14 -0.00058 0.00085 -0.00511
F15 -0.00418 0.00132 -0.00426
F16 0.00214 -0.00158 -0.00401
F17 0.00084 -0.00067 -0.00140
F18 -0.02691 -0.00775 0.03267
F19 0.00207 -0.00117 -0.00455
F20 -0.00188 0.00155 -0.00406
F21 0.00235 -0.00123 -0.00459
F22 0.03055 -0.01496 0.03263
F23 -0.00032 -0.00170 -0.00391
F24 0.00128 -0.00141 -0.00469
F25 -0.00133 0.00004 -0.00455
F26 0.00268 0.00094 0.00913
F27 -0.00235 0.00226 -0.00373
F28 -0.00092 0.00030 -0.00468
Ni1 -0.00205 -0.01025 0.01214
Ni2 0.00381 -0.00289 0.00117
Ni3 -0.00071 0.00048 0.00867
Ni4 0.00309 -0.01074 -0.04610
Ni5 0.00065 -0.00049 0.00894
Ni6 -0.00016 0.00041 0.00833
Ni7 -0.01291 0.01220 0.01634
Ni8 -0.00104 0.00630 0.00447
Fe1 0.00840 0.02411 -0.17676
Fe2 0.00157 -0.00065 0.01126
Fe3 0.00141 -0.00075 0.00889
Fe4 -0.00149 0.00156 0.00830
Fe5 0.00208 -0.00101 0.00858
Fe6 -0.00294 -0.00383 0.00296
Fe7 0.00512 0.00576 0.00677
Fe8 0.00070 -0.00077 0.00896
Fe9 0.00292 0.00051 0.00572
Fe10 -0.00157 0.00102 0.00949
O1 -0.00105 0.00720 0.02617
O2 -0.00246 -0.00294 -0.00605
O3 -0.02273 -0.01049 0.03950
O4 -0.00301 0.00075 -0.00358

Fe1 moved by 0.00111 0.00084 -0.01494
F1 0.00044 -0.00043 0.00542
F2 -0.00150 0.00073 0.00477
F3 0.00098 -0.00178 0.00284
F4 0.00190 -0.01582 -0.02498
F5 -0.00040 0.00118 0.00612
F6 0.00076 -0.00073 0.00406
F7 -0.00028 0.00382 0.00439
F8 -0.00384 0.00283 -0.01131
F9 -0.00187 -0.00006 0.00316
F10 -0.00239 0.00149 0.00390
F11 0.00233 -0.00135 0.00428
F12 -0.01367 0.00695 -0.01470
F13 -0.00147 0.00166 0.00493
F14 0.00267 -0.00129 0.00410
F15 -0.00079 -0.00065 0.00501
F16 -0.00092 0.00048 0.00487
F17 0.00079 0.00050 0.00417
F18 0.02638 0.00689 -0.03146
F19 -0.00132 0.00038 0.00466
F20 0.00146 -0.00066 0.00507
F21 -0.00153 0.00154 0.00483
F22 -0.02664 0.01200 -0.03150
F23 -0.00061 0.00166 0.00417
F24 -0.00198 0.00083 0.00445
F25 0.00179 -0.00200 0.00431
F26 -0.00200 0.00081 -0.01014
F27 0.00039 -0.00078 0.00392
F28 0.00235 -0.00162 0.00460
Ni1 0.00105 0.01361 -0.01344
Ni2 0.00017 0.00304 -0.00618
Ni3 0.00059 -0.00025 -0.00875
Ni4 -0.00542 0.01163 0.04704
Ni5 -0.00067 0.00026 -0.00843
Ni6 0.00102 -0.00063 -0.00887
Ni7 0.01513 -0.01300 -0.02119
Ni8 0.00006 -0.00614 -0.00500
Fe1 -0.00997 -0.02243 0.17770
Fe2 -0.00124 0.00025 -0.01082
Fe3 -0.00119 0.00081 -0.00965
Fe4 0.00097 0.00001 -0.00994
Fe5 0.00112 -0.00298 -0.00941
Fe6 0.00350 0.00383 -0.00291
Fe7 -0.00825 -0.00665 -0.00888
Fe8 -0.00057 0.00065 -0.00818
Fe9 0.00327 0.00022 -0.01203
Fe10 0.00088 -0.00072 -0.00920
O1 0.00075 -0.00900 -0.02363
O2 -0.00224 -0.00052 0.00693
O3 0.02296 0.01176 -0.03661
O4 -0.00297 -0.00036 0.00745

Fe2 moved by 0.01500 -0.00005 -0.00005
F1 -0.00128 0.00070 0.00045
F2 0.00037 -0.00056 -0.00025
F3 0.00059 -0.00101 -0.00020
F4 0.00177 0.00097 -0.00113
F5 0.00546 0.00220 -0.00028
F6 -0.00077 0.00224 0.00121
F7 0.00179 0.00200 -0.00094
F8 -0.00173 -0.00084 -0.00030
F9 0.00406 0.00329 -0.00184
F10 -0.00103 -0.00074 -0.00251
F11 0.00025 -0.00018 -0.00088
F12 -0.00011 -0.00063 0.00056
F13 0.02758 -0.01036 0.02179
F14 -0.00213 -0.00133 -0.00002
F15 -0.00270 0.00047 -0.00019
F16 0.00096 -0.00064 -0.00006
F17 0.00079 -0.00005 0.00104
F18 0.00035 -0.00120 -0.00144
F19 0.03258 0.01218 -0.01858
F20 -0.00333 0.00024 0.00020
F21 0.00064 -0.00002 -0.00045
F22 0.00118 0.00099 0.00162
F23 0.03293 0.01400 -0.01965
F24 0.00197 -0.00042 -0.00171
F25 0.00004 -0.00082 -0.00072
F26 0.00021 0.00094 -0.00091
F27 -0.00455 -0.00006 0.00073
F28 0.03372 -0.01486 0.02482
Ni1 -0.00055 0.00159 0.00004
Ni2 0.00206 0.00008 -0.00193
Ni3 0.02354 -0.00051 -0.00171
Ni4 -0.00115 0.00094 0.00117
Ni5 -0.00142 0.00023 0.00125
Ni6 0.00038 -0.00008 0.00078
Ni7 0.00090 -0.00028 -0.00164
Ni8 0.02288 -0.00052 -0.00251
Fe1 -0.00155 0.00112 0.00076
Fe2 -0.17858 -0.01581 -0.01300
Fe3 0.00023 0.00057 0.00042
Fe4 -0.00034 0.00087 0.00027
Fe5 0.00164 -0.00193 0.00070
Fe6 -0.00096 -0.01369 0.00332
Fe7 -0.00142 -0.00046 -0.00036
Fe8 0.00901 0.03704 0.00740
Fe9 0.00311 0.00042 -0.00207
Fe10 -0.00129 -0.01366 0.00364
O1 0.00014 -0.00046 0.00061
O2 -0.00234 -0.00176 -0.00029
O3 -0.00096 -0.00036 0.00153
O4 -0.00297 0.00012 0.00122

Fe2 moved by -0.01500 0.00005 0.00005
F1 -0.00089 0.00045 0.00155
F2 -0.00004 -0.00001 0.00071
F3 0.00066 -0.00105 0.00054
F4 -0.00320 0.00076 0.00156
F5 -0.00317 -0.00249 0.00300
F6 -0.00095 -0.00183 -0.00194
F7 0.00132 0.00240 0.00024
F8 0.00439 -0.00060 0.00059
F9 -0.00476 -0.00249 -0.00005
F10 -0.00056 0.00178 0.00144
F11 0.00093 -0.00049 0.00032
F12 -0.00002 -0.00076 0.00141
F13 -0.03160 0.01325 -0.02288
F14 0.00419 0.00084 -0.00104
F15 -0.00227 0.00021 0.00095
F16 0.00025 -0.00046 0.00092
F17 0.00086 -0.00008 0.00174
F18 0.00075 0.00122 0.00217
F19 -0.03481 -0.01473 0.02101
F20 0.00293 0.00066 0.00084
F21 0.00018 0.00032 0.00070
F22 0.00090 -0.00299 -0.00133
F23 -0.03101 -0.01230 0.01770
F24 -0.00268 -0.00016 0.00147
F25 0.00041 -0.00114 0.00048
F26 0.00050 0.00081 -0.00006
F27 0.00260 0.00161 -0.00054
F28 -0.03040 0.01211 -0.02245
Ni1 -0.00047 0.00157 -0.00118
Ni2 0.00194 0.00005 -0.00315
Ni3 -0.02366 0.00067 0.00182
Ni4 -0.00116 -0.00007 -0.00027
Ni5 0.00140 -0.00045 -0.00075
Ni6 0.00048 -0.00013 -0.00132
Ni7 0.00091 -0.00018 -0.00272
Ni8 -0.02381 0.00081 0.00189
Fe1 0.00152 0.00047 -0.00180
Fe2 0.17890 0.01558 0.01319
Fe3 -0.00002 -0.00050 -0.00120
Fe4 -0.00019 0.00070 -0.00193
Fe5 0.00159 -0.00206 -0.00154
Fe6 0.00135 0.01373 -0.00313
Fe7 -0.00165 -0.00036 -0.00173
Fe8 -0.00887 -0.03717 -0.00660
Fe9 0.00307 0.00029 -0.00424
Fe10 0.00073 0.01389 -0.00341
O1 -0.00024 -0.00041 0.00236
O2 -0.00239 -0.00172 0.00117
O3 -0.00097 0.00014 0.00281
O4 -0.00297 0.00028 0.00269

Fe2 moved by -0.00649 0.01352 -0.00001
F1 -0.00090 0.00046 0.00151
F2 -0.00005 0.00000 0.00066
F3 0.00066 -0.00105 0.00051
F4 -0.00192 -0.00012 0.00196
F5 0.00124 0.03771 0.02018
F6 0.00113 0.00136 -0.00196
F7 0.00134 0.00239 0.00021
F8 0.00253 -0.00365 0.00073
F9 0.00039 0.03318 0.01452
F10 -0.00176 0.00239 0.00097
F11 0.00088 -0.00056 0.00030
F12 0.00000 -0.00072 0.00137
F13 -0.02647 0.01648 -0.02059
F14 0.00199 -0.00150 -0.00158
F15 -0.00229 0.00022 0.00091
F16 0.00030 -0.00050 0.00089
F17 0.00085 -0.00008 0.00172
F18 -0.00032 0.00194 0.00160
F19 -0.00037 0.00625 0.00172
F20 0.00092 -0.00261 0.00106
F21 0.00020 0.00031 0.00066
F22 0.00293 0.00014 -0.00130
F23 -0.00095 0.00679 0.00125
F24 -0.00140 -0.00092 0.00172
F25 0.00043 -0.00107 0.00045
F26 0.00047 0.00078 -0.00007
F27 0.00028 -0.00075 -0.00101
F28 -0.02556 0.01588 -0.02066
Ni1 -0.00049 0.00158 -0.00117
Ni2 0.00197 0.00009 -0.00312
Ni3 -0.01176 -0.00604 -0.00430
Ni4 -0.00073 0.00064 -0.00026
Ni5 0.00092 -0.00113 -0.00066
Ni6 0.00045 -0.00012 -0.00127
Ni7 0.00090 -0.00022 -0.00271
Ni8 -0.01210 -0.00605 -0.00393
Fe1 0.00097 -0.00031 -0.00154
Fe2 0.06281 -0.16496 0.00909
Fe3 0.00046 0.00031 -0.00112
Fe4 -0.00017 0.00070 -0.00185
Fe5 0.00160 -0.00206 -0.00146
Fe6 -0.01127 0.02161 0.00510
Fe7 -0.00162 -0.00038 -0.00163
Fe8 0.02885 0.02334 -0.00650
Fe9 0.00307 0.00029 -0.00418
Fe10 -0.01179 0.02176 0.00500
O1 -0.00020 -0.00050 0.00218
O2 -0.00239 -0.00171 0.00112
O3 -0.00106 0.00009 0.00284
O4 -0.00298 0.00027 0.00264

Fe2 moved by 0.00649 -0.01352 0.00001
F1 -0.00127 0.00070 0.00049
F2 0.00038 -0.00058 -0.00021
F3 0.00058 -0.00101 -0.00017
F4 0.00046 0.00186 -0.00154
F5 0.00130 -0.03424 -0.01505
F6 -0.00280 -0.00091 0.00122
F7 0.00178 0.00201 -0.00090
F8 0.00015 0.00225 -0.00043
F9 -0.00143 -0.03597 -0.01869
F10 0.00016 -0.00135 -0.00203
F11 0.00030 -0.00011 -0.00086
F12 -0.00013 -0.00067 0.00059
F13 0.02251 -0.01433 0.01985
F14 0.00016 0.00109 0.00056
F15 -0.00268 0.00047 -0.00016
F16 0.00091 -0.00060 -0.00002
F17 0.00080 -0.00006 0.00106
F18 0.00144 -0.00193 -0.00089
F19 0.00125 -0.00703 -0.00168
F20 -0.00135 0.00346 -0.00002
F21 0.00063 -0.00001 -0.00040
F22 -0.00089 -0.00218 0.00160
F23 -0.00007 -0.00684 -0.00092
F24 0.00070 0.00033 -0.00197
F25 0.00003 -0.00089 -0.00068
F26 0.00024 0.00098 -0.00089
F27 -0.00232 0.00220 0.00117
F28 0.02886 -0.01785 0.02272
Ni1 -0.00053 0.00158 0.00003
Ni2 0.00203 0.00005 -0.00196
Ni3 0.01172 0.00618 0.00413
Ni4 -0.00158 0.00023 0.00116
Ni5 -0.00094 0.00091 0.00116
Ni6 0.00040 -0.00010 0.00072
Ni7 0.00091 -0.00024 -0.00166
Ni8 0.01109 0.00636 0.00359
Fe1 -0.00101 0.00190 0.00049
Fe2 -0.06262 0.16451 -0.00893
Fe3 -0.00025 -0.00024 0.00034
Fe4 -0.00035 0.00087 0.00020
Fe5 0.00163 -0.00194 0.00064
Fe6 0.01180 -0.02166 -0.00516
Fe7 -0.00146 -0.00044 -0.00045
Fe8 -0.02870 -0.02346 0.00730
Fe9 0.00311 0.00041 -0.00214
Fe10 0.01110 -0.02143 -0.00452
O1 0.00011 -0.00038 0.00079
O2 -0.00235 -0.00176 -0.00025
O3 -0.00085 -0.00031 0.00149
O4 -0.00297 0.00014 0.00127

Fe2 moved by -0.00111 -0.00084 0.01494
F1 -0.00275 0.00161 -0.00373
F2 0.00205 -0.00130 -0.00456
F3 0.00027 -0.00085 -0.00295
F4 0.00166 0.00142 -0.00435
F5 -0.00703 0.02124 0.02796
F6 -0.00067 -0.00036 -0.00430
F7 0.00359 0.00050 -0.00549
F8 -0.00063 0.00092 -0.00399
F9 -0.00772 0.02005 0.02523
F10 -0.00046 -0.00140 -0.00530
F11 -0.00125 0.00076 -0.00517
F12 -0.00059 -0.00032 -0.00234
F13 0.02415 -0.01220 0.03326
F14 0.00545 -0.00354 0.01037
F15 -0.00427 0.00144 -0.00454
F16 0.00219 -0.00175 -0.00424
F17 0.00058 0.00003 -0.00161
F18 0.00137 -0.00208 -0.00426
F19 -0.02847 -0.00533 0.03066
F20 -0.00216 0.00213 -0.00364
F21 0.00238 -0.00130 -0.00482
F22 0.00107 -0.00138 -0.00367
F23 -0.02661 -0.00429 0.02993
F24 0.00151 0.00015 -0.00486
F25 -0.00149 0.00012 -0.00488
F26 -0.00025 0.00125 -0.00399
F27 0.00352 -0.00279 0.01146
F28 0.03019 -0.01615 0.03473
Ni1 -0.00054 0.00166 0.00475
Ni2 0.00216 0.00006 0.00266
Ni3 0.00276 0.00621 0.00559
Ni4 -0.00128 0.00031 0.00858
Ni5 0.00056 -0.00031 0.01099
Ni6 -0.00016 0.00041 0.00892
Ni7 0.00104 -0.00037 0.00318
Ni8 0.00254 0.00658 0.00510
Fe1 -0.00013 0.00074 0.01041
Fe2 0.00078 0.01507 -0.16273
Fe3 0.00109 -0.00067 0.00870
Fe4 -0.00157 0.00161 0.00889
Fe5 0.00181 -0.00147 0.00925
Fe6 -0.00250 -0.00671 0.00383
Fe7 -0.00077 -0.00085 0.00446
Fe8 0.00382 -0.01017 -0.04460
Fe9 0.00329 0.00093 0.00625
Fe10 -0.00299 -0.00626 0.00428
O1 0.00024 -0.00054 -0.00502
O2 -0.00220 -0.00200 -0.00585
O3 -0.00066 -0.00042 -0.00415
O4 -0.00293 -0.00044 -0.00444

Fe2 moved by 0.00111 0.00084 -0.01494
F1 0.00059 -0.00047 0.00573
F2 -0.00170 0.00074 0.00503
F3 0.00098 -0.00121 0.00329
F4 -0.00308 0.00027 0.00477
F5 0.00933 -0.02037 -0.02502
F6 -0.00101 0.00076 0.00359
F7 -0.00050 0.00390 0.00477
F8 0.00329 -0.00236 0.00426
F9 0.00695 -0.02035 -0.02732
F10 -0.00116 0.00244 0.00424
F11 0.00243 -0.00143 0.00460
F12 0.00045 -0.00106 0.00431
F13 -0.02864 0.01484 -0.03337
F14 -0.00336 0.00310 -0.01134
F15 -0.00070 -0.00077 0.00531
F16 -0.00097 0.00064 0.00511
F17 0.00107 -0.00017 0.00438
F18 -0.00022 0.00209 0.00498
F19 0.02766 0.00389 -0.03020
F20 0.00177 -0.00125 0.00470
F21 -0.00156 0.00161 0.00506
F22 0.00097 -0.00062 0.00393
F23 0.02720 0.00492 -0.02998
F24 -0.00222 -0.00069 0.00462
F25 0.00194 -0.00208 0.00465
F26 0.00096 0.00051 0.00302
F27 -0.00550 0.00429 -0.01135
F28 -0.02651 0.01375 -0.03351
Ni1 -0.00049 0.00150 -0.00590
Ni2 0.00184 0.00008 -0.00775
Ni3 -0.00293 -0.00602 -0.00575
Ni4 -0.00102 0.00056 -0.00767
Ni5 -0.00058 0.00008 -0.01046
Ni6 0.00101 -0.00062 -0.00946
Ni7 0.00078 -0.00008 -0.00753
Ni8 -0.00341 -0.00632 -0.00547
Fe1 0.00010 0.00084 -0.01148
Fe2 -0.00038 -0.01548 0.16317
Fe3 -0.00088 0.00074 -0.00949
Fe4 0.00105 -0.00004 -0.01055
Fe5 0.00141 -0.00250 -0.01009
Fe6 0.00293 0.00670 -0.00356
Fe7 -0.00230 0.00002 -0.00654
Fe8 -0.00368 0.01004 0.04540
Fe9 0.00289 -0.00021 -0.01256
Fe10 0.00240 0.00655 -0.00413
O1 -0.00034 -0.00032 0.00798
O2 -0.00252 -0.00149 0.00673
O3 -0.00129 0.00020 0.00848
O4 -0.00301 0.00084 0.00835

Fe3 moved by 0.01500 -0.00005 -0.00005
F1 -0.00445 0.00045 0.00036
F2 0.00615 0.00393 0.00026
F3 0.00058 -0.00099 -0.00028
F4 -0.00042 0.00070 -0.00046
F5 0.00085 -0.00132 -0.00052
F6 -0.00289 0.00060 0.00104
F7 0.00391 0.00215 -0.00201
F8 0.00109 -0.00056 -0.00050
F9 -0.00015 0.00000 -0.00166
F10 0.00528 0.00414 -0.00158
F11 0.03767 -0.01735 0.02904
F12 -0.00014 -0.00065 0.00053
F13 -0.00151 0.00097 -0.00011
F14 0.00137 0.00194 0.00086
F15 -0.00242 0.00231 0.00179
F16 0.03069 0.01374 -0.01667
F17 0.00074 -0.00004 0.00095
F18 0.00084 -0.00015 -0.00030
F19 0.00260 -0.00041 -0.00145
F20 0.02910 -0.01747 0.02452
F21 0.00012 -0.00126 -0.00189
F22 0.00079 -0.00086 -0.00050
F23 -0.00006 -0.00010 -0.00041
F24 0.02551 0.01470 -0.01486
F25 -0.00261 -0.00170 0.00117
F26 0.00027 0.00093 -0.00096
F27 -0.00121 0.00098 -0.00066
F28 -0.00266 -0.00088 -0.00069
Ni1 -0.00050 0.00158 0.00017
Ni2 0.00201 0.00006 -0.00182
Ni3 -0.00099 -0.01341 0.00432
Ni4 -0.00113 0.00040 0.00166
Ni5 0.00863 0.03687 0.00702
Ni6 0.02446 -0.00068 -0.00197
Ni7 0.00093 -0.00023 -0.00143
Ni8 -0.00051 0.00013 0.00102
Fe1 -0.00004 0.00076 0.00076
Fe2 0.00028 0.00026 0.00120
Fe3 -0.17955 -0.01217 -0.02843
Fe4 -0.00194 -0.01322 0.00285
Fe5 0.00023 -0.00156 0.00084
Fe6 0.00014 0.00008 0.00141
Fe7 -0.00142 -0.00047 -0.00034
Fe8 -0.00131 0.00026 0.00153
Fe9 0.00312 0.00111 -0.00211
Fe10 0.02458 -0.00118 -0.00430
O1 -0.00001 -0.00044 0.00060
O2 -0.00216 -0.00177 -0.00042
O3 -0.00092 -0.00016 0.00131
O4 -0.00296 -0.00003 0.00108

Fe3 moved by -0.01500 0.00005 0.00005
F1 0.00230 0.00072 0.00167
F2 -0.00589 -0.00465 0.00006
F3 0.00066 -0.00107 0.00062
F4 -0.00103 0.00103 0.00088
F5 0.00143 0.00129 0.00342
F6 0.00122 -0.00010 -0.00173
F7 -0.00079 0.00227 0.00131
F8 0.00158 -0.00087 0.00081
F9 -0.00058 0.00057 -0.00040
F10 -0.00688 -0.00285 0.00071
F11 -0.03432 0.01505 -0.02686
F12 0.00000 -0.00075 0.00143
F13 -0.00075 0.00064 0.00135
F14 0.00075 -0.00235 -0.00186
F15 -0.00258 -0.00163 -0.00105
F16 -0.03224 -0.01668 0.01963
F17 0.00092 -0.00010 0.00182
F18 0.00027 0.00017 0.00101
F19 -0.00184 -0.00040 0.00158
F20 -0.03109 0.02002 -0.02582
F21 0.00072 0.00156 0.00213
F22 0.00127 -0.00115 0.00079
F23 -0.00084 0.00008 0.00066
F24 -0.02382 -0.01366 0.01280
F25 0.00304 -0.00034 -0.00146
F26 0.00044 0.00083 -0.00001
F27 -0.00077 0.00051 0.00080
F28 0.00404 -0.00047 0.00060
Ni1 -0.00053 0.00158 -0.00131
Ni2 0.00199 0.00008 -0.00326
Ni3 0.00076 0.01365 -0.00437
Ni4 -0.00119 0.00047 -0.00076
Ni5 -0.00866 -0.03709 -0.00652
Ni6 -0.02362 0.00040 0.00164
Ni7 0.00088 -0.00023 -0.00293
Ni8 -0.00042 0.00009 -0.00144
Fe1 0.00000 0.00083 -0.00180
Fe2 0.00004 -0.00066 -0.00081
Fe3 0.17961 0.01242 0.02690
Fe4 0.00155 0.01473 -0.00455
Fe5 0.00300 -0.00243 -0.00168
Fe6 0.00037 -0.00010 -0.00126
Fe7 -0.00166 -0.00035 -0.00174
Fe8 0.00145 -0.00038 -0.00073
Fe9 0.00305 -0.00039 -0.00421
Fe10 -0.02522 0.00150 0.00438
O1 -0.00008 -0.00044 0.00237
O2 -0.00258 -0.00171 0.00128
O3 -0.00100 -0.00007 0.00302
O4 -0.00299 0.00043 0.00283

Fe3 moved by -0.00649 0.01352 -0.00001
F1 0.00030 -0.00270 0.00176
F2 0.00265 0.02980 0.01514
F3 0.00069 -0.00104 0.00064
F4 -0.00101 0.00103 0.00089
F5 0.00023 0.00199 0.00314
F6 -0.00019 -0.00267 -0.00166
F7 0.00038 0.00155 0.00175
F8 0.00158 -0.00087 0.00081
F9 -0.00063 0.00060 -0.00044
F10 -0.00064 0.03452 0.01644
F11 -0.02981 0.01885 -0.02504
F12 0.00000 -0.00075 0.00143
F13 -0.00080 0.00055 0.00135
F14 0.00270 0.00090 -0.00209
F15 -0.00052 0.00142 -0.00084
F16 0.00126 0.00651 0.00151
F17 0.00090 -0.00012 0.00179
F18 0.00029 0.00017 0.00102
F19 -0.00062 -0.00123 0.00209
F20 -0.03004 0.02506 -0.02773
F21 -0.00054 0.00220 0.00151
F22 0.00126 -0.00116 0.00078
F23 -0.00082 0.00005 0.00067
F24 0.00069 0.00686 -0.00019
F25 0.00139 -0.00259 -0.00143
F26 0.00044 0.00083 -0.00001
F27 -0.00071 0.00059 0.00081
F28 0.00190 -0.00368 0.00038
Ni1 -0.00051 0.00161 -0.00132
Ni2 0.00199 0.00009 -0.00330
Ni3 -0.01098 0.02156 0.00173
Ni4 -0.00119 0.00047 -0.00075
Ni5 0.02967 0.02333 -0.00675
Ni6 -0.01135 -0.00667 -0.00465
Ni7 0.00090 -0.00025 -0.00290
Ni8 -0.00044 0.00011 -0.00145
Fe1 0.00001 0.00084 -0.00179
Fe2 0.00058 0.00010 -0.00082
Fe3 0.06636 -0.16702 0.02743
Fe4 -0.01207 0.02267 0.00336
Fe5 0.00248 -0.00320 -0.00182
Fe6 0.00040 -0.00012 -0.00124
Fe7 -0.00167 -0.00038 -0.00171
Fe8 0.00099 -0.00125 -0.00077
Fe9 0.00355 0.00047 -0.00394
Fe10 -0.01233 -0.00724 -0.00335
O1 -0.00009 -0.00043 0.00235
O2 -0.00254 -0.00177 0.00121
O3 -0.00103 -0.00008 0.00302
O4 -0.00306 0.00043 0.00293

Fe3 moved by 0.00649 -0.01352 0.00001
F1 -0.00248 0.00381 0.00025
F2 -0.00186 -0.02751 -0.01283
F3 0.00056 -0.00102 -0.00030
F4 -0.00041 0.00069 -0.00047
F5 0.00208 -0.00203 -0.00024
F6 -0.00158 0.00303 0.00100
F7 0.00273 0.00284 -0.00248
F8 0.00110 -0.00057 -0.00051
F9 -0.00011 -0.00002 -0.00163
F10 -0.00147 -0.03679 -0.01959
F11 0.03327 -0.02022 0.02683
F12 -0.00013 -0.00064 0.00053
F13 -0.00149 0.00105 -0.00012
F14 -0.00062 -0.00139 0.00109
F15 -0.00444 -0.00070 0.00161
F16 0.00019 -0.00752 -0.00082
F17 0.00077 -0.00002 0.00099
F18 0.00084 -0.00016 -0.00028
F19 0.00137 0.00044 -0.00197
F20 0.02731 -0.02301 0.02610
F21 0.00135 -0.00187 -0.00129
F22 0.00079 -0.00085 -0.00050
F23 -0.00009 -0.00008 -0.00041
F24 -0.00149 -0.00756 0.00009
F25 -0.00086 0.00068 0.00116
F26 0.00026 0.00093 -0.00096
F27 -0.00126 0.00092 -0.00066
F28 -0.00045 0.00238 -0.00048
Ni1 -0.00051 0.00155 0.00017
Ni2 0.00201 0.00004 -0.00179
Ni3 0.01080 -0.02137 -0.00203
Ni4 -0.00112 0.00041 0.00165
Ni5 -0.02968 -0.02357 0.00726
Ni6 0.01226 0.00636 0.00406
Ni7 0.00092 -0.00021 -0.00145
Ni8 -0.00048 0.00011 0.00102
Fe1 -0.00004 0.00075 0.00075
Fe2 -0.00027 -0.00051 0.00122
Fe3 -0.06607 0.16714 -0.02763
Fe4 0.01155 -0.02106 -0.00483
Fe5 0.00073 -0.00078 0.00097
Fe6 0.00012 0.00009 0.00139
Fe7 -0.00141 -0.00044 -0.00037
Fe8 -0.00085 0.00113 0.00157
Fe9 0.00263 0.00025 -0.00237
Fe10 0.01155 0.00763 0.00367
O1 -0.00001 -0.00044 0.00061
O2 -0.00217 -0.00172 -0.00033
O3 -0.00091 -0.00013 0.00131
O4 -0.00288 -0.00004 0.00099

Fe3 moved by -0.00111 -0.00084 0.01494
F1 -0.00291 0.00208 -0.00291
F2 -0.00606 0.01781 0.02513
F3 0.00026 -0.00086 -0.00293
F4 0.00144 -0.00032 -0.00467
F5 0.00176 -0.00196 -0.00303
F6 0.00403 -0.00164 0.01015
F7 0.00362 0.00219 -0.00524
F8 -0.00039 0.00041 -0.00459
F9 0.00147 -0.00073 -0.00593
F10 -0.00871 0.02026 0.02565
F11 0.03385 -0.01764 0.03737
F12 -0.00057 -0.00035 -0.00225
F13 -0.00292 0.00187 -0.00424
F14 0.00126 -0.00066 -0.00446
F15 -0.00246 -0.00013 -0.00351
F16 -0.02693 -0.00594 0.02960
F17 0.00062 0.00002 -0.00156
F18 0.00254 -0.00115 -0.00436
F19 0.00204 0.00035 -0.00464
F20 0.02658 -0.02032 0.03677
F21 0.00104 -0.00224 -0.00460
F22 -0.00068 0.00004 -0.00454
F23 0.00107 -0.00123 -0.00468
F24 -0.02237 -0.00531 0.02693
F25 0.00430 -0.00414 0.01031
F26 -0.00027 0.00126 -0.00391
F27 -0.00270 0.00185 -0.00485
F28 -0.00115 0.00083 -0.00407
Ni1 -0.00053 0.00162 0.00468
Ni2 0.00213 0.00006 0.00266
Ni3 -0.00219 -0.00695 0.00371
Ni4 -0.00089 0.00021 0.00915
Ni5 0.00575 -0.01111 -0.04296
Ni6 0.00379 0.00608 0.00452
Ni7 0.00098 -0.00033 0.00307
Ni8 -0.00105 0.00056 0.00887
Fe1 -0.00019 0.00047 0.00867
Fe2 0.00096 -0.00067 0.00930
Fe3 -0.01390 0.02846 -0.16311
Fe4 -0.00313 -0.00561 0.00264
Fe5 0.00169 -0.00138 0.01069
Fe6 -0.00112 0.00078 0.00974
Fe7 -0.00076 -0.00083 0.00431
Fe8 0.00106 -0.00066 0.01188
Fe9 0.00297 0.00112 0.00529
Fe10 0.00194 0.00703 0.00497
O1 0.00028 -0.00043 -0.00487
O2 -0.00220 -0.00198 -0.00577
O3 -0.00057 -0.00041 -0.00407
O4 -0.00279 -0.00040 -0.00433

Fe3 moved by 0.00111 0.00084 -0.01494
F1 0.00076 -0.00093 0.00495
F2 0.00645 -0.01763 -0.02461
F3 0.00099 -0.00120 0.00327
F4 -0.00288 0.00204 0.00508
F5 0.00058 0.00192 0.00592
F6 -0.00574 0.00207 -0.01093
F7 -0.00054 0.00223 0.00453
F8 0.00307 -0.00185 0.00489
F9 -0.00220 0.00130 0.00387
F10 0.00708 -0.01996 -0.02663
F11 -0.03034 0.01585 -0.03669
F12 0.00043 -0.00104 0.00422
F13 0.00063 -0.00027 0.00547
F14 0.00081 0.00024 0.00343
F15 -0.00250 0.00079 0.00430
F16 0.02673 0.00418 -0.02850
F17 0.00104 -0.00016 0.00434
F18 -0.00142 0.00116 0.00509
F19 -0.00127 -0.00117 0.00476
F20 -0.02917 0.02266 -0.03710
F21 -0.00024 0.00255 0.00485
F22 0.00274 -0.00205 0.00482
F23 -0.00198 0.00119 0.00495
F24 0.02295 0.00539 -0.02752
F25 -0.00383 0.00216 -0.01050
F26 0.00097 0.00050 0.00294
F27 0.00072 -0.00036 0.00500
F28 0.00257 -0.00215 0.00396
Ni1 -0.00050 0.00154 -0.00582
Ni2 0.00187 0.00007 -0.00775
Ni3 0.00199 0.00717 -0.00369
Ni4 -0.00143 0.00066 -0.00826
Ni5 -0.00577 0.01088 0.04347
Ni6 -0.00296 -0.00633 -0.00514
Ni7 0.00084 -0.00013 -0.00743
Ni8 0.00013 -0.00034 -0.00930
Fe1 0.00015 0.00112 -0.00971
Fe2 -0.00063 0.00027 -0.00890
Fe3 0.01409 -0.02870 0.16240
Fe4 0.00267 0.00716 -0.00440
Fe5 0.00152 -0.00260 -0.01149
Fe6 0.00164 -0.00080 -0.00959
Fe7 -0.00230 0.00000 -0.00639
Fe8 -0.00093 0.00054 -0.01112
Fe9 0.00320 -0.00040 -0.01160
Fe10 -0.00262 -0.00671 -0.00461
O1 -0.00039 -0.00044 0.00783
O2 -0.00252 -0.00150 0.00665
O3 -0.00136 0.00019 0.00840
O4 -0.00314 0.00081 0.00824

Fe4 moved by 0.01500 -0.00005 -0.00005
F1 0.03050 0.01821 0.02002
F2 0.03685 -0.01768 -0.02833
F3 0.00184 -0.00098 0.00116
F4 -0.00101 0.00103 0.00090
F5 0.00078 0.00017 0.00219
F6 -0.00106 -0.00114 0.00177
F7 0.03101 -0.01144 -0.02116
F8 0.00158 -0.00087 0.00081
F9 -0.00062 0.00045 -0.00036
F10 -0.00070 0.00266 -0.00205
F11 0.00646 0.00359 0.00024
F12 0.00003 -0.00076 0.00141
F13 -0.00089 0.00065 0.00129
F14 0.00145 -0.00033 0.00011
F15 0.00385 0.00518 0.00021
F16 -0.00226 -0.00138 -0.00077
F17 0.00054 -0.00040 0.00206
F18 0.00030 0.00017 0.00102
F19 0.00016 -0.00022 0.00078
F20 0.00217 0.00038 0.00218
F21 -0.00197 -0.00039 -0.00129
F22 0.00127 -0.00115 0.00080
F23 -0.00068 0.00014 0.00080
F24 -0.00361 -0.00046 0.00039
F25 0.03012 0.01320 0.01665
F26 0.00037 0.00085 0.00010
F27 -0.00074 0.00059 0.00075
F28 0.00096 -0.00096 0.00055
Ni1 -0.00033 0.00190 -0.00049
Ni2 0.00194 -0.00008 -0.00395
Ni3 -0.00154 0.00043 -0.00127
Ni4 -0.00123 0.00048 -0.00078
Ni5 0.02420 -0.00068 0.00159
Ni6 0.00954 0.03728 -0.00724
Ni7 0.00128 -0.00031 -0.00272
Ni8 -0.00038 0.00005 -0.00148
Fe1 0.00001 0.00087 -0.00178
Fe2 0.00008 -0.00014 -0.00116
Fe3 -0.00160 -0.01404 -0.00419
Fe4 -0.18221 -0.01750 0.02376
Fe5 0.00062 -0.01645 -0.00667
Fe6 0.00045 -0.00012 -0.00128
Fe7 -0.00222 -0.00035 -0.00148
Fe8 -0.00007 0.00000 -0.00097
Fe9 0.02514 -0.00043 -0.00025
Fe10 -0.00014 0.00069 -0.00086
O1 -0.00002 -0.00038 0.00222
O2 -0.00247 -0.00026 -0.00002
O3 -0.00105 -0.00019 0.00305
O4 -0.00670 0.00014 0.00374

Fe4 moved by -0.01500 0.00005 0.00005
F1 -0.03023 -0.01519 -0.01601
F2 -0.03438 0.01541 0.02607
F3 -0.00059 -0.00108 -0.00081
F4 -0.00042 0.00069 -0.00048
F5 0.00153 -0.00021 0.00070
F6 -0.00062 0.00155 -0.00249
F7 -0.02948 0.01740 0.02272
F8 0.00110 -0.00056 -0.00050
F9 -0.00011 0.00013 -0.00170
F10 -0.00093 -0.00164 0.00100
F11 -0.00534 -0.00441 -0.00066
F12 -0.00016 -0.00063 0.00055
F13 -0.00138 0.00096 -0.00006
F14 0.00063 -0.00011 -0.00111
F15 -0.00876 -0.00432 0.00036
F16 0.00345 0.00020 0.00168
F17 0.00111 0.00027 0.00072
F18 0.00082 -0.00015 -0.00030
F19 0.00059 -0.00058 -0.00067
F20 -0.00259 0.00050 -0.00116
F21 0.00282 0.00077 0.00150
F22 0.00079 -0.00085 -0.00051
F23 -0.00022 -0.00017 -0.00054
F24 0.00292 -0.00010 -0.00065
F25 -0.03240 -0.01699 -0.01897
F26 0.00033 0.00091 -0.00107
F27 -0.00124 0.00090 -0.00061
F28 0.00046 -0.00037 -0.00062
Ni1 -0.00069 0.00125 -0.00065
Ni2 0.00206 0.00021 -0.00114
Ni3 0.00142 -0.00019 0.00118
Ni4 -0.00108 0.00040 0.00168
Ni5 -0.02424 0.00039 -0.00129
Ni6 -0.00869 -0.03750 0.00670
Ni7 0.00053 -0.00015 -0.00164
Ni8 -0.00054 0.00017 0.00106
Fe1 -0.00004 0.00072 0.00074
Fe2 0.00024 -0.00026 0.00155
Fe3 0.00195 0.01404 0.00347
Fe4 0.18142 0.01922 -0.02481
Fe5 0.00250 0.01252 0.00582
Fe6 0.00006 0.00010 0.00142
Fe7 -0.00086 -0.00047 -0.00062
Fe8 0.00021 -0.00013 0.00176
Fe9 -0.01898 0.00117 -0.00587
Fe10 -0.00055 -0.00039 0.00114
O1 -0.00008 -0.00050 0.00075
O2 -0.00222 -0.00320 0.00089
O3 -0.00087 -0.00003 0.00128
O4 0.00076 0.00025 0.00017

Fe4 moved by -0.00649 0.01352 -0.00001
F1 0.00061 0.00896 0.00163
F2 -0.02985 0.01889 0.02434
F3 0.00002 -0.00150 -0.00150
F4 -0.00043 0.00070 -0.00045
F5 0.00147 -0.00028 0.00072
F6 -0.00190 0.00224 -0.00188
F7 -0.02709 0.02193 0.02368
F8 0.00111 -0.00057 -0.00048
F9 -0.00012 0.00013 -0.00169
F10 0.00124 0.00162 0.00086
F11 0.00291 0.02942 -0.01471
F12 -0.00015 -0.00048 0.00059
F13 -0.00139 0.00095 -0.00005
F14 0.00069 -0.00015 -0.00109
F15 -0.00111 0.02876 -0.01450
F16 0.00165 -0.00197 0.00195
F17 0.00044 0.00071 0.00107
F18 0.00083 -0.00015 -0.00028
F19 0.00061 -0.00050 -0.00066
F20 -0.00138 -0.00024 -0.00153
F21 0.00051 -0.00168 0.00169
F22 0.00079 -0.00086 -0.00049
F23 -0.00023 -0.00017 -0.00051
F24 0.00092 -0.00345 -0.00083
F25 0.00084 0.00611 -0.00123
F26 0.00032 0.00079 -0.00105
F27 -0.00123 0.00090 -0.00059
F28 0.00045 -0.00034 -0.00060
Ni1 -0.00050 0.00068 0.00040
Ni2 0.00196 -0.00047 -0.00101
Ni3 0.00085 -0.00097 0.00112
Ni4 -0.00111 0.00036 0.00167
Ni5 -0.01186 -0.00675 0.00489
Ni6 0.02965 0.02358 0.00629
Ni7 0.00076 0.00052 -0.00169
Ni8 -0.00054 0.00017 0.00102
Fe1 0.00000 0.00077 0.00071
Fe2 0.00027 -0.00028 0.00151
Fe3 -0.01168 0.02193 -0.00465
Fe4 0.06126 -0.16020 -0.02814
Fe5 -0.00887 0.02049 0.00035
Fe6 0.00007 0.00009 0.00139
Fe7 -0.00088 0.00007 -0.00144
Fe8 0.00017 -0.00011 0.00174
Fe9 -0.00750 -0.00673 -0.00038
Fe10 0.00001 0.00053 0.00107
O1 -0.00018 -0.00061 0.00069
O2 -0.00037 -0.00125 0.00209
O3 -0.00086 0.00013 0.00140
O4 -0.00120 -0.00175 -0.00146

Fe4 moved by 0.00649 -0.01352 0.00001
F1 -0.00289 -0.00796 0.00018
F2 0.03249 -0.02019 -0.02625
F3 0.00122 -0.00055 0.00184
F4 -0.00099 0.00101 0.00086
F5 0.00085 0.00024 0.00219
F6 0.00020 -0.00181 0.00115
F7 0.02802 -0.01652 -0.02195
F8 0.00157 -0.00087 0.00079
F9 -0.00061 0.00045 -0.00038
F10 -0.00282 -0.00054 -0.00191
F11 -0.00134 -0.02719 0.01230
F12 0.00001 -0.00090 0.00137
F13 -0.00091 0.00065 0.00127
F14 0.00139 -0.00030 0.00009
F15 -0.00441 -0.03097 0.01718
F16 -0.00039 0.00092 -0.00106
F17 0.00122 -0.00085 0.00170
F18 0.00029 0.00014 0.00101
F19 0.00014 -0.00029 0.00074
F20 0.00097 0.00111 0.00256
F21 0.00026 0.00192 -0.00148
F22 0.00126 -0.00115 0.00079
F23 -0.00068 0.00012 0.00080
F24 -0.00163 0.00285 0.00057
F25 -0.00019 -0.00795 0.00119
F26 0.00038 0.00097 0.00008
F27 -0.00075 0.00060 0.00074
F28 0.00100 -0.00098 0.00054
Ni1 -0.00051 0.00248 -0.00155
Ni2 0.00204 0.00061 -0.00407
Ni3 -0.00098 0.00120 -0.00120
Ni4 -0.00121 0.00051 -0.00077
Ni5 0.01189 0.00643 -0.00434
Ni6 -0.02878 -0.02379 -0.00684
Ni7 0.00106 -0.00097 -0.00266
Ni8 -0.00037 0.00005 -0.00145
Fe1 -0.00002 0.00082 -0.00175
Fe2 0.00005 -0.00012 -0.00112
Fe3 0.01189 -0.02182 0.00369
Fe4 -0.06182 0.16151 0.02635
Fe5 0.01202 -0.02448 -0.00098
Fe6 0.00044 -0.00012 -0.00123
Fe7 -0.00219 -0.00090 -0.00065
Fe8 -0.00004 -0.00002 -0.00095
Fe9 0.01360 0.00752 -0.00597
Fe10 -0.00069 -0.00023 -0.00080
O1 0.00008 -0.00025 0.00228
O2 -0.00433 -0.00224 -0.00123
O3 -0.00108 -0.00033 0.00292
O4 -0.00472 0.00217 0.00538

Fe4 moved by -0.00111 -0.00084 0.01494
F1 0.01911 0.00466 0.02788
F2 -0.03329 0.01684 0.03811
F3 0.00003 -0.00162 -0.00367
F4 0.00143 -0.00032 -0.00465
F5 0.00291 -0.00116 -0.00344
F6 -0.00095 0.00212 -0.00521
F7 -0.02890 0.02109 0.03560
F8 -0.00038 0.00040 -0.00456
F9 0.00140 -0.00084 -0.00590
F10 -0.00143 0.00066 -0.00406
F11 0.00628 -0.02110 0.02595
F12 -0.00057 -0.00025 -0.00216
F13 -0.00290 0.00186 -0.00420
F14 -0.00065 0.00100 -0.00527
F15 0.00251 -0.02446 0.02894
F16 -0.00306 0.00301 0.01093
F17 0.00110 0.00045 -0.00152
F18 0.00251 -0.00115 -0.00434
F19 0.00206 -0.00145 -0.00477
F20 -0.00237 0.00009 -0.00412
F21 -0.00291 0.00333 0.01070
F22 -0.00067 0.00003 -0.00452
F23 0.00115 -0.00106 -0.00464
F24 0.00193 -0.00145 -0.00412
F25 0.02005 -0.00043 0.02531
F26 -0.00034 0.00122 -0.00394
F27 -0.00272 0.00187 -0.00477
F28 -0.00114 0.00032 -0.00479
Ni1 -0.00014 0.00143 0.00490
Ni2 0.00177 0.00006 0.00316
Ni3 -0.00039 0.00039 0.01060
Ni4 -0.00088 0.00020 0.00913
Ni5 -0.00663 -0.00517 0.00425
Ni6 -0.01117 -0.00005 -0.04343
Ni7 0.00096 -0.00001 0.00303
Ni8 -0.00106 0.00055 0.00882
Fe1 -0.00019 0.00046 0.00862
Fe2 0.00128 -0.00079 0.01001
Fe3 0.00476 0.00639 0.00446
Fe4 0.03776 -0.00619 -0.16513
Fe5 0.00408 0.00761 0.00678
Fe6 -0.00112 0.00080 0.00967
Fe7 -0.00044 -0.00123 0.00434
Fe8 0.00115 -0.00080 0.01024
Fe9 -0.00318 -0.00538 -0.00035
Fe10 -0.00131 0.00073 0.00908
O1 0.00035 -0.00041 -0.00473
O2 -0.00346 -0.00123 -0.00409
O3 -0.00054 -0.00041 -0.00404
O4 -0.00179 -0.00065 -0.00412

Fe4 moved by 0.00111 0.00084 -0.01494
F1 -0.02064 -0.00313 -0.02590
F2 0.03624 -0.01894 -0.03927
F3 0.00122 -0.00046 0.00400
F4 -0.00286 0.00203 0.00506
F5 -0.00059 0.00112 0.00636
F6 -0.00076 -0.00172 0.00448
F7 0.02970 -0.01502 -0.03473
F8 0.00306 -0.00184 0.00487
F9 -0.00213 0.00141 0.00384
F10 -0.00013 0.00037 0.00298
F11 -0.00513 0.02169 -0.02678
F12 0.00044 -0.00113 0.00413
F13 0.00061 -0.00026 0.00543
F14 0.00273 -0.00144 0.00427
F15 -0.00750 0.02368 -0.02796
F16 0.00428 -0.00413 -0.01013
F17 0.00057 -0.00059 0.00430
F18 -0.00141 0.00115 0.00506
F19 -0.00131 0.00066 0.00487
F20 0.00195 0.00081 0.00513
F21 0.00370 -0.00302 -0.01037
F22 0.00273 -0.00205 0.00480
F23 -0.00206 0.00102 0.00492
F24 -0.00264 0.00086 0.00383
F25 -0.02016 -0.00177 -0.02544
F26 0.00105 0.00054 0.00298
F27 0.00075 -0.00038 0.00492
F28 0.00257 -0.00163 0.00474
Ni1 -0.00086 0.00172 -0.00605
Ni2 0.00222 0.00007 -0.00824
Ni3 0.00026 -0.00016 -0.01072
Ni4 -0.00144 0.00068 -0.00823
Ni5 0.00668 0.00489 -0.00364
Ni6 0.01202 -0.00017 0.04288
Ni7 0.00085 -0.00044 -0.00738
Ni8 0.00015 -0.00033 -0.00925
Fe1 0.00015 0.00111 -0.00966
Fe2 -0.00097 0.00039 -0.00963
Fe3 -0.00451 -0.00634 -0.00514
Fe4 -0.03860 0.00771 0.16351
Fe5 -0.00092 -0.01156 -0.00766
Fe6 0.00162 -0.00082 -0.00952
Fe7 -0.00263 0.00040 -0.00644
Fe8 -0.00101 0.00067 -0.00946
Fe9 0.00928 0.00610 -0.00605
Fe10 0.00061 -0.00041 -0.00879
O1 -0.00044 -0.00044 0.00770
O2 -0.00125 -0.00221 0.00498
O3 -0.00137 0.00021 0.00836
O4 -0.00413 0.00108 0.00805

Fe5 moved by 0.01500 -0.00005 -0.00005
F1 -0.00415 0.00061 0.00214
F2 0.00188 -0.00019 -0.00043
F3 0.01182 -0.00496 -0.00193
F4 -0.00067 0.00088 0.00011
F5 0.00118 -0.00004 0.00137
F6 -0.00098 0.00026 -0.00048
F7 0.00858 0.00608 0.00100
F8 0.00129 -0.00069 0.00007
F9 -0.00034 0.00027 -0.00111
F10 -0.00061 0.00055 -0.00059
F11 0.00102 0.00114 0.00152
F12 0.00095 0.00092 0.00002
F13 -0.00117 0.00081 0.00053
F14 0.00101 -0.00020 -0.00058
F15 0.02026 -0.00867 0.01662
F16 0.00023 -0.00142 -0.00064
F17 -0.00256 -0.00031 -0.00084
F18 0.00055 -0.00009 0.00026
F19 0.00041 -0.00041 -0.00003
F20 -0.00022 0.00049 0.00039
F21 0.02139 0.00520 -0.01255
F22 0.00102 -0.00102 0.00014
F23 -0.00043 -0.00003 0.00006
F24 -0.00033 -0.00045 -0.00015
F25 -0.00261 -0.00113 -0.00003
F26 -0.00223 0.00043 -0.00033
F27 -0.00101 0.00077 0.00000
F28 0.00069 -0.00064 -0.00011
Ni1 0.01126 0.00159 0.00149
Ni2 -0.00779 -0.00058 -0.00291
Ni3 -0.00006 0.00010 0.00009
Ni4 -0.00109 0.00027 0.00053
Ni5 -0.00006 0.00034 0.00017
Ni6 0.02092 -0.00061 -0.00290
Ni7 0.00517 0.00698 0.01089
Ni8 -0.00050 0.00011 -0.00007
Fe1 0.00021 0.00080 -0.00006
Fe2 0.00018 -0.00021 0.00035
Fe3 -0.00128 0.00034 -0.00042
Fe4 -0.00126 -0.01127 0.00092
Fe5 -0.10967 -0.02309 -0.01716
Fe6 0.00023 0.00002 0.00022
Fe7 0.00099 -0.01031 -0.01484
Fe8 0.00009 -0.00007 0.00055
Fe9 0.01399 0.03869 0.00647
Fe10 -0.00030 0.00015 0.00027
O1 0.00282 0.00057 0.00240
O2 0.00920 0.00298 0.00238
O3 -0.00207 -0.00204 0.00290
O4 0.00405 -0.00289 0.00427

Fe5 moved by -0.01500 0.00005 0.00005
F1 0.00201 0.00060 -0.00009
F2 -0.00153 -0.00036 0.00089
F3 -0.00999 0.00239 0.00301
F4 -0.00076 0.00084 0.00030
F5 0.00113 0.00000 0.00154
F6 -0.00072 0.00016 -0.00025
F7 -0.00551 -0.00150 -0.00153
F8 0.00139 -0.00075 0.00025
F9 -0.00039 0.00031 -0.00095
F10 -0.00099 0.00049 -0.00047
F11 0.00020 -0.00179 -0.00209
F12 -0.00111 -0.00231 0.00195
F13 -0.00111 0.00078 0.00070
F14 0.00107 -0.00024 -0.00042
F15 -0.02648 0.01046 -0.01770
F16 0.00097 0.00032 0.00152
F17 0.00417 0.00018 0.00359
F18 0.00056 0.00010 0.00047
F19 0.00034 -0.00038 0.00013
F20 -0.00020 0.00039 0.00063
F21 -0.01854 -0.00363 0.01126
F22 0.00103 -0.00099 0.00015
F23 -0.00048 0.00000 0.00021
F24 -0.00038 -0.00013 -0.00009
F25 0.00305 -0.00086 -0.00022
F26 0.00295 0.00135 -0.00063
F27 -0.00096 0.00073 0.00015
F28 0.00075 -0.00068 0.00005
Ni1 -0.01230 0.00147 -0.00263
Ni2 0.01180 0.00070 -0.00215
Ni3 -0.00006 0.00014 -0.00019
Ni4 -0.00123 0.00060 0.00037
Ni5 0.00005 -0.00056 0.00033
Ni6 -0.02005 0.00046 0.00217
Ni7 -0.00344 -0.00738 -0.01520
Ni8 -0.00042 0.00011 -0.00036
Fe1 -0.00024 0.00079 -0.00099
Fe2 0.00014 -0.00019 0.00003
Fe3 0.00150 -0.00027 -0.00035
Fe4 0.00055 0.01294 -0.00251
Fe5 0.11220 0.01745 0.01822
Fe6 0.00028 -0.00004 -0.00008
Fe7 -0.00395 0.00958 0.01281
Fe8 0.00005 -0.00005 0.00023
Fe9 -0.00769 -0.03790 -0.01275
Fe10 -0.00038 0.00015 0.00000
O1 -0.00290 -0.00147 0.00057
O2 -0.01405 -0.00657 -0.00162
O3 0.00017 0.00184 0.00144
O4 -0.01049 0.00268 0.00027

Fe5 moved by -0.00649 0.01352 -0.00001
F1 0.00130 0.00022 -0.00018
F2 -0.00039 -0.00143 0.00089
F3 -0.00549 0.00705 0.00295
F4 -0.00057 0.00083 0.00000
F5 0.00122 -0.00006 0.00126
F6 -0.00085 0.00018 -0.00051
F7 0.00057 0.03985 0.02168
F8 0.00122 -0.00064 -0.00014
F9 -0.00029 0.00023 -0.00122
F10 -0.00086 0.00042 -0.00072
F11 0.00213 0.00148 -0.00229
F12 0.00053 -0.00363 0.00080
F13 -0.00120 0.00085 0.00043
F14 0.00098 -0.00017 -0.00069
F15 -0.02224 0.01021 -0.01769
F16 -0.00012 0.00111 0.00088
F17 0.00173 -0.00252 0.00297
F18 0.00058 -0.00009 0.00021
F19 0.00043 -0.00044 -0.00012
F20 -0.00025 0.00051 0.00038
F21 -0.00014 0.00709 -0.00152
F22 0.00101 -0.00096 0.00000
F23 -0.00038 -0.00005 -0.00007
F24 -0.00033 -0.00019 -0.00036
F25 0.00110 -0.00437 -0.00035
F26 0.00120 0.00251 0.00020
F27 -0.00106 0.00078 -0.00011
F28 0.00064 -0.00063 -0.00022
Ni1 -0.00506 0.01360 -0.00276
Ni2 0.00654 0.00726 -0.01429
Ni3 -0.00011 0.00017 0.00030
Ni4 -0.00137 0.00066 0.00054
Ni5 0.00049 0.00003 0.00094
Ni6 -0.00970 -0.00624 -0.00415
Ni7 0.00525 -0.01146 -0.00208
Ni8 -0.00048 0.00008 0.00014
Fe1 -0.00019 0.00074 0.00013
Fe2 0.00021 -0.00022 0.00058
Fe3 0.00109 -0.00112 0.00011
Fe4 -0.01281 0.02226 0.00692
Fe5 0.03106 -0.14597 -0.02444
Fe6 0.00022 0.00005 0.00046
Fe7 -0.01165 -0.00590 0.01160
Fe8 0.00011 -0.00009 0.00078
Fe9 0.03212 0.02587 -0.01462
Fe10 -0.00043 0.00018 0.00054
O1 -0.00032 0.00303 0.00012
O2 -0.00076 0.03484 0.02488
O3 -0.00210 -0.00245 0.00111
O4 -0.01259 0.00650 0.00665

Fe5 moved by 0.00649 -0.01352 0.00001
F1 -0.00354 0.00092 0.00217
F2 0.00071 0.00087 -0.00040
F3 0.00747 -0.00953 -0.00185
F4 -0.00087 0.00089 0.00043
F5 0.00108 0.00003 0.00165
F6 -0.00084 0.00024 -0.00020
F7 0.00226 -0.03920 -0.02507
F8 0.00146 -0.00080 0.00046
F9 -0.00044 0.00034 -0.00084
F10 -0.00074 0.00062 -0.00034
F11 -0.00095 -0.00219 0.00172
F12 -0.00068 0.00224 0.00117
F13 -0.00107 0.00074 0.00081
F14 0.00111 -0.00028 -0.00031
F15 0.01596 -0.00923 0.01687
F16 0.00134 -0.00222 0.00000
F17 -0.00012 0.00246 -0.00026
F18 0.00054 0.00010 0.00053
F19 0.00031 -0.00035 0.00024
F20 -0.00016 0.00037 0.00064
F21 0.00097 -0.00682 0.00186
F22 0.00105 -0.00105 0.00030
F23 -0.00053 0.00002 0.00034
F24 -0.00038 -0.00039 0.00014
F25 -0.00061 0.00242 0.00012
F26 -0.00050 -0.00076 -0.00116
F27 -0.00091 0.00071 0.00027
F28 0.00080 -0.00070 0.00017
Ni1 0.00416 -0.01045 0.00167
Ni2 -0.00265 -0.00712 0.00928
Ni3 -0.00001 0.00006 -0.00042
Ni4 -0.00095 0.00021 0.00034
Ni5 -0.00051 -0.00025 -0.00046
Ni6 0.01043 0.00608 0.00363
Ni7 -0.00347 0.01107 -0.00227
Ni8 -0.00044 0.00014 -0.00059
Fe1 0.00017 0.00085 -0.00119
Fe2 0.00011 -0.00018 -0.00020
Fe3 -0.00087 0.00119 -0.00091
Fe4 0.01231 -0.02070 -0.00878
Fe5 -0.02733 0.14430 0.02433
Fe6 0.00029 -0.00007 -0.00033
Fe7 0.00864 0.00495 -0.01357
Fe8 0.00002 -0.00003 -0.00001
Fe9 -0.02604 -0.02529 0.00839
Fe10 -0.00024 0.00011 -0.00029
O1 0.00023 -0.00390 0.00288
O2 -0.00314 -0.03645 -0.02169
O3 0.00018 0.00222 0.00325
O4 0.00640 -0.00622 -0.00254

Fe5 moved by -0.00111 -0.00084 0.01494
F1 0.00399 -0.00295 0.01123
F2 0.00205 0.00001 -0.00384
F3 0.00811 -0.00904 0.01276
F4 0.00133 -0.00016 -0.00438
F5 0.00286 -0.00114 -0.00336
F6 -0.00245 0.00115 -0.00493
F7 -0.00454 0.02723 0.03247
F8 -0.00032 0.00045 -0.00448
F9 0.00135 -0.00081 -0.00581
F10 0.00073 -0.00060 -0.00513
F11 0.00097 -0.00048 -0.00450
F12 -0.00045 -0.00087 -0.00192
F13 -0.00287 0.00182 -0.00411
F14 -0.00067 0.00087 -0.00524
F15 0.01745 -0.01306 0.03036
F16 0.00078 -0.00215 -0.00383
F17 0.00297 -0.00174 0.00990
F18 0.00258 -0.00114 -0.00440
F19 0.00197 -0.00140 -0.00466
F20 -0.00193 0.00158 -0.00426
F21 -0.01779 -0.00135 0.02945
F22 -0.00066 -0.00005 -0.00440
F23 0.00113 -0.00104 -0.00456
F24 0.00142 -0.00132 -0.00482
F25 -0.00162 0.00010 -0.00407
F26 0.00008 0.00144 -0.00379
F27 -0.00268 0.00187 -0.00469
F28 -0.00102 0.00038 -0.00478
Ni1 0.00226 0.00005 0.00272
Ni2 -0.00084 -0.00871 0.00564
Ni3 -0.00070 0.00052 0.00895
Ni4 -0.00135 -0.00051 0.00898
Ni5 0.00044 -0.00030 0.00846
Ni6 0.00271 0.00489 0.00418
Ni7 0.00923 0.00618 0.00825
Ni8 -0.00111 0.00057 0.00867
Fe1 0.00030 0.00122 0.00843
Fe2 0.00130 -0.00080 0.00987
Fe3 0.00148 -0.00083 0.01069
Fe4 -0.00564 -0.00156 0.00522
Fe5 -0.00722 -0.02726 -0.17423
Fe6 -0.00103 0.00076 0.00948
Fe7 -0.01611 0.00676 0.01349
Fe8 0.00115 -0.00080 0.01006
Fe9 0.00950 -0.01271 -0.05551
Fe10 -0.00162 0.00100 0.00974
O1 0.00015 0.00027 -0.00580
O2 0.00121 0.03382 0.04841
O3 -0.00135 -0.00054 -0.00257
O4 -0.00555 0.00036 0.02662

Fe5 moved by 0.00111 0.00084 -0.01494
F1 -0.00616 0.00412 -0.00929
F2 -0.00169 -0.00061 0.00431
F3 -0.00608 0.00640 -0.01174
F4 -0.00277 0.00190 0.00482
F5 -0.00056 0.00110 0.00626
F6 0.00075 -0.00073 0.00420
F7 0.00754 -0.02445 -0.03367
F8 0.00299 -0.00188 0.00480
F9 -0.00209 0.00139 0.00375
F10 -0.00233 0.00165 0.00408
F11 0.00018 -0.00015 0.00396
F12 0.00030 -0.00053 0.00391
F13 0.00059 -0.00023 0.00534
F14 0.00275 -0.00132 0.00424
F15 -0.02415 0.01461 -0.03060
F16 0.00045 0.00106 0.00469
F17 -0.00132 0.00160 -0.00710
F18 -0.00146 0.00116 0.00512
F19 -0.00123 0.00061 0.00475
F20 0.00152 -0.00069 0.00528
F21 0.01983 0.00226 -0.02953
F22 0.00271 -0.00197 0.00469
F23 -0.00203 0.00100 0.00484
F24 -0.00212 0.00073 0.00459
F25 0.00205 -0.00206 0.00381
F26 0.00065 0.00032 0.00284
F27 0.00071 -0.00037 0.00483
F28 0.00246 -0.00170 0.00472
Ni1 -0.00327 0.00305 -0.00396
Ni2 0.00483 0.00868 -0.01062
Ni3 0.00058 -0.00029 -0.00904
Ni4 -0.00099 0.00136 -0.00808
Ni5 -0.00044 0.00007 -0.00795
Ni6 -0.00182 -0.00507 -0.00467
Ni7 -0.00729 -0.00653 -0.01253
Ni8 0.00019 -0.00034 -0.00910
Fe1 -0.00031 0.00040 -0.00947
Fe2 -0.00098 0.00040 -0.00948
Fe3 -0.00127 0.00090 -0.01152
Fe4 0.00500 0.00315 -0.00672
Fe5 0.01057 0.02203 0.17224
Fe6 0.00155 -0.00079 -0.00934
Fe7 0.01276 -0.00734 -0.01519
Fe8 -0.00101 0.00067 -0.00927
Fe9 -0.00328 0.01346 0.04916
Fe10 0.00095 -0.00070 -0.00947
O1 -0.00030 -0.00114 0.00873
O2 -0.00530 -0.03494 -0.04639
O3 -0.00059 0.00031 0.00695
O4 -0.00105 -0.00060 -0.02220

Fe6 moved by 0.01500 -0.00005 -0.00005
F1 -0.00085 0.00042 0.00167
F2 -0.00009 -0.00012 0.00093
F3 0.00083 -0.00109 0.00059
F4 0.03797 -0.01830 -0.02798
F5 0.00158 0.00191 0.00012
F6 -0.00044 0.00007 0.00026
F7 0.00125 0.00245 0.00039
F8 0.02472 0.01092 0.01408
F9 0.03276 -0.01708 -0.03036
F10 -0.00114 0.00069 0.00021
F11 0.00086 -0.00049 0.00042
F12 0.00120 -0.00073 0.00151
F13 0.00484 0.00442 0.00093
F14 0.00086 -0.00187 0.00139
F15 -0.00223 0.00017 0.00109
F16 0.00037 -0.00039 0.00112
F17 0.00072 -0.00009 0.00197
F18 -0.00155 0.00009 -0.00109
F19 -0.00286 -0.00097 -0.00014
F20 0.00004 0.00015 0.00115
F21 0.00013 0.00036 0.00082
F22 0.00684 0.00458 -0.00016
F23 -0.00266 -0.00018 -0.00134
F24 -0.00059 -0.00006 0.00065
F25 0.00048 -0.00114 0.00057
F26 0.00010 0.00012 0.00142
F27 0.02327 0.01508 0.01323
F28 0.00283 -0.00055 0.00146
Ni1 -0.00083 0.00132 -0.00224
Ni2 0.00250 0.00076 -0.00229
Ni3 -0.00019 0.00071 -0.00100
Ni4 0.02255 0.00014 0.00086
Ni5 -0.00008 -0.00009 -0.00107
Ni6 0.00051 -0.00018 -0.00159
Ni7 0.00011 -0.00062 -0.00333
Ni8 0.00812 0.03639 -0.00666
Fe1 -0.00131 -0.01246 -0.00457
Fe2 -0.00108 -0.01364 -0.00338
Fe3 -0.00002 0.00013 -0.00182
Fe4 -0.00007 0.00067 -0.00223
Fe5 0.00158 -0.00203 -0.00176
Fe6 -0.17559 -0.00676 0.03980
Fe7 -0.00086 -0.00047 -0.00137
Fe8 0.02455 -0.00153 0.00473
Fe9 0.00303 0.00027 -0.00454
Fe10 -0.00171 0.00039 -0.00123
O1 -0.00043 0.00060 -0.00044
O2 -0.00221 -0.00152 0.00122
O3 -0.00468 -0.00058 0.00508
O4 -0.00315 0.00010 0.00289

Fe6 moved by -0.01500 0.00005 0.00005
F1 -0.00133 0.00071 0.00032
F2 0.00046 -0.00044 -0.00045
F3 0.00042 -0.00097 -0.00025
F4 -0.03708 0.01816 0.02567
F5 0.00076 -0.00194 0.00279
F6 -0.00128 0.00036 -0.00096
F7 0.00182 0.00195 -0.00111
F8 -0.02430 -0.01392 -0.01564
F9 -0.03525 0.01933 0.03095
F10 -0.00048 0.00037 -0.00129
F11 0.00033 -0.00018 -0.00100
F12 -0.00134 -0.00065 0.00045
F13 -0.00710 -0.00267 0.00014
F14 0.00122 0.00140 -0.00241
F15 -0.00275 0.00049 -0.00032
F16 0.00086 -0.00072 -0.00023
F17 0.00095 -0.00005 0.00081
F18 0.00265 -0.00018 0.00190
F19 0.00360 0.00015 0.00023
F20 -0.00047 0.00074 -0.00013
F21 0.00067 -0.00004 -0.00060
F22 -0.00489 -0.00684 0.00066
F23 0.00177 0.00022 0.00159
F24 -0.00012 -0.00051 -0.00089
F25 0.00000 -0.00082 -0.00081
F26 0.00060 0.00164 -0.00238
F27 -0.02295 -0.01198 -0.01137
F28 -0.00136 -0.00076 -0.00153
Ni1 -0.00019 0.00185 0.00110
Ni2 0.00149 -0.00063 -0.00280
Ni3 0.00006 -0.00047 0.00092
Ni4 -0.02488 0.00068 -0.00017
Ni5 0.00006 -0.00014 0.00156
Ni6 0.00034 -0.00003 0.00105
Ni7 0.00171 0.00017 -0.00101
Ni8 -0.00903 -0.03618 0.00622
Fe1 0.00139 0.01401 0.00358
Fe2 0.00127 0.01328 0.00373
Fe3 0.00024 -0.00006 0.00104
Fe4 -0.00046 0.00090 0.00057
Fe5 0.00162 -0.00192 0.00091
Fe6 0.17557 0.00699 -0.03948
Fe7 -0.00222 -0.00035 -0.00072
Fe8 -0.02439 0.00144 -0.00373
Fe9 0.00314 0.00044 -0.00177
Fe10 0.00102 -0.00010 0.00149
O1 0.00031 -0.00146 0.00342
O2 -0.00249 -0.00198 -0.00032
O3 0.00274 0.00040 -0.00078
O4 -0.00277 0.00030 0.00103

Fe6 moved by -0.00649 0.01352 -0.00001
F1 -0.00132 0.00073 0.00039
F2 0.00039 -0.00046 -0.00043
F3 0.00049 -0.00094 -0.00022
F4 -0.03263 0.02224 0.02389
F5 0.00273 0.00118 0.00279
F6 -0.00121 0.00031 -0.00092
F7 0.00186 0.00199 -0.00103
F8 0.00229 0.00666 0.00000
F9 -0.03276 0.02287 0.03105
F10 -0.00051 0.00030 -0.00125
F11 0.00033 -0.00019 -0.00094
F12 -0.00055 -0.00115 -0.00024
F13 0.00078 0.03019 -0.01259
F14 0.00031 0.00161 -0.00202
F15 -0.00273 0.00051 -0.00030
F16 0.00084 -0.00071 -0.00020
F17 0.00089 -0.00008 0.00084
F18 0.00107 -0.00228 0.00170
F19 0.00108 -0.00366 0.00053
F20 -0.00052 0.00075 -0.00008
F21 0.00069 -0.00005 -0.00055
F22 0.00376 0.03770 -0.02118
F23 0.00046 -0.00182 0.00138
F24 -0.00007 -0.00043 -0.00086
F25 0.00001 -0.00085 -0.00078
F26 -0.00031 0.00223 -0.00160
F27 -0.00058 0.00834 -0.00032
F28 -0.00096 -0.00160 -0.00198
Ni1 -0.00065 0.00130 0.00103
Ni2 0.00207 -0.00071 -0.00161
Ni3 0.00063 0.00022 0.00081
Ni4 -0.01253 -0.00623 0.00562
Ni5 0.00003 -0.00011 0.00152
Ni6 0.00035 -0.00003 0.00097
Ni7 0.00105 0.00031 -0.00231
Ni8 0.02924 0.02401 0.00657
Fe1 -0.01063 0.02178 -0.00230
Fe2 -0.01166 0.02128 -0.00427
Fe3 0.00025 -0.00007 0.00092
Fe4 -0.00044 0.00089 0.00050
Fe5 0.00167 -0.00192 0.00087
Fe6 0.06913 -0.17319 -0.02971
Fe7 -0.00180 0.00000 -0.00066
Fe8 -0.01158 -0.00664 0.00398
Fe9 0.00312 0.00039 -0.00188
Fe10 0.00051 -0.00102 0.00143
O1 0.00168 0.00083 0.00275
O2 -0.00245 -0.00192 -0.00045
O3 0.00104 -0.00289 -0.00011
O4 -0.00288 0.00029 0.00124

Fe6 moved by 0.00649 -0.01352 0.00001
F1 -0.00084 0.00042 0.00161
F2 -0.00006 -0.00010 0.00088
F3 0.00076 -0.00113 0.00057
F4 0.03372 -0.02143 -0.02597
F5 -0.00040 -0.00125 0.00012
F6 -0.00049 0.00010 0.00018
F7 0.00124 0.00240 0.00033
F8 0.00050 -0.00796 0.00047
F9 0.02978 -0.02151 -0.03045
F10 -0.00108 0.00073 0.00019
F11 0.00085 -0.00048 0.00037
F12 0.00042 -0.00025 0.00220
F13 -0.00360 -0.03166 0.01567
F14 0.00176 -0.00204 0.00101
F15 -0.00224 0.00017 0.00106
F16 0.00037 -0.00040 0.00105
F17 0.00077 -0.00006 0.00194
F18 0.00008 0.00234 -0.00094
F19 -0.00028 0.00296 -0.00047
F20 0.00011 0.00013 0.00109
F21 0.00013 0.00035 0.00081
F22 -0.00105 -0.03653 0.01931
F23 -0.00146 0.00166 -0.00110
F24 -0.00064 -0.00015 0.00061
F25 0.00045 -0.00111 0.00056
F26 0.00101 -0.00047 0.00064
F27 -0.00148 -0.00695 0.00034
F28 0.00248 0.00031 0.00194
Ni1 -0.00037 0.00186 -0.00217
Ni2 0.00193 0.00084 -0.00347
Ni3 -0.00077 0.00000 -0.00089
Ni4 0.01028 0.00702 -0.00468
Ni5 -0.00005 -0.00011 -0.00101
Ni6 0.00050 -0.00018 -0.00151
Ni7 0.00077 -0.00076 -0.00204
Ni8 -0.03012 -0.02379 -0.00703
Fe1 0.01061 -0.02020 0.00106
Fe2 0.01196 -0.02173 0.00486
Fe3 -0.00003 0.00014 -0.00170
Fe4 -0.00008 0.00067 -0.00215
Fe5 0.00155 -0.00207 -0.00169
Fe6 -0.06914 0.17310 0.02997
Fe7 -0.00128 -0.00081 -0.00143
Fe8 0.01163 0.00661 -0.00324
Fe9 0.00306 0.00031 -0.00443
Fe10 -0.00119 0.00134 -0.00116
O1 -0.00176 -0.00165 0.00024
O2 -0.00227 -0.00155 0.00132
O3 -0.00297 0.00268 0.00441
O4 -0.00305 0.00012 0.00267

Fe6 moved by -0.00111 -0.00084 0.01494
F1 -0.00271 0.00159 -0.00368
F2 0.00195 -0.00135 -0.00455
F3 0.00014 -0.00081 -0.00283
F4 -0.03501 0.01877 0.03650
F5 0.00082 -0.00022 -0.00237
F6 -0.00247 0.00133 -0.00503
F7 0.00354 0.00051 -0.00542
F8 0.01899 0.00041 0.02486
F9 -0.03784 0.02340 0.04494
F10 0.00082 -0.00047 -0.00523
F11 -0.00124 0.00074 -0.00510
F12 -0.00074 -0.00135 -0.00229
F13 0.00452 -0.02267 0.02753
F14 0.00050 0.00168 -0.00500
F15 -0.00424 0.00142 -0.00447
F16 0.00223 -0.00164 -0.00423
F17 0.00059 0.00009 -0.00159
F18 -0.00340 0.00240 0.01035
F19 0.00259 -0.00136 -0.00386
F20 -0.00204 0.00149 -0.00428
F21 0.00235 -0.00127 -0.00475
F22 0.00566 -0.02841 0.03032
F23 -0.00444 0.00291 0.01150
F24 0.00137 -0.00147 -0.00501
F25 -0.00142 0.00010 -0.00478
F26 0.00075 0.00175 -0.00459
F27 0.01609 0.00167 0.02401
F28 -0.00129 -0.00099 -0.00438
Ni1 -0.00073 0.00180 0.00539
Ni2 0.00236 -0.00025 0.00263
Ni3 -0.00043 0.00023 0.00830
Ni4 -0.00823 -0.00443 0.00510
Ni5 0.00068 -0.00051 0.00942
Ni6 -0.00017 0.00042 0.00877
Ni7 0.00132 -0.00049 0.00352
Ni8 -0.01204 -0.00028 -0.04335
Fe1 0.00353 0.00746 0.00356
Fe2 0.00424 0.00706 0.00514
Fe3 0.00147 -0.00077 0.00940
Fe4 -0.00158 0.00162 0.00878
Fe5 0.00178 -0.00146 0.00909
Fe6 0.05281 -0.00323 -0.17145
Fe7 -0.00116 -0.00068 0.00380
Fe8 -0.00654 -0.00555 0.00438
Fe9 0.00329 0.00091 0.00613
Fe10 -0.00149 0.00106 0.01146
O1 -0.00148 0.00113 -0.00267
O2 -0.00216 -0.00207 -0.00572
O3 0.00123 0.00018 -0.00395
O4 -0.00280 -0.00042 -0.00433

Fe6 moved by 0.00111 0.00084 -0.01494
F1 0.00055 -0.00044 0.00568
F2 -0.00161 0.00079 0.00501
F3 0.00110 -0.00125 0.00318
F4 0.03610 -0.01862 -0.03750
F5 0.00147 0.00019 0.00530
F6 0.00077 -0.00090 0.00430
F7 -0.00045 0.00388 0.00471
F8 -0.01692 -0.00216 -0.02457
F9 0.03424 -0.02088 -0.04492
F10 -0.00242 0.00151 0.00416
F11 0.00243 -0.00141 0.00452
F12 0.00060 -0.00003 0.00425
F13 -0.00677 0.02300 -0.02614
F14 0.00161 -0.00210 0.00399
F15 -0.00073 -0.00074 0.00523
F16 -0.00101 0.00054 0.00510
F17 0.00107 -0.00023 0.00438
F18 0.00453 -0.00242 -0.00966
F19 -0.00184 0.00058 0.00401
F20 0.00161 -0.00061 0.00530
F21 -0.00153 0.00158 0.00500
F22 -0.00358 0.02800 -0.03032
F23 0.00351 -0.00294 -0.01119
F24 -0.00208 0.00089 0.00476
F25 0.00188 -0.00206 0.00454
F26 -0.00007 0.00001 0.00364
F27 -0.01754 0.00008 -0.02388
F28 0.00273 -0.00035 0.00433
Ni1 -0.00028 0.00134 -0.00654
Ni2 0.00163 0.00037 -0.00771
Ni3 0.00032 -0.00001 -0.00840
Ni4 0.00599 0.00525 -0.00411
Ni5 -0.00070 0.00028 -0.00890
Ni6 0.00103 -0.00063 -0.00932
Ni7 0.00049 0.00005 -0.00787
Ni8 0.01112 0.00049 0.04294
Fe1 -0.00354 -0.00590 -0.00450
Fe2 -0.00396 -0.00743 -0.00484
Fe3 -0.00125 0.00084 -0.01016
Fe4 0.00105 -0.00004 -0.01042
Fe5 0.00142 -0.00251 -0.00992
Fe6 -0.05190 0.00254 0.17102
Fe7 -0.00191 -0.00014 -0.00591
Fe8 0.00658 0.00547 -0.00370
Fe9 0.00289 -0.00020 -0.01244
Fe10 0.00081 -0.00076 -0.01114
O1 0.00141 -0.00199 0.00563
O2 -0.00255 -0.00141 0.00659
O3 -0.00315 -0.00038 0.00822
O4 -0.00313 0.00083 0.00823

Fe7 moved by 0.01500 -0.00005 -0.00005
F1 -0.00146 0.00000 0.00097
F2 0.00031 -0.00039 -0.00016
F3 -0.00128 -0.00036 0.00065
F4 -0.00115 0.00023 0.00136
F5 0.00129 -0.00011 0.00106
F6 -0.00098 0.00028 -0.00073
F7 0.00125 0.00227 -0.00189
F8 0.00129 0.00011 -0.00093
F9 -0.00027 0.00018 -0.00141
F10 -0.00066 0.00044 -0.00090
F11 0.00051 -0.00020 -0.00069
F12 0.00562 0.00190 0.00124
F13 -0.00139 0.00081 0.00022
F14 0.00091 -0.00012 -0.00088
F15 -0.00082 -0.00038 0.00053
F16 0.00070 -0.00062 0.00007
F17 0.04657 -0.02724 0.03494
F18 0.00348 0.00035 -0.00142
F19 0.00050 -0.00048 -0.00031
F20 -0.00035 0.00053 0.00013
F21 -0.00219 0.00049 0.00079
F22 0.00003 -0.00083 -0.00061
F23 -0.00025 -0.00011 -0.00027
F24 -0.00022 -0.00038 -0.00050
F25 0.00008 -0.00100 -0.00049
F26 0.01337 0.00444 -0.01063
F27 -0.00107 0.00095 -0.00032
F28 0.00055 -0.00059 -0.00042
Ni1 0.00894 0.02824 0.00313
Ni2 0.00205 -0.03397 -0.01350
Ni3 -0.00011 0.00015 0.00067
Ni4 -0.01329 0.00036 -0.00255
Ni5 0.00007 -0.00014 0.00098
Ni6 0.00039 -0.00002 0.00093
Ni7 0.06750 0.00139 -0.00462
Ni8 -0.00091 0.00002 0.00039
Fe1 0.00305 0.00980 0.00689
Fe2 0.00027 -0.00023 0.00096
Fe3 0.00023 -0.00005 0.00038
Fe4 -0.00094 0.00119 0.00024
Fe5 0.00408 -0.01218 -0.01549
Fe6 0.00093 0.00003 0.00050
Fe7 -0.21671 0.02225 -0.03599
Fe8 0.00013 -0.00013 0.00116
Fe9 0.01557 -0.00036 0.00024
Fe10 -0.00044 0.00022 0.00091
O1 0.04231 -0.02575 0.04360
O2 0.02798 0.02434 -0.01968
O3 -0.00533 -0.00174 0.00603
O4 -0.00008 0.00641 0.00528

Fe7 moved by -0.01500 0.00005 0.00005
F1 -0.00071 0.00116 0.00102
F2 0.00002 -0.00018 0.00060
F3 0.00265 -0.00166 -0.00030
F4 -0.00028 0.00147 -0.00098
F5 0.00103 0.00007 0.00184
F6 -0.00071 0.00013 -0.00001
F7 0.00185 0.00209 0.00116
F8 0.00137 -0.00155 0.00124
F9 -0.00046 0.00039 -0.00065
F10 -0.00092 0.00060 -0.00016
F11 0.00068 -0.00047 0.00011
F12 -0.00566 -0.00321 0.00072
F13 -0.00088 0.00080 0.00101
F14 0.00117 -0.00031 -0.00012
F15 -0.00412 0.00104 0.00023
F16 0.00051 -0.00049 0.00078
F17 -0.04871 0.03008 -0.03480
F18 -0.00239 -0.00039 0.00213
F19 0.00024 -0.00031 0.00041
F20 -0.00007 0.00035 0.00087
F21 0.00303 -0.00019 -0.00054
F22 0.00203 -0.00117 0.00088
F23 -0.00065 0.00008 0.00053
F24 -0.00049 -0.00020 0.00025
F25 0.00037 -0.00096 0.00025
F26 -0.01369 -0.00343 0.01079
F27 -0.00091 0.00054 0.00045
F28 0.00086 -0.00074 0.00035
Ni1 -0.00996 -0.02508 -0.00429
Ni2 0.00194 0.03411 0.00841
Ni3 -0.00001 0.00008 -0.00076
Ni4 0.01105 0.00055 0.00346
Ni5 -0.00008 -0.00008 -0.00046
Ni6 0.00046 -0.00019 -0.00148
Ni7 -0.06539 -0.00178 0.00042
Ni8 -0.00001 0.00020 -0.00081
Fe1 -0.00321 -0.00819 -0.00794
Fe2 0.00005 -0.00016 -0.00057
Fe3 0.00000 0.00012 -0.00114
Fe4 0.00041 0.00039 -0.00187
Fe5 -0.00084 0.00805 0.01441
Fe6 -0.00044 -0.00005 -0.00034
Fe7 0.21409 -0.02577 0.03457
Fe8 0.00001 0.00000 -0.00037
Fe9 -0.00940 0.00110 -0.00654
Fe10 -0.00024 0.00008 -0.00062
O1 -0.04093 0.02322 -0.03799
O2 -0.03043 -0.02595 0.01866
O3 0.00344 0.00145 -0.00178
O4 -0.00562 -0.00567 -0.00110

Fe7 moved by -0.00649 0.01352 -0.00001
F1 -0.00180 0.00020 0.00015
F2 0.00008 -0.00026 0.00060
F3 0.00145 -0.00257 -0.00039
F4 -0.00149 -0.00021 -0.00062
F5 0.00103 0.00006 0.00182
F6 -0.00072 0.00014 -0.00002
F7 0.00321 0.00136 -0.00075
F8 0.00207 -0.00202 0.00088
F9 -0.00048 0.00035 -0.00068
F10 -0.00093 0.00059 -0.00019
F11 0.00073 -0.00031 0.00006
F12 -0.00233 0.01450 0.01276
F13 -0.00095 0.00079 0.00099
F14 0.00117 -0.00031 -0.00015
F15 -0.00317 0.00206 0.00072
F16 0.00049 -0.00043 0.00077
F17 -0.04795 0.02874 -0.03392
F18 -0.00130 0.00183 0.00179
F19 0.00026 -0.00031 0.00039
F20 -0.00008 0.00036 0.00086
F21 0.00104 0.00032 0.00159
F22 0.00151 -0.00063 0.00076
F23 -0.00061 0.00008 0.00050
F24 -0.00047 -0.00020 0.00024
F25 0.00030 -0.00111 0.00030
F26 0.00008 0.00740 -0.00130
F27 -0.00089 0.00057 0.00042
F28 0.00087 -0.00073 0.00033
Ni1 0.02003 0.02124 -0.00461
Ni2 -0.02593 0.06135 -0.00099
Ni3 -0.00002 0.00009 -0.00071
Ni4 0.00445 0.00697 -0.00829
Ni5 -0.00009 -0.00005 -0.00044
Ni6 0.00076 -0.00088 -0.00117
Ni7 -0.02957 -0.01448 0.00954
Ni8 -0.00025 -0.00010 -0.00061
Fe1 0.00501 -0.01081 0.00192
Fe2 0.00006 -0.00017 -0.00054
Fe3 0.00000 0.00008 -0.00110
Fe4 0.00009 0.00112 -0.00199
Fe5 -0.00835 -0.00730 0.01110
Fe6 -0.00010 0.00034 -0.00034
Fe7 0.11414 -0.18412 0.03909
Fe8 0.00001 0.00001 -0.00032
Fe9 -0.00256 0.01415 -0.00381
Fe10 -0.00024 0.00008 -0.00059
O1 -0.03680 0.03080 -0.03939
O2 0.00134 0.00429 -0.00190
O3 0.00044 -0.00381 -0.00130
O4 0.00646 0.03094 0.01851

Fe7 moved by 0.00649 -0.01352 0.00001
F1 -0.00035 0.00097 0.00185
F2 0.00025 -0.00030 -0.00015
F3 -0.00018 0.00039 0.00074
F4 0.00006 0.00188 0.00101
F5 0.00128 -0.00010 0.00108
F6 -0.00097 0.00028 -0.00071
F7 -0.00012 0.00303 0.00002
F8 0.00060 0.00058 -0.00058
F9 -0.00025 0.00022 -0.00139
F10 -0.00067 0.00045 -0.00088
F11 0.00045 -0.00036 -0.00063
F12 0.00243 -0.01443 -0.00958
F13 -0.00133 0.00080 0.00024
F14 0.00091 -0.00013 -0.00086
F15 -0.00178 -0.00143 0.00005
F16 0.00073 -0.00068 0.00009
F17 0.04533 -0.02689 0.03411
F18 0.00242 -0.00184 -0.00107
F19 0.00050 -0.00048 -0.00029
F20 -0.00034 0.00053 0.00015
F21 -0.00019 -0.00001 -0.00136
F22 0.00054 -0.00136 -0.00047
F23 -0.00029 -0.00012 -0.00023
F24 -0.00023 -0.00038 -0.00048
F25 0.00016 -0.00085 -0.00053
F26 0.00057 -0.00576 0.00034
F27 -0.00109 0.00092 -0.00028
F28 0.00057 -0.00059 -0.00040
Ni1 -0.02106 -0.01809 0.00344
Ni2 0.03001 -0.06153 -0.00396
Ni3 -0.00011 0.00014 0.00063
Ni4 -0.00684 -0.00599 0.00919
Ni5 0.00007 -0.00017 0.00095
Ni6 0.00009 0.00068 0.00063
Ni7 0.03138 0.01404 -0.01389
Ni8 -0.00066 0.00032 0.00018
Fe1 -0.00505 0.01234 -0.00295
Fe2 0.00025 -0.00023 0.00094
Fe3 0.00022 -0.00001 0.00033
Fe4 -0.00061 0.00045 0.00035
Fe5 0.01167 0.00342 -0.01212
Fe6 0.00060 -0.00035 0.00050
Fe7 -0.11471 0.18421 -0.04092
Fe8 0.00014 -0.00013 0.00112
Fe9 0.00868 -0.01355 -0.00256
Fe10 -0.00044 0.00021 0.00087
O1 0.03894 -0.03247 0.04516
O2 -0.00626 -0.00814 0.00312
O3 -0.00225 0.00367 0.00556
O4 -0.01307 -0.03320 -0.01641

Fe7 moved by -0.00111 -0.00084 0.01494
F1 -0.00203 0.00112 -0.00133
F2 0.00118 -0.00083 -0.00248
F3 0.00097 -0.00151 0.01082
F4 -0.00044 0.00166 -0.00073
F5 0.00212 -0.00066 -0.00127
F6 -0.00179 0.00076 -0.00295
F7 0.00282 0.00358 -0.00166
F8 0.00076 0.00019 -0.00202
F9 0.00050 -0.00026 -0.00370
F10 0.00014 -0.00004 -0.00312
F11 -0.00050 0.00021 -0.00287
F12 -0.00277 0.00911 0.02264
F13 -0.00218 0.00114 -0.00210
F14 0.00008 0.00040 -0.00318
F15 -0.00280 0.00036 -0.00302
F16 0.00154 -0.00124 -0.00220
F17 0.02454 -0.01449 0.02615
F18 0.00187 -0.00002 -0.00343
F19 0.00128 -0.00096 -0.00261
F20 -0.00119 0.00109 -0.00215
F21 0.00095 -0.00105 -0.00259
F22 0.00016 -0.00116 -0.00199
F23 0.00048 -0.00063 -0.00247
F24 0.00060 -0.00095 -0.00278
F25 -0.00075 -0.00025 -0.00273
F26 -0.01101 -0.00299 0.02368
F27 -0.00177 0.00155 -0.00263
F28 -0.00026 -0.00008 -0.00272
Ni1 0.00248 -0.00599 -0.02855
Ni2 -0.00387 -0.00779 -0.03398
Ni3 -0.00043 0.00034 0.00503
Ni4 -0.00191 -0.01471 0.01219
Ni5 0.00037 -0.00034 0.00531
Ni6 0.00078 0.00065 0.00526
Ni7 -0.00067 0.01022 -0.03602
Ni8 -0.00185 0.00097 0.00516
Fe1 0.01129 0.01027 0.00785
Fe2 0.00085 -0.00052 0.00571
Fe3 0.00082 -0.00037 0.00498
Fe4 -0.00064 0.00008 0.00446
Fe5 -0.01167 0.00662 0.01393
Fe6 -0.00011 0.00024 0.00491
Fe7 -0.02358 0.03629 -0.14915
Fe8 0.00067 -0.00052 0.00586
Fe9 0.00375 -0.00147 0.00208
Fe10 -0.00107 0.00064 0.00557
O1 0.03651 -0.02856 0.06474
O2 -0.02358 -0.02030 0.02787
O3 -0.00311 0.00040 0.01731
O4 0.00249 0.01980 0.02485

Fe7 moved by 0.00111 0.00084 -0.01494
F1 -0.00013 0.00003 0.00333
F2 -0.00084 0.00026 0.00293
F3 0.00028 -0.00057 -0.01046
F4 -0.00099 0.00007 0.00115
F5 0.00019 0.00061 0.00416
F6 0.00009 -0.00034 0.00220
F7 0.00032 0.00078 0.00098
F8 0.00191 -0.00163 0.00233
F9 -0.00122 0.00083 0.00162
F10 -0.00173 0.00108 0.00205
F11 0.00168 -0.00088 0.00229
F12 0.00264 -0.00969 -0.02039
F13 -0.00011 0.00046 0.00332
F14 0.00200 -0.00084 0.00217
F15 -0.00224 0.00042 0.00371
F16 -0.00033 0.00013 0.00305
F17 -0.02347 0.01466 -0.02307
F18 -0.00075 0.00003 0.00414
F19 -0.00053 0.00016 0.00270
F20 0.00077 -0.00020 0.00315
F21 -0.00010 0.00134 0.00285
F22 0.00188 -0.00085 0.00228
F23 -0.00138 0.00059 0.00273
F24 -0.00129 0.00037 0.00253
F25 0.00120 -0.00171 0.00249
F26 0.01060 0.00420 -0.02404
F27 -0.00020 -0.00005 0.00276
F28 0.00169 -0.00124 0.00264
Ni1 -0.00349 0.00913 0.02740
Ni2 0.00787 0.00799 0.02881
Ni3 0.00030 -0.00011 -0.00509
Ni4 -0.00040 0.01533 -0.01114
Ni5 -0.00039 0.00012 -0.00478
Ni6 0.00009 -0.00085 -0.00580
Ni7 0.00239 -0.01069 0.03155
Ni8 0.00091 -0.00074 -0.00556
Fe1 -0.01119 -0.00855 -0.00885
Fe2 -0.00053 0.00012 -0.00529
Fe3 -0.00059 0.00044 -0.00572
Fe4 0.00011 0.00148 -0.00611
Fe5 0.01498 -0.01075 -0.01511
Fe6 0.00062 -0.00026 -0.00476
Fe7 0.01815 -0.03599 0.14357
Fe8 -0.00053 0.00039 -0.00505
Fe9 0.00245 0.00215 -0.00839
Fe10 0.00038 -0.00034 -0.00526
O1 -0.03365 0.02584 -0.05957
O2 0.02022 0.01795 -0.02709
O3 0.00114 -0.00062 -0.01286
O4 -0.00868 -0.02010 -0.02063

Fe8 moved by 0.01500 -0.00005 -0.00005
F1 -0.00127 0.00069 0.00048
F2 0.00054 -0.00037 -0.00025
F3 0.00058 -0.00101 -0.00017
F4 -0.00091 -0.00047 -0.00169
F5 0.03120 0.01452 -0.01441
F6 -0.00423 -0.00007 -0.00077
F7 0.00178 0.00201 -0.00092
F8 0.00150 0.00141 0.00153
F9 0.03279 0.01628 -0.01981
F10 0.00123 0.00057 -0.00180
F11 0.00040 -0.00018 -0.00089
F12 -0.00020 -0.00064 0.00062
F13 -0.00268 0.00124 0.00173
F14 0.02700 -0.01659 0.02214
F15 -0.00268 0.00046 -0.00016
F16 0.00079 -0.00084 -0.00006
F17 0.00081 -0.00006 0.00105
F18 0.00265 -0.00008 -0.00097
F19 0.00664 0.00214 -0.00109
F20 0.00022 0.00253 0.00204
F21 0.00063 -0.00001 -0.00042
F22 -0.00239 -0.00124 -0.00059
F23 0.00576 0.00258 -0.00146
F24 -0.00071 -0.00161 -0.00172
F25 -0.00006 -0.00083 -0.00069
F26 0.00030 0.00093 -0.00091
F27 0.02710 -0.01678 0.02243
F28 -0.00115 -0.00009 0.00113
Ni1 -0.00050 0.00159 0.00006
Ni2 0.00199 0.00004 -0.00202
Ni3 -0.00052 -0.01309 0.00373
Ni4 -0.00248 0.00077 0.00137
Ni5 -0.00002 0.00035 0.00099
Ni6 0.00042 -0.00006 0.00074
Ni7 0.00094 -0.00022 -0.00157
Ni8 -0.00105 -0.01302 0.00418
Fe1 -0.00011 0.00123 0.00011
Fe2 0.00910 0.03596 0.00683
Fe3 -0.00127 0.00040 0.00050
Fe4 -0.00039 0.00084 0.00022
Fe5 0.00163 -0.00193 0.00065
Fe6 0.02472 -0.00114 -0.00486
Fe7 -0.00148 -0.00045 -0.00046
Fe8 -0.17778 -0.01299 -0.01105
Fe9 0.00311 0.00042 -0.00212
Fe10 0.02402 -0.00101 -0.00499
O1 0.00000 -0.00054 0.00087
O2 -0.00235 -0.00177 -0.00025
O3 -0.00067 -0.00007 0.00143
O4 -0.00296 0.00014 0.00125

Fe8 moved by -0.01500 0.00005 0.00005
F1 -0.00089 0.00046 0.00152
F2 -0.00020 -0.00020 0.00071
F3 0.00067 -0.00105 0.00052
F4 -0.00054 0.00220 0.00212
F5 -0.03188 -0.01629 0.01946
F6 0.00255 0.00051 0.00006
F7 0.00132 0.00239 0.00022
F8 0.00120 -0.00281 -0.00120
F9 -0.03054 -0.01401 0.01551
F10 -0.00283 0.00047 0.00074
F11 0.00078 -0.00049 0.00032
F12 0.00006 -0.00075 0.00134
F13 0.00040 0.00042 -0.00048
F14 -0.02365 0.01481 -0.02108
F15 -0.00228 0.00021 0.00092
F16 0.00043 -0.00027 0.00093
F17 0.00085 -0.00008 0.00172
F18 -0.00152 0.00010 0.00169
F19 -0.00587 -0.00309 0.00107
F20 -0.00066 -0.00167 -0.00103
F21 0.00019 0.00032 0.00067
F22 0.00443 -0.00079 0.00085
F23 -0.00668 -0.00246 0.00184
F24 0.00002 0.00103 0.00147
F25 0.00051 -0.00113 0.00046
F26 0.00040 0.00082 -0.00006
F27 -0.03053 0.01979 -0.02451
F28 0.00258 -0.00131 -0.00121
Ni1 -0.00052 0.00157 -0.00120
Ni2 0.00201 0.00009 -0.00306
Ni3 0.00050 0.01330 -0.00388
Ni4 0.00016 0.00010 -0.00047
Ni5 0.00000 -0.00057 -0.00049
Ni6 0.00044 -0.00015 -0.00129
Ni7 0.00087 -0.00024 -0.00278
Ni8 0.00002 0.01326 -0.00454
Fe1 0.00008 0.00036 -0.00115
Fe2 -0.00878 -0.03635 -0.00644
Fe3 0.00149 -0.00033 -0.00127
Fe4 -0.00013 0.00073 -0.00187
Fe5 0.00159 -0.00205 -0.00148
Fe6 -0.02416 0.00112 0.00480
Fe7 -0.00160 -0.00037 -0.00163
Fe8 0.17808 0.01268 0.01209
Fe9 0.00307 0.00029 -0.00419
Fe10 -0.02475 0.00129 0.00548
O1 -0.00010 -0.00034 0.00209
O2 -0.00238 -0.00171 0.00112
O3 -0.00126 -0.00016 0.00291
O4 -0.00298 0.00026 0.00266

Fe8 moved by -0.00649 0.01352 -0.00001
F1 -0.00088 0.00044 0.00156
F2 -0.00019 -0.00022 0.00076
F3 0.00066 -0.00105 0.00055
F4 -0.00187 0.00302 0.00170
F5 0.00143 0.00522 0.00249
F6 0.00040 -0.00276 -0.00001
F7 0.00131 0.00240 0.00026
F8 0.00300 0.00010 -0.00125
F9 -0.00016 0.00541 0.00058
F10 -0.00170 -0.00025 0.00119
F11 0.00083 -0.00043 0.00035
F12 0.00004 -0.00079 0.00138
F13 -0.00070 -0.00259 0.00014
F14 -0.02208 0.02095 -0.02273
F15 -0.00227 0.00021 0.00096
F16 0.00037 -0.00023 0.00097
F17 0.00086 -0.00008 0.00174
F18 -0.00055 -0.00074 0.00228
F19 -0.00083 0.03657 0.01990
F20 0.00133 0.00151 -0.00112
F21 0.00018 0.00033 0.00071
F22 0.00235 -0.00399 0.00072
F23 -0.00267 0.03362 0.01839
F24 -0.00131 0.00173 0.00124
F25 0.00050 -0.00120 0.00050
F26 0.00043 0.00086 -0.00004
F27 -0.02995 0.02532 -0.02676
F28 0.00158 -0.00412 -0.00069
Ni1 -0.00051 0.00156 -0.00121
Ni2 0.00198 0.00005 -0.00310
Ni3 -0.01081 0.02094 0.00233
Ni4 -0.00029 -0.00065 -0.00049
Ni5 0.00043 0.00007 -0.00057
Ni6 0.00046 -0.00017 -0.00135
Ni7 0.00089 -0.00020 -0.00281
Ni8 -0.01108 0.02109 0.00115
Fe1 0.00061 0.00111 -0.00138
Fe2 0.02978 0.02361 -0.00702
Fe3 0.00099 -0.00118 -0.00137
Fe4 -0.00015 0.00074 -0.00196
Fe5 0.00159 -0.00206 -0.00156
Fe6 -0.01176 -0.00677 -0.00331
Fe7 -0.00163 -0.00035 -0.00172
Fe8 0.06515 -0.16894 0.01684
Fe9 0.00307 0.00029 -0.00427
Fe10 -0.01219 -0.00663 -0.00301
O1 -0.00015 -0.00026 0.00228
O2 -0.00239 -0.00171 0.00117
O3 -0.00117 -0.00011 0.00288
O4 -0.00297 0.00028 0.00271

Fe8 moved by 0.00649 -0.01352 0.00001
F1 -0.00128 0.00071 0.00044
F2 0.00052 -0.00035 -0.00030
F3 0.00058 -0.00101 -0.00020
F4 0.00044 -0.00130 -0.00127
F5 0.00107 -0.00514 0.00024
F6 -0.00210 0.00316 -0.00069
F7 0.00180 0.00200 -0.00096
F8 -0.00033 -0.00156 0.00157
F9 -0.00077 -0.00496 -0.00248
F10 0.00011 0.00128 -0.00225
F11 0.00035 -0.00024 -0.00091
F12 -0.00017 -0.00060 0.00058
F13 -0.00161 0.00414 0.00114
F14 0.02609 -0.02236 0.02409
F15 -0.00270 0.00047 -0.00021
F16 0.00084 -0.00087 -0.00011
F17 0.00079 -0.00006 0.00103
F18 0.00166 0.00076 -0.00156
F19 0.00197 -0.03405 -0.01760
F20 -0.00175 -0.00059 0.00213
F21 0.00065 -0.00002 -0.00046
F22 -0.00029 0.00200 -0.00046
F23 0.00146 -0.03701 -0.02041
F24 0.00060 -0.00230 -0.00148
F25 -0.00005 -0.00076 -0.00073
F26 0.00027 0.00090 -0.00093
F27 0.02578 -0.02273 0.02435
F28 -0.00011 0.00285 0.00057
Ni1 -0.00052 0.00161 0.00007
Ni2 0.00202 0.00008 -0.00199
Ni3 0.01075 -0.02068 -0.00222
Ni4 -0.00203 0.00153 0.00139
Ni5 -0.00046 -0.00029 0.00107
Ni6 0.00039 -0.00004 0.00081
Ni7 0.00093 -0.00026 -0.00155
Ni8 0.01010 -0.02090 -0.00176
Fe1 -0.00064 0.00047 0.00034
Fe2 -0.02947 -0.02401 0.00741
Fe3 -0.00077 0.00124 0.00059
Fe4 -0.00038 0.00083 0.00031
Fe5 0.00164 -0.00193 0.00073
Fe6 0.01216 0.00683 0.00350
Fe7 -0.00144 -0.00047 -0.00036
Fe8 -0.06480 0.16871 -0.01575
Fe9 0.00311 0.00043 -0.00204
Fe10 0.01163 0.00683 0.00325
O1 0.00004 -0.00061 0.00069
O2 -0.00234 -0.00176 -0.00030
O3 -0.00076 -0.00011 0.00145
O4 -0.00297 0.00012 0.00120

Fe8 moved by -0.00111 -0.00084 0.01494
F1 -0.00274 0.00162 -0.00376
F2 0.00191 -0.00149 -0.00464
F3 0.00026 -0.00085 -0.00295
F4 0.00007 -0.00138 -0.00453
F5 -0.02639 -0.00540 0.03043
F6 -0.00284 0.00174 -0.00435
F7 0.00359 0.00049 -0.00549
F8 0.00130 -0.00106 -0.00387
F9 -0.02699 -0.00432 0.02782
F10 0.00090 0.00114 -0.00507
F11 -0.00126 0.00075 -0.00525
F12 -0.00056 -0.00035 -0.00231
F13 0.00405 -0.00114 0.01133
F14 0.02666 -0.02002 0.03532
F15 -0.00428 0.00144 -0.00455
F16 0.00232 -0.00153 -0.00433
F17 0.00059 0.00003 -0.00160
F18 0.00264 0.00055 -0.00451
F19 -0.00751 0.02053 0.02728
F20 -0.00013 0.00004 -0.00354
F21 0.00239 -0.00130 -0.00482
F22 -0.00095 0.00062 -0.00396
F23 -0.00896 0.02022 0.02740
F24 0.00017 -0.00238 -0.00449
F25 -0.00141 0.00008 -0.00487
F26 -0.00030 0.00127 -0.00397
F27 0.02527 -0.01972 0.03548
F28 0.00607 -0.00274 0.01126
Ni1 -0.00052 0.00161 0.00480
Ni2 0.00214 0.00003 0.00272
Ni3 -0.00252 -0.00671 0.00421
Ni4 -0.00105 0.00037 0.01072
Ni5 0.00037 -0.00034 0.00875
Ni6 -0.00018 0.00042 0.00895
Ni7 0.00100 -0.00031 0.00314
Ni8 -0.00289 -0.00655 0.00462
Fe1 -0.00057 0.00053 0.00799
Fe2 0.00422 -0.00971 -0.04475
Fe3 0.00136 -0.00066 0.01114
Fe4 -0.00158 0.00163 0.00893
Fe5 0.00180 -0.00147 0.00926
Fe6 0.00277 0.00657 0.00551
Fe7 -0.00076 -0.00083 0.00443
Fe8 0.00193 0.02395 -0.16614
Fe9 0.00329 0.00092 0.00627
Fe10 0.00257 0.00688 0.00533
O1 0.00035 -0.00034 -0.00490
O2 -0.00219 -0.00199 -0.00587
O3 -0.00050 -0.00047 -0.00413
O4 -0.00292 -0.00042 -0.00444

Fe8 moved by 0.00111 0.00084 -0.01494
F1 0.00058 -0.00048 0.00575
F2 -0.00157 0.00092 0.00510
F3 0.00099 -0.00121 0.00329
F4 -0.00148 0.00311 0.00495
F5 0.02721 0.00472 -0.02725
F6 0.00116 -0.00132 0.00367
F7 -0.00049 0.00392 0.00478
F8 0.00136 -0.00036 0.00418
F9 0.02781 0.00554 -0.03021
F10 -0.00250 -0.00008 0.00400
F11 0.00244 -0.00142 0.00469
F12 0.00042 -0.00103 0.00428
F13 -0.00635 0.00274 -0.01015
F14 -0.02248 0.01818 -0.03488
F15 -0.00069 -0.00077 0.00531
F16 -0.00111 0.00043 0.00520
F17 0.00106 -0.00016 0.00438
F18 -0.00152 -0.00055 0.00524
F19 0.00830 -0.02044 -0.02714
F20 -0.00027 0.00083 0.00457
F21 -0.00157 0.00161 0.00506
F22 0.00299 -0.00263 0.00419
F23 0.00805 -0.02121 -0.02720
F24 -0.00089 0.00179 0.00426
F25 0.00186 -0.00204 0.00464
F26 0.00101 0.00048 0.00301
F27 -0.02938 0.02264 -0.03667
F28 -0.00462 0.00141 -0.01128
Ni1 -0.00050 0.00155 -0.00594
Ni2 0.00186 0.00010 -0.00781
Ni3 0.00246 0.00694 -0.00440
Ni4 -0.00127 0.00050 -0.00984
Ni5 -0.00040 0.00012 -0.00825
Ni6 0.00103 -0.00063 -0.00949
Ni7 0.00082 -0.00015 -0.00750
Ni8 0.00190 0.00677 -0.00496
Fe1 0.00055 0.00106 -0.00901
Fe2 -0.00391 0.00931 0.04514
Fe3 -0.00113 0.00073 -0.01189
Fe4 0.00106 -0.00006 -0.01058
Fe5 0.00142 -0.00251 -0.01010
Fe6 -0.00227 -0.00656 -0.00528
Fe7 -0.00230 0.00000 -0.00650
Fe8 -0.00186 -0.02406 0.16690
Fe9 0.00289 -0.00020 -0.01257
Fe10 -0.00324 -0.00661 -0.00513
O1 -0.00046 -0.00053 0.00786
O2 -0.00254 -0.00149 0.00675
O3 -0.00143 0.00025 0.00847
O4 -0.00302 0.00082 0.00835

Fe9 moved by 0.01500 -0.00005 -0.00005
F1 0.02123 -0.01385 0.01790
F2 -0.00008 -0.00125 -0.00111
F3 -0.00131 -0.00222 -0.00018
F4 -0.00069 0.00079 0.00006
F5 0.00119 -0.00004 0.00137
F6 -0.00085 0.00026 -0.00049
F7 0.02104 0.00906 -0.01164
F8 0.00134 -0.00073 0.00016
F9 -0.00034 0.00027 -0.00112
F10 -0.00079 0.00037 -0.00055
F11 -0.00226 -0.00054 -0.00051
F12 -0.00222 -0.00060 0.00116
F13 -0.00118 0.00081 0.00053
F14 0.00101 -0.00021 -0.00058
F15 -0.00435 0.00126 0.00178
F16 0.00224 -0.00055 -0.00033
F17 0.00622 -0.00036 -0.00393
F18 0.00061 0.00007 0.00031
F19 0.00041 -0.00041 -0.00005
F20 -0.00037 0.00049 0.00037
F21 0.00654 0.00321 0.00059
F22 0.00096 -0.00098 0.00004
F23 -0.00043 -0.00004 0.00007
F24 -0.00016 -0.00026 -0.00013
F25 0.00055 0.00100 0.00170
F26 0.00107 0.00199 -0.00126
F27 -0.00102 0.00077 -0.00002
F28 0.00070 -0.00063 -0.00010
Ni1 0.00036 -0.00706 -0.01677
Ni2 0.00561 0.00682 0.00927
Ni3 -0.00002 0.00011 0.00012
Ni4 -0.00092 0.00038 0.00075
Ni5 -0.00134 0.00025 0.00032
Ni6 -0.00060 -0.01211 0.00266
Ni7 -0.00862 -0.00030 -0.00317
Ni8 -0.00046 0.00015 -0.00007
Fe1 0.00000 0.00068 -0.00073
Fe2 0.00017 -0.00021 0.00036
Fe3 0.00015 0.00056 -0.00050
Fe4 0.02180 -0.00031 -0.00559
Fe5 0.01248 0.03547 0.00913
Fe6 0.00020 -0.00001 0.00024
Fe7 0.01095 -0.00077 0.00052
Fe8 0.00009 -0.00007 0.00056
Fe9 -0.10660 -0.02366 -0.00959
Fe10 -0.00034 0.00012 0.00027
O1 -0.00118 -0.00253 0.00274
O2 0.00934 -0.00067 -0.00232
O3 0.00178 0.00051 0.00215
O4 0.00807 0.00494 0.00557

Fe9 moved by -0.01500 0.00005 0.00005
F1 -0.02436 0.01636 -0.01759
F2 0.00039 0.00069 0.00158
F3 0.00254 0.00015 0.00048
F4 -0.00074 0.00092 0.00035
F5 0.00112 0.00000 0.00153
F6 -0.00084 0.00016 -0.00023
F7 -0.01582 -0.00340 0.00946
F8 0.00133 -0.00070 0.00015
F9 -0.00039 0.00030 -0.00094
F10 -0.00081 0.00067 -0.00051
F11 0.00343 -0.00016 -0.00007
F12 0.00210 -0.00078 0.00080
F13 -0.00110 0.00079 0.00070
F14 0.00108 -0.00024 -0.00042
F15 -0.00060 -0.00053 -0.00099
F16 -0.00102 -0.00056 0.00119
F17 -0.00415 -0.00008 0.00715
F18 0.00051 -0.00006 0.00042
F19 0.00034 -0.00038 0.00015
F20 -0.00005 0.00040 0.00064
F21 -0.00571 -0.00255 -0.00004
F22 0.00110 -0.00103 0.00025
F23 -0.00047 0.00001 0.00020
F24 -0.00055 -0.00032 -0.00011
F25 -0.00005 -0.00293 -0.00191
F26 -0.00039 -0.00024 0.00030
F27 -0.00096 0.00072 0.00016
F28 0.00074 -0.00069 0.00005
Ni1 -0.00123 0.01030 0.01575
Ni2 -0.00170 -0.00664 -0.01433
Ni3 -0.00011 0.00012 -0.00021
Ni4 -0.00140 0.00049 0.00014
Ni5 0.00132 -0.00047 0.00018
Ni6 0.00129 0.01196 -0.00316
Ni7 0.01045 -0.00014 -0.00116
Ni8 -0.00046 0.00007 -0.00037
Fe1 -0.00003 0.00090 -0.00032
Fe2 0.00014 -0.00019 0.00002
Fe3 0.00008 -0.00049 -0.00028
Fe4 -0.02227 0.00191 0.00376
Fe5 -0.00919 -0.03938 -0.00993
Fe6 0.00031 -0.00001 -0.00010
Fe7 -0.01402 -0.00018 -0.00261
Fe8 0.00005 -0.00005 0.00022
Fe9 0.11186 0.02242 0.00499
Fe10 -0.00034 0.00017 0.00000
O1 0.00111 0.00168 0.00025
O2 -0.01458 -0.00353 0.00409
O3 -0.00371 -0.00074 0.00217
O4 -0.01421 -0.00476 -0.00193

Fe9 moved by -0.00649 0.01352 -0.00001
F1 -0.02517 0.01817 -0.02205
F2 -0.00071 0.00165 0.00098
F3 0.00077 -0.00365 0.00071
F4 -0.00067 0.00077 0.00007
F5 0.00123 -0.00007 0.00124
F6 -0.00088 0.00026 -0.00051
F7 0.00216 0.00881 -0.00246
F8 0.00128 -0.00068 -0.00001
F9 -0.00028 0.00024 -0.00123
F10 -0.00076 0.00062 -0.00079
F11 0.00122 -0.00346 -0.00066
F12 0.00063 0.00075 0.00155
F13 -0.00120 0.00085 0.00042
F14 0.00097 -0.00017 -0.00070
F15 -0.00072 -0.00184 -0.00061
F16 0.00015 -0.00161 0.00143
F17 0.00072 0.00361 0.00793
F18 0.00073 -0.00002 0.00013
F19 0.00044 -0.00044 -0.00014
F20 -0.00021 0.00040 0.00034
F21 -0.00356 0.04871 0.02878
F22 0.00091 -0.00093 -0.00014
F23 -0.00038 -0.00006 -0.00008
F24 -0.00041 -0.00039 -0.00040
F25 0.00187 0.00070 -0.00238
F26 0.00131 -0.00131 -0.00076
F27 -0.00107 0.00079 -0.00014
F28 0.00063 -0.00062 -0.00024
Ni1 -0.00954 -0.00442 0.01366
Ni2 0.00661 -0.01030 -0.00212
Ni3 -0.00012 0.00013 0.00035
Ni4 -0.00131 0.00043 0.00106
Ni5 0.00095 -0.00125 0.00056
Ni6 -0.01077 0.02117 0.00468
Ni7 0.00537 0.00608 -0.01308
Ni8 -0.00047 0.00015 0.00018
Fe1 -0.00016 0.00099 -0.00032
Fe2 0.00021 -0.00023 0.00062
Fe3 0.00077 0.00024 0.00041
Fe4 -0.01065 -0.00620 -0.00446
Fe5 0.03144 0.02390 -0.01132
Fe6 0.00020 -0.00001 0.00048
Fe7 -0.00750 0.01324 -0.00263
Fe8 0.00012 -0.00010 0.00081
Fe9 0.02963 -0.16396 -0.03667
Fe10 -0.00045 0.00025 0.00059
O1 -0.00155 -0.00307 -0.00027
O2 -0.00812 0.00700 0.00153
O3 -0.00136 0.00326 0.00152
O4 -0.00230 0.04159 0.03413

Fe9 moved by 0.00649 -0.01352 0.00001
F1 0.02118 -0.01620 0.02187
F2 0.00104 -0.00222 -0.00052
F3 0.00049 0.00162 -0.00039
F4 -0.00076 0.00095 0.00034
F5 0.00108 0.00003 0.00166
F6 -0.00081 0.00015 -0.00021
F7 0.00094 -0.00444 0.00188
F8 0.00139 -0.00076 0.00034
F9 -0.00045 0.00034 -0.00082
F10 -0.00083 0.00042 -0.00026
F11 -0.00002 0.00280 0.00007
F12 -0.00077 -0.00214 0.00042
F13 -0.00107 0.00075 0.00082
F14 0.00112 -0.00027 -0.00029
F15 -0.00431 0.00251 0.00138
F16 0.00105 0.00051 -0.00055
F17 0.00135 -0.00401 -0.00468
F18 0.00038 0.00003 0.00059
F19 0.00031 -0.00035 0.00025
F20 -0.00021 0.00048 0.00068
F21 0.00398 -0.05289 -0.03166
F22 0.00114 -0.00108 0.00043
F23 -0.00052 0.00003 0.00035
F24 -0.00030 -0.00019 0.00016
F25 -0.00142 -0.00270 0.00215
F26 -0.00062 0.00307 -0.00021
F27 -0.00091 0.00070 0.00029
F28 0.00080 -0.00071 0.00019
Ni1 0.00851 0.00746 -0.01475
Ni2 -0.00265 0.01050 -0.00296
Ni3 0.00000 0.00010 -0.00046
Ni4 -0.00100 0.00044 -0.00017
Ni5 -0.00096 0.00103 -0.00006
Ni6 0.01158 -0.02139 -0.00540
Ni7 -0.00365 -0.00653 0.00879
Ni8 -0.00045 0.00007 -0.00061
Fe1 0.00012 0.00059 -0.00074
Fe2 0.00010 -0.00017 -0.00024
Fe3 -0.00054 -0.00017 -0.00119
Fe4 0.00997 0.00783 0.00284
Fe5 -0.02829 -0.02803 0.01053
Fe6 0.00031 -0.00002 -0.00034
Fe7 0.00455 -0.01407 0.00059
Fe8 0.00002 -0.00003 -0.00003
Fe9 -0.02211 0.16691 0.03223
Fe10 -0.00024 0.00005 -0.00032
O1 0.00146 0.00219 0.00326
O2 0.00326 -0.01043 -0.00054
O3 -0.00054 -0.00347 0.00281
O4 -0.00271 -0.03936 -0.02756

Fe9 moved by -0.00111 -0.00084 0.01494
F1 0.01966 -0.01811 0.03014
F2 0.00059 -0.00197 -0.00414
F3 0.00199 -0.00176 0.00780
F4 0.00138 -0.00037 -0.00452
F5 0.00282 -0.00111 -0.00323
F6 -0.00250 0.00120 -0.00482
F7 -0.01583 0.00057 0.02691
F8 -0.00033 0.00030 -0.00434
F9 0.00132 -0.00079 -0.00569
F10 0.00085 -0.00031 -0.00493
F11 -0.00122 0.00075 -0.00409
F12 -0.00065 -0.00082 -0.00200
F13 -0.00281 0.00182 -0.00398
F14 -0.00062 0.00084 -0.00512
F15 0.00353 -0.00243 0.01129
F16 0.00203 0.00003 -0.00374
F17 0.00356 -0.00485 0.00959
F18 0.00240 -0.00105 -0.00404
F19 0.00193 -0.00137 -0.00453
F20 -0.00188 0.00151 -0.00407
F21 -0.00775 0.02992 0.03603
F22 -0.00061 0.00005 -0.00435
F23 0.00108 -0.00101 -0.00444
F24 0.00123 -0.00155 -0.00466
F25 0.00110 -0.00142 -0.00405
F26 0.00029 0.00120 -0.00352
F27 -0.00265 0.00182 -0.00456
F28 -0.00097 0.00035 -0.00465
Ni1 -0.01575 0.00925 0.01860
Ni2 0.01081 0.00627 0.00816
Ni3 -0.00067 0.00048 0.00870
Ni4 -0.00076 0.00069 0.00877
Ni5 0.00061 -0.00068 0.01055
Ni6 -0.00394 -0.00283 0.00455
Ni7 -0.00143 -0.00910 0.00669
Ni8 -0.00101 0.00053 0.00843
Fe1 -0.00053 0.00010 0.00829
Fe2 0.00126 -0.00079 0.00961
Fe3 0.00114 -0.00038 0.00808
Fe4 0.00099 0.00579 0.00321
Fe5 0.00806 -0.01561 -0.05284
Fe6 -0.00108 0.00077 0.00925
Fe7 0.00099 -0.00031 0.00440
Fe8 0.00112 -0.00078 0.00981
Fe9 0.00497 -0.02983 -0.19214
Fe10 -0.00157 0.00100 0.00946
O1 -0.00068 -0.00075 -0.00368
O2 -0.01125 -0.00799 0.03029
O3 -0.00012 -0.00006 -0.00454
O4 0.00085 0.04276 0.05800

Fe9 moved by 0.00111 0.00084 -0.01494
F1 -0.02348 0.02045 -0.02901
F2 -0.00024 0.00142 0.00458
F3 -0.00074 -0.00031 -0.00741
F4 -0.00281 0.00208 0.00492
F5 -0.00051 0.00107 0.00613
F6 0.00081 -0.00079 0.00408
F7 0.02000 0.00439 -0.02782
F8 0.00300 -0.00174 0.00465
F9 -0.00205 0.00136 0.00363
F10 -0.00244 0.00134 0.00388
F11 0.00238 -0.00142 0.00347
F12 0.00052 -0.00057 0.00398
F13 0.00053 -0.00022 0.00521
F14 0.00270 -0.00128 0.00412
F15 -0.00851 0.00313 -0.01057
F16 -0.00081 -0.00116 0.00460
F17 -0.00137 0.00426 -0.00624
F18 -0.00129 0.00105 0.00476
F19 -0.00118 0.00058 0.00462
F20 0.00146 -0.00063 0.00507
F21 0.00846 -0.03123 -0.03603
F22 0.00267 -0.00205 0.00464
F23 -0.00198 0.00097 0.00471
F24 -0.00194 0.00098 0.00441
F25 -0.00067 -0.00050 0.00383
F26 0.00041 0.00055 0.00257
F27 0.00068 -0.00032 0.00470
F28 0.00240 -0.00167 0.00459
Ni1 0.01440 -0.00588 -0.01938
Ni2 -0.00668 -0.00603 -0.01317
Ni3 0.00055 -0.00025 -0.00879
Ni4 -0.00156 0.00021 -0.00787
Ni5 -0.00063 0.00046 -0.01007
Ni6 0.00470 0.00259 -0.00496
Ni7 0.00323 0.00848 -0.01093
Ni8 0.00009 -0.00031 -0.00885
Fe1 0.00048 0.00147 -0.00933
Fe2 -0.00094 0.00039 -0.00922
Fe3 -0.00091 0.00044 -0.00884
Fe4 -0.00147 -0.00418 -0.00480
Fe5 -0.00478 0.01162 0.05191
Fe6 0.00159 -0.00079 -0.00910
Fe7 -0.00404 -0.00054 -0.00658
Fe8 -0.00099 0.00065 -0.00902
Fe9 0.00213 0.02871 0.18357
Fe10 0.00088 -0.00070 -0.00918
O1 0.00060 -0.00013 0.00668
O2 0.00535 0.00350 -0.02853
O3 -0.00180 -0.00015 0.00883
O4 -0.00617 -0.03931 -0.05250

Fe10 moved by 0.01500 -0.00005 -0.00005
F1 -0.00066 0.00048 0.00156
F2 -0.00321 -0.00048 0.00097
F3 0.00067 -0.00105 0.00060
F4 -0.00101 0.00107 0.00096
F5 0.03401 -0.01834 -0.02911
F6 0.00529 0.00393 0.00042
F7 0.00111 0.00244 0.00040
F8 0.00159 -0.00100 0.00076
F9 0.00003 0.00222 -0.00244
F10 -0.00247 0.00082 -0.00193
F11 0.00050 -0.00168 0.00181
F12 0.00000 -0.00074 0.00143
F13 0.00079 0.00091 0.00211
F14 0.02614 0.01367 0.01215
F15 -0.00226 0.00004 0.00100
F16 0.00070 0.00178 -0.00101
F17 0.00086 -0.00008 0.00181
F18 0.00020 0.00017 0.00108
F19 -0.00162 -0.00035 -0.00135
F20 0.02735 0.01584 0.01565
F21 0.00016 0.00039 0.00086
F22 0.00143 -0.00115 0.00075
F23 -0.00362 -0.00069 -0.00012
F24 0.03012 -0.01956 -0.02462
F25 0.00251 -0.00105 0.00143
F26 0.00044 0.00083 -0.00001
F27 -0.00121 -0.00097 0.00193
F28 0.00733 0.00345 -0.00012
Ni1 -0.00051 0.00157 -0.00131
Ni2 0.00198 0.00007 -0.00326
Ni3 0.00836 0.03680 -0.00687
Ni4 -0.00113 0.00045 -0.00077
Ni5 -0.00090 -0.01372 -0.00441
Ni6 -0.00096 0.00024 -0.00143
Ni7 0.00090 -0.00022 -0.00291
Ni8 -0.00061 0.00070 -0.00113
Fe1 0.00004 0.00080 -0.00178
Fe2 -0.00081 -0.01351 -0.00330
Fe3 0.02506 -0.00120 0.00375
Fe4 -0.00006 0.00126 -0.00178
Fe5 0.00163 -0.00207 -0.00174
Fe6 -0.00111 0.00027 -0.00119
Fe7 -0.00165 -0.00035 -0.00180
Fe8 0.02447 -0.00153 0.00491
Fe9 0.00308 0.00023 -0.00442
Fe10 -0.17651 -0.00883 0.03292
O1 -0.00010 -0.00043 0.00236
O2 -0.00237 -0.00170 0.00130
O3 -0.00104 -0.00005 0.00302
O4 -0.00297 0.00030 0.00283

Fe10 moved by -0.01500 0.00005 0.00005
F1 -0.00150 0.00066 0.00042
F2 0.00354 -0.00010 -0.00049
F3 0.00058 -0.00100 -0.00026
F4 -0.00042 0.00065 -0.00054
F5 -0.03006 0.01672 0.02945
F6 -0.00696 -0.00327 -0.00134
F7 0.00197 0.00195 -0.00111
F8 0.00108 -0.00044 -0.00045
F9 -0.00080 -0.00166 0.00037
F10 0.00090 0.00028 0.00084
F11 0.00067 0.00102 -0.00239
F12 -0.00014 -0.00064 0.00053
F13 -0.00310 0.00067 -0.00089
F14 -0.02664 -0.01584 -0.01498
F15 -0.00271 0.00063 -0.00023
F16 0.00055 -0.00286 0.00186
F17 0.00079 -0.00005 0.00097
F18 0.00093 -0.00017 -0.00035
F19 0.00234 -0.00051 0.00146
F20 -0.02518 -0.01329 -0.01275
F21 0.00065 -0.00008 -0.00061
F22 0.00062 -0.00087 -0.00046
F23 0.00273 0.00067 0.00041
F24 -0.03250 0.02075 0.02677
F25 -0.00205 -0.00090 -0.00166
F26 0.00026 0.00093 -0.00096
F27 -0.00075 0.00248 -0.00178
F28 -0.00592 -0.00489 0.00020
Ni1 -0.00051 0.00159 0.00016
Ni2 0.00202 0.00006 -0.00182
Ni3 -0.00850 -0.03655 0.00679
Ni4 -0.00118 0.00042 0.00167
Ni5 0.00077 0.01350 0.00487
Ni6 0.00181 -0.00045 0.00088
Ni7 0.00092 -0.00024 -0.00144
Ni8 -0.00030 -0.00048 0.00069
Fe1 -0.00006 0.00079 0.00074
Fe2 0.00125 0.01307 0.00375
Fe3 -0.02480 0.00128 -0.00433
Fe4 -0.00046 0.00031 0.00012
Fe5 0.00158 -0.00190 0.00090
Fe6 0.00163 -0.00030 0.00135
Fe7 -0.00143 -0.00047 -0.00028
Fe8 -0.02436 0.00137 -0.00432
Fe9 0.00310 0.00048 -0.00188
Fe10 0.17585 0.00890 -0.03246
O1 0.00000 -0.00044 0.00060
O2 -0.00234 -0.00179 -0.00042
O3 -0.00091 -0.00016 0.00130
O4 -0.00296 0.00010 0.00108

Fe10 moved by -0.00649 0.01352 -0.00001
F1 -0.00144 0.00064 0.00040
F2 0.00146 -0.00324 -0.00026
F3 0.00057 -0.00100 -0.00027
F4 -0.00033 0.00073 -0.00056
F5 -0.02730 0.02155 0.02954
F6 -0.00092 0.03314 -0.01755
F7 0.00187 0.00183 -0.00112
F8 0.00101 -0.00042 -0.00046
F9 0.00113 0.00146 0.00025
F10 -0.00038 -0.00245 0.00058
F11 -0.00052 0.00183 -0.00199
F12 -0.00014 -0.00063 0.00053
F13 -0.00280 -0.00011 -0.00137
F14 0.00173 0.00683 -0.00112
F15 -0.00277 0.00065 -0.00024
F16 0.00249 0.00041 0.00191
F17 0.00079 -0.00006 0.00097
F18 0.00089 -0.00027 -0.00035
F19 0.00141 -0.00241 0.00109
F20 0.00072 0.00691 -0.00013
F21 0.00070 -0.00002 -0.00062
F22 0.00066 -0.00092 -0.00046
F23 0.00026 -0.00329 0.00059
F24 -0.03195 0.02566 0.02868
F25 -0.00092 -0.00173 -0.00224
F26 0.00026 0.00093 -0.00097
F27 -0.00180 0.00271 -0.00142
F28 0.00341 0.02901 -0.01442
Ni1 -0.00051 0.00159 0.00016
Ni2 0.00201 0.00006 -0.00181
Ni3 0.02956 0.02322 0.00667
Ni4 -0.00117 0.00041 0.00166
Ni5 -0.01097 0.02147 -0.00100
Ni6 0.00134 -0.00129 0.00094
Ni7 0.00093 -0.00024 -0.00142
Ni8 0.00024 0.00024 0.00065
Fe1 -0.00008 0.00080 0.00079
Fe2 -0.01176 0.02118 -0.00422
Fe3 -0.01194 -0.00738 0.00351
Fe4 0.00014 0.00119 0.00015
Fe5 0.00158 -0.00190 0.00091
Fe6 0.00107 -0.00122 0.00139
Fe7 -0.00143 -0.00048 -0.00029
Fe8 -0.01148 -0.00669 0.00402
Fe9 0.00307 0.00049 -0.00184
Fe10 0.06745 -0.16705 -0.03181
O1 0.00000 -0.00041 0.00059
O2 -0.00230 -0.00178 -0.00044
O3 -0.00093 -0.00013 0.00127
O4 -0.00294 0.00012 0.00106

Fe10 moved by 0.00649 -0.01352 0.00001
F1 -0.00071 0.00051 0.00159
F2 -0.00111 0.00272 0.00074
F3 0.00067 -0.00106 0.00061
F4 -0.00109 0.00098 0.00096
F5 0.03178 -0.02241 -0.02919
F6 -0.00124 -0.03596 0.01890
F7 0.00120 0.00254 0.00042
F8 0.00166 -0.00102 0.00077
F9 -0.00188 -0.00086 -0.00233
F10 -0.00126 0.00342 -0.00168
F11 0.00172 -0.00250 0.00141
F12 0.00000 -0.00075 0.00144
F13 0.00042 0.00167 0.00257
F14 0.00048 -0.00718 0.00028
F15 -0.00220 0.00003 0.00101
F16 -0.00129 -0.00154 -0.00107
F17 0.00086 -0.00008 0.00181
F18 0.00022 0.00025 0.00108
F19 -0.00057 0.00173 -0.00102
F20 -0.00127 -0.00616 0.00098
F21 0.00011 0.00033 0.00089
F22 0.00140 -0.00110 0.00075
F23 -0.00121 0.00316 -0.00026
F24 0.02878 -0.02499 -0.02620
F25 0.00137 -0.00021 0.00201
F26 0.00044 0.00082 0.00000
F27 -0.00017 -0.00121 0.00157
F28 -0.00141 -0.02750 0.01259
Ni1 -0.00051 0.00157 -0.00131
Ni2 0.00198 0.00007 -0.00327
Ni3 -0.02972 -0.02300 -0.00675
Ni4 -0.00115 0.00046 -0.00076
Ni5 0.01090 -0.02173 0.00171
Ni6 -0.00049 0.00108 -0.00149
Ni7 0.00089 -0.00021 -0.00293
Ni8 -0.00113 -0.00001 -0.00110
Fe1 0.00005 0.00078 -0.00183
Fe2 0.01210 -0.02154 0.00441
Fe3 0.01205 0.00753 -0.00433
Fe4 -0.00066 0.00037 -0.00180
Fe5 0.00162 -0.00208 -0.00173
Fe6 -0.00056 0.00117 -0.00123
Fe7 -0.00165 -0.00034 -0.00181
Fe8 0.01171 0.00647 -0.00319
Fe9 0.00310 0.00020 -0.00446
Fe10 -0.06778 0.16741 0.03164
O1 -0.00010 -0.00044 0.00239
O2 -0.00239 -0.00168 0.00131
O3 -0.00100 -0.00005 0.00304
O4 -0.00298 0.00030 0.00283

Fe10 moved by -0.00111 -0.00084 0.01494
F1 -0.00274 0.00174 -0.00368
F2 0.00260 -0.00135 -0.00382
F3 0.00027 -0.00084 -0.00296
F4 0.00149 -0.00035 -0.00482
F5 -0.03186 0.02035 0.04433
F6 0.00584 -0.02555 0.02799
F7 0.00361 0.00054 -0.00553
F8 -0.00047 0.00032 -0.00467
F9 -0.00059 0.00001 -0.00494
F10 -0.00532 0.00267 0.00987
F11 0.00019 0.00166 -0.00510
F12 -0.00057 -0.00035 -0.00230
F13 -0.00316 0.00062 -0.00384
F14 0.01910 0.00056 0.02351
F15 -0.00434 0.00135 -0.00449
F16 -0.00009 -0.00067 -0.00315
F17 0.00059 0.00003 -0.00162
F18 0.00253 -0.00111 -0.00446
F19 -0.00373 0.00229 0.01122
F20 0.01816 0.00144 0.02426
F21 0.00243 -0.00134 -0.00490
F22 -0.00064 0.00017 -0.00462
F23 0.00185 -0.00092 -0.00391
F24 -0.03325 0.02399 0.03949
F25 -0.00179 -0.00159 -0.00499
F26 -0.00028 0.00126 -0.00396
F27 -0.00149 0.00275 -0.00449
F28 0.00543 -0.02222 0.02658
Ni1 -0.00052 0.00162 0.00479
Ni2 0.00213 0.00004 0.00272
Ni3 -0.01167 -0.00004 -0.04262
Ni4 -0.00090 0.00021 0.00933
Ni5 0.00367 0.00672 0.00541
Ni6 0.00018 0.00033 0.01047
Ni7 0.00101 -0.00032 0.00317
Ni8 -0.00082 0.00028 0.00822
Fe1 -0.00020 0.00047 0.00884
Fe2 0.00457 0.00676 0.00572
Fe3 -0.00603 -0.00530 0.00302
Fe4 -0.00126 0.00128 0.00810
Fe5 0.00178 -0.00144 0.00927
Fe6 -0.00097 0.00083 0.01135
Fe7 -0.00074 -0.00084 0.00445
Fe8 -0.00684 -0.00548 0.00427
Fe9 0.00326 0.00096 0.00625
Fe10 0.04499 -0.00822 -0.16837
O1 0.00028 -0.00043 -0.00497
O2 -0.00220 -0.00202 -0.00587
O3 -0.00057 -0.00044 -0.00417
O4 -0.00293 -0.00045 -0.00443

Fe10 moved by 0.00111 0.00084 -0.01494
F1 0.00057 -0.00060 0.00568
F2 -0.00225 0.00079 0.00434
F3 0.00099 -0.00122 0.00330
F4 -0.00292 0.00208 0.00526
F5 0.03697 -0.02230 -0.04355
F6 -0.00750 0.02460 -0.02849
F7 -0.00051 0.00389 0.00481
F8 0.00315 -0.00176 0.00497
F9 -0.00011 0.00056 0.00284
F10 0.00368 -0.00161 -0.01090
F11 0.00102 -0.00232 0.00454
F12 0.00043 -0.00104 0.00427
F13 0.00087 0.00100 0.00507
F14 -0.01753 -0.00125 -0.02444
F15 -0.00063 -0.00068 0.00527
F16 0.00130 -0.00043 0.00407
F17 0.00107 -0.00016 0.00438
F18 -0.00139 0.00114 0.00519
F19 0.00450 -0.00310 -0.01116
F20 -0.01806 -0.00032 -0.02326
F21 -0.00161 0.00166 0.00510
F22 0.00270 -0.00219 0.00490
F23 -0.00275 0.00087 0.00412
F24 0.03016 -0.02270 -0.03813
F25 0.00226 -0.00040 0.00474
F26 0.00098 0.00050 0.00300
F27 -0.00051 -0.00126 0.00464
F28 -0.00399 0.02220 -0.02692
Ni1 -0.00051 0.00155 -0.00593
Ni2 0.00187 0.00010 -0.00781
Ni3 0.01154 0.00027 0.04253
Ni4 -0.00142 0.00066 -0.00843
Ni5 -0.00373 -0.00695 -0.00499
Ni6 0.00068 -0.00054 -0.01098
Ni7 0.00081 -0.00015 -0.00753
Ni8 -0.00012 -0.00004 -0.00863
Fe1 0.00018 0.00113 -0.00987
Fe2 -0.00422 -0.00719 -0.00525
Fe3 0.00616 0.00542 -0.00393
Fe4 0.00075 0.00028 -0.00976
Fe5 0.00144 -0.00253 -0.01013
Fe6 0.00149 -0.00086 -0.01124
Fe7 -0.00232 0.00001 -0.00651
Fe8 0.00708 0.00532 -0.00336
Fe9 0.00292 -0.00023 -0.01257
Fe10 -0.04619 0.00869 0.16920
O1 -0.00039 -0.00045 0.00791
O2 -0.00254 -0.00149 0.00676
O3 -0.00139 0.00019 0.00850
O4 -0.00302 0.00083 0.00837

O1 moved by 0.01500 -0.00005 -0.00005
F1 -0.00066 0.00058 0.00111
F2 0.00022 -0.00030 0.00005
F3 0.00420 -0.00853 -0.01119
F4 0.00164 0.00488 -0.00270
F5 0.00121 -0.00006 0.00127
F6 -0.00090 0.00024 -0.00054
F7 0.00099 0.00209 -0.00002
F8 -0.00215 0.00014 -0.00088
F9 -0.00049 0.00018 -0.00102
F10 -0.00073 0.00048 -0.00069
F11 0.00053 -0.00033 -0.00044
F12 0.00113 -0.01401 -0.00106
F13 -0.00135 0.00062 0.00010
F14 0.00099 -0.00019 -0.00066
F15 -0.00284 0.00041 0.00004
F16 0.00066 -0.00060 0.00025
F17 0.00528 0.00087 0.00174
F18 0.00139 -0.00821 -0.00912
F19 0.00043 -0.00041 -0.00014
F20 -0.00027 0.00048 0.00033
F21 0.00064 0.00031 -0.00012
F22 0.00386 -0.00075 0.00368
F23 -0.00031 0.00010 0.00013
F24 -0.00029 -0.00033 -0.00030
F25 0.00017 -0.00091 -0.00029
F26 0.03642 -0.00013 0.00427
F27 -0.00060 0.00082 -0.00005
F28 0.00066 -0.00062 -0.00019
Ni1 -0.00533 0.00032 -0.00113
Ni2 0.01594 0.00490 0.00125
Ni3 -0.00009 0.00013 0.00029
Ni4 0.02320 0.00554 -0.01650
Ni5 0.00002 -0.00013 0.00059
Ni6 0.00042 0.00002 0.00008
Ni7 0.02364 0.00633 -0.01466
Ni8 -0.00328 0.00004 0.00047
Fe1 0.00979 -0.00083 -0.00095
Fe2 0.00036 -0.00028 0.00052
Fe3 0.00015 0.00001 -0.00002
Fe4 -0.00023 0.00066 -0.00041
Fe5 0.00448 -0.00095 0.00011
Fe6 -0.00010 0.00171 -0.00131
Fe7 0.03939 -0.02162 0.03468
Fe8 0.00012 -0.00015 0.00082
Fe9 0.00195 -0.00186 -0.00399
Fe10 -0.00040 0.00019 0.00050
O1 -0.15775 -0.00365 0.00126
O2 -0.00920 0.00039 -0.00450
O3 0.00712 0.02259 0.00756
O4 -0.00003 0.00982 0.01178

O1 moved by -0.01500 0.00005 0.00005
F1 -0.00149 0.00058 0.00088
F2 0.00011 -0.00027 0.00040
F3 -0.00300 0.00632 0.01135
F4 -0.00309 -0.00322 0.00318
F5 0.00111 0.00002 0.00164
F6 -0.00079 0.00017 -0.00020
F7 0.00212 0.00231 -0.00067
F8 0.00483 -0.00153 0.00114
F9 -0.00024 0.00039 -0.00104
F10 -0.00086 0.00055 -0.00036
F11 0.00066 -0.00034 -0.00013
F12 -0.00130 0.01263 0.00301
F13 -0.00094 0.00097 0.00113
F14 0.00109 -0.00025 -0.00033
F15 -0.00213 0.00028 0.00071
F16 0.00055 -0.00050 0.00060
F17 -0.00362 -0.00093 0.00098
F18 -0.00017 0.00827 0.00990
F19 0.00032 -0.00038 0.00024
F20 -0.00014 0.00040 0.00068
F21 0.00018 -0.00001 0.00039
F22 -0.00181 -0.00123 -0.00336
F23 -0.00059 -0.00013 0.00014
F24 -0.00042 -0.00025 0.00005
F25 0.00029 -0.00105 0.00006
F26 -0.03610 0.00178 -0.00529
F27 -0.00137 0.00068 0.00019
F28 0.00076 -0.00070 0.00013
Ni1 0.00429 0.00298 0.00006
Ni2 -0.01191 -0.00432 -0.00615
Ni3 -0.00003 0.00010 -0.00037
Ni4 -0.02712 -0.00582 0.01891
Ni5 -0.00003 -0.00009 -0.00007
Ni6 0.00044 -0.00023 -0.00062
Ni7 -0.01930 -0.00524 0.00837
Ni8 0.00234 0.00017 -0.00089
Fe1 -0.00982 0.00233 -0.00020
Fe2 -0.00004 -0.00012 -0.00012
Fe3 0.00007 0.00006 -0.00074
Fe4 -0.00030 0.00091 -0.00123
Fe5 -0.00125 -0.00307 -0.00095
Fe6 0.00064 -0.00172 0.00143
Fe7 -0.04383 0.02233 -0.03926
Fe8 0.00001 0.00002 -0.00002
Fe9 0.00424 0.00256 -0.00233
Fe10 -0.00029 0.00011 -0.00022
O1 0.15846 0.00060 0.00466
O2 0.00433 -0.00391 0.00544
O3 -0.00902 -0.02273 -0.00319
O4 -0.00584 -0.00949 -0.00796

O1 moved by -0.00649 0.01352 -0.00001
F1 -0.00105 0.00090 0.00115
F2 0.00015 -0.00025 0.00030
F3 -0.00714 -0.00158 0.01046
F4 0.00278 0.00023 -0.00029
F5 0.00115 -0.00002 0.00153
F6 -0.00083 0.00020 -0.00030
F7 0.00156 0.00229 -0.00024
F8 0.00062 0.00348 -0.00575
F9 -0.00023 0.00002 -0.00120
F10 -0.00082 0.00053 -0.00048
F11 0.00059 -0.00037 -0.00024
F12 -0.01442 0.02849 -0.00265
F13 -0.00118 0.00156 0.00060
F14 0.00105 -0.00025 -0.00045
F15 -0.00246 -0.00008 0.00039
F16 0.00061 -0.00055 0.00049
F17 -0.00024 0.00471 0.00093
F18 -0.00984 -0.00420 0.01285
F19 0.00037 -0.00037 0.00010
F20 -0.00019 0.00043 0.00057
F21 0.00079 -0.00022 -0.00039
F22 0.00311 -0.00226 0.00249
F23 -0.00044 0.00023 0.00002
F24 -0.00037 -0.00028 -0.00006
F25 0.00027 -0.00095 -0.00007
F26 -0.01276 -0.00380 0.00179
F27 -0.00131 0.00031 0.00048
F28 0.00075 -0.00065 0.00002
Ni1 0.00091 -0.00253 -0.00046
Ni2 -0.00450 0.03056 0.01393
Ni3 -0.00005 0.00011 -0.00015
Ni4 -0.00652 0.01037 -0.00037
Ni5 -0.00001 -0.00012 0.00014
Ni6 0.00028 0.00004 -0.00042
Ni7 0.00037 0.01245 -0.00468
Ni8 0.00155 -0.00340 -0.00133
Fe1 -0.00489 0.01589 0.00805
Fe2 0.00005 -0.00024 -0.00003
Fe3 0.00010 0.00005 -0.00052
Fe4 -0.00023 0.00068 -0.00099
Fe5 0.00130 0.00148 0.00027
Fe6 0.00134 0.00095 0.00226
Fe7 -0.04278 0.03055 -0.04362
Fe8 -0.00004 0.00011 0.00031
Fe9 0.00168 -0.00223 -0.00340
Fe10 -0.00032 0.00014 0.00001
O1 0.06729 -0.14068 0.01458
O2 0.00444 0.00402 -0.00869
O3 0.01694 0.01927 -0.00406
O4 0.00255 -0.00502 0.00708

O1 moved by 0.00649 -0.01352 0.00001
F1 -0.00111 0.00025 0.00085
F2 0.00018 -0.00031 0.00015
F3 0.00846 -0.00036 -0.01024
F4 -0.00419 0.00136 0.00058
F5 0.00117 -0.00002 0.00137
F6 -0.00086 0.00022 -0.00043
F7 0.00154 0.00210 -0.00045
F8 0.00202 -0.00491 0.00612
F9 -0.00049 0.00055 -0.00087
F10 -0.00077 0.00050 -0.00058
F11 0.00060 -0.00030 -0.00033
F12 0.01433 -0.02961 0.00452
F13 -0.00109 0.00005 0.00063
F14 0.00103 -0.00019 -0.00055
F15 -0.00251 0.00075 0.00037
F16 0.00061 -0.00055 0.00037
F17 0.00187 -0.00488 0.00179
F18 0.01078 0.00389 -0.01189
F19 0.00038 -0.00042 0.00000
F20 -0.00023 0.00046 0.00044
F21 0.00003 0.00053 0.00064
F22 -0.00113 0.00025 -0.00220
F23 -0.00047 -0.00027 0.00025
F24 -0.00034 -0.00030 -0.00019
F25 0.00019 -0.00101 -0.00016
F26 0.01348 0.00555 -0.00273
F27 -0.00067 0.00117 -0.00034
F28 0.00068 -0.00067 -0.00009
Ni1 -0.00201 0.00563 -0.00061
Ni2 0.00808 -0.03391 -0.02127
Ni3 -0.00007 0.00012 0.00007
Ni4 0.00441 -0.00929 0.00095
Ni5 -0.00001 -0.00011 0.00037
Ni6 0.00057 -0.00025 -0.00013
Ni7 0.00108 -0.01297 0.00047
Ni8 -0.00241 0.00362 0.00087
Fe1 0.00515 -0.01321 -0.00827
Fe2 0.00026 -0.00016 0.00042
Fe3 0.00012 0.00002 -0.00025
Fe4 -0.00030 0.00089 -0.00066
Fe5 0.00193 -0.00546 -0.00113
Fe6 -0.00088 -0.00098 -0.00208
Fe7 0.03748 -0.03052 0.03871
Fe8 0.00018 -0.00023 0.00049
Fe9 0.00451 0.00291 -0.00291
Fe10 -0.00036 0.00016 0.00027
O1 -0.06492 0.14114 -0.00705
O2 -0.00906 -0.00752 0.00948
O3 -0.01878 -0.01931 0.00829
O4 -0.00847 0.00558 -0.00311

O1 moved by -0.00111 -0.00084 0.01494
F1 0.00013 -0.00026 0.00440
F2 -0.00100 0.00043 0.00336
F3 -0.00777 0.00507 0.00823
F4 -0.00230 -0.00333 -0.00424
F5 0.00002 0.00075 0.00468
F6 0.00026 -0.00044 0.00269
F7 0.00005 0.00313 0.00260
F8 0.00311 -0.00671 0.00663
F9 -0.00122 0.00090 0.00206
F10 -0.00189 0.00119 0.00254
F11 0.00181 -0.00104 0.00287
F12 -0.00518 -0.00117 -0.01410
F13 0.00055 0.00084 0.00405
F14 0.00218 -0.00096 0.00268
F15 -0.00122 -0.00052 0.00346
F16 -0.00047 0.00016 0.00350
F17 0.00054 -0.00104 -0.00333
F18 -0.01507 0.00778 0.01808
F19 -0.00071 0.00025 0.00320
F20 0.00095 -0.00032 0.00365
F21 -0.00095 0.00140 0.00324
F22 0.00449 0.00001 0.00232
F23 -0.00180 0.00078 0.00323
F24 -0.00148 0.00048 0.00303
F25 0.00130 -0.00170 0.00292
F26 -0.00621 0.00686 -0.01747
F27 -0.00035 -0.00070 0.00323
F28 0.00188 -0.00135 0.00315
Ni1 0.00125 0.00095 0.01492
Ni2 0.00097 0.01843 0.03623
Ni3 0.00038 -0.00015 -0.00607
Ni4 -0.01411 -0.00623 0.04073
Ni5 -0.00046 0.00014 -0.00575
Ni6 0.00081 -0.00034 -0.00617
Ni7 -0.01249 -0.00556 0.03278
Ni8 0.00283 -0.00099 -0.00623
Fe1 -0.00125 -0.00028 0.02401
Fe2 -0.00075 0.00015 -0.00639
Fe3 -0.00079 0.00057 -0.00680
Fe4 0.00045 0.00027 -0.00705
Fe5 0.00223 -0.00343 -0.00777
Fe6 -0.00174 0.00022 -0.00418
Fe7 0.03604 -0.02629 0.06039
Fe8 -0.00056 0.00051 -0.00605
Fe9 0.00450 -0.00064 -0.00824
Fe10 0.00052 -0.00044 -0.00630
O1 0.01130 0.01910 -0.19122
O2 -0.00881 -0.01418 0.01136
O3 0.00521 -0.00422 -0.02402
O4 0.00481 0.01187 0.01113

O1 moved by 0.00111 0.00084 -0.01494
F1 -0.00229 0.00142 -0.00239
F2 0.00132 -0.00099 -0.00290
F3 0.00929 -0.00732 -0.00818
F4 0.00081 0.00484 0.00445
F5 0.00229 -0.00078 -0.00177
F6 -0.00195 0.00086 -0.00341
F7 0.00306 0.00127 -0.00328
F8 -0.00042 0.00516 -0.00619
F9 0.00049 -0.00033 -0.00410
F10 0.00029 -0.00015 -0.00359
F11 -0.00062 0.00036 -0.00343
F12 0.00504 -0.00018 0.01608
F13 -0.00280 0.00078 -0.00279
F14 -0.00009 0.00052 -0.00366
F15 -0.00375 0.00121 -0.00269
F16 0.00168 -0.00126 -0.00263
F17 0.00116 0.00088 0.00621
F18 0.01568 -0.00766 -0.01680
F19 0.00146 -0.00105 -0.00308
F20 -0.00137 0.00120 -0.00263
F21 0.00177 -0.00110 -0.00296
F22 -0.00241 -0.00199 -0.00199
F23 0.00088 -0.00081 -0.00296
F24 0.00077 -0.00105 -0.00326
F25 -0.00084 -0.00027 -0.00314
F26 0.00693 -0.00508 0.01649
F27 -0.00164 0.00217 -0.00308
F28 -0.00046 0.00002 -0.00321
Ni1 -0.00225 0.00218 -0.01617
Ni2 0.00293 -0.01944 -0.04173
Ni3 -0.00049 0.00038 0.00595
Ni4 0.00973 0.00575 -0.03810
Ni5 0.00044 -0.00036 0.00623
Ni6 0.00005 0.00012 0.00559
Ni7 0.01570 0.00593 -0.03796
Ni8 -0.00368 0.00118 0.00575
Fe1 0.00135 0.00244 -0.02465
Fe2 0.00106 -0.00055 0.00676
Fe3 0.00100 -0.00050 0.00600
Fe4 -0.00097 0.00130 0.00538
Fe5 0.00099 -0.00056 0.00692
Fe6 0.00218 -0.00021 0.00436
Fe7 -0.04199 0.02726 -0.06455
Fe8 0.00070 -0.00063 0.00682
Fe9 0.00165 0.00133 0.00188
Fe10 -0.00120 0.00073 0.00656
O1 -0.00787 -0.02051 0.19574
O2 0.00419 0.01097 -0.01072
O3 -0.00694 0.00413 0.02813
O4 -0.01088 -0.01163 -0.00735

O2 moved by 0.01500 -0.00005 -0.00005
F1 -0.00165 0.00200 -0.00073
F2 -0.00008 -0.00034 0.00031
F3 0.00170 -0.01480 -0.00127
F4 -0.00127 0.00095 0.00075
F5 0.00119 -0.00004 0.00136
F6 -0.00087 0.00022 -0.00045
F7 0.00083 0.00436 -0.00216
F8 0.00181 -0.00061 0.00009
F9 -0.00036 0.00028 -0.00113
F10 -0.00079 0.00049 -0.00063
F11 0.00042 -0.00059 -0.00075
F12 0.00090 -0.00704 -0.00592
F13 -0.00121 0.00078 0.00051
F14 0.00101 -0.00020 -0.00060
F15 0.00141 -0.00014 0.00568
F16 0.00077 -0.00042 0.00046
F17 0.03745 -0.00104 0.00652
F18 0.00088 0.00044 -0.00005
F19 0.00041 -0.00041 -0.00005
F20 -0.00024 0.00046 0.00042
F21 0.00212 -0.00721 -0.01030
F22 0.00090 -0.00113 0.00013
F23 -0.00041 -0.00005 0.00005
F24 -0.00032 -0.00029 -0.00022
F25 0.00077 -0.00089 -0.00015
F26 0.00378 -0.00088 0.00193
F27 -0.00099 0.00081 -0.00003
F28 0.00069 -0.00064 -0.00013
Ni1 0.01097 0.00349 0.00080
Ni2 -0.00210 -0.00064 -0.00347
Ni3 -0.00008 0.00013 0.00014
Ni4 -0.00328 -0.00151 -0.00058
Ni5 0.00003 -0.00016 0.00050
Ni6 -0.00305 -0.00026 0.00036
Ni7 0.03749 -0.01533 0.02219
Ni8 -0.00066 0.00015 0.00003
Fe1 0.00337 0.00154 -0.00031
Fe2 0.00019 -0.00021 0.00040
Fe3 0.00032 -0.00005 -0.00020
Fe4 -0.00039 0.00292 -0.00181
Fe5 0.01336 0.00483 0.00398
Fe6 0.00041 -0.00001 0.00030
Fe7 0.02657 0.01695 -0.01892
Fe8 0.00009 -0.00008 0.00059
Fe9 0.01538 0.00008 -0.01106
Fe10 -0.00037 0.00017 0.00034
O1 -0.00679 0.00384 -0.00531
O2 -0.14746 -0.02127 0.00199
O3 0.00054 0.00778 0.01050
O4 0.00663 0.02352 0.00586

O2 moved by -0.01500 0.00005 0.00005
F1 -0.00047 -0.00087 0.00274
F2 0.00042 -0.00023 0.00015
F3 -0.00050 0.01278 0.00160
F4 -0.00015 0.00077 -0.00033
F5 0.00111 0.00001 0.00155
F6 -0.00083 0.00020 -0.00027
F7 0.00226 0.00004 0.00140
F8 0.00087 -0.00083 0.00022
F9 -0.00037 0.00030 -0.00094
F10 -0.00081 0.00055 -0.00043
F11 0.00077 -0.00008 0.00018
F12 -0.00096 0.00578 0.00803
F13 -0.00108 0.00082 0.00072
F14 0.00108 -0.00024 -0.00041
F15 -0.00635 0.00078 -0.00495
F16 0.00045 -0.00069 0.00041
F17 -0.03536 0.00102 -0.00365
F18 0.00024 -0.00044 0.00078
F19 0.00034 -0.00038 0.00015
F20 -0.00017 0.00042 0.00060
F21 -0.00140 0.00742 0.01039
F22 0.00116 -0.00088 0.00015
F23 -0.00050 0.00001 0.00022
F24 -0.00038 -0.00029 -0.00002
F25 -0.00031 -0.00108 -0.00009
F26 -0.00307 0.00254 -0.00283
F27 -0.00098 0.00069 0.00017
F28 0.00075 -0.00069 0.00006
Ni1 -0.01198 -0.00075 -0.00219
Ni2 0.00613 0.00061 -0.00170
Ni3 -0.00004 0.00010 -0.00023
Ni4 0.00094 0.00239 0.00150
Ni5 -0.00005 -0.00007 0.00000
Ni6 0.00391 0.00006 -0.00091
Ni7 -0.03420 0.01366 -0.02439
Ni8 -0.00026 0.00007 -0.00046
Fe1 -0.00341 0.00006 -0.00073
Fe2 0.00013 -0.00019 0.00000
Fe3 -0.00010 0.00012 -0.00058
Fe4 -0.00015 -0.00136 0.00017
Fe5 -0.00992 -0.00852 -0.00452
Fe6 0.00011 -0.00002 -0.00015
Fe7 -0.03181 -0.01949 0.01878
Fe8 0.00005 -0.00004 0.00020
Fe9 -0.00850 0.00130 0.00403
Fe10 -0.00031 0.00013 -0.00006
O1 0.00674 -0.00466 0.00826
O2 0.14211 0.02015 -0.00453
O3 -0.00255 -0.00795 -0.00613
O4 -0.01257 -0.02306 -0.00198

O2 moved by -0.00649 0.01352 -0.00001
F1 -0.00209 0.00286 -0.00196
F2 0.00021 -0.00040 0.00022
F3 -0.01509 0.03073 -0.00611
F4 -0.00056 0.00130 0.00051
F5 0.00109 0.00002 0.00160
F6 -0.00080 0.00018 -0.00022
F7 0.00318 0.00464 0.00138
F8 0.00123 -0.00029 0.00023
F9 -0.00043 0.00033 -0.00088
F10 -0.00085 0.00053 -0.00038
F11 0.00063 0.00003 -0.00018
F12 -0.00696 -0.00160 0.00928
F13 -0.00110 0.00074 0.00075
F14 0.00110 -0.00026 -0.00035
F15 -0.00126 -0.00036 0.00177
F16 0.00059 -0.00040 0.00045
F17 -0.01315 -0.00456 0.00193
F18 0.00082 -0.00061 0.00016
F19 0.00032 -0.00037 0.00021
F20 -0.00016 0.00042 0.00065
F21 -0.00710 -0.00350 0.00937
F22 0.00103 -0.00129 0.00040
F23 -0.00049 0.00001 0.00028
F24 -0.00039 -0.00024 0.00004
F25 0.00003 -0.00125 0.00035
F26 -0.00219 0.00492 -0.00260
F27 -0.00091 0.00074 0.00023
F28 0.00077 -0.00070 0.00012
Ni1 -0.00413 0.03475 0.01595
Ni2 0.00278 -0.00363 -0.00172
Ni3 -0.00004 0.00010 -0.00034
Ni4 -0.00229 -0.00162 0.00140
Ni5 -0.00014 0.00002 -0.00005
Ni6 0.00184 -0.00267 -0.00120
Ni7 -0.02849 0.02889 -0.02716
Ni8 -0.00056 0.00016 -0.00060
Fe1 -0.00064 0.00415 -0.00143
Fe2 0.00013 -0.00018 -0.00011
Fe3 0.00000 0.00004 -0.00067
Fe4 0.00112 0.00101 0.00024
Fe5 0.00073 0.03186 0.03019
Fe6 0.00039 -0.00011 -0.00030
Fe7 0.00867 0.00899 -0.00776
Fe8 0.00003 -0.00004 0.00008
Fe9 -0.00078 0.00992 -0.00450
Fe10 -0.00029 0.00011 -0.00017
O1 0.00478 0.00447 -0.00645
O2 0.04008 -0.16041 -0.01835
O3 0.00471 -0.00604 0.00733
O4 0.01463 0.01857 -0.00167

O2 moved by 0.00649 -0.01352 0.00001
F1 -0.00006 -0.00171 0.00393
F2 0.00013 -0.00017 0.00024
F3 0.01648 -0.03323 0.00658
F4 -0.00087 0.00042 -0.00008
F5 0.00121 -0.00005 0.00130
F6 -0.00090 0.00025 -0.00049
F7 -0.00011 -0.00037 -0.00213
F8 0.00145 -0.00115 0.00008
F9 -0.00030 0.00025 -0.00119
F10 -0.00076 0.00052 -0.00070
F11 0.00056 -0.00070 -0.00040
F12 0.00671 0.00011 -0.00714
F13 -0.00118 0.00086 0.00048
F14 0.00099 -0.00019 -0.00066
F15 -0.00364 0.00101 -0.00093
F16 0.00064 -0.00071 0.00043
F17 0.01484 0.00443 0.00087
F18 0.00031 0.00062 0.00058
F19 0.00043 -0.00043 -0.00009
F20 -0.00026 0.00047 0.00037
F21 0.00788 0.00393 -0.00915
F22 0.00103 -0.00072 -0.00012
F23 -0.00041 -0.00004 -0.00003
F24 -0.00032 -0.00033 -0.00028
F25 0.00043 -0.00072 -0.00059
F26 0.00300 -0.00313 0.00175
F27 -0.00106 0.00076 -0.00008
F28 0.00066 -0.00063 -0.00019
Ni1 0.00336 -0.02832 -0.01490
Ni2 0.00135 0.00381 -0.00343
Ni3 -0.00009 0.00013 0.00025
Ni4 -0.00005 0.00252 -0.00050
Ni5 0.00012 -0.00024 0.00055
Ni6 -0.00099 0.00242 0.00064
Ni7 0.03213 -0.03039 0.02513
Ni8 -0.00037 0.00006 0.00017
Fe1 0.00059 -0.00255 0.00039
Fe2 0.00019 -0.00022 0.00051
Fe3 0.00022 0.00003 -0.00011
Fe4 -0.00166 0.00061 -0.00185
Fe5 0.00172 -0.03778 -0.03307
Fe6 0.00012 0.00008 0.00045
Fe7 -0.01137 -0.00943 0.00534
Fe8 0.00011 -0.00008 0.00071
Fe9 0.00694 -0.00925 -0.00181
Fe10 -0.00039 0.00018 0.00045
O1 -0.00494 -0.00529 0.00942
O2 -0.04678 0.15682 0.01682
O3 -0.00664 0.00570 -0.00308
O4 -0.02048 -0.01816 0.00554

O2 moved by -0.00111 -0.00084 0.01494
F1 -0.00050 -0.00266 0.00326
F2 -0.00079 0.00018 0.00316
F3 -0.00610 0.00069 -0.01536
F4 -0.00237 0.00149 0.00321
F5 0.00003 0.00071 0.00458
F6 0.00023 -0.00043 0.00260
F7 0.00155 0.00172 -0.00311
F8 0.00267 -0.00162 0.00368
F9 -0.00149 0.00102 0.00209
F10 -0.00187 0.00116 0.00246
F11 0.00209 -0.00037 0.00276
F12 -0.00618 0.00429 0.00677
F13 0.00001 0.00011 0.00371
F14 0.00215 -0.00093 0.00259
F15 0.00300 0.00029 0.00606
F16 -0.00059 0.00034 0.00339
F17 -0.00304 0.00458 -0.01283
F18 -0.00067 0.00115 0.00336
F19 -0.00067 0.00025 0.00312
F20 0.00092 -0.00029 0.00357
F21 -0.01211 0.00824 0.01652
F22 0.00202 -0.00162 0.00289
F23 -0.00149 0.00064 0.00320
F24 -0.00145 0.00047 0.00294
F25 0.00093 -0.00234 0.00299
F26 0.00201 0.00042 -0.00376
F27 0.00011 0.00002 0.00315
F28 0.00184 -0.00134 0.00306
Ni1 -0.00141 0.01871 0.03378
Ni2 0.00374 -0.00094 0.01112
Ni3 0.00036 -0.00014 -0.00590
Ni4 0.00040 -0.00014 -0.00451
Ni5 -0.00047 0.00021 -0.00561
Ni6 0.00228 -0.00233 -0.00594
Ni7 0.02848 -0.02007 0.05018
Ni8 -0.00003 0.00000 -0.00600
Fe1 0.00032 0.00060 -0.00690
Fe2 -0.00059 0.00019 -0.00611
Fe3 -0.00077 0.00047 -0.00663
Fe4 -0.00080 0.00215 -0.00528
Fe5 0.00248 0.02096 0.04566
Fe6 0.00098 -0.00062 -0.00604
Fe7 -0.02484 -0.01518 0.02682
Fe8 -0.00063 0.00041 -0.00591
Fe9 -0.00044 -0.00005 0.02632
Fe10 0.00050 -0.00042 -0.00613
O1 -0.00465 -0.01372 0.01274
O2 0.01129 -0.00671 -0.18520
O3 0.00641 0.00878 0.01139
O4 -0.00289 -0.00836 -0.02193

O2 moved by 0.00111 0.00084 -0.01494
F1 -0.00167 0.00387 -0.00128
F2 0.00112 -0.00076 -0.00272
F3 0.00733 -0.00268 0.01566
F4 0.00094 0.00023 -0.00281
F5 0.00226 -0.00075 -0.00171
F6 -0.00194 0.00085 -0.00334
F7 0.00150 0.00268 0.00253
F8 0.00000 0.00019 -0.00337
F9 0.00077 -0.00045 -0.00417
F10 0.00027 -0.00013 -0.00354
F11 -0.00092 -0.00031 -0.00333
F12 0.00580 -0.00553 -0.00458
F13 -0.00228 0.00150 -0.00249
F14 -0.00007 0.00050 -0.00361
F15 -0.00804 0.00036 -0.00537
F16 0.00182 -0.00145 -0.00254
F17 0.00462 -0.00474 0.01562
F18 0.00180 -0.00114 -0.00265
F19 0.00142 -0.00106 -0.00301
F20 -0.00134 0.00119 -0.00257
F21 0.01326 -0.00823 -0.01673
F22 0.00003 -0.00038 -0.00262
F23 0.00060 -0.00067 -0.00297
F24 0.00075 -0.00105 -0.00319
F25 -0.00046 0.00039 -0.00325
F26 -0.00131 0.00141 0.00264
F27 -0.00209 0.00147 -0.00302
F28 -0.00043 0.00001 -0.00315
Ni1 0.00060 -0.01458 -0.03449
Ni2 0.00026 0.00110 -0.01609
Ni3 -0.00048 0.00037 0.00583
Ni4 -0.00268 0.00100 0.00545
Ni5 0.00045 -0.00044 0.00615
Ni6 -0.00147 0.00216 0.00543
Ni7 -0.02433 0.01817 -0.05238
Ni8 -0.00090 0.00022 0.00561
Fe1 -0.00036 0.00099 0.00589
Fe2 0.00091 -0.00060 0.00654
Fe3 0.00100 -0.00040 0.00588
Fe4 0.00029 -0.00061 0.00362
Fe5 0.00032 -0.02694 -0.04764
Fe6 -0.00047 0.00060 0.00622
Fe7 0.02036 0.01346 -0.02858
Fe8 0.00077 -0.00054 0.00674
Fe9 0.00770 0.00170 -0.03366
Fe10 -0.00118 0.00072 0.00644
O1 0.00450 0.01258 -0.00956
O2 -0.01776 0.00575 0.18506
O3 -0.00816 -0.00887 -0.00690
O4 -0.00313 0.00882 0.02600

O3 moved by 0.01500 -0.00005 -0.00005
F1 -0.00139 0.00052 0.00062
F2 0.00024 -0.00034 0.00001
F3 0.00458 -0.00083 0.00213
F4 -0.00014 -0.00991 -0.01108
F5 0.00124 -0.00003 0.00123
F6 -0.00092 0.00025 -0.00057
F7 0.00178 0.00250 -0.00052
F8 0.00520 0.00061 0.00582
F9 -0.00011 0.00028 -0.00111
F10 -0.00072 0.00047 -0.00073
F11 0.00052 -0.00027 -0.00050
F12 0.03619 -0.00275 0.00809
F13 -0.00082 0.00114 0.00051
F14 0.00096 -0.00017 -0.00070
F15 -0.00220 0.00042 0.00030
F16 0.00067 -0.00059 0.00023
F17 0.00479 -0.00761 -0.00839
F18 -0.00012 0.00194 -0.00050
F19 0.00040 -0.00047 -0.00016
F20 -0.00028 0.00049 0.00030
F21 -0.00022 -0.00006 0.00027
F22 -0.00163 0.00036 -0.00272
F23 -0.00063 -0.00006 -0.00004
F24 -0.00028 -0.00034 -0.00033
F25 0.00015 -0.00096 -0.00031
F26 0.00201 -0.01273 -0.00153
F27 -0.00139 0.00037 -0.00064
F28 0.00064 -0.00062 -0.00023
Ni1 0.04108 -0.01634 0.02656
Ni2 0.02685 0.00524 -0.01774
Ni3 -0.00009 0.00014 0.00035
Ni4 0.01040 -0.00184 -0.00069
Ni5 0.00002 -0.00013 0.00065
Ni6 0.00047 -0.00017 0.00021
Ni7 0.01092 0.00512 -0.00083
Ni8 0.00014 0.00186 -0.00172
Fe1 0.02481 0.00883 -0.02030
Fe2 0.00016 -0.00031 0.00052
Fe3 0.00017 0.00000 0.00004
Fe4 -0.00034 0.00086 -0.00039
Fe5 0.00051 -0.00382 -0.00094
Fe6 -0.00348 0.00040 0.00207
Fe7 -0.00598 -0.00094 -0.00357
Fe8 0.00037 -0.00015 0.00089
Fe9 0.00585 0.00119 -0.00203
Fe10 -0.00041 0.00019 0.00057
O1 0.00805 0.02329 0.00966
O2 -0.00079 0.00530 0.00817
O3 -0.15607 -0.00360 0.01198
O4 -0.01117 0.00327 -0.00295

O3 moved by -0.01500 0.00005 0.00005
F1 -0.00075 0.00063 0.00137
F2 0.00010 -0.00021 0.00043
F3 -0.00332 -0.00112 -0.00188
F4 -0.00119 0.01159 0.01148
F5 0.00109 -0.00001 0.00169
F6 -0.00077 0.00016 -0.00018
F7 0.00130 0.00187 -0.00017
F8 -0.00253 -0.00200 -0.00543
F9 -0.00061 0.00030 -0.00095
F10 -0.00086 0.00056 -0.00032
F11 0.00067 -0.00040 -0.00007
F12 -0.03671 0.00136 -0.00621
F13 -0.00148 0.00045 0.00072
F14 0.00111 -0.00027 -0.00029
F15 -0.00277 0.00026 0.00046
F16 0.00053 -0.00051 0.00062
F17 -0.00318 0.00735 0.01103
F18 0.00107 -0.00216 0.00134
F19 0.00034 -0.00031 0.00022
F20 -0.00013 0.00039 0.00070
F21 0.00104 0.00036 0.00000
F22 0.00346 -0.00231 0.00289
F23 -0.00028 0.00000 0.00035
F24 -0.00043 -0.00024 0.00008
F25 0.00030 -0.00100 0.00009
F26 -0.00128 0.01450 0.00056
F27 -0.00060 0.00113 0.00078
F28 0.00081 -0.00068 0.00019
Ni1 -0.04384 0.02084 -0.03016
Ni2 -0.02033 -0.00359 0.01072
Ni3 -0.00004 0.00009 -0.00044
Ni4 -0.01273 0.00259 0.00141
Ni5 -0.00004 -0.00010 -0.00014
Ni6 0.00039 -0.00004 -0.00076
Ni7 -0.00918 -0.00509 -0.00331
Ni8 -0.00094 -0.00163 0.00122
Fe1 -0.02609 -0.00848 0.02103
Fe2 0.00014 -0.00009 -0.00013
Fe3 0.00005 0.00007 -0.00080
Fe4 -0.00018 0.00071 -0.00127
Fe5 0.00273 -0.00018 0.00012
Fe6 0.00395 -0.00048 -0.00189
Fe7 0.00284 0.00021 0.00152
Fe8 -0.00023 0.00002 -0.00010
Fe9 0.00033 -0.00051 -0.00427
Fe10 -0.00028 0.00012 -0.00029
O1 -0.00812 -0.02404 -0.00661
O2 -0.00385 -0.00880 -0.00735
O3 0.15535 0.00157 -0.00498
O4 0.00513 -0.00292 0.00693

O3 moved by -0.00649 0.01352 -0.00001
F1 -0.00109 0.00041 0.00106
F2 0.00013 -0.00023 0.00046
F3 -0.00172 0.00286 -0.00187
F4 -0.00804 -0.00130 0.00910
F5 0.00112 0.00003 0.00170
F6 -0.00077 0.00016 -0.00017
F7 0.00173 0.00163 -0.00078
F8 0.00346 -0.00362 0.00156
F9 -0.00031 0.00053 -0.00098
F10 -0.00087 0.00056 -0.00031
F11 0.00069 -0.00033 -0.00007
F12 -0.01297 -0.00483 0.00205
F13 -0.00123 0.00049 0.00120
F14 0.00109 -0.00028 -0.00029
F15 -0.00242 0.00052 0.00070
F16 0.00052 -0.00048 0.00064
F17 -0.00778 0.00003 0.01135
F18 0.00223 0.00105 0.00292
F19 0.00031 -0.00035 0.00023
F20 -0.00012 0.00038 0.00072
F21 0.00047 0.00043 0.00058
F22 -0.00062 0.00235 -0.00522
F23 -0.00049 -0.00028 0.00024
F24 -0.00043 -0.00024 0.00010
F25 0.00028 -0.00106 0.00013
F26 -0.01728 0.03396 -0.00641
F27 -0.00118 0.00112 0.00021
F28 0.00084 -0.00068 0.00020
Ni1 -0.03380 0.03389 -0.02808
Ni2 -0.00025 0.01194 -0.00375
Ni3 -0.00004 0.00010 -0.00045
Ni4 -0.00899 0.01792 0.00957
Ni5 -0.00004 -0.00009 -0.00017
Ni6 0.00049 -0.00029 -0.00077
Ni7 -0.00260 0.02425 0.01222
Ni8 0.00228 0.00107 0.00064
Fe1 -0.00395 0.01116 -0.00056
Fe2 -0.00007 -0.00006 -0.00022
Fe3 0.00005 0.00006 -0.00083
Fe4 -0.00030 0.00095 -0.00128
Fe5 0.00033 -0.00437 -0.00087
Fe6 0.00141 -0.00318 -0.00072
Fe7 -0.00116 -0.00462 0.00015
Fe8 -0.00002 -0.00001 -0.00014
Fe9 0.00247 0.00362 -0.00332
Fe10 -0.00028 0.00011 -0.00031
O1 0.01689 0.01848 -0.00258
O2 0.00408 -0.00720 0.00547
O3 0.06485 -0.14138 0.00371
O4 0.00310 0.00476 -0.00679

O3 moved by 0.00649 -0.01352 0.00001
F1 -0.00105 0.00072 0.00091
F2 0.00023 -0.00031 0.00000
F3 0.00285 -0.00500 0.00211
F4 0.00659 0.00284 -0.00860
F5 0.00122 -0.00008 0.00123
F6 -0.00092 0.00025 -0.00058
F7 0.00133 0.00275 0.00007
F8 -0.00083 0.00214 -0.00130
F9 -0.00043 0.00005 -0.00110
F10 -0.00072 0.00047 -0.00073
F11 0.00049 -0.00033 -0.00049
F12 0.01284 0.00342 -0.00005
F13 -0.00109 0.00109 0.00001
F14 0.00098 -0.00018 -0.00070
F15 -0.00255 0.00014 0.00007
F16 0.00068 -0.00062 0.00021
F17 0.00954 -0.00006 -0.00876
F18 -0.00112 -0.00115 -0.00204
F19 0.00044 -0.00042 -0.00019
F20 -0.00028 0.00049 0.00029
F21 0.00033 -0.00012 -0.00032
F22 0.00256 -0.00440 0.00558
F23 -0.00042 0.00022 0.00008
F24 -0.00028 -0.00034 -0.00034
F25 0.00017 -0.00089 -0.00032
F26 0.01778 -0.03170 0.00533
F27 -0.00079 0.00039 -0.00007
F28 0.00063 -0.00061 -0.00024
Ni1 0.03084 -0.02957 0.02457
Ni2 0.00386 -0.01201 -0.00115
Ni3 -0.00010 0.00014 0.00037
Ni4 0.00688 -0.01522 -0.00759
Ni5 0.00002 -0.00013 0.00067
Ni6 0.00036 0.00008 0.00023
Ni7 0.00414 -0.02769 -0.01848
Ni8 -0.00314 -0.00088 -0.00112
Fe1 0.00432 -0.00937 -0.00080
Fe2 0.00038 -0.00034 0.00062
Fe3 0.00017 0.00001 0.00006
Fe4 -0.00023 0.00062 -0.00038
Fe5 0.00290 0.00039 0.00004
Fe6 -0.00091 0.00316 0.00089
Fe7 -0.00205 0.00375 -0.00220
Fe8 0.00016 -0.00011 0.00093
Fe9 0.00372 -0.00292 -0.00298
Fe10 -0.00041 0.00020 0.00059
O1 -0.01705 -0.01927 0.00560
O2 -0.00876 0.00386 -0.00452
O3 -0.06434 0.14092 0.00393
O4 -0.00896 -0.00439 0.01065

O3 moved by -0.00111 -0.00084 0.01494
F1 0.00002 0.00000 0.00392
F2 -0.00099 0.00041 0.00330
F3 0.00188 -0.00134 -0.00400
F4 -0.01223 0.01308 0.01721
F5 0.00003 0.00070 0.00462
F6 0.00025 -0.00043 0.00263
F7 0.00014 0.00346 0.00294
F8 0.00601 0.00097 0.00418
F9 -0.00188 0.00114 0.00216
F10 -0.00187 0.00118 0.00249
F11 0.00177 -0.00103 0.00280
F12 -0.00824 0.00572 -0.01648
F13 -0.00039 -0.00049 0.00357
F14 0.00217 -0.00094 0.00263
F15 -0.00128 -0.00045 0.00375
F16 -0.00043 0.00016 0.00344
F17 -0.00824 0.00605 0.01006
F18 0.00123 0.00158 -0.00284
F19 -0.00067 0.00027 0.00314
F20 0.00093 -0.00031 0.00360
F21 -0.00085 0.00102 0.00312
F22 0.00369 -0.00754 0.00767
F23 -0.00123 0.00058 0.00319
F24 -0.00147 0.00047 0.00297
F25 0.00131 -0.00167 0.00289
F26 -0.00575 0.00133 -0.01648
F27 0.00068 0.00059 0.00330
F28 0.00185 -0.00134 0.00310
Ni1 0.02734 -0.01769 0.05122
Ni2 -0.01364 -0.00572 0.03273
Ni3 0.00036 -0.00014 -0.00596
Ni4 -0.00301 0.00288 0.03181
Ni5 -0.00046 0.00014 -0.00564
Ni6 0.00069 -0.00047 -0.00612
Ni7 -0.00120 0.01117 0.02822
Ni8 -0.00292 0.00050 -0.00488
Fe1 -0.01514 -0.00869 0.03904
Fe2 -0.00049 0.00023 -0.00616
Fe3 -0.00076 0.00056 -0.00668
Fe4 0.00061 0.00033 -0.00702
Fe5 0.00250 -0.00252 -0.00510
Fe6 0.00344 -0.00098 -0.00599
Fe7 0.00277 -0.00197 0.01432
Fe8 -0.00071 0.00037 -0.00596
Fe9 0.00282 -0.00068 -0.01000
Fe10 0.00050 -0.00042 -0.00620
O1 0.00335 -0.00824 -0.02491
O2 0.00536 0.00759 0.00957
O3 0.01991 0.01208 -0.18285
O4 -0.00778 -0.01152 0.01369

O3 moved by 0.00111 0.00084 -0.01494
F1 -0.00218 0.00112 -0.00194
F2 0.00136 -0.00095 -0.00282
F3 -0.00057 -0.00074 0.00452
F4 0.01059 -0.01126 -0.01657
F5 0.00228 -0.00074 -0.00169
F6 -0.00194 0.00085 -0.00334
F7 0.00294 0.00095 -0.00365
F8 -0.00328 -0.00233 -0.00382
F9 0.00112 -0.00055 -0.00423
F10 0.00026 -0.00013 -0.00355
F11 -0.00058 0.00037 -0.00336
F12 0.00820 -0.00708 0.01849
F13 -0.00193 0.00206 -0.00235
F14 -0.00009 0.00046 -0.00362
F15 -0.00369 0.00111 -0.00297
F16 0.00164 -0.00126 -0.00256
F17 0.01018 -0.00641 -0.00760
F18 -0.00018 -0.00180 0.00357
F19 0.00143 -0.00104 -0.00308
F20 -0.00135 0.00119 -0.00257
F21 0.00166 -0.00070 -0.00288
F22 -0.00165 0.00534 -0.00717
F23 0.00031 -0.00063 -0.00286
F24 0.00077 -0.00104 -0.00319
F25 -0.00085 -0.00028 -0.00309
F26 0.00649 0.00033 0.01555
F27 -0.00264 0.00092 -0.00314
F28 -0.00036 0.00004 -0.00313
Ni1 -0.03062 0.02223 -0.05440
Ni2 0.01910 0.00668 -0.03881
Ni3 -0.00049 0.00038 0.00585
Ni4 0.00087 -0.00093 -0.03019
Ni5 0.00044 -0.00037 0.00611
Ni6 0.00016 0.00026 0.00556
Ni7 0.00292 -0.01234 -0.03295
Ni8 0.00203 -0.00030 0.00438
Fe1 0.01316 0.00895 -0.03863
Fe2 0.00080 -0.00063 0.00653
Fe3 0.00098 -0.00049 0.00587
Fe4 -0.00112 0.00123 0.00533
Fe5 0.00071 -0.00146 0.00421
Fe6 -0.00294 0.00095 0.00616
Fe7 -0.00591 0.00116 -0.01654
Fe8 0.00085 -0.00049 0.00673
Fe9 0.00337 0.00140 0.00368
Fe10 -0.00118 0.00072 0.00644
O1 -0.00343 0.00754 0.02804
O2 -0.01024 -0.01125 -0.00883
O3 -0.01929 -0.01330 0.18850
O4 0.00190 0.01220 -0.01001

O4 moved by 0.01500 -0.00005 -0.00005
F1 0.00280 -0.00001 0.00720
F2 0.00027 -0.00009 0.00038
F3 0.03161 -0.00117 0.00385
F4 -0.00048 0.00108 -0.00016
F5 0.00117 -0.00003 0.00142
F6 -0.00086 0.00021 -0.00040
F7 0.00462 -0.00442 -0.01132
F8 0.00114 -0.00088 0.00012
F9 -0.00033 0.00027 -0.00107
F10 -0.00078 0.00053 -0.00056
F11 0.00119 -0.00025 -0.00026
F12 0.00541 -0.00121 0.00296
F13 -0.00112 0.00085 0.00059
F14 0.00103 -0.00021 -0.00053
F15 -0.00419 0.00171 -0.00142
F16 0.00027 -0.00057 0.00055
F17 0.00324 -0.01506 0.00100
F18 -0.00032 -0.00030 0.00079
F19 0.00038 -0.00041 0.00002
F20 -0.00020 0.00044 0.00048
F21 -0.00148 0.00235 -0.00062
F22 0.00140 -0.00093 0.00012
F23 -0.00045 -0.00001 0.00009
F24 -0.00037 -0.00030 -0.00017
F25 -0.00001 -0.00140 -0.00050
F26 0.00148 -0.00531 -0.00821
F27 -0.00103 0.00071 0.00005
F28 0.00069 -0.00066 -0.00006
Ni1 0.03332 0.01307 -0.01807
Ni2 0.04644 -0.01770 0.03004
Ni3 -0.00007 0.00012 0.00002
Ni4 0.00209 0.00121 0.00083
Ni5 0.00018 -0.00018 0.00028
Ni6 0.00077 0.00199 -0.00182
Ni7 -0.00237 -0.00071 -0.00215
Ni8 -0.00029 0.00006 -0.00010
Fe1 -0.00144 -0.00173 -0.00078
Fe2 0.00016 -0.00021 0.00026
Fe3 0.00013 -0.00005 -0.00019
Fe4 -0.00400 0.00098 0.00011
Fe5 0.00918 -0.00886 -0.00278
Fe6 0.00007 0.00001 0.00025
Fe7 0.00117 0.01136 0.00514
Fe8 0.00008 -0.00006 0.00046
Fe9 0.01432 0.00594 0.00142
Fe10 -0.00036 0.00016 0.00021
O1 0.00281 0.00709 0.00996
O2 0.00728 0.02232 0.00271
O3 -0.00904 0.00272 -0.00320
O4 -0.14551 -0.01250 -0.01698

O4 moved by -0.01500 0.00005 0.00005
F1 -0.00491 0.00113 -0.00524
F2 0.00005 -0.00048 0.00006
F3 -0.03001 -0.00078 -0.00337
F4 -0.00096 0.00063 0.00057
F5 0.00114 -0.00001 0.00148
F6 -0.00083 0.00020 -0.00034
F7 -0.00162 0.00862 0.01044
F8 0.00153 -0.00055 0.00020
F9 -0.00039 0.00030 -0.00099
F10 -0.00080 0.00051 -0.00049
F11 0.00000 -0.00042 -0.00031
F12 -0.00553 -0.00030 -0.00088
F13 -0.00114 0.00076 0.00065
F14 0.00105 -0.00022 -0.00046
F15 -0.00074 -0.00104 0.00218
F16 0.00094 -0.00053 0.00030
F17 -0.00161 0.01492 0.00177
F18 0.00143 0.00031 -0.00007
F19 0.00036 -0.00039 0.00009
F20 -0.00021 0.00044 0.00053
F21 0.00227 -0.00208 0.00086
F22 0.00066 -0.00106 0.00016
F23 -0.00044 -0.00002 0.00016
F24 -0.00034 -0.00028 -0.00007
F25 0.00047 -0.00057 0.00027
F26 -0.00073 0.00719 0.00739
F27 -0.00095 0.00077 0.00009
F28 0.00071 -0.00067 0.00000
Ni1 -0.03736 -0.01165 0.01928
Ni2 -0.04045 0.01649 -0.03253
Ni3 -0.00004 0.00011 -0.00011
Ni4 -0.00443 -0.00032 0.00007
Ni5 -0.00020 -0.00004 0.00023
Ni6 0.00007 -0.00220 0.00128
Ni7 0.00418 0.00011 -0.00230
Ni8 -0.00064 0.00016 -0.00032
Fe1 0.00137 0.00332 -0.00027
Fe2 0.00016 -0.00019 0.00013
Fe3 0.00009 0.00012 -0.00058
Fe4 0.00346 0.00062 -0.00175
Fe5 -0.00532 0.00530 0.00161
Fe6 0.00044 -0.00003 -0.00010
Fe7 -0.00443 -0.01263 -0.00756
Fe8 0.00006 -0.00006 0.00033
Fe9 -0.00796 -0.00467 -0.00726
Fe10 -0.00033 0.00013 0.00007
O1 -0.00298 -0.00793 -0.00695
O2 -0.01192 -0.02573 -0.00186
O3 0.00725 -0.00285 0.00744
O4 0.13959 0.01555 0.01613

O4 moved by -0.00649 0.01352 -0.00001
F1 0.00046 -0.00084 0.00242
F2 0.00012 -0.00015 0.00039
F3 -0.01144 -0.00550 0.00131
F4 -0.00070 0.00009 0.00005
F5 0.00105 0.00005 0.00174
F6 -0.00076 0.00016 -0.00009
F7 -0.00596 -0.00259 0.00716
F8 0.00137 -0.00102 0.00044
F9 -0.00046 0.00034 -0.00074
F10 -0.00088 0.00059 -0.00025
F11 0.00054 -0.00060 0.00036
F12 -0.00302 0.00106 -0.00121
F13 -0.00103 0.00077 0.00091
F14 0.00114 -0.00029 -0.00022
F15 -0.00346 0.00219 -0.00260
F16 0.00058 -0.00064 0.00065
F17 -0.01787 0.03452 -0.00658
F18 0.00064 0.00032 0.00084
F19 0.00028 -0.00034 0.00033
F20 -0.00011 0.00037 0.00079
F21 0.00367 0.00377 0.00224
F22 0.00098 -0.00068 0.00028
F23 -0.00056 0.00005 0.00042
F24 -0.00045 -0.00024 0.00017
F25 0.00024 -0.00075 0.00013
F26 -0.00567 -0.00057 0.00708
F27 -0.00091 0.00066 0.00035
F28 0.00083 -0.00072 0.00026
Ni1 -0.00300 0.01460 -0.00179
Ni2 -0.03060 0.02919 -0.02873
Ni3 -0.00002 0.00009 -0.00059
Ni4 -0.00196 0.00339 -0.00072
Ni5 -0.00011 -0.00010 -0.00026
Ni6 0.00188 0.00020 0.00036
Ni7 0.00241 -0.00452 -0.00044
Ni8 -0.00030 0.00000 -0.00078
Fe1 -0.00139 -0.00123 -0.00021
Fe2 0.00008 -0.00017 -0.00040
Fe3 -0.00010 0.00022 -0.00101
Fe4 0.00129 -0.00128 -0.00213
Fe5 -0.00399 0.00624 0.00100
Fe6 0.00024 0.00003 -0.00056
Fe7 0.00316 0.03033 0.01751
Fe8 0.00001 -0.00001 -0.00019
Fe9 0.00247 0.03970 0.03350
Fe10 -0.00026 0.00010 -0.00045
O1 0.00740 -0.00481 0.00902
O2 0.01450 0.01630 -0.00510
O3 0.00531 0.00465 -0.00575
O4 0.04432 -0.16292 -0.02897

O4 moved by 0.00649 -0.01352 0.00001
F1 -0.00252 0.00195 -0.00028
F2 0.00021 -0.00041 0.00007
F3 0.01266 0.00343 -0.00096
F4 -0.00073 0.00162 0.00037
F5 0.00126 -0.00009 0.00116
F6 -0.00094 0.00026 -0.00063
F7 0.00906 0.00706 -0.00793
F8 0.00130 -0.00042 -0.00013
F9 -0.00027 0.00023 -0.00133
F10 -0.00072 0.00045 -0.00082
F11 0.00064 -0.00008 -0.00093
F12 0.00299 -0.00241 0.00324
F13 -0.00126 0.00083 0.00032
F14 0.00094 -0.00016 -0.00079
F15 -0.00148 -0.00152 0.00334
F16 0.00064 -0.00047 0.00022
F17 0.01957 -0.03500 0.00941
F18 0.00048 -0.00031 -0.00011
F19 0.00047 -0.00046 -0.00024
F20 -0.00031 0.00051 0.00023
F21 -0.00284 -0.00362 -0.00205
F22 0.00107 -0.00133 0.00000
F23 -0.00035 -0.00009 -0.00015
F24 -0.00025 -0.00034 -0.00041
F25 0.00023 -0.00121 -0.00037
F26 0.00631 0.00220 -0.00790
F27 -0.00107 0.00084 -0.00021
F28 0.00061 -0.00060 -0.00032
Ni1 0.00240 -0.01128 0.00036
Ni2 0.03644 -0.02982 0.02593
Ni3 -0.00011 0.00015 0.00050
Ni4 -0.00037 -0.00250 0.00162
Ni5 0.00009 -0.00013 0.00077
Ni6 -0.00106 -0.00035 -0.00087
Ni7 -0.00044 0.00410 -0.00400
Ni8 -0.00061 0.00022 0.00036
Fe1 0.00135 0.00282 -0.00081
Fe2 0.00023 -0.00023 0.00079
Fe3 0.00032 -0.00014 0.00024
Fe4 -0.00183 0.00283 0.00046
Fe5 0.00727 -0.01017 -0.00190
Fe6 0.00027 -0.00005 0.00071
Fe7 -0.00563 -0.02867 -0.01775
Fe8 0.00013 -0.00011 0.00099
Fe9 0.00284 -0.04087 -0.04221
Fe10 -0.00042 0.00020 0.00073
O1 -0.00750 0.00390 -0.00605
O2 -0.01925 -0.01978 0.00599
O3 -0.00730 -0.00480 0.01010
O4 -0.05255 0.16380 0.03121

O4 moved by -0.00111 -0.00084 0.01494
F1 0.00565 -0.00009 0.00895
F2 -0.00114 0.00068 0.00330
F3 -0.00460 0.00463 -0.01499
F4 -0.00205 0.00192 0.00330
F5 0.00002 0.00072 0.00461
F6 0.00022 -0.00041 0.00266
F7 -0.01179 0.00777 0.01540
F8 0.00240 -0.00134 0.00296
F9 -0.00152 0.00100 0.00213
F10 -0.00187 0.00120 0.00246
F11 0.00151 -0.00171 0.00295
F12 0.00057 -0.00242 -0.00283
F13 -0.00001 0.00013 0.00371
F14 0.00218 -0.00094 0.00261
F15 -0.00209 -0.00257 0.00231
F16 -0.00025 -0.00013 0.00339
F17 -0.00419 0.00038 -0.01293
F18 -0.00089 0.00057 0.00326
F19 -0.00067 0.00026 0.00317
F20 0.00092 -0.00030 0.00360
F21 0.00233 0.00201 -0.00314
F22 0.00233 -0.00184 0.00357
F23 -0.00149 0.00068 0.00321
F24 -0.00147 0.00046 0.00297
F25 0.00153 -0.00104 0.00269
F26 -0.00562 0.00593 0.00563
F27 0.00015 0.00000 0.00323
F28 0.00186 -0.00135 0.00309
Ni1 -0.02554 -0.01035 0.04125
Ni2 0.03513 -0.01911 0.05261
Ni3 0.00036 -0.00015 -0.00596
Ni4 -0.00126 0.00007 -0.00554
Ni5 -0.00044 0.00007 -0.00569
Ni6 -0.00020 0.00180 -0.00469
Ni7 0.00267 -0.00104 0.01157
Ni8 -0.00023 -0.00028 -0.00606
Fe1 0.00153 0.00044 -0.00594
Fe2 -0.00058 0.00019 -0.00618
Fe3 -0.00078 0.00066 -0.00668
Fe4 0.00173 -0.00203 -0.00694
Fe5 0.00357 0.00454 0.02431
Fe6 0.00119 -0.00038 -0.00612
Fe7 0.00130 0.01779 0.02131
Fe8 -0.00065 0.00042 -0.00597
Fe9 0.00577 0.03196 0.05071
Fe10 0.00050 -0.00042 -0.00618
O1 0.00917 0.00949 0.01075
O2 -0.00054 -0.00731 -0.02313
O3 -0.00551 -0.01281 0.01416
O4 -0.00924 -0.02779 -0.19285

O4 moved by 0.00111 0.00084 -0.01494
F1 -0.00794 0.00122 -0.00705
F2 0.00148 -0.00127 -0.00286
F3 0.00581 -0.00671 0.01532
F4 0.00063 -0.00022 -0.00291
F5 0.00229 -0.00076 -0.00174
F6 -0.00193 0.00085 -0.00339
F7 0.01526 -0.00365 -0.01655
F8 0.00028 -0.00010 -0.00268
F9 0.00080 -0.00043 -0.00420
F10 0.00027 -0.00015 -0.00355
F11 -0.00032 0.00104 -0.00354
F12 -0.00078 0.00101 0.00461
F13 -0.00226 0.00148 -0.00249
F14 -0.00009 0.00051 -0.00364
F15 -0.00292 0.00336 -0.00161
F16 0.00148 -0.00098 -0.00252
F17 0.00588 -0.00047 0.01572
F18 0.00203 -0.00058 -0.00254
F19 0.00143 -0.00106 -0.00306
F20 -0.00135 0.00120 -0.00260
F21 -0.00160 -0.00173 0.00351
F22 -0.00029 -0.00016 -0.00328
F23 0.00059 -0.00071 -0.00299
F24 0.00077 -0.00104 -0.00324
F25 -0.00107 -0.00095 -0.00296
F26 0.00611 -0.00398 -0.00634
F27 -0.00214 0.00148 -0.00309
F28 -0.00044 0.00002 -0.00318
Ni1 0.02270 0.01239 -0.04125
Ni2 -0.02869 0.01784 -0.05556
Ni3 -0.00048 0.00038 0.00590
Ni4 -0.00107 0.00080 0.00646
Ni5 0.00042 -0.00029 0.00623
Ni6 0.00110 -0.00205 0.00413
Ni7 -0.00088 0.00058 -0.01583
Ni8 -0.00070 0.00050 0.00566
Fe1 -0.00153 0.00114 0.00494
Fe2 0.00090 -0.00059 0.00661
Fe3 0.00100 -0.00059 0.00594
Fe4 -0.00230 0.00364 0.00534
Fe5 0.00017 -0.00807 -0.02574
Fe6 -0.00068 0.00036 0.00630
Fe7 -0.00423 -0.01784 -0.02352
Fe8 0.00079 -0.00055 0.00680
Fe9 -0.00006 -0.03399 -0.05877
Fe10 -0.00119 0.00072 0.00650
O1 -0.00909 -0.01025 -0.00768
O2 -0.00414 0.00413 0.02421
O3 0.00352 0.01234 -0.00957
O4 0.00248 0.03215 0.19568
```

### The modes' shifts

Each relaxed mode's eigenvector was applied to the two cells' dynamical matrices, which gives its frequency in each to first order and keeps the modes paired. The bulk modulus from the two cells is 2.3591/0.02400 = 98.3 GPa. For the highest mode the slope is (588.48 − 579.43)/2.3591 = 3.83 cm⁻¹ per GPa, and its Grüneisen parameter, the modulus times the slope over the frequency, is 98.3 × 3.83/584.0 = 0.65. An error bar is half the difference between the slopes from squeezing and from stretching, so it holds both the noise and the curvature.

| cm⁻¹ | Symmetry | Squeezed | Stretched | Slope (cm⁻¹ per GPa) | Grüneisen parameter | Kinetic energy and motion |
| --- | --- | --- | --- | --- | --- | --- |
| 42.41 | A | 42.15 | 42.69 | -0.23 ± 0.01 | -0.53 | Ni 34%, Fe 31%, F 30% |
| 51.09 | A | 51.11 | 50.98 | 0.05 ± 0.04 | 0.10 | Fe 40%, F 38%, Ni 22% |
| 64.18 | A | 65.39 | 63.20 | 0.93 ± 0.09 | 1.42 | F 41%, Fe 30%, Ni 28% |
| 69.87 | A | 70.87 | 69.02 | 0.78 ± 0.06 | 1.10 | F 33%, Fe 31%, Ni 29% |
| 75.19 | A | 75.56 | 75.80 | -0.10 ± 0.42 | -0.13 | F 48%, Fe 25%, Ni 24% |
| 83.31 | A | 84.47 | 83.14 | 0.56 ± 0.42 | 0.67 | F 54%, Fe 23%, Ni 22% |
| 87.34 | A | 88.52 | 87.25 | 0.54 ± 0.45 | 0.61 | F 57%, Ni 21%, Fe 21% |
| 95.58 | A | 96.64 | 95.22 | 0.60 ± 0.29 | 0.62 | F 58%, Fe 33% |
| 98.23 | A | 98.74 | 98.05 | 0.29 ± 0.14 | 0.29 | F 43%, Fe 42% |
| 103.39 | A | 104.66 | 103.10 | 0.66 ± 0.41 | 0.63 | F 66%, Fe 24% |
| 103.79 | A | 103.85 | 104.44 | -0.25 ± 0.31 | -0.23 | F 58%, Fe 29% |
| 107.87 | A | 109.35 | 107.05 | 0.97 ± 0.27 | 0.89 | F 63%, Ni 19%, Fe 17% |
| 111.42 | A | 111.11 | 112.22 | -0.47 ± 0.22 | -0.41 | F 54%, Fe 33% |
| 113.58 | A | 114.42 | 113.43 | 0.42 ± 0.29 | 0.36 | F 66%, Fe 19% |
| 115.58 | A | 116.65 | 115.26 | 0.59 ± 0.31 | 0.50 | F 63%, Fe 26% |
| 117.35 | A | 118.84 | 116.70 | 0.91 ± 0.35 | 0.76 | F 66%, Fe 18%, Ni 15% |
| 123.43 | A | 123.19 | 123.87 | -0.29 ± 0.10 | -0.23 | F 39%, Fe 39%, Ni 21% |
| 124.83 | A | 124.84 | 125.12 | -0.12 ± 0.13 | -0.09 | F 43%, Fe 35%, Ni 22% |
| 125.36 | A | 125.49 | 125.29 | 0.09 ± 0.03 | 0.07 | Fe 53%, F 28%, Ni 18% |
| 127.65 | A | 127.95 | 127.40 | 0.23 ± 0.03 | 0.18 | Fe 49%, Ni 25%, F 25% |
| 130.19 | A | 130.35 | 130.13 | 0.09 ± 0.05 | 0.07 | Fe 48%, F 26%, Ni 25% |
| 138.79 | A | 139.17 | 138.48 | 0.29 ± 0.03 | 0.21 | Fe 48%, Ni 26%, F 26% |
| 141.24 | A | 141.20 | 141.41 | -0.09 ± 0.06 | -0.06 | Fe 45%, F 29%, Ni 23% |
| 145.23 | A | 144.09 | 146.69 | -1.10 ± 0.16 | -0.74 | F 74%, Fe 16% |
| 147.46 | A | 146.33 | 148.85 | -1.07 ± 0.13 | -0.71 | F 84% |
| 152.62 | A | 152.89 | 152.47 | 0.18 ± 0.06 | 0.11 | Fe 45%, F 37%, Ni 18% |
| 153.79 | A | 153.97 | 153.85 | 0.05 ± 0.11 | 0.03 | F 53%, Fe 30%, Ni 16% |
| 155.35 | A | 156.12 | 154.82 | 0.55 ± 0.10 | 0.35 | F 52%, Ni 26%, Fe 21% |
| 155.61 | A | 155.65 | 155.69 | -0.02 ± 0.06 | -0.01 | Fe 41%, F 36%, Ni 22% |
| 158.20 | A | 158.19 | 158.36 | -0.07 ± 0.07 | -0.05 | F 39%, Fe 38%, Ni 23% |
| 161.83 | A | 162.26 | 161.57 | 0.29 ± 0.07 | 0.18 | Fe 33%, F 33%, Ni 32% |
| 162.85 | A | 162.59 | 163.28 | -0.29 ± 0.08 | -0.18 | F 45%, Fe 38%, Ni 17% |
| 163.05 | A | 163.52 | 162.72 | 0.34 ± 0.06 | 0.20 | F 40%, Fe 32%, Ni 25% |
| 165.56 | A | 165.64 | 165.60 | 0.02 ± 0.05 | 0.01 | F 42%, Fe 29%, Ni 26% |
| 167.14 | A | 167.39 | 166.97 | 0.18 ± 0.04 | 0.11 | Ni 50%, F 27%, Fe 16% |
| 169.56 | A | 169.74 | 169.62 | 0.05 ± 0.10 | 0.03 | F 62%, Fe 25% |
| 172.89 | A | 173.70 | 172.29 | 0.60 ± 0.09 | 0.34 | F 52%, Fe 25%, Ni 20% |
| 173.58 | A | 174.36 | 173.05 | 0.55 ± 0.10 | 0.31 | F 45%, Ni 27%, Fe 26% |
| 175.48 | A | 175.86 | 175.21 | 0.28 ± 0.04 | 0.16 | Fe 44%, F 32%, Ni 23% |
| 177.27 | A | 177.68 | 176.99 | 0.29 ± 0.05 | 0.16 | Ni 39%, F 30%, Fe 28% |
| 178.20 | A | 178.65 | 177.94 | 0.30 ± 0.09 | 0.17 | F 43%, Fe 31%, Ni 25% |
| 180.76 | A | 181.62 | 180.10 | 0.64 ± 0.08 | 0.35 | F 44%, Fe 44% |
| 182.25 | A | 183.82 | 180.85 | 1.26 ± 0.06 | 0.68 | F 38%, Fe 38%, Ni 22% |
| 184.68 | A | 185.37 | 184.10 | 0.54 ± 0.05 | 0.29 | Fe 43%, F 34%, Ni 22% |
| 187.83 | A | 188.93 | 187.18 | 0.74 ± 0.19 | 0.39 | F 58%, Fe 22%, Ni 19% |
| 189.80 | A | 191.74 | 188.11 | 1.54 ± 0.09 | 0.80 | F 39%, Ni 35%, Fe 25% |
| 195.26 | A | 196.49 | 194.30 | 0.93 ± 0.10 | 0.47 | F 53%, Fe 24%, Ni 22% |
| 197.66 | A | 199.73 | 196.08 | 1.55 ± 0.19 | 0.77 | F 61%, Fe 25% |
| 201.31 | A | 203.66 | 199.57 | 1.73 ± 0.24 | 0.85 | F 63%, Fe 25% |
| 201.61 | A | 203.12 | 200.60 | 1.07 ± 0.20 | 0.52 | F 66%, Fe 20% |
| 205.01 | A | 206.24 | 204.16 | 0.88 ± 0.16 | 0.42 | F 62%, Fe 20%, Ni 18% |
| 206.94 | A | 209.21 | 205.00 | 1.78 ± 0.12 | 0.85 | F 46%, Ni 29%, Fe 24% |
| 210.24 | A | 213.25 | 207.86 | 2.29 ± 0.24 | 1.07 | F 57%, Fe 28% |
| 218.87 | A | 221.12 | 217.07 | 1.72 ± 0.18 | 0.77 | F 71%, Ni 19% |
| 219.28 | A | 221.76 | 217.23 | 1.92 ± 0.16 | 0.86 | F 61%, Ni 28% |
| 227.28 | A | 231.00 | 223.72 | 3.09 ± 0.03 | 1.33 | F 39%, Ni 31%, Fe 30% |
| 229.47 | A | 232.28 | 226.92 | 2.27 ± 0.08 | 0.97 | F 54%, Fe 29% |
| 235.53 | A | 238.18 | 233.37 | 2.04 ± 0.19 | 0.85 | F 80% |
| 238.58 | A | 241.28 | 236.06 | 2.21 ± 0.05 | 0.91 | F 60%, Ni 19%, Fe 19% |
| 241.95 | A | 245.43 | 238.67 | 2.86 ± 0.05 | 1.16 | F 58%, Fe 22%, Ni 18% |
| 244.10 | A | 246.01 | 242.33 | 1.56 ± 0.04 | 0.63 | F 68%, Ni 21% |
| 245.73 | A | 248.33 | 243.25 | 2.15 ± 0.02 | 0.86 | F 67%, Ni 17%; stretches Ni–F |
| 247.87 | A | 250.10 | 245.79 | 1.83 ± 0.04 | 0.73 | F 55%, Ni 29% |
| 253.99 | A | 255.98 | 252.04 | 1.67 ± 0.01 | 0.64 | F 76%; stretches Ni–F |
| 254.85 | A | 256.92 | 252.87 | 1.71 ± 0.02 | 0.66 | F 52%, Fe 25%, Ni 18% |
| 257.01 | A | 258.97 | 255.13 | 1.63 ± 0.02 | 0.62 | F 69% |
| 260.77 | A | 262.53 | 259.02 | 1.49 ± 0.02 | 0.56 | Fe 39%, Ni 36%, F 24% |
| 265.76 | A | 268.32 | 263.33 | 2.12 ± 0.03 | 0.78 | F 44%, Ni 27%, Fe 26% |
| 267.16 | A | 270.40 | 263.98 | 2.72 ± 0.02 | 1.00 | F 45%, Fe 31%, Ni 23% |
| 268.88 | A | 272.23 | 265.69 | 2.77 ± 0.04 | 1.01 | F 41%, Ni 30%, Fe 28% |
| 270.45 | A | 274.32 | 266.40 | 3.36 ± 0.13 | 1.22 | F 60%, Fe 24%, Ni 15% |
| 271.33 | A | 274.10 | 268.59 | 2.34 ± 0.02 | 0.85 | F 51%, Fe 23%, Ni 22% |
| 274.21 | A | 278.17 | 270.22 | 3.37 ± 0.06 | 1.21 | Fe 40%, Ni 35%, F 24% |
| 275.91 | A | 280.09 | 271.71 | 3.55 ± 0.06 | 1.27 | F 52%, Fe 32%, Ni 15% |
| 277.79 | A | 282.17 | 273.27 | 3.77 ± 0.12 | 1.33 | F 64%, Ni 18%, Fe 18% |
| 280.84 | A | 285.46 | 276.11 | 3.96 ± 0.11 | 1.39 | F 68%, Fe 17% |
| 283.89 | A | 287.98 | 279.73 | 3.50 ± 0.08 | 1.21 | F 38%, Fe 33%, Ni 28% |
| 284.05 | A | 288.71 | 279.34 | 3.97 ± 0.08 | 1.37 | F 59%, Fe 27% |
| 285.62 | A | 290.99 | 280.10 | 4.62 ± 0.13 | 1.59 | F 93% |
| 288.72 | A | 293.72 | 283.58 | 4.30 ± 0.12 | 1.46 | F 61%, Fe 25% |
| 289.35 | A | 293.76 | 284.89 | 3.76 ± 0.08 | 1.28 | F 65%, Fe 17% |
| 294.12 | A | 299.41 | 288.72 | 4.53 ± 0.12 | 1.51 | F 72%, Fe 16% |
| 295.37 | A | 300.85 | 289.81 | 4.68 ± 0.11 | 1.56 | F 67%, Fe 20% |
| 298.70 | A | 303.12 | 294.27 | 3.75 ± 0.06 | 1.23 | F 44%, Ni 26%, Fe 24% |
| 304.12 | A | 309.24 | 298.96 | 4.35 ± 0.08 | 1.41 | F 57%, Fe 20%, Ni 17% |
| 307.84 | A | 313.20 | 302.44 | 4.56 ± 0.08 | 1.46 | F 44%, Fe 27%, Ni 25% |
| 308.12 | A | 313.26 | 302.96 | 4.37 ± 0.08 | 1.39 | Fe 34%, F 32%, Ni 30% |
| 313.99 | A | 319.31 | 308.60 | 4.54 ± 0.09 | 1.42 | F 51%, Fe 25%, Ni 20% |
| 317.69 | A | 320.84 | 314.64 | 2.63 ± 0.01 | 0.81 | F 51%, Ni 21% |
| 319.42 | A | 325.16 | 313.51 | 4.94 ± 0.15 | 1.52 | F 53%, Fe 25%, Ni 20% |
| 324.68 | A | 329.28 | 320.04 | 3.92 ± 0.08 | 1.19 | F 63%, Ni 20% |
| 325.93 | A | 330.19 | 321.71 | 3.59 ± 0.04 | 1.08 | F 60%, Ni 19%, Fe 16% |
| 327.99 | A | 333.69 | 322.10 | 4.91 ± 0.15 | 1.47 | F 68%, Fe 25% |
| 332.17 | A | 338.06 | 326.11 | 5.07 ± 0.14 | 1.50 | F 70%, Fe 19% |
| 337.28 | A | 343.13 | 331.24 | 5.04 ± 0.16 | 1.47 | F 72%, Fe 21% |
| 343.28 | A | 349.84 | 336.61 | 5.61 ± 0.13 | 1.61 | F 69%, Fe 22% |
| 345.34 | A | 351.63 | 338.96 | 5.37 ± 0.12 | 1.53 | F 75%, Fe 16% |
| 348.57 | A | 354.26 | 342.81 | 4.85 ± 0.10 | 1.37 | F 72%; stretches Ni–F |
| 351.36 | A | 357.94 | 344.64 | 5.64 ± 0.15 | 1.58 | F 80% |
| 353.71 | A | 359.70 | 347.60 | 5.13 ± 0.12 | 1.43 | F 80% |
| 355.08 | A | 360.74 | 349.35 | 4.83 ± 0.11 | 1.34 | F 69%; stretches Ni–F |
| 356.05 | A | 361.81 | 350.10 | 4.97 ± 0.15 | 1.37 | F 78% |
| 356.94 | A | 363.12 | 350.61 | 5.31 ± 0.14 | 1.46 | F 77% |
| 360.04 | A | 365.08 | 355.04 | 4.25 ± 0.05 | 1.16 | F 52%, O 24%, Ni 16%; stretches Ni–F |
| 360.77 | A | 366.87 | 354.49 | 5.25 ± 0.16 | 1.43 | F 80%, Fe 15% |
| 365.87 | A | 372.43 | 359.05 | 5.67 ± 0.19 | 1.52 | F 69%, Ni 23%; stretches Ni–F |
| 369.08 | A | 377.06 | 360.78 | 6.90 ± 0.24 | 1.84 | F 81%; stretches Ni–F |
| 370.41 | A | 377.36 | 363.22 | 5.99 ± 0.19 | 1.59 | F 75%, Ni 18%; stretches Ni–F |
| 373.04 | A | 379.23 | 366.79 | 5.27 ± 0.10 | 1.39 | F 62%, O 18%; stretches Ni–F |
| 375.88 | A | 382.26 | 369.42 | 5.44 ± 0.12 | 1.42 | F 66%; stretches Ni–F |
| 378.46 | A | 385.58 | 371.08 | 6.14 ± 0.20 | 1.60 | F 73%; stretches Ni–F |
| 383.53 | A | 390.33 | 376.60 | 5.82 ± 0.14 | 1.49 | F 65%, O 21%; stretches Ni–F |
| 386.65 | A | 393.98 | 379.07 | 6.32 ± 0.20 | 1.61 | F 81%; stretches Ni–F |
| 386.90 | A | 394.67 | 379.06 | 6.62 ± 0.13 | 1.68 | F 57%, O 27%; stretches Ni–F |
| 392.86 | A | 402.03 | 383.30 | 7.94 ± 0.28 | 1.99 | F 80%; stretches Ni–F |
| 396.65 | A | 405.95 | 386.98 | 8.04 ± 0.28 | 1.99 | F 77%; stretches Ni–F |
| 397.59 | A | 406.27 | 388.73 | 7.43 ± 0.18 | 1.84 | F 57%, O 29%; stretches Ni–F |
| 399.42 | A | 408.29 | 390.40 | 7.58 ± 0.18 | 1.87 | F 66%, O 19%; stretches Ni–F |
| 406.19 | A | 412.83 | 399.35 | 5.72 ± 0.17 | 1.38 | F 57%, O 29% |
| 410.56 | A | 419.34 | 401.49 | 7.57 ± 0.24 | 1.81 | F 73%; stretches Ni–F |
| 414.62 | A | 423.25 | 405.60 | 7.48 ± 0.27 | 1.77 | F 76%; stretches Ni–F |
| 418.25 | A | 426.65 | 409.53 | 7.26 ± 0.24 | 1.71 | F 86%; stretches Ni–F |
| 423.48 | A | 431.84 | 414.79 | 7.23 ± 0.25 | 1.68 | F 69%; stretches Ni–F |
| 423.98 | A | 432.50 | 415.12 | 7.37 ± 0.25 | 1.71 | F 74%; stretches Ni–F |
| 429.39 | A | 437.50 | 420.99 | 7.00 ± 0.23 | 1.60 | F 77%; stretches Ni–F |
| 432.35 | A | 437.45 | 427.22 | 4.33 ± 0.07 | 0.99 | O 54%, F 28%, Ni 16% |
| 434.36 | A | 442.73 | 425.59 | 7.26 ± 0.28 | 1.64 | F 81%; stretches Ni–F |
| 441.46 | A | 449.68 | 433.14 | 7.01 ± 0.15 | 1.56 | F 47%, O 40%; stretches Fe–O and Ni–F |
| 452.72 | A | 457.44 | 447.96 | 4.02 ± 0.07 | 0.87 | O 61%, F 24% |
| 455.03 | A | 464.26 | 445.35 | 8.01 ± 0.31 | 1.73 | F 75%; stretches Ni–F |
| 458.93 | A | 467.52 | 449.97 | 7.44 ± 0.27 | 1.59 | F 80%; stretches Ni–F |
| 462.24 | A | 469.69 | 454.51 | 6.43 ± 0.21 | 1.37 | F 73%, O 17%; stretches Ni–F |
| 466.13 | A | 473.34 | 458.69 | 6.21 ± 0.19 | 1.31 | F 63%, O 26%; stretches Ni–F |
| 469.70 | A | 477.18 | 461.88 | 6.48 ± 0.24 | 1.36 | F 81%; stretches Ni–F |
| 473.31 | A | 480.58 | 465.76 | 6.28 ± 0.21 | 1.30 | F 71%, O 20% |
| 477.53 | A | 483.66 | 471.22 | 5.27 ± 0.15 | 1.09 | F 60%, O 32% |
| 482.02 | A | 489.15 | 474.77 | 6.10 ± 0.14 | 1.24 | F 55%, O 37% |
| 487.94 | A | 492.39 | 483.47 | 3.78 ± 0.07 | 0.76 | O 64%, F 26%; stretches Fe–O |
| 514.21 | A | 521.53 | 506.49 | 6.38 ± 0.27 | 1.22 | F 98%; stretches Ni–F |
| 517.20 | A | 524.56 | 509.41 | 6.42 ± 0.28 | 1.22 | F 92%; stretches Ni–F |
| 520.84 | A | 528.41 | 512.88 | 6.58 ± 0.27 | 1.24 | F 87%; stretches Ni–F |
| 526.53 | A | 534.27 | 518.40 | 6.73 ± 0.27 | 1.26 | F 80%; stretches Ni–F |
| 531.39 | A | 538.72 | 523.86 | 6.30 ± 0.18 | 1.17 | F 52%, O 34% |
| 531.79 | A | 538.91 | 524.55 | 6.09 ± 0.14 | 1.13 | O 48%, F 41% |
| 549.14 | A | 554.55 | 543.80 | 4.56 ± 0.04 | 0.82 | O 85%; stretches Fe–O |
| 560.87 | A | 565.91 | 555.82 | 4.28 ± 0.07 | 0.75 | O 68%, F 17%; stretches Fe–O |
| 583.96 | A | 588.48 | 579.43 | 3.83 ± 0.06 | 0.65 | O 84%; stretches Fe–O |

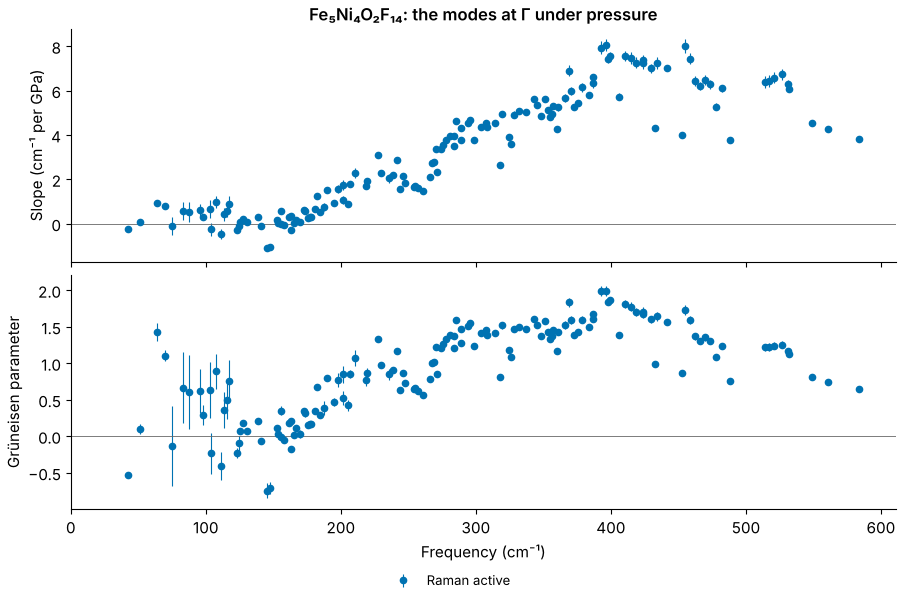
The slope with pressure (top) and the Grüneisen parameter (bottom) of each mode at Γ of ordering F1-420 (P1). An error bar is half the difference between the slopes from squeezing and from stretching.

The error bars are numerical, and rounded up. They leave out the functional's own error, which is usually the larger, and all effects of temperature.

```
Our DFT code, r²SCAN+rVV10+U with spin, the forces in the squeezed cell: 50 atoms (P1 at rest), 5×5×2 k-points, 500 eV, 43 s (median of 301 runs) on one NVIDIA GB200 GPU
Our DFT code, r²SCAN+rVV10+U with spin, the forces in the stretched cell: 50 atoms (P1 at rest), 5×5×2 k-points, 500 eV, 44 s (median of 301 runs) on one NVIDIA GB200 GPU
```

## The linear electro-optic effect: polymorph F1 of Fe5Ni4O2F14

### Ordering F1-420 (P1)

It stands for 56% of the polymorph at 300 K. Its modes are its own, so what follows isn't averaged with other orderings.

The modes are from r²SCAN+rVV10 with a Hubbard U of 2.67 eV on Fe and 3.56 eV on Ni, and the response to a field from HSE06, in our DFT code. In the relaxation for these runs 1 Fe–Fe distance in the cell grew from 2.37 to 2.72 Å, so the results are of another bonding state than the one that they started from. The log of the vibrations tells of the spins and the U.

A field changes the inverse of ε∞ by r times the field, which is the linear electro-optic effect. In a field too fast for the crystal to change its shape, r has two parts. The electrons' is −4d/n⁴ along a principal axis, from the second-harmonic tensor d that was calculated for the second harmonics, in HSE06. In pm/V, with the light's pairs xx, yy, zz, yz, xz and xy as rows and the field along x, y and z as columns, it is:

```
 0.120  -0.031  -0.109
-0.060  -0.171  -0.127
 0.131  -0.082  -0.309
-0.028  -0.136  -0.080
-0.114  -0.028   0.128
-0.034  -0.058  -0.024
```

The ions' part comes from modes that both carry a dipole p and have a Raman tensor R. A field E moves the mode by p·E/ω², which changes ε∞ by 4πR/V times that. The dipoles and tensors are those calculated for the infrared and Raman spectra. The tensors are from frozen modes in HSE06, in version 0.2.0. Each mode gives the following to r₃₃, the largest entry of the whole, and to its own largest entry, in pm/V:

| cm⁻¹ | Symmetry | Size of p (e/√amu) | Size of R (Å²/√amu) | To r₃₃ | Its largest |
| --- | --- | --- | --- | --- | --- |
| 42.4 | A | 0.0111 | 0.029 | -0.0038 | 0.0048 |
| 51.1 | A | 0.0157 | 0.047 | -0.0032 | 0.0133 |
| 64.2 | A | 0.0038 | 0.079 | -0.0027 | 0.0028 |
| 69.9 | A | 0.0069 | 0.049 | -0.0010 | 0.0036 |
| 75.2 | A | 0.0377 | 0.059 | 0.0025 | 0.0151 |
| 83.3 | A | 0.0331 | 0.095 | 0.0071 | 0.0229 |
| 87.3 | A | 0.0229 | 0.127 | 0.0044 | 0.0187 |
| 95.6 | A | 0.0426 | 0.077 | 0.0001 | 0.0151 |
| 98.2 | A | 0.0268 | 0.088 | 0.0008 | 0.0083 |
| 103.4 | A | 0.0409 | 0.079 | -0.0160 | 0.0160 |
| 103.8 | A | 0.0176 | 0.054 | 0.0024 | 0.0045 |
| 107.9 | A | 0.0335 | 0.098 | -0.0003 | 0.0112 |
| 111.4 | A | 0.0230 | 0.057 | 0.0011 | 0.0045 |
| 113.6 | A | 0.0325 | 0.049 | -0.0033 | 0.0057 |
| 115.6 | A | 0.0478 | 0.078 | -0.0071 | 0.0136 |
| 117.3 | A | 0.0576 | 0.080 | 0.0071 | 0.0184 |
| 123.4 | A | 0.0750 | 0.066 | -0.0006 | 0.0138 |
| 124.8 | A | 0.0372 | 0.062 | -0.0001 | 0.0073 |
| 125.4 | A | 0.0811 | 0.137 | -0.0011 | 0.0257 |
| 127.6 | A | 0.0621 | 0.119 | 0.0082 | 0.0187 |
| 130.2 | A | 0.0302 | 0.071 | 0.0011 | 0.0041 |
| 138.8 | A | 0.1487 | 0.079 | -0.0015 | 0.0234 |
| 141.2 | A | 0.0892 | 0.206 | 0.0302 | 0.0391 |
| 145.2 | A | 0.1957 | 0.039 | -0.0265 | 0.0265 |
| 147.5 | A | 0.0570 | 0.052 | 0.0013 | 0.0047 |
| 152.6 | A | 0.1081 | 0.074 | 0.0024 | 0.0195 |
| 153.8 | A | 0.1153 | 0.141 | 0.0047 | 0.0270 |
| 155.3 | A | 0.1048 | 0.052 | 0.0000 | 0.0109 |
| 155.6 | A | 0.1557 | 0.064 | -0.0116 | 0.0220 |
| 158.2 | A | 0.1918 | 0.118 | 0.0080 | 0.0471 |
| 161.8 | A | 0.0575 | 0.262 | 0.0146 | 0.0245 |
| 162.9 | A | 0.2210 | 0.129 | -0.0762 | 0.0762 |
| 163.0 | A | 0.0851 | 0.076 | -0.0131 | 0.0131 |
| 165.6 | A | 0.0807 | 0.065 | -0.0029 | 0.0091 |
| 167.1 | A | 0.1421 | 0.095 | -0.0077 | 0.0298 |
| 169.6 | A | 0.1247 | 0.050 | 0.0051 | 0.0090 |
| 172.9 | A | 0.3583 | 0.120 | 0.0934 | 0.0934 |
| 173.6 | A | 0.1235 | 0.052 | 0.0010 | 0.0095 |
| 175.5 | A | 0.1975 | 0.094 | 0.0371 | 0.0371 |
| 177.3 | A | 0.1490 | 0.118 | -0.0293 | 0.0293 |
| 178.2 | A | 0.2459 | 0.083 | -0.0064 | 0.0223 |
| 180.8 | A | 0.2427 | 0.144 | 0.0333 | 0.0476 |
| 182.2 | A | 0.2494 | 0.189 | 0.0635 | 0.0635 |
| 184.7 | A | 0.1986 | 0.172 | -0.0058 | 0.0524 |
| 187.8 | A | 0.2187 | 0.101 | 0.0032 | 0.0301 |
| 189.8 | A | 0.0884 | 0.131 | 0.0177 | 0.0177 |
| 195.3 | A | 0.2267 | 0.185 | 0.0240 | 0.0510 |
| 197.7 | A | 0.4144 | 0.075 | -0.0285 | 0.0350 |
| 201.3 | A | 0.2473 | 0.162 | -0.0658 | 0.0658 |
| 201.6 | A | 0.4666 | 0.105 | -0.0533 | 0.0609 |
| 205.0 | A | 0.4200 | 0.087 | -0.0017 | 0.0273 |
| 206.9 | A | 0.1478 | 0.132 | -0.0009 | 0.0242 |
| 210.2 | A | 0.0891 | 0.066 | 0.0011 | 0.0052 |
| 218.9 | A | 0.1021 | 0.089 | -0.0054 | 0.0086 |
| 219.3 | A | 0.2602 | 0.137 | -0.0094 | 0.0250 |
| 227.3 | A | 0.0713 | 0.113 | -0.0111 | 0.0111 |
| 229.5 | A | 0.1140 | 0.220 | 0.0125 | 0.0221 |
| 235.5 | A | 0.0945 | 0.206 | -0.0013 | 0.0185 |
| 238.6 | A | 0.1602 | 0.150 | 0.0013 | 0.0296 |
| 241.9 | A | 0.2621 | 0.227 | -0.0108 | 0.0331 |
| 244.1 | A | 0.2202 | 0.271 | 0.0004 | 0.0413 |
| 245.7 | A | 0.3693 | 0.229 | 0.0024 | 0.0383 |
| 247.9 | A | 0.0632 | 0.129 | -0.0047 | 0.0055 |
| 254.0 | A | 0.1695 | 0.208 | -0.0005 | 0.0249 |
| 254.8 | A | 0.0801 | 0.217 | -0.0014 | 0.0089 |
| 257.0 | A | 0.1327 | 0.271 | -0.0051 | 0.0144 |
| 260.8 | A | 0.0657 | 0.131 | 0.0035 | 0.0053 |
| 265.8 | A | 0.0589 | 0.365 | -0.0030 | 0.0118 |
| 267.2 | A | 0.0359 | 0.176 | -0.0005 | 0.0033 |
| 268.9 | A | 0.0723 | 0.137 | -0.0046 | 0.0064 |
| 270.4 | A | 0.0710 | 0.339 | -0.0002 | 0.0103 |
| 271.3 | A | 0.2115 | 0.587 | 0.0027 | 0.0906 |
| 274.2 | A | 0.3389 | 0.196 | -0.0046 | 0.0305 |
| 275.9 | A | 0.1739 | 0.373 | 0.0033 | 0.0324 |
| 277.8 | A | 0.0412 | 0.284 | 0.0002 | 0.0056 |
| 280.8 | A | 0.0519 | 0.317 | 0.0021 | 0.0088 |
| 283.9 | A | 0.1001 | 0.211 | 0.0024 | 0.0078 |
| 284.0 | A | 0.0543 | 0.203 | -0.0020 | 0.0056 |
| 285.6 | A | 0.0555 | 0.152 | 0.0015 | 0.0038 |
| 288.7 | A | 0.0980 | 0.266 | 0.0000 | 0.0094 |
| 289.4 | A | 0.1574 | 0.175 | -0.0016 | 0.0140 |
| 294.1 | A | 0.1294 | 0.240 | -0.0009 | 0.0200 |
| 295.4 | A | 0.3633 | 0.141 | 0.0012 | 0.0195 |
| 298.7 | A | 0.0641 | 0.147 | 0.0026 | 0.0032 |
| 304.1 | A | 0.1178 | 0.269 | 0.0018 | 0.0145 |
| 307.8 | A | 0.2077 | 0.125 | 0.0024 | 0.0118 |
| 308.1 | A | 0.0603 | 0.129 | 0.0000 | 0.0034 |
| 314.0 | A | 0.0591 | 0.185 | -0.0024 | 0.0034 |
| 317.7 | A | 0.3630 | 0.277 | -0.0007 | 0.0383 |
| 319.4 | A | 0.0949 | 0.125 | 0.0000 | 0.0031 |
| 324.7 | A | 0.1451 | 0.322 | 0.0006 | 0.0150 |
| 325.9 | A | 0.2506 | 0.167 | 0.0004 | 0.0152 |
| 328.0 | A | 0.6184 | 0.240 | 0.0013 | 0.0722 |
| 332.2 | A | 0.1594 | 0.112 | 0.0000 | 0.0068 |
| 337.3 | A | 0.0627 | 0.055 | -0.0002 | 0.0016 |
| 343.3 | A | 0.8011 | 0.080 | 0.0028 | 0.0249 |
| 345.3 | A | 0.5354 | 0.208 | 0.0087 | 0.0291 |
| 348.6 | A | 0.3998 | 0.232 | -0.0029 | 0.0349 |
| 351.4 | A | 0.1687 | 0.258 | -0.0037 | 0.0141 |
| 353.7 | A | 0.3309 | 0.099 | 0.0006 | 0.0086 |
| 355.1 | A | 0.2002 | 0.209 | -0.0020 | 0.0106 |
| 356.1 | A | 0.4515 | 0.153 | -0.0102 | 0.0295 |
| 356.9 | A | 0.2216 | 0.231 | 0.0148 | 0.0162 |
| 360.0 | A | 0.8304 | 0.285 | 0.0137 | 0.1135 |
| 360.8 | A | 0.3350 | 0.100 | -0.0008 | 0.0108 |
| 365.9 | A | 0.3954 | 0.308 | 0.0058 | 0.0393 |
| 369.1 | A | 0.3042 | 0.589 | 0.0090 | 0.0635 |
| 370.4 | A | 0.5312 | 0.227 | 0.0025 | 0.0387 |
| 373.0 | A | 0.6964 | 0.312 | -0.0107 | 0.0602 |
| 375.9 | A | 0.4945 | 0.166 | 0.0023 | 0.0204 |
| 378.5 | A | 0.2841 | 0.146 | 0.0003 | 0.0113 |
| 383.5 | A | 0.4437 | 0.313 | -0.0057 | 0.0361 |
| 386.6 | A | 0.0823 | 0.198 | 0.0019 | 0.0066 |
| 386.9 | A | 0.7766 | 0.287 | 0.0210 | 0.0521 |
| 392.9 | A | 0.3255 | 0.085 | 0.0068 | 0.0068 |
| 396.6 | A | 0.0914 | 0.095 | 0.0016 | 0.0017 |
| 397.6 | A | 0.7241 | 0.155 | 0.0271 | 0.0295 |
| 399.4 | A | 0.7064 | 0.235 | -0.0018 | 0.0277 |
| 406.2 | A | 0.2990 | 0.202 | 0.0141 | 0.0141 |
| 410.6 | A | 0.6487 | 0.362 | -0.0537 | 0.0554 |
| 414.6 | A | 0.4198 | 0.139 | -0.0083 | 0.0102 |
| 418.2 | A | 0.3324 | 0.181 | 0.0054 | 0.0130 |
| 423.5 | A | 0.9527 | 0.138 | 0.0433 | 0.0433 |
| 424.0 | A | 0.7114 | 0.091 | 0.0098 | 0.0143 |
| 429.4 | A | 1.0016 | 0.154 | -0.0099 | 0.0366 |
| 432.3 | A | 0.1714 | 0.186 | -0.0067 | 0.0067 |
| 434.4 | A | 1.0222 | 0.109 | -0.0065 | 0.0319 |
| 441.5 | A | 0.6190 | 0.471 | -0.0240 | 0.0557 |
| 452.7 | A | 0.3307 | 0.576 | 0.0221 | 0.0272 |
| 455.0 | A | 0.1679 | 0.091 | -0.0003 | 0.0025 |
| 458.9 | A | 0.2102 | 0.130 | -0.0008 | 0.0040 |
| 462.2 | A | 0.0985 | 0.276 | -0.0005 | 0.0058 |
| 466.1 | A | 0.2849 | 0.194 | -0.0112 | 0.0128 |
| 469.7 | A | 0.1284 | 0.150 | -0.0017 | 0.0040 |
| 473.3 | A | 0.1552 | 0.385 | 0.0041 | 0.0089 |
| 477.5 | A | 0.2756 | 0.169 | -0.0013 | 0.0106 |
| 482.0 | A | 0.2157 | 0.360 | 0.0046 | 0.0125 |
| 487.9 | A | 0.2285 | 0.297 | -0.0010 | 0.0096 |
| 514.2 | A | 0.0389 | 0.371 | 0.0004 | 0.0031 |
| 517.2 | A | 0.1118 | 0.180 | 0.0007 | 0.0021 |
| 520.8 | A | 0.0618 | 0.260 | 0.0002 | 0.0025 |
| 526.5 | A | 0.0642 | 0.321 | -0.0035 | 0.0035 |
| 531.4 | A | 0.0518 | 0.354 | 0.0005 | 0.0019 |
| 531.8 | A | 0.0311 | 0.450 | -0.0007 | 0.0019 |
| 549.1 | A | 0.2892 | 0.992 | 0.0002 | 0.0473 |
| 560.9 | A | 0.2110 | 0.758 | 0.0183 | 0.0188 |
| 584.0 | A | 0.2808 | 0.623 | 0.0074 | 0.0158 |

Together with the electrons' part, the tensor at zero strain is:

```
 0.229   0.174  -0.209
 0.007   0.047   0.021
 0.208   0.095  -0.250
-0.071  -0.061  -0.042
-0.046  -0.142   0.147
-0.090  -0.041  -0.037
```

So r₃₃ is -0.309 from the electrons plus 0.059 from the ions, or -0.250 pm/V. The estimate for d gives an error of 0.011, an error of 0.0206 Å² in each atom's Raman slopes 0.012, the tests of the frequencies 0.000 and the error of ε∞ 0.000, which is 0.016 in quadrature. A slow field also strains the crystal, which adds a part that isn't included. The light's frequency is taken as zero.

The entries depend on the axes, which are the Cartesian ones of the relaxed cell. Over all directions the largest coefficient is 0.537, with the light polarised along (-0.73, 0.00, 0.69) and the field along (0.49, 0.52, -0.70).

#### A check with other Raman tensors

The tensors above were kept so that r agrees with the Raman spectrum. Averaged over the symmetry, they are these slopes of the cell's polarisability in Å², for a shift of one atom of each site along each axis, as xx, yy, zz, yz, xz and xy:

```
F1 x 0.355 0.301 0.353 -0.434 0.068 -0.533
F1 y -0.372 0.059 -0.243 -0.083 -0.100 0.117
F1 z 0.420 0.384 0.829 -0.383 -0.070 -0.378
F2 x -0.311 -0.139 -0.176 0.024 -0.097 0.208
F2 y 0.504 -0.508 0.200 -0.236 -0.359 -0.127
F2 z 0.398 -0.004 0.486 -0.235 -0.074 -0.191
F3 x 0.240 0.117 0.158 -0.024 -0.496 0.260
F3 y 0.126 0.258 0.036 -0.196 0.026 0.144
F3 z -1.440 -1.081 -0.434 0.410 -0.459 0.511
F4 x -0.316 -0.220 -0.691 -0.024 0.180 0.025
F4 y 0.205 -0.717 0.008 -0.275 -0.272 -0.293
F4 z 0.487 0.034 0.575 -0.159 -0.182 -0.289
F5 x -0.003 -0.195 -0.092 -0.167 -0.309 0.223
F5 y 0.282 -0.162 0.045 -0.412 -0.138 0.009
F5 z 0.126 0.055 -0.077 -0.163 0.271 -0.175
F6 x 0.044 0.203 0.254 -0.266 -0.054 -0.233
F6 y -0.050 0.806 0.215 -0.339 0.019 -0.024
F6 z 0.144 -0.089 0.019 0.011 0.041 -0.196
F7 x -0.160 0.061 0.160 0.153 0.115 -0.220
F7 y -0.274 0.262 -0.581 0.231 0.488 -0.116
F7 z -0.374 0.071 -0.616 -0.242 0.196 0.267
F8 x 0.461 0.108 0.086 0.108 0.237 0.337
F8 y 0.639 -0.006 0.379 0.287 0.297 0.064
F8 z -0.127 -0.092 -0.380 0.016 0.133 0.255
F9 x 0.067 0.153 0.179 0.166 0.239 -0.181
F9 y -0.353 0.161 -0.147 0.413 0.173 -0.019
F9 z -0.293 -0.108 -0.218 0.102 -0.156 0.098
F10 x 0.050 0.234 0.318 0.221 0.063 -0.194
F10 y -0.017 0.753 0.157 0.364 -0.004 -0.001
F10 z -0.252 -0.075 -0.321 0.037 0.023 0.195
F11 x -0.341 -0.206 -0.347 0.003 0.090 0.207
F11 y 0.472 -0.439 0.290 0.261 0.295 -0.138
F11 z -0.467 -0.102 -0.645 -0.221 -0.046 0.190
F12 x -0.088 -0.154 -0.195 0.051 0.416 -0.331
F12 y -0.143 -0.702 -0.303 0.059 0.149 -0.082
F12 z 1.850 1.137 0.868 -0.388 0.214 -0.018
F13 x 0.518 0.143 0.329 0.020 -0.004 -0.272
F13 y -0.461 0.408 -0.131 -0.250 -0.337 0.140
F13 z 0.600 0.069 0.479 0.188 0.186 -0.246
F14 x -0.108 -0.315 -0.385 0.349 0.136 0.518
F14 y 0.460 0.115 0.238 0.235 0.012 -0.057
F14 z -0.445 -0.393 -0.755 0.153 0.201 0.319
F15 x 0.568 0.493 0.429 -0.212 0.123 -0.250
F15 y -0.335 0.497 -0.397 -0.262 -0.386 0.280
F15 z 0.364 0.211 0.731 -0.038 0.249 -0.307
F16 x 0.424 0.177 0.121 -0.051 -0.260 0.303
F16 y 0.567 -0.022 0.302 -0.217 -0.269 0.070
F16 z 0.170 -0.037 0.098 -0.042 0.153 -0.223
F17 x 0.158 0.271 0.149 0.153 -0.372 -0.212
F17 y -0.637 -0.479 -0.222 -0.406 0.175 -0.233
F17 z -0.899 -0.797 -0.299 0.264 -0.406 0.663
F18 x 0.518 0.265 -0.005 -0.152 -0.085 0.277
F18 y 0.488 -0.013 0.508 -0.055 -0.274 0.140
F18 z 0.134 -0.031 0.187 0.077 0.032 -0.394
F19 x 0.348 -0.136 0.159 -0.171 -0.318 0.171
F19 y 0.440 -0.510 -0.015 -0.511 -0.223 0.197
F19 z 0.067 -0.145 -0.448 -0.153 0.189 -0.217
F20 x 0.005 0.239 0.296 -0.317 -0.076 -0.492
F20 y -0.461 -0.060 -0.135 -0.244 -0.043 0.005
F20 z 0.230 0.136 0.400 -0.222 -0.039 -0.263
F21 x -0.433 -0.026 0.276 0.206 0.024 -0.152
F21 y -0.323 0.365 -0.139 0.326 0.294 -0.205
F21 z -0.310 0.360 0.046 0.065 0.075 0.177
F22 x -0.691 -0.438 -0.421 0.088 -0.064 0.197
F22 y 0.502 -0.171 0.143 0.228 0.339 -0.042
F22 z -0.502 -0.168 -0.942 -0.250 -0.263 0.071
F23 x -0.295 0.252 -0.023 0.241 0.270 -0.181
F23 y -0.390 0.486 0.046 0.498 0.197 -0.211
F23 z -0.167 -0.014 0.172 0.060 -0.094 0.187
F24 x -0.048 0.293 0.386 0.363 0.075 -0.487
F24 y -0.390 -0.022 -0.146 0.253 0.001 -0.045
F24 z -0.331 -0.316 -0.722 -0.237 -0.062 0.268
F25 x 0.436 0.106 -0.057 0.014 0.219 0.312
F25 y 0.590 -0.020 0.385 0.190 0.319 0.083
F25 z -0.236 -0.076 -0.261 -0.034 0.116 0.207
F26 x 0.292 0.015 0.324 -0.196 0.061 0.101
F26 y 0.334 0.521 0.322 0.235 -0.294 0.474
F26 z 0.873 1.151 0.518 0.181 0.362 -0.360
F27 x -0.086 0.315 0.288 -0.401 -0.046 -0.568
F27 y -0.370 0.008 -0.064 -0.221 0.030 0.017
F27 z 0.283 0.321 0.489 -0.212 -0.100 -0.381
F28 x -0.406 -0.108 -0.289 -0.067 0.095 0.243
F28 y 0.632 -0.427 0.262 0.231 0.362 -0.119
F28 z -0.710 -0.146 -0.754 -0.278 -0.061 0.202
Ni1 x -1.728 -0.812 -0.092 0.119 0.148 0.251
Ni1 y 0.730 1.069 0.046 0.073 0.104 -0.451
Ni1 z -0.400 -0.437 -0.398 -0.197 0.215 0.124
Ni2 x 1.807 0.483 0.293 0.031 -0.184 -0.196
Ni2 y -0.736 -0.360 -0.178 -0.247 0.301 0.392
Ni2 z 0.133 -0.505 -0.469 -0.468 0.393 -0.175
Ni3 x -0.003 -0.077 -0.150 0.047 0.102 0.025
Ni3 y -0.278 0.006 -0.147 0.148 -0.043 0.010
Ni3 z 0.271 0.254 0.694 0.194 -0.099 0.015
Ni4 x -0.097 -0.015 0.117 -0.055 -0.171 0.154
Ni4 y -0.387 0.255 -0.424 0.062 0.306 -0.138
Ni4 z 0.338 0.789 1.227 0.071 -0.397 0.272
Ni5 x -0.043 -0.236 -0.184 -0.043 0.016 0.130
Ni5 y -0.375 -0.104 -0.335 -0.027 0.077 0.046
Ni5 z 0.059 0.167 0.222 0.255 -0.017 0.007
Ni6 x -0.039 -0.252 -0.230 0.018 -0.060 0.122
Ni6 y -0.003 -0.135 -0.104 -0.079 -0.111 0.044
Ni6 z -0.060 -0.058 -0.422 0.224 -0.058 0.035
Ni7 x 1.186 1.478 0.375 0.150 -0.428 -0.066
Ni7 y -0.439 -1.438 -0.107 -0.263 -0.085 0.047
Ni7 z 0.160 -0.126 -0.185 -0.292 0.347 -0.395
Ni8 x 0.101 -0.117 -0.072 0.088 -0.124 0.141
Ni8 y -0.040 0.073 -0.166 -0.122 -0.024 0.108
Ni8 z -0.141 -0.073 -0.007 0.120 0.062 0.110
Fe1 x -0.138 0.066 0.139 -0.350 -0.156 0.121
Fe1 y -0.037 -0.438 -0.421 -0.334 -0.419 0.102
Fe1 z -0.235 -0.924 0.834 -0.118 -0.133 -0.545
Fe2 x 0.021 0.006 0.041 0.011 -0.043 0.008
Fe2 y 0.019 -0.007 -0.016 -0.027 0.012 0.018
Fe2 z 0.113 0.136 0.227 0.085 -0.113 0.043
Fe3 x -0.088 -0.238 -0.204 0.031 -0.054 0.092
Fe3 y -0.375 -0.195 -0.423 0.020 -0.025 0.047
Fe3 z 0.057 0.184 0.236 0.221 -0.045 0.010
Fe4 x -0.030 -0.081 0.017 0.018 0.211 0.054
Fe4 y -0.319 -0.138 -0.295 0.063 -0.006 0.004
Fe4 z 0.115 -0.023 -0.065 0.085 0.032 0.044
Fe5 x -0.081 -0.298 -1.342 -0.103 0.177 -0.195
Fe5 y 0.134 -0.559 0.879 -0.260 0.116 0.272
Fe5 z 0.490 0.071 -1.042 -0.029 -0.370 0.273
Fe6 x 0.019 -0.113 -0.059 -0.006 -0.016 -0.065
Fe6 y -0.338 -0.158 -0.180 0.007 0.054 -0.029
Fe6 z -0.168 -0.058 0.262 0.099 0.038 0.081
Fe7 x -0.908 -0.588 1.608 -0.035 -0.432 0.545
Fe7 y 0.594 0.011 -0.571 0.105 0.225 -0.326
Fe7 z -1.257 -1.344 -1.966 -1.060 1.734 -0.104
Fe8 x 0.020 0.026 0.022 0.003 0.015 -0.002
Fe8 y -0.058 -0.018 -0.039 0.007 -0.010 -0.036
Fe8 z 0.129 0.097 0.342 0.070 -0.115 0.018
Fe9 x -0.721 -0.077 -0.507 0.480 0.074 -0.260
Fe9 y -0.387 -0.225 0.400 0.374 0.442 -0.102
Fe9 z -0.255 -0.494 -1.361 -0.090 0.059 0.083
Fe10 x -0.198 -0.227 -0.336 -0.050 0.021 0.076
Fe10 y -0.091 -0.035 -0.051 -0.072 -0.014 0.009
Fe10 z 0.291 0.217 0.436 0.250 -0.224 0.018
O1 x 0.463 0.587 -0.222 0.842 0.749 0.197
O1 y 0.437 0.962 0.526 0.905 0.037 0.090
O1 z 0.766 2.051 0.557 0.925 0.103 0.570
O2 x -0.482 -1.000 -0.329 -0.580 -0.096 -0.271
O2 y 0.164 -0.127 0.706 -0.888 -0.866 -0.555
O2 z -0.540 -0.898 0.582 0.915 -0.847 -0.656
O3 x 0.014 -0.228 0.128 0.082 0.333 -0.292
O3 y -0.697 -1.133 -0.348 0.748 0.325 -0.242
O3 z 1.243 1.482 1.073 -0.221 -0.285 0.639
O4 x -0.274 -0.094 -0.596 -0.377 -0.312 0.357
O4 y 0.814 2.255 0.237 -0.299 -0.872 0.659
O4 z -0.705 -0.760 0.199 0.653 -0.713 -0.438
```

With them the tensor at zero strain, in pm/V, is:

```
 0.226   0.168  -0.201
 0.008   0.035   0.010
 0.205   0.088  -0.250
-0.070  -0.059  -0.041
-0.049  -0.140   0.147
-0.090  -0.038  -0.034
```

So they differ from the spectrum's by 9.2% in root mean square, have an estimated error of 13.0% of their largest entry, and give r₃₃ = -0.250, which is 0.0% from the first value; the whole tensor moves by 3.8% in root mean square, and its largest over all directions becomes 0.530.

The error bars are numerical, and rounded up. They leave out the functional's own error, which is usually the larger, and all effects of temperature.

For ordering F1-420 (P1), the program warns that its third-order run isn't converged in its k-points, as a finer mesh didn't fit in the GPU's memory, and that the Raman and second-harmonic tensors of that run may each be off by about 13%; the program warns that it left out part of an open shell's relaxation, as too slow or unstable, so its third-order tensors aren't the fully static ones, and may be far off; the program warns that a resonance of an open shell makes its tensors uncertain.

## Thermal expansion and heat capacity of polymorph F1

The phonons here are calculated in the learned interatomic potential that was used for the structure search.

A harmonic crystal doesn't expand. A real one does because its frequencies change with strain, so that straining it can lower the phonons' free energy at the cost of some elastic energy. Two routes are taken. The first expands to first order about the static structure, which gives every direction. The second finds the least of the free energy over several volumes, which also gives the bulk modulus against temperature, but it keeps the static shape of the cell at each volume. Neither includes the change of frequency that the phonons' own amplitudes bring.

Polymorph F1 is an ensemble of orderings. The values are for ordering F1-420 (P1, 50 atoms) and ordering F1-718 (P1, 50 atoms), which stand for 56% and 44% of its weight at 300 K, each for itself and for any uncalculated orderings that are assigned to it. Its values are their averages with those weights, scaled to add up to one, at every temperature, and a spread is their weighted standard deviation. Each is a periodic ordering, so disorder within a crystal isn't included.

### Ordering F1-420

The ordering (P1, 50 atoms) was taken from DFT and relaxed again in the learned potential, since phonons need a structure at rest in the forces that are used. Its volume went from 11.325 to 11.378 Å³ per atom, a change of 0.5%, and the furthest that an atom moved within the cell was 0.166 Å. The conventional cell is then a = 5.843, b = 5.834 and c = 18.603 Å, with α = 91.0°, β = 94.5° and γ = 115.7°.

The force constants come from moving each of the 50 atoms of the primitive cell by ±0.02 Å along three axes, in a supercell of 3550 atoms whose shortest repeat is 36.0 Å. On a mesh of 10×10×2 wave vectors, which avoids Γ, the frequencies reach 17.61 THz and average 8.49 THz. The lowest is 0.36 THz, so none is imaginary.

The mesh's modes are spread as follows, per atom of the crystal. Each mode is divided among the elements by their shares of its kinetic energy.

| Frequency (THz) | All | F | Ni | Fe | O |
| --- | --- | --- | --- | --- | --- |
| 0.00 to 0.59 | 0.0010 | 0.0003 | 0.0003 | 0.0003 | 0.0000 |
| 0.59 to 1.17 | 0.0060 | 0.0020 | 0.0017 | 0.0021 | 0.0002 |
| 1.17 to 1.76 | 0.0178 | 0.0058 | 0.0050 | 0.0063 | 0.0006 |
| 1.76 to 2.35 | 0.0400 | 0.0127 | 0.0109 | 0.0150 | 0.0013 |
| 2.35 to 2.94 | 0.0696 | 0.0234 | 0.0173 | 0.0272 | 0.0017 |
| 2.94 to 3.52 | 0.1192 | 0.0512 | 0.0250 | 0.0411 | 0.0019 |
| 3.52 to 4.11 | 0.1638 | 0.0775 | 0.0316 | 0.0526 | 0.0021 |
| 4.11 to 4.70 | 0.1686 | 0.0785 | 0.0365 | 0.0509 | 0.0027 |
| 4.70 to 5.28 | 0.1876 | 0.0956 | 0.0371 | 0.0519 | 0.0030 |
| 5.28 to 5.87 | 0.1946 | 0.1052 | 0.0389 | 0.0479 | 0.0026 |
| 5.87 to 6.46 | 0.1570 | 0.0824 | 0.0319 | 0.0409 | 0.0018 |
| 6.46 to 7.05 | 0.1178 | 0.0565 | 0.0278 | 0.0318 | 0.0017 |
| 7.05 to 7.63 | 0.1200 | 0.0530 | 0.0312 | 0.0328 | 0.0030 |
| 7.63 to 8.22 | 0.1310 | 0.0580 | 0.0341 | 0.0356 | 0.0033 |
| 8.22 to 8.81 | 0.1430 | 0.0748 | 0.0287 | 0.0363 | 0.0032 |
| 8.81 to 9.40 | 0.1490 | 0.0941 | 0.0255 | 0.0252 | 0.0043 |
| 9.40 to 9.98 | 0.1326 | 0.0968 | 0.0159 | 0.0171 | 0.0027 |
| 9.98 to 10.57 | 0.1208 | 0.0951 | 0.0093 | 0.0145 | 0.0019 |
| 10.57 to 11.16 | 0.1404 | 0.1047 | 0.0146 | 0.0146 | 0.0065 |
| 11.16 to 11.74 | 0.1120 | 0.0791 | 0.0125 | 0.0090 | 0.0113 |
| 11.74 to 12.33 | 0.1232 | 0.0854 | 0.0101 | 0.0093 | 0.0184 |
| 12.33 to 12.92 | 0.1308 | 0.0920 | 0.0108 | 0.0104 | 0.0177 |
| 12.92 to 13.51 | 0.0676 | 0.0390 | 0.0059 | 0.0041 | 0.0185 |
| 13.51 to 14.09 | 0.0842 | 0.0525 | 0.0053 | 0.0055 | 0.0209 |
| 14.09 to 14.68 | 0.0980 | 0.0693 | 0.0046 | 0.0053 | 0.0188 |
| 14.68 to 15.27 | 0.0820 | 0.0542 | 0.0032 | 0.0056 | 0.0190 |
| 15.27 to 15.85 | 0.0444 | 0.0293 | 0.0017 | 0.0029 | 0.0105 |
| 15.85 to 16.44 | 0.0440 | 0.0082 | 0.0018 | 0.0016 | 0.0324 |
| 16.44 to 17.03 | 0.0140 | 0.0020 | 0.0006 | 0.0008 | 0.0106 |
| 17.03 to 17.62 | 0.0200 | 0.0013 | 0.0002 | 0.0011 | 0.0173 |

#### Heat capacity and entropy

With x = hν/kT, a mode adds k·x²eˣ/(eˣ − 1)² to the heat capacity, k[x/(eˣ − 1) − ln(1 − e⁻ˣ)] to the entropy, and hν/2 + kT ln(1 − e⁻ˣ) to the free energy. These are averaged over the mesh, and given per atom. The mean square frequency is 86.93 THz², which corresponds to a Debye temperature of (h/k)·√(5⟨ν²⟩/3) = 578 K.

| T (K) | Free energy (meV) | Energy (meV) | Entropy (k) | Cv (k) | Cv (J/(g K)) |
| --- | --- | --- | --- | --- | --- |
| 0 | 52.67 | 52.67 | 0.0000 | 0.0000 | 0.0000 |
| 30 | 52.65 | 52.73 | 0.0325 | 0.0996 | 0.0255 |
| 40 | 52.60 | 52.86 | 0.0759 | 0.2138 | 0.0547 |
| 50 | 52.51 | 53.11 | 0.1385 | 0.3550 | 0.0909 |
| 75 | 51.99 | 54.29 | 0.3556 | 0.7456 | 0.1909 |
| 100 | 50.94 | 56.31 | 0.6226 | 1.1220 | 0.2872 |
| 125 | 49.30 | 59.09 | 0.9093 | 1.4506 | 0.3713 |
| 150 | 47.02 | 62.52 | 1.1986 | 1.7227 | 0.4410 |
| 200 | 40.65 | 70.85 | 1.7525 | 2.1170 | 0.5419 |
| 250 | 32.00 | 80.56 | 2.2539 | 2.3678 | 0.6062 |
| 300 | 21.31 | 91.13 | 2.7010 | 2.5308 | 0.6479 |
| 350 | 8.79 | 102.29 | 3.0999 | 2.6403 | 0.6759 |
| 400 | −5.35 | 113.84 | 3.4577 | 2.7167 | 0.6955 |
| 450 | −20.95 | 125.67 | 3.7811 | 2.7716 | 0.7095 |
| 500 | −37.89 | 137.70 | 4.0753 | 2.8123 | 0.7199 |
| 600 | −75.30 | 162.19 | 4.5933 | 2.8671 | 0.7340 |
| 700 | −116.84 | 187.06 | 5.0380 | 2.9012 | 0.7427 |
| 800 | −161.97 | 212.16 | 5.4270 | 2.9238 | 0.7485 |
| 900 | −210.25 | 237.43 | 5.7723 | 2.9395 | 0.7525 |
| 1000 | −261.35 | 262.81 | 6.0826 | 2.9508 | 0.7554 |

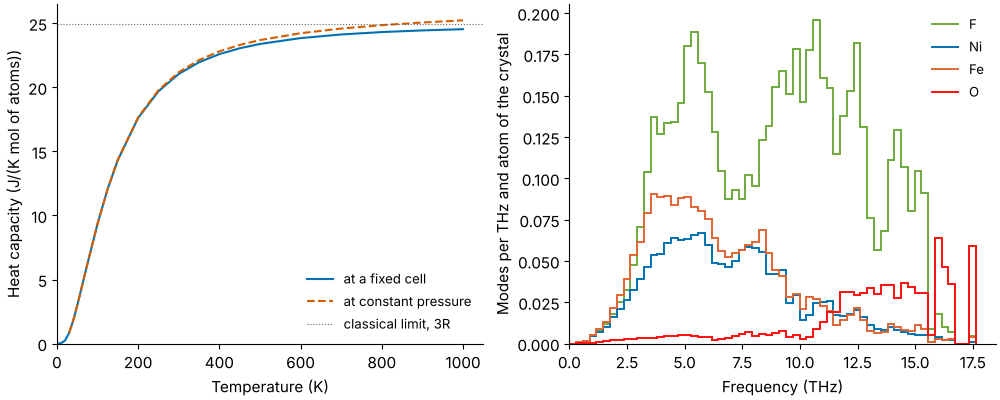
The lattice's heat capacity in ordering F1-420 (left), and the density of the phonons from which it comes, divided among the elements by their shares of each mode's kinetic energy (right).

#### Stiffness

The cell was strained by ±0.6% in each of the six Voigt directions, with shears as engineering strains, and its atoms were relaxed each time. x, y and z are the Cartesian axes in which the conventional cell's unit vectors are a = (1.000, −0.002, −0.004), b = (−0.432, 0.902, 0.000), c = (−0.074, −0.055, 0.996). Stresses are in GPa, and positive in tension.

| Strain | xx | yy | zz | yz | xz | xy | Energy (meV/atom) | Largest shift (Å) |
| --- | --- | --- | --- | --- | --- | --- | --- | --- |
| +xx | 0.988 | 0.532 | 0.510 | −0.026 | 0.042 | 0.051 | 0.213 | 0.010 |
| −xx | −1.004 | −0.545 | −0.523 | 0.029 | −0.044 | −0.052 | 0.216 | 0.011 |
| +yy | 0.530 | 1.112 | 0.478 | 0.002 | 0.026 | 0.057 | 0.240 | 0.011 |
| −yy | −0.546 | −1.123 | −0.490 | −0.004 | −0.026 | −0.056 | 0.241 | 0.011 |
| +zz | 0.511 | 0.480 | 0.721 | 0.013 | −0.002 | −0.030 | 0.156 | 0.014 |
| −zz | −0.521 | −0.488 | −0.719 | −0.015 | 0.002 | 0.034 | 0.156 | 0.014 |
| +yz | −0.027 | 0.002 | 0.015 | 0.254 | −0.097 | 0.012 | 0.054 | 0.010 |
| −yz | 0.027 | −0.004 | −0.014 | −0.257 | 0.096 | −0.014 | 0.055 | 0.009 |
| +xz | 0.040 | 0.024 | −0.004 | −0.094 | 0.345 | −0.019 | 0.074 | 0.012 |
| −xz | −0.047 | −0.027 | 0.001 | 0.099 | −0.345 | 0.018 | 0.074 | 0.012 |
| +xy | 0.051 | 0.057 | −0.032 | 0.014 | −0.017 | 0.252 | 0.056 | 0.005 |
| −xy | −0.051 | −0.056 | 0.032 | −0.012 | 0.021 | −0.253 | 0.056 | 0.005 |

Each column of the stiffness is the difference between two such stresses over 0.012. So C₁₁ = (0.988 − (−1.004))/0.012 = 166.0 GPa. Making the matrix symmetric and giving it the relaxed structure's symmetry changes no entry by more than 0.1 GPa.

| C (GPa) | xx | yy | zz | yz | xz | xy |
| --- | --- | --- | --- | --- | --- | --- |
| xx | 166.0 | 89.7 | 86.0 | −4.5 | 7.2 | 8.6 |
| yy | 89.7 | 186.3 | 80.7 | 0.5 | 4.3 | 9.4 |
| zz | 86.0 | 80.7 | 120.0 | 2.4 | −0.4 | −5.4 |
| yz | −4.5 | 0.5 | 2.4 | 42.6 | −16.1 | 2.2 |
| xz | 7.2 | 4.3 | −0.4 | −16.1 | 57.6 | −3.1 |
| xy | 8.6 | 9.4 | −5.4 | 2.2 | −3.1 | 42.1 |

Its least eigenvalue is 32.1 GPa, so it resists every strain. Its inverse is the compliance S, and one over the sum of S's upper left nine entries is the static bulk modulus under even pressure, 104.3 GPa.

#### Grüneisen parameters

The force constants were calculated again in each of the twelve strained cells. A mode with eigenvector e and angular frequency ω then has γᵢ = −⟨e|∂D/∂εᵢ|e⟩/(2ω²) = −∂ln ω/∂εᵢ, where D is the dynamical matrix, and its volume parameter is the mean of γ along x, y and z. The optical modes at Γ are these. Modes within 0.005 THz share their mean. No separate long-range electric term is added to the phonons, so the splitting of longitudinal from transverse optical modes is missing at Γ and rough near it.

| Mode | THz | Mostly | γ xx | γ yy | γ zz | γ volume |
| --- | --- | --- | --- | --- | --- | --- |
| 4 | 1.28 | Ni 36% | −1.24 | −0.29 | −1.20 | −0.91 |
| 5 | 1.49 | Fe 39% | 0.60 | −0.62 | −0.61 | −0.21 |
| 6 | 1.92 | F 41% | 0.66 | 0.86 | 1.40 | 0.97 |
| 7 | 2.10 | F 31% | 1.42 | 0.78 | 1.61 | 1.27 |
| 8 | 2.37 | F 45% | −0.89 | −0.90 | −0.88 | −0.89 |
| 9 | 2.50 | F 41% | −0.17 | −0.27 | −0.72 | −0.38 |
| 10 | 2.73 | F 73% | −2.05 | −2.16 | −0.38 | −1.53 |
| 11 | 2.94 | F 53% | −0.60 | −0.35 | 0.28 | −0.22 |
| 12 | 3.01 | F 46% | −0.42 | −0.06 | 0.20 | −0.09 |
| 13 | 3.19 | F 67% | −0.21 | −0.20 | 1.02 | 0.20 |
| 14 | 3.33 | F 55% | −1.16 | −0.65 | −0.85 | −0.89 |
| 15 | 3.36 | F 60% | −0.80 | −0.72 | −0.18 | −0.56 |
| 16 | 3.51 | F 67% | −0.98 | −0.65 | 0.16 | −0.49 |
| 17 | 3.52 | F 72% | −0.65 | −0.37 | 0.52 | −0.17 |
| 18 | 3.61 | F 50% | −0.69 | −0.25 | −0.15 | −0.36 |
| 19 | 3.64 | F 54% | −0.93 | −0.64 | −0.23 | −0.60 |
| 20 | 3.74 | Fe 46% | 0.00 | 0.34 | −0.35 | −0.01 |
| 21 | 3.88 | Fe 46% | −0.27 | −0.21 | 0.06 | −0.14 |
| 22 | 3.91 | F 41% | −0.68 | −0.54 | 0.06 | −0.39 |
| 23 | 3.94 | Fe 48% | −0.05 | −0.43 | 0.22 | −0.09 |
| 24 | 4.05 | Fe 51% | −0.12 | −0.04 | 0.45 | 0.10 |
| 25 | 4.28 | Fe 51% | −0.24 | −0.41 | 0.11 | −0.18 |
| 26 | 4.36 | Fe 51% | −0.24 | 0.26 | 0.07 | 0.03 |
| 27 | 4.61 | F 50% | −0.04 | −0.39 | −0.44 | −0.29 |
| 28 | 4.69 | F 75% | −0.64 | −0.66 | −0.58 | −0.63 |
| 29 | 4.72 | F 44% | 1.00 | 0.82 | 0.62 | 0.81 |
| 30 | 4.80 | F 70% | −0.50 | −0.20 | −0.24 | −0.31 |
| 31 | 4.81 | F 48% | 0.12 | −0.15 | 0.00 | −0.01 |
| 32 | 4.86 | Fe 58% | 0.36 | 0.38 | −0.17 | 0.19 |
| 33 | 4.91 | Fe 37% | 0.38 | 0.24 | 0.13 | 0.25 |
| 34 | 4.92 | Fe 39% | −0.07 | −0.05 | −0.34 | −0.15 |
| 35 | 5.03 | F 42% | 0.11 | 0.01 | 0.22 | 0.12 |
| 36 | 5.10 | Fe 39% | 0.74 | 0.44 | 0.32 | 0.50 |
| 37 | 5.11 | F 52% | −0.25 | 0.04 | −0.12 | −0.11 |
| 38 | 5.18 | F 43% | 0.17 | −0.05 | −0.06 | 0.02 |
| 39 | 5.27 | F 76% | −0.20 | 0.00 | −0.10 | −0.10 |
| 40 | 5.31 | F 39% | 0.37 | 0.11 | 0.00 | 0.16 |
| 41 | 5.36 | F 62% | 0.31 | −0.01 | 0.38 | 0.23 |
| 42 | 5.40 | Fe 41% | 0.41 | 0.16 | 0.12 | 0.23 |
| 43 | 5.42 | Fe 43% | 0.79 | 0.61 | 0.27 | 0.55 |
| 44 | 5.51 | F 36% | 0.27 | 0.42 | 0.28 | 0.33 |
| 45 | 5.56 | F 50% | 0.48 | 0.52 | 0.31 | 0.44 |
| 46 | 5.60 | F 42% | 0.42 | 0.43 | 0.27 | 0.37 |
| 47 | 5.68 | Fe 42% | 0.70 | 0.33 | 0.26 | 0.43 |
| 48 | 5.78 | Ni 49% | 1.08 | 0.81 | 0.92 | 0.94 |
| 49 | 5.85 | F 59% | −0.37 | 0.23 | 0.32 | 0.06 |
| 50 | 6.03 | F 56% | −0.18 | 0.20 | 0.27 | 0.09 |
| 51 | 6.08 | F 60% | 0.58 | −0.12 | 0.84 | 0.43 |
| 52 | 6.17 | F 63% | −0.06 | 0.45 | 0.63 | 0.34 |
| 53 | 6.23 | F 63% | 0.42 | 0.23 | 0.19 | 0.28 |
| 54 | 6.30 | F 63% | −0.35 | 0.14 | 0.39 | 0.06 |
| 55 | 6.34 | F 50% | 0.24 | 0.35 | 0.84 | 0.48 |
| 56 | 6.46 | F 57% | 0.25 | 0.50 | 0.87 | 0.54 |
| 57 | 6.70 | F 70% | 0.76 | 0.81 | 0.54 | 0.71 |
| 58 | 6.71 | F 60% | 0.22 | 0.39 | 0.75 | 0.45 |
| 59 | 6.87 | F 60% | 0.89 | 0.90 | 0.48 | 0.76 |
| 60 | 6.89 | F 39% | 1.28 | 1.19 | 1.33 | 1.26 |
| 61 | 7.12 | F 68% | 1.55 | 1.42 | 0.24 | 1.07 |
| 62 | 7.16 | F 79% | 0.63 | 1.33 | 0.59 | 0.85 |
| 63 | 7.22 | F 77% | 0.69 | 1.06 | 0.30 | 0.68 |
| 64 | 7.28 | F 66% | 1.44 | 1.29 | 0.53 | 1.09 |
| 65 | 7.41 | F 53% | 1.15 | 0.99 | 0.95 | 1.03 |
| 66 | 7.49 | F 52% | 0.80 | 1.28 | 0.50 | 0.86 |
| 67 | 7.62 | F 58% | 0.69 | 1.01 | 0.35 | 0.68 |
| 68 | 7.76 | F 64% | 0.59 | 0.88 | 0.38 | 0.62 |
| 69 | 7.77 | F 74% | 0.37 | 1.39 | 0.22 | 0.66 |
| 70 | 7.96 | Fe 40% | 0.48 | 0.47 | 0.64 | 0.53 |
| 71 | 8.06 | F 52% | 0.86 | 0.48 | 0.76 | 0.70 |
| 72 | 8.11 | F 43% | 1.08 | 0.81 | 0.84 | 0.91 |
| 73 | 8.19 | F 51% | 0.77 | 0.94 | 0.69 | 0.80 |
| 74 | 8.22 | F 44% | 1.11 | 0.84 | 0.91 | 0.95 |
| 75 | 8.22 | F 65% | 1.97 | 1.27 | 1.58 | 1.60 |
| 76 | 8.30 | Fe 40% | 1.81 | 1.40 | 1.16 | 1.46 |
| 77 | 8.35 | F 55% | 0.95 | 1.28 | 1.05 | 1.09 |
| 78 | 8.42 | F 88% | 1.87 | 1.59 | 1.65 | 1.70 |
| 79 | 8.52 | F 59% | 1.60 | 1.35 | 1.65 | 1.54 |
| 80 | 8.57 | F 62% | 1.45 | 1.78 | 1.30 | 1.51 |
| 81 | 8.58 | F 74% | 1.45 | 1.78 | 1.30 | 1.51 |
| 82 | 8.60 | Fe 35% | 1.23 | 1.33 | 1.47 | 1.34 |
| 83 | 8.70 | F 58% | 1.26 | 1.46 | 1.00 | 1.24 |
| 84 | 8.72 | F 68% | 1.62 | 1.60 | 1.13 | 1.45 |
| 85 | 8.83 | F 60% | 1.50 | 1.48 | 1.34 | 1.44 |
| 86 | 8.89 | F 82% | 1.65 | 1.62 | 1.52 | 1.59 |
| 87 | 8.98 | F 66% | 1.78 | 1.43 | 1.21 | 1.47 |
| 88 | 9.05 | F 51% | 1.78 | 1.28 | 1.38 | 1.48 |
| 89 | 9.23 | F 51% | 1.57 | 1.93 | 1.36 | 1.62 |
| 90 | 9.32 | F 36% | 1.45 | 1.87 | 1.53 | 1.62 |
| 91 | 9.38 | F 52% | 1.79 | 1.69 | 1.57 | 1.68 |
| 92 | 9.50 | F 57% | 1.42 | 1.44 | 1.02 | 1.29 |
| 93 | 9.54 | F 33% | 1.55 | 1.25 | 1.09 | 1.30 |
| 94 | 9.78 | F 55% | 1.47 | 1.90 | 1.41 | 1.59 |
| 95 | 9.85 | F 52% | 0.77 | 0.98 | 0.77 | 0.84 |
| 96 | 9.88 | F 62% | 1.68 | 2.03 | 1.41 | 1.71 |
| 97 | 9.99 | F 67% | 1.97 | 1.80 | 1.58 | 1.78 |
| 98 | 10.14 | F 69% | 1.65 | 1.87 | 1.51 | 1.68 |
| 99 | 10.35 | F 71% | 1.05 | 2.40 | 1.19 | 1.55 |
| 100 | 10.39 | F 69% | 2.09 | 1.69 | 1.38 | 1.72 |
| 101 | 10.56 | F 75% | 1.82 | 1.82 | 1.54 | 1.73 |
| 102 | 10.61 | F 83% | 2.03 | 2.37 | 1.74 | 2.04 |
| 103 | 10.75 | F 57% | 1.89 | 1.57 | 0.94 | 1.47 |
| 104 | 10.80 | F 78% | 2.11 | 1.88 | 1.74 | 1.91 |
| 105 | 10.83 | F 75% | 1.64 | 1.91 | 1.15 | 1.57 |
| 106 | 10.87 | F 80% | 1.63 | 2.10 | 1.33 | 1.69 |
| 107 | 10.91 | F 70% | 1.53 | 1.86 | 1.10 | 1.49 |
| 108 | 10.95 | F 77% | 1.90 | 1.80 | 1.50 | 1.73 |
| 109 | 11.05 | F 73% | 1.89 | 1.71 | 1.32 | 1.64 |
| 110 | 11.08 | F 72% | 1.45 | 1.94 | 1.39 | 1.60 |
| 111 | 11.21 | F 71% | 1.82 | 1.85 | 1.35 | 1.67 |
| 112 | 11.24 | F 70% | 1.88 | 2.02 | 1.49 | 1.80 |
| 113 | 11.37 | F 74% | 1.77 | 2.07 | 1.60 | 1.81 |
| 114 | 11.40 | F 69% | 1.85 | 1.90 | 1.49 | 1.75 |
| 115 | 11.51 | F 79% | 1.90 | 2.04 | 1.82 | 1.92 |
| 116 | 11.52 | F 76% | 2.09 | 1.95 | 1.78 | 1.94 |
| 117 | 11.61 | F 73% | 1.87 | 2.11 | 1.84 | 1.94 |
| 118 | 11.77 | F 78% | 2.49 | 1.90 | 1.95 | 2.12 |
| 119 | 11.88 | F 81% | 2.33 | 2.02 | 1.85 | 2.07 |
| 120 | 11.91 | F 73% | 1.95 | 1.70 | 1.58 | 1.74 |
| 121 | 12.11 | O 50% | 2.34 | 2.23 | 1.52 | 2.03 |
| 122 | 12.16 | F 79% | 1.76 | 1.99 | 1.75 | 1.83 |
| 123 | 12.26 | F 62% | 2.03 | 2.16 | 1.69 | 1.96 |
| 124 | 12.34 | F 75% | 2.10 | 1.95 | 1.75 | 1.93 |
| 125 | 12.51 | F 81% | 1.97 | 1.78 | 1.62 | 1.79 |
| 126 | 12.59 | F 79% | 2.04 | 2.10 | 1.94 | 2.03 |
| 127 | 12.65 | F 70% | 2.10 | 2.06 | 1.65 | 1.94 |
| 128 | 12.81 | F 78% | 1.90 | 1.73 | 1.64 | 1.76 |
| 129 | 12.96 | F 81% | 1.89 | 1.85 | 1.81 | 1.85 |
| 130 | 13.11 | O 59% | 1.42 | 0.62 | 0.89 | 0.98 |
| 131 | 13.37 | F 49% | 2.17 | 1.62 | 1.54 | 1.78 |
| 132 | 13.67 | F 77% | 2.00 | 1.95 | 1.84 | 1.93 |
| 133 | 13.75 | F 44% | 1.32 | 1.22 | 1.13 | 1.22 |
| 134 | 13.81 | F 72% | 1.85 | 1.39 | 1.68 | 1.64 |
| 135 | 13.89 | F 68% | 1.74 | 1.21 | 1.34 | 1.43 |
| 136 | 14.10 | F 60% | 1.48 | 1.28 | 1.28 | 1.34 |
| 137 | 14.16 | F 82% | 1.65 | 1.42 | 1.46 | 1.51 |
| 138 | 14.17 | F 84% | 1.66 | 1.41 | 1.57 | 1.55 |
| 139 | 14.25 | F 68% | 1.58 | 1.51 | 1.38 | 1.49 |
| 140 | 14.52 | F 46% | 1.36 | 1.19 | 1.14 | 1.23 |
| 141 | 14.62 | F 54% | 1.71 | 1.36 | 1.30 | 1.46 |
| 142 | 14.85 | O 63% | 1.02 | 0.76 | 0.58 | 0.79 |
| 143 | 15.07 | F 71% | 1.55 | 1.68 | 1.29 | 1.50 |
| 144 | 15.38 | F 95% | 1.64 | 1.42 | 1.37 | 1.48 |
| 145 | 15.52 | F 89% | 1.66 | 1.50 | 1.35 | 1.50 |
| 146 | 15.55 | F 92% | 1.70 | 1.46 | 1.37 | 1.51 |
| 147 | 16.18 | O 81% | 1.26 | 1.50 | 0.80 | 1.19 |
| 148 | 16.28 | O 73% | 0.68 | 1.59 | 0.54 | 0.94 |
| 149 | 16.60 | O 71% | 1.18 | 1.10 | 0.57 | 0.95 |
| 150 | 17.61 | O 89% | 0.38 | 1.57 | 0.34 | 0.76 |

Over the whole mesh, with the branches numbered by frequency at each wave vector:

| Branch | Range (THz) | Mean γ | Its standard deviation | Heat capacity at 300 K (k) | Mostly |
| --- | --- | --- | --- | --- | --- |
| 1 | 0.36 to 2.63 | −0.70 | 0.34 | 0.993 | Fe 38% |
| 2 | 0.46 to 2.79 | −0.44 | 0.32 | 0.991 | Fe 40% |
| 3 | 0.97 to 2.87 | −0.32 | 0.29 | 0.990 | Fe 40% |
| 4 | 1.08 to 3.00 | −0.13 | 0.31 | 0.988 | Fe 39% |
| 5 | 1.33 to 3.09 | −0.07 | 0.34 | 0.987 | Fe 39% |
| 6 | 1.72 to 3.17 | −0.14 | 0.31 | 0.985 | Fe 38% |
| 7 | 2.08 to 3.25 | −0.11 | 0.31 | 0.983 | Fe 38% |
| 8 | 2.33 to 3.31 | −0.29 | 0.35 | 0.981 | Fe 37% |
| 9 | 2.44 to 3.46 | −0.26 | 0.34 | 0.980 | F 40% |
| 10 | 2.84 to 3.57 | −0.33 | 0.38 | 0.978 | F 48% |
| 11 | 2.98 to 3.61 | −0.23 | 0.30 | 0.977 | F 45% |
| 12 | 3.09 to 3.64 | −0.18 | 0.31 | 0.975 | F 47% |
| 13 | 3.14 to 3.69 | −0.20 | 0.27 | 0.974 | F 46% |
| 14 | 3.33 to 3.74 | −0.24 | 0.28 | 0.973 | F 47% |
| 15 | 3.35 to 3.81 | −0.23 | 0.30 | 0.972 | F 50% |
| 16 | 3.43 to 3.86 | −0.23 | 0.29 | 0.971 | F 53% |
| 17 | 3.55 to 3.95 | −0.12 | 0.27 | 0.970 | F 49% |
| 18 | 3.61 to 4.03 | −0.10 | 0.21 | 0.969 | F 48% |
| 19 | 3.64 to 4.07 | −0.03 | 0.23 | 0.968 | F 47% |
| 20 | 3.78 to 4.14 | 0.01 | 0.25 | 0.966 | F 48% |
| 21 | 3.85 to 4.24 | 0.06 | 0.23 | 0.965 | F 46% |
| 22 | 3.92 to 4.33 | 0.11 | 0.26 | 0.964 | F 45% |
| 23 | 3.98 to 4.38 | 0.07 | 0.18 | 0.963 | F 46% |
| 24 | 4.07 to 4.43 | 0.09 | 0.19 | 0.962 | F 45% |
| 25 | 4.17 to 4.45 | 0.10 | 0.18 | 0.960 | F 46% |
| 26 | 4.25 to 4.53 | 0.12 | 0.19 | 0.959 | F 45% |
| 27 | 4.40 to 4.66 | 0.14 | 0.20 | 0.958 | F 46% |
| 28 | 4.48 to 4.76 | 0.12 | 0.20 | 0.956 | F 48% |
| 29 | 4.54 to 4.88 | 0.11 | 0.21 | 0.955 | F 47% |
| 30 | 4.61 to 4.96 | 0.14 | 0.22 | 0.954 | F 47% |
| 31 | 4.67 to 5.03 | 0.14 | 0.24 | 0.952 | F 50% |
| 32 | 4.73 to 5.09 | 0.09 | 0.21 | 0.951 | F 51% |
| 33 | 4.78 to 5.19 | 0.12 | 0.20 | 0.950 | F 48% |
| 34 | 4.83 to 5.25 | 0.11 | 0.19 | 0.949 | F 49% |
| 35 | 4.88 to 5.34 | 0.15 | 0.16 | 0.947 | F 48% |
| 36 | 4.92 to 5.36 | 0.15 | 0.16 | 0.946 | F 50% |
| 37 | 4.99 to 5.45 | 0.14 | 0.16 | 0.945 | F 52% |
| 38 | 5.09 to 5.50 | 0.15 | 0.15 | 0.944 | F 53% |
| 39 | 5.14 to 5.53 | 0.16 | 0.18 | 0.943 | F 56% |
| 40 | 5.19 to 5.56 | 0.17 | 0.20 | 0.942 | F 59% |
| 41 | 5.25 to 5.65 | 0.21 | 0.16 | 0.940 | F 58% |
| 42 | 5.30 to 5.68 | 0.25 | 0.15 | 0.939 | F 55% |
| 43 | 5.34 to 5.77 | 0.26 | 0.14 | 0.938 | F 55% |
| 44 | 5.40 to 5.78 | 0.29 | 0.13 | 0.936 | F 53% |
| 45 | 5.44 to 5.83 | 0.31 | 0.12 | 0.935 | F 53% |
| 46 | 5.48 to 5.87 | 0.31 | 0.14 | 0.934 | F 54% |
| 47 | 5.52 to 5.93 | 0.37 | 0.14 | 0.932 | F 52% |
| 48 | 5.59 to 5.98 | 0.40 | 0.16 | 0.931 | F 52% |
| 49 | 5.65 to 6.03 | 0.40 | 0.16 | 0.930 | F 51% |
| 50 | 5.74 to 6.12 | 0.40 | 0.16 | 0.928 | F 54% |
| 51 | 5.80 to 6.25 | 0.45 | 0.15 | 0.926 | F 55% |
| 52 | 5.86 to 6.32 | 0.50 | 0.16 | 0.925 | F 54% |
| 53 | 5.91 to 6.39 | 0.50 | 0.16 | 0.923 | F 51% |
| 54 | 5.96 to 6.49 | 0.52 | 0.14 | 0.921 | F 52% |
| 55 | 6.01 to 6.58 | 0.55 | 0.12 | 0.919 | F 52% |
| 56 | 6.07 to 6.62 | 0.63 | 0.12 | 0.917 | F 51% |
| 57 | 6.13 to 6.74 | 0.63 | 0.12 | 0.915 | F 51% |
| 58 | 6.17 to 6.81 | 0.66 | 0.12 | 0.913 | F 51% |
| 59 | 6.25 to 6.93 | 0.69 | 0.13 | 0.911 | F 52% |
| 60 | 6.44 to 7.01 | 0.74 | 0.16 | 0.908 | F 46% |
| 61 | 6.61 to 7.12 | 0.77 | 0.11 | 0.905 | F 51% |
| 62 | 6.70 to 7.20 | 0.81 | 0.11 | 0.902 | F 51% |
| 63 | 6.87 to 7.27 | 0.81 | 0.14 | 0.900 | F 47% |
| 64 | 6.96 to 7.35 | 0.88 | 0.14 | 0.897 | F 46% |
| 65 | 7.02 to 7.48 | 0.88 | 0.11 | 0.894 | F 42% |
| 66 | 7.14 to 7.54 | 0.87 | 0.14 | 0.892 | F 41% |
| 67 | 7.23 to 7.67 | 0.84 | 0.15 | 0.889 | F 42% |
| 68 | 7.30 to 7.78 | 0.88 | 0.21 | 0.886 | F 45% |
| 69 | 7.41 to 7.90 | 0.96 | 0.16 | 0.883 | F 46% |
| 70 | 7.53 to 8.02 | 0.92 | 0.19 | 0.880 | F 47% |
| 71 | 7.58 to 8.39 | 0.99 | 0.15 | 0.876 | F 45% |
| 72 | 7.64 to 8.43 | 1.06 | 0.21 | 0.874 | F 45% |
| 73 | 7.71 to 8.47 | 1.09 | 0.17 | 0.872 | F 45% |
| 74 | 7.82 to 8.59 | 1.13 | 0.21 | 0.870 | F 47% |
| 75 | 7.89 to 8.62 | 1.12 | 0.17 | 0.868 | F 46% |
| 76 | 7.96 to 8.66 | 1.10 | 0.15 | 0.866 | F 47% |
| 77 | 8.03 to 8.68 | 1.16 | 0.21 | 0.864 | F 48% |
| 78 | 8.12 to 8.74 | 1.17 | 0.18 | 0.862 | F 50% |
| 79 | 8.17 to 8.77 | 1.20 | 0.17 | 0.859 | F 50% |
| 80 | 8.20 to 8.80 | 1.21 | 0.18 | 0.857 | F 50% |
| 81 | 8.30 to 8.88 | 1.24 | 0.21 | 0.855 | F 52% |
| 82 | 8.44 to 8.98 | 1.28 | 0.21 | 0.852 | F 52% |
| 83 | 8.69 to 9.08 | 1.21 | 0.29 | 0.848 | F 60% |
| 84 | 8.73 to 9.17 | 1.30 | 0.29 | 0.845 | F 67% |
| 85 | 8.81 to 9.30 | 1.37 | 0.22 | 0.842 | F 66% |
| 86 | 8.89 to 9.41 | 1.40 | 0.23 | 0.840 | F 68% |
| 87 | 8.97 to 9.46 | 1.54 | 0.23 | 0.838 | F 72% |
| 88 | 9.04 to 9.56 | 1.53 | 0.21 | 0.836 | F 69% |
| 89 | 9.09 to 9.60 | 1.51 | 0.23 | 0.834 | F 66% |
| 90 | 9.19 to 9.63 | 1.46 | 0.24 | 0.832 | F 63% |
| 91 | 9.31 to 9.69 | 1.49 | 0.23 | 0.829 | F 64% |
| 92 | 9.49 to 9.73 | 1.77 | 0.29 | 0.824 | F 69% |
| 93 | 9.55 to 9.77 | 1.48 | 0.36 | 0.822 | F 68% |
| 94 | 9.73 to 9.84 | 1.62 | 0.30 | 0.819 | F 70% |
| 95 | 9.81 to 9.94 | 1.56 | 0.30 | 0.816 | F 71% |
| 96 | 9.83 to 10.04 | 1.79 | 0.16 | 0.813 | F 77% |
| 97 | 9.90 to 10.16 | 1.87 | 0.10 | 0.810 | F 80% |
| 98 | 9.97 to 10.37 | 1.82 | 0.12 | 0.806 | F 79% |
| 99 | 10.07 to 10.47 | 1.81 | 0.12 | 0.802 | F 80% |
| 100 | 10.17 to 10.52 | 1.86 | 0.09 | 0.799 | F 78% |
| 101 | 10.24 to 10.59 | 1.85 | 0.11 | 0.797 | F 79% |
| 102 | 10.35 to 10.69 | 1.85 | 0.07 | 0.794 | F 80% |
| 103 | 10.47 to 10.77 | 1.83 | 0.10 | 0.791 | F 77% |
| 104 | 10.56 to 10.82 | 1.79 | 0.09 | 0.788 | F 77% |
| 105 | 10.62 to 10.94 | 1.76 | 0.10 | 0.785 | F 76% |
| 106 | 10.69 to 11.02 | 1.72 | 0.14 | 0.783 | F 75% |
| 107 | 10.80 to 11.11 | 1.77 | 0.12 | 0.780 | F 72% |
| 108 | 10.90 to 11.22 | 1.75 | 0.14 | 0.776 | F 71% |
| 109 | 10.98 to 11.25 | 1.73 | 0.11 | 0.773 | F 71% |
| 110 | 11.08 to 11.33 | 1.73 | 0.09 | 0.771 | F 71% |
| 111 | 11.17 to 11.44 | 1.73 | 0.10 | 0.768 | F 69% |
| 112 | 11.26 to 11.58 | 1.66 | 0.14 | 0.764 | F 70% |
| 113 | 11.36 to 11.67 | 1.73 | 0.17 | 0.759 | F 70% |
| 114 | 11.40 to 11.75 | 1.86 | 0.12 | 0.756 | F 70% |
| 115 | 11.49 to 11.92 | 1.88 | 0.12 | 0.751 | F 69% |
| 116 | 11.52 to 12.03 | 1.96 | 0.13 | 0.747 | F 70% |
| 117 | 11.64 to 12.09 | 1.91 | 0.13 | 0.744 | F 69% |
| 118 | 11.77 to 12.20 | 1.91 | 0.17 | 0.741 | F 71% |
| 119 | 11.87 to 12.29 | 1.84 | 0.13 | 0.738 | F 69% |
| 120 | 11.91 to 12.35 | 1.92 | 0.12 | 0.735 | F 72% |
| 121 | 12.06 to 12.43 | 1.91 | 0.11 | 0.732 | F 72% |
| 122 | 12.17 to 12.52 | 1.90 | 0.10 | 0.729 | F 69% |
| 123 | 12.28 to 12.58 | 1.89 | 0.14 | 0.726 | F 71% |
| 124 | 12.38 to 12.64 | 1.91 | 0.12 | 0.723 | F 72% |
| 125 | 12.49 to 12.74 | 1.83 | 0.15 | 0.719 | F 71% |
| 126 | 12.59 to 12.81 | 1.84 | 0.13 | 0.716 | F 71% |
| 127 | 12.68 to 12.93 | 1.69 | 0.18 | 0.713 | F 65% |
| 128 | 12.82 to 13.05 | 1.58 | 0.18 | 0.708 | F 61% |
| 129 | 12.96 to 13.26 | 1.54 | 0.18 | 0.703 | F 61% |
| 130 | 13.09 to 13.40 | 1.49 | 0.20 | 0.697 | F 55% |
| 131 | 13.33 to 13.57 | 1.48 | 0.22 | 0.688 | F 54% |
| 132 | 13.51 to 13.93 | 1.37 | 0.22 | 0.680 | F 55% |
| 133 | 13.60 to 14.10 | 1.34 | 0.14 | 0.675 | F 60% |
| 134 | 13.67 to 14.19 | 1.42 | 0.18 | 0.671 | F 67% |
| 135 | 13.81 to 14.29 | 1.44 | 0.13 | 0.668 | F 71% |
| 136 | 13.91 to 14.41 | 1.46 | 0.14 | 0.662 | F 74% |
| 137 | 14.00 to 14.48 | 1.51 | 0.13 | 0.659 | F 79% |
| 138 | 14.10 to 14.54 | 1.40 | 0.11 | 0.656 | F 69% |
| 139 | 14.22 to 14.65 | 1.41 | 0.11 | 0.651 | F 71% |
| 140 | 14.42 to 14.82 | 1.31 | 0.12 | 0.646 | F 60% |
| 141 | 14.62 to 14.89 | 1.29 | 0.16 | 0.640 | F 62% |
| 142 | 14.73 to 15.05 | 1.29 | 0.16 | 0.634 | F 64% |
| 143 | 15.04 to 15.19 | 1.32 | 0.14 | 0.628 | F 69% |
| 144 | 15.12 to 15.39 | 1.34 | 0.15 | 0.623 | F 72% |
| 145 | 15.21 to 15.50 | 1.32 | 0.17 | 0.619 | F 68% |
| 146 | 15.39 to 15.69 | 1.31 | 0.14 | 0.614 | F 64% |
| 147 | 15.82 to 16.18 | 1.09 | 0.07 | 0.595 | O 72% |
| 148 | 16.00 to 16.28 | 1.02 | 0.07 | 0.590 | O 73% |
| 149 | 16.30 to 16.64 | 0.90 | 0.06 | 0.578 | O 77% |
| 150 | 17.38 to 17.61 | 0.72 | 0.03 | 0.540 | O 87% |

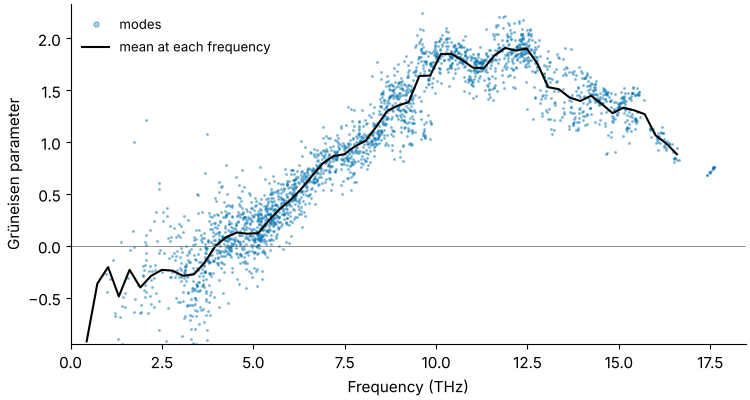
The volume Grüneisen parameters of 2,500 modes of ordering F1-420 picked at random from the mesh, of which 6 lie outside the plot. A positive one softens as the crystal swells. Modes with a negative one hold 15.9% of the heat capacity at 300 K.

#### Expansion to first order

Warming at a fixed cell builds up a thermal pressure, positive in compression, whose slope with temperature is Σ c·γᵢ/V over the modes, where c is a mode's heat capacity. Letting the cell yield turns that into α = S·Σ c·γ/V. At 300 K, Cv = 2.5308 k per atom and V = 11.378 Å³ per atom, so Cv/V = 3.0710 MPa/K.

| Direction | γ, weighted by heat capacity | Thermal pressure's slope (MPa/K) | α (10⁻⁶/K) |
| --- | --- | --- | --- |
| xx | 0.891 | 2.736 | 8.13 |
| yy | 0.889 | 2.731 | 6.69 |
| zz | 0.738 | 2.268 | 8.87 |
| yz | 0.017 | 0.051 | −0.91 |
| xz | −0.077 | −0.237 | −5.45 |
| xy | 0.125 | 0.385 | 6.76 |

The first three add up to a volume coefficient of 23.7×10⁻⁶/K, and the shears are engineering strains. The tensor's principal values are 3.5, 7.6, 12.5×10⁻⁶/K. Zero-point motion alone swells the static cell by 0.81% in volume. The heat capacity at constant pressure adds T·V·α·C·α, which is 0.0159 k per atom at 300 K.

| T (K) | γ = αBV/Cv | α along a (10⁻⁶/K) | along b | along c | α volume | Volume over the static one (%) | Cp (J/(K mol of atoms)) |
| --- | --- | --- | --- | --- | --- | --- | --- |
| 30 | −0.181 | 0.02 | −0.48 | 0.08 | −0.21 | 0.809 | 0.828 |
| 40 | −0.079 | −0.01 | −0.84 | 0.30 | −0.20 | 0.808 | 1.778 |
| 50 | 0.016 | 0.02 | −1.13 | 0.62 | 0.06 | 0.808 | 2.951 |
| 75 | 0.234 | 0.53 | −1.27 | 1.73 | 2.03 | 0.811 | 6.200 |
| 100 | 0.409 | 1.58 | −0.74 | 3.09 | 5.35 | 0.820 | 9.332 |
| 125 | 0.534 | 2.84 | 0.12 | 4.43 | 9.02 | 0.838 | 12.070 |
| 150 | 0.620 | 4.05 | 1.01 | 5.61 | 12.44 | 0.864 | 14.343 |
| 200 | 0.722 | 5.97 | 2.53 | 7.41 | 17.78 | 0.941 | 17.652 |
| 250 | 0.774 | 7.27 | 3.60 | 8.57 | 21.33 | 1.039 | 19.778 |
| 300 | 0.804 | 8.14 | 4.33 | 9.34 | 23.69 | 1.152 | 21.175 |
| 350 | 0.823 | 8.73 | 4.83 | 9.85 | 25.29 | 1.275 | 22.128 |
| 400 | 0.836 | 9.15 | 5.18 | 10.21 | 26.41 | 1.404 | 22.806 |
| 450 | 0.844 | 9.45 | 5.44 | 10.47 | 27.22 | 1.538 | 23.304 |
| 500 | 0.850 | 9.67 | 5.63 | 10.66 | 27.82 | 1.676 | 23.684 |
| 600 | 0.858 | 9.97 | 5.89 | 10.92 | 28.63 | 1.959 | 24.221 |
| 700 | 0.863 | 10.16 | 6.06 | 11.08 | 29.14 | 2.248 | 24.583 |
| 800 | 0.866 | 10.28 | 6.16 | 11.19 | 29.47 | 2.541 | 24.849 |
| 900 | 0.869 | 10.37 | 6.24 | 11.26 | 29.71 | 2.837 | 25.056 |
| 1000 | 0.870 | 10.43 | 6.29 | 11.31 | 29.88 | 3.135 | 25.226 |

Under 30 K the mesh is too coarse for the few modes that count.

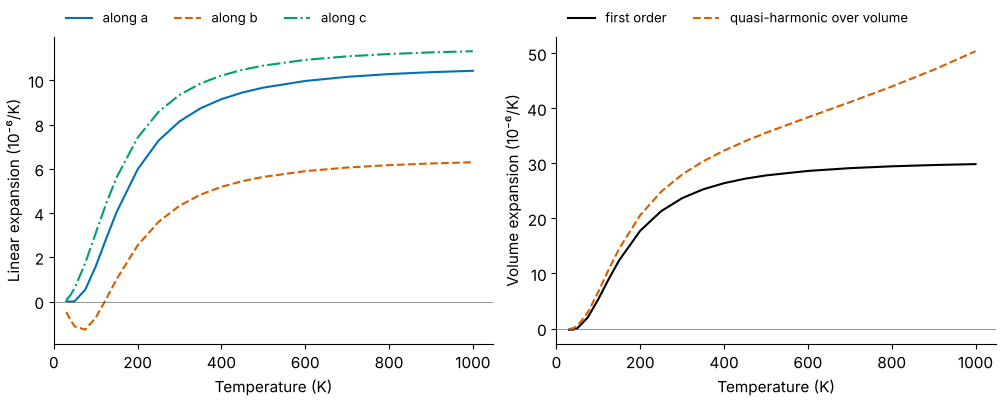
The coefficients of thermal expansion of ordering F1-420, along the conventional cell's axes to first order (left) and of its volume (right). The quasi-harmonic curve ends where its least free energy leaves the volumes in the fit, or at 1,000 K.

#### The quasi-harmonic approximation over volume

At each of these volumes the cell's shape and the atoms were relaxed in the static potential, and the phonons were calculated again. Energies are in meV per atom, the static one being measured from the static minimum.

| Change (%) | Volume (Å³/atom) | Static energy | Static pressure (GPa) | Lowest mode (THz) | Mean (THz) | Phonons' free energy at 0 K | 300 K | 600 K | 900 K | In the fit |
| --- | --- | --- | --- | --- | --- | --- | --- | --- | --- | --- |
| −3.5 | 10.980 | 4.66 | 3.803 | 0.33 | 8.819 | 54.71 | 24.18 | −70.43 | −203.21 | yes |
| −2.0 | 11.150 | 1.51 | 2.137 | 0.34 | 8.680 | 53.85 | 22.97 | −72.48 | −206.17 | yes |
| −1.0 | 11.264 | 0.37 | 1.056 | 0.35 | 8.586 | 53.26 | 22.15 | −73.87 | −208.18 | yes |
| 0.0 | 11.378 | 0.00 | 0.000 | 0.36 | 8.490 | 52.67 | 21.31 | −75.30 | −210.25 | yes |
| 1.0 | 11.492 | 0.37 | −1.028 | 0.36 | 8.393 | 52.07 | 20.44 | −76.77 | −212.38 | yes |
| 2.0 | 11.605 | 1.45 | −2.020 | 0.37 | 8.295 | 51.46 | 19.55 | −78.30 | −214.60 | yes |
| 3.5 | 11.776 | 4.36 | −3.431 | 0.38 | 8.147 | 50.54 | 18.17 | −80.69 | −218.07 | yes |
| 5.0 | 11.947 | 8.72 | −4.738 | 0.38 | 7.999 | 49.62 | 16.73 | −83.21 | −221.76 | yes |
| 7.0 | 12.174 | 16.59 | −6.312 | 0.39 | 7.801 | 48.39 | 14.70 | −86.81 | −227.03 | yes |
| 9.5 | 12.459 | 29.34 | −7.981 | 0.39 | 7.549 | 46.83 | 11.82 | −92.04 | −234.72 | yes |

The static energy is fitted by a third-order Birch–Murnaghan curve, which gives the calculated pressures within 0.12 GPa, and the phonons' free energy by a parabola, which misses it at 300 K by at most 0.073 meV per atom. Their sum F is least at the equilibrium volume. There B = V·∂²F/∂V², α = (∂s/∂V)/B with s the entropy, and Cp = Cv + T·V·B·α².

| T (K) | Volume (Å³/atom) | B (GPa) | α volume (10⁻⁶/K) | The same to first order | Cp (J/(K mol of atoms)) |
| --- | --- | --- | --- | --- | --- |
| 0 | 11.4677 | 100.9 | 0.0 | 0.0 | 0.000 |
| 50 | 11.4677 | 100.8 | 0.5 | 0.1 | 2.952 |
| 75 | 11.4680 | 100.6 | 2.9 | 2.0 | 6.238 |
| 100 | 11.4695 | 100.3 | 6.7 | 5.3 | 9.412 |
| 125 | 11.4721 | 99.8 | 10.8 | 9.0 | 12.178 |
| 150 | 11.4754 | 99.4 | 14.6 | 12.4 | 14.465 |
| 200 | 11.4858 | 98.2 | 20.6 | 17.8 | 17.781 |
| 250 | 11.4991 | 97.0 | 24.9 | 21.3 | 19.904 |
| 300 | 11.5143 | 95.7 | 28.0 | 23.7 | 21.299 |
| 350 | 11.5309 | 94.3 | 30.4 | 25.3 | 22.255 |
| 400 | 11.5490 | 92.9 | 32.3 | 26.4 | 22.940 |
| 450 | 11.5683 | 91.5 | 34.0 | 27.2 | 23.452 |
| 500 | 11.5886 | 90.1 | 35.6 | 27.8 | 23.849 |
| 600 | 11.6315 | 87.1 | 38.4 | 28.6 | 24.438 |
| 700 | 11.6777 | 84.1 | 41.1 | 29.1 | 24.875 |
| 800 | 11.7276 | 81.0 | 44.0 | 29.5 | 25.242 |
| 900 | 11.7809 | 77.8 | 47.0 | 29.7 | 25.581 |
| 1000 | 11.8386 | 74.5 | 50.4 | 29.9 | 25.923 |

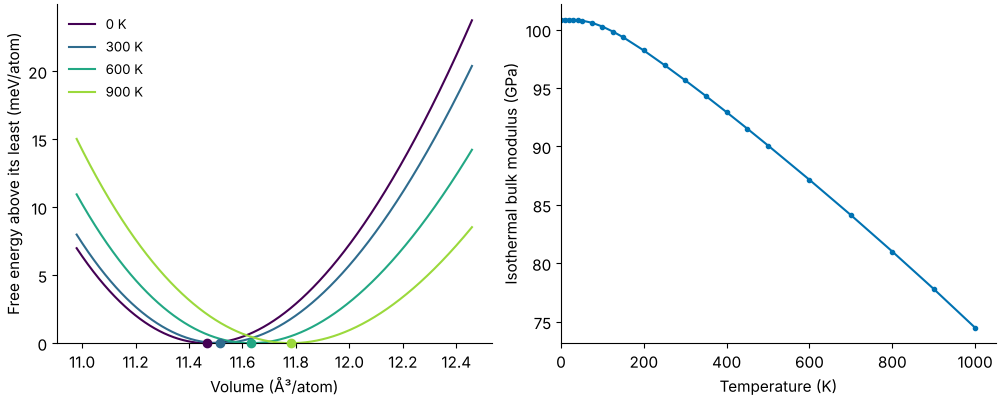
The fitted quasi-harmonic free energy of ordering F1-420 against volume, each curve measured from its own lowest value, with a dot on each minimum that lies inside the range (left). The bulk modulus is the curvature at the minimum (right).

#### Error bars

The first-order calculation was repeated with a supercell of 1500 atoms, a mesh of 8×8×2 and strains of ±1.0%. Its lowest mode is 0.40 THz. At 300 K the two runs give the following.

| Run | α along a (10⁻⁶/K) | along b | along c | α volume | γ = αBV/Cv | Static B (GPa) | Cp (J/(K mol of atoms)) | Entropy (J/(K mol of atoms)) |
| --- | --- | --- | --- | --- | --- | --- | --- | --- |
| Main | 8.14 | 4.33 | 9.34 | 23.69 | 0.80 | 104.28 | 21.17 | 22.46 |
| Repeated | 8.05 | 3.95 | 9.60 | 23.73 | 0.81 | 104.21 | 21.18 | 22.46 |

The fit over volume was repeated without an outer volume.

| Fit | B (GPa) | α volume (10⁻⁶/K) |
| --- | --- | --- |
| All volumes | 95.67 | 27.99 |
| Without the smallest | 96.64 | 27.05 |
| Without the largest | 96.59 | 27.64 |

The potential was tested against r²SCAN+rVV10 (with parallel spins, and U = 2.00 eV on Fe and 2.50 eV on Ni, from the calculation of U) in a cell of 50 atoms of ordering F1-420, at rest and with every atom moved at random by about 0.06 Å along each axis, one way and then the opposite way. The part of the forces that changes sign is harmonic, and the part that keeps its sign is anharmonic.

| Part | DFT's rms force (eV/Å) | The potential's over DFT's, by least squares | Rms miss |
| --- | --- | --- | --- |
| Harmonic | 0.7716 | 0.98 | 5% |
| Anharmonic | 0.1889 | 0.99 | 6% |

Scaling each set of constants to match DFT gives a further row. The expansion goes as the cubic constants over the square of the harmonic ones, γ as their plain ratio, B as the harmonic ones, and the entropy as −1.5R times their logarithm.

| Value | Source | Arithmetic | Change |
| --- | --- | --- | --- |
| Volume expansion, first order (10⁻⁶/K) | supercell, mesh and strain | 23.73 − 23.69 | 0.04 |
| Volume expansion, first order (10⁻⁶/K) | the two theories | 27.99 − 23.69 | 4.30 |
| Volume expansion, first order (10⁻⁶/K) | the overall force ratio to DFT | 23.69 × (0.98²/0.99 − 1) | −0.71 |
| Volume expansion, quasi-harmonic over volume (10⁻⁶/K) | the two theories | 23.69 − 27.99 | −4.30 |
| Volume expansion, quasi-harmonic over volume (10⁻⁶/K) | the fit's range | 27.05 − 27.99 | −0.94 |
| Volume expansion, quasi-harmonic over volume (10⁻⁶/K) | the overall force ratio to DFT | 27.99 × (0.98²/0.99 − 1) | −0.84 |
| Grüneisen parameter, αBV/Cv | supercell, mesh and strain | 0.81 − 0.80 | 0.01 |
| Grüneisen parameter, αBV/Cv | the two theories | 4.30 × 0.0340, which is BV/Cv in 10⁶ K | 0.15 |
| Grüneisen parameter, αBV/Cv | the overall force ratio to DFT | 0.80 × (0.98/0.99 − 1) | −0.01 |
| Cp (J/(K mol of atoms)) | supercell, mesh and strain | 21.18 − 21.17 | 0.01 |
| Cp (J/(K mol of atoms)) | the expansion's bar | 2 × 4.36/23.69 × 0.13, which is Cp − Cv | 0.05 |
| Vibrational entropy (J/(K mol of atoms)) | supercell, mesh and strain | 22.46 − 22.46 | 0.00 |
| Vibrational entropy (J/(K mol of atoms)) | the overall force ratio to DFT | 1.5R × ln 0.98 | −0.25 |
| Static bulk modulus (GPa) | supercell, mesh and strain | 104.21 − 104.28 | −0.07 |
| Static bulk modulus (GPa) | the overall force ratio to DFT | 104.28 × (1/0.98 − 1) | 2.13 |
| Bulk modulus, quasi-harmonic over volume (GPa) | the fit's range | 96.64 − 95.67 | 0.97 |
| Bulk modulus, quasi-harmonic over volume (GPa) | the overall force ratio to DFT | 95.67 × (1/0.98 − 1) | 1.95 |

A value's bar is the root of the sum of the squares of its changes, and at least one in the last place that is printed.

### Ordering F1-718

The ordering (P1, 50 atoms) was taken from DFT and relaxed again in the learned potential, since phonons need a structure at rest in the forces that are used. Its volume went from 11.331 to 11.352 Å³ per atom, a change of 0.2%, and the furthest that an atom moved within the cell was 0.309 Å. The conventional cell is then a = 5.850, b = 5.852 and c = 18.477 Å, with α = 94.8°, β = 90.3° and γ = 115.6°.

The force constants come from moving each of the 50 atoms of the primitive cell by ±0.02 Å along three axes, in a supercell of 3600 atoms whose shortest repeat is 36.0 Å. On a mesh of 10×10×4 wave vectors, which avoids Γ, the frequencies reach 17.15 THz and average 8.48 THz. The lowest is 0.29 THz, so none is imaginary.

The mesh's modes are spread as follows, per atom of the crystal. Each mode is divided among the elements by their shares of its kinetic energy.

| Frequency (THz) | All | F | Fe | Ni | O |
| --- | --- | --- | --- | --- | --- |
| 0.00 to 0.57 | 0.0008 | 0.0003 | 0.0003 | 0.0002 | 0.0000 |
| 0.57 to 1.14 | 0.0057 | 0.0019 | 0.0020 | 0.0016 | 0.0002 |
| 1.14 to 1.72 | 0.0149 | 0.0049 | 0.0053 | 0.0042 | 0.0005 |
| 1.72 to 2.29 | 0.0343 | 0.0109 | 0.0127 | 0.0096 | 0.0011 |
| 2.29 to 2.86 | 0.0588 | 0.0189 | 0.0228 | 0.0156 | 0.0015 |
| 2.86 to 3.43 | 0.1035 | 0.0424 | 0.0369 | 0.0226 | 0.0016 |
| 3.43 to 4.00 | 0.1565 | 0.0751 | 0.0499 | 0.0296 | 0.0019 |
| 4.00 to 4.57 | 0.1623 | 0.0758 | 0.0503 | 0.0335 | 0.0027 |
| 4.57 to 5.15 | 0.1903 | 0.0960 | 0.0535 | 0.0378 | 0.0030 |
| 5.15 to 5.72 | 0.1860 | 0.1026 | 0.0470 | 0.0341 | 0.0023 |
| 5.72 to 6.29 | 0.1709 | 0.0905 | 0.0421 | 0.0360 | 0.0022 |
| 6.29 to 6.86 | 0.1383 | 0.0722 | 0.0330 | 0.0309 | 0.0022 |
| 6.86 to 7.43 | 0.1143 | 0.0535 | 0.0283 | 0.0300 | 0.0024 |
| 7.43 to 8.00 | 0.1207 | 0.0479 | 0.0355 | 0.0345 | 0.0027 |
| 8.00 to 8.58 | 0.1341 | 0.0620 | 0.0361 | 0.0335 | 0.0025 |
| 8.58 to 9.15 | 0.1451 | 0.0848 | 0.0290 | 0.0280 | 0.0033 |
| 9.15 to 9.72 | 0.1340 | 0.0921 | 0.0192 | 0.0208 | 0.0020 |
| 9.72 to 10.29 | 0.1211 | 0.0940 | 0.0139 | 0.0116 | 0.0017 |
| 10.29 to 10.86 | 0.1448 | 0.1122 | 0.0181 | 0.0115 | 0.0030 |
| 10.86 to 11.44 | 0.0992 | 0.0701 | 0.0103 | 0.0111 | 0.0076 |
| 11.44 to 12.01 | 0.0890 | 0.0576 | 0.0067 | 0.0069 | 0.0178 |
| 12.01 to 12.58 | 0.1496 | 0.1075 | 0.0127 | 0.0110 | 0.0184 |
| 12.58 to 13.15 | 0.1001 | 0.0693 | 0.0081 | 0.0067 | 0.0161 |
| 13.15 to 13.72 | 0.0702 | 0.0348 | 0.0049 | 0.0044 | 0.0261 |
| 13.72 to 14.29 | 0.0905 | 0.0663 | 0.0063 | 0.0043 | 0.0137 |
| 14.29 to 14.87 | 0.0921 | 0.0610 | 0.0052 | 0.0040 | 0.0219 |
| 14.87 to 15.44 | 0.0823 | 0.0536 | 0.0054 | 0.0031 | 0.0202 |
| 15.44 to 16.01 | 0.0358 | 0.0122 | 0.0017 | 0.0013 | 0.0205 |
| 16.01 to 16.58 | 0.0152 | 0.0033 | 0.0007 | 0.0008 | 0.0104 |
| 16.58 to 17.15 | 0.0396 | 0.0064 | 0.0021 | 0.0007 | 0.0304 |

#### Heat capacity and entropy

With x = hν/kT, a mode adds k·x²eˣ/(eˣ − 1)² to the heat capacity, k[x/(eˣ − 1) − ln(1 − e⁻ˣ)] to the entropy, and hν/2 + kT ln(1 − e⁻ˣ) to the free energy. These are averaged over the mesh, and given per atom. The mean square frequency is 86.48 THz², which corresponds to a Debye temperature of (h/k)·√(5⟨ν²⟩/3) = 576 K.

| T (K) | Free energy (meV) | Energy (meV) | Entropy (k) | Cv (k) | Cv (J/(g K)) |
| --- | --- | --- | --- | --- | --- |
| 0 | 52.58 | 52.58 | 0.0000 | 0.0000 | 0.0000 |
| 30 | 52.56 | 52.64 | 0.0308 | 0.0957 | 0.0245 |
| 40 | 52.52 | 52.77 | 0.0729 | 0.2089 | 0.0535 |
| 50 | 52.43 | 53.01 | 0.1344 | 0.3503 | 0.0897 |
| 75 | 51.92 | 54.18 | 0.3502 | 0.7441 | 0.1905 |
| 100 | 50.88 | 56.20 | 0.6172 | 1.1232 | 0.2875 |
| 125 | 49.25 | 58.99 | 0.9043 | 1.4530 | 0.3720 |
| 150 | 46.99 | 62.42 | 1.1941 | 1.7256 | 0.4417 |
| 200 | 40.63 | 70.77 | 1.7488 | 2.1198 | 0.5427 |
| 250 | 31.99 | 80.48 | 2.2508 | 2.3702 | 0.6068 |
| 300 | 21.31 | 91.07 | 2.6983 | 2.5327 | 0.6484 |
| 350 | 8.81 | 102.23 | 3.0975 | 2.6419 | 0.6763 |
| 400 | −5.32 | 113.79 | 3.4555 | 2.7180 | 0.6958 |
| 450 | −20.92 | 125.62 | 3.7790 | 2.7727 | 0.7098 |
| 500 | −37.84 | 137.66 | 4.0733 | 2.8132 | 0.7202 |
| 600 | −75.24 | 162.16 | 4.5914 | 2.8678 | 0.7341 |
| 700 | −116.77 | 187.03 | 5.0363 | 2.9017 | 0.7428 |
| 800 | −161.88 | 212.13 | 5.4253 | 2.9242 | 0.7486 |
| 900 | −210.14 | 237.40 | 5.7707 | 2.9398 | 0.7526 |
| 1000 | −261.23 | 262.79 | 6.0810 | 2.9510 | 0.7554 |

#### Stiffness

The cell was strained by ±0.6% in each of the six Voigt directions, with shears as engineering strains, and its atoms were relaxed each time. x, y and z are the Cartesian axes in which the conventional cell's unit vectors are a = (1.000, −0.002, 0.004), b = (−0.431, 0.902, 0.005), c = (−0.010, −0.103, 0.995). Stresses are in GPa, and positive in tension.

| Strain | xx | yy | zz | yz | xz | xy | Energy (meV/atom) | Largest shift (Å) |
| --- | --- | --- | --- | --- | --- | --- | --- | --- |
| +xx | 1.019 | 0.544 | 0.533 | 0.039 | −0.051 | 0.047 | 0.219 | 0.010 |
| −xx | −1.034 | −0.555 | −0.549 | −0.043 | 0.056 | −0.046 | 0.221 | 0.011 |
| +yy | 0.542 | 1.100 | 0.501 | 0.018 | −0.037 | 0.040 | 0.236 | 0.011 |
| −yy | −0.557 | −1.108 | −0.514 | −0.017 | 0.039 | −0.039 | 0.238 | 0.011 |
| +zz | 0.535 | 0.504 | 0.753 | 0.004 | −0.001 | −0.032 | 0.162 | 0.013 |
| −zz | −0.546 | −0.511 | −0.753 | −0.005 | 0.003 | 0.036 | 0.162 | 0.013 |
| +yz | 0.040 | 0.017 | 0.003 | 0.294 | −0.088 | −0.006 | 0.065 | 0.009 |
| −yz | −0.043 | −0.018 | −0.006 | −0.295 | 0.090 | 0.008 | 0.065 | 0.009 |
| +xz | −0.057 | −0.040 | −0.005 | −0.090 | 0.376 | 0.018 | 0.082 | 0.012 |
| −xz | 0.051 | 0.036 | −0.001 | 0.088 | −0.372 | −0.016 | 0.081 | 0.012 |
| +xy | 0.047 | 0.039 | −0.035 | −0.007 | 0.017 | 0.253 | 0.056 | 0.004 |
| −xy | −0.046 | −0.039 | 0.033 | 0.007 | −0.017 | −0.251 | 0.056 | 0.004 |

Each column of the stiffness is the difference between two such stresses over 0.012. So C₁₁ = (1.019 − (−1.034))/0.012 = 171.0 GPa. Making the matrix symmetric and giving it the relaxed structure's symmetry changes no entry by more than 0.1 GPa.

| C (GPa) | xx | yy | zz | yz | xz | xy |
| --- | --- | --- | --- | --- | --- | --- |
| xx | 171.0 | 91.6 | 90.1 | 6.8 | −8.9 | 7.8 |
| yy | 91.6 | 184.0 | 84.6 | 2.9 | −6.4 | 6.6 |
| zz | 90.1 | 84.6 | 125.4 | 0.8 | −0.3 | −5.7 |
| yz | 6.8 | 2.9 | 0.8 | 49.1 | −14.9 | −1.2 |
| xz | −8.9 | −6.4 | −0.3 | −14.9 | 62.3 | 2.8 |
| xy | 7.8 | 6.6 | −5.7 | −1.2 | 2.8 | 42.0 |

Its least eigenvalue is 34.9 GPa, so it resists every strain. Its inverse is the compliance S, and one over the sum of S's upper left nine entries is the static bulk modulus under even pressure, 108.2 GPa.

#### Grüneisen parameters

The force constants were calculated again in each of the twelve strained cells. A mode with eigenvector e and angular frequency ω then has γᵢ = −⟨e|∂D/∂εᵢ|e⟩/(2ω²) = −∂ln ω/∂εᵢ, where D is the dynamical matrix, and its volume parameter is the mean of γ along x, y and z. The optical modes at Γ are these. Modes within 0.005 THz share their mean. No separate long-range electric term is added to the phonons, so the splitting of longitudinal from transverse optical modes is missing at Γ and rough near it.

| Mode | THz | Mostly | γ xx | γ yy | γ zz | γ volume |
| --- | --- | --- | --- | --- | --- | --- |
| 4 | 1.43 | Fe 33% | −0.30 | −0.69 | 0.59 | −0.13 |
| 5 | 1.69 | Fe 42% | 0.31 | 0.41 | 1.07 | 0.60 |
| 6 | 1.97 | F 41% | 1.11 | 0.67 | 1.58 | 1.12 |
| 7 | 2.17 | F 32% | 1.24 | 1.13 | 1.89 | 1.42 |
| 8 | 2.45 | F 46% | −0.62 | −0.91 | −0.64 | −0.72 |
| 9 | 2.73 | F 80% | −2.75 | −2.40 | −0.50 | −1.88 |
| 10 | 2.86 | Fe 43% | 0.17 | 0.16 | 0.84 | 0.39 |
| 11 | 3.04 | F 64% | −0.19 | −0.07 | 0.99 | 0.24 |
| 12 | 3.11 | Fe 37% | 0.02 | 0.22 | 0.67 | 0.31 |
| 13 | 3.30 | F 68% | −0.83 | −0.63 | 0.43 | −0.34 |
| 14 | 3.34 | F 56% | −0.93 | −0.52 | −0.40 | −0.62 |
| 15 | 3.37 | F 59% | −0.86 | −0.62 | −0.28 | −0.58 |
| 16 | 3.53 | F 74% | −0.88 | −0.63 | 0.65 | −0.29 |
| 17 | 3.55 | F 74% | −0.50 | −0.30 | 0.91 | 0.04 |
| 18 | 3.63 | F 49% | −0.96 | −0.43 | −0.53 | −0.64 |
| 19 | 3.68 | F 54% | −1.00 | −0.66 | −0.60 | −0.75 |
| 20 | 3.89 | Fe 46% | −0.57 | −0.28 | 0.02 | −0.28 |
| 21 | 4.01 | Fe 56% | 0.16 | 0.23 | 0.35 | 0.25 |
| 22 | 4.03 | Fe 38% | 0.19 | 0.13 | 0.59 | 0.30 |
| 23 | 4.06 | Fe 43% | −0.22 | 0.05 | 0.30 | 0.05 |
| 24 | 4.11 | Ni 39% | −0.14 | −0.13 | 0.24 | −0.01 |
| 25 | 4.36 | Fe 49% | 0.02 | −0.15 | 0.32 | 0.06 |
| 26 | 4.46 | Fe 40% | 0.51 | 1.21 | 0.79 | 0.84 |
| 27 | 4.64 | F 59% | −0.33 | −0.31 | −0.40 | −0.35 |
| 28 | 4.65 | Fe 42% | 0.10 | −0.10 | −0.16 | −0.05 |
| 29 | 4.73 | F 61% | 0.06 | −0.20 | −0.13 | −0.09 |
| 30 | 4.80 | F 63% | −0.06 | −0.35 | −0.19 | −0.20 |
| 31 | 4.82 | F 43% | 0.10 | 0.05 | −0.06 | 0.03 |
| 32 | 4.90 | Fe 40% | 0.27 | −0.09 | 0.31 | 0.16 |
| 33 | 4.90 | Ni 39% | 0.14 | 0.14 | −0.06 | 0.07 |
| 34 | 4.94 | Fe 42% | 0.81 | 0.53 | 0.26 | 0.53 |
| 35 | 4.99 | Fe 35% | 0.04 | 0.35 | 0.29 | 0.23 |
| 36 | 5.05 | F 59% | 0.16 | 0.12 | 0.09 | 0.12 |
| 37 | 5.09 | Fe 42% | 0.27 | 0.06 | 0.05 | 0.13 |
| 38 | 5.18 | F 65% | −0.17 | 0.07 | −0.02 | −0.04 |
| 39 | 5.19 | F 56% | 0.25 | −0.24 | −0.06 | −0.01 |
| 40 | 5.30 | F 58% | −0.06 | −0.02 | 0.07 | 0.00 |
| 41 | 5.35 | Fe 43% | 0.08 | 0.08 | 0.18 | 0.11 |
| 42 | 5.47 | F 39% | 0.50 | 0.44 | 0.28 | 0.41 |
| 43 | 5.49 | F 55% | 0.62 | 0.05 | 0.53 | 0.40 |
| 44 | 5.53 | Fe 42% | 0.43 | 0.15 | 0.15 | 0.24 |
| 45 | 5.57 | F 47% | 0.48 | 0.52 | 0.25 | 0.42 |
| 46 | 5.70 | F 59% | −0.28 | 0.44 | 0.22 | 0.12 |
| 47 | 5.78 | Fe 36% | 1.07 | 0.56 | 0.70 | 0.78 |
| 48 | 5.91 | F 50% | 0.26 | 0.29 | 0.52 | 0.36 |
| 49 | 5.93 | F 50% | 0.23 | 0.20 | 0.54 | 0.32 |
| 50 | 5.96 | Ni 49% | 0.61 | 0.64 | 0.32 | 0.53 |
| 51 | 6.04 | F 58% | 0.32 | 0.12 | 0.59 | 0.34 |
| 52 | 6.11 | F 55% | 0.26 | 0.30 | 0.55 | 0.37 |
| 53 | 6.16 | F 67% | 0.46 | 0.19 | 0.24 | 0.30 |
| 54 | 6.28 | F 62% | −0.24 | 0.33 | 0.69 | 0.26 |
| 55 | 6.33 | F 55% | 0.08 | 0.10 | 0.62 | 0.27 |
| 56 | 6.43 | F 56% | 0.25 | 0.46 | 0.90 | 0.54 |
| 57 | 6.65 | F 64% | 0.19 | 0.40 | 0.68 | 0.42 |
| 58 | 6.72 | F 74% | 0.73 | 1.05 | 0.70 | 0.82 |
| 59 | 6.80 | F 68% | 0.91 | 1.47 | 0.52 | 0.97 |
| 60 | 6.89 | F 73% | 0.87 | 0.79 | 0.39 | 0.68 |
| 61 | 6.96 | F 68% | 0.90 | 0.75 | 0.56 | 0.74 |
| 62 | 7.03 | F 52% | 1.41 | 1.19 | 1.03 | 1.21 |
| 63 | 7.05 | F 71% | 0.88 | 0.90 | 0.82 | 0.87 |
| 64 | 7.19 | F 69% | 0.78 | 0.86 | 0.85 | 0.83 |
| 65 | 7.25 | F 68% | 0.52 | 0.98 | 0.73 | 0.74 |
| 66 | 7.48 | F 49% | 0.82 | 0.82 | 0.86 | 0.83 |
| 67 | 7.52 | F 48% | 0.52 | 0.51 | 0.54 | 0.52 |
| 68 | 7.66 | F 62% | 0.51 | 0.49 | 0.61 | 0.54 |
| 69 | 7.75 | F 50% | 0.46 | 0.53 | 0.60 | 0.53 |
| 70 | 7.94 | Fe 39% | 0.49 | 0.49 | 0.73 | 0.57 |
| 71 | 8.03 | F 44% | 0.96 | 0.95 | 1.03 | 0.98 |
| 72 | 8.05 | F 48% | 1.24 | 1.14 | 1.05 | 1.14 |
| 73 | 8.16 | F 50% | 1.64 | 1.21 | 1.31 | 1.38 |
| 74 | 8.18 | F 55% | 1.31 | 0.96 | 1.15 | 1.14 |
| 75 | 8.21 | F 40% | 1.30 | 1.08 | 1.01 | 1.13 |
| 76 | 8.28 | F 50% | 1.29 | 0.94 | 1.05 | 1.09 |
| 77 | 8.33 | F 44% | 1.82 | 1.27 | 1.26 | 1.45 |
| 78 | 8.35 | F 59% | 1.80 | 1.63 | 1.33 | 1.59 |
| 79 | 8.43 | F 86% | 1.92 | 1.60 | 1.96 | 1.83 |
| 80 | 8.51 | F 86% | 2.14 | 1.81 | 1.84 | 1.93 |
| 81 | 8.54 | F 63% | 1.42 | 1.66 | 1.31 | 1.46 |
| 82 | 8.59 | F 60% | 1.33 | 1.56 | 1.19 | 1.36 |
| 83 | 8.65 | Fe 47% | 1.00 | 1.06 | 1.44 | 1.17 |
| 84 | 8.67 | F 73% | 1.69 | 1.80 | 1.75 | 1.75 |
| 85 | 8.76 | F 60% | 1.59 | 1.74 | 1.53 | 1.62 |
| 86 | 8.82 | F 80% | 1.60 | 1.81 | 1.71 | 1.70 |
| 87 | 9.00 | F 48% | 1.69 | 1.50 | 1.52 | 1.57 |
| 88 | 9.18 | F 53% | 1.78 | 1.63 | 1.29 | 1.57 |
| 89 | 9.19 | F 48% | 1.76 | 1.52 | 1.39 | 1.56 |
| 90 | 9.26 | F 59% | 1.87 | 2.10 | 1.65 | 1.87 |
| 91 | 9.36 | F 40% | 1.55 | 1.87 | 1.56 | 1.66 |
| 92 | 9.41 | F 64% | 1.72 | 2.10 | 1.53 | 1.78 |
| 93 | 9.46 | F 40% | 1.57 | 1.87 | 1.66 | 1.70 |
| 94 | 9.56 | Fe 35% | 1.75 | 1.46 | 1.54 | 1.58 |
| 95 | 9.74 | F 53% | 1.14 | 1.34 | 1.12 | 1.20 |
| 96 | 9.88 | F 53% | 1.47 | 1.68 | 1.31 | 1.49 |
| 97 | 9.93 | F 70% | 2.07 | 1.93 | 1.65 | 1.88 |
| 98 | 10.08 | F 69% | 1.77 | 1.90 | 1.53 | 1.73 |
| 99 | 10.26 | F 64% | 1.80 | 2.00 | 1.56 | 1.79 |
| 100 | 10.34 | F 78% | 1.59 | 2.07 | 1.35 | 1.67 |
| 101 | 10.48 | F 71% | 1.96 | 1.89 | 1.79 | 1.88 |
| 102 | 10.56 | F 84% | 2.26 | 2.21 | 1.92 | 2.13 |
| 103 | 10.59 | F 76% | 2.09 | 2.07 | 1.79 | 1.98 |
| 104 | 10.72 | F 83% | 1.92 | 2.19 | 1.67 | 1.93 |
| 105 | 10.76 | F 82% | 1.86 | 2.05 | 1.53 | 1.81 |
| 106 | 10.78 | F 64% | 1.50 | 1.19 | 1.30 | 1.33 |
| 107 | 10.83 | F 88% | 2.16 | 2.08 | 2.14 | 2.13 |
| 108 | 10.95 | F 64% | 1.59 | 1.65 | 1.41 | 1.55 |
| 109 | 11.01 | F 62% | 1.92 | 1.89 | 1.42 | 1.74 |
| 110 | 11.03 | F 72% | 1.98 | 1.75 | 1.59 | 1.78 |
| 111 | 11.08 | F 70% | 1.85 | 2.03 | 1.61 | 1.83 |
| 112 | 11.20 | F 82% | 2.22 | 2.09 | 2.29 | 2.20 |
| 113 | 11.23 | F 74% | 1.93 | 1.90 | 1.91 | 1.91 |
| 114 | 11.43 | F 72% | 1.87 | 1.82 | 1.80 | 1.83 |
| 115 | 11.45 | F 64% | 1.92 | 1.48 | 1.61 | 1.67 |
| 116 | 11.57 | F 49% | 1.68 | 1.81 | 1.66 | 1.72 |
| 117 | 11.73 | F 78% | 2.71 | 2.16 | 2.33 | 2.40 |
| 118 | 11.83 | F 81% | 2.45 | 2.35 | 2.37 | 2.39 |
| 119 | 11.88 | F 78% | 2.35 | 2.13 | 2.30 | 2.26 |
| 120 | 12.01 | F 56% | 1.90 | 2.12 | 1.61 | 1.88 |
| 121 | 12.10 | F 82% | 2.63 | 1.87 | 2.10 | 2.20 |
| 122 | 12.18 | F 72% | 2.32 | 2.06 | 2.00 | 2.12 |
| 123 | 12.29 | F 71% | 2.13 | 2.00 | 1.94 | 2.02 |
| 124 | 12.46 | F 64% | 1.97 | 2.18 | 1.98 | 2.04 |
| 125 | 12.55 | F 69% | 2.20 | 2.01 | 1.91 | 2.04 |
| 126 | 12.59 | F 89% | 2.30 | 1.87 | 1.93 | 2.03 |
| 127 | 12.73 | F 74% | 2.24 | 2.06 | 1.96 | 2.08 |
| 128 | 12.84 | F 79% | 2.23 | 2.17 | 2.12 | 2.17 |
| 129 | 12.90 | F 72% | 1.55 | 1.62 | 1.57 | 1.58 |
| 130 | 13.32 | O 50% | 1.43 | 0.91 | 1.04 | 1.13 |
| 131 | 13.40 | O 54% | 1.60 | 1.69 | 1.43 | 1.57 |
| 132 | 13.55 | O 49% | 1.68 | 1.01 | 1.29 | 1.33 |
| 133 | 13.63 | F 79% | 2.26 | 1.93 | 2.03 | 2.07 |
| 134 | 13.80 | F 73% | 1.82 | 1.66 | 1.84 | 1.78 |
| 135 | 13.82 | F 86% | 2.04 | 1.76 | 1.94 | 1.91 |
| 136 | 14.08 | F 86% | 1.79 | 1.54 | 1.71 | 1.68 |
| 137 | 14.12 | F 90% | 1.81 | 1.56 | 1.78 | 1.72 |
| 138 | 14.22 | F 61% | 1.45 | 1.51 | 1.29 | 1.42 |
| 139 | 14.40 | O 49% | 1.22 | 1.32 | 1.19 | 1.24 |
| 140 | 14.42 | F 59% | 1.70 | 1.42 | 1.42 | 1.51 |
| 141 | 14.69 | O 62% | 1.11 | 0.91 | 0.90 | 0.97 |
| 142 | 14.81 | F 72% | 1.81 | 1.65 | 1.42 | 1.63 |
| 143 | 14.85 | O 58% | 1.57 | 0.83 | 0.94 | 1.12 |
| 144 | 15.35 | F 93% | 1.74 | 1.52 | 1.46 | 1.57 |
| 145 | 15.39 | F 90% | 1.74 | 1.51 | 1.41 | 1.55 |
| 146 | 15.51 | F 90% | 1.80 | 1.55 | 1.42 | 1.59 |
| 147 | 15.98 | O 76% | 1.06 | 1.44 | 0.80 | 1.10 |
| 148 | 16.21 | O 60% | 1.34 | 1.24 | 0.83 | 1.13 |
| 149 | 16.96 | O 83% | 1.13 | 1.37 | 0.82 | 1.10 |
| 150 | 17.16 | O 75% | 1.30 | 1.18 | 0.76 | 1.08 |

Over the whole mesh, with the branches numbered by frequency at each wave vector:

| Branch | Range (THz) | Mean γ | Its standard deviation | Heat capacity at 300 K (k) | Mostly |
| --- | --- | --- | --- | --- | --- |
| 1 | 0.29 to 2.72 | −0.54 | 0.42 | 0.992 | Fe 38% |
| 2 | 0.36 to 2.81 | −0.30 | 0.45 | 0.991 | Fe 40% |
| 3 | 0.71 to 2.90 | −0.19 | 0.40 | 0.990 | Fe 39% |
| 4 | 1.12 to 3.06 | −0.03 | 0.32 | 0.988 | Fe 39% |
| 5 | 1.28 to 3.12 | 0.02 | 0.34 | 0.986 | Fe 38% |
| 6 | 1.81 to 3.21 | 0.00 | 0.31 | 0.984 | Fe 38% |
| 7 | 1.97 to 3.28 | −0.02 | 0.37 | 0.982 | Fe 38% |
| 8 | 2.43 to 3.41 | −0.13 | 0.40 | 0.980 | F 38% |
| 9 | 2.63 to 3.53 | −0.14 | 0.42 | 0.979 | F 41% |
| 10 | 2.83 to 3.59 | −0.27 | 0.46 | 0.977 | F 48% |
| 11 | 3.04 to 3.63 | −0.11 | 0.35 | 0.976 | F 45% |
| 12 | 3.17 to 3.69 | −0.19 | 0.39 | 0.975 | F 48% |
| 13 | 3.30 to 3.74 | −0.17 | 0.44 | 0.974 | F 46% |
| 14 | 3.34 to 3.79 | −0.19 | 0.31 | 0.972 | F 48% |
| 15 | 3.37 to 3.87 | −0.19 | 0.34 | 0.971 | F 51% |
| 16 | 3.46 to 3.92 | −0.14 | 0.27 | 0.970 | F 52% |
| 17 | 3.61 to 4.00 | −0.09 | 0.32 | 0.969 | F 51% |
| 18 | 3.64 to 4.08 | −0.09 | 0.29 | 0.968 | F 50% |
| 19 | 3.69 to 4.18 | 0.00 | 0.30 | 0.967 | F 48% |
| 20 | 3.85 to 4.26 | 0.12 | 0.31 | 0.966 | F 46% |
| 21 | 3.93 to 4.36 | 0.16 | 0.27 | 0.964 | F 46% |
| 22 | 4.02 to 4.42 | 0.18 | 0.27 | 0.963 | F 46% |
| 23 | 4.08 to 4.47 | 0.19 | 0.26 | 0.962 | F 47% |
| 24 | 4.13 to 4.54 | 0.21 | 0.25 | 0.961 | F 48% |
| 25 | 4.28 to 4.58 | 0.19 | 0.19 | 0.959 | F 47% |
| 26 | 4.37 to 4.64 | 0.28 | 0.26 | 0.958 | F 44% |
| 27 | 4.43 to 4.78 | 0.21 | 0.21 | 0.957 | F 45% |
| 28 | 4.48 to 4.83 | 0.14 | 0.21 | 0.956 | F 46% |
| 29 | 4.55 to 4.92 | 0.15 | 0.22 | 0.954 | F 48% |
| 30 | 4.58 to 4.98 | 0.12 | 0.20 | 0.953 | F 48% |
| 31 | 4.69 to 5.05 | 0.11 | 0.23 | 0.952 | F 49% |
| 32 | 4.74 to 5.11 | 0.07 | 0.23 | 0.951 | F 50% |
| 33 | 4.78 to 5.19 | 0.11 | 0.18 | 0.950 | F 50% |
| 34 | 4.84 to 5.25 | 0.09 | 0.19 | 0.948 | F 52% |
| 35 | 4.89 to 5.31 | 0.07 | 0.18 | 0.947 | F 54% |
| 36 | 4.95 to 5.35 | 0.07 | 0.19 | 0.946 | F 55% |
| 37 | 5.05 to 5.44 | 0.08 | 0.19 | 0.945 | F 56% |
| 38 | 5.08 to 5.48 | 0.13 | 0.17 | 0.944 | F 54% |
| 39 | 5.13 to 5.54 | 0.15 | 0.17 | 0.943 | F 56% |
| 40 | 5.16 to 5.58 | 0.15 | 0.16 | 0.941 | F 55% |
| 41 | 5.23 to 5.62 | 0.16 | 0.16 | 0.940 | F 55% |
| 42 | 5.28 to 5.66 | 0.20 | 0.13 | 0.939 | F 54% |
| 43 | 5.36 to 5.72 | 0.24 | 0.16 | 0.938 | F 54% |
| 44 | 5.40 to 5.78 | 0.26 | 0.14 | 0.936 | F 55% |
| 45 | 5.47 to 5.83 | 0.28 | 0.16 | 0.935 | F 56% |
| 46 | 5.53 to 5.88 | 0.32 | 0.14 | 0.933 | F 56% |
| 47 | 5.57 to 5.93 | 0.36 | 0.14 | 0.932 | F 55% |
| 48 | 5.63 to 6.01 | 0.39 | 0.15 | 0.931 | F 55% |
| 49 | 5.70 to 6.05 | 0.39 | 0.14 | 0.929 | F 54% |
| 50 | 5.75 to 6.10 | 0.44 | 0.14 | 0.928 | F 54% |
| 51 | 5.80 to 6.18 | 0.48 | 0.14 | 0.926 | F 53% |
| 52 | 5.84 to 6.33 | 0.52 | 0.14 | 0.924 | F 54% |
| 53 | 5.92 to 6.39 | 0.51 | 0.14 | 0.923 | F 54% |
| 54 | 5.96 to 6.50 | 0.52 | 0.14 | 0.921 | F 53% |
| 55 | 6.03 to 6.58 | 0.56 | 0.12 | 0.919 | F 52% |
| 56 | 6.08 to 6.67 | 0.61 | 0.10 | 0.917 | F 52% |
| 57 | 6.10 to 6.69 | 0.61 | 0.12 | 0.915 | F 52% |
| 58 | 6.19 to 6.81 | 0.65 | 0.12 | 0.913 | F 53% |
| 59 | 6.27 to 6.87 | 0.70 | 0.12 | 0.911 | F 52% |
| 60 | 6.41 to 6.96 | 0.75 | 0.13 | 0.909 | F 52% |
| 61 | 6.55 to 7.02 | 0.78 | 0.15 | 0.907 | F 52% |
| 62 | 6.71 to 7.10 | 0.80 | 0.15 | 0.905 | F 53% |
| 63 | 6.78 to 7.15 | 0.77 | 0.13 | 0.903 | F 51% |
| 64 | 6.92 to 7.21 | 0.78 | 0.18 | 0.899 | F 49% |
| 65 | 6.99 to 7.39 | 0.79 | 0.14 | 0.897 | F 45% |
| 66 | 7.08 to 7.52 | 0.82 | 0.16 | 0.893 | F 42% |
| 67 | 7.16 to 7.58 | 0.87 | 0.14 | 0.891 | F 41% |
| 68 | 7.22 to 7.70 | 0.87 | 0.18 | 0.888 | F 41% |
| 69 | 7.31 to 7.81 | 0.91 | 0.16 | 0.886 | F 41% |
| 70 | 7.44 to 7.98 | 0.98 | 0.18 | 0.882 | F 38% |
| 71 | 7.50 to 8.39 | 1.10 | 0.16 | 0.878 | F 40% |
| 72 | 7.58 to 8.42 | 1.16 | 0.19 | 0.876 | F 41% |
| 73 | 7.61 to 8.48 | 1.17 | 0.22 | 0.874 | F 43% |
| 74 | 7.74 to 8.51 | 1.13 | 0.22 | 0.872 | F 44% |
| 75 | 7.82 to 8.54 | 1.14 | 0.21 | 0.869 | F 45% |
| 76 | 7.90 to 8.60 | 1.20 | 0.22 | 0.867 | F 47% |
| 77 | 7.99 to 8.62 | 1.25 | 0.24 | 0.865 | F 48% |
| 78 | 8.09 to 8.66 | 1.25 | 0.21 | 0.863 | F 48% |
| 79 | 8.14 to 8.69 | 1.26 | 0.21 | 0.860 | F 50% |
| 80 | 8.21 to 8.75 | 1.27 | 0.23 | 0.858 | F 52% |
| 81 | 8.27 to 8.79 | 1.27 | 0.22 | 0.856 | F 50% |
| 82 | 8.35 to 8.91 | 1.29 | 0.27 | 0.854 | F 52% |
| 83 | 8.60 to 9.01 | 1.38 | 0.27 | 0.850 | F 55% |
| 84 | 8.68 to 9.08 | 1.42 | 0.29 | 0.848 | F 57% |
| 85 | 8.72 to 9.13 | 1.43 | 0.27 | 0.845 | F 60% |
| 86 | 8.83 to 9.33 | 1.52 | 0.27 | 0.842 | F 66% |
| 87 | 8.90 to 9.44 | 1.62 | 0.28 | 0.840 | F 67% |
| 88 | 8.95 to 9.51 | 1.65 | 0.25 | 0.837 | F 69% |
| 89 | 9.04 to 9.54 | 1.62 | 0.25 | 0.835 | F 68% |
| 90 | 9.16 to 9.59 | 1.60 | 0.27 | 0.833 | F 67% |
| 91 | 9.32 to 9.64 | 1.65 | 0.30 | 0.829 | F 67% |
| 92 | 9.40 to 9.71 | 1.96 | 0.26 | 0.826 | F 72% |
| 93 | 9.48 to 9.80 | 1.85 | 0.29 | 0.824 | F 70% |
| 94 | 9.52 to 9.88 | 1.77 | 0.27 | 0.821 | F 67% |
| 95 | 9.66 to 9.93 | 1.62 | 0.36 | 0.818 | F 68% |
| 96 | 9.76 to 10.01 | 1.93 | 0.14 | 0.815 | F 78% |
| 97 | 9.89 to 10.10 | 1.98 | 0.08 | 0.811 | F 79% |
| 98 | 9.99 to 10.33 | 1.95 | 0.10 | 0.808 | F 79% |
| 99 | 10.04 to 10.41 | 1.90 | 0.06 | 0.804 | F 79% |
| 100 | 10.14 to 10.49 | 1.93 | 0.11 | 0.802 | F 78% |
| 101 | 10.20 to 10.55 | 1.99 | 0.08 | 0.799 | F 78% |
| 102 | 10.24 to 10.61 | 1.97 | 0.08 | 0.796 | F 78% |
| 103 | 10.34 to 10.68 | 1.94 | 0.09 | 0.794 | F 77% |
| 104 | 10.40 to 10.73 | 1.93 | 0.10 | 0.792 | F 78% |
| 105 | 10.50 to 10.84 | 1.92 | 0.12 | 0.789 | F 78% |
| 106 | 10.56 to 10.89 | 1.89 | 0.12 | 0.787 | F 76% |
| 107 | 10.65 to 10.98 | 1.91 | 0.11 | 0.784 | F 74% |
| 108 | 10.80 to 11.09 | 1.86 | 0.16 | 0.780 | F 72% |
| 109 | 10.92 to 11.17 | 1.89 | 0.10 | 0.777 | F 72% |
| 110 | 11.00 to 11.24 | 1.90 | 0.09 | 0.774 | F 71% |
| 111 | 11.08 to 11.50 | 1.89 | 0.15 | 0.769 | F 66% |
| 112 | 11.21 to 11.70 | 1.88 | 0.24 | 0.762 | F 64% |
| 113 | 11.23 to 11.82 | 1.79 | 0.33 | 0.756 | F 62% |
| 114 | 11.39 to 11.91 | 1.93 | 0.24 | 0.751 | F 63% |
| 115 | 11.46 to 12.01 | 2.03 | 0.22 | 0.748 | F 67% |
| 116 | 11.59 to 12.14 | 2.02 | 0.22 | 0.744 | F 67% |
| 117 | 11.74 to 12.18 | 2.14 | 0.22 | 0.741 | F 73% |
| 118 | 11.81 to 12.26 | 2.07 | 0.15 | 0.738 | F 73% |
| 119 | 11.88 to 12.32 | 2.03 | 0.14 | 0.736 | F 72% |
| 120 | 12.01 to 12.39 | 2.04 | 0.14 | 0.733 | F 72% |
| 121 | 12.10 to 12.48 | 2.02 | 0.13 | 0.731 | F 72% |
| 122 | 12.15 to 12.53 | 1.98 | 0.15 | 0.728 | F 72% |
| 123 | 12.26 to 12.62 | 1.96 | 0.17 | 0.725 | F 71% |
| 124 | 12.45 to 12.69 | 1.99 | 0.15 | 0.722 | F 72% |
| 125 | 12.55 to 12.76 | 2.02 | 0.15 | 0.719 | F 75% |
| 126 | 12.60 to 12.83 | 1.98 | 0.13 | 0.716 | F 72% |
| 127 | 12.72 to 12.92 | 1.91 | 0.17 | 0.713 | F 73% |
| 128 | 12.78 to 13.11 | 1.75 | 0.29 | 0.708 | F 70% |
| 129 | 12.94 to 13.29 | 1.48 | 0.25 | 0.702 | F 51% |
| 130 | 13.15 to 13.40 | 1.41 | 0.19 | 0.696 | O 49% |
| 131 | 13.30 to 13.58 | 1.45 | 0.21 | 0.689 | F 45% |
| 132 | 13.41 to 13.93 | 1.48 | 0.26 | 0.683 | F 57% |
| 133 | 13.52 to 14.04 | 1.57 | 0.22 | 0.677 | F 69% |
| 134 | 13.63 to 14.16 | 1.60 | 0.22 | 0.673 | F 72% |
| 135 | 13.72 to 14.27 | 1.60 | 0.16 | 0.669 | F 75% |
| 136 | 13.86 to 14.38 | 1.64 | 0.12 | 0.663 | F 82% |
| 137 | 13.93 to 14.48 | 1.63 | 0.08 | 0.660 | F 87% |
| 138 | 14.14 to 14.57 | 1.45 | 0.10 | 0.656 | F 62% |
| 139 | 14.25 to 14.63 | 1.44 | 0.13 | 0.651 | F 64% |
| 140 | 14.43 to 14.73 | 1.43 | 0.11 | 0.647 | F 64% |
| 141 | 14.57 to 14.84 | 1.32 | 0.20 | 0.642 | F 59% |
| 142 | 14.64 to 14.99 | 1.40 | 0.13 | 0.637 | F 66% |
| 143 | 14.87 to 15.13 | 1.36 | 0.17 | 0.631 | F 65% |
| 144 | 15.04 to 15.35 | 1.38 | 0.20 | 0.625 | F 69% |
| 145 | 15.14 to 15.40 | 1.34 | 0.19 | 0.622 | F 64% |
| 146 | 15.31 to 15.65 | 1.35 | 0.19 | 0.616 | F 60% |
| 147 | 15.55 to 15.98 | 1.06 | 0.05 | 0.603 | O 73% |
| 148 | 15.91 to 16.25 | 1.08 | 0.08 | 0.592 | O 66% |
| 149 | 16.57 to 16.97 | 1.08 | 0.02 | 0.565 | O 80% |
| 150 | 16.92 to 17.15 | 1.07 | 0.03 | 0.558 | O 74% |

#### Expansion to first order

Warming at a fixed cell builds up a thermal pressure, positive in compression, whose slope with temperature is Σ c·γᵢ/V over the modes, where c is a mode's heat capacity. Letting the cell yield turns that into α = S·Σ c·γ/V. At 300 K, Cv = 2.5327 k per atom and V = 11.352 Å³ per atom, so Cv/V = 3.0804 MPa/K.

| Direction | γ, weighted by heat capacity | Thermal pressure's slope (MPa/K) | α (10⁻⁶/K) |
| --- | --- | --- | --- |
| xx | 0.940 | 2.896 | 7.48 |
| yy | 0.894 | 2.754 | 5.58 |
| zz | 0.886 | 2.730 | 12.52 |
| yz | 0.010 | 0.030 | −1.16 |
| xz | −0.042 | −0.128 | −0.51 |
| xy | −0.026 | −0.079 | −2.47 |

The first three add up to a volume coefficient of 25.6×10⁻⁶/K, and the shears are engineering strains. The tensor's principal values are 4.9, 8.1, 12.6×10⁻⁶/K. Zero-point motion alone swells the static cell by 0.85% in volume. The heat capacity at constant pressure adds T·V·α·C·α, which is 0.0176 k per atom at 300 K.

| T (K) | γ = αBV/Cv | α along a (10⁻⁶/K) | along b | along c | α volume | Volume over the static one (%) | Cp (J/(K mol of atoms)) |
| --- | --- | --- | --- | --- | --- | --- | --- |
| 30 | −0.028 | −0.12 | −0.15 | 0.36 | −0.03 | 0.854 | 0.796 |
| 40 | 0.039 | −0.23 | −0.28 | 0.75 | 0.09 | 0.854 | 1.737 |
| 50 | 0.116 | −0.27 | −0.36 | 1.23 | 0.46 | 0.854 | 2.913 |
| 75 | 0.318 | 0.13 | −0.09 | 2.75 | 2.66 | 0.858 | 6.188 |
| 100 | 0.492 | 1.11 | 0.79 | 4.51 | 6.21 | 0.869 | 9.342 |
| 125 | 0.619 | 2.31 | 1.92 | 6.24 | 10.11 | 0.889 | 12.091 |
| 150 | 0.707 | 3.48 | 3.03 | 7.76 | 13.72 | 0.919 | 14.368 |
| 200 | 0.812 | 5.36 | 4.83 | 10.07 | 19.35 | 1.003 | 17.681 |
| 250 | 0.867 | 6.63 | 6.06 | 11.57 | 23.10 | 1.109 | 19.806 |
| 300 | 0.898 | 7.49 | 6.89 | 12.56 | 25.58 | 1.232 | 21.204 |
| 350 | 0.918 | 8.07 | 7.45 | 13.23 | 27.26 | 1.364 | 22.160 |
| 400 | 0.930 | 8.48 | 7.84 | 13.70 | 28.44 | 1.503 | 22.840 |
| 450 | 0.939 | 8.78 | 8.13 | 14.03 | 29.29 | 1.648 | 23.342 |
| 500 | 0.946 | 9.00 | 8.34 | 14.28 | 29.92 | 1.796 | 23.725 |
| 600 | 0.954 | 9.30 | 8.63 | 14.62 | 30.77 | 2.100 | 24.269 |
| 700 | 0.959 | 9.48 | 8.81 | 14.83 | 31.31 | 2.410 | 24.640 |
| 800 | 0.963 | 9.61 | 8.93 | 14.97 | 31.66 | 2.725 | 24.913 |
| 900 | 0.965 | 9.69 | 9.01 | 15.06 | 31.90 | 3.043 | 25.128 |
| 1000 | 0.967 | 9.75 | 9.07 | 15.13 | 32.08 | 3.363 | 25.307 |

Under 30 K the mesh is too coarse for the few modes that count.

#### The quasi-harmonic approximation over volume

At each of these volumes the cell's shape and the atoms were relaxed in the static potential, and the phonons were calculated again. Energies are in meV per atom, the static one being measured from the static minimum.

| Change (%) | Volume (Å³/atom) | Static energy | Static pressure (GPa) | Lowest mode (THz) | Mean (THz) | Phonons' free energy at 0 K | 300 K | 600 K | 900 K | In the fit |
| --- | --- | --- | --- | --- | --- | --- | --- | --- | --- | --- |
| −3.5 | 10.954 | 4.82 | 3.942 | 0.28 | 8.837 | 54.82 | 24.52 | −69.79 | −202.25 | yes |
| −2.0 | 11.125 | 1.56 | 2.215 | 0.28 | 8.684 | 53.87 | 23.16 | −72.09 | −205.59 | yes |
| −1.0 | 11.238 | 0.39 | 1.096 | 0.29 | 8.581 | 53.23 | 22.24 | −73.65 | −207.84 | yes |
| 0.0 | 11.352 | 0.00 | 0.000 | 0.29 | 8.476 | 52.58 | 21.31 | −75.24 | −210.15 | yes |
| 1.0 | 11.465 | 0.38 | −1.066 | 0.30 | 8.370 | 51.92 | 20.36 | −76.87 | −212.51 | yes |
| 2.0 | 11.579 | 1.50 | −2.097 | 0.30 | 8.263 | 51.26 | 19.38 | −78.55 | −214.95 | yes |
| 3.5 | 11.749 | 4.52 | −3.567 | 0.31 | 8.101 | 50.25 | 17.86 | −81.19 | −218.79 | yes |
| 5.0 | 11.919 | 9.05 | −4.935 | 0.31 | 7.938 | 49.24 | 16.27 | −83.97 | −222.84 | yes |
| 7.0 | 12.146 | 17.24 | −6.593 | 0.31 | 7.719 | 47.89 | 14.03 | −87.95 | −228.68 | yes |
| 9.5 | 12.430 | 30.54 | −8.366 | 0.31 | 7.436 | 46.13 | 10.79 | −93.82 | −237.31 | yes |

The static energy is fitted by a third-order Birch–Murnaghan curve, which gives the calculated pressures within 0.12 GPa, and the phonons' free energy by a parabola, which misses it at 300 K by at most 0.101 meV per atom. Their sum F is least at the equilibrium volume. There B = V·∂²F/∂V², α = (∂s/∂V)/B with s the entropy, and Cp = Cv + T·V·B·α².

| T (K) | Volume (Å³/atom) | B (GPa) | α volume (10⁻⁶/K) | The same to first order | Cp (J/(K mol of atoms)) |
| --- | --- | --- | --- | --- | --- |
| 0 | 11.4471 | 104.4 | 0.0 | 0.0 | 0.000 |
| 50 | 11.4471 | 104.3 | 0.9 | 0.5 | 2.916 |
| 75 | 11.4479 | 104.1 | 3.6 | 2.7 | 6.234 |
| 100 | 11.4494 | 103.8 | 7.7 | 6.2 | 9.437 |
| 125 | 11.4523 | 103.4 | 12.0 | 10.1 | 12.219 |
| 150 | 11.4564 | 102.8 | 16.1 | 13.7 | 14.515 |
| 200 | 11.4674 | 101.6 | 22.5 | 19.4 | 17.838 |
| 250 | 11.4818 | 100.3 | 27.1 | 23.1 | 19.965 |
| 300 | 11.4984 | 98.8 | 30.4 | 25.6 | 21.366 |
| 350 | 11.5165 | 97.4 | 33.0 | 27.3 | 22.330 |
| 400 | 11.5364 | 95.9 | 35.2 | 28.4 | 23.024 |
| 450 | 11.5571 | 94.3 | 37.0 | 29.3 | 23.547 |
| 500 | 11.5792 | 92.8 | 38.8 | 29.9 | 23.957 |
| 600 | 11.6261 | 89.6 | 41.9 | 30.8 | 24.576 |
| 700 | 11.6766 | 86.3 | 45.1 | 31.3 | 25.051 |
| 800 | 11.7312 | 82.9 | 48.4 | 31.7 | 25.465 |
| 900 | 11.7902 | 79.4 | 52.0 | 31.9 | 25.864 |
| 1000 | 11.8541 | 75.7 | 56.0 | 32.1 | 26.278 |

#### Error bars

The first-order calculation was repeated with a supercell of 1500 atoms, a mesh of 8×8×2 and strains of ±1.0%. Its lowest mode is 0.41 THz. At 300 K the two runs give the following.

| Run | α along a (10⁻⁶/K) | along b | along c | α volume | γ = αBV/Cv | Static B (GPa) | Cp (J/(K mol of atoms)) | Entropy (J/(K mol of atoms)) |
| --- | --- | --- | --- | --- | --- | --- | --- | --- |
| Main | 7.49 | 6.89 | 12.56 | 25.58 | 0.90 | 108.16 | 21.20 | 22.44 |
| Repeated | 7.46 | 6.84 | 12.65 | 25.60 | 0.90 | 108.10 | 21.20 | 22.44 |

The fit over volume was repeated without an outer volume.

| Fit | B (GPa) | α volume (10⁻⁶/K) |
| --- | --- | --- |
| All volumes | 98.84 | 30.44 |
| Without the smallest | 99.52 | 29.43 |
| Without the largest | 100.20 | 29.88 |

The potential was tested against r²SCAN+rVV10 (with parallel spins, and U = 2.00 eV on Fe and 2.50 eV on Ni, from the calculation of U) in a cell of 50 atoms of ordering F1-718, at rest and with every atom moved at random by about 0.06 Å along each axis, one way and then the opposite way. The part of the forces that changes sign is harmonic, and the part that keeps its sign is anharmonic.

| Part | DFT's rms force (eV/Å) | The potential's over DFT's, by least squares | Rms miss |
| --- | --- | --- | --- |
| Harmonic | 0.6609 | 0.96 | 8% |
| Anharmonic | 0.1902 | 0.62 | 64% |

DFT's energies can be held against its forces F, which give the energy's slope −Σ F·u along the displacements u.

| Point | Free energy (eV) | Slope (eV) |
| --- | --- | --- |
| At rest | −446.3148 | −0.0624 |
| Moved one way | −444.4741 | 3.9988 |
| Moved the opposite way | −444.2574 | −4.1445 |

The two moved cells' energies differ by −0.217 eV. By Simpson's rule, which weighs the slopes by 4/3, 1/3 and 1/3, they should differ by −0.132 eV. So a run probably ended in another electronic state, or hadn't settled.

Scaling each set of constants to match DFT gives a further row. The expansion goes as the cubic constants over the square of the harmonic ones, γ as their plain ratio, B as the harmonic ones, and the entropy as −1.5R times their logarithm.

| Value | Source | Arithmetic | Change |
| --- | --- | --- | --- |
| Volume expansion, first order (10⁻⁶/K) | supercell, mesh and strain | 25.60 − 25.58 | 0.02 |
| Volume expansion, first order (10⁻⁶/K) | the two theories | 30.44 − 25.58 | 4.86 |
| Volume expansion, first order (10⁻⁶/K) | the overall force ratio to DFT | 25.58 × (0.96²/0.62 − 1) | 12.44 |
| Volume expansion, quasi-harmonic over volume (10⁻⁶/K) | the two theories | 25.58 − 30.44 | −4.86 |
| Volume expansion, quasi-harmonic over volume (10⁻⁶/K) | the fit's range | 29.43 − 30.44 | −1.01 |
| Volume expansion, quasi-harmonic over volume (10⁻⁶/K) | the overall force ratio to DFT | 30.44 × (0.96²/0.62 − 1) | 14.81 |
| Grüneisen parameter, αBV/Cv | supercell, mesh and strain | 0.90 − 0.90 | 0.00 |
| Grüneisen parameter, αBV/Cv | the two theories | 4.86 × 0.0351, which is BV/Cv in 10⁶ K | 0.17 |
| Grüneisen parameter, αBV/Cv | the overall force ratio to DFT | 0.90 × (0.96/0.62 − 1) | 0.49 |
| Cp (J/(K mol of atoms)) | supercell, mesh and strain | 21.20 − 21.20 | 0.00 |
| Cp (J/(K mol of atoms)) | the expansion's bar | 2 × 13.36/25.58 × 0.15, which is Cp − Cv | 0.16 |
| Vibrational entropy (J/(K mol of atoms)) | supercell, mesh and strain | 22.44 − 22.44 | 0.00 |
| Vibrational entropy (J/(K mol of atoms)) | the overall force ratio to DFT | 1.5R × ln 0.96 | −0.51 |
| Static bulk modulus (GPa) | supercell, mesh and strain | 108.10 − 108.16 | −0.06 |
| Static bulk modulus (GPa) | the overall force ratio to DFT | 108.16 × (1/0.96 − 1) | 4.51 |
| Bulk modulus, quasi-harmonic over volume (GPa) | the fit's range | 100.20 − 98.84 | 1.36 |
| Bulk modulus, quasi-harmonic over volume (GPa) | the overall force ratio to DFT | 98.84 × (1/0.96 − 1) | 4.12 |

A value's bar is the root of the sum of the squares of its changes, and at least one in the last place that is printed.

### The polymorph's values

| At 300 K | Value | Error bar | The bar covers | Spread among orderings |
| --- | --- | --- | --- | --- |
| Volume expansion, first order (10⁻⁶/K) | 24.5 | ±8.3 | supercell, mesh and strain; the two theories; the overall force ratio to DFT | 0.9 |
| Volume expansion, quasi-harmonic over volume (10⁻⁶/K) | 29.1 | ±9.4 | the two theories; the fit's range; the overall force ratio to DFT | 1.2 |
| Grüneisen parameter, αBV/Cv | 0.85 | ±0.31 | supercell, mesh and strain; the two theories; the overall force ratio to DFT | 0.05 |
| Cp (J/(K mol of atoms)) | 21.19 | ±0.10 | supercell, mesh and strain; the expansion's bar | 0.01 |
| Vibrational entropy (J/(K mol of atoms)) | 22.45 | ±0.37 | supercell, mesh and strain; the overall force ratio to DFT | 0.01 |
| Static bulk modulus (GPa) | 106.0 | ±3.2 | supercell, mesh and strain; the overall force ratio to DFT | 1.9 |
| Bulk modulus, quasi-harmonic over volume (GPa) | 97.1 | ±3.1 | the fit's range; the overall force ratio to DFT | 1.6 |
| Cp (J/(g K)) | 0.652 | ±0.003 | supercell, mesh and strain; the expansion's bar | 0.000 |
| Debye temperature of the hot limit, from the mean square frequency (K) | 577 | not calculated | nothing | 1 |

The linear expansion of ordering F1-420 at 300 K, to first order and in 10⁻⁶/K, is:

| Run | Along a | Along b | Along c | Least principal value | Middle | Greatest |
| --- | --- | --- | --- | --- | --- | --- |
| Main | 8.1 | 4.3 | 9.3 | 3.5 | 7.6 | 12.5 |
| Repeated with other settings | 8.1 | 3.9 | 9.6 | 3.0 | 7.8 | 13.0 |

Each error bar is the weighted mean of the orderings' own. No bar covers anharmonicity beyond the quasi-harmonic level or the functional's error. The test against DFT enters only as overall ratios of the forces in a fixed cell, and strains nothing, so the potential's error can be far over these bars, most of all in the bulk modulus. The potential has no spins, so magnetic order, its heat capacity and its coupling to the lattice are left out. For these phonons DFT's structure of ordering F1-718 was relaxed afresh in the learned potential, which changed it by 0.2% in volume and up to 0.31 Å in an atom's place. The phonons are those of the result, which can differ from the search's structure too. No separate long-range electric term is added to the phonons, so the splitting of longitudinal from transverse optical modes is missing at Γ and rough near it. In the test of the potential in ordering F1-718, DFT's energies don't match its forces, so a run probably ended in another electronic state, or hadn't settled. The force ratios there, and the bars that use them, are rough. Values above room temperature assume that the phase survives.

## Thermal conductivity of the lattice of polymorph F1

The phonons here are calculated in the learned interatomic potential that was used for the structure search.

Phonons carry heat in two ways. Each mode travels as a particle until it is scattered, which gives κ = Σ c·v·v·τ/V from its heat capacity c, group velocity v and lifetime τ. Where branches lie closer together than their widths, heat also passes between them like a wave. That second part, the coherence, comes from the terms of the Green–Kubo formula that join two different branches at one wave vector, each weighted by a Lorentzian of their difference in frequency with the sum of their widths. It is negligible in simple crystals, but its share grows with temperature, and it can dominate in large or soft cells. Both need the modes' widths, and so the cubic part of the energy.

Polymorph F1 is an ensemble of orderings. The values are for ordering F1-420 (P1, 50 atoms) and ordering F1-718 (P1, 50 atoms), which stand for 56% and 44% of its weight at 300 K, each for itself and for any uncalculated orderings that are assigned to it. Its values are their averages with those weights, scaled to add up to one, at every temperature, and a spread is their weighted standard deviation. Each is a periodic ordering, so disorder within a crystal isn't included.

### Ordering F1-420

The structure (50 atoms in the primitive cell) is at rest in the potential, and its harmonic constants come from a supercell of 3550 atoms.

#### How anharmonic it is

Six supercells were drawn at each temperature from the harmonic phonons' own distribution of displacements, with zero-point motion and without modes under 0.3 THz. The measure is the rms of the force that the harmonic constants miss, over the rms of the whole force. The test's supercell is smaller than the phonons', and has harmonic constants of its own. Perturbation theory is taken here to be rough where that passes 0.4.

| T (K) | All atoms | F | Ni | Fe | O |
| --- | --- | --- | --- | --- | --- |
| 100 | 0.212 | 0.201 | 0.232 | 0.230 | 0.188 |
| 300 | 0.268 | 0.269 | 0.283 | 0.263 | 0.246 |
| 600 | 0.362 | 0.364 | 0.354 | 0.373 | 0.345 |

#### Third-order force constants

Each atom of the primitive cell was moved by ±0.03 Å along each axis, together with each atom within 5.02 Å of it, in a supercell of 300 atoms. That took 86,760 supercells. From the force F on a third atom, Φ = −[F(+,+) − F(+,−) − F(−,+) + F(−,−)]/(4h²), where h is the step. The constants were kept for the 55,460 ordered sets of three atoms, the first in the primitive cell, that all lie within that range of one another. They should not depend on the order of the three, and averaging over the orders changed them by 0.65%. They should also sum to zero over any one atom, since moving the whole crystal costs nothing. The cut-off breaks that rule slightly, and restoring it changed them by 1.33%.

#### Widths

A mode decays into two others, or merges with one, at a rate given by the golden rule, and its width is that rate over 2π. The sum runs over a mesh of 108 wave vectors, of which 56 are distinct, with tetrahedra for the conservation of energy. Natural isotopes add a width that doesn't depend on temperature. Widths here are full widths in THz, and a lifetime is τ = 1/(2π × width). These are the optical modes at Γ. The rule fails for a mode that is wider than its frequency, and overstates the isotopes' width in a flat branch. No separate long-range electric term is added to the phonons, so the splitting of longitudinal from transverse optical modes is missing at Γ and rough near it.

| Mode | THz | Width at 100 K | 300 K | 600 K | From isotopes | Lifetime at 300 K (ps) |
| --- | --- | --- | --- | --- | --- | --- |
| 4 | 1.28 | 0.0114 | 0.0498 | 0.1054 | 0.0000 | 3.20 |
| 5 | 1.49 | 0.0181 | 0.0802 | 0.1704 | 0.0000 | 1.98 |
| 6 | 1.92 | 0.0066 | 0.0369 | 0.0810 | 0.0000 | 4.30 |
| 7 | 2.10 | 0.0059 | 0.0349 | 0.0774 | 0.0000 | 4.55 |
| 8 | 2.37 | 0.0063 | 0.0329 | 0.0712 | 0.0001 | 4.83 |
| 9 | 2.50 | 0.0243 | 0.1211 | 0.2624 | 0.0001 | 1.31 |
| 10 | 2.73 | 0.0114 | 0.0581 | 0.1248 | 0.0000 | 2.74 |
| 11 | 2.94 | 0.0148 | 0.0753 | 0.1630 | 0.0001 | 2.11 |
| 12 | 3.01 | 0.0123 | 0.0666 | 0.1458 | 0.0002 | 2.38 |
| 13 | 3.19 | 0.0119 | 0.0658 | 0.1431 | 0.0002 | 2.41 |
| 14 | 3.33 | 0.0051 | 0.0280 | 0.0607 | 0.0002 | 5.64 |
| 15 | 3.36 | 0.0068 | 0.0380 | 0.0828 | 0.0002 | 4.16 |
| 16 | 3.51 | 0.0082 | 0.0478 | 0.1048 | 0.0003 | 3.31 |
| 17 | 3.52 | 0.0107 | 0.0626 | 0.1374 | 0.0001 | 2.54 |
| 18 | 3.61 | 0.0081 | 0.0486 | 0.1074 | 0.0003 | 3.26 |
| 19 | 3.64 | 0.0060 | 0.0348 | 0.0760 | 0.0005 | 4.51 |
| 20 | 3.74 | 0.0368 | 0.1785 | 0.3854 | 0.0003 | 0.890 |
| 21 | 3.88 | 0.0082 | 0.0505 | 0.1122 | 0.0006 | 3.12 |
| 22 | 3.91 | 0.0058 | 0.0360 | 0.0797 | 0.0005 | 4.36 |
| 23 | 3.94 | 0.0154 | 0.0825 | 0.1802 | 0.0005 | 1.92 |
| 24 | 4.05 | 0.0072 | 0.0469 | 0.1047 | 0.0006 | 3.36 |
| 25 | 4.28 | 0.0143 | 0.0758 | 0.1653 | 0.0007 | 2.08 |
| 26 | 4.36 | 0.0105 | 0.0639 | 0.1416 | 0.0011 | 2.45 |
| 27 | 4.61 | 0.0106 | 0.0600 | 0.1309 | 0.0006 | 2.63 |
| 28 | 4.69 | 0.0111 | 0.0649 | 0.1426 | 0.0003 | 2.44 |
| 29 | 4.72 | 0.0137 | 0.0783 | 0.1713 | 0.0008 | 2.01 |
| 30 | 4.80 | 0.0119 | 0.0668 | 0.1453 | 0.0004 | 2.37 |
| 31 | 4.81 | 0.0170 | 0.0902 | 0.1963 | 0.0006 | 1.75 |
| 32 | 4.86 | 0.0140 | 0.0836 | 0.1844 | 0.0009 | 1.88 |
| 33 | 4.91 | 0.0106 | 0.0672 | 0.1500 | 0.0011 | 2.33 |
| 34 | 4.92 | 0.0173 | 0.0899 | 0.1960 | 0.0013 | 1.75 |
| 35 | 5.03 | 0.0103 | 0.0631 | 0.1402 | 0.0011 | 2.48 |
| 36 | 5.10 | 0.0181 | 0.0974 | 0.2130 | 0.0011 | 1.61 |
| 37 | 5.11 | 0.0155 | 0.0886 | 0.1960 | 0.0007 | 1.78 |
| 38 | 5.18 | 0.0135 | 0.0816 | 0.1817 | 0.0010 | 1.93 |
| 39 | 5.27 | 0.0119 | 0.0645 | 0.1404 | 0.0005 | 2.45 |
| 40 | 5.31 | 0.0282 | 0.1370 | 0.2964 | 0.0011 | 1.15 |
| 41 | 5.36 | 0.0106 | 0.0594 | 0.1300 | 0.0009 | 2.64 |
| 42 | 5.40 | 0.0260 | 0.1219 | 0.2625 | 0.0015 | 1.29 |
| 43 | 5.42 | 0.0193 | 0.1024 | 0.2258 | 0.0013 | 1.54 |
| 44 | 5.51 | 0.0164 | 0.0931 | 0.2059 | 0.0011 | 1.69 |
| 45 | 5.56 | 0.0141 | 0.0704 | 0.1524 | 0.0007 | 2.24 |
| 46 | 5.60 | 0.0181 | 0.0950 | 0.2069 | 0.0008 | 1.66 |
| 47 | 5.68 | 0.0149 | 0.0800 | 0.1746 | 0.0012 | 1.96 |
| 48 | 5.78 | 0.0225 | 0.1104 | 0.2380 | 0.0036 | 1.40 |
| 49 | 5.85 | 0.0150 | 0.0713 | 0.1526 | 0.0008 | 2.21 |
| 50 | 6.03 | 0.0150 | 0.0717 | 0.1540 | 0.0011 | 2.18 |
| 51 | 6.08 | 0.0164 | 0.0754 | 0.1614 | 0.0007 | 2.09 |
| 52 | 6.17 | 0.0180 | 0.0802 | 0.1705 | 0.0005 | 1.97 |
| 53 | 6.23 | 0.0195 | 0.0847 | 0.1796 | 0.0006 | 1.87 |
| 54 | 6.30 | 0.0213 | 0.0861 | 0.1809 | 0.0008 | 1.83 |
| 55 | 6.34 | 0.0195 | 0.0865 | 0.1843 | 0.0010 | 1.82 |
| 56 | 6.46 | 0.0249 | 0.1046 | 0.2211 | 0.0009 | 1.51 |
| 57 | 6.70 | 0.0174 | 0.0727 | 0.1539 | 0.0007 | 2.17 |
| 58 | 6.71 | 0.0228 | 0.0983 | 0.2084 | 0.0015 | 1.60 |
| 59 | 6.87 | 0.0244 | 0.0991 | 0.2096 | 0.0005 | 1.60 |
| 60 | 6.89 | 0.0331 | 0.1496 | 0.3200 | 0.0013 | 1.06 |
| 61 | 7.12 | 0.1261 | 0.4368 | 0.9025 | 0.0007 | 0.364 |
| 62 | 7.16 | 0.0352 | 0.1317 | 0.2754 | 0.0007 | 1.20 |
| 63 | 7.22 | 0.0677 | 0.2408 | 0.5002 | 0.0007 | 0.659 |
| 64 | 7.28 | 0.0354 | 0.1414 | 0.2990 | 0.0009 | 1.12 |
| 65 | 7.41 | 0.0416 | 0.1563 | 0.3280 | 0.0016 | 1.01 |
| 66 | 7.49 | 0.0655 | 0.2325 | 0.4824 | 0.0054 | 0.669 |
| 67 | 7.62 | 0.0434 | 0.1733 | 0.3662 | 0.0021 | 0.907 |
| 68 | 7.76 | 0.0462 | 0.1829 | 0.3872 | 0.0010 | 0.865 |
| 69 | 7.77 | 0.0697 | 0.2652 | 0.5567 | 0.0007 | 0.599 |
| 70 | 7.96 | 0.0335 | 0.1228 | 0.2560 | 0.0038 | 1.26 |
| 71 | 8.06 | 0.0471 | 0.1601 | 0.3319 | 0.0012 | 0.987 |
| 72 | 8.11 | 0.0435 | 0.1557 | 0.3242 | 0.0027 | 1.00 |
| 73 | 8.19 | 0.0594 | 0.2024 | 0.4189 | 0.0021 | 0.778 |
| 74 | 8.22 | 0.0570 | 0.1916 | 0.3955 | 0.0028 | 0.819 |
| 75 | 8.22 | 0.0445 | 0.1727 | 0.3626 | 0.0013 | 0.914 |
| 76 | 8.30 | 0.0672 | 0.2272 | 0.4693 | 0.0038 | 0.689 |
| 77 | 8.35 | 0.0522 | 0.1813 | 0.3767 | 0.0015 | 0.871 |
| 78 | 8.42 | 0.0352 | 0.1367 | 0.2873 | 0.0005 | 1.16 |
| 79 | 8.52 | 0.0481 | 0.1679 | 0.3481 | 0.0017 | 0.938 |
| 80 | 8.57 | 0.0476 | 0.1586 | 0.3267 | 0.0012 | 0.996 |
| 81 | 8.58 | 0.0602 | 0.2075 | 0.4289 | 0.0008 | 0.764 |
| 82 | 8.60 | 0.0470 | 0.1641 | 0.3401 | 0.0030 | 0.952 |
| 83 | 8.70 | 0.0788 | 0.2587 | 0.5317 | 0.0010 | 0.613 |
| 84 | 8.72 | 0.0683 | 0.2263 | 0.4650 | 0.0010 | 0.700 |
| 85 | 8.83 | 0.0800 | 0.2555 | 0.5233 | 0.0011 | 0.620 |
| 86 | 8.89 | 0.0748 | 0.2461 | 0.5061 | 0.0006 | 0.645 |
| 87 | 8.98 | 0.1088 | 0.3426 | 0.6994 | 0.0010 | 0.463 |
| 88 | 9.05 | 0.0835 | 0.2634 | 0.5385 | 0.0010 | 0.602 |
| 89 | 9.23 | 0.0833 | 0.2650 | 0.5420 | 0.0028 | 0.594 |
| 90 | 9.32 | 0.0834 | 0.2418 | 0.4880 | 0.0011 | 0.655 |
| 91 | 9.38 | 0.0811 | 0.2516 | 0.5142 | 0.0022 | 0.627 |
| 92 | 9.50 | 0.0733 | 0.2301 | 0.4710 | 0.0006 | 0.690 |
| 93 | 9.54 | 0.0812 | 0.2332 | 0.4705 | 0.0009 | 0.680 |
| 94 | 9.78 | 0.0784 | 0.2326 | 0.4723 | 0.0030 | 0.675 |
| 95 | 9.85 | 0.0832 | 0.2453 | 0.4967 | 0.0055 | 0.635 |
| 96 | 9.88 | 0.0777 | 0.2337 | 0.4756 | 0.0007 | 0.679 |
| 97 | 9.99 | 0.0744 | 0.2271 | 0.4629 | 0.0008 | 0.698 |
| 98 | 10.14 | 0.0744 | 0.2179 | 0.4412 | 0.0009 | 0.727 |
| 99 | 10.35 | 0.0982 | 0.2635 | 0.5255 | 0.0016 | 0.600 |
| 100 | 10.39 | 0.1073 | 0.2904 | 0.5794 | 0.0011 | 0.546 |
| 101 | 10.56 | 0.0929 | 0.2516 | 0.5023 | 0.0008 | 0.631 |
| 102 | 10.61 | 0.0837 | 0.2362 | 0.4751 | 0.0012 | 0.671 |
| 103 | 10.75 | 0.1412 | 0.4111 | 0.8331 | 0.0022 | 0.385 |
| 104 | 10.80 | 0.0929 | 0.2644 | 0.5331 | 0.0009 | 0.600 |
| 105 | 10.83 | 0.0679 | 0.1854 | 0.3715 | 0.0020 | 0.849 |
| 106 | 10.87 | 0.0692 | 0.1889 | 0.3780 | 0.0009 | 0.839 |
| 107 | 10.91 | 0.0923 | 0.2635 | 0.5318 | 0.0009 | 0.602 |
| 108 | 10.95 | 0.0839 | 0.2379 | 0.4792 | 0.0009 | 0.666 |
| 109 | 11.05 | 0.0940 | 0.2530 | 0.5055 | 0.0018 | 0.625 |
| 110 | 11.08 | 0.0976 | 0.2562 | 0.5096 | 0.0019 | 0.617 |
| 111 | 11.21 | 0.1536 | 0.4178 | 0.8364 | 0.0028 | 0.378 |
| 112 | 11.24 | 0.0765 | 0.1954 | 0.3867 | 0.0027 | 0.804 |
| 113 | 11.37 | 0.1763 | 0.4598 | 0.9136 | 0.0008 | 0.346 |
| 114 | 11.40 | 0.0832 | 0.2141 | 0.4243 | 0.0014 | 0.739 |
| 115 | 11.51 | 0.0884 | 0.2266 | 0.4491 | 0.0006 | 0.700 |
| 116 | 11.52 | 0.1269 | 0.3304 | 0.6566 | 0.0008 | 0.481 |
| 117 | 11.61 | 0.1547 | 0.3866 | 0.7616 | 0.0007 | 0.411 |
| 118 | 11.77 | 0.1214 | 0.3047 | 0.6016 | 0.0002 | 0.522 |
| 119 | 11.88 | 0.1027 | 0.2586 | 0.5110 | 0.0005 | 0.614 |
| 120 | 11.91 | 0.1249 | 0.3147 | 0.6223 | 0.0005 | 0.505 |
| 121 | 12.11 | 0.2041 | 0.5977 | 1.2109 | 0.0015 | 0.266 |
| 122 | 12.16 | 0.1170 | 0.2874 | 0.5652 | 0.0005 | 0.553 |
| 123 | 12.26 | 0.1691 | 0.4438 | 0.8834 | 0.0008 | 0.358 |
| 124 | 12.34 | 0.1228 | 0.3015 | 0.5928 | 0.0011 | 0.526 |
| 125 | 12.51 | 0.1181 | 0.2735 | 0.5315 | 0.0004 | 0.581 |
| 126 | 12.59 | 0.1109 | 0.2626 | 0.5119 | 0.0010 | 0.604 |
| 127 | 12.65 | 0.1158 | 0.2899 | 0.5718 | 0.0012 | 0.547 |
| 128 | 12.81 | 0.1257 | 0.2928 | 0.5696 | 0.0003 | 0.543 |
| 129 | 12.96 | 0.1139 | 0.2595 | 0.5025 | 0.0004 | 0.612 |
| 130 | 13.11 | 0.0922 | 0.2118 | 0.4123 | 0.0040 | 0.737 |
| 131 | 13.37 | 0.2234 | 0.5129 | 0.9963 | 0.0005 | 0.310 |
| 132 | 13.67 | 0.1752 | 0.3614 | 0.6863 | 0.0004 | 0.440 |
| 133 | 13.75 | 0.1743 | 0.3658 | 0.6975 | 0.0024 | 0.432 |
| 134 | 13.81 | 0.2131 | 0.4525 | 0.8647 | 0.0006 | 0.351 |
| 135 | 13.89 | 0.1838 | 0.3732 | 0.7064 | 0.0012 | 0.425 |
| 136 | 14.10 | 0.2249 | 0.4680 | 0.8908 | 0.0010 | 0.339 |
| 137 | 14.16 | 0.2092 | 0.4193 | 0.7915 | 0.0005 | 0.379 |
| 138 | 14.17 | 0.2142 | 0.4277 | 0.8068 | 0.0005 | 0.372 |
| 139 | 14.25 | 0.2211 | 0.4527 | 0.8579 | 0.0004 | 0.351 |
| 140 | 14.52 | 0.2144 | 0.4424 | 0.8403 | 0.0012 | 0.359 |
| 141 | 14.62 | 0.2283 | 0.4829 | 0.9225 | 0.0007 | 0.329 |
| 142 | 14.85 | 0.2134 | 0.4230 | 0.7962 | 0.0021 | 0.374 |
| 143 | 15.07 | 0.2828 | 0.5685 | 1.0731 | 0.0004 | 0.280 |
| 144 | 15.38 | 0.2827 | 0.5357 | 0.9983 | 0.0001 | 0.297 |
| 145 | 15.52 | 0.3206 | 0.6076 | 1.1318 | 0.0001 | 0.262 |
| 146 | 15.55 | 0.3046 | 0.5785 | 1.0779 | 0.0000 | 0.275 |
| 147 | 16.18 | 0.4880 | 0.9222 | 1.7144 | 0.0071 | 0.171 |
| 148 | 16.28 | 0.3604 | 0.6791 | 1.2614 | 0.0009 | 0.234 |
| 149 | 16.60 | 0.3831 | 0.7122 | 1.3185 | 0.0008 | 0.223 |
| 150 | 17.61 | 0.3534 | 0.6536 | 1.2055 | 0.0294 | 0.233 |

Over the whole mesh at 300 K, with the branches numbered by frequency and the means weighted by heat capacity:

| Branch | Mean THz | Heat capacity (kJ/(m³ K)) | Mean speed (km/s) | Mean width (THz) | Particle conductivity (mW/(m K)) |
| --- | --- | --- | --- | --- | --- |
| 1 | 1.80 | 23.9 | 2.217 | 0.0404 | 339.4 |
| 2 | 1.97 | 23.8 | 2.217 | 0.0306 | 364.9 |
| 3 | 2.11 | 23.8 | 2.101 | 0.0269 | 289.3 |
| 4 | 2.29 | 24.0 | 1.884 | 0.0393 | 170.9 |
| 5 | 2.50 | 23.9 | 1.856 | 0.0447 | 161.5 |
| 6 | 2.68 | 23.9 | 1.918 | 0.0494 | 166.3 |
| 7 | 2.84 | 23.9 | 1.410 | 0.0529 | 97.2 |
| 8 | 2.99 | 23.8 | 1.424 | 0.0631 | 60.5 |
| 9 | 3.13 | 23.8 | 1.415 | 0.0597 | 61.4 |
| 10 | 3.24 | 23.7 | 1.112 | 0.0565 | 36.1 |
| 11 | 3.33 | 23.7 | 0.840 | 0.0589 | 19.3 |
| 12 | 3.42 | 23.7 | 0.745 | 0.0589 | 16.8 |
| 13 | 3.50 | 23.6 | 0.711 | 0.0534 | 15.4 |
| 14 | 3.58 | 23.6 | 0.661 | 0.0551 | 12.7 |
| 15 | 3.65 | 23.6 | 0.729 | 0.0645 | 18.5 |
| 16 | 3.72 | 23.6 | 0.615 | 0.0664 | 10.3 |
| 17 | 3.79 | 23.5 | 0.677 | 0.0726 | 11.6 |
| 18 | 3.85 | 23.5 | 0.635 | 0.0720 | 9.2 |
| 19 | 3.93 | 23.5 | 0.673 | 0.0640 | 11.9 |
| 20 | 4.00 | 23.5 | 0.576 | 0.0687 | 9.5 |
| 21 | 4.08 | 23.4 | 0.668 | 0.0739 | 13.6 |
| 22 | 4.15 | 23.4 | 0.606 | 0.0778 | 8.1 |
| 23 | 4.22 | 23.4 | 0.652 | 0.0733 | 10.5 |
| 24 | 4.29 | 23.3 | 0.679 | 0.0769 | 9.7 |
| 25 | 4.36 | 23.3 | 0.575 | 0.0751 | 7.6 |
| 26 | 4.42 | 23.3 | 0.526 | 0.0709 | 6.2 |
| 27 | 4.51 | 23.2 | 0.603 | 0.0712 | 9.1 |
| 28 | 4.58 | 23.2 | 0.490 | 0.0714 | 5.7 |
| 29 | 4.66 | 23.2 | 0.568 | 0.0751 | 8.7 |
| 30 | 4.73 | 23.1 | 0.566 | 0.0819 | 6.7 |
| 31 | 4.80 | 23.1 | 0.682 | 0.0788 | 11.5 |
| 32 | 4.86 | 23.1 | 0.666 | 0.0798 | 9.9 |
| 33 | 4.92 | 23.1 | 0.780 | 0.0784 | 12.4 |
| 34 | 4.99 | 23.0 | 0.698 | 0.0843 | 10.4 |
| 35 | 5.04 | 23.0 | 0.706 | 0.0802 | 12.2 |
| 36 | 5.10 | 23.0 | 0.584 | 0.0801 | 7.8 |
| 37 | 5.16 | 22.9 | 0.682 | 0.0775 | 10.2 |
| 38 | 5.22 | 22.9 | 0.575 | 0.0790 | 7.5 |
| 39 | 5.28 | 22.9 | 0.629 | 0.0788 | 9.1 |
| 40 | 5.33 | 22.9 | 0.515 | 0.0772 | 5.4 |
| 41 | 5.39 | 22.8 | 0.635 | 0.0797 | 7.9 |
| 42 | 5.45 | 22.8 | 0.606 | 0.0805 | 10.5 |
| 43 | 5.51 | 22.8 | 0.513 | 0.0799 | 5.4 |
| 44 | 5.57 | 22.7 | 0.486 | 0.0830 | 4.7 |
| 45 | 5.62 | 22.7 | 0.523 | 0.0802 | 5.0 |
| 46 | 5.68 | 22.7 | 0.575 | 0.0779 | 6.8 |
| 47 | 5.75 | 22.6 | 0.593 | 0.0807 | 7.0 |
| 48 | 5.81 | 22.6 | 0.632 | 0.0805 | 7.7 |
| 49 | 5.86 | 22.6 | 0.588 | 0.0821 | 6.5 |
| 50 | 5.95 | 22.5 | 0.558 | 0.0814 | 5.7 |
| 51 | 6.01 | 22.5 | 0.713 | 0.0790 | 10.6 |
| 52 | 6.08 | 22.4 | 0.721 | 0.0861 | 9.5 |
| 53 | 6.16 | 22.4 | 0.611 | 0.0878 | 7.0 |
| 54 | 6.24 | 22.3 | 0.607 | 0.0911 | 5.7 |
| 55 | 6.31 | 22.3 | 0.628 | 0.0914 | 6.3 |
| 56 | 6.39 | 22.3 | 0.726 | 0.0991 | 7.6 |
| 57 | 6.48 | 22.2 | 0.708 | 0.1024 | 7.6 |
| 58 | 6.56 | 22.2 | 0.793 | 0.1063 | 10.2 |
| 59 | 6.65 | 22.1 | 0.887 | 0.1105 | 10.9 |
| 60 | 6.75 | 22.0 | 0.903 | 0.1207 | 10.3 |
| 61 | 6.87 | 22.0 | 0.696 | 0.1563 | 5.9 |
| 62 | 6.97 | 21.9 | 0.658 | 0.1498 | 5.6 |
| 63 | 7.08 | 21.8 | 0.621 | 0.1603 | 3.6 |
| 64 | 7.18 | 21.8 | 0.601 | 0.1700 | 3.6 |
| 65 | 7.28 | 21.7 | 0.752 | 0.1746 | 5.9 |
| 66 | 7.38 | 21.6 | 0.585 | 0.1698 | 3.4 |
| 67 | 7.48 | 21.6 | 0.548 | 0.1746 | 2.8 |
| 68 | 7.58 | 21.5 | 0.623 | 0.1806 | 3.8 |
| 69 | 7.68 | 21.4 | 0.538 | 0.1776 | 2.7 |
| 70 | 7.80 | 21.4 | 0.577 | 0.1583 | 3.7 |
| 71 | 7.90 | 21.3 | 0.747 | 0.1823 | 4.6 |
| 72 | 7.99 | 21.2 | 0.940 | 0.1842 | 8.5 |
| 73 | 8.05 | 21.2 | 0.985 | 0.1908 | 8.7 |
| 74 | 8.13 | 21.1 | 0.912 | 0.2039 | 7.8 |
| 75 | 8.20 | 21.1 | 0.886 | 0.1950 | 7.9 |
| 76 | 8.27 | 21.0 | 0.811 | 0.1911 | 5.9 |
| 77 | 8.34 | 21.0 | 0.655 | 0.2060 | 3.1 |
| 78 | 8.42 | 20.9 | 0.743 | 0.2048 | 3.9 |
| 79 | 8.49 | 20.9 | 0.761 | 0.2358 | 3.8 |
| 80 | 8.56 | 20.8 | 0.749 | 0.2106 | 3.7 |
| 81 | 8.65 | 20.7 | 0.676 | 0.2150 | 3.4 |
| 82 | 8.72 | 20.7 | 0.715 | 0.2134 | 3.7 |
| 83 | 8.86 | 20.6 | 0.443 | 0.2492 | 1.3 |
| 84 | 8.98 | 20.5 | 0.474 | 0.2088 | 1.7 |
| 85 | 9.05 | 20.4 | 0.588 | 0.2118 | 2.6 |
| 86 | 9.12 | 20.4 | 0.657 | 0.2029 | 3.6 |
| 87 | 9.18 | 20.3 | 0.645 | 0.2129 | 3.3 |
| 88 | 9.25 | 20.3 | 0.616 | 0.2286 | 3.1 |
| 89 | 9.31 | 20.2 | 0.637 | 0.2338 | 2.7 |
| 90 | 9.38 | 20.2 | 0.595 | 0.2434 | 2.7 |
| 91 | 9.48 | 20.1 | 0.623 | 0.2437 | 2.9 |
| 92 | 9.60 | 20.0 | 0.379 | 0.2462 | 0.8 |
| 93 | 9.69 | 19.9 | 0.401 | 0.2451 | 0.8 |
| 94 | 9.78 | 19.9 | 0.215 | 0.2526 | 0.2 |
| 95 | 9.86 | 19.8 | 0.304 | 0.2458 | 0.9 |
| 96 | 9.95 | 19.7 | 0.294 | 0.2481 | 0.5 |
| 97 | 10.04 | 19.7 | 0.375 | 0.2533 | 0.8 |
| 98 | 10.15 | 19.6 | 0.441 | 0.2538 | 1.1 |
| 99 | 10.27 | 19.5 | 0.474 | 0.2512 | 1.3 |
| 100 | 10.36 | 19.4 | 0.306 | 0.2505 | 0.6 |
| 101 | 10.43 | 19.3 | 0.378 | 0.2578 | 0.9 |
| 102 | 10.53 | 19.3 | 0.410 | 0.2389 | 1.0 |
| 103 | 10.61 | 19.2 | 0.390 | 0.2470 | 0.9 |
| 104 | 10.70 | 19.1 | 0.358 | 0.2601 | 0.7 |
| 105 | 10.78 | 19.1 | 0.355 | 0.2522 | 0.6 |
| 106 | 10.85 | 19.0 | 0.357 | 0.2780 | 0.6 |
| 107 | 10.93 | 18.9 | 0.363 | 0.2634 | 0.6 |
| 108 | 11.03 | 18.8 | 0.401 | 0.2825 | 0.7 |
| 109 | 11.11 | 18.8 | 0.301 | 0.2684 | 0.4 |
| 110 | 11.19 | 18.7 | 0.355 | 0.2946 | 0.5 |
| 111 | 11.27 | 18.6 | 0.354 | 0.3288 | 0.4 |
| 112 | 11.39 | 18.5 | 0.338 | 0.3520 | 0.4 |
| 113 | 11.51 | 18.4 | 0.489 | 0.3545 | 0.9 |
| 114 | 11.62 | 18.3 | 0.356 | 0.3251 | 0.6 |
| 115 | 11.76 | 18.2 | 0.505 | 0.3504 | 1.2 |
| 116 | 11.85 | 18.1 | 0.529 | 0.3603 | 1.0 |
| 117 | 11.95 | 18.1 | 0.489 | 0.3524 | 0.9 |
| 118 | 12.03 | 18.0 | 0.481 | 0.3175 | 0.9 |
| 119 | 12.13 | 17.9 | 0.474 | 0.3284 | 0.8 |
| 120 | 12.21 | 17.8 | 0.432 | 0.3086 | 0.7 |
| 121 | 12.29 | 17.8 | 0.473 | 0.3101 | 0.8 |
| 122 | 12.38 | 17.7 | 0.436 | 0.3213 | 0.7 |
| 123 | 12.46 | 17.6 | 0.361 | 0.3092 | 0.5 |
| 124 | 12.54 | 17.5 | 0.338 | 0.3105 | 0.4 |
| 125 | 12.63 | 17.5 | 0.335 | 0.2924 | 0.5 |
| 126 | 12.72 | 17.4 | 0.341 | 0.2895 | 0.5 |
| 127 | 12.80 | 17.3 | 0.475 | 0.2913 | 0.9 |
| 128 | 12.95 | 17.2 | 0.473 | 0.3089 | 0.8 |
| 129 | 13.08 | 17.1 | 0.534 | 0.3051 | 1.1 |
| 130 | 13.25 | 16.9 | 0.562 | 0.3503 | 1.1 |
| 131 | 13.48 | 16.7 | 0.448 | 0.3839 | 0.7 |
| 132 | 13.71 | 16.5 | 0.648 | 0.4004 | 1.3 |
| 133 | 13.83 | 16.4 | 0.567 | 0.3976 | 0.9 |
| 134 | 13.94 | 16.3 | 0.580 | 0.4063 | 0.9 |
| 135 | 14.03 | 16.2 | 0.603 | 0.4184 | 1.0 |
| 136 | 14.18 | 16.1 | 0.647 | 0.4317 | 1.0 |
| 137 | 14.28 | 16.0 | 0.552 | 0.4545 | 0.7 |
| 138 | 14.35 | 15.9 | 0.548 | 0.4815 | 0.8 |
| 139 | 14.48 | 15.8 | 0.495 | 0.4754 | 0.7 |
| 140 | 14.64 | 15.7 | 0.488 | 0.4675 | 0.5 |
| 141 | 14.77 | 15.5 | 0.470 | 0.4892 | 0.5 |
| 142 | 14.95 | 15.4 | 0.463 | 0.5206 | 0.4 |
| 143 | 15.11 | 15.2 | 0.370 | 0.5357 | 0.3 |
| 144 | 15.24 | 15.1 | 0.430 | 0.5365 | 0.3 |
| 145 | 15.34 | 15.0 | 0.438 | 0.5694 | 0.3 |
| 146 | 15.49 | 14.9 | 0.340 | 0.6129 | 0.2 |
| 147 | 15.99 | 14.4 | 0.383 | 0.7767 | 0.2 |
| 148 | 16.15 | 14.3 | 0.293 | 0.7722 | 0.1 |
| 149 | 16.48 | 14.0 | 0.348 | 0.7941 | 0.2 |
| 150 | 17.52 | 13.1 | 0.245 | 0.7070 | 0.1 |

The heat capacity comes to 3.07 MJ/(m³ K), and the last column to 2.39 W/(m K). The mean mode moves at 0.66 km/s and has a width of 0.20 THz, against a mean spacing between branches of 17.61/150 = 0.12 THz. Weighted by the particle conductivity, the median speed is 2.39 km/s, the median lifetime 4.8 ps and the median mean free path 12 nm.

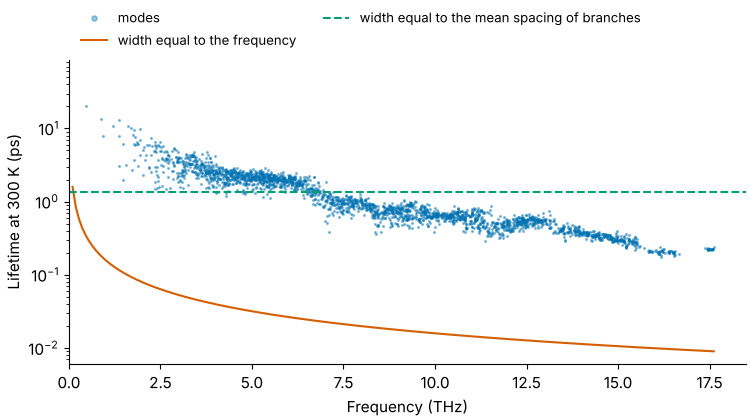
The lifetimes at 300 K of 2,500 modes of ordering F1-420, picked at random from the mesh's distinct wave vectors. Modes below the dashed line overlap their neighbours, as do some above it where branches crowd. Below the solid line a mode would hardly oscillate, and none of those drawn lies there.

#### The conductivity

Conductivities are in W/(m K). x, y and z are the Cartesian axes in which the conventional cell's unit vectors are a = (1.000, −0.002, −0.004), b = (−0.432, 0.902, 0.000), c = (−0.074, −0.055, 0.996).

| T (K) | xx | yy | zz | yz | xz | xy | Mean as particles | Mean between branches | Mean in total | Width ÷ frequency, capped at 100%, mean by heat capacity |
| --- | --- | --- | --- | --- | --- | --- | --- | --- | --- | --- |
| 50 | 43.184 | 42.984 | 21.908 | −0.183 | 1.274 | 1.147 | 35.986 | 0.039 | 36.025 | 0.1% |
| 100 | 12.788 | 13.914 | 5.947 | 0.008 | 0.305 | 1.399 | 10.546 | 0.337 | 10.883 | 0.5% |
| 150 | 7.377 | 8.340 | 3.394 | 0.037 | 0.133 | 1.066 | 5.711 | 0.660 | 6.371 | 0.9% |
| 200 | 5.444 | 6.283 | 2.547 | 0.048 | 0.072 | 0.892 | 3.886 | 0.872 | 4.758 | 1.3% |
| 300 | 3.896 | 4.572 | 1.929 | 0.055 | 0.025 | 0.699 | 2.388 | 1.077 | 3.465 | 2.2% |
| 400 | 3.206 | 3.779 | 1.681 | 0.056 | 0.007 | 0.585 | 1.736 | 1.152 | 2.889 | 3.0% |
| 500 | 2.799 | 3.299 | 1.542 | 0.055 | −0.002 | 0.506 | 1.368 | 1.179 | 2.547 | 3.8% |
| 600 | 2.524 | 2.969 | 1.452 | 0.054 | −0.007 | 0.447 | 1.131 | 1.184 | 2.315 | 4.6% |
| 750 | 2.239 | 2.623 | 1.359 | 0.051 | −0.011 | 0.382 | 0.899 | 1.175 | 2.074 | 5.8% |
| 900 | 2.041 | 2.379 | 1.294 | 0.049 | −0.013 | 0.333 | 0.746 | 1.158 | 1.904 | 6.9% |

At 300 K the principal values are 1.93, 3.46 and 5.01, and the terms between branches give 31% of the mean. From 300 to 600 K the mean goes as T to the power −0.58, where particles with a classical heat capacity would give −1. The value at 50 K hangs on few modes, and is the least sure.

With the heat capacity C, the mean conductivity gives the diffusivity κ/C, which sets how fast a change of temperature spreads, and the effusivity √(κC), which sets how much heat a surface takes up.

| T (K) | κ (W/(m K)) | C (MJ/(m³ K)) | Diffusivity (mm²/s) | Effusivity (W √s/(m² K)) |
| --- | --- | --- | --- | --- |
| 100 | 10.9 | 1.36 | 8.00 | 3850 |
| 300 | 3.47 | 3.07 | 1.13 | 3260 |
| 600 | 2.31 | 3.48 | 0.665 | 2840 |

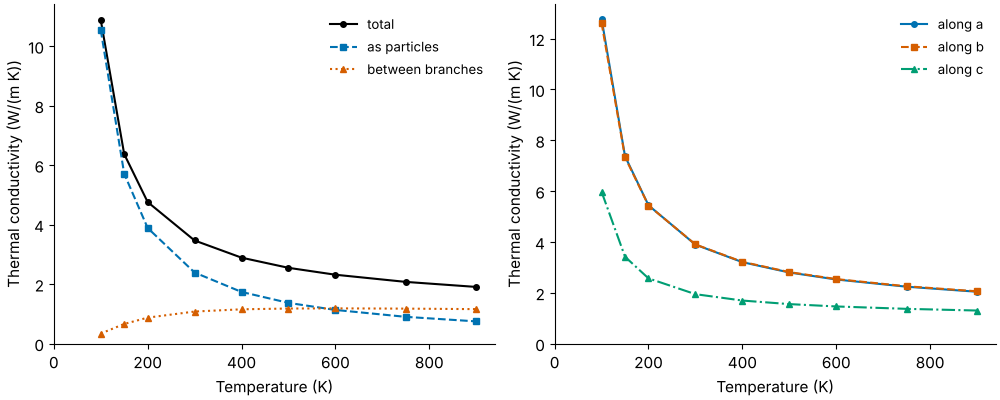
The lattice's thermal conductivity of ordering F1-420, from the first run (on a mesh, with Lorentzian lines), as the mean over directions with its two parts (left), and in total along the conventional cell's axes (right).

#### Which phonons carry it

| Frequency (THz) | Particle conductivity at 300 K (mW/(m K)) |
| --- | --- |
| 0.00 to 0.88 | 101.9 |
| 0.88 to 1.76 | 627.1 |
| 1.76 to 2.64 | 751.4 |
| 2.64 to 3.52 | 311.2 |
| 3.52 to 4.40 | 141.5 |
| 4.40 to 5.28 | 120.4 |
| 5.28 to 6.17 | 99.9 |
| 6.17 to 7.05 | 77.1 |
| 7.05 to 7.93 | 37.8 |
| 7.93 to 8.81 | 55.2 |
| 8.81 to 9.69 | 25.8 |
| 9.69 to 10.57 | 7.8 |
| 10.57 to 11.45 | 5.9 |
| 11.45 to 12.33 | 7.9 |
| 12.33 to 13.21 | 5.6 |
| 13.21 to 14.09 | 5.4 |
| 14.09 to 14.97 | 4.6 |
| 14.97 to 15.85 | 1.3 |
| 15.85 to 16.74 | 0.5 |
| 16.74 to 17.62 | 0.1 |

| Mean free path up to (nm) | Share of the particle conductivity |
| --- | --- |
| 0.24 | 0.5% |
| 0.48 | 1.9% |
| 0.96 | 5.1% |
| 1.9 | 14.6% |
| 3.9 | 26.1% |
| 7.7 | 39.0% |
| 15 | 60.5% |
| 31 | 80.2% |
| 62 | 92.4% |

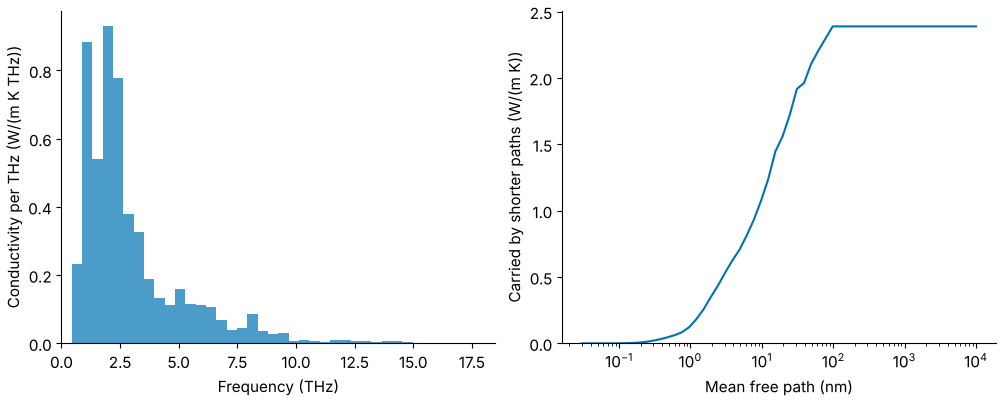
Which phonons of ordering F1-420 carry the particle part of the conductivity at 300 K, by frequency (left) and accumulated over mean free path (right). Half of it comes from under 2.3 THz, and half from paths shorter than 12 nm.

Walls a distance L apart add a rate of about v/L to each mode. This is the mean conductivity with them, taking the terms between branches as unchanged, beside that of an isotopically pure crystal.

| T (K) | Large crystal | L = 10 nm | L = 30 nm | L = 100 nm | L = 1,000 nm | No isotopes |
| --- | --- | --- | --- | --- | --- | --- |
| 100 | 10.9 | 2.23 | 3.93 | 6.33 | 9.85 | 11.0 |
| 300 | 3.47 | 2.26 | 2.73 | 3.13 | 3.42 | 3.47 |
| 600 | 2.31 | 1.91 | 2.10 | 2.23 | 2.30 | 2.32 |

#### Convergence

At 300 K, as means over directions in W/(m K):

| Run | Wave vectors | Range of the constants (Å) | As particles | Between branches | Total |
| --- | --- | --- | --- | --- | --- |
| Main | 108 | 5.02 | 2.388 | 1.077 | 3.465 |
| Coarser mesh | 25 | 5.02 | 2.122 | 1.049 | 3.170 |
| Coarser mesh and shorter range | 25 | 4.12 | 2.360 | 1.042 | 3.402 |

The bar below also uses the test against r²SCAN+rVV10 that was made for the thermal expansion, in which the potential's harmonic forces were 0.98 times DFT's, and its anharmonic ones 0.99 times.

The runs' differences give an error bar on the mean at 300 K. Where the finer mesh gives more, what a mesh misses is taken to go as its spacing. The particle part goes as the harmonic constants to the power 3.5, over the square of the cubic ones, and the coherence roughly as the root of the harmonic ones. Scaling each set to match DFT's forces gives the last two rows.

| Source | Arithmetic | Change (W/(m K)) |
| --- | --- | --- |
| Mesh, carried on to an endless one | (3.465 − 3.170)/(∛(108/25) − 1) | 0.469 |
| Range of the constants | 3.402 − 3.170 | 0.232 |
| The potential against DFT, in the particle part | 2.388 × (0.99²/0.98^3.5 − 1) | 0.124 |
| The potential against DFT, in the coherence | 1.077 × (1/√0.98 − 1) | 0.011 |

The root of the sum of their squares is 0.538 W/(m K).

A finite mesh misses the longest sound waves, and relaxation times treat collisions that keep the crystal momentum as if they resisted the flow. Both tend to make the value too low, and leaving out four-phonon scattering and defects makes it too high.

### Ordering F1-718

The structure (50 atoms in the primitive cell) is at rest in the potential, and its harmonic constants come from a supercell of 3600 atoms.

#### How anharmonic it is

Six supercells were drawn at each temperature from the harmonic phonons' own distribution of displacements, with zero-point motion and without modes under 0.3 THz. The measure is the rms of the force that the harmonic constants miss, over the rms of the whole force. The test's supercell is smaller than the phonons', and has harmonic constants of its own. Perturbation theory is taken here to be rough where that passes 0.4.

| T (K) | All atoms | F | Fe | Ni | O |
| --- | --- | --- | --- | --- | --- |
| 100 | 0.211 | 0.201 | 0.220 | 0.236 | 0.179 |
| 300 | 0.283 | 0.279 | 0.293 | 0.285 | 0.272 |
| 600 | 0.369 | 0.365 | 0.380 | 0.363 | 0.370 |

#### Third-order force constants

Each atom of the primitive cell was moved by ±0.03 Å along each axis, together with each atom within 4.90 Å of it, in a supercell of 300 atoms. That took 78,912 supercells. From the force F on a third atom, Φ = −[F(+,+) − F(+,−) − F(−,+) + F(−,−)]/(4h²), where h is the step. The constants were kept for the 45,494 ordered sets of three atoms, the first in the primitive cell, that all lie within that range of one another. They should not depend on the order of the three, and averaging over the orders changed them by 0.59%. They should also sum to zero over any one atom, since moving the whole crystal costs nothing. The cut-off breaks that rule slightly, and restoring it changed them by 1.50%.

#### Widths

A mode decays into two others, or merges with one, at a rate given by the golden rule, and its width is that rate over 2π. The sum runs over a mesh of 126 wave vectors, of which 64 are distinct, with tetrahedra for the conservation of energy. Natural isotopes add a width that doesn't depend on temperature. Widths here are full widths in THz, and a lifetime is τ = 1/(2π × width). These are the optical modes at Γ. The rule fails for a mode that is wider than its frequency, and overstates the isotopes' width in a flat branch. No separate long-range electric term is added to the phonons, so the splitting of longitudinal from transverse optical modes is missing at Γ and rough near it.

| Mode | THz | Width at 100 K | 300 K | 600 K | From isotopes | Lifetime at 300 K (ps) |
| --- | --- | --- | --- | --- | --- | --- |
| 4 | 1.43 | 0.0019 | 0.0119 | 0.0263 | 0.0000 | 13.4 |
| 5 | 1.69 | 0.0034 | 0.0219 | 0.0491 | 0.0000 | 7.26 |
| 6 | 1.97 | 0.0058 | 0.0376 | 0.0842 | 0.0000 | 4.23 |
| 7 | 2.17 | 0.0046 | 0.0321 | 0.0728 | 0.0000 | 4.95 |
| 8 | 2.45 | 0.0039 | 0.0222 | 0.0484 | 0.0001 | 7.15 |
| 9 | 2.73 | 0.0092 | 0.0477 | 0.1018 | 0.0000 | 3.34 |
| 10 | 2.86 | 0.0063 | 0.0448 | 0.1022 | 0.0001 | 3.54 |
| 11 | 3.04 | 0.0065 | 0.0372 | 0.0813 | 0.0001 | 4.26 |
| 12 | 3.11 | 0.0075 | 0.0480 | 0.1076 | 0.0002 | 3.30 |
| 13 | 3.30 | 0.0100 | 0.0566 | 0.1230 | 0.0001 | 2.81 |
| 14 | 3.34 | 0.0053 | 0.0303 | 0.0659 | 0.0003 | 5.21 |
| 15 | 3.37 | 0.0068 | 0.0386 | 0.0839 | 0.0002 | 4.10 |
| 16 | 3.53 | 0.0089 | 0.0544 | 0.1202 | 0.0002 | 2.92 |
| 17 | 3.55 | 0.0094 | 0.0590 | 0.1309 | 0.0002 | 2.69 |
| 18 | 3.63 | 0.0052 | 0.0313 | 0.0685 | 0.0004 | 5.03 |
| 19 | 3.68 | 0.0059 | 0.0356 | 0.0781 | 0.0003 | 4.43 |
| 20 | 3.89 | 0.0067 | 0.0415 | 0.0919 | 0.0004 | 3.79 |
| 21 | 4.01 | 0.0094 | 0.0609 | 0.1364 | 0.0005 | 2.59 |
| 22 | 4.03 | 0.0096 | 0.0643 | 0.1454 | 0.0006 | 2.45 |
| 23 | 4.06 | 0.0080 | 0.0509 | 0.1132 | 0.0005 | 3.10 |
| 24 | 4.11 | 0.0088 | 0.0578 | 0.1298 | 0.0006 | 2.72 |
| 25 | 4.36 | 0.0088 | 0.0542 | 0.1200 | 0.0008 | 2.89 |
| 26 | 4.46 | 0.0133 | 0.0900 | 0.2047 | 0.0010 | 1.75 |
| 27 | 4.64 | 0.0087 | 0.0574 | 0.1284 | 0.0010 | 2.73 |
| 28 | 4.65 | 0.0089 | 0.0602 | 0.1350 | 0.0008 | 2.61 |
| 29 | 4.73 | 0.0116 | 0.0749 | 0.1668 | 0.0005 | 2.11 |
| 30 | 4.80 | 0.0106 | 0.0674 | 0.1494 | 0.0005 | 2.35 |
| 31 | 4.82 | 0.0103 | 0.0673 | 0.1500 | 0.0006 | 2.35 |
| 32 | 4.90 | 0.0086 | 0.0586 | 0.1323 | 0.0007 | 2.68 |
| 33 | 4.90 | 0.0115 | 0.0776 | 0.1752 | 0.0015 | 2.01 |
| 34 | 4.94 | 0.0103 | 0.0661 | 0.1475 | 0.0009 | 2.37 |
| 35 | 4.99 | 0.0088 | 0.0606 | 0.1376 | 0.0012 | 2.57 |
| 36 | 5.05 | 0.0112 | 0.0653 | 0.1436 | 0.0007 | 2.41 |
| 37 | 5.09 | 0.0115 | 0.0772 | 0.1730 | 0.0011 | 2.03 |
| 38 | 5.18 | 0.0112 | 0.0718 | 0.1599 | 0.0004 | 2.20 |
| 39 | 5.19 | 0.0101 | 0.0650 | 0.1450 | 0.0007 | 2.42 |
| 40 | 5.30 | 0.0110 | 0.0732 | 0.1640 | 0.0006 | 2.16 |
| 41 | 5.35 | 0.0107 | 0.0669 | 0.1494 | 0.0020 | 2.31 |
| 42 | 5.47 | 0.0136 | 0.0755 | 0.1654 | 0.0010 | 2.08 |
| 43 | 5.49 | 0.0107 | 0.0614 | 0.1352 | 0.0006 | 2.57 |
| 44 | 5.53 | 0.0123 | 0.0707 | 0.1553 | 0.0007 | 2.23 |
| 45 | 5.57 | 0.0126 | 0.0690 | 0.1507 | 0.0009 | 2.28 |
| 46 | 5.70 | 0.0141 | 0.0725 | 0.1567 | 0.0012 | 2.16 |
| 47 | 5.78 | 0.0184 | 0.0944 | 0.2047 | 0.0015 | 1.66 |
| 48 | 5.91 | 0.0162 | 0.0820 | 0.1773 | 0.0016 | 1.90 |
| 49 | 5.93 | 0.0175 | 0.0879 | 0.1897 | 0.0015 | 1.78 |
| 50 | 5.96 | 0.0150 | 0.0750 | 0.1621 | 0.0020 | 2.07 |
| 51 | 6.04 | 0.0148 | 0.0717 | 0.1541 | 0.0011 | 2.19 |
| 52 | 6.11 | 0.0152 | 0.0764 | 0.1650 | 0.0010 | 2.06 |
| 53 | 6.16 | 0.0170 | 0.0766 | 0.1633 | 0.0005 | 2.07 |
| 54 | 6.28 | 0.0180 | 0.0822 | 0.1753 | 0.0006 | 1.92 |
| 55 | 6.33 | 0.0177 | 0.0825 | 0.1765 | 0.0008 | 1.91 |
| 56 | 6.43 | 0.0206 | 0.0922 | 0.1962 | 0.0009 | 1.71 |
| 57 | 6.65 | 0.0199 | 0.0884 | 0.1883 | 0.0012 | 1.78 |
| 58 | 6.72 | 0.0181 | 0.0771 | 0.1637 | 0.0005 | 2.05 |
| 59 | 6.80 | 0.0216 | 0.1052 | 0.2274 | 0.0012 | 1.50 |
| 60 | 6.89 | 0.0242 | 0.1080 | 0.2307 | 0.0006 | 1.47 |
| 61 | 6.96 | 0.0244 | 0.1085 | 0.2321 | 0.0009 | 1.45 |
| 62 | 7.03 | 0.0302 | 0.1365 | 0.2925 | 0.0009 | 1.16 |
| 63 | 7.05 | 0.0249 | 0.1032 | 0.2188 | 0.0009 | 1.53 |
| 64 | 7.19 | 0.0226 | 0.0984 | 0.2101 | 0.0011 | 1.60 |
| 65 | 7.25 | 0.0311 | 0.1317 | 0.2801 | 0.0008 | 1.20 |
| 66 | 7.48 | 0.0396 | 0.1636 | 0.3476 | 0.0012 | 0.966 |
| 67 | 7.52 | 0.0400 | 0.1646 | 0.3481 | 0.0024 | 0.953 |
| 68 | 7.66 | 0.0352 | 0.1552 | 0.3324 | 0.0016 | 1.01 |
| 69 | 7.75 | 0.0323 | 0.1395 | 0.2983 | 0.0022 | 1.12 |
| 70 | 7.94 | 0.0297 | 0.1130 | 0.2372 | 0.0020 | 1.38 |
| 71 | 8.03 | 0.0427 | 0.1522 | 0.3163 | 0.0021 | 1.03 |
| 72 | 8.05 | 0.0452 | 0.1739 | 0.3655 | 0.0018 | 0.906 |
| 73 | 8.16 | 0.0444 | 0.1681 | 0.3519 | 0.0017 | 0.937 |
| 74 | 8.18 | 0.0405 | 0.1543 | 0.3238 | 0.0021 | 1.02 |
| 75 | 8.21 | 0.0456 | 0.1655 | 0.3450 | 0.0040 | 0.939 |
| 76 | 8.28 | 0.0462 | 0.1641 | 0.3418 | 0.0020 | 0.958 |
| 77 | 8.33 | 0.0440 | 0.1579 | 0.3285 | 0.0026 | 0.992 |
| 78 | 8.35 | 0.0426 | 0.1561 | 0.3258 | 0.0019 | 1.01 |
| 79 | 8.43 | 0.0439 | 0.1602 | 0.3346 | 0.0004 | 0.991 |
| 80 | 8.51 | 0.0398 | 0.1497 | 0.3136 | 0.0004 | 1.06 |
| 81 | 8.54 | 0.0446 | 0.1553 | 0.3222 | 0.0011 | 1.02 |
| 82 | 8.59 | 0.0397 | 0.1397 | 0.2904 | 0.0020 | 1.12 |
| 83 | 8.65 | 0.0482 | 0.1604 | 0.3301 | 0.0044 | 0.966 |
| 84 | 8.67 | 0.0496 | 0.1720 | 0.3562 | 0.0005 | 0.922 |
| 85 | 8.76 | 0.0525 | 0.1689 | 0.3465 | 0.0020 | 0.932 |
| 86 | 8.82 | 0.0505 | 0.1689 | 0.3484 | 0.0006 | 0.939 |
| 87 | 9.00 | 0.0713 | 0.2275 | 0.4668 | 0.0019 | 0.694 |
| 88 | 9.18 | 0.0639 | 0.2019 | 0.4139 | 0.0020 | 0.781 |
| 89 | 9.19 | 0.0721 | 0.2290 | 0.4691 | 0.0013 | 0.691 |
| 90 | 9.26 | 0.0635 | 0.1930 | 0.3927 | 0.0023 | 0.815 |
| 91 | 9.36 | 0.0782 | 0.2280 | 0.4614 | 0.0021 | 0.692 |
| 92 | 9.41 | 0.0628 | 0.1924 | 0.3924 | 0.0008 | 0.824 |
| 93 | 9.46 | 0.0839 | 0.2448 | 0.4954 | 0.0010 | 0.648 |
| 94 | 9.56 | 0.0911 | 0.2565 | 0.5166 | 0.0027 | 0.614 |
| 95 | 9.74 | 0.0739 | 0.2210 | 0.4486 | 0.0052 | 0.704 |
| 96 | 9.88 | 0.0749 | 0.2213 | 0.4489 | 0.0023 | 0.712 |
| 97 | 9.93 | 0.0659 | 0.2038 | 0.4158 | 0.0005 | 0.779 |
| 98 | 10.08 | 0.0688 | 0.2043 | 0.4145 | 0.0011 | 0.775 |
| 99 | 10.26 | 0.0910 | 0.2580 | 0.5195 | 0.0012 | 0.614 |
| 100 | 10.34 | 0.0777 | 0.2135 | 0.4279 | 0.0007 | 0.743 |
| 101 | 10.48 | 0.0702 | 0.1882 | 0.3752 | 0.0010 | 0.841 |
| 102 | 10.56 | 0.0738 | 0.2090 | 0.4208 | 0.0005 | 0.760 |
| 103 | 10.59 | 0.0641 | 0.1717 | 0.3423 | 0.0010 | 0.922 |
| 104 | 10.72 | 0.0691 | 0.1990 | 0.4020 | 0.0006 | 0.797 |
| 105 | 10.76 | 0.0687 | 0.1890 | 0.3788 | 0.0004 | 0.840 |
| 106 | 10.78 | 0.1038 | 0.3141 | 0.6409 | 0.0003 | 0.506 |
| 107 | 10.83 | 0.0782 | 0.2284 | 0.4623 | 0.0003 | 0.696 |
| 108 | 10.95 | 0.0962 | 0.2763 | 0.5591 | 0.0020 | 0.572 |
| 109 | 11.01 | 0.1110 | 0.3303 | 0.6714 | 0.0020 | 0.479 |
| 110 | 11.03 | 0.0691 | 0.1786 | 0.3543 | 0.0035 | 0.874 |
| 111 | 11.08 | 0.0664 | 0.1740 | 0.3459 | 0.0044 | 0.892 |
| 112 | 11.20 | 0.0889 | 0.2405 | 0.4811 | 0.0005 | 0.660 |
| 113 | 11.23 | 0.0585 | 0.1507 | 0.2984 | 0.0010 | 1.05 |
| 114 | 11.43 | 0.0900 | 0.2396 | 0.4784 | 0.0006 | 0.662 |
| 115 | 11.45 | 0.1371 | 0.3765 | 0.7566 | 0.0006 | 0.422 |
| 116 | 11.57 | 0.1649 | 0.4741 | 0.9603 | 0.0007 | 0.335 |
| 117 | 11.73 | 0.1232 | 0.3220 | 0.6405 | 0.0003 | 0.494 |
| 118 | 11.83 | 0.1149 | 0.2893 | 0.5713 | 0.0004 | 0.550 |
| 119 | 11.88 | 0.1129 | 0.2829 | 0.5586 | 0.0003 | 0.562 |
| 120 | 12.01 | 0.1617 | 0.4323 | 0.8655 | 0.0007 | 0.368 |
| 121 | 12.10 | 0.1100 | 0.2635 | 0.5160 | 0.0006 | 0.603 |
| 122 | 12.18 | 0.1131 | 0.2893 | 0.5733 | 0.0010 | 0.548 |
| 123 | 12.29 | 0.1328 | 0.3472 | 0.6911 | 0.0006 | 0.458 |
| 124 | 12.46 | 0.1281 | 0.3507 | 0.7048 | 0.0006 | 0.453 |
| 125 | 12.55 | 0.1169 | 0.3037 | 0.6042 | 0.0007 | 0.523 |
| 126 | 12.59 | 0.0973 | 0.2184 | 0.4218 | 0.0004 | 0.727 |
| 127 | 12.73 | 0.1050 | 0.2454 | 0.4775 | 0.0006 | 0.647 |
| 128 | 12.84 | 0.1127 | 0.2536 | 0.4899 | 0.0005 | 0.627 |
| 129 | 12.90 | 0.1257 | 0.3136 | 0.6201 | 0.0002 | 0.507 |
| 130 | 13.32 | 0.1262 | 0.2683 | 0.5138 | 0.0025 | 0.588 |
| 131 | 13.40 | 0.1878 | 0.4231 | 0.8188 | 0.0014 | 0.375 |
| 132 | 13.55 | 0.1630 | 0.3540 | 0.6804 | 0.0059 | 0.442 |
| 133 | 13.63 | 0.1654 | 0.3400 | 0.6454 | 0.0003 | 0.468 |
| 134 | 13.80 | 0.1992 | 0.4219 | 0.8065 | 0.0005 | 0.377 |
| 135 | 13.82 | 0.2127 | 0.4289 | 0.8109 | 0.0003 | 0.371 |
| 136 | 14.08 | 0.2262 | 0.4531 | 0.8554 | 0.0003 | 0.351 |
| 137 | 14.12 | 0.2183 | 0.4332 | 0.8158 | 0.0002 | 0.367 |
| 138 | 14.22 | 0.2193 | 0.4485 | 0.8506 | 0.0008 | 0.354 |
| 139 | 14.40 | 0.2177 | 0.4505 | 0.8564 | 0.0015 | 0.352 |
| 140 | 14.42 | 0.2197 | 0.4411 | 0.8327 | 0.0007 | 0.360 |
| 141 | 14.69 | 0.1731 | 0.3540 | 0.6711 | 0.0071 | 0.441 |
| 142 | 14.81 | 0.2430 | 0.4789 | 0.8997 | 0.0008 | 0.332 |
| 143 | 14.85 | 0.1889 | 0.3860 | 0.7316 | 0.0010 | 0.411 |
| 144 | 15.35 | 0.2742 | 0.5190 | 0.9671 | 0.0001 | 0.307 |
| 145 | 15.39 | 0.2885 | 0.5469 | 1.0192 | 0.0001 | 0.291 |
| 146 | 15.51 | 0.3133 | 0.5961 | 1.1112 | 0.0000 | 0.267 |
| 147 | 15.98 | 0.4272 | 0.8111 | 1.5096 | 0.0019 | 0.196 |
| 148 | 16.21 | 0.3712 | 0.6982 | 1.2964 | 0.0020 | 0.227 |
| 149 | 16.96 | 0.5009 | 0.9378 | 1.7363 | 0.0286 | 0.165 |
| 150 | 17.16 | 0.4244 | 0.7820 | 1.4430 | 0.0000 | 0.204 |

Over the whole mesh at 300 K, with the branches numbered by frequency and the means weighted by heat capacity:

| Branch | Mean THz | Heat capacity (kJ/(m³ K)) | Mean speed (km/s) | Mean width (THz) | Particle conductivity (mW/(m K)) |
| --- | --- | --- | --- | --- | --- |
| 1 | 1.85 | 23.9 | 2.277 | 0.0190 | 713.1 |
| 2 | 2.00 | 23.9 | 2.347 | 0.0206 | 529.4 |
| 3 | 2.14 | 23.9 | 2.237 | 0.0221 | 519.5 |
| 4 | 2.33 | 24.0 | 2.103 | 0.0255 | 354.5 |
| 5 | 2.53 | 24.0 | 2.107 | 0.0290 | 322.8 |
| 6 | 2.73 | 23.9 | 1.810 | 0.0323 | 197.4 |
| 7 | 2.90 | 23.9 | 1.593 | 0.0355 | 122.7 |
| 8 | 3.07 | 23.8 | 1.527 | 0.0384 | 98.0 |
| 9 | 3.19 | 23.8 | 1.246 | 0.0410 | 59.2 |
| 10 | 3.30 | 23.8 | 1.101 | 0.0431 | 43.3 |
| 11 | 3.38 | 23.7 | 1.032 | 0.0444 | 35.9 |
| 12 | 3.49 | 23.7 | 0.841 | 0.0456 | 24.9 |
| 13 | 3.55 | 23.7 | 0.794 | 0.0460 | 19.9 |
| 14 | 3.62 | 23.7 | 0.756 | 0.0456 | 19.5 |
| 15 | 3.68 | 23.6 | 0.806 | 0.0493 | 18.6 |
| 16 | 3.77 | 23.6 | 0.693 | 0.0507 | 14.8 |
| 17 | 3.84 | 23.6 | 0.761 | 0.0515 | 22.1 |
| 18 | 3.90 | 23.5 | 0.637 | 0.0510 | 12.7 |
| 19 | 3.98 | 23.5 | 0.583 | 0.0529 | 11.1 |
| 20 | 4.05 | 23.5 | 0.696 | 0.0585 | 15.1 |
| 21 | 4.13 | 23.5 | 0.740 | 0.0596 | 15.2 |
| 22 | 4.19 | 23.4 | 0.771 | 0.0595 | 17.9 |
| 23 | 4.27 | 23.4 | 0.718 | 0.0632 | 13.6 |
| 24 | 4.34 | 23.4 | 0.611 | 0.0631 | 9.5 |
| 25 | 4.42 | 23.3 | 0.686 | 0.0642 | 14.5 |
| 26 | 4.48 | 23.3 | 0.578 | 0.0648 | 9.0 |
| 27 | 4.56 | 23.3 | 0.667 | 0.0636 | 12.0 |
| 28 | 4.62 | 23.2 | 0.639 | 0.0651 | 11.8 |
| 29 | 4.69 | 23.2 | 0.601 | 0.0625 | 10.9 |
| 30 | 4.75 | 23.2 | 0.574 | 0.0633 | 9.1 |
| 31 | 4.81 | 23.2 | 0.643 | 0.0638 | 11.6 |
| 32 | 4.87 | 23.1 | 0.706 | 0.0640 | 16.8 |
| 33 | 4.93 | 23.1 | 0.655 | 0.0655 | 12.6 |
| 34 | 5.00 | 23.1 | 0.718 | 0.0652 | 15.8 |
| 35 | 5.05 | 23.0 | 0.612 | 0.0666 | 9.2 |
| 36 | 5.10 | 23.0 | 0.637 | 0.0644 | 10.8 |
| 37 | 5.16 | 23.0 | 0.622 | 0.0654 | 11.1 |
| 38 | 5.22 | 23.0 | 0.626 | 0.0648 | 10.1 |
| 39 | 5.28 | 22.9 | 0.588 | 0.0645 | 9.0 |
| 40 | 5.33 | 22.9 | 0.606 | 0.0662 | 9.5 |
| 41 | 5.39 | 22.9 | 0.643 | 0.0651 | 12.7 |
| 42 | 5.45 | 22.8 | 0.581 | 0.0661 | 7.8 |
| 43 | 5.52 | 22.8 | 0.595 | 0.0658 | 8.3 |
| 44 | 5.58 | 22.8 | 0.546 | 0.0678 | 6.6 |
| 45 | 5.64 | 22.7 | 0.509 | 0.0665 | 5.7 |
| 46 | 5.71 | 22.7 | 0.465 | 0.0678 | 4.9 |
| 47 | 5.77 | 22.7 | 0.530 | 0.0690 | 6.0 |
| 48 | 5.83 | 22.6 | 0.571 | 0.0700 | 6.8 |
| 49 | 5.89 | 22.6 | 0.525 | 0.0728 | 5.7 |
| 50 | 5.95 | 22.6 | 0.558 | 0.0735 | 6.2 |
| 51 | 6.02 | 22.5 | 0.587 | 0.0745 | 8.1 |
| 52 | 6.09 | 22.5 | 0.549 | 0.0749 | 5.9 |
| 53 | 6.17 | 22.4 | 0.693 | 0.0770 | 9.2 |
| 54 | 6.24 | 22.4 | 0.780 | 0.0778 | 11.1 |
| 55 | 6.31 | 22.4 | 0.649 | 0.0808 | 7.4 |
| 56 | 6.39 | 22.3 | 0.760 | 0.0843 | 9.9 |
| 57 | 6.47 | 22.3 | 0.707 | 0.0884 | 8.4 |
| 58 | 6.55 | 22.2 | 0.676 | 0.0925 | 7.1 |
| 59 | 6.62 | 22.2 | 0.680 | 0.0976 | 7.1 |
| 60 | 6.71 | 22.1 | 0.805 | 0.1028 | 9.6 |
| 61 | 6.80 | 22.1 | 0.694 | 0.1129 | 6.8 |
| 62 | 6.88 | 22.0 | 0.622 | 0.1165 | 5.3 |
| 63 | 6.96 | 22.0 | 0.680 | 0.1138 | 6.5 |
| 64 | 7.09 | 21.9 | 0.426 | 0.1222 | 2.4 |
| 65 | 7.20 | 21.8 | 0.588 | 0.1248 | 3.9 |
| 66 | 7.31 | 21.7 | 0.556 | 0.1335 | 3.3 |
| 67 | 7.40 | 21.7 | 0.631 | 0.1399 | 4.9 |
| 68 | 7.50 | 21.6 | 0.673 | 0.1386 | 5.3 |
| 69 | 7.58 | 21.5 | 0.593 | 0.1470 | 4.1 |
| 70 | 7.71 | 21.5 | 0.774 | 0.1499 | 5.9 |
| 71 | 7.85 | 21.4 | 0.986 | 0.1525 | 9.3 |
| 72 | 7.93 | 21.3 | 0.965 | 0.1559 | 9.0 |
| 73 | 8.01 | 21.3 | 0.945 | 0.1559 | 8.7 |
| 74 | 8.07 | 21.2 | 0.948 | 0.1568 | 9.2 |
| 75 | 8.15 | 21.2 | 0.875 | 0.1585 | 7.1 |
| 76 | 8.22 | 21.1 | 0.822 | 0.1611 | 6.7 |
| 77 | 8.30 | 21.0 | 0.802 | 0.1653 | 6.2 |
| 78 | 8.37 | 21.0 | 0.854 | 0.1701 | 6.5 |
| 79 | 8.45 | 20.9 | 0.722 | 0.1729 | 4.5 |
| 80 | 8.53 | 20.9 | 0.761 | 0.1745 | 5.0 |
| 81 | 8.60 | 20.8 | 0.730 | 0.1799 | 4.7 |
| 82 | 8.68 | 20.8 | 0.836 | 0.1815 | 5.7 |
| 83 | 8.78 | 20.7 | 0.559 | 0.1840 | 2.4 |
| 84 | 8.88 | 20.6 | 0.570 | 0.1853 | 2.9 |
| 85 | 8.96 | 20.6 | 0.598 | 0.1815 | 2.7 |
| 86 | 9.06 | 20.5 | 0.841 | 0.1828 | 5.7 |
| 87 | 9.13 | 20.4 | 0.784 | 0.1911 | 4.9 |
| 88 | 9.20 | 20.4 | 0.808 | 0.1875 | 5.1 |
| 89 | 9.26 | 20.3 | 0.858 | 0.1930 | 5.5 |
| 90 | 9.35 | 20.3 | 0.830 | 0.1938 | 5.3 |
| 91 | 9.45 | 20.2 | 0.680 | 0.2002 | 3.8 |
| 92 | 9.56 | 20.1 | 0.369 | 0.2221 | 0.7 |
| 93 | 9.63 | 20.0 | 0.494 | 0.2241 | 1.5 |
| 94 | 9.71 | 20.0 | 0.583 | 0.2235 | 2.2 |
| 95 | 9.80 | 19.9 | 0.495 | 0.2202 | 1.6 |
| 96 | 9.90 | 19.8 | 0.463 | 0.2206 | 1.7 |
| 97 | 10.01 | 19.7 | 0.354 | 0.2215 | 0.8 |
| 98 | 10.11 | 19.7 | 0.436 | 0.2214 | 1.1 |
| 99 | 10.21 | 19.6 | 0.378 | 0.2235 | 0.9 |
| 100 | 10.30 | 19.5 | 0.363 | 0.2279 | 0.8 |
| 101 | 10.38 | 19.4 | 0.445 | 0.2263 | 1.1 |
| 102 | 10.45 | 19.4 | 0.434 | 0.2205 | 1.1 |
| 103 | 10.52 | 19.3 | 0.363 | 0.2234 | 0.8 |
| 104 | 10.59 | 19.3 | 0.392 | 0.2236 | 0.9 |
| 105 | 10.66 | 19.2 | 0.384 | 0.2241 | 0.8 |
| 106 | 10.73 | 19.1 | 0.409 | 0.2295 | 0.9 |
| 107 | 10.82 | 19.1 | 0.406 | 0.2221 | 0.9 |
| 108 | 10.93 | 19.0 | 0.346 | 0.2311 | 0.6 |
| 109 | 11.03 | 18.9 | 0.378 | 0.2302 | 0.8 |
| 110 | 11.10 | 18.8 | 0.394 | 0.2385 | 0.8 |
| 111 | 11.24 | 18.7 | 0.478 | 0.2978 | 0.9 |
| 112 | 11.44 | 18.5 | 0.716 | 0.3422 | 2.1 |
| 113 | 11.62 | 18.4 | 0.610 | 0.3566 | 1.7 |
| 114 | 11.74 | 18.3 | 0.610 | 0.3589 | 1.5 |
| 115 | 11.83 | 18.2 | 0.590 | 0.3464 | 1.5 |
| 116 | 11.94 | 18.1 | 0.616 | 0.3316 | 1.4 |
| 117 | 12.02 | 18.0 | 0.512 | 0.3056 | 1.2 |
| 118 | 12.11 | 18.0 | 0.504 | 0.3034 | 1.0 |
| 119 | 12.17 | 17.9 | 0.484 | 0.3140 | 0.9 |
| 120 | 12.25 | 17.8 | 0.423 | 0.3096 | 0.7 |
| 121 | 12.31 | 17.8 | 0.415 | 0.3039 | 0.7 |
| 122 | 12.38 | 17.7 | 0.472 | 0.3071 | 0.8 |
| 123 | 12.46 | 17.6 | 0.400 | 0.3233 | 0.6 |
| 124 | 12.56 | 17.6 | 0.374 | 0.3012 | 0.5 |
| 125 | 12.64 | 17.5 | 0.321 | 0.2703 | 0.4 |
| 126 | 12.72 | 17.4 | 0.365 | 0.2907 | 0.5 |
| 127 | 12.80 | 17.3 | 0.388 | 0.2861 | 0.6 |
| 128 | 12.93 | 17.2 | 0.648 | 0.2973 | 1.5 |
| 129 | 13.11 | 17.1 | 0.475 | 0.3096 | 1.0 |
| 130 | 13.26 | 16.9 | 0.426 | 0.3570 | 0.6 |
| 131 | 13.46 | 16.8 | 0.394 | 0.3666 | 0.5 |
| 132 | 13.63 | 16.6 | 0.664 | 0.3748 | 1.4 |
| 133 | 13.78 | 16.5 | 0.681 | 0.3809 | 1.3 |
| 134 | 13.91 | 16.4 | 0.591 | 0.3984 | 0.9 |
| 135 | 14.00 | 16.3 | 0.676 | 0.4114 | 1.1 |
| 136 | 14.16 | 16.1 | 0.669 | 0.4281 | 1.2 |
| 137 | 14.24 | 16.1 | 0.616 | 0.4314 | 0.9 |
| 138 | 14.35 | 16.0 | 0.536 | 0.4598 | 0.7 |
| 139 | 14.49 | 15.8 | 0.494 | 0.4647 | 0.6 |
| 140 | 14.60 | 15.7 | 0.485 | 0.4540 | 0.6 |
| 141 | 14.73 | 15.6 | 0.394 | 0.4509 | 0.4 |
| 142 | 14.88 | 15.5 | 0.445 | 0.4927 | 0.4 |
| 143 | 15.02 | 15.4 | 0.520 | 0.4825 | 0.6 |
| 144 | 15.18 | 15.2 | 0.526 | 0.5020 | 0.6 |
| 145 | 15.27 | 15.1 | 0.467 | 0.5319 | 0.4 |
| 146 | 15.44 | 15.0 | 0.509 | 0.5883 | 0.5 |
| 147 | 15.78 | 14.7 | 0.554 | 0.6909 | 0.5 |
| 148 | 16.09 | 14.4 | 0.369 | 0.7300 | 0.2 |
| 149 | 16.83 | 13.7 | 0.438 | 0.8503 | 0.2 |
| 150 | 17.03 | 13.6 | 0.248 | 0.8797 | 0.1 |

The heat capacity comes to 3.08 MJ/(m³ K), and the last column to 3.77 W/(m K). The mean mode moves at 0.71 km/s and has a width of 0.18 THz, against a mean spacing between branches of 17.15/150 = 0.11 THz. Weighted by the particle conductivity, the median speed is 2.56 km/s, the median lifetime 7.5 ps and the median mean free path 20 nm.

#### The conductivity

Conductivities are in W/(m K). x, y and z are the Cartesian axes in which the conventional cell's unit vectors are a = (1.000, −0.002, 0.004), b = (−0.431, 0.902, 0.005), c = (−0.010, −0.103, 0.995).

| T (K) | xx | yy | zz | yz | xz | xy | Mean as particles | Mean between branches | Mean in total | Width ÷ frequency, capped at 100%, mean by heat capacity |
| --- | --- | --- | --- | --- | --- | --- | --- | --- | --- | --- |
| 50 | 87.741 | 110.299 | 69.203 | 0.491 | −1.552 | 12.607 | 89.059 | 0.022 | 89.081 | 0.1% |
| 100 | 19.995 | 25.774 | 14.159 | 0.131 | −0.284 | 3.625 | 19.711 | 0.265 | 19.976 | 0.4% |
| 150 | 10.375 | 13.413 | 7.092 | 0.078 | −0.116 | 2.083 | 9.713 | 0.580 | 10.293 | 0.7% |
| 200 | 7.237 | 9.342 | 4.861 | 0.056 | −0.064 | 1.540 | 6.343 | 0.804 | 7.147 | 1.1% |
| 300 | 4.884 | 6.259 | 3.262 | 0.037 | −0.028 | 1.085 | 3.771 | 1.031 | 4.802 | 1.9% |
| 400 | 3.898 | 4.951 | 2.631 | 0.028 | −0.017 | 0.865 | 2.707 | 1.119 | 3.826 | 2.6% |
| 500 | 3.337 | 4.201 | 2.287 | 0.023 | −0.012 | 0.727 | 2.121 | 1.154 | 3.275 | 3.3% |
| 600 | 2.968 | 3.704 | 2.067 | 0.020 | −0.009 | 0.630 | 1.747 | 1.166 | 2.913 | 4.0% |
| 750 | 2.596 | 3.200 | 1.850 | 0.016 | −0.007 | 0.526 | 1.385 | 1.164 | 2.549 | 5.0% |
| 900 | 2.342 | 2.855 | 1.706 | 0.014 | −0.006 | 0.451 | 1.148 | 1.153 | 2.301 | 6.1% |

At 300 K the principal values are 3.26, 4.29 and 6.86, and the terms between branches give 21% of the mean. From 300 to 600 K the mean goes as T to the power −0.72, where particles with a classical heat capacity would give −1. The value at 50 K hangs on few modes, and is the least sure.

With the heat capacity C, the mean conductivity gives the diffusivity κ/C, which sets how fast a change of temperature spreads, and the effusivity √(κC), which sets how much heat a surface takes up.

| T (K) | κ (W/(m K)) | C (MJ/(m³ K)) | Diffusivity (mm²/s) | Effusivity (W √s/(m² K)) |
| --- | --- | --- | --- | --- |
| 100 | 20.0 | 1.37 | 14.6 | 5220 |
| 300 | 4.80 | 3.08 | 1.56 | 3850 |
| 600 | 2.91 | 3.49 | 0.835 | 3190 |

#### Which phonons carry it

| Frequency (THz) | Particle conductivity at 300 K (mW/(m K)) |
| --- | --- |
| 0.00 to 0.86 | 224.1 |
| 0.86 to 1.72 | 1180.6 |
| 1.72 to 2.57 | 1014.9 |
| 2.57 to 3.43 | 564.9 |
| 3.43 to 4.29 | 217.3 |
| 4.29 to 5.15 | 145.6 |
| 5.15 to 6.01 | 118.7 |
| 6.01 to 6.86 | 89.1 |
| 6.86 to 7.72 | 44.4 |
| 7.72 to 8.58 | 73.2 |
| 8.58 to 9.44 | 39.8 |
| 9.44 to 10.29 | 16.3 |
| 10.29 to 11.15 | 8.8 |
| 11.15 to 12.01 | 9.7 |
| 12.01 to 12.87 | 7.5 |
| 12.87 to 13.73 | 5.1 |
| 13.73 to 14.58 | 6.6 |
| 14.58 to 15.44 | 3.1 |
| 15.44 to 16.30 | 0.9 |
| 16.30 to 17.16 | 0.3 |

| Mean free path up to (nm) | Share of the particle conductivity |
| --- | --- |
| 0.24 | 0.3% |
| 0.48 | 1.2% |
| 0.96 | 3.1% |
| 1.9 | 9.7% |
| 3.9 | 17.3% |
| 7.7 | 26.8% |
| 15 | 41.7% |
| 31 | 61.6% |
| 62 | 78.5% |
| 124 | 91.0% |
| 247 | 95.7% |

Walls a distance L apart add a rate of about v/L to each mode. This is the mean conductivity with them, taking the terms between branches as unchanged, beside that of an isotopically pure crystal.

| T (K) | Large crystal | L = 10 nm | L = 30 nm | L = 100 nm | L = 1,000 nm | No isotopes |
| --- | --- | --- | --- | --- | --- | --- |
| 100 | 20.0 | 2.48 | 4.78 | 8.61 | 16.3 | 20.3 |
| 300 | 4.80 | 2.50 | 3.21 | 3.93 | 4.65 | 4.81 |
| 600 | 2.91 | 2.10 | 2.41 | 2.68 | 2.88 | 2.92 |

#### Convergence

At 300 K, as means over directions in W/(m K):

| Run | Wave vectors | Range of the constants (Å) | As particles | Between branches | Total |
| --- | --- | --- | --- | --- | --- |
| Main | 126 | 4.90 | 3.771 | 1.031 | 4.802 |
| Coarser mesh | 25 | 4.90 | 2.919 | 1.071 | 3.991 |
| Coarser mesh and shorter range | 25 | 4.01 | 2.881 | 1.073 | 3.954 |

The bar below also uses the test against r²SCAN+rVV10 that was made for the thermal expansion, in which the potential's harmonic forces were 0.96 times DFT's, and its anharmonic ones 0.62 times.

The runs' differences give an error bar on the mean at 300 K. Where the finer mesh gives more, what a mesh misses is taken to go as its spacing. The particle part goes as the harmonic constants to the power 3.5, over the square of the cubic ones, and the coherence roughly as the root of the harmonic ones. Scaling each set to match DFT's forces gives the last two rows.

| Source | Arithmetic | Change (W/(m K)) |
| --- | --- | --- |
| Mesh, carried on to an endless one | (4.802 − 3.991)/(∛(126/25) − 1) | 1.135 |
| Range of the constants | 3.954 − 3.991 | −0.037 |
| The potential against DFT, in the particle part | 3.771 × (0.62²/0.96^3.5 − 1) | −2.099 |
| The potential against DFT, in the coherence | 1.031 × (1/√0.96 − 1) | 0.021 |

The root of the sum of their squares is 2.387 W/(m K).

A finite mesh misses the longest sound waves, and relaxation times treat collisions that keep the crystal momentum as if they resisted the flow. Both tend to make the value too low, and leaving out four-phonon scattering and defects makes it too high.

### The polymorph's values

| T (K) | Mean over directions (W/(m K)) | Share from coherence between branches | Spread among orderings |
| --- | --- | --- | --- |
| 100 | 14.9 | 2% | 4.5 |
| 200 | 5.82 | 14% | 1.2 |
| 300 | 4.06 | 26% | 0.66 |
| 600 | 2.58 | 46% | 0.30 |
| 900 | 2.08 | 56% | 0.20 |

At 300 K the mean is 4.1 ± 1.4 W/(m K). That bar is the mean's alone, and covers the mesh and the range of the third-order constants, and the potential's difference from DFT. It doesn't cover the harmonic supercell's size, four-phonon scattering, the shift of frequencies with temperature or defects, which may matter more.

At 300 K ordering F1-420 conducts 3.89, 3.90 and 1.94 W/(m K) along its conventional axes a, b and c. Half of its particle part comes from mean free paths under 12 nm, and grains of 30 nm would bring the average over the orderings down to 2.94 W/(m K).

The error bar is the weighted mean of the orderings' own, which are 0.538 for ordering F1-420 and 2.387 for ordering F1-718. Along the cell's longest repeat ordering F1-420 conducts 1.93 W/(m K) at 300 K on the main mesh, and 1.23 on the coarser one. The main mesh is fine along that line and coarse across it, which can overstate the sound waves that run that way. So that value and the anisotropy aren't converged. Along the cell's longest repeat ordering F1-718 conducts 3.26 W/(m K) at 300 K on the main mesh, and 1.44 on the coarser one. The main mesh is fine along that line and coarse across it, which can overstate the sound waves that run that way. So that value and the anisotropy aren't converged. In ordering F1-718 a coarser mesh changes the value at 300 K by −17%, so it isn't converged to better than that. The potential has no spins, so magnetic order, its heat capacity and its coupling to the lattice are left out. For these phonons DFT's structure of ordering F1-718 was relaxed afresh in the learned potential, which changed it by 0.2% in volume and up to 0.31 Å in an atom's place. The phonons are those of the result, which can differ from the search's structure too. No separate long-range electric term is added to the phonons, so the splitting of longitudinal from transverse optical modes is missing at Γ and rough near it. In the test of the potential in ordering F1-718, DFT's energies don't match its forces, so a run probably ended in another electronic state, or hadn't settled. The force ratios there, and the bars that use them, are rough. The values are for a perfect crystal, and assume that the phase survives at each temperature.

## Optical properties of Fe5Ni4O2F14 in polymorph F1

Values are weighted means over 2 orderings of this polymorph, ordering F1-420 (P1) (56%) and ordering F1-718 (P1) (44%), which together stand for 100% of its weight at 300 K. Each one's share includes the orderings that it stands for, which have no DFT of their own.

### Ordering F1-420 (P1)

#### Set-up

The cell has 50 atoms, and these vectors in Å, which fix the axes x, y and z and all fractional coordinates: a₁ = (5.8536, 0.0000, 0.0000); a₂ = (-2.5125, 5.2871, 0.0000); a₃ = (-1.3244, -1.0147, 18.2971). The ground state is that of r²SCAN+rVV10 in VASP, at 600 eV on a 3×3×1 mesh, with 524 valence electrons. A Hubbard U − J of 2 eV on the d shell of Fe and 2.5 eV on the d shell of Ni is added, as calculated in VASP for this composition (for Fe chosen within the range tried to match half of HSE06's gap; for Ni chosen within the range tried to match HSE06's moment), and the structure is kept as it was relaxed, without a U and with the relaxation's own spins. The spins are parallel, as in the relaxation, which need not be the lowest order.

```
       N       E                     dE             d eps       ncg     rms          rms(c)
DAV:   1     0.216960322132E+05    0.21696E+05   -0.17625E+05  8576   0.484E+03
DAV:   2     0.859114527025E+04   -0.13105E+05   -0.11700E+05  7920   0.183E+03
DAV:   3     0.220419963358E+04   -0.63869E+04   -0.59335E+04 10184   0.118E+03
DAV:   4     0.231225492080E+03   -0.19730E+04   -0.17707E+04 12608   0.896E+02
DAV:   5    -0.368437854422E+03   -0.59966E+03   -0.51297E+03 13000   0.645E+02
DAV:   6    -0.575690688572E+03   -0.20725E+03   -0.19379E+03 13400   0.409E+02    0.637E+01
DAV:   7    -0.430616622206E+03    0.14507E+03   -0.78465E+02 13320   0.359E+02    0.727E+01
DAV:   8    -0.445887201569E+03   -0.15271E+02   -0.24170E+02 13240   0.218E+02    0.497E+01
DAV:   9    -0.437881019424E+03    0.80062E+01   -0.92942E+01 13160   0.144E+02    0.451E+01
DAV:  10    -0.436197431286E+03    0.16836E+01   -0.31891E+01 12552   0.823E+01    0.275E+01
DAV:  11    -0.437934281853E+03   -0.17369E+01   -0.15095E+01 13048   0.611E+01    0.286E+01
DAV:  12    -0.439910364274E+03   -0.19761E+01   -0.13526E+01 12520   0.439E+01    0.290E+01
DAV:  13    -0.440445068566E+03   -0.53470E+00   -0.93441E+00 11664   0.345E+01    0.222E+01
DAV:  14    -0.442041097825E+03   -0.15960E+01   -0.65079E+00 12624   0.307E+01    0.214E+01
DAV:  15    -0.443688206583E+03   -0.16471E+01   -0.21883E+00 12568   0.302E+01    0.139E+01
DAV:  16    -0.445492958307E+03   -0.18048E+01   -0.56592E+00 13176   0.386E+01    0.917E+00
DAV:  17    -0.446554144678E+03   -0.10612E+01   -0.23946E+00 13216   0.297E+01    0.544E+00
DAV:  18    -0.446817756582E+03   -0.26361E+00   -0.89024E-01 11272   0.206E+01    0.367E+00
DAV:  19    -0.446845898829E+03   -0.28142E-01   -0.42726E-01 13416   0.994E+00    0.271E+00
DAV:  20    -0.446829686885E+03    0.16212E-01   -0.17145E-01 13264   0.118E+01    0.170E+00
DAV:  21    -0.446823621530E+03    0.60654E-02   -0.17847E-01 13224   0.745E+00    0.130E+00
DAV:  22    -0.446824354626E+03   -0.73310E-03   -0.64484E-02 11304   0.387E+00    0.110E+00
DAV:  23    -0.446821885038E+03    0.24696E-02   -0.45399E-02 13288   0.334E+00    0.863E-01
DAV:  24    -0.446822130670E+03   -0.24563E-03   -0.20818E-02 13168   0.249E+00    0.744E-01
DAV:  25    -0.446822803694E+03   -0.67302E-03   -0.87676E-03 11728   0.170E+00    0.654E-01
DAV:  26    -0.446822398648E+03    0.40505E-03   -0.90077E-03 13408   0.174E+00    0.505E-01
DAV:  27    -0.446822609876E+03   -0.21123E-03   -0.68749E-03 13280   0.210E+00    0.382E-01
DAV:  28    -0.446823154057E+03   -0.54418E-03   -0.49776E-03 12472   0.146E+00    0.317E-01
DAV:  29    -0.446823810549E+03   -0.65649E-03   -0.39338E-03 12384   0.128E+00    0.248E-01
DAV:  30    -0.446824880543E+03   -0.10700E-02   -0.39734E-03 12176   0.175E+00    0.177E-01
DAV:  31    -0.446825849680E+03   -0.96914E-03   -0.48348E-03 12824   0.123E+00    0.153E-01
DAV:  32    -0.446826863047E+03   -0.10134E-02   -0.25288E-03 12224   0.133E+00    0.135E-01
DAV:  33    -0.446828367077E+03   -0.15040E-02   -0.50699E-03 12328   0.169E+00    0.145E-01
DAV:  34    -0.446829493271E+03   -0.11262E-02   -0.61827E-03 13152   0.104E+00    0.131E-01
DAV:  35    -0.446830048523E+03   -0.55525E-03   -0.15699E-03 11912   0.653E-01    0.119E-01
DAV:  36    -0.446830637450E+03   -0.58893E-03   -0.17141E-03  9888   0.657E-01    0.108E-01
DAV:  37    -0.446831121030E+03   -0.48358E-03   -0.22896E-03 12624   0.612E-01    0.101E-01
DAV:  38    -0.446831265774E+03   -0.14474E-03   -0.12261E-03 10896   0.416E-01    0.950E-02
DAV:  39    -0.446831322734E+03   -0.56960E-04   -0.35256E-04  9192   0.181E-01    0.947E-02
DAV:  40    -0.446831305654E+03    0.17080E-04   -0.81711E-05  6840   0.113E-01    0.937E-02
DAV:  41    -0.446831269720E+03    0.35934E-04   -0.13517E-05  5016   0.815E-02    0.983E-02
DAV:  42    -0.446831423697E+03   -0.15398E-03   -0.57607E-04  8608   0.697E-01    0.753E-02
DAV:  43    -0.446831571244E+03   -0.14755E-03   -0.10723E-03 11608   0.434E-01    0.738E-02
DAV:  44    -0.446831579024E+03   -0.77802E-05   -0.27127E-04  8256   0.175E-01    0.548E-02
DAV:  45    -0.446831549678E+03    0.29345E-04   -0.25838E-05  5736   0.296E-01    0.424E-02
DAV:  46    -0.446831605979E+03   -0.56301E-04   -0.46487E-04  8288   0.460E-01    0.422E-02
DAV:  47    -0.446831649775E+03   -0.43796E-04   -0.50350E-04 10256   0.197E-01    0.394E-02
DAV:  48    -0.446831658230E+03   -0.84548E-05   -0.69589E-05  6448   0.135E-01
   1 F= -.44683166E+03 E0= -.44683166E+03  d E =-.486023E-19  mag=    56.0000
```

Its density was then held while many empty bands were found on other meshes. ε₂ is the sum of the squared dipoles of all the vertical transitions at each energy, broadened by Gaussians of 0.1 eV, since tetrahedra need too much memory in so large a cell. This treats electrons and holes as independent, so it has no excitons, no local fields and no transitions that need a phonon. These are the optical run's main settings.

```
ENCUT = 600
NBANDS = 457
ISMEAR = 0
SIGMA = 0.1
ISPIN = 2
LDAU = True
LDAUL = -1 -1 2 2
LDAUU = 0.0 0.0 2.0 2.5
METAGGA = R2SCAN
LUSE_VDW = True
BPARAM = 11.95
CPARAM = 0.0093
ICHARG = 11
LOPTICS = True
OMEGAMAX = 120
NEDOS = 12001
CSHIFT = 1e-06
```

#### Convergence

On the 2×2×1 mesh VASP's real part begins with the static tensor:

```
  frequency dependent      REAL DIELECTRIC FUNCTION (independent particle, no local field effects) density-density
     E(ev)        X           Y           Z
    0.000000    2.670189    2.702657    2.714451
```

On the 3×3×1 mesh VASP's real part begins with the static tensor:

```
  frequency dependent      REAL DIELECTRIC FUNCTION (independent particle, no local field effects) density-density
     E(ev)        X           Y           Z
    0.000000    2.649981    2.681592    2.713989
```

| Mesh | Distinct points | Bands | Complete to (eV) | Least direct gap (eV) | ε₁(0) along x | Along y | Along z | Mean |
| --- | --- | --- | --- | --- | --- | --- | --- | --- |
| 2×2×1 | 4 | 464 | 26.51 | 1.515 | 2.670 | 2.703 | 2.714 | 2.696 |
| 3×3×1 | 5 | 464 | 26.51 | 1.515 | 2.650 | 2.681 | 2.714 | 2.682 |

A run is complete up to its top band's lowest level, measured from the valence top. VASP rounds the number of bands up to suit its processors, so two meshes can have unlike numbers. The finer mesh is the one used from here on. As a check, the static limit was also summed directly from the dipoles at the mesh's points, as ε = 1 + (8π e²/V) Σ w r²/ΔE, where r² is the squared dipole as a mean over x, y and z, with e² = 14.400 eV Å, V = 566.26 Å³ and w each point's weight with its spins. That gives 2.682, against 2.682 from VASP. Up to 24 eV, where both runs are complete, this sum is 2.574 on the coarser mesh and 2.560 on the finer. The table shows how this sum and the oscillator strengths build up with the transitions' energy.

| Up to (eV) | ε₁(0) so far | Electrons' worth of strength |
| --- | --- | --- |
| 2 | 1.014 | 0.02 |
| 3 | 1.112 | 0.29 |
| 4 | 1.160 | 0.51 |
| 5 | 1.196 | 0.82 |
| 6 | 1.254 | 1.56 |
| 7 | 1.343 | 3.13 |
| 8 | 1.463 | 5.90 |
| 9 | 1.620 | 10.58 |
| 10 | 1.759 | 15.70 |
| 12 | 1.944 | 24.84 |
| 14 | 2.080 | 34.25 |
| 16 | 2.217 | 46.87 |
| 18 | 2.331 | 60.40 |
| 20 | 2.434 | 75.57 |
| 22 | 2.509 | 89.03 |
| 24 | 2.560 | 100.15 |
| 26 | 2.598 | 109.82 |
| 28 | 2.624 | 117.68 |
| 30 | 2.643 | 124.02 |
| all | 2.682 | 161.44 |

A complete set of bands would give about the cell's 524 electrons, so 363 are missing, all in transitions above 26.51 eV. One electron's strength at the energy ΔE adds (4π e² ħ²/mV)/ΔE² = 2.43 eV²/ΔE² to the static permittivity. So the permittivity here is too low, by at most 363 × 2.43/26.51² = 1.26, and by less as far as those transitions lie higher.

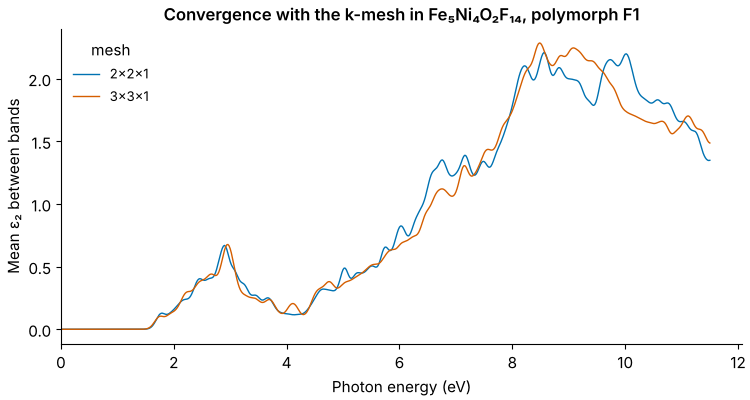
Ordering F1-420 (P1). The mean ε₂ of transitions between bands on each k-mesh, as calculated, with no shift and no further smoothing.

#### The gap

The band edges were sought on the finer mesh and in a further run at the held density, at Γ and at the points where the band edges lay without a U. These are VASP's levels in eV round the gap, where the edges and the least direct gap lie.

```
 spin component 2
 k-point     1 :       0.0000    0.0000    0.0000
  band No.  band energies     occupation
    233       4.4905      1.00000
    234       4.6368      1.00000
    235       6.1520      0.00000
    236       6.2262      0.00000
 spin component 2
 k-point     4 :       0.3333    0.3333    0.0000
  band No.  band energies     occupation
    233       4.4420      1.00000
    234       4.5232      1.00000
    235       6.0972      0.00000
    236       6.2993      0.00000
```

So r²SCAN+rVV10+U has the valence top at Γ, spin 2 and the conduction bottom at (0.333, 0.333, 0), spin 2, and its gap is 6.0972 − 4.6368 = 1.460 eV. The least direct gap is 1.515 eV, at Γ, spin 2.

A semilocal functional tends to make gaps too narrow, so the levels were calculated again in the hybrid HSE06, with no U. A gap needs fewer k-points than a spectrum does. It was run at 500 eV on a 2×2×1 mesh, with the points where the band edges lay without a U added at no weight where the mesh lacks them. r²SCAN+U was run first with the same settings and no rVV10, to give the starting orbitals and a gap to compare with.

```
 spin component 1
 k-point     1 :       0.0000    0.0000    0.0000
  band No.  band energies     occupation
    289       2.9289      1.00000
    290       3.3655      1.00000
    291       6.2280      0.00000
    292       7.0769      0.00000
 k-point     2 :       0.5000    0.0000    0.0000
  band No.  band energies     occupation
    289       2.7675      1.00000
    290       3.1916      1.00000
    291       8.4737      0.00000
    292       8.5763      0.00000
 k-point     3 :       0.0000    0.5000    0.0000
  band No.  band energies     occupation
    289       2.7894      1.00000
    290       3.1887      1.00000
    291       8.4664      0.00000
    292       8.5851      0.00000
 k-point     4 :       0.5000    0.5000    0.0000
  band No.  band energies     occupation
    289       2.8751      1.00000
    290       3.3634      1.00000
    291       8.4344      0.00000
    292       8.8582      0.00000
 k-point     5 :       0.4000    0.4000    0.0000
  band No.  band energies     occupation
    289       2.8770      1.00000
    290       3.2297      1.00000
    291       8.7068      0.00000
    292       9.0451      0.00000
 spin component 2
 k-point     1 :       0.0000    0.0000    0.0000
  band No.  band energies     occupation
    233       4.4811      1.00000
    234       4.6372      1.00000
    235       6.1563      0.00000
    236       6.2317      0.00000
 k-point     2 :       0.5000    0.0000    0.0000
  band No.  band energies     occupation
    233       4.4217      1.00000
    234       4.4250      1.00000
    235       6.1642      0.00000
    236       6.2373      0.00000
 k-point     3 :       0.0000    0.5000    0.0000
  band No.  band energies     occupation
    233       4.4163      1.00000
    234       4.4200      1.00000
    235       6.1247      0.00000
    236       6.2300      0.00000
 k-point     4 :       0.5000    0.5000    0.0000
  band No.  band energies     occupation
    233       4.4641      1.00000
    234       4.6321      1.00000
    235       6.1596      0.00000
    236       6.2545      0.00000
 k-point     5 :       0.4000    0.4000    0.0000
  band No.  band energies     occupation
    233       4.4494      1.00000
    234       4.5918      1.00000
    235       6.1155      0.00000
    236       6.3112      0.00000
```

Its gap is 6.1155 − 4.6372 = 1.478 eV, and its least direct gap among these few points 1.519 eV. The hybrid then took these settings and cycles.

```
ENCUT = 500
NBANDS = 304
ISPIN = 2
GGA = PE
LHFCALC = True
HFSCREEN = 0.20787
PRECFOCK = Fast
```

```
       N       E                     dE             d eps       ncg     rms          rms(c)
DAV:   1    -0.399055035167E+03   -0.39906E+03   -0.43961E+00 11360   0.234E+01    0.135E+00
DAV:   2    -0.399117903645E+03   -0.62868E-01   -0.58173E-01 11520   0.100E+01    0.964E-01
DAV:   3    -0.399122080219E+03   -0.41766E-02   -0.10209E-01 11552   0.401E+00    0.701E-01
DAV:   4    -0.399122908071E+03   -0.82785E-03   -0.21870E-02  9920   0.191E+00    0.517E-01
DAV:   5    -0.399122829211E+03    0.78860E-04   -0.33453E-03  4912   0.959E-01    0.388E-01
DAV:   6    -0.399122770198E+03    0.59013E-04   -0.24341E-03  4848   0.558E-01    0.292E-01
DAV:   7    -0.399122746158E+03    0.24040E-04   -0.11082E-03  3936   0.510E-01
   1 F= -.39912275E+03 E0= -.39912275E+03  d E =-.359174E-28  mag=    56.0000
```

These are its levels at every point that was run.

```
 spin component 1
 k-point     1 :       0.0000    0.0000    0.0000
  band No.  band energies     occupation
    289       2.1182      1.00000
    290       2.5790      1.00000
    291       6.6528      0.00000
    292       7.5176      0.00000
 k-point     2 :       0.5000    0.0000    0.0000
  band No.  band energies     occupation
    289       1.9283      1.00000
    290       2.3701      1.00000
    291       8.9267      0.00000
    292       9.0349      0.00000
 k-point     3 :       0.0000    0.5000    0.0000
  band No.  band energies     occupation
    289       1.9548      1.00000
    290       2.3717      1.00000
    291       8.9203      0.00000
    292       9.0437      0.00000
 k-point     4 :       0.5000    0.5000    0.0000
  band No.  band energies     occupation
    289       2.0650      1.00000
    290       2.5796      1.00000
    291       8.8707      0.00000
    292       9.3213      0.00000
 k-point     5 :       0.4000    0.4000    0.0000
  band No.  band energies     occupation
    289       2.0640      1.00000
    290       2.4296      1.00000
    291       9.1529      0.00000
    292       9.5106      0.00000
 spin component 2
 k-point     1 :       0.0000    0.0000    0.0000
  band No.  band energies     occupation
    233       3.5566      1.00000
    234       3.6988      1.00000
    235       6.3887      0.00000
    236       6.4970      0.00000
 k-point     2 :       0.5000    0.0000    0.0000
  band No.  band energies     occupation
    233       3.4730      1.00000
    234       3.4994      1.00000
    235       6.4055      0.00000
    236       6.5093      0.00000
 k-point     3 :       0.0000    0.5000    0.0000
  band No.  band energies     occupation
    233       3.4708      1.00000
    234       3.4915      1.00000
    235       6.3749      0.00000
    236       6.4899      0.00000
 k-point     4 :       0.5000    0.5000    0.0000
  band No.  band energies     occupation
    233       3.5407      1.00000
    234       3.6939      1.00000
    235       6.3915      0.00000
    236       6.5405      0.00000
 k-point     5 :       0.4000    0.4000    0.0000
  band No.  band energies     occupation
    233       3.5254      1.00000
    234       3.6520      1.00000
    235       6.3498      0.00000
    236       6.6027      0.00000
```

The valence top lies at Γ in spin 2 and the conduction bottom at (0.4, 0.4, 0) in spin 2, so the gap is 6.3498 − 3.6988 = 2.651 eV. Among these points the least direct gap is 2.690 eV, at Γ. At the same settings the hybrid thus changes the gap by +1.173 eV. Those settings, with no rVV10, a lower cutoff and fewer points, take the gap from r²SCAN+rVV10+U's 1.460 to 1.478 eV, which no error bar here covers. Against the gap of the spectrum's own bands, HSE06's lies 2.6510 − 1.4604 = 1.1906 eV higher. Moving all their empty levels up by that puts their least direct gap at 1.515 + 1.191 = 2.71 eV.

HSE06's gap in this composition was used in choosing U, so the two gaps aren't independent.

These are the gaps within each spin, from the levels of those two runs.

| Spin | r²SCAN+U (eV) | HSE06 (eV) | Change |
| --- | --- | --- | --- |
| 1 | 2.863 | 4.073 | +1.210 |
| 2 | 1.478 | 2.651 | +1.173 |

For an error bar both were run again on a 1×1×1 mesh. First r²SCAN+U, then HSE06:

```
 spin component 2
 k-point     1 :       0.0000    0.0000    0.0000
  band No.  band energies     occupation
    233       4.5336      1.00000
    234       4.5970      1.00000
    235       6.2558      0.00000
    236       6.3080      0.00000
 spin component 2
 k-point     2 :       0.4000    0.4000    0.0000
  band No.  band energies     occupation
    233       4.5176      1.00000
    234       4.5577      1.00000
    235       6.2060      0.00000
    236       6.3804      0.00000
```

```
 spin component 2
 k-point     2 :       0.4000    0.4000    0.0000
  band No.  band energies     occupation
    233       3.7321      1.00000
    234       3.7721      1.00000
    235       6.4039      0.00000
    236       6.6501      0.00000
```

Here the gaps are 6.2060 − 4.5970 = 1.609 eV and 6.4039 − 3.7721 = 2.632 eV, so the hybrid's change is +1.023 eV. HSE06's gaps on the two meshes differ by |2.6510 − 2.6318| = 0.0192 eV.

Spin–orbit coupling was left out, since without a U no p, d or f shell of arsenic or a heavier element makes up 5% of either band edge.

#### Which transitions are allowed

A transition's oscillator strength along an axis is f = ΔE |r|² / (ħ²/2m), with r the dipole between its two states, read from VASP's file WAVEDER. It is added up over degenerate levels, for one spin. ħ²/2m is 3.810 eV Å². Here and below, physical constants are CODATA's. V1 is the highest filled band and C1 the lowest empty one. Here a transition counts as allowed if f reaches 0.05 along some axis, as forbidden if it stays under 0.001, and as weak in between. These are the lowest at the points of the further run, among those from at most the 11 highest filled bands to at most the 7 lowest empty ones, with r²SCAN+rVV10+U's own energies.

At Γ:

| ΔE (eV) | Spin | From | To | r² along x, y, z (Å²) | f along x | f along y | f along z | Kind |
| --- | --- | --- | --- | --- | --- | --- | --- | --- |
| 1.515 | 2 | V1 (Fe d 98%) | C1 (Ni d 92%) | 0.0001, 0.0004, 0.0000 | 0.0000 | 0.0001 | 0.0000 | forbidden |
| 1.589 | 2 | V1 (Fe d 98%) | C2 (Ni d 86%) | 0.0000, 0.0001, 0.0000 | 0.0000 | 0.0000 | 0.0000 | forbidden |
| 1.662 | 2 | V2 (Fe d 92%) | C1 (Ni d 92%) | 0.0007, 0.0000, 0.0040 | 0.0003 | 0.0000 | 0.0017 | weak |
| 1.736 | 2 | V2 (Fe d 92%) | C2 (Ni d 86%) | 0.0079, 0.0067, 0.0309 | 0.0036 | 0.0031 | 0.0141 | weak |
| 1.823 | 2 | V3 (Fe d 96%) | C1 (Ni d 92%) | 0.0000, 0.0001, 0.0000 | 0.0000 | 0.0000 | 0.0000 | forbidden |
| 1.825 | 2 | V1 (Fe d 98%) | C3 (Ni d 68% and Fe d 26%) | 0.0000, 0.0000, 0.0000 | 0.0000 | 0.0000 | 0.0000 | forbidden |
| 1.862 | 2 | V4 (Fe d 96%) | C1 (Ni d 92%) | 0.0001, 0.0000, 0.0001 | 0.0001 | 0.0000 | 0.0000 | forbidden |
| 1.878 | 2 | V5 (Fe d 96%) | C1 (Ni d 92%) | 0.0005, 0.0001, 0.0004 | 0.0003 | 0.0000 | 0.0002 | forbidden |
| 1.891 | 2 | V1 (Fe d 98%) | C4 (Fe d 52% and Ni d 37%) | 0.0001, 0.0000, 0.0000 | 0.0000 | 0.0000 | 0.0000 | forbidden |
| 1.897 | 2 | V3 (Fe d 96%) | C2 (Ni d 86%) | 0.0007, 0.0003, 0.0011 | 0.0003 | 0.0001 | 0.0006 | forbidden |
| 1.897 | 2 | V6 (Fe d 96%) | C1 (Ni d 92%) | 0.0001, 0.0001, 0.0000 | 0.0000 | 0.0000 | 0.0000 | forbidden |
| 1.911 | 2 | V7 (Fe d 94%) | C1 (Ni d 92%) | 0.0001, 0.0003, 0.0005 | 0.0001 | 0.0002 | 0.0003 | forbidden |

At (0.4, 0.4, 0):

| ΔE (eV) | Spin | From | To | r² along x, y, z (Å²) | f along x | f along y | f along z | Kind |
| --- | --- | --- | --- | --- | --- | --- | --- | --- |
| 1.520 | 2 | V1 (Fe d 97%) | C1 (Ni d 90%) | 0.0001, 0.0002, 0.0000 | 0.0000 | 0.0001 | 0.0000 | forbidden |
| 1.650 | 2 | V2 (Fe d 92%) | C1 (Ni d 90%) | 0.0043, 0.0041, 0.0172 | 0.0019 | 0.0018 | 0.0074 | weak |
| 1.713 | 2 | V1 (Fe d 97%) | C2 (Ni d 81%) | 0.0000, 0.0001, 0.0001 | 0.0000 | 0.0000 | 0.0000 | forbidden |
| 1.770 | 2 | V3 (Fe d 96%) | C1 (Ni d 90%) | 0.0001, 0.0001, 0.0012 | 0.0001 | 0.0000 | 0.0006 | forbidden |
| 1.783 | 2 | V1 (Fe d 97%) | C3 (Ni d 83%) | 0.0003, 0.0003, 0.0006 | 0.0001 | 0.0001 | 0.0003 | forbidden |
| 1.819 | 2 | V4 (Fe d 96%) | C1 (Ni d 90%) | 0.0018, 0.0001, 0.0015 | 0.0009 | 0.0000 | 0.0007 | forbidden |
| 1.822 | 2 | V5 (Fe d 96%) | C1 (Ni d 90%) | 0.0008, 0.0001, 0.0006 | 0.0004 | 0.0000 | 0.0003 | forbidden |
| 1.835 | 2 | V6 (Fe d 95%) | C1 (Ni d 90%) | 0.0000, 0.0000, 0.0000 | 0.0000 | 0.0000 | 0.0000 | forbidden |
| 1.843 | 2 | V2 (Fe d 92%) | C2 (Ni d 81%) | 0.0019, 0.0090, 0.0620 | 0.0009 | 0.0044 | 0.0300 | weak |
| 1.846 | 2 | V1 (Fe d 97%) | C4 (Ni d 78% and Fe d 14%) | 0.0002, 0.0003, 0.0002 | 0.0001 | 0.0001 | 0.0001 | forbidden |
| 1.849 | 2 | V7 (Fe d 94%) | C1 (Ni d 90%) | 0.0000, 0.0010, 0.0025 | 0.0000 | 0.0005 | 0.0012 | weak |
| 1.905 | 2 | V8 (Fe d 92%) | C1 (Ni d 90%) | 0.0016, 0.0003, 0.0076 | 0.0008 | 0.0002 | 0.0038 | weak |

The lowest transition, at Γ, goes from Fe d 98% to Ni d 92%. It is forbidden. None of the transitions listed is allowed.

#### The spectrum

These are rows of VASP's imaginary part, every 0.1 eV and then every 0.5, on the 3×3×1 mesh, from just under the gap, before any shift.

```
  frequency dependent IMAGINARY DIELECTRIC FUNCTION (independent particle, no local field effects) density-density
     E(ev)      X         Y         Z
    1.300000    0.000002    0.000006    0.000000
    1.400000    0.000091    0.000212    0.000077
    1.500000    0.001464    0.001659    0.004370
    1.600000    0.012390    0.009806    0.056197
    1.700000    0.036637    0.032996    0.189569
    1.800000    0.049417    0.043866    0.210046
    1.900000    0.076008    0.055305    0.211428
    2.000000    0.103791    0.103996    0.221325
    2.100000    0.164625    0.182399    0.261195
    2.200000    0.215258    0.235170    0.409358
    2.300000    0.238647    0.251025    0.419442
    2.400000    0.293865    0.330220    0.433372
    2.500000    0.309117    0.354070    0.506973
    2.600000    0.367750    0.297507    0.586802
    2.700000    0.407014    0.310613    0.611620
    2.800000    0.374652    0.389540    0.616214
    2.900000    0.480649    0.388827    1.027736
    3.000000    0.510686    0.309642    1.084004
    3.100000    0.361430    0.246485    0.701886
    3.200000    0.235828    0.272001    0.408788
    3.300000    0.185804    0.272091    0.342147
    3.400000    0.146882    0.208111    0.396731
    3.500000    0.132603    0.199659    0.350432
    3.600000    0.176467    0.253468    0.219140
    3.700000    0.233338    0.269891    0.207106
    3.800000    0.165645    0.202715    0.173142
    3.900000    0.107113    0.175582    0.103230
    4.000000    0.136731    0.241485    0.095383
    4.100000    0.176698    0.256124    0.184162
    4.200000    0.146373    0.151599    0.180298
    4.300000    0.121886    0.135081    0.092689
    4.400000    0.139672    0.279609    0.104717
    4.500000    0.254640    0.392903    0.202317
    4.600000    0.340609    0.337708    0.304795
    4.700000    0.367506    0.379717    0.346891
    4.800000    0.388472    0.430805    0.282797
    4.900000    0.323242    0.357105    0.305813
    5.000000    0.319738    0.361564    0.395415
    5.100000    0.347737    0.375714    0.429880
    5.200000    0.411620    0.374528    0.450587
    5.300000    0.448037    0.416271    0.455286
    5.400000    0.529052    0.496532    0.400355
    5.500000    0.605241    0.548300    0.379452
    5.600000    0.562282    0.527553    0.463278
    5.700000    0.547534    0.533360    0.588829
    5.800000    0.595472    0.593066    0.660289
    5.900000    0.626503    0.681187    0.600754
    6.000000    0.682229    0.723458    0.604656
    6.100000    0.712151    0.783839    0.599389
    6.200000    0.737422    0.873445    0.592849
    6.300000    0.767346    0.899214    0.593402
    6.400000    0.864651    0.984740    0.684899
    6.500000    0.946442    1.070196    0.836050
    6.600000    0.923428    1.099815    1.085175
    6.700000    0.950837    1.024376    1.351168
    6.800000    0.956387    0.969918    1.421412
    6.900000    0.983435    0.989794    1.225724
    7.000000    1.138488    1.048323    1.103179
    7.100000    1.317834    1.328377    1.185855
    7.200000    1.282192    1.305814    1.218051
    7.300000    1.255199    1.150086    1.252140
    7.400000    1.343310    1.268174    1.268490
    7.500000    1.400660    1.444462    1.359191
    7.600000    1.406533    1.458682    1.465176
    7.700000    1.398628    1.563150    1.428156
    7.800000    1.467423    1.674721    1.608890
    7.900000    1.589083    1.737348    1.660115
    8.000000    1.740944    1.872615    1.613413
    8.100000    1.892186    2.039011    1.719149
    8.200000    1.990859    2.083450    1.981324
    8.300000    2.075015    2.059934    2.159308
    8.400000    2.153202    2.236264    2.213713
    8.500000    2.145185    2.374791    2.297422
    8.600000    2.136927    2.292528    2.109136
    8.700000    2.115940    2.239719    1.966559
    8.800000    2.151289    2.410106    1.902695
    8.900000    2.239732    2.383029    1.928595
    9.000000    2.271775    2.278630    2.093594
    9.100000    2.290317    2.325134    2.102071
    9.200000    2.285669    2.276169    2.086569
    9.300000    2.309349    2.226607    1.933951
    9.400000    2.246906    2.255232    1.916470
    9.500000    2.156528    2.196438    1.955479
    9.600000    2.132711    2.194923    1.855302
    9.700000    2.055643    2.103647    1.803297
    9.800000    1.978553    1.986544    1.805995
    9.900000    1.874350    1.868548    1.675240
   10.000000    1.853728    1.801162    1.576542
   10.100000    1.825513    1.777641    1.545345
   10.200000    1.803337    1.786334    1.491264
   10.300000    1.744066    1.781468    1.500604
   10.400000    1.709587    1.822780    1.439601
   10.500000    1.648336    1.797539    1.478665
   10.600000    1.633062    1.733734    1.605200
   10.700000    1.665011    1.704214    1.571439
   10.800000    1.563849    1.647820    1.487075
   10.900000    1.567785    1.638933    1.538104
   11.000000    1.674153    1.702121    1.535682
   11.100000    1.720544    1.787966    1.593828
   11.200000    1.659088    1.745703    1.543019
   11.300000    1.619456    1.639913    1.529732
   11.400000    1.575220    1.587240    1.509652
   11.500000    1.523371    1.563977    1.390693
   12.000000    1.423799    1.465001    1.227657
   12.500000    1.372558    1.369446    1.266933
   13.000000    1.306886    1.228682    1.532326
   13.500000    1.388705    1.286927    1.446729
   14.000000    1.539978    1.561152    1.369553
   14.500000    1.643647    1.623938    1.551515
   15.000000    1.568092    1.780921    1.429142
   15.500000    1.637334    1.650568    1.560635
   16.000000    1.651022    1.767354    1.579114
   16.500000    1.542248    1.626124    1.499169
   17.000000    1.493865    1.496347    1.288162
   17.500000    1.490268    1.425470    1.419894
   18.000000    1.638262    1.584898    1.622765
   18.500000    1.614295    1.533676    1.658618
   19.000000    1.578993    1.545750    1.571137
   19.500000    1.417817    1.476504    1.610622
   20.000000    1.344466    1.352888    1.468833
   20.500000    1.282682    1.260315    1.537083
   21.000000    1.259319    1.168023    1.333424
   21.500000    1.073706    1.136503    1.155734
   22.000000    1.009829    1.074066    1.062501
   22.500000    0.967418    1.022075    1.014752
   23.000000    0.903953    0.816882    0.955923
   23.500000    0.904698    0.883563    0.887038
```

Every transition under 30 eV was moved up by the 1.191 eV that brings the gap to HSE06's, with its dipole kept, and ε₁ was found again. That takes the mean static permittivity from 2.68 to 2.49, with principal values from 2.41 to 2.53.

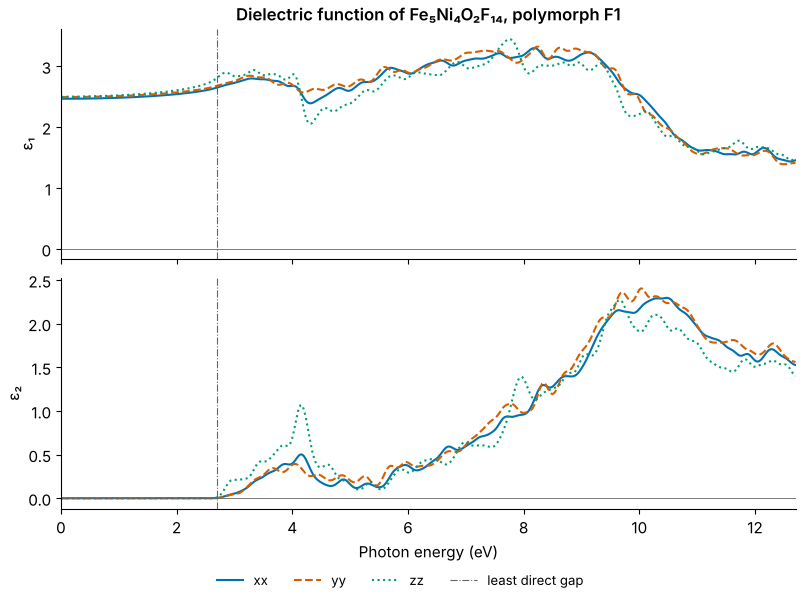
Ordering F1-420 (P1). The real (top) and imaginary (bottom) diagonal parts of the dielectric tensor from independent transitions in r²SCAN+rVV10+U, moved up by 1.19 eV to HSE06's gap, smoothed by 0.05 eV.

The table gives the tensor that results, in the axes above, each value as a mean over 0.02 eV. The complex index is n + ik = √ε, the absorption coefficient is α = 4πk/λ, and the reflectance face on is |(√ε − 1)/(√ε + 1)|². In the table n, k and α are those of the mean of the tensor's diagonal, and R is the mean over its three principal polarisations.

| Energy (eV) | ε₁ xx | ε₁ yy | ε₁ zz | ε₁ xy | ε₁ xz | ε₁ yz | ε₂ xx | ε₂ yy | ε₂ zz | ε₂ xy | ε₂ xz | ε₂ yz | n | k | α (1/µm) | R (%) |
| --- | --- | --- | --- | --- | --- | --- | --- | --- | --- | --- | --- | --- | --- | --- | --- | --- |
| 0.0 | 2.47 | 2.49 | 2.50 | 0.03 | -0.05 | 0.02 | 0.00 | 0.00 | 0.00 | 0.00 | 0.00 | 0.00 | 1.577 | 0.000 | 0.00 | 5.0 |
| 0.5 | 2.47 | 2.50 | 2.51 | 0.03 | -0.05 | 0.02 | 0.00 | 0.00 | 0.00 | 0.00 | 0.00 | 0.00 | 1.578 | 0.000 | 0.00 | 5.0 |
| 1.0 | 2.48 | 2.51 | 2.52 | 0.03 | -0.05 | 0.02 | 0.00 | 0.00 | 0.00 | 0.00 | 0.00 | 0.00 | 1.583 | 0.000 | 0.00 | 5.1 |
| 1.5 | 2.50 | 2.53 | 2.55 | 0.04 | -0.05 | 0.03 | 0.00 | 0.00 | 0.00 | 0.00 | 0.00 | 0.00 | 1.591 | 0.000 | 0.00 | 5.2 |
| 1.8 | 2.52 | 2.55 | 2.58 | 0.04 | -0.06 | 0.03 | 0.00 | 0.00 | 0.00 | 0.00 | 0.00 | 0.00 | 1.598 | 0.000 | 0.00 | 5.3 |
| 1.9 | 2.53 | 2.56 | 2.59 | 0.04 | -0.06 | 0.03 | 0.00 | 0.00 | 0.00 | 0.00 | 0.00 | 0.00 | 1.601 | 0.000 | 0.00 | 5.3 |
| 2.0 | 2.54 | 2.57 | 2.60 | 0.04 | -0.06 | 0.03 | 0.00 | 0.00 | 0.00 | 0.00 | 0.00 | 0.00 | 1.604 | 0.000 | 0.00 | 5.4 |
| 2.1 | 2.55 | 2.58 | 2.62 | 0.04 | -0.06 | 0.03 | 0.00 | 0.00 | 0.00 | 0.00 | 0.00 | 0.00 | 1.607 | 0.000 | 0.00 | 5.4 |
| 2.2 | 2.56 | 2.59 | 2.64 | 0.04 | -0.06 | 0.03 | 0.00 | 0.00 | 0.00 | 0.00 | 0.00 | 0.00 | 1.611 | 0.000 | 0.00 | 5.5 |
| 2.3 | 2.57 | 2.60 | 2.66 | 0.04 | -0.06 | 0.03 | 0.00 | 0.00 | 0.00 | 0.00 | 0.00 | 0.00 | 1.616 | 0.000 | 0.00 | 5.5 |
| 2.4 | 2.59 | 2.62 | 2.68 | 0.04 | -0.06 | 0.03 | 0.00 | 0.00 | 0.00 | 0.00 | 0.00 | 0.00 | 1.621 | 0.000 | 0.00 | 5.6 |
| 2.5 | 2.60 | 2.63 | 2.71 | 0.04 | -0.06 | 0.03 | 0.00 | 0.00 | 0.00 | 0.00 | 0.00 | 0.00 | 1.627 | 0.000 | 0.00 | 5.7 |
| 2.6 | 2.62 | 2.65 | 2.74 | 0.04 | -0.06 | 0.02 | 0.00 | 0.00 | 0.00 | 0.00 | 0.00 | 0.00 | 1.635 | 0.000 | 0.00 | 5.8 |
| 2.7 | 2.65 | 2.68 | 2.80 | 0.04 | -0.06 | 0.02 | 0.00 | 0.00 | 0.00 | 0.00 | 0.00 | 0.00 | 1.646 | 0.000 | 0.00 | 6.0 |
| 2.8 | 2.68 | 2.71 | 2.89 | 0.03 | -0.04 | 0.00 | 0.01 | 0.01 | 0.06 | -0.01 | 0.02 | -0.02 | 1.662 | 0.009 | 0.25 | 6.2 |
| 2.9 | 2.70 | 2.73 | 2.89 | 0.04 | -0.07 | 0.02 | 0.04 | 0.04 | 0.20 | -0.03 | 0.07 | -0.07 | 1.667 | 0.027 | 0.79 | 6.3 |
| 3.0 | 2.72 | 2.75 | 2.82 | 0.07 | -0.13 | 0.09 | 0.05 | 0.04 | 0.21 | -0.03 | 0.07 | -0.06 | 1.664 | 0.031 | 0.93 | 6.2 |
| 3.1 | 2.76 | 2.80 | 2.84 | 0.09 | -0.16 | 0.10 | 0.08 | 0.06 | 0.21 | 0.00 | 0.05 | -0.02 | 1.673 | 0.035 | 1.10 | 6.4 |
| 3.2 | 2.78 | 2.84 | 2.86 | 0.10 | -0.19 | 0.08 | 0.11 | 0.11 | 0.22 | 0.04 | 0.02 | -0.01 | 1.682 | 0.044 | 1.41 | 6.5 |
| 3.3 | 2.81 | 2.85 | 2.94 | 0.06 | -0.20 | 0.10 | 0.17 | 0.19 | 0.27 | 0.08 | -0.02 | -0.01 | 1.694 | 0.062 | 2.07 | 6.7 |
| 3.4 | 2.78 | 2.82 | 2.92 | 0.00 | -0.18 | 0.11 | 0.21 | 0.23 | 0.42 | 0.06 | -0.02 | 0.02 | 1.687 | 0.086 | 2.96 | 6.6 |
| 3.5 | 2.79 | 2.82 | 2.84 | -0.01 | -0.24 | 0.10 | 0.24 | 0.26 | 0.42 | 0.01 | -0.01 | 0.01 | 1.680 | 0.091 | 3.23 | 6.5 |
| 3.6 | 2.77 | 2.80 | 2.88 | 0.03 | -0.29 | 0.13 | 0.30 | 0.34 | 0.44 | -0.01 | -0.08 | 0.02 | 1.681 | 0.106 | 3.88 | 6.6 |
| 3.7 | 2.76 | 2.71 | 2.87 | 0.04 | -0.30 | 0.13 | 0.31 | 0.35 | 0.52 | 0.00 | -0.16 | 0.06 | 1.671 | 0.117 | 4.41 | 6.5 |
| 3.8 | 2.75 | 2.69 | 2.83 | 0.04 | -0.28 | 0.12 | 0.38 | 0.29 | 0.61 | 0.01 | -0.26 | 0.07 | 1.666 | 0.128 | 4.93 | 6.5 |
| 3.9 | 2.67 | 2.74 | 2.74 | 0.04 | -0.17 | 0.15 | 0.40 | 0.31 | 0.59 | 0.04 | -0.30 | 0.07 | 1.654 | 0.131 | 5.19 | 6.4 |
| 4.0 | 2.68 | 2.70 | 2.90 | -0.04 | -0.22 | 0.19 | 0.38 | 0.39 | 0.64 | 0.04 | -0.29 | 0.15 | 1.668 | 0.141 | 5.73 | 6.6 |
| 4.1 | 2.66 | 2.60 | 2.78 | -0.05 | -0.17 | 0.10 | 0.49 | 0.39 | 1.05 | -0.09 | -0.52 | 0.29 | 1.648 | 0.196 | 8.12 | 6.8 |
| 4.2 | 2.47 | 2.56 | 2.24 | 0.07 | 0.16 | -0.06 | 0.50 | 0.30 | 1.07 | -0.13 | -0.56 | 0.26 | 1.569 | 0.200 | 8.51 | 6.2 |
| 4.3 | 2.37 | 2.60 | 2.01 | 0.15 | 0.33 | -0.11 | 0.35 | 0.24 | 0.67 | -0.06 | -0.31 | 0.15 | 1.532 | 0.137 | 5.96 | 5.1 |
| 4.4 | 2.42 | 2.64 | 2.14 | 0.15 | 0.24 | -0.07 | 0.22 | 0.27 | 0.39 | 0.03 | -0.12 | 0.09 | 1.553 | 0.095 | 4.22 | 4.9 |
| 4.5 | 2.48 | 2.61 | 2.29 | 0.08 | 0.15 | -0.03 | 0.18 | 0.27 | 0.34 | 0.06 | -0.10 | 0.09 | 1.570 | 0.084 | 3.81 | 5.1 |
| 4.6 | 2.53 | 2.62 | 2.33 | 0.07 | 0.13 | -0.05 | 0.15 | 0.21 | 0.40 | 0.00 | -0.13 | 0.14 | 1.581 | 0.079 | 3.70 | 5.2 |
| 4.7 | 2.60 | 2.69 | 2.24 | 0.11 | 0.17 | -0.12 | 0.14 | 0.20 | 0.34 | 0.01 | -0.10 | 0.11 | 1.586 | 0.072 | 3.41 | 5.3 |
| 4.8 | 2.66 | 2.71 | 2.30 | 0.13 | 0.13 | -0.13 | 0.18 | 0.26 | 0.22 | 0.07 | -0.06 | 0.04 | 1.600 | 0.068 | 3.33 | 5.4 |
| 4.9 | 2.61 | 2.67 | 2.37 | 0.06 | 0.13 | -0.08 | 0.23 | 0.27 | 0.21 | 0.11 | -0.08 | 0.00 | 1.598 | 0.074 | 3.66 | 5.4 |
| 5.0 | 2.59 | 2.67 | 2.38 | 0.02 | 0.15 | -0.06 | 0.16 | 0.20 | 0.17 | 0.05 | -0.04 | 0.02 | 1.596 | 0.054 | 2.74 | 5.3 |
| 5.1 | 2.66 | 2.75 | 2.46 | 0.06 | 0.13 | -0.07 | 0.11 | 0.17 | 0.10 | 0.04 | -0.01 | 0.01 | 1.620 | 0.039 | 2.03 | 5.6 |
| 5.2 | 2.74 | 2.80 | 2.57 | 0.07 | 0.11 | -0.05 | 0.14 | 0.24 | 0.10 | 0.09 | 0.00 | -0.01 | 1.645 | 0.049 | 2.56 | 6.0 |
| 5.3 | 2.74 | 2.73 | 2.63 | -0.01 | 0.10 | -0.02 | 0.18 | 0.25 | 0.18 | 0.10 | 0.00 | 0.01 | 1.644 | 0.062 | 3.35 | 6.0 |
| 5.4 | 2.75 | 2.77 | 2.57 | -0.02 | 0.10 | -0.04 | 0.14 | 0.15 | 0.18 | 0.03 | 0.02 | 0.02 | 1.642 | 0.048 | 2.62 | 5.9 |
| 5.5 | 2.82 | 2.92 | 2.64 | 0.03 | 0.07 | -0.05 | 0.12 | 0.14 | 0.09 | 0.01 | 0.04 | 0.01 | 1.672 | 0.035 | 1.98 | 6.3 |
| 5.6 | 2.93 | 3.01 | 2.77 | 0.05 | 0.04 | -0.06 | 0.15 | 0.29 | 0.11 | 0.05 | 0.02 | 0.00 | 1.705 | 0.054 | 3.05 | 6.8 |
| 5.7 | 2.99 | 2.92 | 2.85 | 0.00 | 0.05 | -0.07 | 0.26 | 0.39 | 0.21 | 0.07 | 0.01 | -0.03 | 1.711 | 0.084 | 4.87 | 7.0 |
| 5.8 | 2.95 | 2.90 | 2.85 | -0.01 | 0.05 | -0.04 | 0.35 | 0.34 | 0.31 | 0.01 | 0.03 | -0.06 | 1.705 | 0.097 | 5.71 | 6.9 |
| 5.9 | 2.93 | 2.96 | 2.79 | 0.03 | 0.04 | -0.01 | 0.37 | 0.39 | 0.34 | 0.03 | 0.03 | -0.06 | 1.703 | 0.109 | 6.50 | 6.9 |
| 6.0 | 2.87 | 2.88 | 2.80 | -0.01 | 0.02 | 0.02 | 0.38 | 0.42 | 0.28 | 0.03 | 0.05 | -0.04 | 1.692 | 0.107 | 6.52 | 6.8 |
| 6.1 | 2.89 | 2.90 | 2.89 | -0.01 | -0.02 | 0.03 | 0.32 | 0.36 | 0.31 | 0.00 | 0.03 | -0.03 | 1.704 | 0.097 | 5.98 | 6.9 |
| 6.2 | 2.96 | 2.95 | 2.90 | 0.01 | -0.04 | 0.06 | 0.32 | 0.37 | 0.40 | -0.03 | 0.00 | -0.01 | 1.717 | 0.106 | 6.68 | 7.1 |
| 6.3 | 3.02 | 2.97 | 2.88 | 0.04 | -0.02 | 0.04 | 0.35 | 0.37 | 0.43 | -0.02 | -0.06 | 0.04 | 1.723 | 0.112 | 7.17 | 7.2 |
| 6.4 | 3.05 | 3.03 | 2.87 | 0.05 | 0.05 | -0.01 | 0.41 | 0.37 | 0.45 | 0.00 | -0.03 | 0.04 | 1.731 | 0.119 | 7.73 | 7.3 |
| 6.5 | 3.08 | 3.09 | 2.85 | 0.05 | 0.02 | -0.02 | 0.45 | 0.42 | 0.45 | 0.00 | 0.01 | 0.02 | 1.738 | 0.127 | 8.36 | 7.5 |
| 6.6 | 3.10 | 3.12 | 2.86 | 0.04 | 0.01 | -0.01 | 0.54 | 0.50 | 0.40 | 0.03 | -0.02 | -0.01 | 1.746 | 0.137 | 9.15 | 7.6 |
| 6.7 | 3.04 | 3.09 | 2.97 | 0.01 | 0.04 | 0.01 | 0.61 | 0.55 | 0.38 | 0.00 | -0.01 | 0.00 | 1.748 | 0.147 | 9.96 | 7.7 |
| 6.8 | 3.00 | 3.10 | 3.06 | 0.02 | 0.04 | 0.00 | 0.56 | 0.53 | 0.47 | -0.03 | 0.02 | 0.00 | 1.753 | 0.149 | 10.24 | 7.8 |
| 6.9 | 3.06 | 3.16 | 3.08 | 0.05 | 0.01 | 0.02 | 0.55 | 0.54 | 0.60 | -0.05 | 0.03 | -0.01 | 1.767 | 0.159 | 11.14 | 8.0 |
| 7.0 | 3.10 | 3.23 | 2.97 | 0.10 | 0.00 | 0.04 | 0.60 | 0.61 | 0.66 | -0.06 | 0.02 | -0.01 | 1.769 | 0.176 | 12.48 | 8.1 |
| 7.1 | 3.11 | 3.22 | 2.96 | 0.14 | -0.03 | 0.05 | 0.63 | 0.68 | 0.60 | -0.02 | 0.04 | 0.02 | 1.769 | 0.180 | 12.97 | 8.1 |
| 7.2 | 3.13 | 3.24 | 3.00 | 0.15 | -0.06 | 0.05 | 0.69 | 0.73 | 0.61 | 0.00 | -0.01 | 0.05 | 1.778 | 0.190 | 13.88 | 8.3 |
| 7.3 | 3.12 | 3.25 | 3.03 | 0.17 | -0.03 | 0.02 | 0.71 | 0.79 | 0.61 | 0.04 | -0.06 | 0.08 | 1.781 | 0.197 | 14.60 | 8.3 |
| 7.4 | 3.16 | 3.26 | 3.07 | 0.17 | 0.02 | -0.04 | 0.73 | 0.87 | 0.59 | 0.10 | -0.04 | 0.07 | 1.789 | 0.204 | 15.32 | 8.5 |
| 7.5 | 3.19 | 3.23 | 3.20 | 0.14 | 0.02 | -0.05 | 0.77 | 0.91 | 0.59 | 0.13 | 0.00 | 0.01 | 1.803 | 0.210 | 15.93 | 8.7 |
| 7.6 | 3.23 | 3.26 | 3.33 | 0.11 | -0.01 | 0.01 | 0.88 | 1.00 | 0.69 | 0.20 | 0.03 | -0.01 | 1.824 | 0.235 | 18.13 | 9.2 |
| 7.7 | 3.14 | 3.17 | 3.43 | -0.02 | -0.08 | 0.02 | 0.95 | 1.07 | 0.86 | 0.20 | -0.01 | 0.03 | 1.821 | 0.263 | 20.55 | 9.3 |
| 7.8 | 3.14 | 3.10 | 3.46 | -0.04 | -0.06 | 0.02 | 0.93 | 1.10 | 1.12 | 0.08 | -0.09 | 0.05 | 1.820 | 0.288 | 22.76 | 9.4 |
| 7.9 | 3.15 | 3.04 | 3.27 | 0.00 | 0.02 | -0.01 | 0.95 | 1.01 | 1.38 | 0.06 | -0.09 | 0.07 | 1.803 | 0.309 | 24.74 | 9.3 |
| 8.0 | 3.17 | 3.12 | 2.97 | 0.02 | 0.02 | -0.04 | 0.95 | 0.97 | 1.40 | 0.06 | -0.06 | 0.08 | 1.785 | 0.310 | 25.17 | 9.1 |
| 8.1 | 3.27 | 3.19 | 2.85 | 0.02 | 0.05 | -0.11 | 1.00 | 0.99 | 1.20 | 0.05 | -0.05 | 0.06 | 1.787 | 0.298 | 24.46 | 9.1 |
| 8.2 | 3.31 | 3.33 | 2.96 | 0.07 | 0.05 | -0.10 | 1.15 | 1.07 | 1.11 | 0.05 | -0.01 | -0.04 | 1.815 | 0.305 | 25.38 | 9.4 |
| 8.3 | 3.22 | 3.30 | 3.03 | 0.06 | 0.01 | -0.05 | 1.31 | 1.33 | 1.19 | 0.17 | 0.01 | -0.08 | 1.819 | 0.351 | 29.54 | 9.8 |
| 8.4 | 3.10 | 3.06 | 3.01 | -0.10 | -0.02 | 0.03 | 1.28 | 1.29 | 1.23 | 0.13 | -0.01 | -0.08 | 1.784 | 0.355 | 30.21 | 9.4 |
| 8.5 | 3.15 | 3.19 | 3.01 | -0.09 | -0.03 | 0.06 | 1.27 | 1.16 | 1.26 | -0.01 | -0.07 | -0.02 | 1.798 | 0.342 | 29.45 | 9.5 |
| 8.6 | 3.16 | 3.32 | 3.03 | 0.01 | 0.04 | 0.03 | 1.35 | 1.29 | 1.28 | -0.05 | -0.08 | 0.03 | 1.817 | 0.360 | 31.34 | 9.9 |
| 8.7 | 3.10 | 3.27 | 3.08 | 0.07 | 0.06 | 0.03 | 1.40 | 1.46 | 1.38 | -0.02 | -0.01 | 0.00 | 1.817 | 0.389 | 34.29 | 10.1 |
| 8.8 | 3.08 | 3.25 | 2.99 | 0.12 | 0.01 | 0.04 | 1.39 | 1.45 | 1.45 | 0.02 | 0.00 | 0.06 | 1.807 | 0.396 | 35.35 | 10.1 |
| 8.9 | 3.13 | 3.31 | 3.05 | 0.11 | -0.01 | -0.03 | 1.40 | 1.57 | 1.43 | 0.12 | -0.03 | 0.05 | 1.823 | 0.402 | 36.29 | 10.3 |
| 9.0 | 3.20 | 3.25 | 3.06 | 0.00 | 0.02 | -0.02 | 1.48 | 1.69 | 1.62 | 0.12 | -0.06 | 0.01 | 1.833 | 0.436 | 39.74 | 10.8 |
| 9.1 | 3.23 | 3.23 | 2.92 | 0.00 | 0.07 | 0.00 | 1.60 | 1.75 | 1.66 | 0.04 | -0.03 | 0.01 | 1.827 | 0.458 | 42.22 | 10.9 |
| 9.2 | 3.21 | 3.23 | 2.95 | 0.08 | 0.03 | 0.02 | 1.76 | 1.89 | 1.62 | 0.03 | 0.01 | 0.03 | 1.833 | 0.479 | 44.66 | 11.2 |
| 9.3 | 3.14 | 3.12 | 3.05 | 0.08 | 0.00 | -0.02 | 1.90 | 2.04 | 1.73 | 0.12 | -0.01 | 0.06 | 1.836 | 0.515 | 48.55 | 11.6 |
| 9.4 | 3.04 | 2.97 | 3.03 | 0.03 | -0.01 | -0.05 | 2.00 | 2.08 | 2.00 | 0.12 | -0.03 | 0.02 | 1.823 | 0.556 | 52.97 | 11.9 |
| 9.5 | 2.94 | 2.96 | 2.81 | 0.02 | 0.03 | -0.05 | 2.08 | 2.06 | 2.16 | 0.08 | -0.07 | -0.01 | 1.800 | 0.583 | 56.10 | 12.0 |
| 9.6 | 2.81 | 2.96 | 2.66 | 0.06 | 0.08 | -0.03 | 2.16 | 2.25 | 2.24 | 0.06 | -0.02 | -0.06 | 1.788 | 0.620 | 60.35 | 12.3 |
| 9.7 | 2.67 | 2.71 | 2.36 | 0.09 | 0.06 | 0.07 | 2.15 | 2.39 | 2.29 | 0.12 | 0.02 | -0.06 | 1.734 | 0.656 | 64.54 | 12.3 |
| 9.8 | 2.60 | 2.52 | 2.18 | 0.07 | 0.03 | 0.09 | 2.14 | 2.28 | 2.08 | 0.16 | 0.04 | 0.04 | 1.687 | 0.642 | 63.82 | 11.6 |
| 9.9 | 2.54 | 2.56 | 2.18 | 0.07 | 0.00 | 0.03 | 2.11 | 2.24 | 1.96 | 0.21 | 0.03 | 0.06 | 1.679 | 0.627 | 62.90 | 11.3 |
| 10.0 | 2.54 | 2.48 | 2.20 | -0.04 | 0.00 | 0.03 | 2.17 | 2.42 | 1.90 | 0.29 | 0.01 | 0.05 | 1.680 | 0.644 | 65.25 | 11.5 |
| 10.1 | 2.44 | 2.21 | 2.28 | -0.17 | 0.01 | 0.04 | 2.24 | 2.36 | 1.94 | 0.20 | 0.02 | 0.06 | 1.657 | 0.657 | 67.30 | 11.6 |
| 10.2 | 2.35 | 2.22 | 2.21 | -0.14 | -0.04 | 0.02 | 2.27 | 2.28 | 2.10 | 0.10 | 0.05 | 0.14 | 1.647 | 0.673 | 69.60 | 11.7 |
| 10.3 | 2.23 | 2.11 | 2.04 | -0.12 | -0.09 | -0.08 | 2.30 | 2.33 | 2.10 | 0.08 | -0.01 | 0.12 | 1.615 | 0.694 | 72.46 | 11.8 |
| 10.4 | 2.13 | 2.01 | 1.90 | -0.11 | -0.08 | -0.10 | 2.28 | 2.26 | 2.07 | 0.07 | -0.07 | 0.07 | 1.581 | 0.698 | 73.55 | 11.5 |
| 10.5 | 2.01 | 1.98 | 1.83 | -0.12 | -0.02 | -0.13 | 2.31 | 2.23 | 1.92 | 0.05 | -0.11 | 0.02 | 1.556 | 0.692 | 73.59 | 11.2 |
| 10.6 | 1.86 | 1.90 | 1.88 | -0.12 | 0.01 | -0.09 | 2.24 | 2.26 | 1.93 | 0.02 | -0.11 | -0.07 | 1.538 | 0.697 | 74.84 | 11.2 |
| 10.7 | 1.81 | 1.80 | 1.75 | -0.11 | 0.06 | 0.01 | 2.15 | 2.19 | 1.95 | -0.03 | -0.11 | -0.04 | 1.507 | 0.697 | 75.54 | 11.0 |
| 10.8 | 1.74 | 1.72 | 1.68 | -0.03 | 0.09 | -0.02 | 2.12 | 2.18 | 1.85 | -0.06 | -0.05 | 0.02 | 1.482 | 0.693 | 75.80 | 10.7 |
| 10.9 | 1.67 | 1.60 | 1.68 | 0.01 | 0.06 | -0.02 | 2.05 | 2.09 | 1.80 | 0.00 | -0.01 | -0.01 | 1.454 | 0.681 | 75.22 | 10.3 |
| 11.0 | 1.62 | 1.56 | 1.61 | -0.03 | 0.03 | -0.02 | 1.97 | 1.98 | 1.79 | 0.04 | -0.02 | 0.01 | 1.430 | 0.670 | 74.65 | 10.0 |
| 11.1 | 1.62 | 1.56 | 1.54 | -0.06 | 0.02 | -0.02 | 1.88 | 1.86 | 1.67 | -0.01 | -0.03 | 0.00 | 1.407 | 0.641 | 72.09 | 9.3 |
| 11.2 | 1.63 | 1.60 | 1.58 | 0.01 | 0.04 | -0.02 | 1.85 | 1.80 | 1.57 | -0.05 | -0.07 | 0.02 | 1.409 | 0.617 | 70.09 | 8.9 |
| 11.3 | 1.62 | 1.65 | 1.60 | 0.06 | 0.10 | -0.02 | 1.82 | 1.78 | 1.54 | 0.00 | -0.05 | 0.02 | 1.411 | 0.608 | 69.60 | 8.7 |
| 11.4 | 1.57 | 1.65 | 1.64 | 0.07 | 0.10 | -0.04 | 1.81 | 1.79 | 1.49 | 0.06 | 0.01 | 0.02 | 1.409 | 0.601 | 69.49 | 8.6 |
| 11.5 | 1.55 | 1.66 | 1.66 | 0.04 | 0.05 | -0.05 | 1.73 | 1.79 | 1.50 | 0.09 | 0.02 | 0.00 | 1.405 | 0.595 | 69.32 | 8.4 |
| 11.6 | 1.56 | 1.63 | 1.69 | 0.00 | 0.04 | -0.04 | 1.71 | 1.82 | 1.43 | 0.12 | 0.01 | 0.00 | 1.405 | 0.588 | 69.17 | 8.3 |
| 11.7 | 1.55 | 1.56 | 1.79 | -0.07 | 0.04 | -0.04 | 1.64 | 1.80 | 1.49 | 0.10 | 0.00 | 0.00 | 1.405 | 0.584 | 69.31 | 8.3 |
| 11.8 | 1.61 | 1.53 | 1.74 | -0.07 | 0.05 | -0.06 | 1.64 | 1.72 | 1.61 | 0.01 | -0.01 | -0.02 | 1.405 | 0.589 | 70.49 | 8.4 |
| 11.9 | 1.56 | 1.55 | 1.62 | 0.01 | 0.08 | -0.03 | 1.66 | 1.70 | 1.56 | 0.02 | 0.00 | -0.03 | 1.388 | 0.592 | 71.40 | 8.3 |
| 12.0 | 1.56 | 1.54 | 1.67 | 0.00 | 0.08 | -0.02 | 1.56 | 1.65 | 1.49 | 0.05 | 0.05 | -0.02 | 1.382 | 0.567 | 68.93 | 7.8 |
| 12.1 | 1.66 | 1.60 | 1.67 | 0.02 | 0.02 | -0.03 | 1.57 | 1.64 | 1.54 | 0.05 | 0.07 | -0.02 | 1.401 | 0.566 | 69.40 | 7.9 |
| 12.2 | 1.66 | 1.62 | 1.67 | 0.01 | 0.03 | 0.00 | 1.68 | 1.71 | 1.54 | 0.10 | 0.03 | -0.04 | 1.410 | 0.582 | 71.97 | 8.2 |
| 12.3 | 1.55 | 1.54 | 1.62 | -0.04 | 0.04 | 0.01 | 1.72 | 1.79 | 1.59 | 0.10 | 0.08 | 0.00 | 1.393 | 0.611 | 76.14 | 8.7 |
| 12.4 | 1.47 | 1.41 | 1.54 | -0.06 | -0.04 | -0.01 | 1.66 | 1.74 | 1.54 | 0.07 | 0.08 | 0.02 | 1.357 | 0.605 | 76.10 | 8.4 |
| 12.5 | 1.46 | 1.39 | 1.55 | -0.03 | -0.05 | -0.06 | 1.62 | 1.63 | 1.54 | 0.05 | 0.01 | 0.01 | 1.349 | 0.592 | 75.02 | 8.1 |
| 12.6 | 1.43 | 1.41 | 1.44 | -0.02 | -0.01 | -0.07 | 1.57 | 1.59 | 1.50 | 0.10 | 0.00 | -0.05 | 1.329 | 0.584 | 74.55 | 7.8 |
| 12.7 | 1.47 | 1.42 | 1.50 | -0.08 | -0.03 | -0.02 | 1.52 | 1.55 | 1.38 | 0.07 | 0.01 | -0.09 | 1.331 | 0.559 | 71.89 | 7.4 |
| 13.0 | 1.48 | 1.36 | 1.45 | -0.13 | 0.05 | 0.04 | 1.45 | 1.54 | 1.34 | 0.11 | -0.02 | 0.01 | 1.316 | 0.548 | 72.22 | 7.1 |
| 13.5 | 1.51 | 1.47 | 1.67 | -0.08 | 0.03 | -0.01 | 1.43 | 1.48 | 1.35 | 0.05 | 0.07 | 0.04 | 1.352 | 0.526 | 71.97 | 6.9 |
| 14.0 | 1.51 | 1.43 | 1.72 | -0.12 | -0.02 | -0.04 | 1.28 | 1.35 | 1.52 | 0.03 | -0.03 | -0.06 | 1.347 | 0.512 | 72.71 | 6.7 |
| 14.5 | 1.55 | 1.49 | 1.46 | 0.03 | -0.01 | 0.01 | 1.34 | 1.24 | 1.53 | -0.04 | -0.07 | 0.02 | 1.329 | 0.516 | 75.80 | 6.6 |
| 15.0 | 1.66 | 1.68 | 1.46 | 0.02 | 0.06 | -0.02 | 1.41 | 1.46 | 1.32 | -0.01 | 0.10 | 0.02 | 1.364 | 0.512 | 77.91 | 6.8 |
| 15.5 | 1.50 | 1.52 | 1.52 | -0.03 | -0.05 | -0.01 | 1.71 | 1.73 | 1.48 | 0.05 | 0.01 | -0.02 | 1.367 | 0.599 | 94.11 | 8.3 |
| 16.0 | 1.38 | 1.50 | 1.37 | 0.05 | 0.00 | 0.04 | 1.61 | 1.67 | 1.52 | 0.04 | 0.01 | 0.04 | 1.332 | 0.600 | 97.24 | 8.1 |
| 16.5 | 1.24 | 1.11 | 1.38 | -0.06 | -0.04 | -0.01 | 1.61 | 1.72 | 1.49 | 0.13 | -0.03 | 0.05 | 1.280 | 0.628 | 105.00 | 8.5 |
| 17.0 | 1.22 | 1.16 | 1.25 | -0.08 | 0.04 | 0.00 | 1.64 | 1.67 | 1.53 | 0.08 | -0.01 | -0.02 | 1.270 | 0.635 | 109.42 | 8.6 |
| 17.5 | 1.07 | 0.94 | 1.06 | -0.12 | 0.05 | -0.01 | 1.64 | 1.65 | 1.51 | 0.03 | 0.02 | 0.00 | 1.210 | 0.662 | 117.38 | 9.1 |
| 18.0 | 0.99 | 0.88 | 1.04 | -0.10 | 0.00 | 0.01 | 1.61 | 1.59 | 1.33 | 0.05 | -0.01 | 0.02 | 1.175 | 0.643 | 117.26 | 8.7 |
| 18.5 | 0.98 | 0.92 | 1.21 | -0.08 | 0.01 | 0.00 | 1.55 | 1.46 | 1.40 | -0.06 | 0.00 | 0.03 | 1.191 | 0.618 | 115.86 | 8.2 |
| 19.0 | 0.98 | 0.92 | 1.26 | -0.07 | 0.02 | 0.01 | 1.54 | 1.49 | 1.52 | -0.04 | 0.00 | 0.02 | 1.203 | 0.630 | 121.37 | 8.5 |
| 19.5 | 0.85 | 0.80 | 1.02 | -0.01 | 0.06 | -0.07 | 1.55 | 1.53 | 1.73 | -0.10 | 0.03 | -0.02 | 1.166 | 0.688 | 135.96 | 9.7 |
| 20.0 | 0.72 | 0.74 | 0.88 | 0.03 | 0.03 | -0.01 | 1.56 | 1.51 | 1.58 | -0.06 | 0.04 | -0.03 | 1.122 | 0.691 | 140.14 | 9.9 |
| 20.5 | 0.59 | 0.63 | 0.73 | -0.04 | 0.01 | -0.02 | 1.44 | 1.43 | 1.60 | -0.04 | 0.04 | -0.04 | 1.067 | 0.698 | 145.09 | 10.4 |
| 21.0 | 0.51 | 0.49 | 0.58 | 0.02 | -0.09 | 0.08 | 1.42 | 1.38 | 1.44 | 0.00 | 0.01 | -0.03 | 1.008 | 0.701 | 149.22 | 10.9 |
| 21.5 | 0.50 | 0.45 | 0.63 | -0.04 | -0.03 | 0.04 | 1.28 | 1.25 | 1.48 | 0.01 | -0.03 | 0.01 | 0.989 | 0.675 | 147.04 | 10.4 |
| 22.0 | 0.44 | 0.39 | 0.34 | 0.00 | 0.02 | 0.05 | 1.31 | 1.27 | 1.46 | 0.00 | 0.03 | -0.01 | 0.946 | 0.711 | 158.55 | 11.8 |
| 22.5 | 0.31 | 0.37 | 0.29 | 0.01 | -0.02 | -0.01 | 1.15 | 1.09 | 1.17 | -0.02 | 0.00 | 0.04 | 0.868 | 0.655 | 149.39 | 11.4 |
| 23.0 | 0.31 | 0.33 | 0.31 | 0.01 | -0.01 | 0.00 | 1.02 | 1.03 | 1.12 | 0.01 | -0.03 | 0.01 | 0.842 | 0.627 | 146.10 | 11.0 |
| 23.5 | 0.37 | 0.34 | 0.30 | -0.03 | 0.01 | 0.00 | 0.95 | 1.01 | 0.99 | 0.05 | 0.00 | -0.01 | 0.828 | 0.592 | 141.10 | 10.3 |
| 24.0 | 0.38 | 0.29 | 0.33 | -0.06 | -0.02 | 0.03 | 0.93 | 0.87 | 0.93 | -0.05 | 0.00 | -0.01 | 0.806 | 0.563 | 137.00 | 10.0 |
| 24.5 | 0.37 | 0.39 | 0.30 | -0.02 | 0.02 | -0.01 | 0.92 | 0.91 | 0.94 | -0.02 | 0.01 | 0.02 | 0.819 | 0.563 | 139.89 | 9.7 |
| 25.0 | 0.34 | 0.37 | 0.27 | 0.05 | 0.00 | 0.01 | 0.82 | 0.82 | 0.87 | -0.02 | 0.00 | 0.01 | 0.782 | 0.535 | 135.60 | 9.7 |

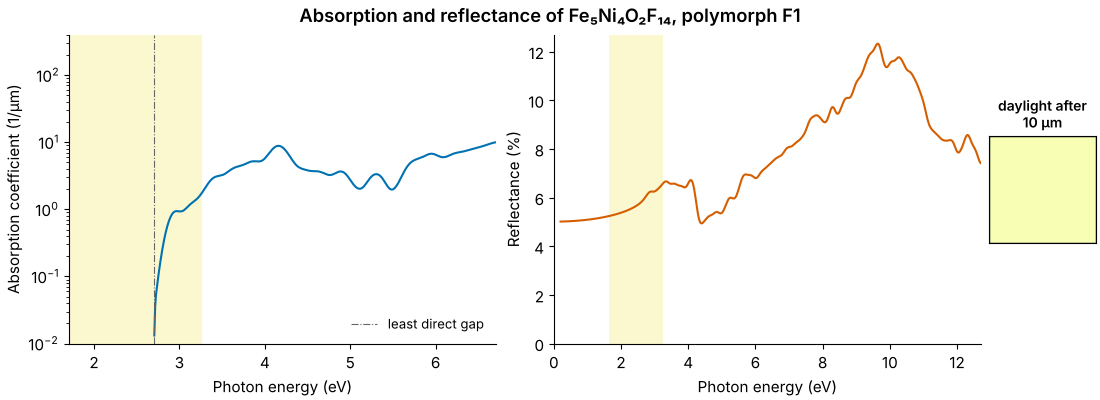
Ordering F1-420 (P1). The absorption coefficient of the mean permittivity (left), and the reflectance face on as a mean over polarisations, smoothed by 0.05 eV (middle), moved up by 1.19 eV to HSE06's gap. Yellow marks the visible range. The square is the colour of daylight after 10 µm of the crystal, with no loss to reflection.

Daylight that has passed 10 µm of the crystal has the CIELAB coordinates L* 100, a* -17, b* 37, which is yellow-green. With no shift it has L* 0, a* 0, b* 0, which is black. Daylight and the eye are the CIE's standards, D65 and the observer of 1931.

These are the most prominent peaks of the mean ε₂ between bands below 13 eV, after smoothing by 0.1 eV. The shares are those of the transitions within 0.25 eV of each, by the shells on which they start and end.

| Energy (eV) | ε₂ | Largest shares |
| --- | --- | --- |
| 4.14 | 0.58 | Fe d → Fe d 43% and Fe d → Ni d 35% |
| 10.28 | 2.22 | F p → Fe d 30% and F p → Ni d 19% |

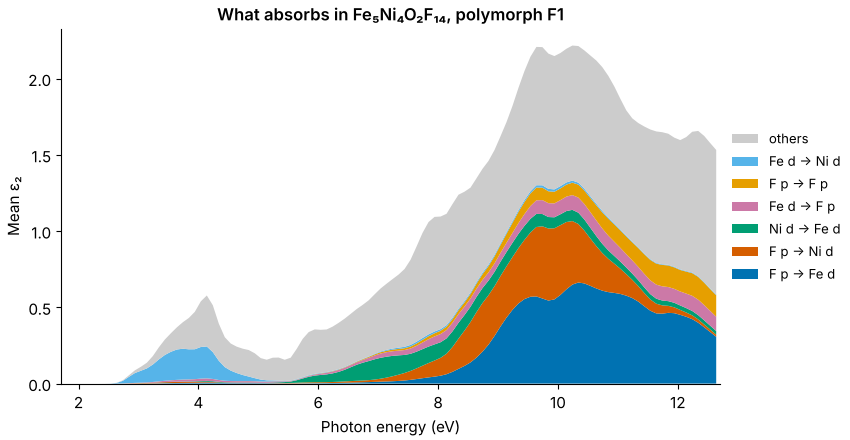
Ordering F1-420 (P1). The mean ε₂, moved up by 1.19 eV to HSE06's gap, smoothed by 0.1 eV and split by the shells on which its transitions start and end. The shares are those at the coarser mesh's points, by the states' weights in the atoms' spheres.

#### Energy loss and films

A fast electron loses energy in proportion to −Im(1/ε), which peaks at a plasmon, where ε₁ passes through zero. A peak at which ε₁ stays far from zero comes from transitions between bands, and the main plasmon can lie above the range shown. Local fields, which are left out, move such peaks, and transitions above 30 eV count here only by their static part. The curve is highest near the end of its range, and isn't reliable there, since local fields can damp such a rise strongly and the calculated bands are running out.

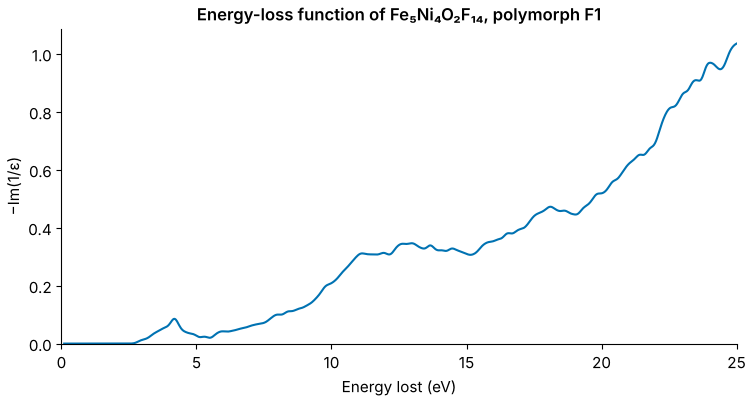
Ordering F1-420 (P1). The loss function of the mean permittivity, as fast electrons would see it at small angles, moved up by 1.19 eV to HSE06's gap, smoothed by 0.1 eV.

A free-standing film of thickness d passes the share |(1 − r²) e^(iδ) / (1 − r² e^(2iδ))|² of the light, with r = (√ε − 1)/(√ε + 1) and δ = 2π √ε d/λ. The table gives it in %, for the mean permittivity.

| Wavelength (nm) | 50 nm | 200 nm | 1000 nm |
| --- | --- | --- | --- |
| 193 | 63.8 | 17.4 | 0.0 |
| 248 | 74.6 | 49.2 | 5.8 |
| 355 | 66.9 | 49.0 | 3.5 |
| 405 | 75.3 | 68.1 | 32.6 |
| 486 | 83.6 | 83.3 | 86.2 |
| 589 | 87.8 | 98.1 | 80.7 |
| 656 | 89.7 | 99.9 | 96.8 |
| 1064 | 95.6 | 82.8 | 99.9 |
| 1550 | 97.8 | 82.9 | 99.7 |
| 2500 | 99.1 | 89.8 | 89.3 |

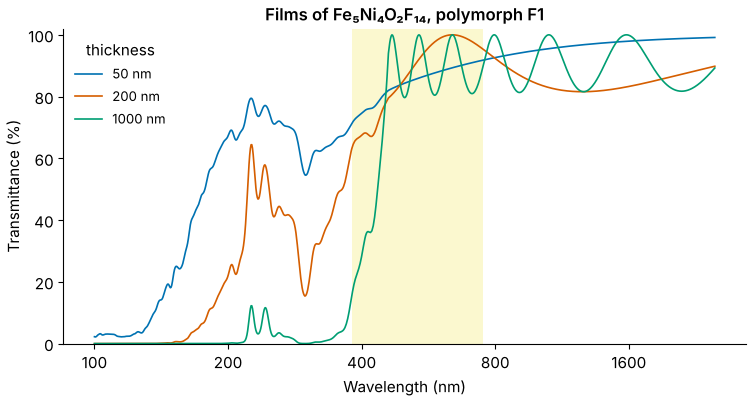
Ordering F1-420 (P1). The transmittance of free-standing films of fine grains, with their interference fringes, moved up by 1.19 eV to HSE06's gap. Yellow marks the visible range.

#### Refractive index

Under the gap the principal indices are the roots of the tensor's eigenvalues, and the birefringence is the greatest less the least. The lattice's part, which lowers the index in the infrared, is left out.

| Wavelength (nm) | Least | Middle | Greatest | Mean | Birefringence |
| --- | --- | --- | --- | --- | --- |
| 486 | 1.600 | 1.633 | 1.660 | 1.631 | 0.060 |
| 589 | 1.579 | 1.614 | 1.629 | 1.607 | 0.051 |
| 656 | 1.573 | 1.607 | 1.620 | 1.600 | 0.048 |
| 1064 | 1.560 | 1.593 | 1.601 | 1.585 | 0.041 |
| 1550 | 1.556 | 1.589 | 1.596 | 1.580 | 0.040 |
| 2500 | 1.554 | 1.587 | 1.593 | 1.578 | 0.039 |
| 5000 | 1.553 | 1.586 | 1.592 | 1.577 | 0.039 |

The Abbe number is (n₅₈₉ − 1)/(n₄₈₆ − n₆₅₆) = 0.6074/0.03060 = 20. Infrared phonons and excitons, which are missing, would both lower it.

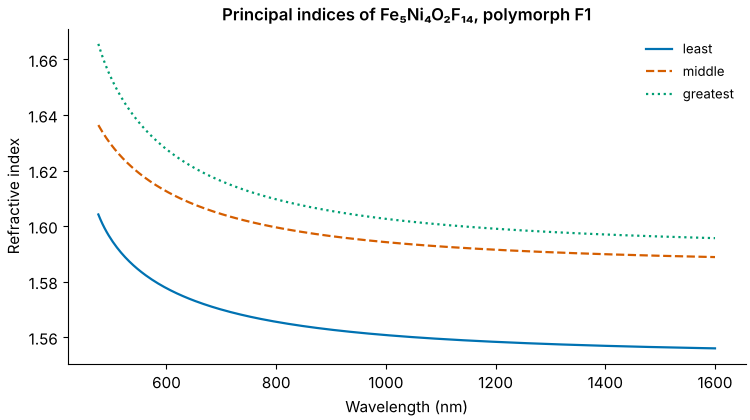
Ordering F1-420 (P1). The three principal refractive indices where the crystal doesn't absorb by direct transitions, moved up by 1.19 eV to HSE06's gap. The lattice's part is left out.

Up to 2.03 eV the mean permittivity fits Sellmeier's form n² = 2.1108 + 0.3756 λ²/(λ² − 0.07127), with λ in µm, and misses by 6.1e-05 as a root mean square. From it come the group index, n − λ dn/dλ, and the dispersion of the group velocity, λ³/(2πc²) d²n/dλ². The lattice's part, which turns the dispersion negative in the infrared, is left out.

| Wavelength (nm) | Index | Group index | Dispersion (fs²/mm) |
| --- | --- | --- | --- |
| 656 | 1.600 | 1.656 | 244 |
| 1064 | 1.585 | 1.602 | 104 |
| 1550 | 1.580 | 1.588 | 64 |
| 2500 | 1.578 | 1.581 | 37 |

#### As a solar absorber

A film of thickness d with a mirror behind it absorbs the share 1 − exp(−2αd) of each energy in the standard spectrum AM1.5G (ASTM G173, 1000 W/m²), which gives its short-circuit current J. Its dark current is taken as the emission of a perfect absorber with its gap of 2.6510 eV, without spin–orbit coupling, at 300 K: J₀ = 2πq (kT)³ (x² + 2x + 2) exp(−x)/(h³c²) = 8.56e-39 mA/cm², with q the electron's charge and x the gap over kT. So a weak edge lowers the current, and isn't allowed to raise the open-circuit voltage, V = kT ln(J/J₀ + 1)/q. The efficiency is the greatest power on the diode's curve, J × V × the fill factor, over the sunlight's. All the sunlight above the gap would give 4.5 mA/cm² and 9.7%, which is Shockley and Queisser's limit. Defects, reflection and transport are left out.

| Thickness (nm) | J (mA/cm²) | Share of the light above the gap (%) | V (V) | Fill factor | Efficiency (%) |
| --- | --- | --- | --- | --- | --- |
| 50 | 0.45 | 10 | 2.246 | 0.938 | 1.0 |
| 100 | 0.81 | 18 | 2.261 | 0.938 | 1.7 |
| 200 | 1.34 | 30 | 2.274 | 0.938 | 2.9 |
| 500 | 2.19 | 49 | 2.286 | 0.939 | 4.7 |
| 1000 | 2.80 | 62 | 2.293 | 0.939 | 6.0 |
| 2000 | 3.25 | 72 | 2.296 | 0.939 | 7.0 |
| 5000 | 3.59 | 80 | 2.299 | 0.939 | 7.8 |

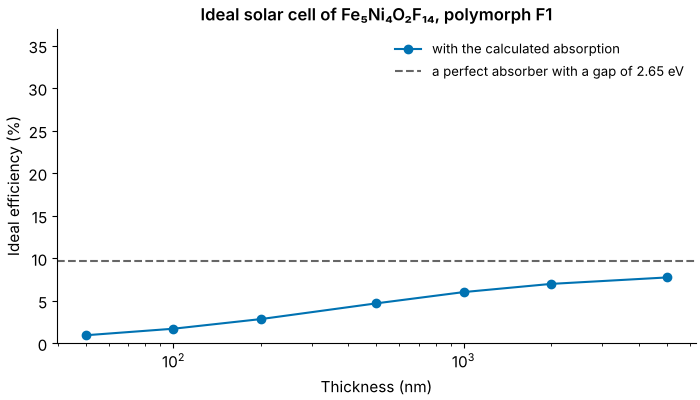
Ordering F1-420 (P1). An ideal solar cell's efficiency against the film's thickness, with two passes of the light and a perfect absorber's dark current.

#### Error bars

Each value was found again from the coarser mesh's spectrum, and with the gap raised by its own error bar. Its error bar is the root of the sum of the two changes' squares. That covers the sampling of the Brillouin zone alone, and not along a₃, where both meshes have the same count. The last column has each value with r²SCAN+rVV10+U's own gap. Neither covers excitons, local fields or the lattice's motion.

|  | Finer mesh | Coarser mesh | Gap raised by its error bar | ± | With no shift |
| --- | --- | --- | --- | --- | --- |
| Mean electronic permittivity after the shift | 2.486 | 2.498 | 2.484 | 0.011 | 2.682 |
| Least principal permittivity | 2.412 | 2.423 | 2.410 | 0.011 | 2.584 |
| Greatest principal permittivity | 2.533 | 2.540 | 2.530 | 0.008 | 2.754 |
| Mean index at 589 nm | 1.6074 | 1.6113 | 1.6061 | 0.0041 | – |
| Birefringence at 589 nm without local fields | 0.0506 | 0.0476 | 0.0503 | 0.0030 | – |
| Abbe number | 19.8 | 19.8 | 20.4 | 0.5 | – |
| Energy at which absorption first reaches 1 per µm (eV) | 3.065 | 2.930 | 3.082 | 0.136 | 2.051 |
| Absorption 0.5 eV above the least direct gap (1/µm) | 1.44 | 1.59 | 1.44 | 0.16 | 0.88 |
| Absorption 1 eV above the least direct gap (1/µm) | 4.43 | 4.43 | 4.45 | 0.02 | 2.95 |
| Ideal solar efficiency of a 500 nm film (%) | 4.71 | 4.72 | 4.53 | 0.17 | 18.13 |
| Ideal solar efficiency of a 2 µm film (%) | 6.99 | 6.77 | 6.73 | 0.35 | 25.75 |
| Solar limit of a perfect absorber with the same gap (%) | 9.72 | 9.72 | 9.37 | 0.35 | 32.61 |
| Reflectance at 589 nm (%) | 5.43 | 5.48 | 5.41 | 0.06 | 7.12 |

The error bar of HSE06's gaps is the 0.0192 eV between its two meshes, and covers the mesh alone.

### Ordering F1-718 (P1)

#### Set-up

The cell has 50 atoms, and these vectors in Å, which fix the axes x, y and z and all fractional coordinates: a₁ = (5.8299, 0.0418, 0.0012); a₂ = (-2.4664, 5.3234, 0.0085); a₃ = (-0.2768, -2.0352, 18.1915). The ground state is that of r²SCAN+rVV10 in VASP, at 600 eV on a 3×3×1 mesh, with 524 valence electrons. A Hubbard U − J of 2 eV on the d shell of Fe and 2.5 eV on the d shell of Ni is added, as calculated in VASP for this composition (for Fe chosen within the range tried to match half of HSE06's gap; for Ni chosen within the range tried to match HSE06's moment), and the structure is kept as it was relaxed, without a U and with the relaxation's own spins. The spins are parallel, as in the relaxation, which need not be the lowest order.

```
       N       E                     dE             d eps       ncg     rms          rms(c)
DAV:   1     0.216779339115E+05    0.21678E+05   -0.17655E+05  8576   0.483E+03
DAV:   2     0.855291204405E+04   -0.13125E+05   -0.11719E+05  7928   0.183E+03
DAV:   3     0.219497406558E+04   -0.63579E+04   -0.59026E+04 10184   0.118E+03
DAV:   4     0.221530681670E+03   -0.19734E+04   -0.17686E+04 12624   0.893E+02
DAV:   5    -0.372115191622E+03   -0.59365E+03   -0.50958E+03 13024   0.647E+02
DAV:   6    -0.576886384157E+03   -0.20477E+03   -0.19157E+03 13408   0.406E+02    0.633E+01
DAV:   7    -0.429125250330E+03    0.14776E+03   -0.78030E+02 13360   0.354E+02    0.657E+01
DAV:   8    -0.445079236765E+03   -0.15954E+02   -0.24978E+02 13144   0.220E+02    0.457E+01
DAV:   9    -0.437059018314E+03    0.80202E+01   -0.83467E+01 13272   0.143E+02    0.344E+01
DAV:  10    -0.437273368702E+03   -0.21435E+00   -0.35447E+01 12504   0.833E+01    0.240E+01
DAV:  11    -0.440362564999E+03   -0.30892E+01   -0.23335E+01 13312   0.596E+01    0.313E+01
DAV:  12    -0.440287389382E+03    0.75176E-01   -0.58159E+00 12104   0.427E+01    0.216E+01
DAV:  13    -0.441512564637E+03   -0.12252E+01   -0.70961E+00 12632   0.316E+01    0.198E+01
DAV:  14    -0.442584589467E+03   -0.10720E+01   -0.46798E+00 12264   0.266E+01    0.152E+01
DAV:  15    -0.444572788422E+03   -0.19882E+01   -0.24597E+00 13328   0.221E+01    0.120E+01
DAV:  16    -0.445316360380E+03   -0.74357E+00   -0.33717E+00 12912   0.465E+01    0.545E+00
DAV:  17    -0.446006473178E+03   -0.69011E+00   -0.18259E+00 13144   0.197E+01    0.313E+00
DAV:  18    -0.446113798146E+03   -0.10732E+00   -0.47163E-01 11528   0.159E+01    0.219E+00
DAV:  19    -0.446158345331E+03   -0.44547E-01   -0.22708E-01 13424   0.635E+00    0.175E+00
DAV:  20    -0.446183908822E+03   -0.25563E-01   -0.14072E-01 13216   0.648E+00    0.131E+00
DAV:  21    -0.446207844777E+03   -0.23936E-01   -0.13329E-01 13264   0.571E+00    0.974E-01
DAV:  22    -0.446229804636E+03   -0.21960E-01   -0.83978E-02 13360   0.411E+00    0.731E-01
DAV:  23    -0.446244936519E+03   -0.15132E-01   -0.46417E-02 13168   0.358E+00    0.571E-01
DAV:  24    -0.446252708683E+03   -0.77722E-02   -0.23070E-02 12288   0.239E+00    0.450E-01
DAV:  25    -0.446258932003E+03   -0.62233E-02   -0.15654E-02 13160   0.164E+00    0.392E-01
DAV:  26    -0.446263069571E+03   -0.41376E-02   -0.91466E-03 13272   0.116E+00    0.362E-01
DAV:  27    -0.446267734807E+03   -0.46652E-02   -0.51749E-03 13224   0.117E+00    0.330E-01
DAV:  28    -0.446272506843E+03   -0.47720E-02   -0.62214E-03 13072   0.151E+00    0.308E-01
DAV:  29    -0.446276867283E+03   -0.43604E-02   -0.67393E-03 13232   0.128E+00    0.277E-01
DAV:  30    -0.446283402184E+03   -0.65349E-02   -0.89240E-03 12960   0.181E+00    0.254E-01
DAV:  31    -0.446285960176E+03   -0.25580E-02   -0.88015E-03 13056   0.794E-01    0.238E-01
DAV:  32    -0.446287295977E+03   -0.13358E-02   -0.23762E-03 10952   0.466E-01    0.229E-01
DAV:  33    -0.446292283767E+03   -0.49878E-02   -0.70855E-03 11704   0.171E+00    0.224E-01
DAV:  34    -0.446295387737E+03   -0.31040E-02   -0.84991E-03 13104   0.104E+00    0.187E-01
DAV:  35    -0.446298918277E+03   -0.35305E-02   -0.78405E-03 12296   0.200E+00    0.241E-01
DAV:  36    -0.446300538699E+03   -0.16204E-02   -0.69624E-03 12912   0.668E-01    0.169E-01
DAV:  37    -0.446301806852E+03   -0.12682E-02   -0.18288E-03 11664   0.650E-01    0.176E-01
DAV:  38    -0.446303513918E+03   -0.17071E-02   -0.44752E-03 11768   0.105E+00    0.206E-01
DAV:  39    -0.446305143352E+03   -0.16294E-02   -0.48039E-03 12448   0.925E-01    0.192E-01
DAV:  40    -0.446306145132E+03   -0.10018E-02   -0.29558E-03 12104   0.646E-01    0.173E-01
DAV:  41    -0.446307202273E+03   -0.10571E-02   -0.48504E-03 11440   0.116E+00    0.186E-01
DAV:  42    -0.446307984582E+03   -0.78231E-03   -0.33272E-03 12008   0.517E-01    0.133E-01
DAV:  43    -0.446308503637E+03   -0.51905E-03   -0.19983E-03 11040   0.710E-01    0.122E-01
DAV:  44    -0.446308934415E+03   -0.43078E-03   -0.23946E-03 12040   0.565E-01    0.870E-02
DAV:  45    -0.446309063238E+03   -0.12882E-03   -0.11827E-03 11392   0.340E-01    0.772E-02
DAV:  46    -0.446309198034E+03   -0.13480E-03   -0.35428E-04  8344   0.254E-01    0.701E-02
DAV:  47    -0.446309204993E+03   -0.69590E-05   -0.14562E-04  7432   0.120E-01
   1 F= -.44630920E+03 E0= -.44630920E+03  d E =-.352805E-31  mag=    56.0000
```

Its density was then held while many empty bands were found on other meshes. ε₂ is the sum of the squared dipoles of all the vertical transitions at each energy, broadened by Gaussians of 0.1 eV, since tetrahedra need too much memory in so large a cell. This treats electrons and holes as independent, so it has no excitons, no local fields and no transitions that need a phonon. These are the optical run's main settings.

```
ENCUT = 600
NBANDS = 457
ISMEAR = 0
SIGMA = 0.1
ISPIN = 2
LDAU = True
LDAUL = -1 -1 2 2
LDAUU = 0.0 0.0 2.0 2.5
METAGGA = R2SCAN
LUSE_VDW = True
BPARAM = 11.95
CPARAM = 0.0093
ICHARG = 11
LOPTICS = True
OMEGAMAX = 120
NEDOS = 12001
CSHIFT = 1e-06
```

#### Convergence

On the 2×2×1 mesh VASP's real part begins with the static tensor:

```
  frequency dependent      REAL DIELECTRIC FUNCTION (independent particle, no local field effects) density-density
     E(ev)        X           Y           Z
    0.000000    2.759981    2.824999    2.852694
```

On the 3×3×1 mesh VASP's real part begins with the static tensor:

```
  frequency dependent      REAL DIELECTRIC FUNCTION (independent particle, no local field effects) density-density
     E(ev)        X           Y           Z
    0.000000    2.740594    2.806857    2.852160
```

| Mesh | Distinct points | Bands | Complete to (eV) | Least direct gap (eV) | ε₁(0) along x | Along y | Along z | Mean |
| --- | --- | --- | --- | --- | --- | --- | --- | --- |
| 2×2×1 | 4 | 464 | 26.15 | 1.241 | 2.760 | 2.825 | 2.853 | 2.812 |
| 3×3×1 | 5 | 464 | 26.15 | 1.241 | 2.740 | 2.807 | 2.852 | 2.800 |

A run is complete up to its top band's lowest level, measured from the valence top. VASP rounds the number of bands up to suit its processors, so two meshes can have unlike numbers. The finer mesh is the one used from here on. As a check, the static limit was also summed directly from the dipoles at the mesh's points, as ε = 1 + (8π e²/V) Σ w r²/ΔE, where r² is the squared dipole as a mean over x, y and z, with e² = 14.400 eV Å, V = 566.56 Å³ and w each point's weight with its spins. That gives 2.800, against 2.800 from VASP. Up to 24 eV, where both runs are complete, this sum is 2.689 on the coarser mesh and 2.677 on the finer. The table shows how this sum and the oscillator strengths build up with the transitions' energy.

| Up to (eV) | ε₁(0) so far | Electrons' worth of strength |
| --- | --- | --- |
| 2 | 1.028 | 0.04 |
| 3 | 1.210 | 0.45 |
| 4 | 1.268 | 0.74 |
| 5 | 1.319 | 1.17 |
| 6 | 1.375 | 1.87 |
| 7 | 1.463 | 3.42 |
| 8 | 1.584 | 6.23 |
| 9 | 1.743 | 10.98 |
| 10 | 1.881 | 16.06 |
| 12 | 2.067 | 25.22 |
| 14 | 2.201 | 34.54 |
| 16 | 2.337 | 47.13 |
| 18 | 2.450 | 60.51 |
| 20 | 2.552 | 75.54 |
| 22 | 2.626 | 88.85 |
| 24 | 2.677 | 99.96 |
| 26 | 2.715 | 109.62 |
| 28 | 2.741 | 117.56 |
| 30 | 2.760 | 124.08 |
| all | 2.800 | 161.56 |

A complete set of bands would give about the cell's 524 electrons, so 362 are missing, all in transitions above 26.15 eV. One electron's strength at the energy ΔE adds (4π e² ħ²/mV)/ΔE² = 2.43 eV²/ΔE² to the static permittivity. So the permittivity here is too low, by at most 362 × 2.43/26.15² = 1.29, and by less as far as those transitions lie higher.

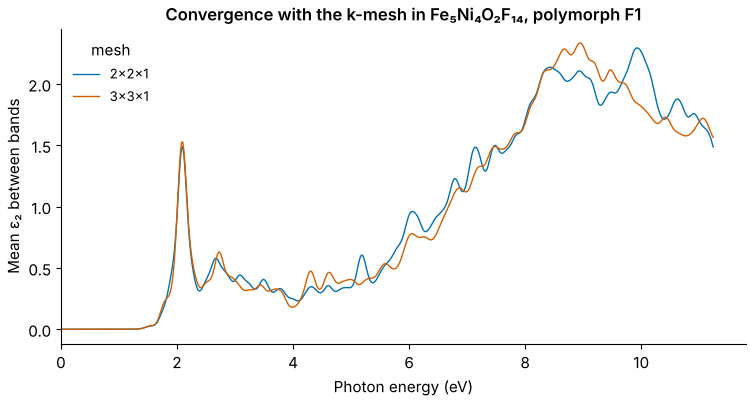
Ordering F1-718 (P1). The mean ε₂ of transitions between bands on each k-mesh, as calculated, with no shift and no further smoothing.

#### The gap

The band edges were sought on the finer mesh and in a further run at the held density, at Γ and at the points where the band edges lay without a U. These are VASP's levels in eV round the gap, where the edges and the least direct gap lie.

```
 spin component 2
 k-point     1 :       0.0000    0.0000    0.0000
  band No.  band energies     occupation
    233       4.5444      1.00000
    234       4.6473      1.00000
    235       5.8884      0.00000
    236       6.2017      0.00000
```

So r²SCAN+rVV10+U has the valence top at Γ, spin 2 and the conduction bottom at Γ, spin 2, and its gap is 5.8884 − 4.6473 = 1.241 eV. The least direct gap is 1.241 eV, at Γ, spin 2.

A semilocal functional tends to make gaps too narrow, so the levels were calculated again in the hybrid HSE06, with no U. A gap needs fewer k-points than a spectrum does. It was run at 500 eV on a 2×2×1 mesh, with the points where the band edges lay without a U added at no weight where the mesh lacks them. r²SCAN+U was run first with the same settings and no rVV10, to give the starting orbitals and a gap to compare with.

```
 spin component 1
 k-point     1 :       0.0000    0.0000    0.0000
  band No.  band energies     occupation
    289       2.9103      1.00000
    290       3.0485      1.00000
    291       6.1904      0.00000
    292       7.0868      0.00000
 k-point     2 :       0.5000    0.0000    0.0000
  band No.  band energies     occupation
    289       2.7747      1.00000
    290       3.0604      1.00000
    291       8.3113      0.00000
    292       8.6053      0.00000
 k-point     3 :       0.0000    0.5000    0.0000
  band No.  band energies     occupation
    289       2.8311      1.00000
    290       3.0806      1.00000
    291       8.2634      0.00000
    292       8.5422      0.00000
 k-point     4 :       0.5000    0.5000    0.0000
  band No.  band energies     occupation
    289       2.7562      1.00000
    290       3.0762      1.00000
    291       8.3078      0.00000
    292       8.8605      0.00000
 spin component 2
 k-point     1 :       0.0000    0.0000    0.0000
  band No.  band energies     occupation
    233       4.5394      1.00000
    234       4.6399      1.00000
    235       5.8865      0.00000
    236       6.2372      0.00000
 k-point     2 :       0.5000    0.0000    0.0000
  band No.  band energies     occupation
    233       4.4525      1.00000
    234       4.4648      1.00000
    235       5.9042      0.00000
    236       6.1149      0.00000
 k-point     3 :       0.0000    0.5000    0.0000
  band No.  band energies     occupation
    233       4.4532      1.00000
    234       4.4652      1.00000
    235       5.8982      0.00000
    236       6.1504      0.00000
 k-point     4 :       0.5000    0.5000    0.0000
  band No.  band energies     occupation
    233       4.5356      1.00000
    234       4.6343      1.00000
    235       5.8905      0.00000
    236       6.1864      0.00000
```

Its gap is 5.8865 − 4.6399 = 1.247 eV, and its least direct gap among these few points 1.247 eV. The hybrid then took these settings and cycles.

```
ENCUT = 500
NBANDS = 304
ISPIN = 2
GGA = PE
LHFCALC = True
HFSCREEN = 0.20787
PRECFOCK = Fast
```

```
       N       E                     dE             d eps       ncg     rms          rms(c)
DAV:   1    -0.398485703325E+03   -0.39849E+03   -0.43209E+00  8704   0.250E+01    0.140E+00
DAV:   2    -0.398557245281E+03   -0.71542E-01   -0.68379E-01  9136   0.119E+01    0.101E+00
DAV:   3    -0.398564985798E+03   -0.77405E-02   -0.13550E-01  9240   0.487E+00    0.773E-01
DAV:   4    -0.398566951034E+03   -0.19652E-02   -0.31670E-02  7864   0.231E+00    0.576E-01
DAV:   5    -0.398567277684E+03   -0.32665E-03   -0.83684E-03  5600   0.116E+00    0.427E-01
DAV:   6    -0.398567168114E+03    0.10957E-03   -0.18518E-03  3600   0.704E-01    0.327E-01
DAV:   7    -0.398567082518E+03    0.85595E-04   -0.14219E-03  3304   0.481E-01
   1 F= -.39856708E+03 E0= -.39856708E+03  d E =-.746535E-25  mag=    56.0000
```

These are its levels at every point that was run.

```
 spin component 1
 k-point     1 :       0.0000    0.0000    0.0000
  band No.  band energies     occupation
    289       2.0946      1.00000
    290       2.2795      1.00000
    291       6.6053      0.00000
    292       7.5357      0.00000
 k-point     2 :       0.5000    0.0000    0.0000
  band No.  band energies     occupation
    289       1.9378      1.00000
    290       2.2553      1.00000
    291       8.7498      0.00000
    292       9.0586      0.00000
 k-point     3 :       0.0000    0.5000    0.0000
  band No.  band energies     occupation
    289       1.9870      1.00000
    290       2.2702      1.00000
    291       8.6954      0.00000
    292       8.9954      0.00000
 k-point     4 :       0.5000    0.5000    0.0000
  band No.  band energies     occupation
    289       1.9305      1.00000
    290       2.3079      1.00000
    291       8.7276      0.00000
    292       9.3191      0.00000
 spin component 2
 k-point     1 :       0.0000    0.0000    0.0000
  band No.  band energies     occupation
    233       3.6095      1.00000
    234       3.7053      1.00000
    235       6.0242      0.00000
    236       6.6333      0.00000
 k-point     2 :       0.5000    0.0000    0.0000
  band No.  band energies     occupation
    233       3.5081      1.00000
    234       3.5262      1.00000
    235       6.0459      0.00000
    236       6.4509      0.00000
 k-point     3 :       0.0000    0.5000    0.0000
  band No.  band energies     occupation
    233       3.5279      1.00000
    234       3.5552      1.00000
    235       6.0370      0.00000
    236       6.4756      0.00000
 k-point     4 :       0.5000    0.5000    0.0000
  band No.  band energies     occupation
    233       3.6061      1.00000
    234       3.7004      1.00000
    235       6.0315      0.00000
    236       6.5889      0.00000
```

The valence top lies at Γ in spin 2 and the conduction bottom at Γ in spin 2, so the gap is 6.0242 − 3.7053 = 2.319 eV. Among these points the least direct gap is 2.319 eV, at Γ. At the same settings the hybrid thus changes the gap by +1.072 eV. Those settings, with no rVV10, a lower cutoff and fewer points, take the gap from r²SCAN+rVV10+U's 1.241 to 1.247 eV, which no error bar here covers. Against the gap of the spectrum's own bands, HSE06's lies 2.3189 − 1.2411 = 1.0778 eV higher. Moving all their empty levels up by that puts their least direct gap at 1.241 + 1.078 = 2.32 eV.

HSE06's gap in this composition was used in choosing U, so the two gaps aren't independent.

These are the gaps within each spin, from the levels of those two runs.

| Spin | r²SCAN+U (eV) | HSE06 (eV) | Change |
| --- | --- | --- | --- |
| 1 | 3.110 | 4.297 | +1.187 |
| 2 | 1.247 | 2.319 | +1.072 |

For an error bar both were run again on a 1×1×1 mesh. First r²SCAN+U, then HSE06:

```
 spin component 2
 k-point     2 :       0.5000    0.0000    0.0000
  band No.  band energies     occupation
    233       4.4131      1.00000
    234       4.5983      1.00000
    235       5.8836      0.00000
    236       6.1934      0.00000
 spin component 2
 k-point     1 :       0.0000    0.0000    0.0000
  band No.  band energies     occupation
    233       4.5769      1.00000
    234       4.5972      1.00000
    235       5.8748      0.00000
    236       6.1848      0.00000
```

```
 spin component 2
 k-point     2 :       0.5000    0.0000    0.0000
  band No.  band energies     occupation
    233       3.6514      1.00000
    234       3.7257      1.00000
    235       6.0206      0.00000
    236       6.4935      0.00000
```

Here the gaps are 5.8748 − 4.5983 = 1.276 eV and 6.0206 − 3.7257 = 2.295 eV, so the hybrid's change is +1.018 eV. HSE06's gaps on the two meshes differ by |2.3189 − 2.2949| = 0.0240 eV.

Spin–orbit coupling was left out, since without a U no p, d or f shell of arsenic or a heavier element makes up 5% of either band edge.

#### Which transitions are allowed

A transition's oscillator strength along an axis is f = ΔE |r|² / (ħ²/2m), with r the dipole between its two states, read from VASP's file WAVEDER. It is added up over degenerate levels, for one spin. ħ²/2m is 3.810 eV Å². Here and below, physical constants are CODATA's. V1 is the highest filled band and C1 the lowest empty one. Here a transition counts as allowed if f reaches 0.05 along some axis, as forbidden if it stays under 0.001, and as weak in between. These are the lowest at the points of the further run, among those from at most the 11 highest filled bands to at most the 7 lowest empty ones, with r²SCAN+rVV10+U's own energies.

At Γ:

| ΔE (eV) | Spin | From | To | r² along x, y, z (Å²) | f along x | f along y | f along z | Kind |
| --- | --- | --- | --- | --- | --- | --- | --- | --- |
| 1.241 | 2 | V1 (Fe d 98%) | C1 (Ni d 73% and Fe d 19%) | 0.0000, 0.0000, 0.0000 | 0.0000 | 0.0000 | 0.0000 | forbidden |
| 1.344 | 2 | V2 (Fe d 98%) | C1 (Ni d 73% and Fe d 19%) | 0.0010, 0.0006, 0.0006 | 0.0003 | 0.0002 | 0.0002 | forbidden |
| 1.554 | 2 | V1 (Fe d 98%) | C2 (Fe d 76% and Ni d 19%) | 0.0000, 0.0000, 0.0000 | 0.0000 | 0.0000 | 0.0000 | forbidden |
| 1.560 | 2 | V3 (Fe d 87%) | C1 (Ni d 73% and Fe d 19%) | 0.0001, 0.0024, 0.0012 | 0.0000 | 0.0010 | 0.0005 | forbidden |
| 1.616 | 2 | V4 (Fe d 96%) | C1 (Ni d 73% and Fe d 19%) | 0.0002, 0.0001, 0.0001 | 0.0001 | 0.0001 | 0.0000 | forbidden |
| 1.633 | 2 | V5 (Fe d 96%) | C1 (Ni d 73% and Fe d 19%) | 0.0001, 0.0000, 0.0000 | 0.0000 | 0.0000 | 0.0000 | forbidden |
| 1.637 | 2 | V1 (Fe d 98%) | C3 (Fe d 55% and Ni d 35%) | 0.0000, 0.0000, 0.0000 | 0.0000 | 0.0000 | 0.0000 | forbidden |
| 1.657 | 2 | V2 (Fe d 98%) | C2 (Fe d 76% and Ni d 19%) | 0.0000, 0.0000, 0.0000 | 0.0000 | 0.0000 | 0.0000 | forbidden |
| 1.674 | 2 | V6 (Fe d 96%) | C1 (Ni d 73% and Fe d 19%) | 0.0002, 0.0004, 0.0006 | 0.0001 | 0.0002 | 0.0003 | forbidden |
| 1.679 | 2 | V1 (Fe d 98%) | C4 (Fe d 85% and Ni d 11%) | 0.0001, 0.0000, 0.0001 | 0.0001 | 0.0000 | 0.0000 | forbidden |
| 1.699 | 2 | V7 (Fe d 96%) | C1 (Ni d 73% and Fe d 19%) | 0.0009, 0.0002, 0.0003 | 0.0004 | 0.0001 | 0.0001 | forbidden |
| 1.740 | 2 | V2 (Fe d 98%) | C3 (Fe d 55% and Ni d 35%) | 0.0000, 0.0002, 0.0000 | 0.0000 | 0.0001 | 0.0000 | forbidden |

At (0.5, 0, 0):

| ΔE (eV) | Spin | From | To | r² along x, y, z (Å²) | f along x | f along y | f along z | Kind |
| --- | --- | --- | --- | --- | --- | --- | --- | --- |
| 1.432 | 2 | V1 (Fe d 95%) | C1 (Ni d 75% and Fe d 18%) | 0.0000, 0.0000, 0.0000 | 0.0000 | 0.0000 | 0.0000 | forbidden |
| 1.445 | 2 | V2 (Fe d 95%) | C1 (Ni d 75% and Fe d 18%) | 0.0000, 0.0000, 0.0002 | 0.0000 | 0.0000 | 0.0001 | forbidden |
| 1.529 | 2 | V3 (Fe d 95%) | C1 (Ni d 75% and Fe d 18%) | 0.0006, 0.0006, 0.0005 | 0.0003 | 0.0003 | 0.0002 | forbidden |
| 1.559 | 2 | V4 (Fe d 95%) | C1 (Ni d 75% and Fe d 18%) | 0.0021, 0.0056, 0.0017 | 0.0009 | 0.0023 | 0.0007 | weak |
| 1.571 | 2 | V5 (Fe d 88%) | C1 (Ni d 75% and Fe d 18%) | 0.0002, 0.0012, 0.0012 | 0.0001 | 0.0005 | 0.0005 | forbidden |
| 1.617 | 2 | V1 (Fe d 95%) | C2 (Fe d 50% and Ni d 44%) | 0.0003, 0.0004, 0.0003 | 0.0001 | 0.0002 | 0.0001 | forbidden |
| 1.623 | 2 | V6 (Fe d 96%) | C1 (Ni d 75% and Fe d 18%) | 0.0001, 0.0002, 0.0001 | 0.0001 | 0.0001 | 0.0000 | forbidden |
| 1.630 | 2 | V2 (Fe d 95%) | C2 (Fe d 50% and Ni d 44%) | 0.0010, 0.0004, 0.0018 | 0.0004 | 0.0002 | 0.0008 | forbidden |
| 1.665 | 2 | V7 (Fe d 96%) | C1 (Ni d 75% and Fe d 18%) | 0.0000, 0.0001, 0.0002 | 0.0000 | 0.0000 | 0.0001 | forbidden |
| 1.667 | 2 | V8 (Fe d 96%) | C1 (Ni d 75% and Fe d 18%) | 0.0001, 0.0002, 0.0002 | 0.0000 | 0.0001 | 0.0001 | forbidden |
| 1.714 | 2 | V3 (Fe d 95%) | C2 (Fe d 50% and Ni d 44%) | 0.0005, 0.0006, 0.0006 | 0.0002 | 0.0003 | 0.0003 | forbidden |
| 1.744 | 2 | V4 (Fe d 95%) | C2 (Fe d 50% and Ni d 44%) | 0.0004, 0.0012, 0.0004 | 0.0002 | 0.0006 | 0.0002 | forbidden |

The lowest transition, at Γ, goes from Fe d 98% to Ni d 73% and Fe d 19%. It is forbidden. The lowest allowed one at the points listed lies 0.632 eV higher, at Γ.

#### The spectrum

These are rows of VASP's imaginary part, every 0.1 eV and then every 0.5, on the 3×3×1 mesh, from just under the gap, before any shift.

```
  frequency dependent IMAGINARY DIELECTRIC FUNCTION (independent particle, no local field effects) density-density
     E(ev)      X         Y         Z
    1.000000    0.000000    0.000000    0.000000
    1.100000    0.000003    0.000004    0.000002
    1.200000    0.000144    0.000221    0.000084
    1.300000    0.001593    0.002366    0.000787
    1.400000    0.008040    0.012776    0.002822
    1.500000    0.020945    0.039674    0.008066
    1.600000    0.025799    0.051724    0.023131
    1.700000    0.041203    0.224707    0.083389
    1.800000    0.070599    0.445052    0.212118
    1.900000    0.212695    0.362390    0.440968
    2.000000    0.813952    0.499348    1.458650
    2.100000    1.289881    0.713912    2.540542
    2.200000    0.618736    0.677540    1.283638
    2.300000    0.306393    0.533185    0.567393
    2.400000    0.277635    0.397461    0.361137
    2.500000    0.316755    0.456757    0.371600
    2.600000    0.338095    0.439059    0.507775
    2.700000    0.402853    0.411713    1.035931
    2.800000    0.374895    0.404640    0.827249
    2.900000    0.363214    0.405731    0.532216
    3.000000    0.331166    0.440996    0.440932
    3.100000    0.256953    0.426513    0.333012
    3.200000    0.229921    0.357982    0.372425
    3.300000    0.201874    0.457533    0.306501
    3.400000    0.179765    0.559900    0.304130
    3.500000    0.206976    0.473179    0.339691
    3.600000    0.241401    0.337905    0.364694
    3.700000    0.267463    0.316609    0.406790
    3.800000    0.284238    0.262030    0.377393
    3.900000    0.220508    0.210055    0.221825
    4.000000    0.181042    0.216100    0.140551
    4.100000    0.238709    0.211720    0.203957
    4.200000    0.294832    0.336531    0.373052
    4.300000    0.391029    0.656006    0.364523
    4.400000    0.411038    0.477472    0.231805
    4.500000    0.398608    0.369531    0.291141
    4.600000    0.471876    0.509944    0.387678
    4.700000    0.411801    0.479973    0.348164
    4.800000    0.360511    0.395784    0.378963
    4.900000    0.381257    0.411902    0.392035
    5.000000    0.421993    0.437556    0.355012
    5.100000    0.429375    0.373344    0.320205
    5.200000    0.439672    0.367727    0.339344
    5.300000    0.444567    0.423169    0.381720
    5.400000    0.452237    0.428889    0.383745
    5.500000    0.507627    0.500601    0.467671
    5.600000    0.539078    0.502008    0.566923
    5.700000    0.551708    0.464446    0.474873
    5.800000    0.569772    0.537425    0.427302
    5.900000    0.656358    0.672751    0.558179
    6.000000    0.745829    0.921614    0.624345
    6.100000    0.746247    0.959453    0.604812
    6.200000    0.763365    0.924291    0.568263
    6.300000    0.724294    0.881033    0.624927
    6.400000    0.645178    0.828426    0.715333
    6.500000    0.685644    0.947207    0.795879
    6.600000    0.798021    1.046033    0.918944
    6.700000    0.877913    1.059564    1.144626
    6.800000    0.958363    1.116676    1.298966
    6.900000    1.020526    1.137931    1.282659
    7.000000    1.059083    1.047012    1.256738
    7.100000    1.285889    1.116331    1.281394
    7.200000    1.397487    1.309560    1.281767
    7.300000    1.334183    1.323690    1.362567
    7.400000    1.410636    1.386157    1.554207
    7.500000    1.468378    1.393426    1.602560
    7.600000    1.427930    1.400353    1.572063
    7.700000    1.412275    1.446709    1.632124
    7.800000    1.539047    1.574166    1.648480
    7.900000    1.669007    1.601695    1.537115
    8.000000    1.777426    1.670117    1.599885
    8.100000    1.896898    1.821006    1.742634
    8.200000    2.000641    1.912466    1.855525
    8.300000    2.145081    2.081460    2.024570
    8.400000    2.023016    2.120134    2.199878
    8.500000    2.031840    2.197229    2.204475
    8.600000    2.144627    2.359075    2.223442
    8.700000    2.269207    2.450381    2.133563
    8.800000    2.289967    2.412712    2.028410
    8.900000    2.374010    2.422140    2.158877
    9.000000    2.366084    2.399097    2.166753
    9.100000    2.229141    2.327495    2.017930
    9.200000    2.222423    2.140815    2.140841
    9.300000    2.111846    1.991274    2.038666
    9.400000    2.182988    2.024032    2.009302
    9.500000    2.233005    2.057341    2.022427
    9.600000    2.135238    1.947522    1.971705
    9.700000    2.102854    1.958658    1.958007
    9.800000    2.028250    1.944581    1.837706
    9.900000    1.977223    1.840085    1.740323
   10.000000    1.948761    1.836225    1.672507
   10.100000    1.901367    1.853598    1.568868
   10.200000    1.830876    1.799729    1.499154
   10.300000    1.797448    1.774519    1.477068
   10.400000    1.835022    1.818209    1.530284
   10.500000    1.737841    1.728382    1.566179
   10.600000    1.615491    1.717589    1.495604
   10.700000    1.610831    1.695793    1.453085
   10.800000    1.617485    1.629423    1.506648
   10.900000    1.660165    1.687387    1.512743
   11.000000    1.687610    1.837682    1.551933
   11.100000    1.694076    1.870881    1.564811
   11.200000    1.609823    1.690647    1.516575
   11.500000    1.498606    1.639581    1.436702
   12.000000    1.469361    1.506874    1.217020
   12.500000    1.355557    1.326390    1.331307
   13.000000    1.365563    1.335552    1.474166
   13.500000    1.383510    1.320388    1.445474
   14.000000    1.456870    1.530466    1.330357
   14.500000    1.662033    1.651973    1.526444
   15.000000    1.578990    1.692214    1.422492
   15.500000    1.623024    1.705995    1.542333
   16.000000    1.605071    1.689386    1.593551
   16.500000    1.563180    1.568449    1.420165
   17.000000    1.476591    1.468390    1.351891
   17.500000    1.471558    1.445954    1.453395
   18.000000    1.552495    1.513965    1.596618
   18.500000    1.562226    1.516929    1.584678
   19.000000    1.546220    1.520961    1.578673
   19.500000    1.445216    1.445123    1.617174
   20.000000    1.312870    1.335705    1.428614
   20.500000    1.261337    1.211957    1.529583
   21.000000    1.222942    1.198606    1.333500
   21.500000    1.051099    1.091304    1.194796
   22.000000    1.009510    1.005834    1.035435
   22.500000    0.971732    0.944173    0.999122
   23.000000    0.922509    0.930773    0.930216
   23.500000    0.878815    0.860106    0.851997
```

Every transition under 30 eV was moved up by the 1.078 eV that brings the gap to HSE06's, with its dipole kept, and ε₁ was found again. That takes the mean static permittivity from 2.80 to 2.58, with principal values from 2.47 to 2.70.

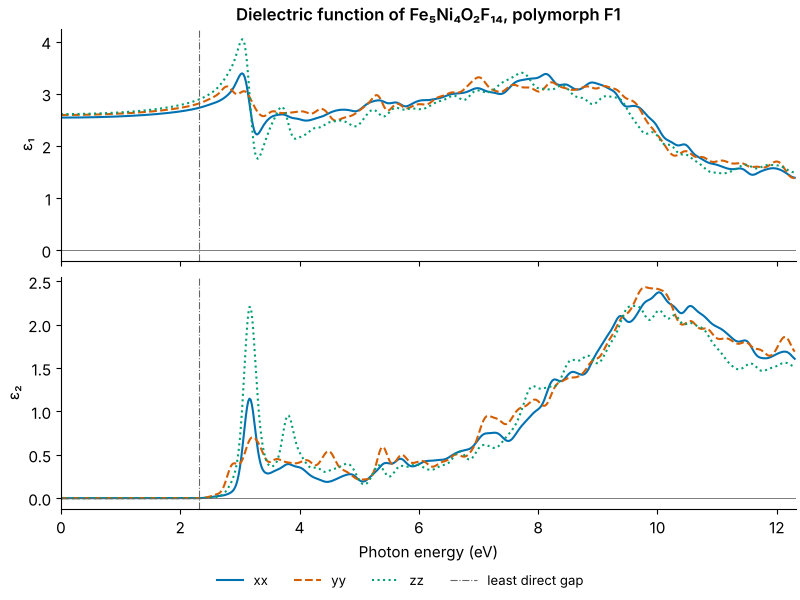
Ordering F1-718 (P1). The real (top) and imaginary (bottom) diagonal parts of the dielectric tensor from independent transitions in r²SCAN+rVV10+U, moved up by 1.08 eV to HSE06's gap, smoothed by 0.05 eV.

The table gives the tensor that results, in the axes above, each value as a mean over 0.02 eV. The complex index is n + ik = √ε, the absorption coefficient is α = 4πk/λ, and the reflectance face on is |(√ε − 1)/(√ε + 1)|². In the table n, k and α are those of the mean of the tensor's diagonal, and R is the mean over its three principal polarisations.

| Energy (eV) | ε₁ xx | ε₁ yy | ε₁ zz | ε₁ xy | ε₁ xz | ε₁ yz | ε₂ xx | ε₂ yy | ε₂ zz | ε₂ xy | ε₂ xz | ε₂ yz | n | k | α (1/µm) | R (%) |
| --- | --- | --- | --- | --- | --- | --- | --- | --- | --- | --- | --- | --- | --- | --- | --- | --- |
| 0.0 | 2.54 | 2.59 | 2.61 | -0.01 | 0.10 | -0.05 | 0.00 | 0.00 | 0.00 | 0.00 | 0.00 | 0.00 | 1.607 | 0.000 | 0.00 | 5.4 |
| 0.5 | 2.55 | 2.60 | 2.62 | -0.01 | 0.10 | -0.06 | 0.00 | 0.00 | 0.00 | 0.00 | 0.00 | 0.00 | 1.609 | 0.000 | 0.00 | 5.4 |
| 1.0 | 2.57 | 2.62 | 2.64 | -0.01 | 0.10 | -0.06 | 0.00 | 0.00 | 0.00 | 0.00 | 0.00 | 0.00 | 1.615 | 0.000 | 0.00 | 5.5 |
| 1.4 | 2.59 | 2.65 | 2.68 | -0.01 | 0.11 | -0.06 | 0.00 | 0.00 | 0.00 | 0.00 | 0.00 | 0.00 | 1.625 | 0.000 | 0.00 | 5.7 |
| 1.5 | 2.60 | 2.66 | 2.69 | -0.02 | 0.12 | -0.06 | 0.00 | 0.00 | 0.00 | 0.00 | 0.00 | 0.00 | 1.628 | 0.000 | 0.00 | 5.7 |
| 1.6 | 2.61 | 2.67 | 2.70 | -0.02 | 0.12 | -0.07 | 0.00 | 0.00 | 0.00 | 0.00 | 0.00 | 0.00 | 1.631 | 0.000 | 0.00 | 5.8 |
| 1.7 | 2.62 | 2.68 | 2.72 | -0.02 | 0.13 | -0.07 | 0.00 | 0.00 | 0.00 | 0.00 | 0.00 | 0.00 | 1.635 | 0.000 | 0.00 | 5.8 |
| 1.8 | 2.63 | 2.69 | 2.74 | -0.02 | 0.13 | -0.07 | 0.00 | 0.00 | 0.00 | 0.00 | 0.00 | 0.00 | 1.640 | 0.000 | 0.00 | 5.9 |
| 1.9 | 2.64 | 2.71 | 2.76 | -0.03 | 0.14 | -0.07 | 0.00 | 0.00 | 0.00 | 0.00 | 0.00 | 0.00 | 1.645 | 0.000 | 0.00 | 5.9 |
| 2.0 | 2.66 | 2.73 | 2.78 | -0.03 | 0.15 | -0.07 | 0.00 | 0.00 | 0.00 | 0.00 | 0.00 | 0.00 | 1.650 | 0.000 | 0.00 | 6.0 |
| 2.1 | 2.68 | 2.75 | 2.81 | -0.04 | 0.15 | -0.08 | 0.00 | 0.00 | 0.00 | 0.00 | 0.00 | 0.00 | 1.657 | 0.000 | 0.00 | 6.1 |
| 2.2 | 2.70 | 2.77 | 2.84 | -0.04 | 0.17 | -0.08 | 0.00 | 0.00 | 0.00 | 0.00 | 0.00 | 0.00 | 1.665 | 0.000 | 0.00 | 6.2 |
| 2.3 | 2.72 | 2.81 | 2.88 | -0.05 | 0.18 | -0.08 | 0.00 | 0.00 | 0.00 | 0.00 | 0.00 | 0.00 | 1.675 | 0.000 | 0.00 | 6.4 |
| 2.4 | 2.76 | 2.85 | 2.93 | -0.06 | 0.19 | -0.09 | 0.00 | 0.00 | 0.00 | 0.00 | 0.00 | 0.00 | 1.687 | 0.001 | 0.02 | 6.5 |
| 2.5 | 2.79 | 2.90 | 2.99 | -0.09 | 0.22 | -0.09 | 0.01 | 0.02 | 0.00 | -0.01 | 0.00 | 0.00 | 1.702 | 0.003 | 0.08 | 6.7 |
| 2.6 | 2.83 | 2.96 | 3.08 | -0.10 | 0.24 | -0.08 | 0.02 | 0.04 | 0.01 | -0.02 | 0.00 | 0.00 | 1.720 | 0.007 | 0.20 | 7.0 |
| 2.7 | 2.89 | 3.07 | 3.21 | -0.11 | 0.29 | -0.06 | 0.03 | 0.07 | 0.03 | -0.02 | -0.01 | 0.02 | 1.748 | 0.012 | 0.32 | 7.4 |
| 2.8 | 2.97 | 3.18 | 3.38 | -0.14 | 0.38 | -0.06 | 0.05 | 0.29 | 0.11 | -0.02 | 0.00 | 0.14 | 1.783 | 0.042 | 1.18 | 7.9 |
| 2.9 | 3.11 | 2.99 | 3.59 | -0.21 | 0.51 | -0.27 | 0.08 | 0.43 | 0.24 | -0.03 | 0.03 | 0.25 | 1.799 | 0.070 | 2.05 | 8.2 |
| 3.0 | 3.39 | 3.00 | 3.99 | -0.38 | 0.83 | -0.61 | 0.28 | 0.36 | 0.56 | -0.12 | 0.22 | 0.12 | 1.864 | 0.108 | 3.29 | 9.1 |
| 3.1 | 3.37 | 3.08 | 4.08 | -0.38 | 0.86 | -0.72 | 1.01 | 0.56 | 1.85 | -0.56 | 1.11 | -0.49 | 1.897 | 0.301 | 9.44 | 10.4 |
| 3.2 | 2.40 | 2.84 | 2.22 | 0.18 | -0.47 | -0.03 | 1.21 | 0.73 | 2.38 | -0.69 | 1.40 | -0.79 | 1.638 | 0.440 | 14.27 | 10.7 |
| 3.3 | 2.17 | 2.64 | 1.65 | 0.34 | -0.82 | 0.30 | 0.49 | 0.66 | 1.03 | -0.32 | 0.32 | -0.34 | 1.487 | 0.244 | 8.17 | 6.7 |
| 3.4 | 2.41 | 2.54 | 2.01 | 0.29 | -0.40 | 0.19 | 0.29 | 0.49 | 0.50 | -0.19 | -0.06 | -0.05 | 1.530 | 0.139 | 4.80 | 4.8 |
| 3.5 | 2.54 | 2.66 | 2.34 | 0.25 | -0.13 | 0.00 | 0.28 | 0.40 | 0.35 | -0.11 | -0.07 | 0.00 | 1.589 | 0.107 | 3.81 | 5.4 |
| 3.6 | 2.59 | 2.66 | 2.57 | 0.21 | 0.02 | -0.07 | 0.33 | 0.46 | 0.38 | -0.09 | -0.03 | -0.06 | 1.619 | 0.120 | 4.38 | 5.8 |
| 3.7 | 2.61 | 2.62 | 2.83 | 0.17 | 0.19 | -0.12 | 0.35 | 0.43 | 0.61 | -0.08 | 0.11 | -0.12 | 1.645 | 0.141 | 5.27 | 6.2 |
| 3.8 | 2.57 | 2.64 | 2.49 | 0.19 | 0.05 | -0.05 | 0.41 | 0.41 | 1.07 | -0.10 | 0.37 | -0.23 | 1.614 | 0.195 | 7.52 | 6.4 |
| 3.9 | 2.53 | 2.64 | 2.09 | 0.20 | -0.14 | 0.03 | 0.37 | 0.40 | 0.73 | -0.07 | 0.26 | -0.16 | 1.563 | 0.159 | 6.30 | 5.5 |
| 4.0 | 2.51 | 2.67 | 2.17 | 0.22 | -0.14 | 0.02 | 0.36 | 0.41 | 0.52 | -0.07 | 0.21 | -0.15 | 1.572 | 0.137 | 5.54 | 5.3 |
| 4.1 | 2.48 | 2.66 | 2.21 | 0.26 | -0.17 | 0.05 | 0.31 | 0.45 | 0.41 | 0.01 | 0.13 | -0.10 | 1.569 | 0.124 | 5.15 | 5.2 |
| 4.2 | 2.50 | 2.60 | 2.32 | 0.17 | -0.11 | -0.02 | 0.25 | 0.41 | 0.33 | 0.08 | 0.09 | -0.06 | 1.575 | 0.105 | 4.47 | 5.2 |
| 4.3 | 2.54 | 2.69 | 2.35 | 0.14 | -0.11 | -0.06 | 0.22 | 0.37 | 0.37 | 0.05 | 0.11 | -0.13 | 1.592 | 0.100 | 4.37 | 5.4 |
| 4.4 | 2.57 | 2.72 | 2.38 | 0.12 | -0.10 | -0.05 | 0.19 | 0.49 | 0.29 | 0.06 | 0.06 | -0.18 | 1.602 | 0.101 | 4.52 | 5.5 |
| 4.5 | 2.63 | 2.58 | 2.46 | 0.09 | -0.04 | 0.01 | 0.19 | 0.57 | 0.32 | 0.04 | 0.06 | -0.24 | 1.604 | 0.112 | 5.11 | 5.6 |
| 4.6 | 2.68 | 2.46 | 2.47 | 0.07 | -0.03 | 0.10 | 0.21 | 0.43 | 0.34 | 0.01 | 0.10 | -0.19 | 1.595 | 0.102 | 4.77 | 5.5 |
| 4.7 | 2.70 | 2.53 | 2.49 | 0.08 | -0.04 | 0.09 | 0.25 | 0.33 | 0.37 | -0.03 | 0.14 | -0.15 | 1.607 | 0.099 | 4.70 | 5.6 |
| 4.8 | 2.69 | 2.55 | 2.45 | 0.11 | -0.09 | 0.11 | 0.27 | 0.30 | 0.41 | -0.06 | 0.17 | -0.15 | 1.605 | 0.102 | 4.97 | 5.6 |
| 4.9 | 2.66 | 2.59 | 2.36 | 0.19 | -0.17 | 0.14 | 0.28 | 0.25 | 0.35 | -0.06 | 0.15 | -0.11 | 1.596 | 0.092 | 4.57 | 5.5 |
| 5.0 | 2.67 | 2.68 | 2.40 | 0.24 | -0.19 | 0.13 | 0.20 | 0.21 | 0.19 | 0.02 | 0.06 | -0.06 | 1.608 | 0.062 | 3.14 | 5.5 |
| 5.1 | 2.78 | 2.75 | 2.56 | 0.19 | -0.16 | 0.08 | 0.19 | 0.22 | 0.14 | 0.07 | 0.03 | -0.04 | 1.644 | 0.056 | 2.89 | 6.0 |
| 5.2 | 2.85 | 2.87 | 2.70 | 0.21 | -0.14 | 0.05 | 0.26 | 0.22 | 0.23 | 0.05 | 0.01 | -0.07 | 1.677 | 0.071 | 3.74 | 6.5 |
| 5.3 | 2.88 | 3.03 | 2.67 | 0.28 | -0.12 | 0.06 | 0.31 | 0.42 | 0.40 | 0.17 | -0.01 | -0.12 | 1.694 | 0.112 | 6.03 | 6.8 |
| 5.4 | 2.86 | 2.77 | 2.53 | 0.07 | -0.10 | 0.14 | 0.41 | 0.66 | 0.33 | 0.33 | -0.02 | -0.14 | 1.655 | 0.142 | 7.75 | 6.5 |
| 5.5 | 2.80 | 2.65 | 2.64 | -0.08 | -0.11 | 0.20 | 0.40 | 0.41 | 0.22 | 0.14 | -0.01 | -0.06 | 1.645 | 0.104 | 5.80 | 6.1 |
| 5.6 | 2.85 | 2.82 | 2.75 | -0.01 | -0.12 | 0.15 | 0.41 | 0.39 | 0.31 | 0.03 | -0.08 | 0.03 | 1.679 | 0.110 | 6.27 | 6.6 |
| 5.7 | 2.79 | 2.78 | 2.69 | 0.06 | -0.02 | 0.09 | 0.48 | 0.53 | 0.39 | 0.03 | -0.11 | 0.01 | 1.666 | 0.139 | 8.05 | 6.5 |
| 5.8 | 2.75 | 2.70 | 2.70 | 0.05 | 0.03 | 0.12 | 0.39 | 0.45 | 0.35 | 0.06 | -0.05 | 0.01 | 1.652 | 0.120 | 7.05 | 6.2 |
| 5.9 | 2.82 | 2.77 | 2.72 | 0.06 | 0.02 | 0.11 | 0.36 | 0.40 | 0.39 | 0.04 | 0.00 | 0.05 | 1.669 | 0.114 | 6.83 | 6.4 |
| 6.0 | 2.87 | 2.81 | 2.70 | 0.08 | 0.00 | 0.07 | 0.39 | 0.43 | 0.39 | 0.07 | 0.02 | 0.07 | 1.675 | 0.120 | 7.27 | 6.6 |
| 6.1 | 2.88 | 2.78 | 2.71 | 0.04 | -0.02 | 0.04 | 0.43 | 0.43 | 0.35 | 0.10 | 0.02 | 0.07 | 1.675 | 0.120 | 7.43 | 6.6 |
| 6.2 | 2.88 | 2.82 | 2.77 | 0.02 | -0.01 | 0.02 | 0.43 | 0.35 | 0.32 | 0.06 | 0.01 | 0.05 | 1.685 | 0.109 | 6.83 | 6.7 |
| 6.3 | 2.90 | 2.93 | 2.85 | 0.03 | 0.00 | 0.01 | 0.44 | 0.38 | 0.35 | 0.03 | 0.02 | 0.05 | 1.705 | 0.114 | 7.31 | 7.0 |
| 6.4 | 2.93 | 2.95 | 2.87 | 0.06 | -0.01 | -0.02 | 0.44 | 0.42 | 0.38 | 0.02 | 0.04 | 0.05 | 1.713 | 0.121 | 7.88 | 7.1 |
| 6.5 | 2.98 | 3.01 | 2.93 | 0.07 | -0.04 | -0.06 | 0.47 | 0.44 | 0.40 | 0.03 | 0.04 | 0.00 | 1.729 | 0.125 | 8.25 | 7.3 |
| 6.6 | 3.00 | 3.03 | 2.98 | 0.07 | -0.06 | -0.02 | 0.52 | 0.52 | 0.50 | 0.03 | 0.02 | -0.07 | 1.739 | 0.147 | 9.81 | 7.6 |
| 6.7 | 3.01 | 3.02 | 2.89 | 0.09 | -0.05 | 0.05 | 0.54 | 0.49 | 0.56 | 0.03 | -0.01 | -0.02 | 1.731 | 0.153 | 10.40 | 7.4 |
| 6.8 | 3.03 | 3.13 | 2.88 | 0.13 | -0.02 | 0.00 | 0.55 | 0.48 | 0.45 | 0.03 | -0.02 | 0.03 | 1.742 | 0.141 | 9.75 | 7.6 |
| 6.9 | 3.09 | 3.24 | 3.03 | 0.15 | -0.03 | -0.03 | 0.58 | 0.56 | 0.45 | 0.08 | -0.01 | -0.02 | 1.773 | 0.150 | 10.46 | 8.0 |
| 7.0 | 3.12 | 3.34 | 3.07 | 0.16 | -0.03 | -0.01 | 0.68 | 0.73 | 0.59 | 0.16 | -0.04 | -0.05 | 1.792 | 0.185 | 13.16 | 8.5 |
| 7.1 | 3.06 | 3.24 | 3.02 | 0.04 | 0.01 | 0.02 | 0.75 | 0.95 | 0.62 | 0.23 | -0.04 | -0.06 | 1.776 | 0.218 | 15.70 | 8.4 |
| 7.2 | 3.03 | 3.08 | 3.03 | -0.04 | 0.03 | 0.06 | 0.75 | 0.94 | 0.59 | 0.12 | -0.02 | -0.03 | 1.759 | 0.216 | 15.78 | 8.2 |
| 7.3 | 3.01 | 3.05 | 3.12 | 0.02 | 0.03 | 0.02 | 0.76 | 0.92 | 0.57 | 0.07 | -0.01 | 0.01 | 1.762 | 0.213 | 15.79 | 8.2 |
| 7.4 | 2.98 | 3.02 | 3.22 | 0.03 | 0.03 | -0.01 | 0.70 | 0.87 | 0.65 | 0.09 | -0.02 | -0.03 | 1.766 | 0.210 | 15.72 | 8.2 |
| 7.5 | 3.09 | 3.14 | 3.27 | 0.07 | 0.06 | 0.01 | 0.64 | 0.85 | 0.73 | 0.06 | -0.02 | -0.06 | 1.791 | 0.207 | 15.74 | 8.5 |
| 7.6 | 3.22 | 3.18 | 3.34 | 0.10 | 0.09 | 0.05 | 0.71 | 0.98 | 0.82 | 0.15 | 0.02 | -0.06 | 1.816 | 0.230 | 17.69 | 9.0 |
| 7.7 | 3.26 | 3.13 | 3.41 | 0.02 | 0.07 | 0.06 | 0.82 | 1.05 | 0.96 | 0.18 | 0.03 | -0.02 | 1.825 | 0.258 | 20.13 | 9.3 |
| 7.8 | 3.28 | 3.12 | 3.38 | 0.01 | 0.10 | 0.04 | 0.89 | 1.06 | 1.19 | 0.17 | 0.05 | -0.02 | 1.828 | 0.286 | 22.63 | 9.5 |
| 7.9 | 3.29 | 3.11 | 3.19 | -0.07 | 0.10 | 0.07 | 0.97 | 1.14 | 1.31 | 0.20 | 0.12 | -0.02 | 1.816 | 0.314 | 25.13 | 9.6 |
| 8.0 | 3.30 | 3.02 | 3.09 | -0.12 | 0.02 | 0.04 | 1.02 | 1.13 | 1.26 | 0.09 | 0.17 | 0.03 | 1.799 | 0.317 | 25.67 | 9.3 |
| 8.1 | 3.39 | 3.09 | 3.10 | -0.05 | -0.04 | 0.00 | 1.11 | 1.04 | 1.26 | 0.04 | 0.13 | -0.02 | 1.814 | 0.313 | 25.70 | 9.5 |
| 8.2 | 3.35 | 3.24 | 3.07 | 0.00 | -0.04 | 0.07 | 1.34 | 1.15 | 1.29 | 0.07 | 0.10 | -0.02 | 1.827 | 0.345 | 28.70 | 9.9 |
| 8.3 | 3.17 | 3.18 | 3.10 | -0.03 | -0.06 | 0.03 | 1.38 | 1.33 | 1.28 | 0.13 | 0.08 | 0.05 | 1.812 | 0.367 | 30.84 | 9.9 |
| 8.4 | 3.17 | 3.12 | 3.19 | -0.09 | -0.05 | -0.04 | 1.33 | 1.34 | 1.40 | 0.09 | 0.06 | -0.01 | 1.816 | 0.374 | 31.85 | 10.0 |
| 8.5 | 3.18 | 3.09 | 3.09 | -0.08 | -0.04 | 0.03 | 1.43 | 1.39 | 1.58 | 0.06 | 0.05 | -0.05 | 1.813 | 0.405 | 34.93 | 10.2 |
| 8.6 | 3.08 | 3.07 | 2.95 | -0.08 | -0.03 | 0.04 | 1.46 | 1.39 | 1.60 | 0.01 | 0.06 | 0.00 | 1.790 | 0.414 | 36.09 | 10.0 |
| 8.7 | 3.07 | 3.10 | 2.93 | -0.02 | -0.05 | 0.00 | 1.43 | 1.41 | 1.58 | 0.00 | 0.05 | 0.00 | 1.790 | 0.411 | 36.21 | 10.0 |
| 8.8 | 3.16 | 3.15 | 2.89 | 0.00 | -0.02 | -0.04 | 1.42 | 1.48 | 1.65 | 0.05 | 0.01 | -0.04 | 1.801 | 0.421 | 37.59 | 10.2 |
| 8.9 | 3.23 | 3.12 | 2.77 | -0.07 | 0.02 | 0.02 | 1.57 | 1.60 | 1.62 | 0.05 | 0.08 | -0.11 | 1.799 | 0.443 | 40.00 | 10.4 |
| 9.0 | 3.19 | 3.09 | 2.85 | -0.05 | -0.03 | 0.08 | 1.70 | 1.60 | 1.53 | -0.04 | 0.10 | -0.08 | 1.801 | 0.447 | 40.75 | 10.5 |
| 9.1 | 3.16 | 3.17 | 2.96 | 0.03 | -0.03 | 0.07 | 1.81 | 1.70 | 1.63 | -0.03 | 0.10 | -0.05 | 1.821 | 0.471 | 43.42 | 11.0 |
| 9.2 | 3.08 | 3.11 | 2.95 | 0.06 | -0.09 | 0.08 | 1.91 | 1.84 | 1.78 | 0.01 | 0.15 | -0.08 | 1.818 | 0.507 | 47.26 | 11.3 |
| 9.3 | 3.04 | 3.10 | 2.93 | 0.06 | -0.18 | 0.17 | 2.04 | 1.94 | 1.87 | 0.06 | 0.09 | -0.08 | 1.820 | 0.537 | 50.61 | 11.7 |
| 9.4 | 2.80 | 2.98 | 2.89 | -0.01 | -0.17 | 0.23 | 2.12 | 2.10 | 2.07 | 0.07 | 0.00 | 0.02 | 1.798 | 0.584 | 55.61 | 12.0 |
| 9.5 | 2.74 | 2.89 | 2.68 | 0.03 | -0.13 | 0.17 | 2.01 | 2.12 | 2.22 | -0.01 | -0.02 | 0.14 | 1.769 | 0.598 | 57.63 | 11.8 |
| 9.6 | 2.77 | 2.86 | 2.50 | 0.15 | -0.14 | 0.08 | 2.06 | 2.23 | 2.21 | 0.05 | -0.06 | 0.15 | 1.759 | 0.616 | 59.97 | 12.0 |
| 9.7 | 2.74 | 2.73 | 2.34 | 0.11 | -0.08 | 0.04 | 2.17 | 2.40 | 2.22 | 0.23 | -0.14 | 0.13 | 1.740 | 0.650 | 63.95 | 12.2 |
| 9.8 | 2.61 | 2.49 | 2.20 | -0.06 | 0.03 | 0.00 | 2.28 | 2.44 | 2.08 | 0.27 | -0.12 | 0.13 | 1.697 | 0.668 | 66.38 | 12.1 |
| 9.9 | 2.50 | 2.36 | 2.28 | -0.16 | 0.08 | -0.02 | 2.29 | 2.41 | 2.04 | 0.20 | -0.04 | 0.09 | 1.682 | 0.669 | 67.08 | 12.0 |
| 10.0 | 2.38 | 2.21 | 2.21 | -0.22 | 0.07 | 0.00 | 2.39 | 2.42 | 2.18 | 0.10 | 0.06 | 0.10 | 1.660 | 0.702 | 71.11 | 12.3 |
| 10.1 | 2.15 | 2.06 | 2.00 | -0.20 | -0.05 | -0.05 | 2.34 | 2.40 | 2.12 | 0.00 | 0.08 | 0.12 | 1.605 | 0.712 | 72.87 | 12.0 |
| 10.2 | 2.10 | 1.87 | 2.05 | -0.16 | -0.05 | -0.11 | 2.23 | 2.30 | 2.05 | -0.05 | 0.00 | 0.08 | 1.577 | 0.695 | 71.87 | 11.5 |
| 10.3 | 2.01 | 1.79 | 1.92 | -0.11 | -0.01 | -0.13 | 2.21 | 2.10 | 2.14 | -0.08 | 0.02 | 0.02 | 1.546 | 0.695 | 72.54 | 11.2 |
| 10.4 | 2.02 | 1.87 | 1.82 | -0.08 | -0.07 | -0.11 | 2.10 | 1.98 | 2.00 | -0.10 | 0.05 | -0.06 | 1.531 | 0.663 | 69.84 | 10.5 |
| 10.5 | 2.03 | 1.91 | 1.85 | -0.02 | -0.11 | -0.03 | 2.21 | 2.03 | 2.02 | -0.12 | -0.02 | -0.09 | 1.545 | 0.676 | 71.94 | 10.9 |
| 10.6 | 1.84 | 1.80 | 1.73 | 0.04 | -0.04 | 0.02 | 2.21 | 2.04 | 2.01 | -0.08 | -0.09 | -0.05 | 1.506 | 0.693 | 74.42 | 10.9 |
| 10.7 | 1.78 | 1.78 | 1.67 | 0.04 | 0.05 | 0.01 | 2.13 | 1.94 | 1.98 | -0.04 | -0.04 | -0.02 | 1.485 | 0.679 | 73.65 | 10.5 |
| 10.8 | 1.70 | 1.78 | 1.56 | 0.05 | 0.02 | -0.01 | 2.09 | 1.97 | 1.94 | 0.00 | 0.05 | -0.03 | 1.465 | 0.683 | 74.74 | 10.4 |
| 10.9 | 1.66 | 1.68 | 1.49 | -0.03 | -0.06 | 0.03 | 2.01 | 1.92 | 1.81 | 0.02 | 0.05 | -0.06 | 1.433 | 0.667 | 73.72 | 9.9 |
| 11.0 | 1.64 | 1.71 | 1.49 | -0.03 | -0.08 | 0.07 | 1.98 | 1.83 | 1.73 | -0.08 | -0.04 | -0.02 | 1.425 | 0.647 | 72.17 | 9.5 |
| 11.1 | 1.59 | 1.73 | 1.46 | 0.09 | -0.01 | 0.06 | 1.94 | 1.84 | 1.65 | -0.09 | -0.07 | 0.01 | 1.415 | 0.639 | 71.90 | 9.3 |
| 11.2 | 1.56 | 1.67 | 1.50 | 0.12 | 0.05 | 0.04 | 1.88 | 1.84 | 1.55 | 0.01 | -0.03 | 0.04 | 1.403 | 0.627 | 71.12 | 9.0 |
| 11.3 | 1.55 | 1.65 | 1.54 | 0.07 | 0.04 | 0.01 | 1.81 | 1.79 | 1.49 | 0.04 | 0.03 | 0.04 | 1.397 | 0.607 | 69.56 | 8.6 |
| 11.4 | 1.58 | 1.69 | 1.62 | 0.06 | 0.00 | 0.00 | 1.80 | 1.78 | 1.48 | 0.02 | 0.04 | 0.03 | 1.410 | 0.599 | 69.17 | 8.5 |
| 11.5 | 1.50 | 1.62 | 1.65 | 0.07 | -0.02 | -0.02 | 1.83 | 1.81 | 1.54 | 0.05 | 0.03 | 0.03 | 1.403 | 0.616 | 71.84 | 8.8 |
| 11.6 | 1.42 | 1.59 | 1.58 | 0.04 | -0.02 | -0.01 | 1.70 | 1.72 | 1.56 | 0.04 | 0.04 | -0.01 | 1.376 | 0.603 | 70.92 | 8.4 |
| 11.7 | 1.50 | 1.61 | 1.56 | 0.07 | -0.05 | 0.02 | 1.62 | 1.73 | 1.47 | 0.03 | 0.02 | 0.00 | 1.377 | 0.583 | 69.16 | 8.1 |
| 11.8 | 1.54 | 1.57 | 1.63 | 0.09 | -0.03 | 0.01 | 1.61 | 1.67 | 1.46 | 0.06 | -0.02 | 0.01 | 1.382 | 0.573 | 68.47 | 7.9 |
| 11.9 | 1.58 | 1.65 | 1.63 | 0.08 | 0.01 | 0.02 | 1.62 | 1.63 | 1.50 | 0.11 | 0.00 | 0.02 | 1.394 | 0.569 | 68.57 | 7.9 |
| 12.0 | 1.57 | 1.72 | 1.63 | 0.05 | -0.01 | 0.01 | 1.66 | 1.72 | 1.52 | 0.11 | 0.04 | 0.05 | 1.406 | 0.581 | 70.71 | 8.2 |
| 12.1 | 1.52 | 1.63 | 1.60 | 0.06 | -0.03 | -0.05 | 1.69 | 1.87 | 1.57 | 0.16 | 0.03 | 0.05 | 1.399 | 0.611 | 74.90 | 8.7 |
| 12.2 | 1.44 | 1.41 | 1.52 | -0.06 | -0.03 | -0.05 | 1.69 | 1.84 | 1.55 | 0.17 | 0.03 | -0.01 | 1.359 | 0.623 | 77.03 | 8.7 |
| 12.3 | 1.38 | 1.39 | 1.48 | -0.06 | -0.06 | -0.01 | 1.58 | 1.66 | 1.50 | 0.08 | 0.03 | -0.02 | 1.331 | 0.594 | 74.06 | 8.0 |
| 12.5 | 1.42 | 1.44 | 1.50 | -0.03 | -0.01 | -0.03 | 1.57 | 1.66 | 1.43 | 0.08 | -0.03 | 0.01 | 1.338 | 0.581 | 73.63 | 7.8 |
| 13.0 | 1.48 | 1.43 | 1.44 | -0.07 | -0.02 | 0.06 | 1.47 | 1.50 | 1.29 | -0.03 | 0.02 | -0.02 | 1.318 | 0.538 | 70.85 | 6.9 |
| 13.5 | 1.39 | 1.27 | 1.63 | -0.09 | -0.06 | 0.00 | 1.37 | 1.44 | 1.30 | 0.11 | -0.02 | 0.06 | 1.306 | 0.525 | 71.83 | 6.7 |
| 14.0 | 1.58 | 1.51 | 1.57 | -0.07 | -0.01 | -0.03 | 1.32 | 1.29 | 1.48 | -0.01 | 0.01 | -0.02 | 1.345 | 0.507 | 71.89 | 6.5 |
| 14.5 | 1.59 | 1.58 | 1.40 | 0.01 | -0.02 | 0.04 | 1.37 | 1.30 | 1.50 | -0.05 | 0.03 | -0.07 | 1.340 | 0.518 | 76.09 | 6.7 |
| 15.0 | 1.59 | 1.72 | 1.49 | 0.01 | -0.01 | 0.02 | 1.45 | 1.47 | 1.30 | 0.00 | -0.04 | 0.07 | 1.366 | 0.515 | 78.36 | 6.8 |
| 15.5 | 1.46 | 1.41 | 1.47 | 0.00 | 0.00 | -0.02 | 1.67 | 1.71 | 1.54 | 0.06 | -0.04 | -0.03 | 1.347 | 0.608 | 95.51 | 8.3 |
| 16.0 | 1.33 | 1.40 | 1.40 | 0.01 | 0.03 | -0.02 | 1.60 | 1.69 | 1.41 | 0.11 | -0.03 | -0.02 | 1.314 | 0.596 | 96.60 | 7.9 |
| 16.5 | 1.23 | 1.16 | 1.38 | -0.08 | 0.02 | -0.02 | 1.69 | 1.83 | 1.54 | 0.08 | 0.01 | 0.00 | 1.296 | 0.650 | 108.68 | 9.0 |
| 17.0 | 1.13 | 1.09 | 1.21 | -0.07 | -0.05 | 0.04 | 1.63 | 1.68 | 1.60 | 0.02 | 0.05 | -0.03 | 1.253 | 0.653 | 112.48 | 8.9 |
| 17.5 | 0.97 | 0.92 | 1.10 | -0.08 | -0.01 | 0.00 | 1.61 | 1.60 | 1.44 | 0.06 | -0.03 | 0.01 | 1.191 | 0.650 | 115.22 | 8.8 |
| 18.0 | 1.00 | 0.88 | 1.15 | -0.16 | -0.02 | 0.01 | 1.48 | 1.48 | 1.34 | 0.00 | 0.01 | -0.04 | 1.174 | 0.610 | 111.35 | 8.0 |
| 18.5 | 0.95 | 0.90 | 1.22 | -0.07 | -0.01 | 0.05 | 1.48 | 1.42 | 1.41 | -0.10 | 0.03 | -0.01 | 1.181 | 0.608 | 113.93 | 7.9 |
| 19.0 | 0.93 | 0.91 | 1.16 | -0.06 | -0.06 | 0.05 | 1.54 | 1.49 | 1.57 | -0.09 | 0.01 | 0.00 | 1.190 | 0.643 | 123.78 | 8.7 |
| 19.5 | 0.82 | 0.82 | 0.87 | 0.04 | -0.03 | 0.02 | 1.56 | 1.50 | 1.66 | -0.08 | -0.06 | 0.03 | 1.144 | 0.687 | 135.82 | 9.7 |
| 20.0 | 0.72 | 0.71 | 0.87 | 0.07 | -0.01 | 0.02 | 1.55 | 1.55 | 1.57 | -0.01 | -0.07 | 0.07 | 1.119 | 0.697 | 141.24 | 10.1 |
| 20.5 | 0.58 | 0.55 | 0.72 | 0.00 | -0.05 | 0.04 | 1.45 | 1.45 | 1.61 | -0.06 | -0.02 | 0.04 | 1.059 | 0.710 | 147.55 | 10.8 |
| 21.0 | 0.43 | 0.50 | 0.56 | 0.03 | 0.09 | -0.06 | 1.37 | 1.34 | 1.46 | -0.02 | -0.06 | 0.03 | 0.993 | 0.699 | 148.77 | 11.0 |
| 21.5 | 0.47 | 0.43 | 0.54 | -0.03 | 0.02 | 0.00 | 1.27 | 1.25 | 1.56 | 0.00 | 0.07 | -0.02 | 0.981 | 0.693 | 151.11 | 11.0 |
| 22.0 | 0.42 | 0.42 | 0.33 | 0.05 | 0.01 | 0.04 | 1.24 | 1.21 | 1.36 | -0.04 | -0.03 | 0.04 | 0.927 | 0.686 | 153.07 | 11.4 |
| 22.5 | 0.34 | 0.35 | 0.30 | 0.04 | 0.01 | -0.03 | 1.08 | 1.11 | 1.20 | 0.03 | 0.01 | 0.03 | 0.867 | 0.651 | 148.52 | 11.3 |
| 23.0 | 0.42 | 0.35 | 0.28 | -0.01 | -0.01 | -0.01 | 0.98 | 1.01 | 1.04 | 0.03 | 0.04 | -0.03 | 0.843 | 0.601 | 140.04 | 10.3 |
| 23.5 | 0.40 | 0.34 | 0.38 | -0.05 | -0.02 | 0.02 | 0.97 | 0.95 | 0.95 | 0.03 | -0.02 | 0.01 | 0.836 | 0.571 | 136.05 | 9.6 |
| 24.0 | 0.35 | 0.37 | 0.30 | -0.03 | 0.02 | -0.01 | 0.95 | 0.91 | 0.94 | 0.02 | 0.01 | 0.01 | 0.817 | 0.572 | 139.10 | 9.9 |
| 24.5 | 0.38 | 0.37 | 0.27 | 0.02 | 0.00 | 0.00 | 0.90 | 0.86 | 0.89 | -0.01 | 0.03 | 0.01 | 0.802 | 0.550 | 136.60 | 9.7 |
| 25.0 | 0.32 | 0.25 | 0.32 | -0.06 | -0.01 | -0.01 | 0.84 | 0.86 | 0.84 | 0.05 | 0.00 | -0.01 | 0.774 | 0.548 | 138.80 | 10.2 |

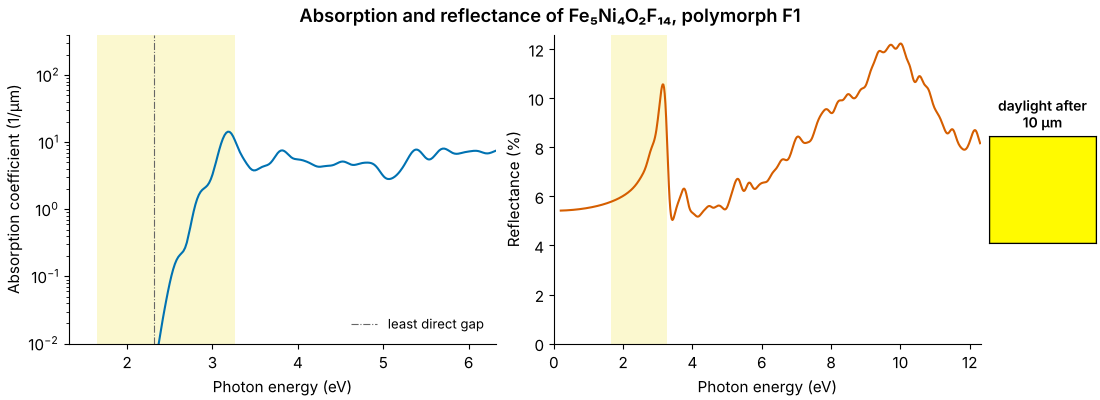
Ordering F1-718 (P1). The absorption coefficient of the mean permittivity (left), and the reflectance face on as a mean over polarisations, smoothed by 0.05 eV (middle), moved up by 1.08 eV to HSE06's gap. Yellow marks the visible range. The square is the colour of daylight after 10 µm of the crystal, with no loss to reflection.

Daylight that has passed 10 µm of the crystal has the CIELAB coordinates L* 96, a* -17, b* 105, which is yellow. With no shift it has L* 0, a* 0, b* 0, which is black. Daylight and the eye are the CIE's standards, D65 and the observer of 1931.

These are the most prominent peaks of the mean ε₂ between bands below 12 eV, after smoothing by 0.1 eV. The shares are those of the transitions within 0.25 eV of each, by the shells on which they start and end.

| Energy (eV) | ε₂ | Largest shares |
| --- | --- | --- |
| 3.18 | 1.08 | Fe d → Ni d 42% and Fe d → Fe d 32% |
| 3.82 | 0.53 | Fe d → Fe d 41% and Fe d → Ni d 41% |
| 10.00 | 2.29 | F p → Fe d 28% and F p → Ni d 20% |

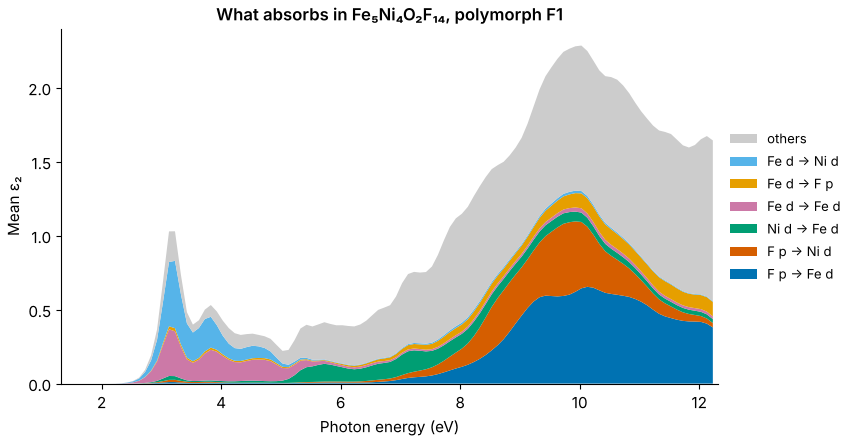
Ordering F1-718 (P1). The mean ε₂, moved up by 1.08 eV to HSE06's gap, smoothed by 0.1 eV and split by the shells on which its transitions start and end. The shares are those at the coarser mesh's points, by the states' weights in the atoms' spheres.

#### Energy loss and films

A fast electron loses energy in proportion to −Im(1/ε), which peaks at a plasmon, where ε₁ passes through zero. A peak at which ε₁ stays far from zero comes from transitions between bands, and the main plasmon can lie above the range shown. Local fields, which are left out, move such peaks, and transitions above 30 eV count here only by their static part. The curve is highest near the end of its range, and isn't reliable there, since local fields can damp such a rise strongly and the calculated bands are running out.

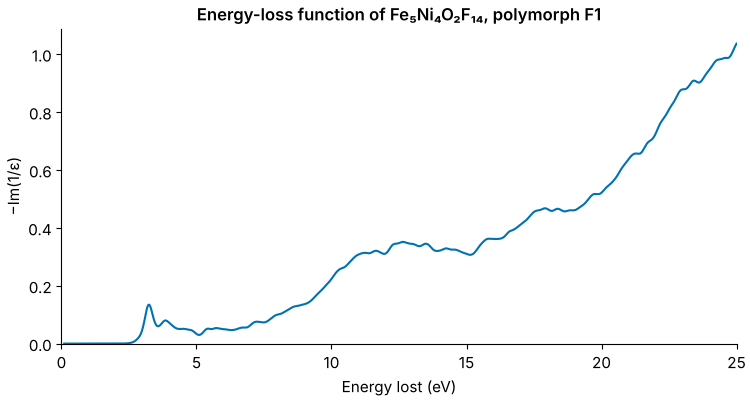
Ordering F1-718 (P1). The loss function of the mean permittivity, as fast electrons would see it at small angles, moved up by 1.08 eV to HSE06's gap, smoothed by 0.1 eV.

| Peak (eV) | −Im(1/ε) | ε₁ there | ε₂ there |
| --- | --- | --- | --- |
| 3.24 | 0.13 | 2.20 | 1.15 |

A free-standing film of thickness d passes the share |(1 − r²) e^(iδ) / (1 − r² e^(2iδ))|² of the light, with r = (√ε − 1)/(√ε + 1) and δ = 2π √ε d/λ. The table gives it in %, for the mean permittivity.

| Wavelength (nm) | 50 nm | 200 nm | 1000 nm |
| --- | --- | --- | --- |
| 193 | 63.7 | 17.4 | 0.0 |
| 248 | 73.1 | 45.6 | 3.8 |
| 355 | 68.4 | 43.1 | 2.0 |
| 405 | 51.5 | 24.2 | 0.1 |
| 486 | 79.2 | 75.4 | 84.7 |
| 589 | 85.8 | 96.1 | 80.9 |
| 656 | 88.1 | 100.0 | 100.0 |
| 1064 | 95.0 | 81.8 | 99.6 |
| 1550 | 97.5 | 81.4 | 98.5 |
| 2500 | 99.0 | 88.7 | 87.0 |

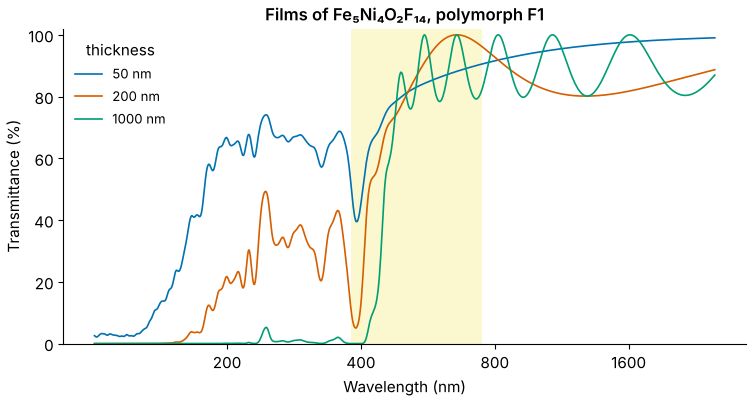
Ordering F1-718 (P1). The transmittance of free-standing films of fine grains, with their interference fringes, moved up by 1.08 eV to HSE06's gap. Yellow marks the visible range.

#### Refractive index

Under the gap the principal indices are the roots of the tensor's eigenvalues, and the birefringence is the greatest less the least. The lattice's part, which lowers the index in the infrared, is left out.

| Wavelength (nm) | Least | Middle | Greatest | Mean | Birefringence |
| --- | --- | --- | --- | --- | --- |
| 589 | 1.605 | 1.648 | 1.718 | 1.657 | 0.113 |
| 656 | 1.597 | 1.636 | 1.698 | 1.643 | 0.101 |
| 1064 | 1.580 | 1.615 | 1.660 | 1.618 | 0.080 |
| 1550 | 1.575 | 1.610 | 1.651 | 1.612 | 0.076 |
| 2500 | 1.572 | 1.607 | 1.646 | 1.608 | 0.073 |
| 5000 | 1.571 | 1.606 | 1.644 | 1.607 | 0.072 |

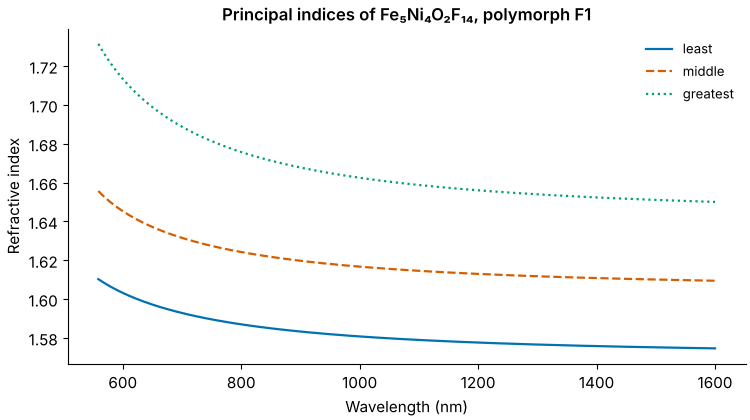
Ordering F1-718 (P1). The three principal refractive indices where the crystal doesn't absorb by direct transitions, moved up by 1.08 eV to HSE06's gap. The lattice's part is left out.

Up to 1.74 eV the mean permittivity fits Sellmeier's form n² = 2.1890 + 0.3923 λ²/(λ² − 0.10123), with λ in µm, and misses by 4.6e-05 as a root mean square. From it come the group index, n − λ dn/dλ, and the dispersion of the group velocity, λ³/(2πc²) d²n/dλ². The lattice's part, which turns the dispersion negative in the infrared, is left out.

| Wavelength (nm) | Index | Group index | Dispersion (fs²/mm) |
| --- | --- | --- | --- |
| 1064 | 1.619 | 1.645 | 166 |
| 1550 | 1.612 | 1.623 | 97 |
| 2500 | 1.609 | 1.613 | 55 |

#### As a solar absorber

A film of thickness d with a mirror behind it absorbs the share 1 − exp(−2αd) of each energy in the standard spectrum AM1.5G (ASTM G173, 1000 W/m²), which gives its short-circuit current J. Its dark current is taken as the emission of a perfect absorber with its gap of 2.3189 eV, without spin–orbit coupling, at 300 K: J₀ = 2πq (kT)³ (x² + 2x + 2) exp(−x)/(h³c²) = 2.49e-33 mA/cm², with q the electron's charge and x the gap over kT. So a weak edge lowers the current, and isn't allowed to raise the open-circuit voltage, V = kT ln(J/J₀ + 1)/q. The efficiency is the greatest power on the diode's curve, J × V × the fill factor, over the sunlight's. All the sunlight above the gap would give 8.7 mA/cm² and 16.1%, which is Shockley and Queisser's limit. Defects, reflection and transport are left out.

| Thickness (nm) | J (mA/cm²) | Share of the light above the gap (%) | V (V) | Fill factor | Efficiency (%) |
| --- | --- | --- | --- | --- | --- |
| 50 | 1.25 | 14 | 1.947 | 0.930 | 2.3 |
| 100 | 1.96 | 23 | 1.958 | 0.930 | 3.6 |
| 200 | 2.75 | 32 | 1.967 | 0.931 | 5.0 |
| 500 | 3.76 | 43 | 1.975 | 0.931 | 6.9 |
| 1000 | 4.49 | 52 | 1.980 | 0.931 | 8.3 |
| 2000 | 5.26 | 61 | 1.984 | 0.931 | 9.7 |
| 5000 | 6.31 | 73 | 1.988 | 0.931 | 11.7 |

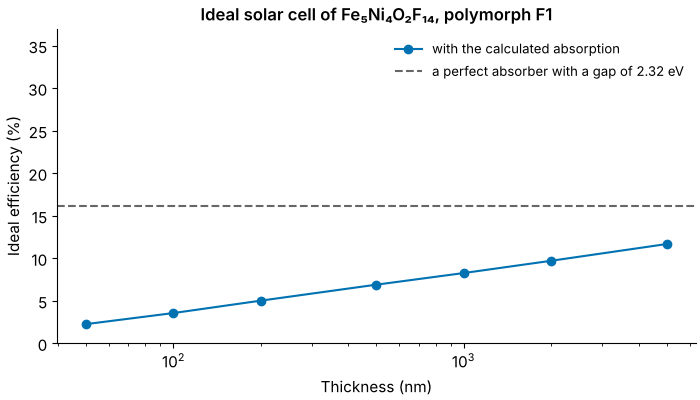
Ordering F1-718 (P1). An ideal solar cell's efficiency against the film's thickness, with two passes of the light and a perfect absorber's dark current.

#### Error bars

Each value was found again from the coarser mesh's spectrum, and with the gap raised by its own error bar. Its error bar is the root of the sum of the two changes' squares. That covers the sampling of the Brillouin zone alone, and not along a₃, where both meshes have the same count. The last column has each value with r²SCAN+rVV10+U's own gap. Neither covers excitons, local fields or the lattice's motion.

|  | Finer mesh | Coarser mesh | Gap raised by its error bar | ± | With no shift |
| --- | --- | --- | --- | --- | --- |
| Mean electronic permittivity after the shift | 2.581 | 2.591 | 2.577 | 0.011 | 2.800 |
| Least principal permittivity | 2.468 | 2.477 | 2.465 | 0.010 | 2.643 |
| Greatest principal permittivity | 2.699 | 2.705 | 2.694 | 0.007 | 2.978 |
| Mean index at 589 nm | 1.6567 | 1.6602 | 1.6543 | 0.0042 | – |
| Birefringence at 589 nm without local fields | 0.1128 | 0.1110 | 0.1111 | 0.0025 | – |
| Energy at which absorption first reaches 1 per µm (eV) | 2.785 | 2.805 | 2.808 | 0.031 | 1.762 |
| Absorption 0.5 eV above the least direct gap (1/µm) | 1.41 | 1.13 | 1.42 | 0.28 | 0.86 |
| Absorption 1 eV above the least direct gap (1/µm) | 7.23 | 6.80 | 7.29 | 0.43 | 4.76 |
| Ideal solar efficiency of a 500 nm film (%) | 6.90 | 6.79 | 6.61 | 0.31 | 18.48 |
| Ideal solar efficiency of a 2 µm film (%) | 9.71 | 9.64 | 9.35 | 0.37 | 23.14 |
| Solar limit of a perfect absorber with the same gap (%) | 16.10 | 16.10 | 15.61 | 0.49 | 33.10 |
| Reflectance at 589 nm (%) | 6.12 | 6.16 | 6.08 | 0.06 | 11.12 |

The error bar of HSE06's gaps is the 0.0240 eV between its two meshes, and covers the mesh alone.

### Means over the orderings

The weights are scaled to add to one: 0.556 and 0.444. The spread is the weighted standard deviation, and the error bar is the weighted mean of the orderings' own.

|  | F1-420 (P1) | F1-718 (P1) | Weighted mean | Spread |
| --- | --- | --- | --- | --- |
| Gap in r²SCAN+rVV10+U (eV) | 1.46 | 1.24 | 1.36 | 0.11 |
| Least direct gap in r²SCAN+rVV10+U (eV) | 1.52 | 1.24 | 1.39 | 0.14 |
| Gap in HSE06 (eV) | 2.65 | 2.32 | 2.50 ± 0.02 | 0.16 |
| Least direct gap after the shift (eV) | 2.71 | 2.32 | 2.53 ± 0.02 | 0.19 |
| Mean electronic permittivity after the shift | 2.49 | 2.58 | 2.53 ± 0.01 | 0.05 |
| Most that the missing bands could add to it, by the sum rule | 1.26 | 1.29 | 1.27 | 0.02 |
| Least principal permittivity | 2.41 | 2.47 | 2.44 ± 0.01 | 0.03 |
| Greatest principal permittivity | 2.53 | 2.70 | 2.61 ± 0.01 | 0.08 |
| Mean permittivity with no shift | 2.68 | 2.80 | 2.73 | 0.06 |
| Mean index at 589 nm | 1.607 | 1.657 | 1.629 ± 0.004 | 0.025 |
| Birefringence at 589 nm without local fields | 0.051 | 0.113 | 0.078 ± 0.003 | 0.031 |
| Energy at which absorption first reaches 1 per µm (eV) | 3.07 | 2.79 | 2.94 ± 0.09 | 0.14 |
| Absorption 0.5 eV above the least direct gap (1/µm) | 1.4 | 1.4 | 1.4 ± 0.2 | 0.0 |
| Absorption 1 eV above the least direct gap (1/µm) | 4.4 | 7.2 | 5.7 ± 0.2 | 1.4 |
| Ideal solar efficiency of a 500 nm film (%) | 4.7 | 6.9 | 5.7 ± 0.2 | 1.1 |
| Ideal solar efficiency of a 2 µm film (%) | 7.0 | 9.7 | 8.2 ± 0.4 | 1.4 |
| Solar limit of a perfect absorber with the same gap (%) | 9.7 | 16.1 | 12.6 ± 0.4 | 3.2 |
| Reflectance at 589 nm (%) | 5.4 | 6.1 | 5.7 ± 0.1 | 0.3 |

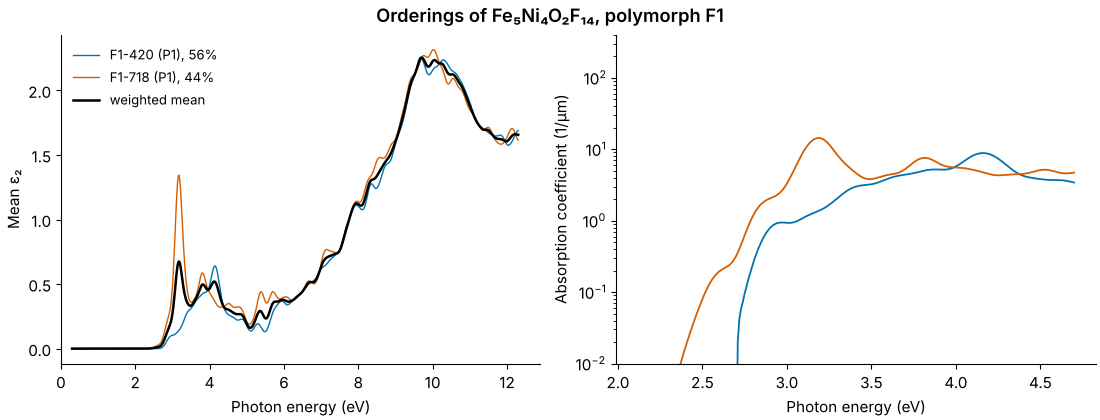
The mean ε₂ of each ordering, with the weight that it stands for at 300 K, and their weighted mean, smoothed by 0.05 eV (left), and each one's absorption near its edge (right). Any shift is each ordering's own.

### Limits

The least gap is 0.05 eV under the least direct one, and absorption between the two, which needs a phonon, a turned spin or both, is left out.

The shift rests on HSE06. Another hybrid can give another gap, which the error bars don't cover.

Local fields differ between the axes, so they can change the birefringence by far more than its error bar here. A self-consistent response to a field includes them, and this spectrum doesn't.

Gaussians at a few k-points give the absorption just above the edge as separate bumps, and what they spill under the least direct gap is cut from ε₂ but kept in ε₁. So the onset and any thin film's efficiency are rough.

Transitions within an open shell (d–d or f–f), which are weak but can set a crystal's colour, aren't described by independent electrons. Nor are the multiplets and the pull of a hole left in such a shell, so an edge that starts on one is rough.

Further known sources of error: the electrons' incomplete convergence; the limited number of empty bands.

## The gap against temperature of Fe5Ni4O2F14 in polymorph F1

Structure: F1-420 (P1), 50 atoms, which stands for 56% of the polymorph's weight at 300 K; these results are for that ordering alone
Spins: parallel (Ni↑, Fe↑, Fe↑, Fe↑, Fe↑, Fe↑, Ni↑, Fe↑, Ni↑, Fe↑, Ni↑, Fe↑, Ni↑, Ni↑, Fe↑, Ni↑, Ni↑, Fe↑), held fully ordered at every temperature; U − J: Fe 2 eV, Ni 2.5 eV, from the calculation of the Hubbard U

Atoms move even at 0 K, and that moves the band edges. The shift is found here by freezing the motion. In a supercell every phonon is given its root mean square amplitude at a temperature, with a random sign, and DFT gives the levels of that one arrangement. Each pattern of signs is calculated forward and reversed, which cancels every term that is odd in the displacements, and several patterns show how much is left of the cross terms between modes. The same signs serve at every temperature. Freezing the atoms is sound between levels that lie far more than a phonon's energy apart, and is rough for closer ones.

The levels are from VASP with r²SCAN+rVV10+U at a cutoff of 500 eV. The density is summed at the one wave vector (¼, ¼, ¼) of the supercell, which can split degenerate levels a little, and the wave vectors of the band edges are added with no weight. The weighted point alone sets the Fermi level, so the occupations that VASP prints at the others mean nothing, and the edges are found by counting bands. Only differences from the same supercell at rest are used. A single edge's shift is measured from the cell's mean electrostatic potential, and only the gap's is free of that reference.

### The magnetic state

The crystal's own cell was first run in r²SCAN+rVV10+U with its moment free, at 600 eV and on a 5×5×2 mesh. VASP's last line, and its levels at the edges, were:

```
   1 F= -.44682937E+03 E0= -.44682937E+03  d E =-.498614E-82  mag=    55.9998
 spin component 2
 k-point     1 :       0.0000    0.0000    0.0000
  band No.  band energies     occupation
    233       4.4819      1.00000
    234       4.6584      1.00000
    235       6.1580      0.00000
    236       6.2306      0.00000
 spin component 2
 k-point    10 :       0.2000    0.4000    0.0000
  band No.  band energies     occupation
    233       4.4266      1.00000
    234       4.5018      1.00000
    235       6.1004      0.00000
    236       6.2574      0.00000
```

The moments within the atoms' spheres, in μB, are +1.71 on Ni, +3.43 on Fe, +3.46 on Fe, +3.46 on Fe, +3.46 on Fe, +3.40 on Fe, +1.72 on Ni, +3.46 on Fe, +1.77 on Ni, +3.47 on Fe, +1.76 on Ni, +3.46 on Fe, +1.77 on Ni, +1.77 on Ni, +3.43 on Fe, +1.72 on Ni, +1.77 on Ni and +3.46 on Fe, and the gap is 1.442 eV. Every supercell is held at this cell's net moment, 56 μB for each cell in it, and takes these edges' wave vectors. The supercells' energies can't be compared with this one, as their cutoff and wave vectors differ.

### The supercells and their phonons

A displaced supercell samples only the phonons whose waves fit it, so it should be wide in every direction. Among the multiples of the cell of its size, the roundest was taken, and a smaller one to show how much the size matters.

| Supercell | Atoms | Rows, in the cell's vectors | Lengths (Å) | Volume (Å³) |
| --- | --- | --- | --- | --- |
| Main | 100 | −1 −1 0; −1 1 0; 0 0 −1 | 6.25, 9.90, 18.37 | 1133 |
| Small | 50 | 1 0 0; 0 1 0; 0 0 1 | 5.85, 5.85, 18.37 | 566 |

The phonons come from PET-MAD, a potential learned from r²SCAN, which is the one meant here unless another is named, by displacements of 0.02 Å at DFT's lattice. Relaxed in it, the atoms moved by up to 0.68 Å, to another structure, so its curvatures were taken at DFT's own positions, where its forces reach 1.61 eV/Å. The main supercell has 297 modes besides the translations, of which 8 lie under 0.25 THz or are imaginary and are given no amplitude. Their frequencies in THz are:

```
5.51i 5.25i 4.99i 4.93i 2.75i 2.10i 1.48i 0.73i 0.42 0.92 1.19 1.46 1.80 1.96 2.11 2.15
2.23 2.33 2.44 2.48 2.57 2.64 2.72 2.77 2.85 2.86 3.07 3.08 3.12 3.15 3.21 3.25
3.31 3.37 3.41 3.45 3.61 3.63 3.74 3.86 3.92 3.99 3.99 4.15 4.18 4.22 4.25 4.32
4.37 4.40 4.42 4.46 4.48 4.56 4.57 4.63 4.63 4.66 4.72 4.74 4.77 4.79 4.83 4.83
4.83 4.85 4.86 4.89 4.98 4.99 5.01 5.04 5.06 5.08 5.09 5.10 5.14 5.19 5.21 5.22
5.28 5.28 5.29 5.30 5.33 5.35 5.36 5.37 5.39 5.41 5.45 5.51 5.55 5.55 5.59 5.62
5.66 5.74 5.75 5.75 5.77 5.79 5.86 5.94 5.96 5.99 6.03 6.10 6.12 6.13 6.14 6.15
6.19 6.21 6.25 6.27 6.30 6.31 6.36 6.37 6.39 6.39 6.43 6.43 6.49 6.56 6.56 6.58
6.63 6.64 6.65 6.68 6.71 6.73 6.76 6.77 6.85 6.88 6.91 6.93 6.97 6.98 6.99 7.01
7.05 7.08 7.09 7.12 7.14 7.15 7.23 7.25 7.29 7.30 7.31 7.35 7.37 7.39 7.43 7.45
7.47 7.51 7.58 7.59 7.60 7.62 7.67 7.68 7.70 7.71 7.72 7.75 7.83 7.87 7.92 7.96
7.97 8.04 8.07 8.07 8.12 8.15 8.16 8.19 8.20 8.21 8.22 8.26 8.31 8.34 8.37 8.41
8.41 8.42 8.48 8.51 8.55 8.58 8.61 8.65 8.71 8.71 8.74 8.80 8.86 8.88 8.89 8.93
8.97 8.97 9.01 9.04 9.07 9.17 9.19 9.25 9.27 9.28 9.31 9.39 9.45 9.45 9.47 9.48
9.57 9.60 9.63 9.66 9.69 9.78 9.78 9.84 9.87 9.95 9.97 10.02 10.06 10.11 10.20 10.22
10.22 10.23 10.29 10.34 10.37 10.48 10.53 10.60 10.64 10.74 10.79 10.83 10.96 10.99 11.06 11.09
11.19 11.24 11.39 11.42 11.47 11.52 11.53 11.57 11.59 11.64 11.67 11.73 11.73 11.77 11.82 11.84
11.87 11.89 11.91 11.97 11.98 12.00 12.08 12.13 12.15 12.17 12.21 12.25 12.27 12.34 12.38 12.39
12.43 12.55 12.58 12.59 12.63 12.66 12.66 12.79 12.87
```

A mode of angular frequency ω has the mean square amplitude σ² = (ħ/2ω) coth(ħω/2kT), in coordinates weighted by the square root of the mass. Summed over the modes, that gives each element's root mean square displacement along one axis, in pm:

| T (K) | F | Ni | Fe | O |
| --- | --- | --- | --- | --- |
| 0 | 6.5 | 4.2 | 4.2 | 5.9 |
| 75 | 7.7 | 5.3 | 5.5 | 7.1 |
| 150 | 9.4 | 6.8 | 7.0 | 8.7 |
| 300 | 12.7 | 9.3 | 9.7 | 11.6 |
| 600 | 17.6 | 13.0 | 13.5 | 16.0 |

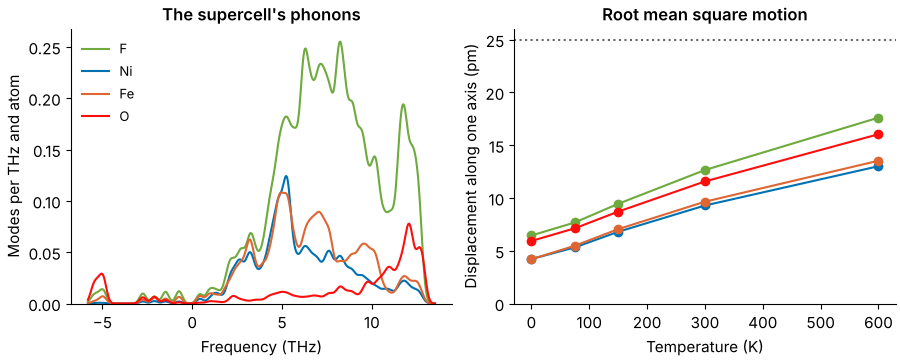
The phonons from which the supercell of 100 atoms is displaced, divided among the elements by their shares of each mode's kinetic energy (left), and each element's harmonic motion (right). Temperatures at which any element passes the dotted line aren't used.

Harmonic motion is taken as a guide only up to 25 pm, and the supercells are displaced as at 0, 300 and 600 K.

### The main supercell, of 100 atoms

At rest its 1048 electrons fill 580 and 468 bands in the two spins. VASP's settings, its cycles and its levels round the gap were:

```
ENCUT = 500
EDIFF = 2.9999999999999997e-05
NBANDS = 670
ISMEAR = 0
SIGMA = 0.02
ISPIN = 2
NUPDOWN = 112
LDAU = True
LDAUL = -1 -1 2 2
LDAUU = 0.0 0.0 2.0 2.5
METAGGA = R2SCAN
LUSE_VDW = True
BPARAM = 11.95
CPARAM = 0.0093
ISYM = -1
```

```
       N       E                     dE             d eps       ncg     rms          rms(c)
DAV:   1     0.410750066890E+05    0.41075E+05   -0.32927E+05  9510   0.383E+03
DAV:   2     0.143215099681E+05   -0.26753E+05   -0.24293E+05  9470   0.152E+03
DAV:   3     0.329803740229E+04   -0.11023E+05   -0.10337E+05 12570   0.103E+03
DAV:   4     0.173892208741E+02   -0.32806E+04   -0.29241E+04 15510   0.772E+02
DAV:   5    -0.937363134282E+03   -0.95475E+03   -0.87061E+03 15680   0.565E+02
DAV:   6    -0.122444310654E+04   -0.28708E+03   -0.27063E+03 16060   0.324E+02    0.882E+01
DAV:   7    -0.887613400100E+03    0.33683E+03   -0.10308E+03 15680   0.310E+02    0.122E+02
DAV:   8    -0.891003484099E+03   -0.33901E+01   -0.31343E+02 15520   0.170E+02    0.717E+01
DAV:   9    -0.871753201305E+03    0.19250E+02   -0.13159E+02 15500   0.125E+02    0.569E+01
DAV:  10    -0.867934099115E+03    0.38191E+01   -0.46122E+01 14660   0.792E+01    0.374E+01
DAV:  11    -0.871620791261E+03   -0.36867E+01   -0.25275E+01 14500   0.544E+01    0.379E+01
DAV:  12    -0.876263350860E+03   -0.46426E+01   -0.21247E+01 14490   0.398E+01    0.334E+01
DAV:  13    -0.879383082904E+03   -0.31197E+01   -0.55111E+00 14430   0.274E+01    0.272E+01
DAV:  14    -0.883093485485E+03   -0.37104E+01   -0.53817E+00 13950   0.232E+01    0.238E+01
DAV:  15    -0.888805909563E+03   -0.57124E+01   -0.53260E+00 15740   0.322E+01    0.171E+01
DAV:  16    -0.890432185753E+03   -0.16263E+01   -0.95717E+00 15670   0.523E+01    0.938E+00
DAV:  17    -0.892351935508E+03   -0.19197E+01   -0.40402E+00 14890   0.238E+01    0.588E+00
DAV:  18    -0.892698944704E+03   -0.34701E+00   -0.13994E+00 14370   0.156E+01    0.417E+00
DAV:  19    -0.892748417807E+03   -0.49473E-01   -0.61057E-01 15120   0.930E+00    0.313E+00
DAV:  20    -0.892670705484E+03    0.77712E-01   -0.24135E-01 12940   0.957E+00    0.204E+00
DAV:  21    -0.892639733223E+03    0.30972E-01   -0.34045E-01 15330   0.681E+00    0.157E+00
DAV:  22    -0.892635032733E+03    0.47005E-02   -0.16441E-01 14440   0.352E+00    0.136E+00
DAV:  23    -0.892622087237E+03    0.12945E-01   -0.52845E-02 15630   0.275E+00    0.106E+00
DAV:  24    -0.892607424278E+03    0.14663E-01   -0.26317E-02 15810   0.276E+00    0.843E-01
DAV:  25    -0.892592733851E+03    0.14690E-01   -0.22809E-02 15810   0.302E+00    0.705E-01
DAV:  26    -0.892582925967E+03    0.98079E-02   -0.27702E-02 15510   0.313E+00    0.603E-01
DAV:  27    -0.892579058784E+03    0.38672E-02   -0.28233E-02 15810   0.228E+00    0.519E-01
DAV:  28    -0.892573861198E+03    0.51976E-02   -0.10894E-02 15490   0.236E+00    0.436E-01
DAV:  29    -0.892568703713E+03    0.51575E-02   -0.13606E-02 15810   0.352E+00    0.376E-01
DAV:  30    -0.892569563599E+03   -0.85989E-03   -0.27354E-02 15780   0.211E+00    0.343E-01
DAV:  31    -0.892570195899E+03   -0.63230E-03   -0.97070E-03 15480   0.129E+00    0.314E-01
DAV:  32    -0.892570702745E+03   -0.50685E-03   -0.62359E-03 14310   0.194E+00    0.270E-01
DAV:  33    -0.892572015154E+03   -0.13124E-02   -0.93439E-03 15070   0.291E+00    0.239E-01
DAV:  34    -0.892574869736E+03   -0.28546E-02   -0.18623E-02 15460   0.126E+00    0.215E-01
DAV:  35    -0.892575778521E+03   -0.90879E-03   -0.59082E-03 12200   0.778E-01    0.199E-01
DAV:  36    -0.892576254094E+03   -0.47557E-03   -0.18961E-03 13960   0.273E-01    0.190E-01
DAV:  37    -0.892576676000E+03   -0.42191E-03   -0.14377E-04  7820   0.225E-01    0.182E-01
DAV:  38    -0.892578212268E+03   -0.15363E-02   -0.89411E-04  9210   0.924E-01    0.168E-01
DAV:  39    -0.892579358702E+03   -0.11464E-02   -0.32424E-03 14190   0.508E-01    0.154E-01
DAV:  40    -0.892580298024E+03   -0.93932E-03   -0.10414E-03 12840   0.465E-01    0.149E-01
DAV:  41    -0.892580803266E+03   -0.50524E-03   -0.11561E-03 12470   0.370E-01    0.144E-01
DAV:  42    -0.892581442867E+03   -0.63960E-03   -0.35936E-04  8790   0.296E-01    0.143E-01
DAV:  43    -0.892582557756E+03   -0.11149E-02   -0.11765E-03 10050   0.514E-01    0.148E-01
DAV:  44    -0.892583780032E+03   -0.12223E-02   -0.24367E-03 11440   0.689E-01    0.151E-01
DAV:  45    -0.892585170886E+03   -0.13909E-02   -0.35584E-03 14350   0.507E-01    0.147E-01
DAV:  46    -0.892585683235E+03   -0.51235E-03   -0.14736E-03 13270   0.225E-01    0.135E-01
DAV:  47    -0.892586274647E+03   -0.59141E-03   -0.23692E-04  7760   0.247E-01    0.134E-01
DAV:  48    -0.892586581260E+03   -0.30661E-03   -0.51524E-04  9270   0.159E-01    0.127E-01
DAV:  49    -0.892587894377E+03   -0.13131E-02   -0.17489E-03 12520   0.536E-01    0.140E-01
DAV:  50    -0.892588294674E+03   -0.40030E-03   -0.12302E-03 13610   0.159E-01    0.134E-01
DAV:  51    -0.892588291767E+03    0.29063E-05   -0.14913E-04  7920   0.963E-02
   1 F= -.89258829E+03 E0= -.89258829E+03  d E =-.793062E-13  mag=   112.0001
```

```
 spin component 2
 k-point     2 :       0.0000    0.0000    0.0000
  band No.  band energies     occupation
    463       4.3177      1.00000
    464       4.3210      1.00000
    465       4.4608      1.00000
    466       4.4821      1.00000
    467       4.6388      0.99722
    468       4.6440      0.99192
    469       6.1494      0.00000
    470       6.2407      0.00000
    471       6.2564      0.00000
    472       6.2761      0.00000
    473       6.3935      0.00000
    474       6.4401      0.00000
 spin component 2
 k-point     1 :       0.2500    0.2500    0.2500
  band No.  band energies     occupation
    463       4.3367      1.00000
    464       4.3405      1.00000
    465       4.4391      1.00000
    466       4.4606      1.00000
    467       4.5749      1.00000
    468       4.5776      1.00000
    469       6.1113      0.00000
    470       6.2144      0.00000
    471       6.2447      0.00000
    472       6.3141      0.00000
    473       6.4050      0.00000
    474       6.4268      0.00000
```

In the supercell's zone the valence edge lies at Γ in spin 2, and the conduction edge at (0.25, 0.25, 0.25) in spin 2. The gap at rest is 6.1113 − 4.6440 = 1.4673 eV, the energy is −892.5883 eV, and the root mean square force 0.150 eV/Å.

Vibrations mix levels that are closer than a phonon's energy, which here reaches 53 meV. So each edge is followed as the mean of a group of levels, cut off at the widest spacing that starts within 53 meV of the edge and ends beyond 35 meV. That is the mean of 2 levels within 0.005 eV for the valence edge, at 4.6414 eV, and one level for the conduction edge, at 6.1113 eV. Their separation at rest is 1.4699 eV, and its change is taken as the gap's shift.

#### Main supercell at 0 K

Pattern 1, forward: 56 cycles, energy −889.1685 eV, root mean square force 0.639 eV/Å.

```
 spin component 2
 k-point     2 :       0.0000    0.0000    0.0000
  band No.  band energies     occupation
    463       4.4528      1.00000
    464       4.5964      1.00000
    465       4.6539      1.00000
    466       4.6974      1.00000
    467       4.7745      1.00000
    468       5.2665      1.00000
    469       6.0474      0.00000
    470       6.0782      0.00000
    471       6.1593      0.00000
    472       6.1713      0.00000
    473       6.2346      0.00000
    474       6.2669      0.00000
 spin component 2
 k-point     1 :       0.2500    0.2500    0.2500
  band No.  band energies     occupation
    463       4.4776      1.00000
    464       4.5515      1.00000
    465       4.6513      1.00000
    466       4.6907      1.00000
    467       4.7517      1.00000
    468       5.2373      1.00000
    469       6.0070      0.00000
    470       6.0723      0.00000
    471       6.1525      0.00000
    472       6.1859      0.00000
    473       6.2451      0.00000
    474       6.2673      0.00000
```

Pattern 1, reversed: 69 cycles, energy −889.3995 eV, root mean square force 0.628 eV/Å.

```
 spin component 2
 k-point     2 :       0.0000    0.0000    0.0000
  band No.  band energies     occupation
    463       4.4704      1.00000
    464       4.5432      1.00000
    465       4.6271      1.00000
    466       4.6437      1.00000
    467       4.6586      1.00000
    468       4.7158      1.00000
    469       5.7229      0.00000
    470       5.8281      0.00000
    471       6.0080      0.00000
    472       6.0906      0.00000
    473       6.1250      0.00000
    474       6.1440      0.00000
 spin component 2
 k-point     1 :       0.2500    0.2500    0.2500
  band No.  band energies     occupation
    463       4.4931      1.00000
    464       4.5557      1.00000
    465       4.5965      1.00000
    466       4.6449      1.00000
    467       4.6584      1.00000
    468       4.6809      1.00000
    469       5.6948      0.00000
    470       5.8342      0.00000
    471       6.0110      0.00000
    472       6.0847      0.00000
    473       6.1185      0.00000
    474       6.1505      0.00000
```

Pattern 2, forward: 95 cycles, energy −889.4660 eV, root mean square force 0.532 eV/Å.

```
 spin component 2
 k-point     2 :       0.0000    0.0000    0.0000
  band No.  band energies     occupation
    463       4.4107      1.00000
    464       4.4144      1.00000
    465       4.4254      1.00000
    466       4.4750      1.00000
    467       4.6860      1.00000
    468       4.7655      1.00000
    469       6.1623      0.00000
    470       6.2054      0.00000
    471       6.2681      0.00000
    472       6.2993      0.00000
    473       6.3355      0.00000
    474       6.3628      0.00000
 spin component 2
 k-point     1 :       0.2500    0.2500    0.2500
  band No.  band energies     occupation
    463       4.4132      1.00000
    464       4.4233      1.00000
    465       4.4365      1.00000
    466       4.4463      1.00000
    467       4.6183      1.00000
    468       4.7552      1.00000
    469       6.1577      0.00000
    470       6.1782      0.00000
    471       6.2594      0.00000
    472       6.2919      0.00000
    473       6.3290      0.00000
    474       6.3494      0.00000
```

Pattern 2, reversed: 75 cycles, energy −889.2708 eV, root mean square force 0.601 eV/Å.

```
 spin component 2
 k-point     2 :       0.0000    0.0000    0.0000
  band No.  band energies     occupation
    463       4.4842      1.00000
    464       4.5442      1.00000
    465       4.6603      1.00000
    466       4.6796      1.00000
    467       4.7064      1.00000
    468       4.7409      1.00000
    469       5.8160      0.00000
    470       5.9014      0.00000
    471       5.9528      0.00000
    472       6.1080      0.00000
    473       6.1433      0.00000
    474       6.1737      0.00000
 spin component 2
 k-point     1 :       0.2500    0.2500    0.2500
  band No.  band energies     occupation
    463       4.4790      1.00000
    464       4.5415      1.00000
    465       4.6810      1.00000
    466       4.6995      1.00000
    467       4.7150      1.00000
    468       4.7287      1.00000
    469       5.7851      0.00000
    470       5.9102      0.00000
    471       5.9754      0.00000
    472       6.0951      0.00000
    473       6.1300      0.00000
    474       6.1718      0.00000
```

Pattern 3, forward: 68 cycles, energy −888.9175 eV, root mean square force 0.638 eV/Å.

```
 spin component 2
 k-point     2 :       0.0000    0.0000    0.0000
  band No.  band energies     occupation
    463       4.4049      1.00000
    464       4.5729      1.00000
    465       4.6262      1.00000
    466       4.7265      1.00000
    467       4.7758      1.00000
    468       4.9043      1.00000
    469       6.2199      0.00000
    470       6.3383      0.00000
    471       6.3596      0.00000
    472       6.4169      0.00000
    473       6.4205      0.00000
    474       6.4510      0.00000
 spin component 2
 k-point     1 :       0.2500    0.2500    0.2500
  band No.  band energies     occupation
    463       4.4304      1.00000
    464       4.5711      1.00000
    465       4.6704      1.00000
    466       4.7377      1.00000
    467       4.7875      1.00000
    468       4.8627      1.00000
    469       6.2219      0.00000
    470       6.3259      0.00000
    471       6.3436      0.00000
    472       6.4036      0.00000
    473       6.4107      0.00000
    474       6.4375      0.00000
```

Pattern 3, reversed: 47 cycles, energy −889.1124 eV, root mean square force 0.602 eV/Å.

```
 spin component 2
 k-point     2 :       0.0000    0.0000    0.0000
  band No.  band energies     occupation
    463       4.4943      1.00000
    464       4.5598      1.00000
    465       4.6224      1.00000
    466       4.6323      1.00000
    467       4.6554      1.00000
    468       4.9987      1.00000
    469       5.7942      0.00000
    470       5.8626      0.00000
    471       5.9358      0.00000
    472       5.9818      0.00000
    473       6.0484      0.00000
    474       6.0672      0.00000
 spin component 2
 k-point     1 :       0.2500    0.2500    0.2500
  band No.  band energies     occupation
    463       4.5133      1.00000
    464       4.6223      1.00000
    465       4.6252      1.00000
    466       4.6416      1.00000
    467       4.6763      1.00000
    468       4.9495      1.00000
    469       5.7571      0.00000
    470       5.8511      0.00000
    471       5.9313      0.00000
    472       6.0023      0.00000
    473       6.0471      0.00000
    474       6.1045      0.00000
```

| Pattern | Separation, forward (eV) | Reversed (eV) | Their mean (eV) | Less that at rest (meV) | Valence edge's shift (meV) | Conduction edge's shift (meV) |
| --- | --- | --- | --- | --- | --- | --- |
| 1 | 0.9865 | 1.0076 | 0.9970 | −472.9 | +212.4 | −260.4 |
| 2 | 1.4320 | 1.0614 | 1.2467 | −223.2 | +83.3 | −139.9 |
| 3 | 1.3819 | 0.9301 | 1.1560 | −313.9 | +192.1 | −121.8 |

The mean shift of the gap is −336.7 meV, with a standard error of 73.0 meV over the 3 patterns.

#### Main supercell at 300 K

Pattern 1, forward: 47 cycles, energy −884.6595 eV, root mean square force 0.915 eV/Å.

```
 spin component 2
 k-point     2 :       0.0000    0.0000    0.0000
  band No.  band energies     occupation
    463       4.5103      1.00000
    464       4.5156      1.00000
    465       4.6703      1.00000
    466       4.7358      1.00000
    467       4.8628      1.00000
    468       5.3438      1.00000
    469       5.7431      0.00000
    470       5.9698      0.00000
    471       6.0098      0.00000
    472       6.0865      0.00000
    473       6.0937      0.00000
    474       6.1351      0.00000
 spin component 2
 k-point     1 :       0.2500    0.2500    0.2500
  band No.  band energies     occupation
    463       4.5418      1.00000
    464       4.5446      1.00000
    465       4.6954      1.00000
    466       4.7025      1.00000
    467       4.8411      1.00000
    468       5.3248      1.00000
    469       5.7415      0.00000
    470       5.9650      0.00000
    471       6.0144      0.00000
    472       6.0559      0.00000
    473       6.0765      0.00000
    474       6.1330      0.00000
```

Pattern 1, reversed: 67 cycles, energy −883.6250 eV, root mean square force 1.170 eV/Å.

```
 spin component 2
 k-point     2 :       0.0000    0.0000    0.0000
  band No.  band energies     occupation
    463       4.5477      1.00000
    464       4.6353      1.00000
    465       4.6578      1.00000
    466       4.6772      1.00000
    467       4.7474      1.00000
    468       4.7682      1.00000
    469       5.3411      0.00000
    470       5.5755      0.00000
    471       5.7177      0.00000
    472       5.7766      0.00000
    473       5.8872      0.00000
    474       5.9215      0.00000
 spin component 2
 k-point     1 :       0.2500    0.2500    0.2500
  band No.  band energies     occupation
    463       4.5700      1.00000
    464       4.6234      1.00000
    465       4.6507      1.00000
    466       4.6702      1.00000
    467       4.7242      1.00000
    468       4.7803      1.00000
    469       5.3326      0.00000
    470       5.5700      0.00000
    471       5.6968      0.00000
    472       5.7965      0.00000
    473       5.8694      0.00000
    474       5.9176      0.00000
```

Pattern 2, forward: 75 cycles, energy −884.9796 eV, root mean square force 0.778 eV/Å.

```
 spin component 2
 k-point     2 :       0.0000    0.0000    0.0000
  band No.  band energies     occupation
    463       4.3565      1.00000
    464       4.4102      1.00000
    465       4.4304      1.00000
    466       4.6513      1.00000
    467       4.6747      1.00000
    468       4.7652      1.00000
    469       5.9183      0.00000
    470       6.0638      0.00000
    471       6.0847      0.00000
    472       6.1419      0.00000
    473       6.1584      0.00000
    474       6.2345      0.00000
 spin component 2
 k-point     1 :       0.2500    0.2500    0.2500
  band No.  band energies     occupation
    463       4.3813      1.00000
    464       4.3886      1.00000
    465       4.4337      1.00000
    466       4.6114      1.00000
    467       4.6534      1.00000
    468       4.7539      1.00000
    469       5.9132      0.00000
    470       6.0586      0.00000
    471       6.0874      0.00000
    472       6.1328      0.00000
    473       6.1650      0.00000
    474       6.2034      0.00000
```

Pattern 2, reversed: 12 cycles, energy −882.0759 eV, root mean square force 1.293 eV/Å.

```
 spin component 2
 k-point     2 :       0.0000    0.0000    0.0000
  band No.  band energies     occupation
    463       4.5500      1.00000
    464       4.7984      1.00000
    465       4.8017      1.00000
    466       4.8334      1.00000
    467       4.8437      1.00000
    468       5.0970      1.00000
    469       5.3744      0.00000
    470       5.5658      0.00000
    471       5.6489      0.00000
    472       5.7933      0.00000
    473       5.8216      0.00000
    474       5.8832      0.00000
 spin component 2
 k-point     1 :       0.2500    0.2500    0.2500
  band No.  band energies     occupation
    463       4.5440      1.00000
    464       4.8199      1.00000
    465       4.8221      1.00000
    466       4.8614      1.00000
    467       4.8708      1.00000
    468       5.0841      1.00000
    469       5.3642      0.00000
    470       5.5629      0.00000
    471       5.6444      0.00000
    472       5.8159      0.00000
    473       5.8266      0.00000
    474       5.8794      0.00000
```

Pattern 3, forward: 71 cycles, energy −880.5019 eV, root mean square force 1.375 eV/Å.

```
 spin component 2
 k-point     2 :       0.0000    0.0000    0.0000
  band No.  band energies     occupation
    463       4.5140      1.00000
    464       4.6923      1.00000
    465       4.7708      1.00000
    466       4.8871      1.00000
    467       4.9622      1.00000
    468       5.0335      1.00000
    469       5.5893      0.00000
    470       6.0702      0.00000
    471       6.1491      0.00000
    472       6.2054      0.00000
    473       6.2615      0.00000
    474       6.2962      0.00000
 spin component 2
 k-point     1 :       0.2500    0.2500    0.2500
  band No.  band energies     occupation
    463       4.5442      1.00000
    464       4.6924      1.00000
    465       4.7865      1.00000
    466       4.9273      1.00000
    467       4.9696      1.00000
    468       5.0070      1.00000
    469       5.6021      0.00000
    470       6.0693      0.00000
    471       6.1348      0.00000
    472       6.1891      0.00000
    473       6.2453      0.00000
    474       6.3088      0.00000
```

Pattern 3, reversed: 54 cycles, energy −881.6370 eV, root mean square force 1.081 eV/Å.

```
 spin component 2
 k-point     2 :       0.0000    0.0000    0.0000
  band No.  band energies     occupation
    463       4.5218      1.00000
    464       4.6778      1.00000
    465       4.7197      1.00000
    466       4.7503      1.00000
    467       4.7719      1.00000
    468       5.0549      1.00000
    469       5.3149      0.00000
    470       5.5405      0.00000
    471       5.6008      0.00000
    472       5.6656      0.00000
    473       5.7248      0.00000
    474       5.8310      0.00000
 spin component 2
 k-point     1 :       0.2500    0.2500    0.2500
  band No.  band energies     occupation
    463       4.5399      1.00000
    464       4.7295      1.00000
    465       4.7376      1.00000
    466       4.7461      1.00000
    467       4.7926      1.00000
    468       5.0145      1.00000
    469       5.3031      0.00000
    470       5.5692      0.00000
    471       5.6338      0.00000
    472       5.6595      0.00000
    473       5.7365      0.00000
    474       5.8498      0.00000
```

| Pattern | Separation, forward (eV) | Reversed (eV) | Their mean (eV) | Less that at rest (meV) | Valence edge's shift (meV) | Conduction edge's shift (meV) |
| --- | --- | --- | --- | --- | --- | --- |
| 1 | 0.6382 | 0.5748 | 0.6065 | −863.4 | +289.2 | −574.2 |
| 2 | 1.1932 | 0.3939 | 0.7936 | −676.3 | +203.8 | −472.6 |
| 3 | 0.6043 | 0.3897 | 0.4970 | −972.9 | +314.2 | −658.7 |

The mean shift of the gap is −837.6 meV, with a standard error of 86.6 meV over the 3 patterns.

#### Main supercell at 600 K

Pattern 1, forward: 59 cycles, energy −877.4981 eV, root mean square force 1.428 eV/Å.

```
 spin component 2
 k-point     2 :       0.0000    0.0000    0.0000
  band No.  band energies     occupation
    463       4.6058      1.00000
    464       4.6457      1.00000
    465       4.8006      1.00000
    466       4.8299      1.00000
    467       4.9954      1.00000
    468       5.4123      0.98731
    469       5.4747      0.01472
    470       5.7447      0.00000
    471       5.7981      0.00000
    472       5.8491      0.00000
    473       5.9078      0.00000
    474       5.9481      0.00000
 spin component 2
 k-point     1 :       0.2500    0.2500    0.2500
  band No.  band energies     occupation
    463       4.6355      1.00000
    464       4.6766      1.00000
    465       4.7714      1.00000
    466       4.8349      1.00000
    467       4.9770      1.00000
    468       5.3949      0.99974
    469       5.4930      0.00026
    470       5.7511      0.00000
    471       5.7845      0.00000
    472       5.8415      0.00000
    473       5.9072      0.00000
    474       5.9246      0.00000
```

Pattern 1, reversed: 109 cycles, energy −873.2995 eV, root mean square force 2.280 eV/Å.

```
 spin component 2
 k-point     2 :       0.0000    0.0000    0.0000
  band No.  band energies     occupation
    463       4.5280      1.00000
    464       4.6546      1.00000
    465       4.6957      1.00000
    466       4.7299      1.00000
    467       4.8240      1.00000
    468       4.9267      1.00000
    469       5.0583      0.00003
    470       5.0790      0.00000
    471       5.4084      0.00000
    472       5.5243      0.00000
    473       5.6189      0.00000
    474       5.6450      0.00000
 spin component 2
 k-point     1 :       0.2500    0.2500    0.2500
  band No.  band energies     occupation
    463       4.5124      1.00000
    464       4.6767      1.00000
    465       4.7095      1.00000
    466       4.7537      1.00000
    467       4.8342      1.00000
    468       4.9453      0.99996
    469       5.0570      0.00004
    470       5.0699      0.00000
    471       5.4048      0.00000
    472       5.4983      0.00000
    473       5.6014      0.00000
    474       5.6282      0.00000
```

Pattern 2, forward: 60 cycles, energy −878.0755 eV, root mean square force 1.168 eV/Å.

```
 spin component 2
 k-point     2 :       0.0000    0.0000    0.0000
  band No.  band energies     occupation
    463       4.3385      1.00000
    464       4.4172      1.00000
    465       4.4828      1.00000
    466       4.6167      1.00000
    467       4.7287      1.00000
    468       4.8715      1.00000
    469       5.6062      0.00000
    470       5.7944      0.00000
    471       5.8659      0.00000
    472       5.9052      0.00000
    473       5.9389      0.00000
    474       6.1758      0.00000
 spin component 2
 k-point     1 :       0.2500    0.2500    0.2500
  band No.  band energies     occupation
    463       4.3532      1.00000
    464       4.4412      1.00000
    465       4.5524      1.00000
    466       4.5749      1.00000
    467       4.7298      1.00000
    468       4.8623      1.00000
    469       5.6018      0.00000
    470       5.7930      0.00000
    471       5.8640      0.00000
    472       5.9201      0.00000
    473       5.9309      0.00000
    474       6.1712      0.00000
```

Pattern 2, reversed: 87 cycles, energy −867.9630 eV, root mean square force 3.028 eV/Å.

```
 spin component 2
 k-point     2 :       0.0000    0.0000    0.0000
  band No.  band energies     occupation
    463       4.5376      1.00000
    464       4.8752      1.00000
    465       4.9243      1.00000
    466       4.9789      1.00000
    467       4.9936      1.00000
    468       5.0696      0.90247
    469       5.0847      0.58962
    470       5.1575      0.00000
    471       5.5944      0.00000
    472       5.6249      0.00000
    473       5.7108      0.00000
    474       5.7506      0.00000
 spin component 2
 k-point     1 :       0.2500    0.2500    0.2500
  band No.  band energies     occupation
    463       4.5281      1.00000
    464       4.8868      1.00000
    465       4.9425      1.00000
    466       5.0058      1.00000
    467       5.0201      1.00000
    468       5.0672      0.92844
    469       5.1086      0.07154
    470       5.1458      0.00002
    471       5.5548      0.00000
    472       5.6640      0.00000
    473       5.7090      0.00000
    474       5.7532      0.00000
```

| Pattern | Separation, forward (eV) | Reversed (eV) | Their mean (eV) | Less that at rest (meV) | Valence edge's shift (meV) | Conduction edge's shift (meV) |
| --- | --- | --- | --- | --- | --- | --- |
| 1 | 0.2892 | 0.1817 | 0.2354 | −1234.5 | +398.2 | −836.3 |
| 2 | 0.8017 | 0.0770 | 0.4393 | −1030.6 | +274.5 | −756.1 |

The mean shift of the gap is −1132.5 meV, with a standard error of 102.0 meV over the 2 patterns.

Pattern 3 at 600 K isn't used, since a moment turned over or changed by more than 1 μB.

### The small supercell, of 50 atoms

At rest its 524 electrons fill 290 and 234 bands in the two spins. VASP's settings, its cycles and its levels round the gap were:

```
ENCUT = 500
EDIFF = 1.4999999999999999e-05
NBANDS = 335
ISMEAR = 0
SIGMA = 0.02
ISPIN = 2
NUPDOWN = 56
LDAU = True
LDAUL = -1 -1 2 2
LDAUU = 0.0 0.0 2.0 2.5
METAGGA = R2SCAN
LUSE_VDW = True
BPARAM = 11.95
CPARAM = 0.0093
ISYM = -1
```

```
       N       E                     dE             d eps       ncg     rms          rms(c)
DAV:   1     0.195260717008E+05    0.19526E+05   -0.17580E+05  5350   0.381E+03
DAV:   2     0.683281748197E+04   -0.12693E+05   -0.11521E+05  4830   0.159E+03
DAV:   3     0.150297096307E+04   -0.53298E+04   -0.50109E+04  6500   0.102E+03
DAV:   4    -0.621027911633E+02   -0.15651E+04   -0.13952E+04  7760   0.728E+02
DAV:   5    -0.496155078472E+03   -0.43405E+03   -0.39380E+03  7820   0.520E+02
DAV:   6    -0.621842016237E+03   -0.12569E+03   -0.11850E+03  8030   0.300E+02    0.622E+01
DAV:   7    -0.466086049590E+03    0.15576E+03   -0.41387E+02  8040   0.208E+02    0.586E+01
DAV:   8    -0.465177769977E+03    0.90828E+00   -0.88641E+01  8020   0.118E+02    0.481E+01
DAV:   9    -0.456192823192E+03    0.89849E+01   -0.25758E+01  7650   0.591E+01    0.446E+01
DAV:  10    -0.452625592100E+03    0.35672E+01   -0.18815E+01  7850   0.362E+01    0.390E+01
DAV:  11    -0.444262950812E+03    0.83626E+01   -0.27101E+01  7870   0.591E+01    0.363E+01
DAV:  12    -0.442302132465E+03    0.19608E+01   -0.20220E+01  8020   0.319E+01    0.280E+01
DAV:  13    -0.441118933619E+03    0.11832E+01   -0.11782E+01  7890   0.463E+01    0.225E+01
DAV:  14    -0.442137887456E+03   -0.10190E+01   -0.53078E+00  8010   0.228E+01    0.212E+01
DAV:  15    -0.444375127840E+03   -0.22372E+01   -0.23337E+00  7590   0.323E+01    0.166E+01
DAV:  16    -0.444112418285E+03    0.26271E+00   -0.93040E+00  7550   0.618E+01    0.114E+01
DAV:  17    -0.446617443199E+03   -0.25050E+01   -0.42940E+00  7880   0.314E+01    0.880E+00
DAV:  18    -0.447043007217E+03   -0.42556E+00   -0.13722E+00  6600   0.318E+01    0.665E+00
DAV:  19    -0.447289026226E+03   -0.24602E+00   -0.79812E-01  7750   0.120E+01    0.607E+00
DAV:  20    -0.447340503646E+03   -0.51477E-01   -0.15329E-01  7710   0.803E+00    0.534E+00
DAV:  21    -0.447270054285E+03    0.70449E-01   -0.25980E-01  7280   0.152E+01    0.391E+00
DAV:  22    -0.447231027355E+03    0.39027E-01   -0.25693E-01  7870   0.941E+00    0.316E+00
DAV:  23    -0.447201405181E+03    0.29622E-01   -0.66058E-02  7670   0.736E+00    0.256E+00
DAV:  24    -0.447162383697E+03    0.39021E-01   -0.76888E-02  7460   0.799E+00    0.194E+00
DAV:  25    -0.447130205418E+03    0.32178E-01   -0.86969E-02  7850   0.679E+00    0.143E+00
DAV:  26    -0.447101838595E+03    0.28367E-01   -0.47260E-02  7380   0.543E+00    0.114E+00
DAV:  27    -0.447093355259E+03    0.84833E-02   -0.38011E-02  7980   0.277E+00    0.103E+00
DAV:  28    -0.447093297061E+03    0.58198E-04   -0.12660E-02  7210   0.153E+00    0.979E-01
DAV:  29    -0.447075766653E+03    0.17530E-01   -0.66451E-03  7930   0.474E+00    0.768E-01
DAV:  30    -0.447064199351E+03    0.11567E-01   -0.17578E-02  8030   0.473E+00    0.582E-01
DAV:  31    -0.447060579375E+03    0.36200E-02   -0.18554E-02  7870   0.295E+00    0.507E-01
DAV:  32    -0.447055879239E+03    0.47001E-02   -0.47116E-03  7790   0.385E+00    0.426E-01
DAV:  33    -0.447054785149E+03    0.10941E-02   -0.12052E-02  7880   0.275E+00    0.392E-01
DAV:  34    -0.447055064068E+03   -0.27892E-03   -0.67409E-03  7980   0.210E+00    0.338E-01
DAV:  35    -0.447055826547E+03   -0.76248E-03   -0.42413E-03  7840   0.274E+00    0.297E-01
DAV:  36    -0.447057662582E+03   -0.18360E-02   -0.92363E-03  7830   0.179E+00    0.279E-01
DAV:  37    -0.447058772376E+03   -0.11098E-02   -0.45329E-03  7820   0.105E+00    0.259E-01
DAV:  38    -0.447060619522E+03   -0.18471E-02   -0.19429E-03  7500   0.166E+00    0.257E-01
DAV:  39    -0.447062774491E+03   -0.21550E-02   -0.34522E-03  7770   0.147E+00    0.254E-01
DAV:  40    -0.447065665054E+03   -0.28906E-02   -0.38409E-03  7530   0.143E+00    0.266E-01
DAV:  41    -0.447066658327E+03   -0.99327E-03   -0.35680E-03  7540   0.574E-01    0.257E-01
DAV:  42    -0.447066376950E+03    0.28138E-03   -0.44025E-04  5590   0.605E-01    0.239E-01
DAV:  43    -0.447067878990E+03   -0.15020E-02   -0.14643E-03  6470   0.833E-01    0.229E-01
DAV:  44    -0.447070168058E+03   -0.22891E-02   -0.56040E-03  7610   0.132E+00    0.243E-01
DAV:  45    -0.447070342920E+03   -0.17486E-03   -0.20443E-03  7530   0.526E-01    0.214E-01
DAV:  46    -0.447070948865E+03   -0.60594E-03   -0.55848E-04  6800   0.355E-01    0.212E-01
DAV:  47    -0.447072786273E+03   -0.18374E-02   -0.44353E-03  6690   0.124E+00    0.212E-01
DAV:  48    -0.447073471041E+03   -0.68477E-03   -0.29230E-03  6910   0.996E-01    0.185E-01
DAV:  49    -0.447073965888E+03   -0.49485E-03   -0.15595E-03  7230   0.786E-01    0.161E-01
DAV:  50    -0.447074606694E+03   -0.64081E-03   -0.24823E-03  7390   0.891E-01    0.138E-01
DAV:  51    -0.447075235233E+03   -0.62854E-03   -0.33417E-03  7480   0.794E-01    0.127E-01
DAV:  52    -0.447075308708E+03   -0.73475E-04   -0.12685E-03  7320   0.591E-01    0.883E-02
DAV:  53    -0.447075709921E+03   -0.40121E-03   -0.40048E-03  7220   0.113E+00    0.114E-01
DAV:  54    -0.447076103689E+03   -0.39377E-03   -0.16427E-03  7170   0.336E-01    0.893E-02
DAV:  55    -0.447076149309E+03   -0.45620E-04   -0.20213E-04  5520   0.280E-01    0.714E-02
DAV:  56    -0.447076254989E+03   -0.10568E-03   -0.10358E-04  4480   0.285E-01    0.581E-02
DAV:  57    -0.447076306100E+03   -0.51111E-04   -0.13250E-04  4620   0.402E-01    0.557E-02
DAV:  58    -0.447076421454E+03   -0.11535E-03   -0.30117E-04  4960   0.264E-01    0.509E-02
DAV:  59    -0.447076509869E+03   -0.88415E-04   -0.42866E-04  5770   0.192E-01    0.486E-02
DAV:  60    -0.447076535625E+03   -0.25756E-04   -0.13960E-04  4950   0.104E-01    0.441E-02
DAV:  61    -0.447076590220E+03   -0.54595E-04   -0.28773E-05  3150   0.109E-01    0.400E-02
DAV:  62    -0.447076673369E+03   -0.83149E-04   -0.30055E-04  4400   0.243E-01    0.424E-02
DAV:  63    -0.447076689458E+03   -0.16089E-04   -0.15129E-04  4920   0.817E-02    0.364E-02
DAV:  64    -0.447076692950E+03   -0.34919E-05   -0.17666E-05  3080   0.679E-02
   1 F= -.44707669E+03 E0= -.44707669E+03  d E =-.122970E-25  mag=    55.9996
```

```
 spin component 2
 k-point     2 :       0.0000    0.0000    0.0000
  band No.  band energies     occupation
    229       4.2557      1.00000
    230       4.2718      1.00000
    231       4.2895      1.00000
    232       4.3031      1.00000
    233       4.4433      1.00000
    234       4.6300      0.90681
    235       6.1751      0.00000
    236       6.2403      0.00000
    237       6.4834      0.00000
    238       6.5234      0.00000
    239       6.6065      0.00000
    240       6.6401      0.00000
 spin component 2
 k-point     3 :       0.2000    0.4000    0.0000
  band No.  band energies     occupation
    229       4.2923      1.00000
    230       4.3107      1.00000
    231       4.3315      1.00000
    232       4.3355      1.00000
    233       4.3890      1.00000
    234       4.4723      1.00000
    235       6.1191      0.00000
    236       6.2753      0.00000
    237       6.4380      0.00000
    238       6.5133      0.00000
    239       6.5909      0.00000
    240       6.6365      0.00000
```

In the supercell's zone the valence edge lies at Γ in spin 2, and the conduction edge at (0.2, 0.4, 0) in spin 2. The gap at rest is 6.1191 − 4.6300 = 1.4891 eV, the energy is −447.0767 eV, and the root mean square force 0.155 eV/Å.

Vibrations mix levels that are closer than a phonon's energy, which here reaches 53 meV. So each edge is followed as the mean of a group of levels, cut off at the widest spacing that starts within 53 meV of the edge and ends beyond 35 meV. That is one level for the valence edge, at 4.6300 eV, and one level for the conduction edge, at 6.1191 eV. Their separation at rest is 1.4891 eV, and its change is taken as the gap's shift.

#### Small supercell at 300 K

Pattern 1, forward: 88 cycles, energy −441.5776 eV, root mean square force 1.002 eV/Å.

```
 spin component 2
 k-point     2 :       0.0000    0.0000    0.0000
  band No.  band energies     occupation
    229       4.3228      1.00000
    230       4.3686      1.00000
    231       4.4201      1.00000
    232       4.4614      1.00000
    233       4.5280      1.00000
    234       4.7263      1.00000
    235       6.0132      0.00000
    236       6.1238      0.00000
    237       6.1814      0.00000
    238       6.2329      0.00000
    239       6.3202      0.00000
    240       6.3404      0.00000
 spin component 2
 k-point     3 :       0.2000    0.4000    0.0000
  band No.  band energies     occupation
    229       4.3105      1.00000
    230       4.3433      1.00000
    231       4.4280      1.00000
    232       4.4345      1.00000
    233       4.5099      1.00000
    234       4.7573      1.00000
    235       6.0098      0.00000
    236       6.1215      0.00000
    237       6.1680      0.00000
    238       6.1965      0.00000
    239       6.3581      0.00000
    240       6.3760      0.00000
```

Pattern 1, reversed: 61 cycles, energy −441.1583 eV, root mean square force 1.189 eV/Å.

```
 spin component 2
 k-point     2 :       0.0000    0.0000    0.0000
  band No.  band energies     occupation
    229       4.2999      1.00000
    230       4.3784      1.00000
    231       4.6345      1.00000
    232       4.6590      1.00000
    233       4.7214      1.00000
    234       4.7785      1.00000
    235       5.4133      0.00000
    236       5.5153      0.00000
    237       5.8374      0.00000
    238       5.9026      0.00000
    239       6.0324      0.00000
    240       6.1984      0.00000
 spin component 2
 k-point     3 :       0.2000    0.4000    0.0000
  band No.  band energies     occupation
    229       4.3575      1.00000
    230       4.3740      1.00000
    231       4.5850      1.00000
    232       4.6551      1.00000
    233       4.7564      1.00000
    234       4.8183      1.00000
    235       5.3466      0.00000
    236       5.5903      0.00000
    237       5.7349      0.00000
    238       5.9466      0.00000
    239       6.1058      0.00000
    240       6.2015      0.00000
```

Pattern 2, forward: 56 cycles, energy −438.4848 eV, root mean square force 1.967 eV/Å.

```
 spin component 2
 k-point     2 :       0.0000    0.0000    0.0000
  band No.  band energies     occupation
    229       4.3091      1.00000
    230       4.4858      1.00000
    231       4.5116      1.00000
    232       4.7068      1.00000
    233       4.8450      1.00000
    234       5.0865      1.00000
    235       5.2920      0.00000
    236       5.5883      0.00000
    237       5.6145      0.00000
    238       5.8744      0.00000
    239       6.1501      0.00000
    240       6.2484      0.00000
 spin component 2
 k-point     3 :       0.2000    0.4000    0.0000
  band No.  band energies     occupation
    229       4.3431      1.00000
    230       4.5313      1.00000
    231       4.5917      1.00000
    232       4.7011      1.00000
    233       4.8773      1.00000
    234       5.0485      1.00000
    235       5.3296      0.00000
    236       5.5409      0.00000
    237       5.7300      0.00000
    238       5.8378      0.00000
    239       6.1555      0.00000
    240       6.2334      0.00000
```

Pattern 2, reversed: 51 cycles, energy −440.2380 eV, root mean square force 1.432 eV/Å.

```
 spin component 2
 k-point     2 :       0.0000    0.0000    0.0000
  band No.  band energies     occupation
    229       4.2047      1.00000
    230       4.2853      1.00000
    231       4.3044      1.00000
    232       4.3309      1.00000
    233       4.5413      1.00000
    234       4.8774      1.00000
    235       5.6538      0.00000
    236       5.9400      0.00000
    237       6.3300      0.00000
    238       6.4269      0.00000
    239       6.4863      0.00000
    240       6.5204      0.00000
 spin component 2
 k-point     3 :       0.2000    0.4000    0.0000
  band No.  band energies     occupation
    229       4.2041      1.00000
    230       4.2428      1.00000
    231       4.3228      1.00000
    232       4.3312      1.00000
    233       4.5433      1.00000
    234       4.8937      1.00000
    235       5.6943      0.00000
    236       5.9320      0.00000
    237       6.2479      0.00000
    238       6.3037      0.00000
    239       6.4869      0.00000
    240       6.5235      0.00000
```

| Pattern | Separation, forward (eV) | Reversed (eV) | Their mean (eV) | Less that at rest (meV) | Valence edge's shift (meV) | Conduction edge's shift (meV) |
| --- | --- | --- | --- | --- | --- | --- |
| 1 | 1.2835 | 0.5681 | 0.9258 | −563.3 | +122.4 | −440.9 |
| 2 | 0.2431 | 0.8169 | 0.5300 | −959.1 | +351.9 | −607.1 |

The mean shift of the gap is −761.2 meV, with a standard error of 197.9 meV over the 2 patterns.

### Wider groups of levels

Displacements also make the edge's levels repel those a little further out. That narrows the gap in the real crystal too, but a supercell holds only a few of those levels, and one that happens to lie close can push far too hard. In a flat band the outermost level is also just that of the site which the displacements favour most. The mean of a wider group, cut off at the widest spacing between 0.15 and 0.35 eV from the edge, has none of these effects among its own levels, real or not, though it keeps those with deeper ones, and may take in other bands that move differently. Its difference from the edge's own shift is counted as an error. In the main supercell the wide groups have 2 and 4 of the valence and conduction levels, whose means lie 1.5797 eV apart at rest. In the small supercell the wide groups have 1 and 2 of the valence and conduction levels, whose means lie 1.5672 eV apart at rest.

| Supercell | T (K) | Pattern | Separation, forward (eV) | Reversed (eV) | Their mean less that at rest (meV) |
| --- | --- | --- | --- | --- | --- |
| Main | 0 | 1 | 1.0839 | 1.2190 | −428.3 |
| Main | 0 | 2 | 1.4961 | 1.2178 | −222.8 |
| Main | 0 | 3 | 1.4837 | 1.0584 | −308.7 |
| Main | 300 | 1 | 0.8409 | 0.8412 | −738.7 |
| Main | 300 | 2 | 1.3281 | 0.6265 | −602.4 |
| Main | 300 | 3 | 1.0010 | 0.6280 | −765.2 |
| Main | 600 | 1 | 0.5137 | 0.3822 | −1131.8 |
| Main | 600 | 2 | 0.9946 | 0.3367 | −914.1 |
| Small | 300 | 1 | 1.3393 | 0.6899 | −552.6 |
| Small | 300 | 2 | 0.3487 | 0.9358 | −925.0 |

### The amplitudes against DFT's forces

The displaced supercells also test the amplitudes. DFT's forces F do the work W = −F·u against the displacements u, which for harmonic motion is twice the energy E above rest. So 2E − W/2 is the quadratic part of DFT's energy, which should equal the potential's harmonic energy, and W/2 − E is the quartic part.

| T (K) | Pattern | Potential's harmonic energy (eV) | E, mean of the pair (eV) | W, mean of the pair (eV) | Quadratic part (eV) | Quartic part (eV) |
| --- | --- | --- | --- | --- | --- | --- |
| 0 | 1 | 2.216 | 3.304 | 6.753 | 3.232 | 0.072 |
| 0 | 2 | 2.216 | 3.220 | 6.549 | 3.165 | 0.055 |
| 0 | 3 | 2.216 | 3.573 | 7.211 | 3.541 | 0.032 |
| 300 | 1 | 4.221 | 8.446 | 18.239 | 7.772 | 0.674 |
| 300 | 2 | 4.221 | 9.061 | 20.444 | 7.899 | 1.162 |
| 300 | 3 | 4.221 | 11.519 | 25.931 | 10.072 | 1.447 |
| 600 | 1 | 7.721 | 17.189 | 39.906 | 14.426 | 2.764 |
| 600 | 2 | 7.721 | 19.569 | 50.774 | 13.751 | 5.818 |

The mean work over twice the potential's mean harmonic energy is r = 1.543 at 0 K, r = 2.551 at 300 K and r = 2.936 at 600 K. A ratio above 1, from either part, means that DFT's own amplitudes would be smaller. Their squares, and with them the shift, go as 1/√r at 0 K and nearer to 1/r when warm.

### Polar waves longer than the supercell

A periodic supercell holds no wave longer than itself, and so misses the long-range field of those longitudinal optical phonons, which binds a free electron and a free hole. That part is added by Fröhlich's model, to lowest order, over a sphere of wave vectors with the volume of the supercell's zone. Its radius is q = (6π²/1133)^(1/3) = 0.3739 Å⁻¹. A phonon of energy ħω and strength s moves an edge of mass m into the gap by s (e²k/π) [(n + 1) arctan(q/k) + (n/2) ln|(q − k)/(q + k)|], where k = √(2mω/ħ), n is its Bose occupation and e² = 14.400 eV Å. The second term, for absorption, works against the first, so this part need not grow on warming. Its singularity at q = k is rounded off over a tenth of k.

The phonons and strengths are the poles of the inverse of the direction-averaged permittivity, from this structure's Born charges, modes at Γ and electronic permittivity, ε∞ = 2.680. Those three are taken from the calculation of the permittivity and Born charges, by perturbation theory and finite displacements. The strengths add up to 0.2188, which is 1/ε∞ less the inverse of the static permittivity. The bands' curvatures are second differences of VASP's r²SCAN levels in the relaxed structure, at each edge and 0.05 Å⁻¹ to either side of it:

| Inverse mass (1/mₑ) | Along x | Along y | Along z |
| --- | --- | --- | --- |
| Holes | 0.105 | 0.252 | 0.000 |
| Electrons | 0.079 | 0.142 | 0.000 |

The masses are the inverses of these, and are capped at 50 electron masses. An inverse mass under 0.1 means that the level moves by under 1 meV over that step, or the wrong way, so it shows little more than that the band is flat there. The formula is averaged over 400 directions d, along each of which the inverse mass is the sum of d²/m over x, y and z. Those masses are from a run without a U that started from parallel spins, and the permittivity has its own calculation's spin order and U, so they need not be of the supercell's electronic state.

| Phonon (meV) | Strength s | Hole at 0 K (meV) | Electron at 0 K (meV) | Hole at 300 K (meV) | Electron at 300 K (meV) | Hole at 600 K (meV) | Electron at 600 K (meV) |
| --- | --- | --- | --- | --- | --- | --- | --- |
| 9.33 | 0.0001 | 0.1 | 0.1 | 0.3 | 0.3 | 0.4 | 0.4 |
| 11.86 | 0.0001 | 0.1 | 0.1 | 0.2 | 0.2 | 0.3 | 0.2 |
| 14.56 | 0.0001 | 0.1 | 0.1 | 0.2 | 0.1 | 0.2 | 0.2 |
| 15.31 | 0.0001 | 0.1 | 0.2 | 0.2 | 0.2 | 0.3 | 0.2 |
| 15.55 | 0.0002 | 0.2 | 0.2 | 0.3 | 0.2 | 0.4 | 0.3 |
| 15.83 | 0.0001 | 0.1 | 0.1 | 0.1 | 0.1 | 0.2 | 0.2 |
| 17.24 | 0.0004 | 0.4 | 0.4 | 0.5 | 0.4 | 0.6 | 0.5 |
| 17.52 | 0.0001 | 0.1 | 0.2 | 0.2 | 0.2 | 0.2 | 0.2 |
| 18.06 | 0.0006 | 0.6 | 0.7 | 0.8 | 0.7 | 1.0 | 0.7 |
| 18.93 | 0.0001 | 0.1 | 0.1 | 0.1 | 0.1 | 0.2 | 0.1 |
| 19.08 | 0.0001 | 0.1 | 0.2 | 0.2 | 0.2 | 0.2 | 0.2 |
| 19.33 | 0.0004 | 0.4 | 0.4 | 0.5 | 0.4 | 0.6 | 0.4 |
| 19.66 | 0.0005 | 0.5 | 0.6 | 0.6 | 0.6 | 0.7 | 0.5 |
| 20.26 | 0.0006 | 0.6 | 0.7 | 0.7 | 0.7 | 0.9 | 0.7 |
| 20.74 | 0.0002 | 0.2 | 0.2 | 0.2 | 0.2 | 0.3 | 0.2 |
| 21.04 | 0.0001 | 0.1 | 0.1 | 0.1 | 0.1 | 0.2 | 0.1 |
| 21.50 | 0.0001 | 0.1 | 0.1 | 0.1 | 0.1 | 0.2 | 0.1 |
| 21.58 | 0.0007 | 0.7 | 0.8 | 0.8 | 0.7 | 0.9 | 0.7 |
| 21.80 | 0.0004 | 0.5 | 0.5 | 0.5 | 0.5 | 0.6 | 0.4 |
| 22.00 | 0.0001 | 0.1 | 0.1 | 0.1 | 0.1 | 0.2 | 0.1 |
| 22.17 | 0.0007 | 0.7 | 0.8 | 0.8 | 0.7 | 0.9 | 0.6 |
| 22.47 | 0.0004 | 0.4 | 0.5 | 0.5 | 0.4 | 0.5 | 0.4 |
| 22.69 | 0.0010 | 1.1 | 1.2 | 1.2 | 1.1 | 1.4 | 0.9 |
| 22.96 | 0.0009 | 0.9 | 1.0 | 1.0 | 1.0 | 1.2 | 0.8 |
| 23.36 | 0.0008 | 0.9 | 0.9 | 0.9 | 0.9 | 1.0 | 0.7 |
| 23.55 | 0.0002 | 0.2 | 0.2 | 0.2 | 0.2 | 0.2 | 0.2 |
| 24.24 | 0.0002 | 0.2 | 0.2 | 0.2 | 0.2 | 0.2 | 0.2 |
| 24.63 | 0.0007 | 0.7 | 0.8 | 0.8 | 0.7 | 0.8 | 0.6 |
| 25.22 | 0.0009 | 1.0 | 1.1 | 1.0 | 0.9 | 1.1 | 0.7 |
| 25.63 | 0.0003 | 0.3 | 0.3 | 0.3 | 0.3 | 0.3 | 0.2 |
| 26.00 | 0.0031 | 3.4 | 3.8 | 3.5 | 3.3 | 3.7 | 2.5 |
| 26.18 | 0.0064 | 7.2 | 7.9 | 7.4 | 6.9 | 7.7 | 5.2 |
| 27.35 | 0.0031 | 3.5 | 3.9 | 3.6 | 3.3 | 3.6 | 2.4 |
| 28.19 | 0.0001 | 0.1 | 0.2 | 0.1 | 0.1 | 0.1 | 0.1 |
| 28.47 | 0.0003 | 0.3 | 0.4 | 0.3 | 0.3 | 0.3 | 0.2 |
| 29.21 | 0.0001 | 0.1 | 0.1 | 0.1 | 0.1 | 0.1 | 0.1 |
| 29.61 | 0.0002 | 0.3 | 0.3 | 0.3 | 0.2 | 0.2 | 0.2 |
| 30.06 | 0.0004 | 0.5 | 0.5 | 0.5 | 0.4 | 0.4 | 0.3 |
| 30.30 | 0.0002 | 0.3 | 0.3 | 0.3 | 0.2 | 0.2 | 0.2 |
| 30.68 | 0.0018 | 2.0 | 2.2 | 2.0 | 1.9 | 1.9 | 1.3 |
| 30.76 | 0.0014 | 1.6 | 1.8 | 1.6 | 1.5 | 1.5 | 1.0 |
| 31.53 | 0.0004 | 0.5 | 0.5 | 0.5 | 0.4 | 0.4 | 0.3 |
| 31.61 | 0.0002 | 0.3 | 0.3 | 0.3 | 0.3 | 0.3 | 0.2 |
| 31.89 | 0.0004 | 0.5 | 0.5 | 0.4 | 0.4 | 0.4 | 0.3 |
| 33.68 | 0.0002 | 0.3 | 0.3 | 0.3 | 0.3 | 0.3 | 0.2 |
| 34.10 | 0.0006 | 0.8 | 0.8 | 0.7 | 0.7 | 0.7 | 0.5 |
| 34.27 | 0.0009 | 1.1 | 1.2 | 1.0 | 1.0 | 0.9 | 0.6 |
| 35.90 | 0.0002 | 0.2 | 0.2 | 0.2 | 0.2 | 0.2 | 0.1 |
| 36.74 | 0.0009 | 1.1 | 1.2 | 1.0 | 1.0 | 0.9 | 0.6 |
| 38.21 | 0.0001 | 0.1 | 0.2 | 0.1 | 0.1 | 0.1 | 0.1 |
| 39.46 | 0.0003 | 0.4 | 0.4 | 0.4 | 0.4 | 0.3 | 0.2 |
| 40.88 | 0.0009 | 1.1 | 1.2 | 1.1 | 1.1 | 0.9 | 0.7 |
| 41.20 | 0.0001 | 0.2 | 0.2 | 0.1 | 0.1 | 0.1 | 0.1 |
| 42.70 | 0.0002 | 0.2 | 0.2 | 0.2 | 0.2 | 0.2 | 0.1 |
| 43.01 | 0.0006 | 0.7 | 0.8 | 0.7 | 0.7 | 0.6 | 0.4 |
| 43.34 | 0.0006 | 0.8 | 0.8 | 0.7 | 0.7 | 0.6 | 0.5 |
| 43.89 | 0.0001 | 0.1 | 0.1 | 0.1 | 0.1 | 0.1 | 0.1 |
| 44.21 | 0.0001 | 0.1 | 0.2 | 0.1 | 0.1 | 0.1 | 0.1 |
| 44.29 | 0.0001 | 0.2 | 0.2 | 0.2 | 0.2 | 0.1 | 0.1 |
| 45.06 | 0.0011 | 1.3 | 1.4 | 1.2 | 1.3 | 1.0 | 0.9 |
| 45.46 | 0.0004 | 0.6 | 0.6 | 0.5 | 0.5 | 0.4 | 0.4 |
| 46.03 | 0.0002 | 0.3 | 0.3 | 0.3 | 0.3 | 0.2 | 0.2 |
| 46.47 | 0.0003 | 0.4 | 0.5 | 0.4 | 0.4 | 0.3 | 0.3 |
| 46.83 | 0.0005 | 0.7 | 0.7 | 0.6 | 0.6 | 0.5 | 0.4 |
| 47.09 | 0.0012 | 1.6 | 1.7 | 1.5 | 1.5 | 1.2 | 1.0 |
| 47.64 | 0.0003 | 0.4 | 0.4 | 0.4 | 0.4 | 0.3 | 0.2 |
| 48.40 | 0.0014 | 1.8 | 1.9 | 1.7 | 1.7 | 1.4 | 1.2 |
| 48.78 | 0.0004 | 0.5 | 0.6 | 0.5 | 0.5 | 0.4 | 0.3 |
| 49.41 | 0.0001 | 0.1 | 0.2 | 0.1 | 0.1 | 0.1 | 0.1 |
| 50.09 | 0.0017 | 2.3 | 2.4 | 2.1 | 2.2 | 1.8 | 1.6 |
| 50.45 | 0.0006 | 0.8 | 0.8 | 0.7 | 0.8 | 0.6 | 0.5 |
| 51.15 | 0.0008 | 1.0 | 1.1 | 1.0 | 1.0 | 0.8 | 0.7 |
| 51.54 | 0.0006 | 0.8 | 0.9 | 0.8 | 0.8 | 0.6 | 0.6 |
| 51.91 | 0.0002 | 0.2 | 0.3 | 0.2 | 0.2 | 0.2 | 0.2 |
| 52.92 | 0.0004 | 0.6 | 0.6 | 0.5 | 0.6 | 0.4 | 0.4 |
| 53.57 | 0.0002 | 0.2 | 0.2 | 0.2 | 0.2 | 0.2 | 0.2 |
| 53.64 | 0.0002 | 0.2 | 0.2 | 0.2 | 0.2 | 0.2 | 0.2 |
| 54.61 | 0.0003 | 0.4 | 0.4 | 0.4 | 0.4 | 0.3 | 0.3 |
| 56.06 | 0.0004 | 0.5 | 0.5 | 0.5 | 0.5 | 0.4 | 0.4 |
| 56.87 | 0.0002 | 0.3 | 0.3 | 0.3 | 0.3 | 0.2 | 0.2 |
| 57.72 | 0.0006 | 0.8 | 0.9 | 0.8 | 0.8 | 0.6 | 0.6 |
| 58.22 | 0.0001 | 0.2 | 0.2 | 0.2 | 0.2 | 0.1 | 0.1 |
| 58.65 | 0.0003 | 0.4 | 0.4 | 0.4 | 0.4 | 0.3 | 0.3 |
| 59.11 | 0.0010 | 1.3 | 1.4 | 1.2 | 1.3 | 1.0 | 1.0 |
| 59.71 | 0.0006 | 0.8 | 0.8 | 0.7 | 0.8 | 0.6 | 0.6 |
| 60.43 | 0.0008 | 1.1 | 1.2 | 1.1 | 1.1 | 0.9 | 0.9 |
| 63.75 | 0.0003 | 0.4 | 0.4 | 0.4 | 0.4 | 0.3 | 0.3 |
| 64.07 | 0.0023 | 3.1 | 3.3 | 3.0 | 3.2 | 2.5 | 2.6 |
| 64.56 | 0.0008 | 1.1 | 1.2 | 1.1 | 1.2 | 0.9 | 0.9 |
| 65.25 | 0.0022 | 3.0 | 3.2 | 2.8 | 3.0 | 2.4 | 2.5 |
| 65.85 | 0.0043 | 5.8 | 6.2 | 5.6 | 5.9 | 4.7 | 4.9 |
| 65.93 | 0.0004 | 0.6 | 0.6 | 0.6 | 0.6 | 0.5 | 0.5 |
| 66.66 | 0.0745 | 101.6 | 108.2 | 97.6 | 103.5 | 83.0 | 86.3 |
| 68.78 | 0.0297 | 40.7 | 43.3 | 39.2 | 41.6 | 33.6 | 35.3 |
| 70.03 | 0.0347 | 47.6 | 50.7 | 46.0 | 48.8 | 39.5 | 41.7 |
| 72.83 | 0.0192 | 26.6 | 28.2 | 25.7 | 27.3 | 22.3 | 23.7 |
| Sum | 0.2188 | 289.9 | 310.2 | 281.7 | 293.6 | 248.4 | 242.9 |

Both edges move into the gap, so its shift is minus their sum. A band isn't parabolic over the whole sphere, so the sum is repeated with every mass halved and doubled, and the larger change is its error bar.

| T (K) | Shift of the gap (meV) | With the masses halved | Doubled | Error bar |
| --- | --- | --- | --- | --- |
| 0 | −600.1 | −525.6 | −657.6 | 74.6 |
| 300 | −575.3 | −529.1 | −618.5 | 46.2 |
| 600 | −491.3 | −515.1 | −525.1 | 33.8 |

Fröhlich's coupling constant, the sum of s e²k/2ħω averaged over directions, is 10.85 for holes and 13.02 for electrons with these masses. The carriers' calculation uses its own bands' thermally averaged masses and one effective phonon, so its constants differ.

### Thermal expansion

The supercells keep the static lattice. In the calculation of compression and biaxial strain, VASP's relaxations under pressure changed this polymorph's gap by dE/d ln V = −1.43 eV. The calculation of thermal expansion and heat capacity works to first order in the phonons' Grüneisen tensors, in the structure search's learned potential, which isn't PET-MAD. It gave the volume's expansion coefficient, in 10⁻⁶/K, as 5.7 at 100 K, 18.5 at 200 K, 24.5 at 300 K, 27.3 at 400 K and 29.6 at 600 K. That is joined by straight lines from zero at 0 K and integrated. This leaves out the expansion by zero-point motion, and takes the cell to swell in the shape in which it shrinks under pressure.

| T (K) | ΔV/V | Shift of the gap (meV) |
| --- | --- | --- |
| 300 | 0.00365 | −1.43 eV × 0.00365 = −5.2 |
| 600 | 0.01192 | −1.43 eV × 0.01192 = −17.1 |

### Error bars and the sum

The sampling error is the standard error over the patterns. The error from the choice of levels is the difference from the wide groups' mean shifts, of −319.9 meV at 0 K, −702.1 meV at 300 K and −1022.9 meV at 600 K. The error from the size is the difference between the two supercells' wide groups at 300 K, |−702.1 − (−738.8)| = 36.6 meV, or that difference's standard error of 192.9 meV if it is more. It includes the smaller supercell's sampling noise and its coarser sum over the electrons' wave vectors, and tests no direction in which the two are equally long. At another temperature it is multiplied by the ratio of the wide groups' shifts, capped at 2. The error from the amplitudes is the shift times |1/√r − 1| at 0 K, and times |1/r − 1| above.

| T (K) | Sampling (meV) | Choice of levels (meV) | Supercell's size, by the wider groups (meV) | Amplitudes (meV) | In quadrature (meV) | DFT's restoring work over the harmonic one |
| --- | --- | --- | --- | --- | --- | --- |
| 0 | 73.0 | 16.8 | 87.9 | 65.6 | 132.8 | 1.54 |
| 300 | 86.6 | 135.4 | 192.9 | 509.3 | 567.8 | 2.55 |
| 600 | 102.0 | 109.6 | 281.0 | 746.8 | 811.9 | 2.94 |

The parts add up as follows, and their bars in quadrature.

| T (K) | In the supercell (meV) | By longer polar waves (meV) | By expansion (meV) | In all (meV) |
| --- | --- | --- | --- | --- |
| 0, with strained bonds | −337 ± 133 | −600 ± 75 | 0 | −937 ± 152 |
| 300, with strained bonds | −838 ± 568 | −575 ± 46 | −5 | −1418 ± 570 |
| 600, with strained bonds | −1133 ± 812 | −491 ± 34 | −17 | −1641 ± 813 |

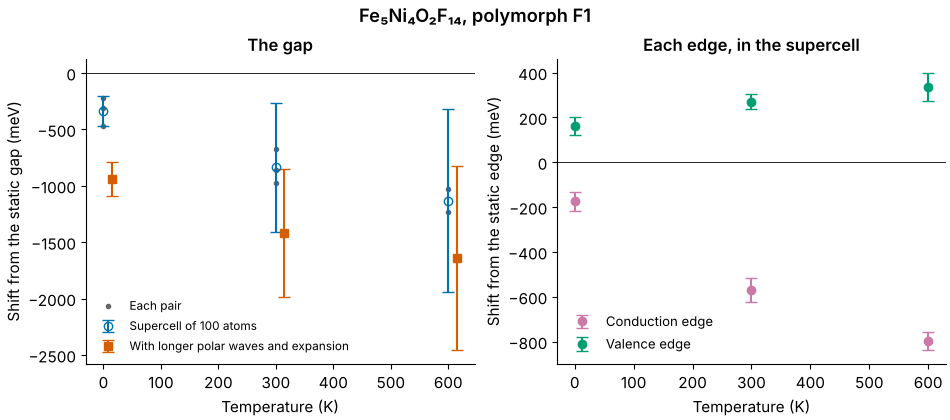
The gap's shift from its value with the atoms at rest, with its error bars (left), and each edge's shift in the main supercell, with its standard error (right). Points of one temperature are set a little apart. The harmonic points at 0, 300 and 600 K have strained bonds.

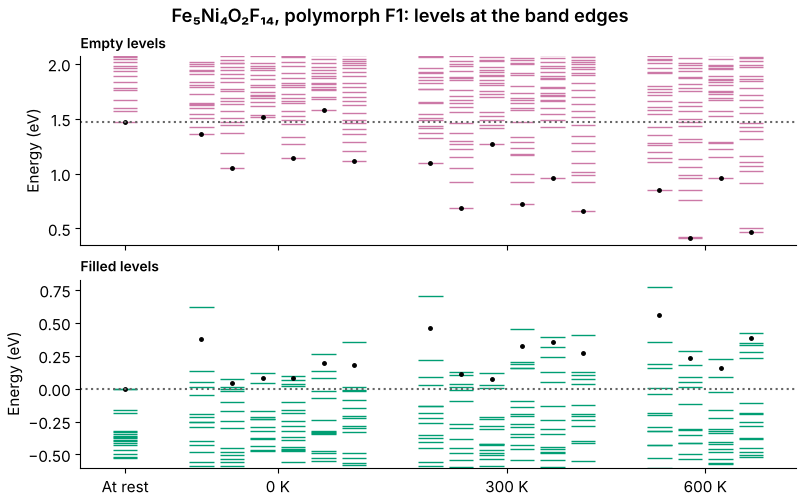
The levels at each band edge's wave vector in the main supercell, at rest and in each displaced arrangement that is used, measured from the highest filled level at rest. Black dots are the means that stand for the edges, and the dotted lines are those at rest.

### Limits

The Born charges, modes and permittivity behind the longer polar waves are of a cell that was relaxed again for the vibrations, whose output says that the structure changed. So they need not be of the supercell's structure, which no bar covers.

The whole shift at 300 K and at 600 K is over three quarters of the gap at rest, and at 600 K it is larger than that gap. The treatment assumes a shift that is small beside the gap, so such a value is only formal. It shows a strong coupling, and isn't a prediction that the gap closes.

No bar covers the functional's error in the coupling, or the error of the expansion's part. Self-trapping, spin disorder and spin–orbit coupling are left out. Each edge is followed at one wave vector and in one spin, and another may pass it.

8 of the supercell's 297 modes are imaginary or under 0.25 THz in the potential. They are given no amplitude, so their part of the harmonic shift is missing and no bar covers it.

The highest filled and the lowest empty level come within 0.15 eV of each other in 3 of 4 arrangements at 600 K. The least gap among them is 0.01 eV. So that row is beyond what frozen displacements can describe well.

The potential has no minimum at this structure, as relaxing moved its atoms by up to 0.68 Å. Its curvatures were taken at DFT's positions, where its forces reach 1.61 eV/Å, and no dynamics was run in it. It has no spins.

At 0, 300 and 600 K DFT's restoring work is over 1.25 times the harmonic one. The amplitudes' error is then one-sided, towards a smaller shift. Rows where it is over 1.5 times are marked as strained. At 600 K the most shortened contact, Fe–F, closes from 2.23 to 1.46 Å.

Fröhlich's coupling constant is 10.8 for holes and 13.0 for electrons, from the masses at the very edges and summed over all polar phonons (thermally averaged masses and one effective phonon, as used for mobility, give other values). The longer polar waves are taken only to lowest order, which no bar covers.

The longer polar waves' part is for a free electron and a free hole, and would be smaller for a bound pair. Its bar is from halving and doubling the masses. They come from a run without a U that started from parallel spins, so this state's own may lie outside that range.

The expansion by zero-point motion is left out.

### Wall time and hardware

Phonons by finite displacements in PET-MAD, supercells of 100 and 50 atoms: 133 s of wall time on 16 virtual x86-64 CPUs (AMD EPYC), loading included
